# Simulated properties of VCo5F20, polymorph S1 (part 2 of 3)

The nominal charges in VCo5F20 are V +5, Co +3 and F -1. A structure search gave the polymorphs and their orderings their names. “The learned potential” is the interatomic potential of that search. PET-MAD and PET-OMat are open learned potentials, and are named wherever they're used. Our DFT code, like VASP, is a plane-wave DFT code. These logs supplement a report on the compound, whose other calculations supply the inputs that aren't derived here.

S1, an ordered state, as relaxed in r²SCAN+rVV10 with no U, in fractional coordinates:
P1; a 5.303, b 9.557, c 13.583, α 79.9, β 84.5, γ 90.0
V 0.484 0.117 0.848
V 0.972 0.620 0.850
Co 0.974 0.366 0.363
Co 0.632 0.684 0.089
Co 0.717 0.565 0.554
Co 0.478 0.614 0.350
Co 0.133 0.936 0.086
Co 0.977 0.875 0.349
Co 0.623 0.182 0.095
Co 0.219 0.822 0.551
Co 0.475 0.117 0.362
Co 0.123 0.434 0.096
F 0.281 0.773 0.403
F 0.675 0.462 0.314
F 0.902 0.423 0.487
F 0.326 0.788 0.052
F 0.430 0.523 0.131
F 0.210 0.046 0.955
F 0.361 0.281 0.861
F 0.854 0.448 0.863
F 0.060 0.824 0.225
F 0.033 0.644 0.577
F 0.782 0.690 0.403
F 0.638 0.454 0.666
F 0.171 0.542 0.319
F 0.929 0.581 0.134
F 0.826 0.849 0.052
F 0.673 0.140 0.961
F 0.583 0.942 0.873
F 0.169 0.541 0.961
F 0.559 0.728 0.226
F 0.534 0.732 0.577
F 0.273 0.268 0.402
F 0.670 0.963 0.318
F 0.931 0.905 0.481
F 0.319 0.289 0.060
F 0.430 0.016 0.133
F 0.076 0.781 0.875
F 0.227 0.597 0.768
F 0.290 0.089 0.760
F 0.054 0.328 0.232
F 0.405 0.998 0.486
F 0.773 0.195 0.402
F 0.431 0.518 0.483
F 0.175 0.045 0.313
F 0.931 0.076 0.129
F 0.819 0.345 0.061
F 0.769 0.691 0.765
F 0.704 0.636 0.958
F 0.744 0.178 0.769
F 0.553 0.221 0.231
F 0.136 0.880 0.662
V has 6 F at 1.70–1.99 Å; Co has 5 or 6 F at 1.72–2.03 Å.
By those neighbours, no two V share an anion; the Co polyhedra share corners with one another and form sheets. All the bonds between cations and anions together form sheets.

A calculation below may use another cell or other axes, or relax the structure again.

## The vibrations under pressure: polymorph S1 of VCo5F20

The modes are from r²SCAN+rVV10 with a Hubbard U of 4.76 eV on Co, in our DFT code. The log of the vibrations tells of the spins and the U.

Pressure shortens bonds and usually raises their frequencies, and a mode that falls instead may point to a coming distortion. The elastic constants and the atoms' shifts under strain, from strained cells, gave the cell and the atoms for a small pressure of each sign. Each of those cells then had its force constants calculated as the relaxed one had, by displacements of 0.015 Å in r²SCAN+rVV10 with a Hubbard U of 4.76 eV on Co, in our DFT code.

### The squeezed cell

Its vectors, as rows in Å, are:

```
 5.3144   0.0007   0.0001
 0.0023   9.5389  -0.0067
 1.4194   2.3787  13.2325
```

It returned this stress in GPa, positive in tension:

```
-0.2673  -0.0003  -0.0003
-0.0003  -0.2642   0.0007
-0.0003   0.0007  -0.2714
```

So its pressure is +0.2680 GPa from the relaxed cell's -0.0003, at a volume -1.20% from it. The largest force left on an atom is 8.8 meV/Å. Its displaced cells returned these forces in eV/Å, with the shifts in Å:

```
at rest
F1 -0.00030 -0.00010 0.00022
F2 0.00032 0.00017 0.00024
F3 -0.00018 -0.00109 -0.00085
F4 0.00145 -0.00063 0.00026
F5 -0.00051 0.00056 -0.00029
F6 0.00116 -0.00007 -0.00024
F7 -0.00026 -0.00321 0.00136
F8 0.00252 0.00506 -0.00065
F9 -0.00006 0.00029 -0.00134
F10 -0.00042 -0.00124 -0.00330
F11 -0.00011 0.00023 0.00025
F12 0.00071 0.00071 -0.00360
F13 0.00016 -0.00054 -0.00012
F14 -0.00043 -0.00049 -0.00060
F15 -0.00066 -0.00086 0.00084
F16 -0.00079 0.00027 0.00026
F17 -0.00099 0.00352 -0.00066
F18 -0.00054 -0.00048 0.00076
F19 -0.00019 -0.00115 0.00015
F20 0.00016 0.00018 -0.00325
F21 -0.00044 -0.00018 0.00046
F22 0.00000 0.00104 -0.00070
F23 -0.00020 -0.00037 -0.00132
F24 0.00003 0.00057 0.00040
F25 -0.00053 0.00046 -0.00035
F26 -0.00115 -0.00402 0.00046
F27 -0.00515 0.00156 0.00694
F28 0.00408 0.00211 0.00288
F29 -0.00017 0.00152 0.00011
F30 0.00083 0.00263 0.00015
F31 -0.00024 0.00019 0.00097
F32 0.00092 0.00024 -0.00059
F33 0.00068 0.00062 -0.00049
F34 -0.00049 -0.00039 -0.00012
F35 0.00031 -0.00048 0.00056
F36 0.00142 -0.00042 0.00435
F37 0.00128 0.00025 0.00050
F38 -0.00197 -0.00082 0.00129
F39 -0.00033 -0.00129 -0.00083
F40 -0.00018 -0.00128 -0.00428
V1 -0.00041 -0.00244 -0.00226
V2 0.00010 -0.00241 -0.00072
Co1 -0.00013 -0.00004 0.00010
Co2 0.00009 0.00096 -0.00145
Co3 0.00078 -0.00089 0.00075
Co4 -0.00007 0.00028 0.00020
Co5 -0.00097 0.00096 0.00044
Co6 0.00051 0.00029 0.00256
Co7 0.00033 0.00009 -0.00069
Co8 0.00013 0.00151 0.00173
Co9 -0.00058 -0.00112 -0.00004
Co10 0.00043 -0.00027 -0.00039

F1 moved by 0.01500 0.00000 0.00000
F1 -0.13126 0.05982 -0.00241
F2 0.00202 -0.00538 -0.00253
F3 0.00018 -0.00146 -0.00083
F4 0.00006 0.00064 0.00053
F5 -0.00101 -0.00001 -0.00067
F6 0.00079 -0.00027 0.00061
F7 -0.00021 -0.00346 0.00144
F8 0.00254 0.00503 -0.00063
F9 0.00162 0.00068 0.01442
F10 0.00266 0.00283 -0.00973
F11 0.02829 0.00622 -0.00022
F12 0.00138 0.00069 -0.00292
F13 -0.00425 0.00107 0.00012
F14 0.00003 -0.00075 -0.00101
F15 0.00076 0.00042 0.00070
F16 -0.00071 0.00028 0.00064
F17 -0.00102 0.00353 -0.00059
F18 -0.00054 -0.00052 0.00067
F19 0.00304 -0.00318 -0.01368
F20 0.00359 0.00107 0.00385
F21 0.00047 -0.00235 0.00008
F22 0.01198 -0.00056 -0.00135
F23 0.01465 -0.01697 -0.01868
F24 0.00045 -0.00008 0.00038
F25 -0.00096 0.00018 0.00012
F26 -0.00106 -0.00380 0.00047
F27 -0.00526 0.00163 0.00702
F28 0.00411 0.00209 0.00297
F29 0.00022 0.00065 -0.00068
F30 0.00099 0.00780 0.00057
F31 -0.00113 -0.00215 0.00112
F32 0.00522 -0.00768 0.00867
F33 -0.00323 -0.00571 0.00178
F34 0.00003 -0.00100 0.00033
F35 -0.00011 -0.00115 0.00065
F36 0.00143 -0.00034 0.00428
F37 0.00149 0.00014 -0.00009
F38 -0.00213 -0.00092 0.00146
F39 -0.00071 -0.00228 0.00003
F40 -0.00090 -0.00082 -0.00474
V1 -0.00018 -0.00196 -0.00308
V2 -0.00001 -0.00276 -0.00058
Co1 -0.00194 0.00482 -0.00034
Co2 -0.00028 0.00102 0.00308
Co3 -0.00673 -0.00292 -0.00172
Co4 0.02017 -0.01374 -0.00130
Co5 -0.00024 0.00127 -0.00447
Co6 0.03802 -0.01870 0.01369
Co7 0.00022 0.00145 -0.00201
Co8 0.01592 -0.00637 0.00121
Co9 0.00101 0.00293 0.00290
Co10 0.00051 0.00104 0.00049

F1 moved by -0.01500 0.00000 0.00000
F1 0.13477 -0.06172 0.00527
F2 -0.00148 0.00579 0.00293
F3 -0.00052 -0.00071 -0.00088
F4 0.00284 -0.00191 -0.00004
F5 -0.00002 0.00109 0.00010
F6 0.00155 0.00014 -0.00112
F7 -0.00032 -0.00296 0.00127
F8 0.00251 0.00510 -0.00068
F9 -0.00172 -0.00005 -0.01749
F10 -0.00335 -0.00526 0.00313
F11 -0.02847 -0.00610 0.00080
F12 0.00005 0.00073 -0.00428
F13 0.00459 -0.00203 -0.00037
F14 -0.00088 -0.00025 -0.00020
F15 -0.00207 -0.00213 0.00096
F16 -0.00087 0.00026 -0.00014
F17 -0.00095 0.00351 -0.00074
F18 -0.00055 -0.00045 0.00083
F19 -0.00341 0.00079 0.01365
F20 -0.00331 -0.00067 -0.01023
F21 -0.00135 0.00199 0.00085
F22 -0.01202 0.00285 -0.00018
F23 -0.01525 0.01675 0.01668
F24 -0.00039 0.00123 0.00042
F25 -0.00009 0.00076 -0.00082
F26 -0.00124 -0.00424 0.00045
F27 -0.00503 0.00150 0.00684
F28 0.00404 0.00214 0.00277
F29 -0.00056 0.00240 0.00094
F30 0.00059 -0.00266 -0.00023
F31 0.00066 0.00256 0.00082
F32 -0.00347 0.00816 -0.00960
F33 0.00469 0.00683 -0.00275
F34 -0.00103 0.00025 -0.00057
F35 0.00074 0.00020 0.00046
F36 0.00141 -0.00049 0.00441
F37 0.00108 0.00033 0.00106
F38 -0.00181 -0.00071 0.00111
F39 0.00004 -0.00029 -0.00165
F40 0.00057 -0.00175 -0.00386
V1 -0.00065 -0.00292 -0.00139
V2 0.00019 -0.00207 -0.00080
Co1 0.00170 -0.00495 0.00056
Co2 0.00045 0.00098 -0.00592
Co3 0.00818 0.00110 0.00313
Co4 -0.01955 0.01290 0.00114
Co5 -0.00172 0.00058 0.00543
Co6 -0.04156 0.02184 -0.01078
Co7 0.00044 -0.00132 0.00063
Co8 -0.01574 0.00957 0.00247
Co9 -0.00208 -0.00513 -0.00308
Co10 0.00035 -0.00157 -0.00129

F1 moved by 0.00000 0.01500 -0.00001
F1 0.05984 -0.13088 -0.01217
F2 -0.00573 0.00556 0.00233
F3 -0.00034 -0.00033 -0.00182
F4 0.00286 -0.00210 0.00042
F5 0.00005 0.00139 0.00066
F6 0.00114 -0.00020 -0.00020
F7 -0.00041 -0.00270 0.00142
F8 0.00242 0.00487 -0.00051
F9 -0.00016 -0.00360 -0.00857
F10 -0.00145 -0.00664 -0.00787
F11 -0.00630 -0.00787 -0.00020
F12 0.00024 0.00032 -0.00489
F13 0.00792 0.01399 0.00515
F14 -0.00102 0.00021 0.00035
F15 -0.00217 -0.00240 0.00147
F16 -0.00073 0.00038 0.00027
F17 -0.00098 0.00357 -0.00050
F18 -0.00030 -0.00062 0.00171
F19 -0.00475 -0.00101 0.01600
F20 0.00465 -0.00624 -0.00323
F21 -0.00337 0.00536 0.00013
F22 -0.00117 0.00229 -0.00415
F23 -0.01900 0.01117 0.00959
F24 -0.00072 0.00169 0.00055
F25 -0.00048 0.00027 -0.00104
F26 -0.00135 -0.00452 0.00080
F27 -0.00529 0.00137 0.00722
F28 0.00455 0.00249 0.00346
F29 -0.00054 0.00362 0.00178
F30 0.00609 0.01834 0.00226
F31 0.00273 0.00549 0.00044
F32 -0.01022 0.01408 -0.01820
F33 -0.00084 0.01321 -0.00636
F34 -0.00052 -0.00051 -0.00081
F35 0.00107 0.00059 0.00050
F36 0.00182 -0.00083 0.00501
F37 0.00065 0.00064 0.00218
F38 -0.00194 -0.00065 0.00129
F39 0.00015 0.00052 -0.00349
F40 -0.00032 -0.00100 -0.00105
V1 -0.00076 -0.00371 -0.00329
V2 0.00039 -0.00093 -0.00318
Co1 0.00044 -0.01351 0.00291
Co2 0.00067 0.00058 -0.00846
Co3 0.00601 0.00667 0.00819
Co4 -0.01306 0.03965 0.01214
Co5 -0.00115 0.00315 0.00319
Co6 -0.01129 0.03370 0.00252
Co7 0.00027 -0.00147 0.00151
Co8 -0.00383 0.01551 -0.00725
Co9 -0.00420 -0.01600 0.00483
Co10 0.00038 -0.00293 -0.00301

F1 moved by 0.00000 -0.01500 0.00001
F1 -0.06165 0.13331 0.01437
F2 0.00629 -0.00491 -0.00196
F3 0.00000 -0.00185 0.00009
F4 0.00000 0.00086 0.00009
F5 -0.00109 -0.00031 -0.00124
F6 0.00118 0.00006 -0.00028
F7 -0.00012 -0.00372 0.00130
F8 0.00263 0.00525 -0.00080
F9 0.00004 0.00415 0.00608
F10 0.00073 0.00431 0.00116
F11 0.00613 0.00849 0.00073
F12 0.00120 0.00111 -0.00229
F13 -0.00782 -0.01535 -0.00565
F14 0.00017 -0.00120 -0.00156
F15 0.00090 0.00072 0.00019
F16 -0.00085 0.00016 0.00025
F17 -0.00099 0.00347 -0.00083
F18 -0.00079 -0.00034 -0.00021
F19 0.00451 -0.00134 -0.01631
F20 -0.00443 0.00669 -0.00338
F21 0.00251 -0.00576 0.00079
F22 0.00125 -0.00032 0.00268
F23 0.01825 -0.01180 -0.01202
F24 0.00079 -0.00055 0.00025
F25 -0.00059 0.00065 0.00035
F26 -0.00096 -0.00351 0.00011
F27 -0.00500 0.00176 0.00664
F28 0.00360 0.00173 0.00228
F29 0.00019 -0.00057 -0.00154
F30 -0.00425 -0.01268 -0.00173
F31 -0.00321 -0.00512 0.00149
F32 0.01239 -0.01404 0.01792
F33 0.00208 -0.01163 0.00522
F34 -0.00045 -0.00027 0.00058
F35 -0.00045 -0.00155 0.00061
F36 0.00101 0.00000 0.00368
F37 0.00192 -0.00016 -0.00122
F38 -0.00201 -0.00098 0.00129
F39 -0.00081 -0.00311 0.00185
F40 -0.00003 -0.00155 -0.00751
V1 -0.00005 -0.00116 -0.00122
V2 -0.00021 -0.00391 0.00180
Co1 -0.00060 0.01345 -0.00266
Co2 -0.00051 0.00141 0.00570
Co3 -0.00471 -0.00872 -0.00677
Co4 0.01560 -0.04308 -0.01373
Co5 -0.00078 -0.00124 -0.00237
Co6 0.01104 -0.03261 0.00197
Co7 0.00039 0.00164 -0.00290
Co8 0.00403 -0.01220 0.01138
Co9 0.00299 0.01387 -0.00488
Co10 0.00049 0.00242 0.00224

F1 moved by 0.00157 0.00264 0.01468
F1 -0.00712 -0.03016 -0.08947
F2 -0.00456 0.00446 -0.00059
F3 0.00103 -0.00376 -0.00535
F4 0.00145 -0.00059 0.00146
F5 0.00002 0.00140 0.00068
F6 -0.00001 -0.00094 0.00272
F7 -0.00032 -0.00315 0.00197
F8 0.00230 0.00451 0.00016
F9 0.00607 -0.00223 0.01016
F10 -0.01413 -0.01248 0.00849
F11 0.00139 -0.00014 -0.00631
F12 0.00016 -0.00100 -0.00328
F13 0.00461 0.01176 -0.00024
F14 -0.00109 0.00060 0.00042
F15 -0.00080 -0.00103 0.00223
F16 -0.00011 0.00081 0.00272
F17 -0.00104 0.00366 0.00011
F18 0.00046 -0.00128 0.00396
F19 -0.00632 0.00275 0.01195
F20 0.01345 -0.00613 0.00579
F21 -0.00130 0.00136 -0.00089
F22 0.00171 -0.00482 -0.00299
F23 -0.01832 0.00933 -0.00908
F24 -0.00008 0.00074 0.00099
F25 -0.00112 -0.00065 0.00036
F26 -0.00118 -0.00407 0.00166
F27 -0.00647 0.00169 0.00893
F28 0.00532 0.00283 0.00458
F29 -0.00034 0.00229 0.00070
F30 0.00667 0.01968 -0.00673
F31 0.00134 0.00210 -0.00016
F32 0.00174 -0.00397 -0.00799
F33 -0.00036 -0.00599 -0.00201
F34 0.00009 -0.00130 0.00053
F35 0.00038 -0.00050 0.00116
F36 0.00291 -0.00121 0.00677
F37 -0.00023 0.00140 0.00440
F38 -0.00270 -0.00094 0.00224
F39 -0.00049 -0.00134 -0.00182
F40 -0.00157 0.00197 0.00123
V1 -0.00061 -0.00332 -0.00881
V2 0.00052 -0.00082 -0.01057
Co1 -0.00036 -0.00552 0.00728
Co2 0.00059 -0.00174 -0.00955
Co3 0.00425 0.01042 0.00972
Co4 -0.00222 0.01441 0.02603
Co5 -0.00018 0.00376 -0.00648
Co6 0.01287 0.00421 0.03258
Co7 0.00045 0.00127 -0.00324
Co8 0.00379 -0.00390 0.00533
Co9 -0.00099 -0.00302 0.01257
Co10 0.00045 -0.00142 -0.00430

F1 moved by -0.00157 -0.00264 -0.01468
F1 0.00687 0.02965 0.08725
F2 0.00525 -0.00414 0.00117
F3 -0.00138 0.00158 0.00361
F4 0.00145 -0.00068 -0.00094
F5 -0.00103 -0.00029 -0.00125
F6 0.00231 0.00079 -0.00316
F7 -0.00021 -0.00326 0.00075
F8 0.00274 0.00560 -0.00145
F9 -0.00640 0.00277 -0.01308
F10 0.01290 0.00965 -0.01477
F11 -0.00161 0.00062 0.00672
F12 0.00124 0.00239 -0.00393
F13 -0.00425 -0.01293 0.00003
F14 0.00023 -0.00157 -0.00162
F15 -0.00052 -0.00068 -0.00055
F16 -0.00146 -0.00026 -0.00218
F17 -0.00093 0.00339 -0.00143
F18 -0.00153 0.00030 -0.00241
F19 0.00607 -0.00511 -0.01178
F20 -0.01272 0.00634 -0.01200
F21 0.00041 -0.00169 0.00180
F22 -0.00165 0.00684 0.00170
F23 0.01758 -0.00987 0.00618
F24 0.00014 0.00041 -0.00019
F25 0.00006 0.00156 -0.00104
F26 -0.00112 -0.00397 -0.00072
F27 -0.00384 0.00144 0.00496
F28 0.00285 0.00140 0.00119
F29 0.00001 0.00075 -0.00044
F30 -0.00489 -0.01412 0.00689
F31 -0.00180 -0.00171 0.00209
F32 0.00004 0.00443 0.00657
F33 0.00172 0.00720 0.00110
F34 -0.00107 0.00053 -0.00076
F35 0.00025 -0.00046 -0.00004
F36 -0.00005 0.00037 0.00196
F37 0.00276 -0.00089 -0.00336
F38 -0.00125 -0.00069 0.00034
F39 -0.00017 -0.00124 0.00017
F40 0.00118 -0.00442 -0.00962
V1 -0.00022 -0.00159 0.00422
V2 -0.00032 -0.00396 0.00903
Co1 0.00008 0.00538 -0.00708
Co2 -0.00039 0.00363 0.00659
Co3 -0.00259 -0.01202 -0.00799
Co4 0.00265 -0.01506 -0.02581
Co5 -0.00178 -0.00183 0.00733
Co6 -0.01248 -0.00317 -0.02737
Co7 0.00022 -0.00109 0.00182
Co8 -0.00362 0.00796 0.00061
Co9 -0.00018 0.00085 -0.01253
Co10 0.00041 0.00088 0.00347

F2 moved by 0.01500 0.00000 0.00000
F1 0.00154 -0.00618 -0.00388
F2 -0.15999 0.09643 -0.00378
F3 -0.00291 0.01197 0.02107
F4 0.00212 -0.00119 0.00082
F5 0.00297 0.00253 0.00284
F6 0.00094 -0.00043 0.00022
F7 -0.00024 -0.00340 0.00131
F8 0.00252 0.00536 -0.00072
F9 0.00007 -0.00051 -0.00077
F10 0.00051 -0.00044 -0.00366
F11 -0.00421 0.00168 -0.00048
F12 -0.00030 0.00124 -0.00336
F13 0.03558 0.00897 -0.00087
F14 -0.00174 0.00279 -0.00450
F15 -0.00152 -0.00140 0.00165
F16 -0.00087 -0.00005 0.00002
F17 -0.00093 0.00320 -0.00055
F18 -0.00083 0.00021 -0.00083
F19 -0.00142 -0.00940 0.01447
F20 -0.00064 0.00023 -0.00390
F21 0.00431 -0.00056 -0.00380
F22 0.00080 -0.00114 -0.00094
F23 0.00013 -0.00127 -0.00193
F24 0.00124 -0.00016 -0.00072
F25 -0.00103 -0.00080 -0.00013
F26 -0.00119 -0.00377 0.00050
F27 -0.00519 0.00163 0.00680
F28 0.00406 0.00206 0.00294
F29 0.01457 -0.01112 -0.02161
F30 -0.00004 0.00085 0.00101
F31 -0.00582 -0.00811 0.00354
F32 0.00131 -0.00420 -0.02076
F33 -0.00014 -0.00132 -0.00013
F34 0.00003 -0.00164 -0.00027
F35 -0.00057 -0.00106 0.00001
F36 0.00124 -0.00031 0.00425
F37 0.00063 0.00080 0.00162
F38 -0.00217 -0.00090 0.00147
F39 -0.00051 -0.00019 -0.00087
F40 -0.00013 -0.00161 -0.00468
V1 -0.00001 -0.00162 -0.00268
V2 0.00116 -0.00346 -0.00023
Co1 0.06890 -0.03630 0.02447
Co2 0.00284 -0.00194 -0.00905
Co3 0.01030 -0.00688 0.00193
Co4 0.03435 -0.03907 -0.01097
Co5 -0.00110 0.00360 -0.00049
Co6 -0.00109 0.00461 0.00207
Co7 0.00046 0.00281 -0.00042
Co8 0.00014 0.00379 0.00436
Co9 0.00406 0.00134 0.00063
Co10 -0.00224 -0.00566 0.00899

F2 moved by -0.01500 0.00000 0.00000
F1 -0.00196 0.00585 0.00436
F2 0.15640 -0.09570 0.00102
F3 0.00162 -0.01290 -0.02143
F4 0.00076 -0.00007 -0.00030
F5 -0.00390 -0.00135 -0.00344
F6 0.00137 0.00028 -0.00067
F7 -0.00028 -0.00304 0.00141
F8 0.00253 0.00477 -0.00058
F9 -0.00020 0.00108 -0.00180
F10 -0.00126 -0.00190 -0.00296
F11 0.00383 -0.00133 0.00082
F12 0.00167 0.00019 -0.00377
F13 -0.03519 -0.00972 0.00072
F14 0.00073 -0.00364 0.00334
F15 0.00023 -0.00030 0.00003
F16 -0.00071 0.00059 0.00052
F17 -0.00104 0.00383 -0.00077
F18 -0.00027 -0.00114 0.00229
F19 0.00128 0.00691 -0.01448
F20 0.00087 0.00026 -0.00265
F21 -0.00644 0.00074 0.00419
F22 -0.00084 0.00325 -0.00044
F23 -0.00054 0.00055 -0.00079
F24 -0.00109 0.00124 0.00146
F25 -0.00003 0.00171 -0.00054
F26 -0.00111 -0.00424 0.00042
F27 -0.00511 0.00150 0.00707
F28 0.00409 0.00216 0.00281
F29 -0.01427 0.01314 0.02022
F30 0.00172 0.00455 -0.00083
F31 0.00507 0.00855 -0.00157
F32 0.00054 0.00474 0.01971
F33 0.00155 0.00262 -0.00078
F34 -0.00100 0.00083 0.00004
F35 0.00112 0.00006 0.00109
F36 0.00160 -0.00051 0.00445
F37 0.00192 -0.00030 -0.00060
F38 -0.00179 -0.00074 0.00113
F39 -0.00018 -0.00232 -0.00055
F40 -0.00022 -0.00093 -0.00391
V1 -0.00080 -0.00320 -0.00187
V2 -0.00094 -0.00142 -0.00120
Co1 -0.06197 0.03219 -0.02183
Co2 -0.00268 0.00389 0.00601
Co3 -0.00845 0.00456 -0.00040
Co4 -0.03648 0.04329 0.01292
Co5 -0.00085 -0.00165 0.00128
Co6 0.00210 -0.00404 0.00297
Co7 0.00021 -0.00257 -0.00113
Co8 0.00010 -0.00094 -0.00069
Co9 -0.00485 -0.00419 -0.00100
Co10 0.00313 0.00479 -0.00927

F2 moved by 0.00000 0.01500 -0.00001
F1 -0.00569 0.00486 0.00433
F2 0.09819 -0.16334 -0.02849
F3 0.00309 -0.01283 -0.01093
F4 0.00055 0.00005 -0.00056
F5 -0.00289 -0.00335 -0.00022
F6 0.00142 0.00039 -0.00067
F7 -0.00025 -0.00311 0.00149
F8 0.00252 0.00465 -0.00047
F9 -0.00003 0.00202 -0.00238
F10 -0.00046 -0.00113 -0.00258
F11 0.00615 0.01301 0.00880
F12 0.00146 0.00004 -0.00300
F13 -0.01024 -0.01047 0.00091
F14 0.00269 -0.00449 -0.00248
F15 0.00052 -0.00004 -0.00034
F16 -0.00049 0.00092 0.00131
F17 -0.00105 0.00396 -0.00075
F18 -0.00002 -0.00137 0.00251
F19 -0.00334 0.01212 -0.02503
F20 0.00003 0.00110 -0.00239
F21 -0.00097 0.00197 0.00046
F22 -0.00204 0.00559 -0.00054
F23 -0.00030 0.00179 -0.00030
F24 -0.00048 0.00076 0.00162
F25 0.00061 0.00288 -0.00036
F26 -0.00109 -0.00423 0.00046
F27 -0.00525 0.00155 0.00726
F28 0.00413 0.00218 0.00283
F29 -0.01297 0.00831 0.01615
F30 0.00235 0.00657 -0.00227
F31 -0.00034 0.01684 -0.00542
F32 -0.00158 0.00104 0.01970
F33 0.00275 0.00463 -0.00084
F34 -0.00161 0.00167 0.00020
F35 0.00056 -0.00031 0.00149
F36 0.00172 -0.00053 0.00460
F37 0.00184 -0.00043 -0.00066
F38 -0.00186 -0.00078 0.00126
F39 0.00089 0.00485 0.00367
F40 -0.00019 -0.00061 -0.00389
V1 -0.00103 -0.00330 -0.00241
V2 -0.00103 -0.00130 -0.00187
Co1 -0.01438 0.03388 -0.00703
Co2 -0.00096 0.00777 0.00826
Co3 -0.00683 0.00372 -0.00425
Co4 -0.04844 0.09310 0.03103
Co5 -0.00104 -0.00351 0.00184
Co6 0.00013 -0.01045 0.00420
Co7 0.00036 -0.00479 -0.00503
Co8 -0.00049 -0.00335 -0.00039
Co9 -0.00625 -0.01532 0.00065
Co10 0.00158 0.00681 -0.00944

F2 moved by 0.00000 -0.01500 0.00001
F1 0.00544 -0.00558 -0.00377
F2 -0.09389 0.15889 0.02543
F3 -0.00372 0.01086 0.00912
F4 0.00228 -0.00129 0.00103
F5 0.00184 0.00433 -0.00028
F6 0.00090 -0.00052 0.00018
F7 -0.00028 -0.00331 0.00122
F8 0.00253 0.00546 -0.00083
F9 -0.00009 -0.00141 -0.00018
F10 -0.00032 -0.00129 -0.00405
F11 -0.00645 -0.01227 -0.00794
F12 -0.00003 0.00138 -0.00418
F13 0.01029 0.00942 -0.00116
F14 -0.00355 0.00344 0.00138
F15 -0.00176 -0.00163 0.00197
F16 -0.00109 -0.00037 -0.00079
F17 -0.00092 0.00309 -0.00058
F18 -0.00107 0.00040 -0.00098
F19 0.00306 -0.01427 0.02337
F20 0.00025 -0.00066 -0.00415
F21 -0.00029 -0.00211 0.00029
F22 0.00203 -0.00347 -0.00082
F23 -0.00007 -0.00253 -0.00237
F24 0.00055 0.00038 -0.00082
F25 -0.00166 -0.00192 -0.00033
F26 -0.00121 -0.00381 0.00046
F27 -0.00504 0.00158 0.00660
F28 0.00401 0.00205 0.00291
F29 0.01291 -0.00547 -0.01626
F30 -0.00070 -0.00128 0.00254
F31 -0.00001 -0.01686 0.00758
F32 0.00328 -0.00045 -0.01990
F33 -0.00135 -0.00336 -0.00010
F34 0.00061 -0.00241 -0.00043
F35 0.00007 -0.00063 -0.00036
F36 0.00112 -0.00030 0.00410
F37 0.00074 0.00089 0.00160
F38 -0.00208 -0.00085 0.00132
F39 -0.00162 -0.00755 -0.00532
F40 -0.00016 -0.00195 -0.00470
V1 0.00020 -0.00159 -0.00207
V2 0.00119 -0.00351 0.00047
Co1 0.01619 -0.03476 0.00805
Co2 0.00107 -0.00543 -0.01085
Co3 0.00813 -0.00564 0.00578
Co4 0.04324 -0.08673 -0.02728
Co5 -0.00090 0.00532 -0.00098
Co6 0.00069 0.01103 0.00069
Co7 0.00030 0.00487 0.00358
Co8 0.00073 0.00635 0.00407
Co9 0.00525 0.01284 -0.00085
Co10 -0.00068 -0.00741 0.00862

F2 moved by 0.00157 0.00264 0.01468
F1 -0.00378 0.00230 -0.00049
F2 -0.00153 -0.04499 -0.07980
F3 0.00541 0.00451 0.01594
F4 0.00214 -0.00165 0.00042
F5 0.00237 -0.00015 0.00388
F6 0.00077 -0.00044 0.00078
F7 -0.00026 -0.00325 0.00173
F8 0.00258 0.00524 -0.00017
F9 0.00018 -0.00012 -0.00383
F10 0.00042 0.00029 -0.00268
F11 0.00286 0.00841 0.00055
F12 0.00043 0.00066 -0.00181
F13 0.00347 -0.00135 -0.00510
F14 -0.00499 -0.00137 0.00782
F15 -0.00132 -0.00195 0.00122
F16 -0.00039 0.00068 0.00155
F17 -0.00089 0.00324 -0.00028
F18 0.00002 -0.00071 0.00287
F19 0.00150 -0.00763 -0.00007
F20 -0.00066 0.00170 -0.00282
F21 -0.00433 0.00003 -0.00376
F22 -0.00055 0.00153 -0.00157
F23 -0.00042 0.00017 -0.00186
F24 -0.00026 0.00136 0.00057
F25 -0.00035 0.00070 -0.00039
F26 -0.00112 -0.00390 0.00098
F27 -0.00596 0.00184 0.00808
F28 0.00455 0.00226 0.00362
F29 -0.00492 0.00201 -0.00639
F30 0.00085 0.00351 -0.00104
F31 -0.00136 -0.00505 -0.00063
F32 -0.00487 0.00750 0.01092
F33 0.00122 0.00145 -0.00109
F34 -0.00070 -0.00026 -0.00022
F35 0.00062 0.00047 0.00080
F36 0.00213 -0.00063 0.00540
F37 0.00053 0.00064 0.00262
F38 -0.00259 -0.00105 0.00209
F39 0.00065 0.00343 -0.00170
F40 -0.00030 -0.00080 -0.00358
V1 -0.00039 -0.00201 -0.00583
V2 0.00016 -0.00276 -0.00596
Co1 0.03450 -0.01248 0.02787
Co2 -0.00067 0.00602 -0.00729
Co3 0.00174 -0.00642 -0.00425
Co4 -0.02952 0.05213 0.03195
Co5 -0.00099 0.00206 0.00079
Co6 0.00023 -0.00203 0.00797
Co7 0.00032 -0.00203 -0.00187
Co8 0.00034 -0.00139 0.00103
Co9 0.00130 -0.00439 0.00510
Co10 0.00180 -0.00534 -0.00202

F2 moved by -0.00157 -0.00264 -0.01468
F1 0.00317 -0.00247 0.00089
F2 0.00262 0.04433 0.08108
F3 -0.00540 -0.00668 -0.01668
F4 0.00074 0.00039 0.00009
F5 -0.00348 0.00131 -0.00461
F6 0.00154 0.00029 -0.00125
F7 -0.00027 -0.00317 0.00099
F8 0.00246 0.00488 -0.00113
F9 -0.00030 0.00068 0.00117
F10 -0.00124 -0.00274 -0.00393
F11 -0.00305 -0.00784 -0.00009
F12 0.00097 0.00076 -0.00538
F13 -0.00314 0.00018 0.00463
F14 0.00429 0.00051 -0.00931
F15 0.00000 0.00025 0.00046
F16 -0.00119 -0.00014 -0.00103
F17 -0.00108 0.00380 -0.00105
F18 -0.00111 -0.00025 -0.00138
F19 -0.00203 0.00544 0.00057
F20 0.00095 -0.00130 -0.00369
F21 0.00337 -0.00009 0.00480
F22 0.00054 0.00057 0.00017
F23 0.00002 -0.00090 -0.00080
F24 0.00034 -0.00024 0.00023
F25 -0.00072 0.00020 -0.00030
F26 -0.00118 -0.00412 -0.00005
F27 -0.00434 0.00129 0.00579
F28 0.00360 0.00197 0.00213
F29 0.00465 0.00106 0.00647
F30 0.00083 0.00180 0.00132
F31 0.00088 0.00555 0.00263
F32 0.00654 -0.00683 -0.01181
F33 0.00015 -0.00020 0.00011
F34 -0.00027 -0.00052 -0.00001
F35 -0.00001 -0.00145 0.00032
F36 0.00072 -0.00020 0.00331
F37 0.00202 -0.00015 -0.00161
F38 -0.00135 -0.00058 0.00049
F39 -0.00135 -0.00610 0.00012
F40 -0.00005 -0.00174 -0.00498
V1 -0.00043 -0.00285 0.00131
V2 0.00004 -0.00208 0.00453
Co1 -0.03466 0.01195 -0.02844
Co2 0.00086 -0.00423 0.00435
Co3 -0.00005 0.00448 0.00575
Co4 0.02863 -0.05075 -0.03228
Co5 -0.00095 -0.00013 0.00005
Co6 0.00081 0.00262 -0.00282
Co7 0.00035 0.00224 0.00046
Co8 -0.00008 0.00435 0.00246
Co9 -0.00247 0.00204 -0.00527
Co10 -0.00095 0.00483 0.00126

F3 moved by 0.01500 0.00000 0.00000
F1 0.00006 -0.00027 0.00144
F2 -0.00170 0.00338 0.00531
F3 -0.06385 0.03560 0.02694
F4 0.00144 -0.00064 0.00005
F5 -0.00046 0.00059 -0.00083
F6 0.00139 0.00012 -0.00087
F7 -0.00034 -0.00284 0.00116
F8 0.00244 0.00492 -0.00094
F9 -0.00015 0.00037 -0.00137
F10 -0.00510 -0.00059 -0.00238
F11 0.00008 -0.00480 0.00530
F12 0.00030 -0.00149 -0.01222
F13 0.00786 0.00745 -0.00986
F14 -0.00042 -0.00062 -0.00093
F15 -0.00064 -0.00085 0.00062
F16 -0.00100 0.00008 -0.00053
F17 -0.00100 0.00359 -0.00084
F18 -0.00082 -0.00025 -0.00021
F19 0.00029 -0.00084 -0.00007
F20 0.00189 -0.00591 -0.00309
F21 0.01577 -0.01436 0.00023
F22 0.00093 -0.00026 -0.00082
F23 0.00008 -0.00096 -0.00029
F24 -0.00012 0.00067 0.00022
F25 -0.00061 0.00035 -0.00060
F26 -0.00125 -0.00432 0.00019
F27 -0.00461 0.00134 0.00626
F28 0.00408 0.00215 0.00281
F29 -0.00344 0.00315 0.00225
F30 0.00041 0.00000 0.00244
F31 -0.00118 0.00095 0.00057
F32 0.02169 -0.00504 0.00617
F33 -0.00030 -0.00099 -0.00076
F34 -0.00040 -0.00048 -0.00035
F35 0.00043 -0.00034 0.00027
F36 0.00104 -0.00041 0.00383
F37 0.00166 -0.00005 -0.00048
F38 -0.00169 -0.00059 0.00090
F39 0.00026 -0.00168 -0.00277
F40 0.00004 -0.00193 -0.00428
V1 -0.00064 -0.00324 -0.00080
V2 0.00012 -0.00170 0.00194
Co1 0.00755 -0.00283 -0.00372
Co2 -0.00020 0.00084 0.00012
Co3 0.03119 -0.02056 -0.01698
Co4 -0.00581 -0.00309 -0.00768
Co5 -0.00098 0.00099 0.00149
Co6 0.00151 0.00254 0.00050
Co7 0.00020 0.00034 0.00107
Co8 -0.00114 0.00572 -0.00100
Co9 -0.00535 0.00683 0.00226
Co10 0.00045 -0.00003 0.00036

F3 moved by -0.01500 0.00000 0.00000
F1 -0.00065 0.00006 -0.00101
F2 0.00275 -0.00341 -0.00497
F3 0.06443 -0.03968 -0.03022
F4 0.00145 -0.00062 0.00047
F5 -0.00052 0.00056 0.00025
F6 0.00093 -0.00026 0.00039
F7 -0.00019 -0.00358 0.00156
F8 0.00261 0.00521 -0.00037
F9 0.00002 0.00021 -0.00128
F10 0.00425 -0.00190 -0.00421
F11 -0.00026 0.00524 -0.00484
F12 0.00119 0.00291 0.00515
F13 -0.00758 -0.00838 0.00958
F14 -0.00047 -0.00031 -0.00028
F15 -0.00067 -0.00086 0.00106
F16 -0.00058 0.00046 0.00105
F17 -0.00097 0.00344 -0.00049
F18 -0.00027 -0.00070 0.00170
F19 -0.00067 -0.00148 0.00041
F20 -0.00159 0.00635 -0.00345
F21 -0.01689 0.01402 0.00067
F22 -0.00095 0.00235 -0.00058
F23 -0.00047 0.00024 -0.00237
F24 0.00021 0.00046 0.00056
F25 -0.00046 0.00056 -0.00009
F26 -0.00105 -0.00370 0.00074
F27 -0.00568 0.00179 0.00761
F28 0.00407 0.00208 0.00294
F29 0.00301 -0.00032 -0.00250
F30 0.00127 0.00531 -0.00217
F31 0.00076 -0.00056 0.00113
F32 -0.02031 0.00591 -0.00748
F33 0.00168 0.00225 -0.00020
F34 -0.00058 -0.00030 0.00012
F35 0.00017 -0.00063 0.00084
F36 0.00180 -0.00042 0.00487
F37 0.00089 0.00054 0.00149
F38 -0.00226 -0.00104 0.00168
F39 -0.00093 -0.00091 0.00120
F40 -0.00040 -0.00063 -0.00429
V1 -0.00018 -0.00162 -0.00372
V2 0.00008 -0.00314 -0.00336
Co1 -0.00815 0.00346 0.00541
Co2 0.00038 0.00104 -0.00306
Co3 -0.02983 0.01995 0.01928
Co4 0.00553 0.00378 0.00824
Co5 -0.00096 0.00094 -0.00063
Co6 -0.00047 -0.00197 0.00461
Co7 0.00046 -0.00014 -0.00250
Co8 0.00141 -0.00274 0.00448
Co9 0.00420 -0.00920 -0.00244
Co10 0.00041 -0.00059 -0.00097

F3 moved by 0.00000 0.01500 -0.00001
F1 -0.00065 0.00062 -0.00263
F2 0.01313 -0.01193 0.00689
F3 0.03853 -0.11798 -0.08909
F4 0.00148 -0.00056 0.00058
F5 -0.00090 -0.00035 0.00059
F6 0.00074 -0.00036 0.00103
F7 -0.00005 -0.00405 0.00186
F8 0.00263 0.00513 0.00015
F9 0.00015 0.00074 -0.00239
F10 0.00977 0.01356 0.00164
F11 -0.00528 0.01563 -0.01407
F12 -0.00322 -0.00064 0.00705
F13 -0.00190 -0.00844 -0.00311
F14 -0.00004 -0.00131 0.00017
F15 -0.00066 -0.00085 0.00119
F16 -0.00025 0.00086 0.00226
F17 -0.00099 0.00357 -0.00029
F18 0.00046 -0.00148 0.00401
F19 -0.00034 -0.00189 -0.00020
F20 -0.00644 0.00855 -0.00395
F21 -0.02202 0.01410 -0.00007
F22 -0.00226 0.00517 -0.00072
F23 -0.00120 0.00184 -0.00381
F24 -0.00015 0.00074 0.00125
F25 -0.00004 0.00124 0.00015
F26 -0.00088 -0.00332 0.00122
F27 -0.00655 0.00213 0.00891
F28 0.00422 0.00211 0.00306
F29 0.00150 -0.00407 0.00484
F30 0.00336 0.00976 -0.00571
F31 0.01025 0.01775 0.00840
F32 -0.00808 -0.00135 -0.01050
F33 0.00293 0.00479 -0.00054
F34 -0.00103 0.00045 0.00044
F35 0.00039 -0.00055 0.00153
F36 0.00259 -0.00058 0.00601
F37 0.00037 0.00089 0.00290
F38 -0.00241 -0.00123 0.00192
F39 -0.00103 -0.00032 0.00364
F40 -0.00050 0.00100 -0.00366
V1 -0.00046 -0.00111 -0.00524
V2 -0.00030 -0.00356 -0.00866
Co1 -0.00331 0.04091 0.04118
Co2 0.00026 0.00202 -0.00422
Co3 -0.02022 0.04109 0.03037
Co4 0.00060 0.01072 0.01464
Co5 -0.00096 -0.00025 -0.00106
Co6 -0.00128 -0.00886 0.00866
Co7 0.00061 -0.00192 -0.00524
Co8 0.00006 -0.01237 0.00773
Co9 -0.00136 -0.01809 -0.00387
Co10 0.00071 0.00205 -0.00519

F3 moved by 0.00000 -0.01500 0.00001
F1 0.00010 -0.00091 0.00301
F2 -0.01161 0.01172 -0.00611
F3 -0.03676 0.11290 0.08818
F4 0.00142 -0.00072 -0.00006
F5 -0.00004 0.00153 -0.00114
F6 0.00158 0.00021 -0.00149
F7 -0.00047 -0.00239 0.00086
F8 0.00242 0.00499 -0.00145
F9 -0.00027 -0.00019 -0.00026
F10 -0.01038 -0.01577 -0.00809
F11 0.00482 -0.01475 0.01412
F12 0.00449 0.00202 -0.01408
F13 0.00199 0.00698 0.00288
F14 -0.00090 0.00044 -0.00134
F15 -0.00067 -0.00086 0.00050
F16 -0.00133 -0.00033 -0.00174
F17 -0.00099 0.00347 -0.00103
F18 -0.00155 0.00053 -0.00253
F19 -0.00005 -0.00049 0.00063
F20 0.00659 -0.00808 -0.00256
F21 0.02064 -0.01386 0.00086
F22 0.00222 -0.00306 -0.00067
F23 0.00079 -0.00255 0.00113
F24 0.00026 0.00037 -0.00048
F25 -0.00103 -0.00035 -0.00084
F26 -0.00142 -0.00470 -0.00029
F27 -0.00376 0.00100 0.00497
F28 0.00393 0.00211 0.00268
F29 -0.00166 0.00682 -0.00566
F30 -0.00169 -0.00440 0.00595
F31 -0.01113 -0.01757 -0.00654
F32 0.00984 0.00160 0.00908
F33 -0.00152 -0.00351 -0.00040
F34 0.00006 -0.00126 -0.00067
F35 0.00019 -0.00043 -0.00043
F36 0.00026 -0.00025 0.00270
F37 0.00216 -0.00039 -0.00186
F38 -0.00153 -0.00040 0.00065
F39 0.00034 -0.00224 -0.00517
F40 0.00015 -0.00353 -0.00489
V1 -0.00035 -0.00373 0.00072
V2 0.00051 -0.00130 0.00718
Co1 0.00348 -0.04122 -0.04389
Co2 -0.00006 -0.00015 0.00115
Co3 0.01954 -0.03948 -0.02589
Co4 -0.00078 -0.00953 -0.01398
Co5 -0.00099 0.00222 0.00189
Co6 0.00226 0.00942 -0.00349
Co7 0.00006 0.00216 0.00380
Co8 0.00021 0.01524 -0.00414
Co9 0.00043 0.01547 0.00356
Co10 0.00014 -0.00283 0.00470

F3 moved by 0.00157 0.00264 0.01468
F1 -0.00029 -0.00095 -0.00446
F2 0.02315 -0.01148 0.01783
F3 0.02730 -0.10164 -0.19532
F4 0.00185 -0.00110 0.00107
F5 -0.00128 -0.00072 0.00172
F6 -0.00010 -0.00104 0.00311
F7 -0.00009 -0.00399 0.00249
F8 0.00279 0.00572 0.00065
F9 0.00001 -0.00013 -0.00191
F10 0.00853 0.01481 -0.00176
F11 -0.00059 -0.00004 -0.00865
F12 -0.00926 0.00363 0.01307
F13 -0.01718 -0.01632 0.01083
F14 0.00022 -0.00159 0.00119
F15 -0.00104 -0.00147 0.00178
F16 0.00036 0.00145 0.00441
F17 -0.00079 0.00282 0.00035
F18 0.00108 -0.00198 0.00635
F19 -0.00075 -0.00249 0.00152
F20 -0.00705 0.00966 -0.00488
F21 -0.01826 0.01390 -0.00383
F22 -0.00160 0.00388 -0.00106
F23 -0.00172 0.00094 -0.00574
F24 -0.00095 0.00167 0.00210
F25 -0.00012 0.00113 0.00041
F26 -0.00081 -0.00316 0.00170
F27 -0.00727 0.00252 0.00985
F28 0.00490 0.00220 0.00428
F29 0.00171 0.00100 0.00997
F30 0.00333 0.00937 -0.00664
F31 0.00956 0.01761 0.00488
F32 -0.00517 -0.00028 -0.01742
F33 0.00221 0.00387 -0.00106
F34 -0.00102 0.00054 0.00077
F35 0.00112 0.00024 0.00212
F36 0.00316 -0.00066 0.00676
F37 -0.00032 0.00138 0.00486
F38 -0.00395 -0.00174 0.00368
F39 -0.00087 0.00010 0.00249
F40 -0.00049 0.00054 -0.00411
V1 0.00036 0.00020 -0.01198
V2 -0.00054 -0.00471 -0.01329
Co1 -0.01097 0.05929 0.12022
Co2 0.00038 0.00322 -0.00815
Co3 -0.00098 0.00997 0.03006
Co4 0.00101 0.01489 0.02054
Co5 -0.00070 0.00096 -0.00334
Co6 0.00037 -0.00358 0.00951
Co7 0.00068 -0.00324 -0.00672
Co8 0.00068 -0.01133 0.01077
Co9 -0.00181 -0.01568 0.00046
Co10 0.00116 0.00177 -0.01144

F3 moved by -0.00157 -0.00264 -0.01468
F1 -0.00028 0.00070 0.00490
F2 -0.02229 0.01159 -0.01730
F3 -0.02854 0.10498 0.20576
F4 0.00104 -0.00016 -0.00054
F5 0.00036 0.00192 -0.00229
F6 0.00241 0.00089 -0.00359
F7 -0.00043 -0.00245 0.00022
F8 0.00225 0.00442 -0.00196
F9 -0.00015 0.00070 -0.00066
F10 -0.00931 -0.01709 -0.00489
F11 0.00041 0.00031 0.00921
F12 0.01031 -0.00220 -0.01982
F13 0.01784 0.01559 -0.01122
F14 -0.00117 0.00074 -0.00239
F15 -0.00027 -0.00023 -0.00009
F16 -0.00195 -0.00092 -0.00391
F17 -0.00118 0.00421 -0.00168
F18 -0.00218 0.00105 -0.00493
F19 0.00038 0.00015 -0.00109
F20 0.00726 -0.00923 -0.00168
F21 0.01660 -0.01387 0.00447
F22 0.00159 -0.00181 -0.00031
F23 0.00131 -0.00166 0.00306
F24 0.00109 -0.00060 -0.00136
F25 -0.00095 -0.00024 -0.00108
F26 -0.00149 -0.00485 -0.00078
F27 -0.00302 0.00060 0.00400
F28 0.00323 0.00202 0.00145
F29 -0.00170 0.00149 -0.01103
F30 -0.00167 -0.00404 0.00689
F31 -0.01026 -0.01743 -0.00289
F32 0.00709 0.00055 0.01620
F33 -0.00081 -0.00260 0.00015
F34 0.00006 -0.00136 -0.00100
F35 -0.00056 -0.00125 -0.00102
F36 -0.00033 -0.00017 0.00193
F37 0.00286 -0.00088 -0.00386
F38 0.00001 0.00011 -0.00111
F39 0.00017 -0.00268 -0.00397
F40 0.00014 -0.00309 -0.00447
V1 -0.00117 -0.00503 0.00753
V2 0.00076 -0.00017 0.01193
Co1 0.01301 -0.06676 -0.13238
Co2 -0.00017 -0.00143 0.00515
Co3 0.00149 -0.00941 -0.02720
Co4 -0.00146 -0.01398 -0.02034
Co5 -0.00125 0.00100 0.00414
Co6 0.00069 0.00421 -0.00450
Co7 -0.00002 0.00354 0.00527
Co8 -0.00041 0.01429 -0.00718
Co9 0.00099 0.01308 -0.00087
Co10 -0.00032 -0.00256 0.01118

F4 moved by 0.01500 0.00000 0.00000
F1 -0.00169 0.00133 0.00011
F2 0.00099 -0.00069 0.00105
F3 -0.00018 -0.00105 -0.00044
F4 -0.15918 0.10734 -0.00850
F5 -0.00466 -0.01217 0.00380
F6 -0.00110 -0.01214 0.01287
F7 -0.00071 -0.00431 0.00203
F8 0.00281 0.00409 -0.00125
F9 0.00326 -0.00054 -0.01901
F10 -0.00029 -0.00090 -0.00348
F11 0.00134 0.00178 0.00015
F12 0.00074 0.00056 -0.00353
F13 -0.00047 -0.00077 0.00061
F14 0.01032 -0.00373 -0.00091
F15 0.05019 0.01882 0.00049
F16 -0.00093 -0.00010 0.00080
F17 -0.00181 0.00750 -0.00302
F18 -0.00068 -0.00017 -0.00012
F19 0.00194 -0.00115 0.01431
F20 -0.00003 0.00055 -0.00341
F21 0.00020 -0.00109 0.00055
F22 0.00090 0.00052 -0.00140
F23 -0.00065 -0.00049 -0.00258
F24 0.00205 -0.00328 0.00005
F25 -0.00491 0.00075 0.00004
F26 0.00133 -0.00107 0.00255
F27 -0.00404 0.00124 0.00606
F28 0.00396 0.00227 0.00376
F29 -0.00050 0.00032 0.00159
F30 0.00088 0.00274 -0.00024
F31 -0.00083 -0.00071 0.00100
F32 0.00128 0.00012 0.00044
F33 -0.00017 -0.00051 -0.00125
F34 0.00558 -0.00884 0.00011
F35 -0.00168 -0.00451 0.00080
F36 0.00137 -0.00020 0.00347
F37 0.00934 -0.00604 -0.00944
F38 -0.00312 -0.00103 0.00198
F39 0.00006 -0.00243 -0.00169
F40 -0.00020 -0.00102 -0.00446
V1 0.00694 -0.00333 -0.00873
V2 -0.00578 -0.00325 0.00548
Co1 -0.00047 0.00167 -0.00189
Co2 0.05329 -0.03886 0.01914
Co3 0.00041 -0.00144 0.00062
Co4 0.00058 0.00069 -0.00587
Co5 0.03399 -0.05545 -0.01573
Co6 0.00000 0.00129 0.00968
Co7 -0.00348 0.00796 -0.00235
Co8 0.00062 0.00038 0.00251
Co9 -0.00026 0.00087 0.00142
Co10 0.00342 0.00849 0.00189

F4 moved by -0.01500 0.00000 0.00000
F1 0.00108 -0.00153 0.00033
F2 -0.00036 0.00103 -0.00055
F3 -0.00017 -0.00111 -0.00126
F4 0.15752 -0.10865 0.00552
F5 0.00353 0.01318 -0.00436
F6 0.00354 0.01177 -0.01311
F7 0.00017 -0.00215 0.00070
F8 0.00224 0.00602 -0.00007
F9 -0.00332 0.00123 0.01625
F10 -0.00055 -0.00158 -0.00312
F11 -0.00155 -0.00131 0.00035
F12 0.00067 0.00085 -0.00366
F13 0.00078 -0.00030 -0.00085
F14 -0.01108 0.00255 -0.00022
F15 -0.05142 -0.01998 0.00122
F16 -0.00070 0.00061 -0.00034
F17 -0.00018 -0.00048 0.00170
F18 -0.00039 -0.00078 0.00161
F19 -0.00238 -0.00113 -0.01382
F20 0.00034 -0.00018 -0.00309
F21 -0.00108 0.00073 0.00037
F22 -0.00089 0.00155 0.00000
F23 0.00026 -0.00025 -0.00006
F24 -0.00197 0.00439 0.00073
F25 0.00364 -0.00009 -0.00079
F26 -0.00362 -0.00692 -0.00167
F27 -0.00623 0.00188 0.00780
F28 0.00419 0.00195 0.00202
F29 0.00016 0.00272 -0.00132
F30 0.00078 0.00252 0.00055
F31 0.00035 0.00110 0.00094
F32 0.00056 0.00035 -0.00161
F33 0.00154 0.00173 0.00027
F34 -0.00696 0.00834 -0.00013
F35 0.00228 0.00354 0.00030
F36 0.00148 -0.00062 0.00523
F37 -0.00671 0.00636 0.01024
F38 -0.00085 -0.00061 0.00062
F39 -0.00075 -0.00016 0.00006
F40 -0.00015 -0.00152 -0.00408
V1 -0.00762 -0.00144 0.00408
V2 0.00587 -0.00160 -0.00683
Co1 0.00021 -0.00176 0.00204
Co2 -0.04683 0.03664 -0.01996
Co3 0.00116 -0.00035 0.00087
Co4 -0.00070 -0.00014 0.00623
Co5 -0.03747 0.06143 0.01755
Co6 0.00100 -0.00067 -0.00446
Co7 0.00435 -0.00771 0.00103
Co8 -0.00036 0.00263 0.00093
Co9 -0.00088 -0.00308 -0.00153
Co10 -0.00258 -0.00899 -0.00258

F4 moved by 0.00000 0.01500 -0.00001
F1 0.00098 -0.00159 0.00039
F2 -0.00025 0.00085 -0.00086
F3 -0.00019 -0.00100 -0.00134
F4 0.11207 -0.18739 -0.02313
F5 -0.00085 0.02396 -0.00973
F6 0.00083 0.01721 -0.01998
F7 0.00003 -0.00071 0.00026
F8 0.00320 0.00754 0.00012
F9 -0.00319 -0.00270 0.01238
F10 -0.00054 -0.00162 -0.00293
F11 -0.00141 -0.00136 0.00046
F12 0.00070 0.00104 -0.00359
F13 0.00058 -0.00037 -0.00133
F14 -0.00314 0.00584 -0.00337
F15 -0.01968 -0.01705 0.00204
F16 -0.00067 0.00097 -0.00157
F17 0.00093 0.00124 -0.00246
F18 0.00154 0.00302 0.00346
F19 -0.00087 -0.00378 -0.00807
F20 0.00040 -0.00023 -0.00292
F21 -0.00140 0.00110 0.00035
F22 -0.00046 0.00120 0.00042
F23 0.00025 -0.00042 0.00002
F24 -0.00366 0.00767 0.00065
F25 0.01202 0.02341 0.00704
F26 -0.00082 -0.00502 0.00219
F27 -0.00663 0.00213 0.00849
F28 0.00378 0.00185 0.00126
F29 0.00026 0.00340 -0.00209
F30 0.00073 0.00233 0.00089
F31 0.00069 0.00144 0.00104
F32 0.00059 0.00026 -0.00151
F33 0.00120 0.00137 0.00074
F34 -0.00934 0.00894 0.00013
F35 0.00420 0.00680 -0.00009
F36 0.00236 -0.00066 0.00602
F37 -0.00779 0.00440 0.00954
F38 -0.00025 -0.00026 -0.00006
F39 -0.00081 0.00075 0.00173
F40 -0.00020 -0.00171 -0.00387
V1 -0.00859 -0.00409 0.00887
V2 0.00198 -0.00513 -0.01114
Co1 0.00008 -0.00260 0.00293
Co2 -0.01020 0.02796 -0.00494
Co3 0.00106 -0.00057 0.00055
Co4 -0.00006 0.00125 0.00579
Co5 -0.06603 0.11704 0.03217
Co6 0.00091 0.00092 -0.00405
Co7 0.00100 -0.01762 0.00343
Co8 -0.00030 0.00310 0.00034
Co9 -0.00091 -0.00339 -0.00312
Co10 -0.00418 -0.01974 -0.00153

F4 moved by 0.00000 -0.01500 0.00001
F1 -0.00157 0.00137 0.00005
F2 0.00087 -0.00048 0.00135
F3 -0.00017 -0.00116 -0.00035
F4 -0.10392 0.17827 0.01994
F5 -0.00016 -0.02359 0.00948
F6 0.00143 -0.01716 0.01919
F7 -0.00056 -0.00573 0.00245
F8 0.00185 0.00261 -0.00144
F9 0.00306 0.00327 -0.01519
F10 -0.00030 -0.00087 -0.00368
F11 0.00120 0.00181 0.00003
F12 0.00071 0.00038 -0.00361
F13 -0.00026 -0.00068 0.00108
F14 0.00220 -0.00667 0.00225
F15 0.01840 0.01525 -0.00034
F16 -0.00095 -0.00047 0.00200
F17 -0.00288 0.00568 0.00118
F18 -0.00269 -0.00405 -0.00205
F19 0.00044 0.00160 0.00820
F20 -0.00008 0.00060 -0.00358
F21 0.00052 -0.00145 0.00058
F22 0.00048 0.00084 -0.00182
F23 -0.00064 -0.00032 -0.00267
F24 0.00370 -0.00650 0.00012
F25 -0.01281 -0.02187 -0.00743
F26 -0.00142 -0.00291 -0.00122
F27 -0.00367 0.00100 0.00537
F28 0.00436 0.00237 0.00449
F29 -0.00061 -0.00034 0.00235
F30 0.00093 0.00292 -0.00057
F31 -0.00116 -0.00105 0.00090
F32 0.00125 0.00023 0.00032
F33 0.00015 -0.00016 -0.00171
F34 0.00812 -0.00943 -0.00010
F35 -0.00355 -0.00771 0.00119
F36 0.00048 -0.00017 0.00268
F37 0.01049 -0.00394 -0.00867
F38 -0.00369 -0.00137 0.00264
F39 0.00013 -0.00333 -0.00331
F40 -0.00015 -0.00084 -0.00468
V1 0.00776 -0.00062 -0.01336
V2 -0.00183 0.00016 0.00974
Co1 -0.00034 0.00247 -0.00278
Co2 0.01217 -0.02683 0.00239
Co3 0.00051 -0.00121 0.00095
Co4 -0.00007 -0.00077 -0.00533
Co5 0.05694 -0.10682 -0.02844
Co6 0.00009 -0.00026 0.00925
Co7 -0.00027 0.01770 -0.00469
Co8 0.00056 -0.00008 0.00311
Co9 -0.00024 0.00119 0.00297
Co10 0.00515 0.01912 0.00078

F4 moved by 0.00157 0.00264 0.01468
F1 0.00006 -0.00005 0.00138
F2 0.00084 -0.00058 0.00038
F3 -0.00039 -0.00076 -0.00013
F4 -0.00274 -0.04285 -0.06916
F5 -0.00029 -0.00338 -0.00177
F6 0.00292 -0.00423 -0.00202
F7 -0.00009 -0.00422 0.00111
F8 0.00321 0.00654 -0.00056
F9 -0.00669 0.00345 0.01455
F10 -0.00040 -0.00133 -0.00258
F11 -0.00029 -0.00045 0.00151
F12 0.00064 0.00043 -0.00249
F13 -0.00024 -0.00132 0.00007
F14 0.00001 -0.00267 -0.00444
F15 0.00171 -0.00247 -0.00344
F16 -0.00131 -0.00051 -0.00244
F17 -0.00188 -0.00178 0.00359
F18 -0.00002 0.00235 -0.00041
F19 0.00571 -0.00421 0.00882
F20 0.00020 0.00017 -0.00257
F21 -0.00070 0.00008 0.00055
F22 -0.00077 0.00201 -0.00024
F23 0.00035 -0.00005 0.00046
F24 -0.00055 0.00143 -0.00038
F25 0.00510 0.01240 0.00041
F26 0.00241 -0.00079 0.00450
F27 -0.00602 0.00203 0.00788
F28 0.00441 0.00204 0.00320
F29 -0.00006 0.00165 -0.00108
F30 0.00062 0.00228 0.00108
F31 -0.00014 0.00040 0.00108
F32 0.00125 -0.00007 0.00060
F33 0.00144 0.00174 0.00007
F34 -0.00082 0.00010 -0.00338
F35 0.00106 0.00078 -0.00033
F36 0.00215 -0.00036 0.00534
F37 -0.00288 0.00310 0.00058
F38 -0.00249 -0.00138 0.00175
F39 -0.00021 -0.00086 -0.00124
F40 -0.00028 -0.00101 -0.00296
V1 -0.00090 0.00414 -0.00280
V2 -0.00118 -0.00787 -0.00481
Co1 -0.00008 0.00037 -0.00011
Co2 0.03095 -0.00980 0.02631
Co3 0.00058 -0.00076 -0.00228
Co4 0.00030 0.00272 -0.00320
Co5 -0.03362 0.05305 0.02790
Co6 0.00097 -0.00214 -0.00385
Co7 -0.00118 -0.00354 0.00412
Co8 -0.00021 0.00162 -0.00167
Co9 -0.00079 -0.00242 -0.00127
Co10 0.00030 -0.00304 0.00439

F4 moved by -0.00157 -0.00264 -0.01468
F1 -0.00066 -0.00016 -0.00094
F2 -0.00021 0.00091 0.00011
F3 0.00003 -0.00141 -0.00158
F4 0.00618 0.04098 0.07081
F5 -0.00073 0.00455 0.00115
F6 -0.00072 0.00403 0.00189
F7 -0.00045 -0.00220 0.00162
F8 0.00182 0.00356 -0.00074
F9 0.00635 -0.00268 -0.01706
F10 -0.00044 -0.00116 -0.00403
F11 0.00008 0.00091 -0.00101
F12 0.00077 0.00098 -0.00471
F13 0.00055 0.00025 -0.00032
F14 -0.00084 0.00170 0.00323
F15 -0.00300 0.00076 0.00513
F16 -0.00030 0.00103 0.00293
F17 -0.00004 0.00896 -0.00504
F18 -0.00108 -0.00337 0.00192
F19 -0.00584 0.00183 -0.00822
F20 0.00011 0.00019 -0.00394
F21 -0.00018 -0.00043 0.00037
F22 0.00077 0.00006 -0.00116
F23 -0.00074 -0.00069 -0.00311
F24 0.00061 -0.00027 0.00117
F25 -0.00615 -0.01133 -0.00112
F26 -0.00486 -0.00731 -0.00374
F27 -0.00428 0.00109 0.00599
F28 0.00373 0.00219 0.00257
F29 -0.00027 0.00140 0.00130
F30 0.00104 0.00297 -0.00078
F31 -0.00033 -0.00001 0.00085
F32 0.00059 0.00054 -0.00178
F33 -0.00007 -0.00051 -0.00105
F34 -0.00035 -0.00063 0.00323
F35 -0.00043 -0.00172 0.00145
F36 0.00068 -0.00048 0.00336
F37 0.00550 -0.00264 0.00045
F38 -0.00148 -0.00025 0.00083
F39 -0.00046 -0.00172 -0.00040
F40 -0.00008 -0.00154 -0.00560
V1 0.00024 -0.00906 -0.00184
V2 0.00143 0.00312 0.00339
Co1 -0.00018 -0.00046 0.00031
Co2 -0.03084 0.01154 -0.02980
Co3 0.00099 -0.00102 0.00379
Co4 -0.00042 -0.00215 0.00360
Co5 0.03126 -0.05088 -0.02814
Co6 0.00004 0.00276 0.00902
Co7 0.00194 0.00369 -0.00544
Co8 0.00048 0.00140 0.00513
Co9 -0.00036 0.00019 0.00117
Co10 0.00056 0.00246 -0.00520

F5 moved by 0.01500 0.00000 0.00000
F1 -0.00079 0.00046 0.00070
F2 0.00373 -0.00218 0.00330
F3 -0.00015 -0.00151 -0.00162
F4 -0.00257 -0.00111 0.00101
F5 -0.15743 -0.10511 0.00595
F6 0.00208 0.00121 -0.00130
F7 -0.00051 -0.00219 0.00174
F8 0.00322 0.00383 -0.00049
F9 0.00003 0.00073 0.00010
F10 -0.00045 -0.00128 -0.00329
F11 0.00041 0.00026 0.00076
F12 0.00075 0.00062 -0.00362
F13 -0.00081 -0.00323 -0.00378
F14 0.04919 -0.01745 -0.00011
F15 0.00602 0.00825 0.00077
F16 -0.00056 0.00174 0.00190
F17 -0.00129 0.00474 -0.00101
F18 0.00693 -0.00357 0.01475
F19 0.00014 0.00676 0.01461
F20 0.00015 0.00023 -0.00323
F21 -0.00158 0.00040 -0.00054
F22 -0.00040 0.00214 -0.00048
F23 -0.00018 -0.00007 -0.00123
F24 -0.00371 0.01337 0.00394
F25 0.00124 0.00380 -0.00050
F26 -0.00025 -0.00512 -0.00009
F27 -0.00374 0.00097 0.00675
F28 0.00422 0.00231 0.00289
F29 0.00570 0.00478 -0.01122
F30 0.00095 0.00326 -0.00039
F31 0.00026 0.00058 0.00042
F32 0.00101 -0.00030 0.00003
F33 0.00120 0.00175 -0.00056
F34 -0.00222 0.00313 0.00030
F35 0.01064 0.00182 0.00040
F36 0.00260 -0.00088 0.00414
F37 0.00894 -0.00256 -0.01833
F38 -0.00183 -0.00065 0.00132
F39 -0.00044 -0.00089 -0.00214
F40 -0.00014 -0.00122 -0.00440
V1 -0.00115 -0.00566 -0.00259
V2 -0.01186 0.00448 0.00042
Co1 -0.00240 0.00320 0.00604
Co2 0.03949 0.05940 -0.02371
Co3 0.00038 -0.00030 0.00063
Co4 0.00258 0.00477 -0.00631
Co5 -0.00521 -0.00600 -0.00189
Co6 0.00034 -0.00167 0.00163
Co7 0.00346 -0.00779 0.00112
Co8 0.00000 0.00087 0.00173
Co9 -0.00029 -0.00360 0.00109
Co10 0.04428 0.03450 0.01441

F5 moved by -0.01500 0.00000 0.00000
F1 0.00020 -0.00068 -0.00027
F2 -0.00313 0.00253 -0.00279
F3 -0.00020 -0.00065 -0.00008
F4 0.00563 -0.00044 -0.00043
F5 0.16069 0.10619 -0.00306
F6 0.00024 -0.00136 0.00083
F7 -0.00002 -0.00422 0.00098
F8 0.00183 0.00629 -0.00081
F9 -0.00014 -0.00017 -0.00277
F10 -0.00039 -0.00121 -0.00332
F11 -0.00064 0.00019 -0.00028
F12 0.00066 0.00079 -0.00359
F13 0.00117 0.00218 0.00351
F14 -0.05015 0.01696 -0.00107
F15 -0.00705 -0.00978 0.00079
F16 -0.00102 -0.00121 -0.00141
F17 -0.00069 0.00230 -0.00032
F18 -0.00798 0.00263 -0.01342
F19 -0.00066 -0.00914 -0.01436
F20 0.00016 0.00014 -0.00328
F21 0.00071 -0.00075 0.00146
F22 0.00040 -0.00007 -0.00092
F23 -0.00022 -0.00067 -0.00143
F24 0.00390 -0.01233 -0.00319
F25 -0.00232 -0.00291 -0.00019
F26 -0.00205 -0.00291 0.00102
F27 -0.00656 0.00215 0.00711
F28 0.00393 0.00191 0.00286
F29 -0.00606 -0.00184 0.01169
F30 0.00072 0.00200 0.00069
F31 -0.00074 -0.00019 0.00152
F32 0.00082 0.00078 -0.00122
F33 0.00017 -0.00052 -0.00041
F34 0.00126 -0.00393 -0.00053
F35 -0.01010 -0.00296 0.00065
F36 0.00023 0.00005 0.00456
F37 -0.00644 0.00312 0.01923
F38 -0.00211 -0.00098 0.00125
F39 -0.00024 -0.00166 0.00051
F40 -0.00021 -0.00134 -0.00416
V1 0.00034 0.00080 -0.00190
V2 0.01210 -0.00930 -0.00184
Co1 0.00214 -0.00337 -0.00588
Co2 -0.03761 -0.05342 0.01941
Co3 0.00120 -0.00147 0.00090
Co4 -0.00268 -0.00418 0.00685
Co5 0.00312 0.00800 0.00276
Co6 0.00069 0.00227 0.00350
Co7 -0.00278 0.00798 -0.00256
Co8 0.00026 0.00215 0.00174
Co9 -0.00086 0.00136 -0.00118
Co10 -0.04954 -0.03912 -0.01710

F5 moved by 0.00000 0.01500 -0.00001
F1 -0.00085 0.00074 0.00099
F2 0.00223 -0.00367 -0.00005
F3 -0.00016 -0.00203 -0.00204
F4 -0.01139 0.02347 -0.00686
F5 -0.10845 -0.17539 0.02914
F6 0.00255 0.00276 -0.00285
F7 -0.00063 -0.00140 0.00188
F8 0.00284 0.00324 -0.00039
F9 -0.00024 0.00129 0.00200
F10 -0.00047 -0.00131 -0.00323
F11 0.00052 0.00011 0.00109
F12 0.00077 0.00060 -0.00361
F13 -0.00211 -0.00406 0.00078
F14 0.01649 -0.01442 -0.00079
F15 0.00832 0.00856 0.00037
F16 -0.00026 0.00265 0.00272
F17 -0.00132 0.00545 -0.00139
F18 0.00421 -0.00524 0.01030
F19 0.00491 0.01222 0.02212
F20 0.00016 0.00023 -0.00317
F21 -0.00137 0.00036 -0.00076
F22 -0.00091 0.00313 -0.00034
F23 -0.00012 0.00015 -0.00101
F24 0.00070 0.02376 0.00817
F25 0.00282 0.00672 -0.00028
F26 -0.00084 -0.00603 -0.00018
F27 -0.00408 0.00096 0.00680
F28 0.00427 0.00242 0.00278
F29 0.00712 0.00319 -0.01081
F30 0.00097 0.00363 -0.00083
F31 -0.00006 0.00057 0.00004
F32 0.00125 -0.00069 0.00029
F33 0.00187 0.00264 -0.00042
F34 -0.00401 0.00613 0.00056
F35 0.00289 0.00649 0.00315
F36 0.00237 -0.00093 0.00417
F37 0.00820 -0.00561 -0.01324
F38 -0.00160 -0.00049 0.00122
F39 -0.00078 0.00264 -0.00460
F40 -0.00013 -0.00121 -0.00442
V1 -0.00212 -0.00807 -0.00195
V2 -0.00884 0.00520 -0.00031
Co1 -0.00115 0.00463 0.00723
Co2 0.06151 0.10407 -0.03638
Co3 0.00020 0.00008 0.00045
Co4 0.00111 0.00839 -0.00866
Co5 -0.00162 -0.01550 -0.00456
Co6 0.00051 -0.00334 0.00009
Co7 0.00468 -0.01813 0.00086
Co8 -0.00016 0.00053 0.00157
Co9 -0.00060 -0.00570 0.00357
Co10 0.01073 0.02622 0.00084

F5 moved by 0.00000 -0.01500 0.00001
F1 0.00025 -0.00096 -0.00055
F2 -0.00164 0.00400 0.00047
F3 -0.00019 -0.00015 0.00033
F4 0.01397 -0.02409 0.00707
F5 0.10289 0.16994 -0.02593
F6 -0.00022 -0.00289 0.00233
F7 0.00010 -0.00501 0.00083
F8 0.00221 0.00690 -0.00090
F9 0.00012 -0.00073 -0.00463
F10 -0.00037 -0.00118 -0.00337
F11 -0.00074 0.00033 -0.00058
F12 0.00064 0.00082 -0.00360
F13 0.00244 0.00296 -0.00113
F14 -0.01739 0.01330 -0.00040
F15 -0.00951 -0.01007 0.00120
F16 -0.00132 -0.00210 -0.00223
F17 -0.00065 0.00159 0.00006
F18 -0.00524 0.00433 -0.00868
F19 -0.00513 -0.01421 -0.02132
F20 0.00016 0.00013 -0.00333
F21 0.00048 -0.00069 0.00168
F22 0.00090 -0.00105 -0.00106
F23 -0.00027 -0.00088 -0.00163
F24 -0.00064 -0.02333 -0.00767
F25 -0.00387 -0.00578 -0.00040
F26 -0.00148 -0.00203 0.00110
F27 -0.00622 0.00217 0.00708
F28 0.00388 0.00181 0.00296
F29 -0.00760 -0.00017 0.01112
F30 0.00069 0.00163 0.00114
F31 -0.00041 -0.00016 0.00190
F32 0.00058 0.00116 -0.00148
F33 -0.00050 -0.00139 -0.00055
F34 0.00301 -0.00687 -0.00078
F35 -0.00218 -0.00733 -0.00211
F36 0.00049 0.00009 0.00455
F37 -0.00568 0.00600 0.01428
F38 -0.00233 -0.00113 0.00135
F39 0.00013 -0.00526 0.00303
F40 -0.00023 -0.00135 -0.00413
V1 0.00128 0.00318 -0.00250
V2 0.00903 -0.00998 -0.00123
Co1 0.00089 -0.00479 -0.00698
Co2 -0.05477 -0.09507 0.03017
Co3 0.00137 -0.00185 0.00106
Co4 -0.00118 -0.00766 0.00910
Co5 -0.00035 0.01735 0.00536
Co6 0.00051 0.00393 0.00500
Co7 -0.00412 0.01823 -0.00227
Co8 0.00041 0.00250 0.00188
Co9 -0.00056 0.00343 -0.00369
Co10 -0.01170 -0.02759 -0.00187

F5 moved by 0.00157 0.00264 0.01468
F1 -0.00082 0.00104 0.00125
F2 0.00415 -0.00073 0.00450
F3 -0.00070 -0.00044 0.00078
F4 0.00282 -0.00594 -0.00105
F5 -0.03059 -0.01347 -0.06643
F6 0.00154 0.00029 -0.00098
F7 -0.00046 -0.00251 0.00154
F8 0.00279 0.00581 0.00005
F9 0.00013 0.00104 -0.00257
F10 -0.00023 -0.00099 -0.00252
F11 0.00053 0.00094 0.00121
F12 0.00064 0.00054 -0.00229
F13 -0.00334 0.00027 0.00763
F14 0.00668 -0.00418 -0.00462
F15 0.00145 0.00129 -0.00251
F16 -0.00082 0.00065 0.00019
F17 -0.00086 0.00312 -0.00065
F18 0.00706 -0.00052 0.00869
F19 0.00442 0.00953 0.00623
F20 0.00006 0.00049 -0.00256
F21 -0.00034 -0.00094 0.00042
F22 -0.00002 0.00139 -0.00071
F23 -0.00003 -0.00020 -0.00065
F24 0.00048 0.01173 0.00102
F25 -0.00011 0.00167 -0.00116
F26 -0.00186 -0.00522 0.00095
F27 -0.00642 0.00184 0.00847
F28 0.00438 0.00225 0.00329
F29 -0.00220 -0.00103 -0.00347
F30 0.00062 0.00225 0.00073
F31 -0.00078 -0.00062 0.00104
F32 0.00158 0.00030 0.00137
F33 0.00077 0.00076 -0.00065
F34 -0.00090 0.00047 -0.00071
F35 0.00163 0.00335 -0.00261
F36 0.00268 -0.00088 0.00597
F37 -0.00680 -0.00153 0.01297
F38 -0.00220 -0.00087 0.00165
F39 0.00001 -0.00247 -0.00282
F40 -0.00032 -0.00107 -0.00314
V1 -0.00067 -0.00302 -0.00324
V2 0.00090 -0.00175 -0.00910
Co1 0.00013 0.00413 -0.00167
Co2 -0.01460 -0.01680 0.01901
Co3 0.00041 -0.00191 -0.00291
Co4 -0.00154 -0.00232 -0.00748
Co5 -0.00257 -0.00058 0.00344
Co6 0.00039 -0.00127 0.00235
Co7 0.00153 -0.00328 0.00407
Co8 0.00019 0.00113 -0.00112
Co9 -0.00030 -0.00022 0.00021
Co10 0.03148 0.01846 0.02861

F5 moved by -0.00157 -0.00264 -0.01468
F1 0.00023 -0.00125 -0.00080
F2 -0.00340 0.00105 -0.00386
F3 0.00034 -0.00172 -0.00246
F4 0.00016 0.00456 0.00164
F5 0.03109 0.01570 0.06460
F6 0.00077 -0.00044 0.00051
F7 -0.00007 -0.00390 0.00118
F8 0.00225 0.00432 -0.00134
F9 -0.00024 -0.00047 -0.00012
F10 -0.00061 -0.00150 -0.00408
F11 -0.00075 -0.00048 -0.00071
F12 0.00077 0.00088 -0.00491
F13 0.00350 -0.00128 -0.00759
F14 -0.00757 0.00322 0.00340
F15 -0.00264 -0.00283 0.00419
F16 -0.00076 -0.00011 0.00032
F17 -0.00111 0.00392 -0.00068
F18 -0.00842 -0.00046 -0.00746
F19 -0.00461 -0.01148 -0.00605
F20 0.00025 -0.00012 -0.00395
F21 -0.00054 0.00058 0.00049
F22 0.00003 0.00068 -0.00070
F23 -0.00037 -0.00054 -0.00200
F24 -0.00041 -0.01076 -0.00023
F25 -0.00095 -0.00076 0.00046
F26 -0.00044 -0.00281 -0.00003
F27 -0.00388 0.00130 0.00540
F28 0.00377 0.00197 0.00247
F29 0.00184 0.00407 0.00364
F30 0.00104 0.00300 -0.00043
F31 0.00030 0.00100 0.00089
F32 0.00025 0.00018 -0.00255
F33 0.00060 0.00048 -0.00033
F34 -0.00008 -0.00125 0.00047
F35 -0.00102 -0.00431 0.00376
F36 0.00015 0.00005 0.00275
F37 0.00951 0.00221 -0.01200
F38 -0.00174 -0.00076 0.00093
F39 -0.00067 -0.00011 0.00116
F40 -0.00003 -0.00148 -0.00541
V1 -0.00015 -0.00185 -0.00128
V2 -0.00058 -0.00310 0.00761
Co1 -0.00038 -0.00415 0.00187
Co2 0.01402 0.01760 -0.02110
Co3 0.00116 0.00012 0.00440
Co4 0.00138 0.00279 0.00789
Co5 0.00054 0.00254 -0.00255
Co6 0.00064 0.00185 0.00279
Co7 -0.00089 0.00344 -0.00544
Co8 0.00007 0.00188 0.00456
Co9 -0.00085 -0.00200 -0.00030
Co10 -0.03154 -0.01947 -0.02901

F6 moved by 0.01500 0.00000 0.00000
F1 -0.00068 -0.00013 -0.00093
F2 0.00010 0.00043 -0.00018
F3 0.00005 -0.00151 -0.00209
F4 -0.00097 -0.00084 0.00245
F5 0.00041 0.00195 -0.00024
F6 -0.09288 -0.00536 0.05018
F7 -0.00224 0.00809 -0.00286
F8 0.00300 0.00690 -0.00038
F9 -0.00142 -0.00009 -0.00868
F10 -0.00029 -0.00107 -0.00370
F11 0.00013 0.00087 -0.00088
F12 0.00087 0.00174 -0.00501
F13 0.00028 -0.00016 -0.00061
F14 -0.00133 0.00084 -0.00053
F15 0.00694 0.00750 -0.00236
F16 0.02930 0.01119 0.01082
F17 0.02150 -0.01256 -0.01645
F18 -0.00023 -0.00044 0.00230
F19 -0.00001 -0.00077 -0.00171
F20 0.00010 0.00024 -0.00368
F21 -0.00035 -0.00035 -0.00001
F22 0.00058 0.00047 -0.00157
F23 -0.00065 -0.00066 -0.00300
F24 -0.00053 0.00105 0.00139
F25 -0.00175 -0.00196 0.00556
F26 -0.00058 -0.00195 0.00160
F27 -0.00578 0.00200 0.00760
F28 -0.00040 0.00109 -0.00182
F29 -0.00017 0.00139 -0.00040
F30 0.00105 0.00302 -0.00116
F31 -0.00030 0.00004 0.00050
F32 0.00058 0.00049 -0.00190
F33 0.00001 -0.00004 -0.00119
F34 0.00693 -0.00729 -0.00955
F35 0.00094 -0.00035 0.00159
F36 0.00215 -0.00068 0.00509
F37 0.00057 0.00146 0.00320
F38 0.01171 0.00263 -0.00312
F39 -0.00005 -0.00132 -0.00098
F40 -0.00012 -0.00214 -0.00545
V1 0.01651 -0.00529 -0.02375
V2 -0.00052 -0.00580 -0.00489
Co1 -0.00023 0.00005 0.00230
Co2 -0.00154 -0.00463 -0.00167
Co3 0.00079 -0.00187 0.00382
Co4 -0.00011 -0.00085 0.00299
Co5 0.01258 0.00173 0.00706
Co6 0.00031 0.00152 0.00786
Co7 -0.00476 0.00102 -0.01053
Co8 0.00040 0.00202 0.00477
Co9 -0.00057 -0.00031 0.00241
Co10 0.00063 -0.00135 -0.00218

F6 moved by -0.01500 0.00000 0.00000
F1 0.00008 -0.00009 0.00136
F2 0.00053 -0.00009 0.00066
F3 -0.00040 -0.00067 0.00037
F4 0.00367 -0.00024 -0.00187
F5 -0.00142 -0.00082 -0.00033
F6 0.09242 0.00460 -0.04732
F7 0.00154 -0.01443 0.00564
F8 0.00206 0.00325 -0.00092
F9 0.00138 0.00063 0.00598
F10 -0.00054 -0.00142 -0.00291
F11 -0.00034 -0.00041 0.00136
F12 0.00054 -0.00032 -0.00221
F13 0.00003 -0.00091 0.00035
F14 0.00046 -0.00180 -0.00068
F15 -0.00831 -0.00934 0.00414
F16 -0.03020 -0.01018 -0.01009
F17 -0.02282 0.01896 0.01454
F18 -0.00084 -0.00053 -0.00075
F19 -0.00038 -0.00153 0.00197
F20 0.00022 0.00013 -0.00283
F21 -0.00053 -0.00001 0.00092
F22 -0.00058 0.00159 0.00015
F23 0.00025 -0.00007 0.00033
F24 0.00058 0.00007 -0.00060
F25 0.00061 0.00279 -0.00620
F26 -0.00171 -0.00608 -0.00066
F27 -0.00453 0.00113 0.00628
F28 0.00841 0.00310 0.00765
F29 -0.00016 0.00164 0.00061
F30 0.00062 0.00224 0.00145
F31 -0.00018 0.00035 0.00143
F32 0.00125 -0.00001 0.00070
F33 0.00136 0.00127 0.00021
F34 -0.00782 0.00649 0.00933
F35 -0.00030 -0.00059 -0.00045
F36 0.00071 -0.00016 0.00363
F37 0.00196 -0.00095 -0.00215
F38 -0.01538 -0.00422 0.00566
F39 -0.00061 -0.00125 -0.00068
F40 -0.00023 -0.00043 -0.00312
V1 -0.01574 0.00108 0.01656
V2 0.00070 0.00095 0.00338
Co1 -0.00003 -0.00014 -0.00207
Co2 0.00183 0.00649 -0.00124
Co3 0.00078 0.00008 -0.00227
Co4 -0.00002 0.00140 -0.00254
Co5 -0.01466 0.00028 -0.00663
Co6 0.00072 -0.00092 -0.00268
Co7 0.00551 -0.00080 0.00895
Co8 -0.00013 0.00100 -0.00128
Co9 -0.00059 -0.00192 -0.00246
Co10 0.00021 0.00080 0.00139

F6 moved by 0.00000 0.01500 -0.00001
F1 -0.00051 -0.00022 -0.00061
F2 -0.00004 0.00062 -0.00017
F3 0.00001 -0.00137 -0.00180
F4 -0.01025 0.01618 -0.00570
F5 0.00077 0.00336 -0.00055
F6 -0.00410 -0.08081 0.05529
F7 0.01312 0.01614 -0.01886
F8 0.00337 0.00824 -0.00065
F9 0.00013 -0.00140 -0.00621
F10 -0.00023 -0.00100 -0.00357
F11 0.00001 0.00068 -0.00068
F12 0.00090 0.00169 -0.00493
F13 0.00039 -0.00005 -0.00061
F14 -0.00193 0.00192 -0.00059
F15 0.00482 0.00241 -0.00185
F16 0.00968 0.00258 0.00638
F17 -0.01564 0.00050 0.01247
F18 -0.00053 0.00047 0.00145
F19 -0.00024 -0.00078 -0.00231
F20 0.00004 0.00034 -0.00352
F21 -0.00038 -0.00024 0.00019
F22 0.00045 0.00043 -0.00114
F23 -0.00051 -0.00065 -0.00247
F24 0.00012 0.00457 0.00307
F25 -0.00319 -0.00491 0.00057
F26 0.00019 0.00016 0.00207
F27 -0.00593 0.00223 0.00767
F28 0.00321 -0.00185 0.00013
F29 -0.00025 0.00177 0.00019
F30 0.00095 0.00277 -0.00058
F31 -0.00022 0.00015 0.00070
F32 0.00060 0.00050 -0.00174
F33 0.00016 -0.00005 -0.00085
F34 0.00253 -0.00600 0.00006
F35 0.00068 0.00022 0.00167
F36 0.00175 -0.00026 0.00487
F37 0.00007 0.00179 0.00304
F38 0.00515 0.00201 -0.00178
F39 -0.00020 -0.00138 -0.00045
F40 -0.00019 -0.00185 -0.00491
V1 -0.01571 0.02623 -0.00154
V2 -0.00021 -0.00992 -0.00427
Co1 -0.00017 -0.00049 0.00157
Co2 0.00415 -0.00634 0.00041
Co3 0.00080 -0.00196 0.00331
Co4 -0.00010 -0.00092 0.00312
Co5 0.00677 0.02602 -0.03288
Co6 0.00034 0.00181 0.00596
Co7 -0.00165 0.00159 -0.01065
Co8 0.00036 0.00184 0.00359
Co9 -0.00056 -0.00040 0.00115
Co10 0.00119 -0.00639 -0.00304

F6 moved by 0.00000 -0.01500 0.00001
F1 -0.00010 0.00003 0.00106
F2 0.00067 -0.00029 0.00067
F3 -0.00037 -0.00080 0.00011
F4 0.01370 -0.01822 0.00635
F5 -0.00180 -0.00230 -0.00001
F6 0.00593 0.07984 -0.05592
F7 -0.01322 -0.02189 0.02085
F8 0.00166 0.00185 -0.00066
F9 -0.00022 0.00210 0.00337
F10 -0.00061 -0.00149 -0.00303
F11 -0.00021 -0.00022 0.00118
F12 0.00052 -0.00028 -0.00226
F13 -0.00008 -0.00102 0.00038
F14 0.00109 -0.00293 -0.00061
F15 -0.00622 -0.00411 0.00363
F16 -0.01130 -0.00218 -0.00598
F17 0.01378 0.00663 -0.01386
F18 -0.00057 -0.00144 0.00003
F19 -0.00014 -0.00152 0.00268
F20 0.00027 0.00003 -0.00299
F21 -0.00050 -0.00012 0.00074
F22 -0.00044 0.00163 -0.00026
F23 0.00012 -0.00009 -0.00017
F24 -0.00002 -0.00334 -0.00223
F25 0.00206 0.00582 -0.00133
F26 -0.00252 -0.00827 -0.00119
F27 -0.00436 0.00089 0.00619
F28 0.00488 0.00602 0.00579
F29 -0.00009 0.00127 0.00007
F30 0.00071 0.00248 0.00090
F31 -0.00026 0.00023 0.00124
F32 0.00124 -0.00002 0.00058
F33 0.00120 0.00127 -0.00013
F34 -0.00370 0.00540 -0.00017
F35 -0.00007 -0.00119 -0.00057
F36 0.00108 -0.00057 0.00382
F37 0.00252 -0.00133 -0.00211
F38 -0.00919 -0.00358 0.00440
F39 -0.00047 -0.00120 -0.00117
F40 -0.00017 -0.00069 -0.00363
V1 0.01524 -0.03094 -0.00321
V2 0.00040 0.00512 0.00294
Co1 -0.00008 0.00040 -0.00143
Co2 -0.00416 0.00837 -0.00337
Co3 0.00077 0.00019 -0.00183
Co4 -0.00002 0.00147 -0.00279
Co5 -0.00908 -0.02371 0.03451
Co6 0.00066 -0.00120 -0.00077
Co7 0.00241 -0.00137 0.00940
Co8 -0.00010 0.00115 -0.00017
Co9 -0.00058 -0.00181 -0.00128
Co10 -0.00031 0.00589 0.00228

F6 moved by 0.00157 0.00264 0.01468
F1 0.00048 -0.00009 0.00280
F2 0.00066 -0.00014 0.00117
F3 -0.00074 0.00006 0.00205
F4 0.01193 -0.01693 -0.00062
F5 -0.00123 -0.00134 -0.00051
F6 0.03792 0.04115 -0.18800
F7 -0.00585 -0.02209 0.00444
F8 0.00210 0.00310 -0.00188
F9 -0.00344 -0.00130 0.01112
F10 -0.00057 -0.00153 -0.00222
F11 -0.00066 -0.00121 0.00287
F12 0.00036 -0.00133 -0.00051
F13 0.00001 -0.00117 0.00092
F14 0.00062 -0.00210 -0.00099
F15 -0.00795 -0.00721 -0.00032
F16 -0.00297 -0.00317 -0.02027
F17 -0.02171 0.01683 0.00223
F18 -0.00199 0.00040 -0.00442
F19 -0.00021 -0.00218 0.00322
F20 0.00020 0.00015 -0.00215
F21 -0.00076 0.00033 0.00163
F22 -0.00075 0.00193 0.00138
F23 0.00091 0.00017 0.00263
F24 -0.00041 0.00395 -0.00065
F25 0.01323 0.00836 0.00960
F26 -0.00029 -0.00080 -0.00057
F27 -0.00433 0.00116 0.00608
F28 -0.00262 0.00037 0.02520
F29 -0.00020 0.00201 0.00147
F30 0.00026 0.00143 0.00356
F31 0.00011 0.00066 0.00219
F32 0.00166 -0.00025 0.00235
F33 0.00166 0.00169 0.00137
F34 -0.01704 0.01125 0.01480
F35 0.00100 0.00140 -0.00152
F36 0.00060 0.00007 0.00340
F37 0.00367 -0.00191 -0.00588
F38 -0.01976 -0.00548 0.01167
F39 -0.00079 -0.00055 0.00160
F40 -0.00038 0.00064 -0.00112
V1 0.02734 0.00822 0.02897
V2 -0.00071 -0.00281 0.00834
Co1 0.00013 -0.00083 -0.00500
Co2 -0.00356 0.00932 0.00107
Co3 0.00074 0.00076 -0.00639
Co4 0.00006 0.00243 -0.00582
Co5 -0.00830 -0.02797 0.09520
Co6 0.00081 -0.00159 -0.00886
Co7 0.00093 -0.01103 0.01361
Co8 -0.00035 0.00054 -0.00600
Co9 -0.00059 -0.00246 -0.00727
Co10 0.00075 -0.00092 0.00405

F6 moved by -0.00157 -0.00264 -0.01468
F1 -0.00107 -0.00012 -0.00235
F2 -0.00003 0.00047 -0.00069
F3 0.00038 -0.00223 -0.00375
F4 -0.00882 0.01543 0.00081
F5 0.00021 0.00244 -0.00007
F6 -0.03635 -0.03822 0.18197
F7 0.00535 0.01589 -0.00149
F8 0.00294 0.00702 0.00057
F9 0.00324 0.00195 -0.01379
F10 -0.00027 -0.00096 -0.00438
F11 0.00044 0.00166 -0.00236
F12 0.00105 0.00274 -0.00668
F13 0.00030 0.00009 -0.00117
F14 -0.00147 0.00112 -0.00022
F15 0.00666 0.00558 0.00194
F16 0.00117 0.00356 0.02072
F17 0.02005 -0.00999 -0.00335
F18 0.00091 -0.00136 0.00591
F19 -0.00017 -0.00013 -0.00294
F20 0.00012 0.00022 -0.00435
F21 -0.00013 -0.00068 -0.00071
F22 0.00075 0.00014 -0.00277
F23 -0.00130 -0.00090 -0.00526
F24 0.00047 -0.00278 0.00143
F25 -0.01399 -0.00735 -0.00998
F26 -0.00199 -0.00719 0.00151
F27 -0.00597 0.00197 0.00780
F28 0.01101 0.00393 -0.02052
F29 -0.00013 0.00103 -0.00126
F30 0.00140 0.00382 -0.00325
F31 -0.00058 -0.00027 -0.00026
F32 0.00017 0.00072 -0.00353
F33 -0.00029 -0.00046 -0.00235
F34 0.01555 -0.01171 -0.01451
F35 -0.00037 -0.00234 0.00260
F36 0.00225 -0.00091 0.00532
F37 -0.00110 0.00240 0.00686
F38 0.01600 0.00386 -0.00942
F39 0.00012 -0.00201 -0.00326
F40 0.00002 -0.00319 -0.00742
V1 -0.02635 -0.01239 -0.03570
V2 0.00088 -0.00206 -0.00979
Co1 -0.00038 0.00074 0.00519
Co2 0.00365 -0.00741 -0.00396
Co3 0.00083 -0.00254 0.00787
Co4 -0.00019 -0.00187 0.00622
Co5 0.00482 0.02579 -0.08634
Co6 0.00020 0.00218 0.01399
Co7 -0.00018 0.01116 -0.01466
Co8 0.00061 0.00249 0.00943
Co9 -0.00056 0.00022 0.00717
Co10 0.00011 0.00041 -0.00477

F7 moved by 0.01500 0.00000 0.00000
F1 -0.00024 -0.00025 0.00019
F2 0.00034 0.00019 0.00024
F3 -0.00025 -0.00087 -0.00071
F4 0.00101 -0.00034 0.00043
F5 -0.00075 0.00020 -0.00039
F6 -0.00066 0.01311 -0.00815
F7 -0.09244 0.12241 0.01624
F8 0.00407 0.00300 -0.00052
F9 -0.00002 0.00020 -0.00146
F10 -0.00062 -0.00162 -0.00313
F11 -0.00016 0.00008 0.00039
F12 0.00054 0.00068 -0.00320
F13 0.00016 -0.00055 -0.00013
F14 -0.00016 -0.00083 -0.00079
F15 -0.00040 -0.00161 0.00144
F16 0.01714 -0.01254 0.02300
F17 0.01068 -0.00648 0.00660
F18 -0.00002 -0.00151 0.00009
F19 -0.00021 -0.00128 0.00021
F20 0.00042 -0.00020 -0.00316
F21 -0.00059 -0.00001 0.00039
F22 0.00004 0.00098 -0.00068
F23 -0.00020 -0.00048 -0.00143
F24 -0.00153 0.00083 -0.00100
F25 -0.00128 -0.00004 0.00003
F26 -0.00146 -0.00606 0.00017
F27 -0.00424 0.00066 0.00646
F28 -0.00507 0.01261 0.00541
F29 -0.00006 0.00153 -0.00034
F30 0.00083 0.00261 0.00001
F31 -0.00013 0.00035 0.00091
F32 0.00098 0.00020 -0.00036
F33 0.00064 0.00060 -0.00047
F34 0.00027 -0.00072 0.00003
F35 0.00122 0.00085 0.00055
F36 0.00211 -0.00110 0.00488
F37 0.00176 -0.00066 -0.00014
F38 0.01080 -0.01530 -0.00921
F39 -0.00032 -0.00097 -0.00046
F40 -0.00011 -0.00187 -0.00471
V1 0.05958 -0.11246 -0.02805
V2 -0.00205 0.00503 -0.00037
Co1 -0.00012 -0.00031 0.00034
Co2 0.00041 0.00268 -0.00188
Co3 0.00091 -0.00047 -0.00029
Co4 -0.00009 0.00049 0.00002
Co5 -0.00144 0.00073 0.00200
Co6 0.00053 0.00059 0.00254
Co7 0.00111 -0.00404 -0.00568
Co8 0.00003 0.00256 0.00207
Co9 -0.00056 -0.00126 -0.00001
Co10 -0.00044 0.00068 0.00214

F7 moved by -0.01500 0.00000 0.00000
F1 -0.00035 0.00005 0.00026
F2 0.00029 0.00015 0.00025
F3 -0.00010 -0.00130 -0.00100
F4 0.00189 -0.00093 0.00007
F5 -0.00026 0.00093 -0.00019
F6 0.00312 -0.01321 0.00762
F7 0.09236 -0.12588 -0.01337
F8 0.00099 0.00723 -0.00078
F9 -0.00010 0.00037 -0.00122
F10 -0.00022 -0.00087 -0.00348
F11 -0.00006 0.00037 0.00011
F12 0.00087 0.00074 -0.00401
F13 0.00016 -0.00052 -0.00012
F14 -0.00070 -0.00014 -0.00042
F15 -0.00091 -0.00010 0.00023
F16 -0.01839 0.01267 -0.02198
F17 -0.01250 0.01380 -0.00805
F18 -0.00106 0.00055 0.00144
F19 -0.00018 -0.00102 0.00008
F20 -0.00010 0.00057 -0.00335
F21 -0.00029 -0.00035 0.00053
F22 -0.00004 0.00109 -0.00072
F23 -0.00019 -0.00026 -0.00122
F24 0.00161 0.00030 0.00176
F25 0.00021 0.00095 -0.00073
F26 -0.00084 -0.00194 0.00077
F27 -0.00607 0.00248 0.00742
F28 0.01330 -0.00831 0.00034
F29 -0.00027 0.00151 0.00057
F30 0.00083 0.00265 0.00029
F31 -0.00035 0.00004 0.00102
F32 0.00086 0.00027 -0.00082
F33 0.00073 0.00064 -0.00051
F34 -0.00125 -0.00006 -0.00027
F35 -0.00060 -0.00180 0.00057
F36 0.00072 0.00028 0.00382
F37 0.00078 0.00117 0.00115
F38 -0.01441 0.01317 0.01141
F39 -0.00034 -0.00160 -0.00119
F40 -0.00024 -0.00068 -0.00384
V1 -0.06193 0.10512 0.02344
V2 0.00226 -0.00997 -0.00108
Co1 -0.00014 0.00022 -0.00014
Co2 -0.00023 -0.00079 -0.00101
Co3 0.00067 -0.00131 0.00180
Co4 -0.00004 0.00007 0.00039
Co5 -0.00052 0.00120 -0.00106
Co6 0.00050 -0.00001 0.00259
Co7 -0.00042 0.00422 0.00431
Co8 0.00023 0.00044 0.00138
Co9 -0.00059 -0.00097 -0.00008
Co10 0.00129 -0.00124 -0.00295

F7 moved by 0.00000 0.01500 -0.00001
F1 -0.00055 0.00040 0.00021
F2 0.00014 0.00026 0.00020
F3 0.00020 -0.00192 -0.00153
F4 0.00036 0.00189 -0.00110
F5 0.00050 0.00235 -0.00001
F6 0.01226 0.01877 -0.02402
F7 0.11803 -0.35742 -0.04182
F8 0.00505 0.01334 -0.00110
F9 0.00018 0.00045 -0.00309
F10 0.00056 0.00014 -0.00383
F11 0.00011 0.00090 -0.00055
F12 0.00204 0.00180 -0.00747
F13 0.00023 -0.00034 -0.00019
F14 -0.00161 0.00120 -0.00004
F15 0.00033 0.00155 -0.00041
F16 -0.01263 -0.00417 -0.01536
F17 -0.00692 0.03342 -0.01641
F18 -0.00210 0.00257 0.00307
F19 -0.00021 -0.00065 -0.00046
F20 -0.00094 0.00169 -0.00360
F21 0.00005 -0.00071 0.00077
F22 0.00007 0.00096 -0.00085
F23 -0.00021 -0.00009 -0.00119
F24 0.00086 0.00029 0.00664
F25 -0.00125 -0.00103 -0.00104
F26 0.00077 0.00299 0.00183
F27 -0.00743 0.00422 0.00788
F28 0.01085 0.02105 0.01928
F29 -0.00048 0.00154 0.00174
F30 0.00082 0.00266 0.00073
F31 -0.00055 -0.00030 0.00119
F32 0.00053 0.00034 -0.00155
F33 0.00059 0.00038 -0.00057
F34 0.00066 -0.00214 -0.00140
F35 -0.00122 -0.00282 0.00133
F36 -0.00050 0.00164 0.00292
F37 -0.00040 0.00324 0.00304
F38 -0.01602 -0.00463 0.01021
F39 -0.00025 -0.00201 -0.00068
F40 -0.00018 0.00080 -0.00277
V1 -0.10512 0.28923 0.06160
V2 0.00351 -0.02595 -0.00224
Co1 -0.00023 0.00066 -0.00058
Co2 0.00082 -0.00590 -0.00035
Co3 0.00038 -0.00267 0.00492
Co4 0.00007 -0.00072 0.00128
Co5 -0.00217 -0.00059 0.00976
Co6 0.00038 -0.00015 0.00358
Co7 -0.00236 0.00973 -0.00008
Co8 0.00054 -0.00219 0.00064
Co9 -0.00054 -0.00014 -0.00074
Co10 0.00295 -0.00391 -0.00777

F7 moved by 0.00000 -0.01500 0.00001
F1 -0.00005 -0.00061 0.00023
F2 0.00049 0.00006 0.00028
F3 -0.00055 -0.00025 -0.00018
F4 0.00251 -0.00314 0.00163
F5 -0.00153 -0.00126 -0.00056
F6 -0.01025 -0.01924 0.02404
F7 -0.13064 0.37770 0.04880
F8 -0.00001 -0.00330 -0.00019
F9 -0.00030 0.00013 0.00039
F10 -0.00141 -0.00265 -0.00278
F11 -0.00033 -0.00045 0.00105
F12 -0.00064 -0.00041 0.00029
F13 0.00008 -0.00074 -0.00006
F14 0.00076 -0.00220 -0.00116
F15 -0.00163 -0.00325 0.00210
F16 0.01101 0.00504 0.01589
F17 0.00507 -0.02744 0.01562
F18 0.00100 -0.00352 -0.00148
F19 -0.00017 -0.00166 0.00076
F20 0.00127 -0.00133 -0.00292
F21 -0.00094 0.00036 0.00014
F22 -0.00007 0.00111 -0.00056
F23 -0.00019 -0.00064 -0.00148
F24 -0.00078 0.00076 -0.00592
F25 0.00020 0.00197 0.00032
F26 -0.00309 -0.01105 -0.00091
F27 -0.00288 -0.00107 0.00598
F28 -0.00307 -0.01728 -0.01419
F29 0.00015 0.00149 -0.00153
F30 0.00085 0.00261 -0.00045
F31 0.00007 0.00069 0.00074
F32 0.00130 0.00014 0.00036
F33 0.00078 0.00086 -0.00041
F34 -0.00165 0.00139 0.00115
F35 0.00184 0.00184 -0.00023
F36 0.00336 -0.00249 0.00580
F37 0.00295 -0.00276 -0.00200
F38 0.01232 0.00342 -0.00783
F39 -0.00042 -0.00056 -0.00100
F40 -0.00017 -0.00337 -0.00581
V1 0.11672 -0.31971 -0.07065
V2 -0.00330 0.02131 0.00076
Co1 -0.00002 -0.00074 0.00079
Co2 -0.00064 0.00783 -0.00262
Co3 0.00120 0.00094 -0.00344
Co4 -0.00020 0.00130 -0.00087
Co5 0.00022 0.00238 -0.00886
Co6 0.00065 0.00073 0.00158
Co7 0.00308 -0.00955 -0.00112
Co8 -0.00028 0.00523 0.00287
Co9 -0.00061 -0.00211 0.00069
Co10 -0.00212 0.00350 0.00699

F7 moved by 0.00157 0.00264 0.01468
F1 -0.00025 0.00003 0.00081
F2 0.00023 0.00032 0.00059
F3 -0.00031 -0.00072 0.00012
F4 0.00186 -0.00122 -0.00011
F5 0.00003 0.00136 -0.00020
F6 -0.00123 -0.01480 0.00152
F7 0.02621 -0.09903 -0.06802
F8 0.00338 0.00688 -0.00132
F9 -0.00013 0.00027 -0.00031
F10 -0.00047 -0.00125 -0.00321
F11 -0.00010 0.00007 0.00082
F12 0.00005 -0.00044 -0.00215
F13 0.00023 -0.00045 0.00022
F14 -0.00098 0.00033 -0.00041
F15 -0.00099 -0.00123 0.00068
F16 0.01578 -0.01580 0.00676
F17 -0.00480 0.02139 -0.00293
F18 -0.00164 0.00109 -0.00036
F19 -0.00025 -0.00115 0.00098
F20 0.00011 0.00026 -0.00310
F21 -0.00036 -0.00018 0.00097
F22 0.00006 0.00097 -0.00032
F23 0.00002 -0.00028 -0.00047
F24 -0.00060 0.00412 0.01100
F25 -0.00093 -0.00028 0.00001
F26 -0.00075 -0.00233 0.00033
F27 -0.00487 0.00165 0.00642
F28 0.00466 0.02598 0.00943
F29 -0.00042 0.00176 0.00195
F30 0.00068 0.00223 0.00120
F31 -0.00019 0.00019 0.00147
F32 0.00112 0.00014 0.00023
F33 0.00064 0.00049 -0.00008
F34 -0.00004 -0.00097 0.00031
F35 0.00036 -0.00018 0.00094
F36 0.00050 0.00029 0.00349
F37 0.00130 0.00067 -0.00035
F38 -0.01291 0.00727 0.00286
F39 -0.00033 -0.00139 0.00090
F40 -0.00016 -0.00046 -0.00339
V1 -0.02604 0.07250 0.04619
V2 0.00075 -0.00772 0.00284
Co1 -0.00006 -0.00056 -0.00231
Co2 0.00014 -0.00003 -0.00066
Co3 0.00083 -0.00036 -0.00086
Co4 -0.00003 0.00027 -0.00153
Co5 -0.00114 0.00314 -0.00066
Co6 0.00054 0.00033 0.00072
Co7 -0.00141 0.00110 -0.00557
Co8 0.00011 0.00084 -0.00012
Co9 -0.00052 -0.00064 -0.00255
Co10 0.00227 -0.00449 -0.00274

F7 moved by -0.00157 -0.00264 -0.01468
F1 -0.00034 -0.00024 -0.00036
F2 0.00039 0.00001 -0.00010
F3 -0.00004 -0.00145 -0.00181
F4 0.00103 -0.00003 0.00060
F5 -0.00102 -0.00022 -0.00038
F6 0.00353 0.01459 -0.00217
F7 -0.02707 0.09279 0.06863
F8 0.00168 0.00327 0.00001
F9 0.00001 0.00031 -0.00238
F10 -0.00037 -0.00124 -0.00340
F11 -0.00012 0.00038 -0.00032
F12 0.00139 0.00187 -0.00508
F13 0.00009 -0.00062 -0.00047
F14 0.00010 -0.00128 -0.00080
F15 -0.00032 -0.00046 0.00098
F16 -0.01702 0.01606 -0.00625
F17 0.00274 -0.01425 0.00121
F18 0.00054 -0.00203 0.00187
F19 -0.00013 -0.00116 -0.00069
F20 0.00020 0.00011 -0.00341
F21 -0.00052 -0.00018 -0.00005
F22 -0.00005 0.00110 -0.00109
F23 -0.00042 -0.00046 -0.00217
F24 0.00065 -0.00282 -0.00962
F25 -0.00014 0.00118 -0.00071
F26 -0.00155 -0.00566 0.00061
F27 -0.00544 0.00149 0.00746
F28 0.00336 -0.02257 -0.00384
F29 0.00008 0.00128 -0.00169
F30 0.00098 0.00303 -0.00090
F31 -0.00029 0.00020 0.00047
F32 0.00071 0.00033 -0.00141
F33 0.00073 0.00075 -0.00089
F34 -0.00093 0.00018 -0.00056
F35 0.00025 -0.00079 0.00018
F36 0.00234 -0.00111 0.00521
F37 0.00124 -0.00017 0.00136
F38 0.00919 -0.00903 -0.00020
F39 -0.00033 -0.00119 -0.00255
F40 -0.00020 -0.00209 -0.00516
V1 0.02521 -0.07652 -0.04850
V2 -0.00054 0.00279 -0.00428
Co1 -0.00019 0.00047 0.00248
Co2 0.00005 0.00188 -0.00222
Co3 0.00074 -0.00141 0.00235
Co4 -0.00010 0.00029 0.00193
Co5 -0.00082 -0.00122 0.00161
Co6 0.00048 0.00025 0.00441
Co7 0.00203 -0.00084 0.00419
Co8 0.00015 0.00216 0.00357
Co9 -0.00064 -0.00159 0.00245
Co10 -0.00136 0.00386 0.00194

F8 moved by 0.01500 0.00000 0.00000
F1 -0.00028 -0.00021 0.00001
F2 0.00031 0.00016 0.00030
F3 -0.00026 -0.00098 -0.00059
F4 0.00173 0.00004 0.00081
F5 0.00019 0.00088 -0.00015
F6 0.00162 0.00077 -0.00087
F7 0.00126 -0.00074 0.00161
F8 -0.08640 -0.11561 0.01307
F9 -0.00007 0.00036 -0.00145
F10 -0.00108 -0.00181 -0.00365
F11 -0.00013 0.00009 0.00033
F12 0.00148 0.00002 -0.00111
F13 0.00016 -0.00055 -0.00007
F14 -0.00111 -0.00007 -0.00016
F15 -0.00106 -0.00114 0.00095
F16 -0.00031 0.00134 -0.00041
F17 -0.00126 0.00547 -0.00091
F18 0.01798 0.01284 0.02275
F19 -0.00014 -0.00113 -0.00002
F20 0.00062 -0.00035 -0.00373
F21 -0.00043 -0.00015 0.00048
F22 -0.00004 0.00108 -0.00078
F23 -0.00030 -0.00036 -0.00163
F24 0.00091 -0.00066 0.00029
F25 -0.00028 0.00077 -0.00055
F26 0.01103 0.00372 0.00661
F27 0.00800 0.01746 -0.00543
F28 0.00461 0.00269 0.00337
F29 -0.00019 0.00128 0.00061
F30 0.00092 0.00288 -0.00016
F31 -0.00025 0.00022 0.00097
F32 0.00105 0.00018 -0.00042
F33 0.00072 0.00067 -0.00056
F34 -0.00072 -0.00004 -0.00025
F35 -0.00138 -0.00079 -0.00062
F36 -0.00683 -0.01157 0.00727
F37 -0.00067 -0.01272 -0.00744
F38 -0.00118 -0.00009 0.00097
F39 -0.00024 -0.00127 -0.00133
F40 -0.00023 -0.00110 -0.00516
V1 -0.00216 -0.00929 -0.00220
V2 0.05405 0.10271 -0.02389
Co1 -0.00009 -0.00014 -0.00032
Co2 -0.00035 0.00122 0.00014
Co3 0.00092 0.00091 -0.00037
Co4 -0.00013 0.00039 0.00011
Co5 -0.00067 -0.00067 0.00020
Co6 0.00058 0.00031 0.00293
Co7 -0.00046 -0.00088 0.00191
Co8 0.00018 0.00151 0.00343
Co9 -0.00063 -0.00136 0.00041
Co10 0.00097 0.00368 -0.00529

F8 moved by -0.01500 0.00000 0.00000
F1 -0.00031 0.00000 0.00043
F2 0.00032 0.00017 0.00018
F3 -0.00009 -0.00119 -0.00112
F4 0.00116 -0.00131 -0.00030
F5 -0.00120 0.00025 -0.00043
F6 0.00068 -0.00093 0.00040
F7 -0.00181 -0.00580 0.00110
F8 0.09205 0.12330 -0.01420
F9 -0.00005 0.00022 -0.00124
F10 0.00025 -0.00067 -0.00295
F11 -0.00008 0.00036 0.00016
F12 -0.00007 0.00140 -0.00616
F13 0.00015 -0.00052 -0.00018
F14 0.00024 -0.00090 -0.00105
F15 -0.00025 -0.00057 0.00071
F16 -0.00127 -0.00080 0.00094
F17 -0.00070 0.00153 -0.00041
F18 -0.01870 -0.01337 -0.02073
F19 -0.00024 -0.00118 0.00031
F20 -0.00031 0.00072 -0.00278
F21 -0.00045 -0.00021 0.00044
F22 0.00004 0.00099 -0.00063
F23 -0.00009 -0.00038 -0.00102
F24 -0.00087 0.00181 0.00052
F25 -0.00078 0.00014 -0.00015
F26 -0.01324 -0.01207 -0.00586
F27 -0.01797 -0.01383 0.01886
F28 0.00354 0.00153 0.00238
F29 -0.00014 0.00176 -0.00039
F30 0.00074 0.00238 0.00046
F31 -0.00022 0.00017 0.00096
F32 0.00078 0.00030 -0.00077
F33 0.00064 0.00056 -0.00042
F34 -0.00025 -0.00074 0.00001
F35 0.00202 -0.00015 0.00169
F36 0.00976 0.01071 0.00140
F37 0.00336 0.01318 0.00839
F38 -0.00277 -0.00155 0.00161
F39 -0.00043 -0.00131 -0.00032
F40 -0.00012 -0.00144 -0.00338
V1 0.00135 0.00454 -0.00233
V2 -0.05545 -0.10560 0.02252
Co1 -0.00017 0.00005 0.00052
Co2 0.00052 0.00069 -0.00298
Co3 0.00064 -0.00271 0.00190
Co4 0.00000 0.00017 0.00030
Co5 -0.00127 0.00261 0.00070
Co6 0.00045 0.00027 0.00220
Co7 0.00111 0.00106 -0.00331
Co8 0.00009 0.00149 0.00002
Co9 -0.00053 -0.00087 -0.00050
Co10 -0.00008 -0.00424 0.00453

F8 moved by 0.00000 0.01500 -0.00001
F1 -0.00033 -0.00030 -0.00030
F2 0.00061 -0.00024 0.00047
F3 -0.00033 -0.00102 -0.00019
F4 0.00049 0.00182 0.00145
F5 -0.00174 -0.00128 0.00093
F6 0.00298 0.00313 -0.00299
F7 -0.00239 0.00516 0.00194
F8 -0.12285 -0.37911 0.04689
F9 -0.00002 0.00066 -0.00139
F10 -0.00181 -0.00293 -0.00420
F11 -0.00011 -0.00012 0.00050
F12 0.00167 -0.00167 0.00053
F13 -0.00007 -0.00089 0.00013
F14 0.00045 -0.00219 0.00007
F15 0.00028 0.00162 0.00225
F16 0.00084 0.00365 -0.00228
F17 -0.00289 0.01103 -0.00200
F18 0.01154 -0.00524 0.01565
F19 -0.00040 -0.00115 0.00185
F20 0.00101 -0.00121 -0.00447
F21 -0.00051 -0.00006 0.00043
F22 -0.00022 0.00139 -0.00092
F23 -0.00049 -0.00029 -0.00223
F24 0.00157 -0.00173 -0.00057
F25 0.00074 0.00228 -0.00104
F26 0.00729 0.02722 0.01760
F27 0.00963 -0.00226 -0.00406
F28 0.00563 0.00404 0.00424
F29 -0.00026 0.00085 0.00008
F30 0.00114 0.00353 -0.00089
F31 -0.00026 0.00031 0.00091
F32 0.00121 -0.00012 0.00005
F33 0.00094 0.00102 -0.00072
F34 -0.00159 0.00155 -0.00053
F35 -0.00062 -0.00075 -0.00623
F36 -0.00707 0.01851 -0.01137
F37 -0.00987 0.01964 0.02524
F38 0.00066 0.00188 0.00037
F39 0.00000 -0.00112 -0.00289
F40 0.00041 -0.00089 -0.00698
V1 -0.00378 -0.02659 -0.00071
V2 0.10759 0.31762 -0.06897
Co1 -0.00008 0.00034 -0.00060
Co2 0.00126 -0.00038 -0.01073
Co3 0.00101 0.00445 -0.00162
Co4 -0.00019 0.00133 -0.00095
Co5 -0.00174 -0.00633 -0.00009
Co6 0.00068 -0.00012 0.00350
Co7 -0.00235 -0.00402 0.00759
Co8 -0.00006 0.00176 0.00629
Co9 -0.00072 -0.00232 0.00161
Co10 0.00304 0.00956 -0.00063

F8 moved by 0.00000 -0.01500 0.00001
F1 -0.00026 0.00008 0.00074
F2 0.00002 0.00057 0.00001
F3 -0.00003 -0.00115 -0.00152
F4 0.00242 -0.00311 -0.00092
F5 0.00071 0.00237 -0.00151
F6 -0.00067 -0.00326 0.00255
F7 0.00184 -0.01149 0.00079
F8 0.11638 0.36191 -0.04397
F9 -0.00010 -0.00008 -0.00129
F10 0.00094 0.00041 -0.00241
F11 -0.00011 0.00057 0.00000
F12 -0.00023 0.00308 -0.00765
F13 0.00038 -0.00019 -0.00038
F14 -0.00130 0.00119 -0.00130
F15 -0.00162 -0.00335 -0.00054
F16 -0.00244 -0.00314 0.00288
F17 0.00091 -0.00395 0.00067
F18 -0.01267 0.00394 -0.01413
F19 0.00001 -0.00117 -0.00156
F20 -0.00068 0.00155 -0.00206
F21 -0.00038 -0.00029 0.00049
F22 0.00022 0.00069 -0.00049
F23 0.00009 -0.00045 -0.00043
F24 -0.00152 0.00290 0.00135
F25 -0.00179 -0.00134 0.00035
F26 -0.00938 -0.03415 -0.01608
F27 -0.01970 0.00495 0.01772
F28 0.00253 0.00020 0.00151
F29 -0.00008 0.00219 0.00012
F30 0.00053 0.00174 0.00117
F31 -0.00021 0.00009 0.00101
F32 0.00062 0.00059 -0.00123
F33 0.00043 0.00023 -0.00026
F34 0.00059 -0.00230 0.00030
F35 0.00127 -0.00009 0.00726
F36 0.00950 -0.01889 0.01947
F37 0.01211 -0.01883 -0.02370
F38 -0.00463 -0.00354 0.00220
F39 -0.00066 -0.00144 0.00122
F40 -0.00075 -0.00167 -0.00163
V1 0.00299 0.02152 -0.00384
V2 -0.09555 -0.29621 0.06289
Co1 -0.00018 -0.00043 0.00081
Co2 -0.00107 0.00243 0.00782
Co3 0.00055 -0.00615 0.00306
Co4 0.00005 -0.00075 0.00136
Co5 -0.00021 0.00822 0.00089
Co6 0.00035 0.00070 0.00165
Co7 0.00298 0.00404 -0.00897
Co8 0.00032 0.00130 -0.00276
Co9 -0.00044 0.00006 -0.00167
Co10 -0.00213 -0.01010 0.00002

F8 moved by 0.00157 0.00264 0.01468
F1 -0.00028 -0.00001 0.00088
F2 0.00030 0.00027 0.00074
F3 -0.00049 -0.00028 0.00048
F4 0.00073 0.00063 0.00053
F5 -0.00049 0.00053 0.00057
F6 0.00178 0.00057 -0.00204
F7 -0.00034 -0.00194 0.00089
F8 -0.01418 -0.02729 -0.05463
F9 -0.00012 0.00040 -0.00036
F10 -0.00082 -0.00184 -0.00275
F11 -0.00004 0.00000 0.00114
F12 0.00206 0.00037 0.00004
F13 0.00021 -0.00048 0.00038
F14 -0.00048 -0.00036 0.00005
F15 0.00010 0.00060 0.00098
F16 -0.00130 -0.00025 -0.00176
F17 -0.00124 0.00432 -0.00131
F18 0.02007 0.01376 0.01183
F19 -0.00033 -0.00112 0.00197
F20 0.00054 -0.00029 -0.00291
F21 -0.00041 -0.00015 0.00083
F22 0.00006 0.00098 -0.00040
F23 0.00002 -0.00041 -0.00056
F24 0.00057 -0.00047 0.00043
F25 -0.00067 0.00023 -0.00034
F26 -0.00350 -0.01110 0.00432
F27 -0.01320 -0.01026 0.00615
F28 0.00386 0.00217 0.00252
F29 -0.00022 0.00144 0.00190
F30 0.00066 0.00213 0.00093
F31 -0.00021 0.00021 0.00133
F32 0.00133 0.00020 0.00073
F33 0.00063 0.00049 -0.00020
F34 -0.00030 -0.00057 -0.00017
F35 -0.00037 -0.00425 0.00999
F36 0.00017 -0.01574 0.00467
F37 -0.00504 0.02252 0.01150
F38 -0.00079 0.00004 0.00052
F39 -0.00051 -0.00155 0.00036
F40 -0.00023 -0.00142 -0.00397
V1 -0.00097 -0.00553 0.00178
V2 0.01277 0.02878 0.02289
Co1 -0.00002 -0.00069 -0.00246
Co2 0.00035 -0.00176 -0.00610
Co3 0.00049 -0.00019 -0.00339
Co4 -0.00008 0.00037 -0.00246
Co5 -0.00118 -0.00049 0.00100
Co6 0.00058 0.00036 0.00073
Co7 0.00133 0.00311 -0.00030
Co8 0.00011 0.00260 0.00006
Co9 -0.00052 -0.00065 -0.00178
Co10 -0.00044 0.00198 -0.00519

F8 moved by -0.00157 -0.00264 -0.01468
F1 -0.00032 -0.00020 -0.00044
F2 0.00033 0.00006 -0.00026
F3 0.00014 -0.00190 -0.00220
F4 0.00216 -0.00191 -0.00003
F5 -0.00052 0.00060 -0.00115
F6 0.00052 -0.00074 0.00158
F7 -0.00018 -0.00451 0.00184
F8 0.01990 0.03931 0.05227
F9 0.00000 0.00017 -0.00233
F10 0.00000 -0.00064 -0.00385
F11 -0.00018 0.00046 -0.00064
F12 -0.00073 0.00105 -0.00738
F13 0.00011 -0.00059 -0.00063
F14 -0.00039 -0.00060 -0.00126
F15 -0.00141 -0.00231 0.00068
F16 -0.00027 0.00079 0.00228
F17 -0.00072 0.00267 0.00000
F18 -0.02055 -0.01434 -0.01017
F19 -0.00004 -0.00119 -0.00168
F20 -0.00024 0.00067 -0.00359
F21 -0.00047 -0.00021 0.00009
F22 -0.00006 0.00110 -0.00101
F23 -0.00041 -0.00032 -0.00208
F24 -0.00052 0.00163 0.00037
F25 -0.00041 0.00067 -0.00036
F26 0.00105 0.00270 -0.00377
F27 0.00302 0.01350 0.00785
F28 0.00428 0.00204 0.00323
F29 -0.00011 0.00160 -0.00168
F30 0.00100 0.00312 -0.00063
F31 -0.00027 0.00018 0.00060
F32 0.00050 0.00028 -0.00192
F33 0.00074 0.00074 -0.00078
F34 -0.00067 -0.00021 -0.00007
F35 0.00100 0.00314 -0.00836
F36 0.00264 0.01514 0.00414
F37 0.00740 -0.02148 -0.01039
F38 -0.00319 -0.00170 0.00208
F39 -0.00016 -0.00103 -0.00200
F40 -0.00013 -0.00113 -0.00455
V1 0.00018 0.00080 -0.00636
V2 -0.01354 -0.03625 -0.02380
Co1 -0.00024 0.00061 0.00267
Co2 -0.00019 0.00367 0.00323
Co3 0.00108 -0.00163 0.00493
Co4 -0.00005 0.00018 0.00288
Co5 -0.00076 0.00245 -0.00009
Co6 0.00044 0.00022 0.00439
Co7 -0.00064 -0.00291 -0.00107
Co8 0.00015 0.00039 0.00336
Co9 -0.00064 -0.00158 0.00168
Co10 0.00130 -0.00256 0.00444

F9 moved by 0.01500 0.00000 0.00000
F1 0.00134 -0.00016 0.00647
F2 0.00045 0.00019 0.00047
F3 -0.00026 -0.00088 -0.00080
F4 0.00472 -0.00377 -0.00623
F5 -0.00042 0.00037 -0.00008
F6 -0.00025 0.00011 -0.00354
F7 -0.00023 -0.00297 0.00125
F8 0.00251 0.00510 -0.00072
F9 -0.05125 0.00811 0.02729
F10 -0.00073 -0.00127 -0.00349
F11 0.00305 0.00475 -0.00520
F12 0.00076 0.00092 -0.00405
F13 0.00011 -0.00199 0.00088
F14 -0.00052 0.00033 -0.00005
F15 0.00174 -0.00004 0.00697
F16 -0.00058 0.00038 -0.00004
F17 -0.00083 0.00357 -0.00088
F18 -0.00064 -0.00050 0.00068
F19 0.01346 -0.00155 0.00093
F20 0.00052 0.00008 -0.00347
F21 0.00000 -0.00065 0.00049
F22 0.00962 -0.00859 -0.00460
F23 -0.00336 -0.00041 -0.00178
F24 -0.00032 0.00104 0.00050
F25 0.00621 0.00814 -0.00483
F26 -0.00129 -0.00424 0.00033
F27 -0.00499 0.00152 0.00670
F28 0.00399 0.00206 0.00239
F29 -0.00028 0.00149 0.00081
F30 0.00129 0.00271 -0.00044
F31 -0.00057 -0.00040 0.00099
F32 0.00143 0.00042 -0.00052
F33 -0.00067 0.00400 0.00216
F34 -0.00020 -0.00545 0.00368
F35 0.00085 0.00000 0.00066
F36 0.00126 -0.00037 0.00412
F37 0.00150 0.00027 0.00041
F38 -0.00168 -0.00071 0.00094
F39 -0.00015 -0.00146 0.00083
F40 -0.00021 -0.00133 -0.00462
V1 -0.00150 -0.00310 -0.00028
V2 0.00021 -0.00222 0.00016
Co1 0.00035 0.00038 -0.00083
Co2 -0.00396 0.00056 -0.00236
Co3 0.00070 -0.00185 0.00288
Co4 -0.00441 0.00085 -0.00206
Co5 0.01311 0.00439 -0.00255
Co6 0.01467 -0.00801 -0.01826
Co7 -0.00259 -0.00240 -0.00154
Co8 0.00050 0.00071 0.00124
Co9 -0.00333 0.00218 0.00018
Co10 0.00083 -0.00031 -0.00115

F9 moved by -0.01500 0.00000 0.00000
F1 -0.00200 0.00002 -0.00594
F2 0.00019 0.00013 0.00002
F3 -0.00009 -0.00130 -0.00090
F4 -0.00186 0.00250 0.00668
F5 -0.00060 0.00073 -0.00050
F6 0.00254 -0.00024 0.00305
F7 -0.00030 -0.00345 0.00147
F8 0.00253 0.00502 -0.00058
F9 0.05076 -0.00689 -0.02946
F10 -0.00011 -0.00122 -0.00311
F11 -0.00324 -0.00431 0.00575
F12 0.00065 0.00049 -0.00315
F13 0.00018 0.00090 -0.00112
F14 -0.00034 -0.00131 -0.00117
F15 -0.00306 -0.00167 -0.00544
F16 -0.00100 0.00016 0.00055
F17 -0.00115 0.00348 -0.00045
F18 -0.00045 -0.00046 0.00083
F19 -0.01382 -0.00105 -0.00060
F20 -0.00021 0.00029 -0.00303
F21 -0.00087 0.00028 0.00042
F22 -0.00971 0.01085 0.00332
F23 0.00297 -0.00028 -0.00081
F24 0.00038 0.00011 0.00029
F25 -0.00715 -0.00705 0.00399
F26 -0.00101 -0.00380 0.00059
F27 -0.00531 0.00161 0.00717
F28 0.00417 0.00217 0.00336
F29 -0.00005 0.00154 -0.00059
F30 0.00037 0.00255 0.00073
F31 0.00009 0.00078 0.00095
F32 0.00041 0.00006 -0.00065
F33 0.00192 -0.00281 -0.00308
F34 -0.00069 0.00464 -0.00395
F35 -0.00022 -0.00096 0.00046
F36 0.00159 -0.00046 0.00459
F37 0.00106 0.00022 0.00059
F38 -0.00227 -0.00092 0.00165
F39 -0.00052 -0.00112 -0.00247
F40 -0.00015 -0.00122 -0.00393
V1 0.00069 -0.00178 -0.00425
V2 -0.00002 -0.00260 -0.00159
Co1 -0.00061 -0.00044 0.00102
Co2 0.00414 0.00137 -0.00047
Co3 0.00087 0.00007 -0.00138
Co4 0.00430 -0.00027 0.00235
Co5 -0.01522 -0.00271 0.00402
Co6 -0.01304 0.00810 0.02228
Co7 0.00320 0.00256 0.00016
Co8 -0.00023 0.00229 0.00223
Co9 0.00222 -0.00440 -0.00026
Co10 0.00003 -0.00022 0.00038

F9 moved by 0.00000 0.01500 -0.00001
F1 0.00002 -0.00396 -0.00174
F2 -0.00048 0.00188 -0.00038
F3 -0.00010 -0.00062 -0.00136
F4 0.00059 -0.00365 0.00397
F5 -0.00005 0.00157 0.00025
F6 0.00078 -0.00184 -0.00150
F7 -0.00035 -0.00305 0.00132
F8 0.00259 0.00543 -0.00061
F9 0.00752 -0.09803 -0.04040
F10 -0.00091 -0.00230 -0.00349
F11 0.00182 0.00034 -0.00376
F12 0.00068 0.00076 -0.00393
F13 -0.00083 0.00580 -0.00378
F14 -0.00027 0.00455 0.00201
F15 -0.00049 -0.00342 0.00376
F16 -0.00128 0.00006 -0.00100
F17 -0.00084 0.00296 -0.00056
F18 -0.00048 -0.00027 0.00134
F19 -0.00002 0.00086 -0.00061
F20 0.00080 -0.00095 -0.00352
F21 -0.00154 0.00218 0.00057
F22 -0.00794 0.00420 0.00262
F23 0.00216 -0.00198 0.00351
F24 -0.00122 0.00256 0.00045
F25 0.00358 0.00349 -0.00376
F26 -0.00117 -0.00395 0.00071
F27 -0.00532 0.00161 0.00717
F28 0.00407 0.00211 0.00279
F29 -0.00020 0.00287 0.00011
F30 0.00058 0.00197 0.00135
F31 0.00088 0.00228 0.00083
F32 0.00052 0.00055 -0.00205
F33 0.00903 0.01414 0.00791
F34 -0.00868 0.01323 -0.00806
F35 0.00146 0.00180 0.00028
F36 0.00161 -0.00051 0.00468
F37 0.00091 0.00063 0.00169
F38 -0.00190 -0.00081 0.00113
F39 -0.00013 -0.00027 -0.00145
F40 0.00009 -0.00157 -0.00377
V1 -0.00041 -0.00206 -0.00143
V2 0.00025 -0.00291 -0.00232
Co1 -0.00052 -0.00636 0.00195
Co2 -0.00125 -0.00046 -0.00705
Co3 0.00124 -0.00030 0.00327
Co4 0.00105 -0.00141 0.00691
Co5 0.00570 0.02962 -0.03212
Co6 -0.01078 0.04419 0.06935
Co7 0.00298 -0.00416 0.00191
Co8 -0.00226 0.00550 0.00108
Co9 -0.00279 -0.00579 -0.00208
Co10 0.00124 -0.00652 -0.00219

F9 moved by 0.00000 -0.01500 0.00001
F1 -0.00069 0.00378 0.00207
F2 0.00111 -0.00154 0.00088
F3 -0.00026 -0.00154 -0.00033
F4 0.00234 0.00234 -0.00352
F5 -0.00095 -0.00045 -0.00083
F6 0.00149 0.00165 0.00115
F7 -0.00018 -0.00338 0.00140
F8 0.00245 0.00469 -0.00070
F9 -0.00744 0.09883 0.03646
F10 0.00008 -0.00019 -0.00311
F11 -0.00200 0.00019 0.00422
F12 0.00073 0.00066 -0.00327
F13 0.00121 -0.00705 0.00365
F14 -0.00064 -0.00566 -0.00330
F15 -0.00076 0.00177 -0.00203
F16 -0.00032 0.00047 0.00148
F17 -0.00114 0.00409 -0.00077
F18 -0.00061 -0.00070 0.00016
F19 -0.00035 -0.00312 0.00091
F20 -0.00049 0.00132 -0.00300
F21 0.00067 -0.00254 0.00035
F22 0.00788 -0.00213 -0.00395
F23 -0.00253 0.00137 -0.00609
F24 0.00129 -0.00142 0.00034
F25 -0.00458 -0.00256 0.00300
F26 -0.00114 -0.00407 0.00021
F27 -0.00497 0.00152 0.00670
F28 0.00408 0.00212 0.00298
F29 -0.00013 0.00016 0.00012
F30 0.00108 0.00327 -0.00105
F31 -0.00137 -0.00191 0.00110
F32 0.00132 -0.00007 0.00087
F33 -0.00747 -0.01253 -0.00852
F34 0.00739 -0.01350 0.00757
F35 -0.00084 -0.00275 0.00083
F36 0.00123 -0.00032 0.00402
F37 0.00165 -0.00014 -0.00070
F38 -0.00205 -0.00083 0.00145
F39 -0.00054 -0.00231 -0.00018
F40 -0.00045 -0.00098 -0.00478
V1 -0.00033 -0.00279 -0.00313
V2 -0.00006 -0.00192 0.00091
Co1 0.00029 0.00629 -0.00179
Co2 0.00140 0.00232 0.00418
Co3 0.00034 -0.00149 -0.00175
Co4 -0.00122 0.00189 -0.00657
Co5 -0.00751 -0.02811 0.03219
Co6 0.01148 -0.04423 -0.06234
Co7 -0.00223 0.00434 -0.00327
Co8 0.00249 -0.00246 0.00238
Co9 0.00161 0.00361 0.00201
Co10 -0.00040 0.00601 0.00144

F9 moved by 0.00157 0.00264 0.01468
F1 0.01565 -0.00801 0.01195
F2 0.00068 -0.00060 -0.00221
F3 -0.00021 -0.00203 -0.00139
F4 -0.01531 0.01181 0.01519
F5 0.00097 0.00394 -0.00210
F6 -0.00614 -0.00505 0.01323
F7 -0.00040 -0.00485 0.00270
F8 0.00243 0.00508 0.00035
F9 0.02466 -0.05850 -0.24575
F10 -0.00120 -0.00347 -0.00066
F11 -0.01261 -0.01457 0.00912
F12 0.00024 -0.00114 -0.00002
F13 -0.00008 -0.00309 -0.00243
F14 -0.00172 0.00533 -0.00095
F15 0.01354 0.00687 0.01053
F16 -0.00022 -0.00036 0.00205
F17 -0.00132 0.00270 0.00137
F18 0.00028 -0.00043 0.00264
F19 0.00197 -0.00023 -0.01522
F20 0.00101 -0.00148 -0.00077
F21 -0.00259 0.00336 -0.00056
F22 -0.01534 0.01542 -0.00030
F23 0.00569 0.00401 0.01091
F24 0.00092 -0.00088 -0.00057
F25 -0.01034 -0.00942 -0.00208
F26 -0.00058 -0.00209 0.00237
F27 -0.00731 0.00217 0.00988
F28 0.00587 0.00285 0.00653
F29 0.00043 0.00179 -0.00845
F30 0.00082 0.00343 0.00115
F31 0.00052 0.00305 -0.00066
F32 0.00007 -0.00135 -0.00046
F33 0.01540 0.02607 0.00298
F34 0.01237 -0.02010 -0.00033
F35 -0.00028 -0.00238 -0.00005
F36 0.00338 -0.00113 0.00747
F37 -0.00079 0.00283 0.00479
F38 -0.00490 -0.00177 0.00425
F39 0.00177 0.00055 -0.01377
F40 0.00016 -0.00013 0.00087
V1 0.00514 0.00135 -0.01826
V2 0.00094 -0.00462 -0.01370
Co1 0.00096 -0.00085 0.00827
Co2 0.00039 -0.01393 0.00770
Co3 0.00165 0.00597 -0.00862
Co4 0.00095 0.00881 0.01765
Co5 -0.00133 -0.00247 0.04219
Co6 -0.02162 0.05274 0.13864
Co7 -0.00351 0.01173 0.00655
Co8 -0.00634 0.00348 -0.01270
Co9 -0.00561 -0.01600 0.00534
Co10 0.00088 -0.00443 0.00538

F9 moved by -0.00157 -0.00264 -0.01468
F1 -0.01607 0.00771 -0.01116
F2 -0.00007 0.00097 0.00268
F3 -0.00013 -0.00015 -0.00036
F4 0.01883 -0.01350 -0.01525
F5 -0.00201 -0.00287 0.00158
F6 0.00862 0.00489 -0.01375
F7 -0.00014 -0.00155 0.00003
F8 0.00261 0.00503 -0.00165
F9 -0.02295 0.05027 0.23509
F10 0.00034 0.00088 -0.00596
F11 0.01251 0.01524 -0.00843
F12 0.00117 0.00255 -0.00720
F13 0.00039 0.00208 0.00212
F14 0.00087 -0.00637 -0.00022
F15 -0.01523 -0.00866 -0.00916
F16 -0.00136 0.00091 -0.00149
F17 -0.00065 0.00436 -0.00271
F18 -0.00136 -0.00056 -0.00109
F19 -0.00236 -0.00196 0.01559
F20 -0.00064 0.00177 -0.00576
F21 0.00172 -0.00374 0.00144
F22 0.01528 -0.01362 -0.00138
F23 -0.00584 -0.00484 -0.01238
F24 -0.00086 0.00202 0.00139
F25 0.00924 0.01028 0.00156
F26 -0.00173 -0.00596 -0.00145
F27 -0.00298 0.00095 0.00399
F28 0.00229 0.00138 -0.00078
F29 -0.00077 0.00123 0.00874
F30 0.00088 0.00192 -0.00100
F31 -0.00101 -0.00265 0.00255
F32 0.00175 0.00184 -0.00078
F33 -0.01432 -0.02540 -0.00426
F34 -0.01357 0.01957 0.00046
F35 0.00091 0.00143 0.00119
F36 -0.00052 0.00029 0.00124
F37 0.00336 -0.00236 -0.00379
F38 0.00098 0.00015 -0.00168
F39 -0.00246 -0.00316 0.01220
F40 -0.00047 -0.00241 -0.00938
V1 -0.00598 -0.00630 0.01373
V2 -0.00076 -0.00015 0.01224
Co1 -0.00125 0.00072 -0.00802
Co2 -0.00031 0.01598 -0.01096
Co3 -0.00007 -0.00767 0.01032
Co4 -0.00117 -0.00835 -0.01707
Co5 0.00011 0.00673 -0.04768
Co6 0.02003 -0.04496 -0.12000
Co7 0.00426 -0.01156 -0.00806
Co8 0.00618 -0.00030 0.01612
Co9 0.00469 0.01395 -0.00512
Co10 -0.00001 0.00392 -0.00628

F10 moved by 0.01500 0.00000 0.00000
F1 0.00266 -0.00121 -0.01374
F2 0.00120 0.00009 0.00101
F3 -0.00474 0.00895 0.00697
F4 0.00157 -0.00075 0.00029
F5 -0.00053 0.00051 -0.00008
F6 0.00128 0.00011 -0.00043
F7 -0.00047 -0.00222 0.00116
F8 0.00186 0.00370 -0.00075
F9 -0.00037 -0.00020 -0.00200
F10 -0.17047 -0.09661 -0.00900
F11 0.00327 -0.00388 0.01175
F12 0.01136 0.01174 -0.01242
F13 -0.00017 -0.00114 0.00065
F14 -0.00042 -0.00052 -0.00039
F15 -0.00079 -0.00099 0.00091
F16 -0.00082 0.00036 0.00009
F17 -0.00115 0.00426 -0.00071
F18 -0.00040 -0.00080 0.00138
F19 0.00017 -0.00180 0.00087
F20 0.03701 -0.01404 -0.00370
F21 -0.00253 0.00238 0.00015
F22 0.00037 0.00057 -0.00126
F23 -0.00585 -0.00391 -0.00287
F24 -0.00010 0.00071 0.00043
F25 -0.00051 0.00049 -0.00048
F26 -0.00158 -0.00477 0.00074
F27 -0.00589 0.00162 0.01200
F28 0.00477 0.00278 0.00355
F29 -0.00014 0.00176 0.00121
F30 0.00238 0.00883 -0.00604
F31 0.00155 0.00254 0.00132
F32 0.01208 -0.00199 0.00331
F33 0.00009 0.00083 -0.00109
F34 -0.00051 -0.00035 -0.00024
F35 0.00045 -0.00033 0.00056
F36 0.00056 -0.00127 0.00141
F37 0.00105 0.00025 0.00086
F38 -0.00136 -0.00019 0.00056
F39 -0.00037 -0.00088 -0.00162
F40 -0.00007 0.00849 0.00155
V1 -0.00148 -0.00592 -0.00171
V2 0.00535 0.00028 -0.00288
Co1 0.00103 -0.00476 -0.00548
Co2 0.00015 0.00119 -0.00229
Co3 0.08898 0.04907 0.00884
Co4 -0.00484 0.00545 -0.00222
Co5 -0.00100 0.00104 0.00085
Co6 0.00513 0.00414 0.00488
Co7 0.00030 -0.00018 -0.00016
Co8 0.02281 0.03272 0.00171
Co9 -0.00135 -0.00581 0.00388
Co10 0.00046 -0.00029 -0.00127

F10 moved by -0.01500 0.00000 0.00000
F1 -0.00335 0.00099 0.01412
F2 -0.00056 0.00023 -0.00053
F3 0.00462 -0.01122 -0.00864
F4 0.00132 -0.00052 0.00022
F5 -0.00048 0.00061 -0.00050
F6 0.00103 -0.00026 -0.00004
F7 -0.00006 -0.00420 0.00157
F8 0.00319 0.00644 -0.00056
F9 0.00025 0.00079 -0.00067
F10 0.17766 0.09736 0.00433
F11 -0.00344 0.00444 -0.01145
F12 -0.01030 -0.01079 0.00552
F13 0.00047 0.00007 -0.00090
F14 -0.00044 -0.00046 -0.00082
F15 -0.00052 -0.00072 0.00076
F16 -0.00076 0.00019 0.00043
F17 -0.00082 0.00277 -0.00061
F18 -0.00069 -0.00016 0.00011
F19 -0.00055 -0.00050 -0.00060
F20 -0.03667 0.01484 -0.00268
F21 0.00166 -0.00274 0.00077
F22 -0.00036 0.00150 -0.00013
F23 0.00545 0.00303 0.00038
F24 0.00016 0.00044 0.00037
F25 -0.00056 0.00043 -0.00021
F26 -0.00073 -0.00327 0.00018
F27 -0.00440 0.00150 0.00190
F28 0.00339 0.00145 0.00220
F29 -0.00019 0.00128 -0.00101
F30 -0.00080 -0.00354 0.00634
F31 -0.00203 -0.00216 0.00062
F32 -0.01028 0.00229 -0.00470
F33 0.00127 0.00040 0.00012
F34 -0.00047 -0.00042 0.00000
F35 0.00018 -0.00062 0.00055
F36 0.00227 0.00045 0.00726
F37 0.00151 0.00024 0.00013
F38 -0.00260 -0.00144 0.00203
F39 -0.00030 -0.00170 -0.00003
F40 -0.00042 -0.01096 -0.01005
V1 0.00066 0.00107 -0.00285
V2 -0.00513 -0.00511 0.00158
Co1 -0.00129 0.00469 0.00568
Co2 0.00003 0.00073 -0.00059
Co3 -0.09657 -0.05629 -0.00905
Co4 0.00478 -0.00494 0.00270
Co5 -0.00094 0.00089 0.00002
Co6 -0.00413 -0.00359 0.00010
Co7 0.00036 0.00035 -0.00122
Co8 -0.02104 -0.02718 0.00129
Co9 0.00020 0.00360 -0.00397
Co10 0.00040 -0.00026 0.00051

F10 moved by 0.00000 0.01500 -0.00001
F1 0.00375 -0.00566 -0.01054
F2 0.00104 0.00025 0.00170
F3 0.00041 0.01346 0.01263
F4 0.00179 -0.00101 0.00020
F5 -0.00054 0.00050 -0.00002
F6 0.00134 0.00017 -0.00059
F7 -0.00065 -0.00181 0.00114
F8 0.00196 0.00340 -0.00091
F9 -0.00008 -0.00078 -0.00338
F10 -0.09876 -0.16504 0.01030
F11 -0.00097 -0.00598 0.00521
F12 0.01229 0.00459 -0.01164
F13 -0.00013 -0.00121 0.00134
F14 -0.00041 -0.00057 -0.00035
F15 -0.00100 -0.00124 0.00088
F16 -0.00082 0.00041 -0.00001
F17 -0.00121 0.00444 -0.00071
F18 -0.00047 -0.00075 0.00100
F19 -0.00007 -0.00228 0.00163
F20 0.01458 -0.01627 -0.00353
F21 -0.00360 0.00393 0.00005
F22 -0.00030 0.00091 -0.00194
F23 -0.00722 0.00998 -0.01788
F24 -0.00027 0.00094 0.00039
F25 -0.00045 0.00055 -0.00066
F26 -0.00161 -0.00551 0.00071
F27 -0.00477 0.00008 0.00635
F28 0.00491 0.00300 0.00374
F29 -0.00009 0.00199 0.00162
F30 0.00700 0.01083 -0.00837
F31 0.00251 0.00436 0.00139
F32 0.00189 -0.00047 0.00980
F33 0.00090 0.00161 -0.00173
F34 -0.00055 -0.00029 -0.00041
F35 0.00062 -0.00008 0.00048
F36 0.00175 -0.00156 0.00649
F37 0.00121 0.00006 0.00069
F38 -0.00123 -0.00012 0.00052
F39 -0.00036 -0.00052 -0.00221
F40 0.00562 0.01288 0.00616
V1 -0.00151 -0.00700 -0.00177
V2 0.00001 0.00429 -0.00134
Co1 0.00138 -0.00807 -0.00836
Co2 0.00017 0.00162 -0.00251
Co3 0.02906 0.04384 0.00333
Co4 -0.00135 0.00850 -0.00715
Co5 -0.00106 0.00121 0.00175
Co6 0.00263 0.00711 0.01173
Co7 0.00029 -0.00063 0.00047
Co8 0.03341 0.09173 -0.01012
Co9 -0.00153 -0.00916 0.00569
Co10 0.00047 -0.00065 -0.00124

F10 moved by 0.00000 -0.01500 0.00001
F1 -0.00435 0.00531 0.01098
F2 -0.00042 0.00010 -0.00121
F3 -0.00090 -0.01589 -0.01455
F4 0.00111 -0.00026 0.00031
F5 -0.00047 0.00062 -0.00057
F6 0.00098 -0.00032 0.00012
F7 0.00011 -0.00460 0.00158
F8 0.00310 0.00674 -0.00040
F9 -0.00004 0.00134 0.00069
F10 0.09522 0.15577 -0.01483
F11 0.00085 0.00644 -0.00459
F12 -0.01107 -0.00320 0.00466
F13 0.00045 0.00016 -0.00158
F14 -0.00045 -0.00040 -0.00086
F15 -0.00032 -0.00048 0.00079
F16 -0.00075 0.00013 0.00054
F17 -0.00076 0.00259 -0.00062
F18 -0.00062 -0.00021 0.00048
F19 -0.00031 -0.00002 -0.00133
F20 -0.01413 0.01636 -0.00290
F21 0.00270 -0.00426 0.00086
F22 0.00030 0.00114 0.00052
F23 0.00659 -0.01040 0.01489
F24 0.00032 0.00022 0.00040
F25 -0.00062 0.00036 -0.00004
F26 -0.00070 -0.00255 0.00021
F27 -0.00552 0.00303 0.00745
F28 0.00326 0.00124 0.00203
F29 -0.00024 0.00105 -0.00143
F30 -0.00525 -0.00546 0.00858
F31 -0.00298 -0.00396 0.00054
F32 -0.00004 0.00098 -0.01101
F33 0.00046 -0.00038 0.00075
F34 -0.00042 -0.00049 0.00017
F35 0.00001 -0.00086 0.00063
F36 0.00106 0.00072 0.00215
F37 0.00135 0.00043 0.00029
F38 -0.00272 -0.00151 0.00207
F39 -0.00031 -0.00206 0.00053
F40 -0.00580 -0.01495 -0.01437
V1 0.00067 0.00211 -0.00279
V2 0.00020 -0.00909 0.00004
Co1 -0.00164 0.00793 0.00861
Co2 0.00001 0.00030 -0.00038
Co3 -0.02968 -0.04621 -0.00228
Co4 0.00120 -0.00798 0.00748
Co5 -0.00088 0.00072 -0.00087
Co6 -0.00161 -0.00640 -0.00662
Co7 0.00038 0.00080 -0.00183
Co8 -0.02814 -0.08164 0.01194
Co9 0.00037 0.00691 -0.00570
Co10 0.00039 0.00008 0.00050

F10 moved by 0.00157 0.00264 0.01468
F1 -0.00546 -0.00551 0.00983
F2 0.00019 0.00090 0.00111
F3 0.00032 0.00722 0.00297
F4 0.00134 -0.00034 0.00093
F5 -0.00050 0.00061 0.00055
F6 0.00081 -0.00027 0.00085
F7 -0.00018 -0.00338 0.00147
F8 0.00201 0.00374 0.00004
F9 -0.00028 -0.00013 0.00094
F10 -0.04201 -0.02705 -0.05286
F11 0.00681 -0.00117 0.01019
F12 0.00171 -0.00077 -0.00775
F13 0.00047 0.00021 0.00070
F14 -0.00053 -0.00026 0.00026
F15 -0.00061 -0.00068 0.00152
F16 -0.00055 0.00050 0.00133
F17 -0.00116 0.00414 -0.00048
F18 0.00058 -0.00151 0.00427
F19 -0.00040 -0.00107 0.00340
F20 0.00536 -0.00356 -0.01005
F21 -0.00128 0.00094 0.00041
F22 0.00052 0.00002 -0.00051
F23 -0.00056 -0.00585 -0.00223
F24 0.00011 0.00041 0.00094
F25 -0.00061 0.00025 0.00015
F26 -0.00078 -0.00284 0.00134
F27 -0.00528 0.00244 0.01455
F28 0.00433 0.00233 0.00315
F29 -0.00032 0.00173 0.00234
F30 0.00178 0.00496 -0.00297
F31 0.00068 0.00128 0.00124
F32 -0.00064 0.00175 0.00045
F33 0.00010 -0.00005 -0.00035
F34 -0.00043 -0.00046 0.00035
F35 0.00017 -0.00080 0.00117
F36 0.00227 -0.00007 0.01091
F37 -0.00012 0.00127 0.00402
F38 -0.00193 -0.00070 0.00120
F39 -0.00051 -0.00129 0.00029
F40 0.00028 0.00754 -0.00363
V1 -0.00062 -0.00335 -0.00346
V2 0.00058 -0.00189 -0.01264
Co1 0.00043 -0.00394 -0.00367
Co2 0.00052 -0.00034 -0.00621
Co3 0.03107 0.02312 0.02087
Co4 -0.00078 -0.00187 -0.00492
Co5 -0.00081 0.00113 -0.00256
Co6 0.00023 0.00554 -0.00075
Co7 0.00049 0.00044 -0.00306
Co8 0.00347 -0.00197 0.01806
Co9 -0.00086 -0.00172 0.00095
Co10 0.00054 0.00042 -0.00461

F10 moved by -0.00157 -0.00264 -0.01468
F1 0.00508 0.00547 -0.00966
F2 0.00043 -0.00057 -0.00062
F3 -0.00072 -0.00958 -0.00469
F4 0.00155 -0.00092 -0.00042
F5 -0.00051 0.00050 -0.00113
F6 0.00150 0.00013 -0.00132
F7 -0.00035 -0.00304 0.00125
F8 0.00303 0.00637 -0.00134
F9 0.00016 0.00071 -0.00361
F10 0.04163 0.02519 0.04558
F11 -0.00729 0.00165 -0.01001
F12 -0.00032 0.00217 0.00058
F13 -0.00016 -0.00129 -0.00094
F14 -0.00033 -0.00071 -0.00146
F15 -0.00070 -0.00102 0.00016
F16 -0.00103 0.00004 -0.00081
F17 -0.00082 0.00291 -0.00085
F18 -0.00165 0.00053 -0.00272
F19 0.00002 -0.00124 -0.00310
F20 -0.00506 0.00395 0.00354
F21 0.00041 -0.00130 0.00052
F22 -0.00052 0.00206 -0.00089
F23 0.00020 0.00517 -0.00030
F24 -0.00005 0.00073 -0.00014
F25 -0.00045 0.00067 -0.00084
F26 -0.00152 -0.00517 -0.00041
F27 -0.00494 0.00071 -0.00042
F28 0.00382 0.00190 0.00260
F29 -0.00001 0.00130 -0.00209
F30 -0.00019 0.00023 0.00333
F31 -0.00117 -0.00091 0.00070
F32 0.00254 -0.00131 -0.00155
F33 0.00127 0.00129 -0.00061
F34 -0.00055 -0.00031 -0.00058
F35 0.00045 -0.00016 -0.00005
F36 0.00053 -0.00071 -0.00201
F37 0.00265 -0.00077 -0.00298
F38 -0.00201 -0.00093 0.00138
F39 -0.00016 -0.00129 -0.00192
F40 -0.00062 -0.00996 -0.00492
V1 -0.00020 -0.00152 -0.00104
V2 -0.00037 -0.00294 0.01117
Co1 -0.00070 0.00388 0.00385
Co2 -0.00034 0.00224 0.00328
Co3 -0.02962 -0.02491 -0.01886
Co4 0.00070 0.00248 0.00526
Co5 -0.00113 0.00078 0.00342
Co6 0.00079 -0.00504 0.00581
Co7 0.00017 -0.00026 0.00167
Co8 -0.00354 0.00421 -0.01445
Co9 -0.00028 -0.00047 -0.00111
Co10 0.00032 -0.00095 0.00379

F11 moved by 0.01500 0.00000 0.00000
F1 0.02811 -0.00617 -0.00013
F2 -0.00367 0.00654 0.00256
F3 -0.00005 -0.00608 -0.00046
F4 0.00289 -0.00194 0.00013
F5 0.00001 0.00117 0.00019
F6 0.00140 0.00004 -0.00086
F7 -0.00031 -0.00298 0.00133
F8 0.00250 0.00505 -0.00058
F9 0.00309 0.00223 -0.01499
F10 0.00292 -0.00217 0.00377
F11 -0.13363 -0.06014 -0.00434
F12 -0.00002 0.00031 -0.00408
F13 0.01270 0.00109 -0.00088
F14 -0.00087 -0.00022 -0.00012
F15 -0.00204 -0.00211 0.00114
F16 -0.00081 0.00031 0.00011
F17 -0.00095 0.00351 -0.00067
F18 -0.00043 -0.00053 0.00120
F19 0.00162 -0.00152 0.01660
F20 0.00325 -0.00394 -0.00960
F21 -0.00127 0.00217 0.00069
F22 -0.00444 -0.00045 -0.00051
F23 0.00435 0.00802 0.00807
F24 -0.00039 0.00124 0.00050
F25 -0.00007 0.00073 -0.00077
F26 -0.00123 -0.00417 0.00057
F27 -0.00520 0.00154 0.00712
F28 0.00414 0.00219 0.00291
F29 -0.00058 0.00261 0.00107
F30 0.00121 0.00301 0.00019
F31 0.00077 0.00248 0.00064
F32 0.01499 0.01595 -0.01802
F33 0.00253 0.00634 -0.00316
F34 -0.00100 0.00019 -0.00049
F35 0.00074 0.00018 0.00054
F36 0.00159 -0.00055 0.00467
F37 0.00088 0.00048 0.00147
F38 -0.00189 -0.00075 0.00122
F39 0.00005 -0.00044 -0.00163
F40 0.00050 -0.00133 -0.00356
V1 -0.00064 -0.00290 -0.00200
V2 0.00024 -0.00206 -0.00193
Co1 0.00140 -0.00424 0.00296
Co2 0.00086 0.00055 -0.00657
Co3 0.01628 0.00660 0.00062
Co4 0.04103 0.02121 0.01224
Co5 -0.00136 0.00093 0.00496
Co6 0.02010 0.01310 0.00081
Co7 0.00042 -0.00124 0.00026
Co8 -0.00757 0.00378 -0.00087
Co9 -0.00248 -0.00604 -0.00051
Co10 0.00031 -0.00160 -0.00178

F11 moved by -0.01500 0.00000 0.00000
F1 -0.02865 0.00628 0.00065
F2 0.00438 -0.00607 -0.00207
F3 -0.00039 0.00402 -0.00122
F4 0.00000 0.00067 0.00036
F5 -0.00104 -0.00009 -0.00077
F6 0.00093 -0.00017 0.00035
F7 -0.00022 -0.00342 0.00138
F8 0.00255 0.00506 -0.00073
F9 -0.00320 -0.00157 0.01202
F10 -0.00379 -0.00035 -0.01025
F11 0.13780 0.06251 0.00732
F12 0.00145 0.00114 -0.00317
F13 -0.01245 -0.00240 0.00050
F14 0.00002 -0.00077 -0.00109
F15 0.00073 0.00040 0.00052
F16 -0.00078 0.00023 0.00040
F17 -0.00102 0.00354 -0.00067
F18 -0.00065 -0.00043 0.00031
F19 -0.00198 -0.00085 -0.01672
F20 -0.00279 0.00426 0.00310
F21 0.00039 -0.00254 0.00022
F22 0.00447 0.00241 -0.00090
F23 -0.00484 -0.00875 -0.01048
F24 0.00045 -0.00009 0.00030
F25 -0.00098 0.00021 0.00007
F26 -0.00108 -0.00387 0.00035
F27 -0.00509 0.00158 0.00673
F28 0.00401 0.00203 0.00284
F29 0.00024 0.00043 -0.00082
F30 0.00046 0.00226 0.00010
F31 -0.00125 -0.00208 0.00130
F32 -0.01335 -0.01594 0.01747
F33 -0.00124 -0.00516 0.00210
F34 0.00001 -0.00094 0.00026
F35 -0.00011 -0.00114 0.00058
F36 0.00125 -0.00028 0.00403
F37 0.00169 -0.00001 -0.00050
F38 -0.00204 -0.00088 0.00135
F39 -0.00071 -0.00215 0.00000
F40 -0.00084 -0.00123 -0.00498
V1 -0.00019 -0.00200 -0.00248
V2 -0.00006 -0.00274 0.00054
Co1 -0.00155 0.00413 -0.00285
Co2 -0.00070 0.00144 0.00375
Co3 -0.01480 -0.00859 0.00117
Co4 -0.04600 -0.02344 -0.01411
Co5 -0.00059 0.00091 -0.00402
Co6 -0.01835 -0.01116 0.00373
Co7 0.00025 0.00139 -0.00166
Co8 0.00771 -0.00072 0.00423
Co9 0.00134 0.00385 0.00045
Co10 0.00055 0.00109 0.00100

F11 moved by 0.00000 0.01500 -0.00001
F1 0.00589 -0.00837 0.00066
F2 0.00175 0.01263 0.00603
F3 -0.00512 0.01391 -0.00311
F4 0.00301 -0.00224 -0.00033
F5 -0.00047 0.00045 0.00045
F6 0.00180 0.00038 -0.00187
F7 -0.00041 -0.00253 0.00110
F8 0.00239 0.00471 -0.00081
F9 0.00455 0.00038 -0.01735
F10 -0.00463 -0.00750 -0.00324
F11 -0.06199 -0.13165 0.01084
F12 0.00079 0.00116 -0.00661
F13 0.00157 0.00109 0.00337
F14 -0.00050 -0.00067 0.00011
F15 -0.00209 -0.00234 0.00073
F16 -0.00100 0.00024 -0.00070
F17 -0.00101 0.00380 -0.00090
F18 -0.00058 -0.00049 0.00083
F19 -0.00007 -0.00504 0.00792
F20 0.00131 -0.00544 0.00127
F21 -0.00348 0.00514 0.00097
F22 -0.00783 0.01544 -0.00617
F23 0.01159 0.01472 0.01709
F24 -0.00073 0.00164 0.00046
F25 0.00006 0.00118 -0.00129
F26 -0.00134 -0.00460 0.00036
F27 -0.00483 0.00125 0.00661
F28 0.00407 0.00228 0.00270
F29 -0.00065 0.00328 0.00276
F30 0.00103 0.00347 0.00109
F31 0.00270 0.00574 0.00132
F32 0.01837 0.01099 -0.01163
F33 0.00671 0.00583 -0.00262
F34 -0.00107 0.00047 -0.00104
F35 0.00108 0.00065 0.00040
F36 0.00144 -0.00067 0.00438
F37 0.00129 0.00005 0.00055
F38 -0.00142 -0.00044 0.00064
F39 0.00002 0.00078 -0.00252
F40 0.00031 -0.00174 -0.00289
V1 -0.00103 -0.00424 0.00005
V2 0.00007 -0.00072 -0.00004
Co1 0.00348 -0.01521 -0.00440
Co2 0.00030 0.00317 -0.00455
Co3 0.00434 0.01145 0.01289
Co4 0.01209 0.03433 0.00015
Co5 -0.00157 0.00061 0.00736
Co6 0.01548 0.04247 -0.01168
Co7 0.00039 -0.00263 0.00199
Co8 -0.00548 0.00930 -0.00591
Co9 -0.00110 -0.01466 -0.00277
Co10 0.00050 -0.00184 -0.00259

F11 moved by 0.00000 -0.01500 0.00001
F1 -0.00644 0.00799 -0.00020
F2 -0.00125 -0.01265 -0.00571
F3 0.00493 -0.01648 0.00163
F4 -0.00008 0.00094 0.00082
F5 -0.00054 0.00067 -0.00102
F6 0.00053 -0.00052 0.00137
F7 -0.00012 -0.00388 0.00162
F8 0.00266 0.00541 -0.00050
F9 -0.00453 0.00023 0.01412
F10 0.00370 0.00493 -0.00347
F11 0.06066 0.12953 -0.00845
F12 0.00062 0.00026 -0.00059
F13 -0.00117 -0.00205 -0.00369
F14 -0.00037 -0.00030 -0.00131
F15 0.00074 0.00061 0.00094
F16 -0.00058 0.00030 0.00121
F17 -0.00096 0.00324 -0.00043
F18 -0.00050 -0.00048 0.00068
F19 -0.00032 0.00276 -0.00744
F20 -0.00087 0.00566 -0.00788
F21 0.00259 -0.00548 -0.00005
F22 0.00764 -0.01308 0.00453
F23 -0.01163 -0.01497 -0.01886
F24 0.00079 -0.00048 0.00034
F25 -0.00111 -0.00024 0.00059
F26 -0.00096 -0.00344 0.00056
F27 -0.00546 0.00187 0.00725
F28 0.00409 0.00195 0.00305
F29 0.00032 -0.00023 -0.00253
F30 0.00064 0.00179 -0.00079
F31 -0.00316 -0.00531 0.00062
F32 -0.01685 -0.01060 0.01065
F33 -0.00539 -0.00486 0.00155
F34 0.00007 -0.00122 0.00080
F35 -0.00045 -0.00160 0.00072
F36 0.00140 -0.00017 0.00432
F37 0.00127 0.00044 0.00045
F38 -0.00252 -0.00119 0.00193
F39 -0.00069 -0.00337 0.00086
F40 -0.00064 -0.00084 -0.00564
V1 0.00020 -0.00067 -0.00455
V2 0.00012 -0.00408 -0.00137
Co1 -0.00378 0.01502 0.00462
Co2 -0.00011 -0.00123 0.00158
Co3 -0.00281 -0.01352 -0.01079
Co4 -0.01358 -0.03432 -0.00038
Co5 -0.00040 0.00125 -0.00634
Co6 -0.01187 -0.03802 0.01478
Co7 0.00028 0.00277 -0.00335
Co8 0.00548 -0.00600 0.00927
Co9 0.00003 0.01240 0.00273
Co10 0.00036 0.00128 0.00180

F11 moved by 0.00157 0.00264 0.01468
F1 0.00326 -0.00265 -0.00618
F2 -0.00049 0.01115 0.00044
F3 0.00393 -0.01277 -0.00826
F4 0.00177 -0.00083 0.00138
F5 0.00006 0.00142 0.00066
F6 0.00019 -0.00090 0.00232
F7 -0.00016 -0.00386 0.00201
F8 0.00258 0.00525 0.00017
F9 -0.00426 -0.00338 0.00451
F10 0.01073 0.00241 0.00563
F11 -0.02995 -0.01923 -0.08000
F12 -0.00050 -0.00250 0.00052
F13 0.00198 0.00577 -0.00169
F14 -0.00103 0.00053 0.00040
F15 -0.00108 -0.00121 0.00196
F16 -0.00019 0.00070 0.00246
F17 -0.00093 0.00321 0.00002
F18 0.00036 -0.00110 0.00372
F19 0.00634 -0.00008 0.01448
F20 -0.01325 0.00950 0.01022
F21 0.00038 -0.00040 -0.00035
F22 0.00188 -0.00608 -0.00249
F23 0.00481 0.00937 -0.00232
F24 -0.00009 0.00081 0.00098
F25 -0.00100 -0.00039 0.00024
F26 -0.00095 -0.00332 0.00140
F27 -0.00668 0.00209 0.00908
F28 0.00466 0.00228 0.00385
F29 -0.00056 0.00236 0.00039
F30 0.00203 0.00541 -0.00381
F31 -0.00015 0.00057 -0.00029
F32 -0.01021 -0.00523 -0.01152
F33 -0.00187 -0.00173 -0.00190
F34 -0.00015 -0.00095 0.00043
F35 0.00038 -0.00042 0.00114
F36 0.00268 -0.00072 0.00622
F37 -0.00016 0.00138 0.00408
F38 -0.00291 -0.00130 0.00249
F39 -0.00034 -0.00129 -0.00106
F40 -0.00063 0.00022 -0.00352
V1 -0.00001 -0.00099 -0.00797
V2 0.00036 -0.00363 -0.00958
Co1 0.00065 -0.00311 0.01079
Co2 0.00099 -0.00155 -0.00961
Co3 0.00601 0.01203 0.00106
Co4 0.01838 0.00900 0.03088
Co5 -0.00073 0.00308 -0.00465
Co6 0.00201 -0.00100 0.02438
Co7 0.00041 0.00069 -0.00320
Co8 0.00195 -0.00679 0.00800
Co9 -0.00108 -0.00022 0.00622
Co10 0.00052 -0.00162 -0.00412

F11 moved by -0.00157 -0.00264 -0.01468
F1 -0.00386 0.00246 0.00651
F2 0.00109 -0.01100 0.00006
F3 -0.00426 0.01056 0.00644
F4 0.00111 -0.00043 -0.00086
F5 -0.00108 -0.00031 -0.00123
F6 0.00211 0.00074 -0.00278
F7 -0.00037 -0.00257 0.00071
F8 0.00247 0.00488 -0.00146
F9 0.00420 0.00399 -0.00722
F10 -0.01121 -0.00481 -0.01193
F11 0.03147 0.02085 0.07860
F12 0.00189 0.00386 -0.00762
F13 -0.00160 -0.00685 0.00160
F14 0.00017 -0.00150 -0.00160
F15 -0.00022 -0.00049 -0.00028
F16 -0.00138 -0.00015 -0.00192
F17 -0.00105 0.00382 -0.00134
F18 -0.00144 0.00012 -0.00218
F19 -0.00694 -0.00213 -0.01454
F20 0.01311 -0.00881 -0.01625
F21 -0.00126 0.00004 0.00126
F22 -0.00178 0.00808 0.00115
F23 -0.00512 -0.00982 -0.00048
F24 0.00016 0.00033 -0.00018
F25 -0.00007 0.00131 -0.00093
F26 -0.00135 -0.00470 -0.00047
F27 -0.00363 0.00104 0.00481
F28 0.00350 0.00194 0.00190
F29 0.00024 0.00067 -0.00016
F30 -0.00035 -0.00013 0.00406
F31 -0.00035 -0.00022 0.00221
F32 0.01194 0.00561 0.01018
F33 0.00323 0.00293 0.00102
F34 -0.00083 0.00017 -0.00066
F35 0.00024 -0.00054 -0.00001
F36 0.00017 -0.00011 0.00250
F37 0.00271 -0.00088 -0.00305
F38 -0.00104 -0.00034 0.00010
F39 -0.00034 -0.00130 -0.00055
F40 0.00027 -0.00275 -0.00504
V1 -0.00081 -0.00386 0.00340
V2 -0.00017 -0.00122 0.00806
Co1 -0.00096 0.00301 -0.01057
Co2 -0.00082 0.00346 0.00672
Co3 -0.00449 -0.01439 0.00187
Co4 -0.01995 -0.00924 -0.03068
Co5 -0.00121 -0.00116 0.00547
Co6 -0.00110 0.00156 -0.01907
Co7 0.00025 -0.00051 0.00176
Co8 -0.00161 0.00964 -0.00434
Co9 -0.00007 -0.00193 -0.00628
Co10 0.00035 0.00109 0.00330

F12 moved by 0.01500 0.00000 0.00000
F1 0.00037 -0.00059 -0.00030
F2 -0.00066 0.00091 -0.00006
F3 -0.00065 -0.00496 -0.01009
F4 0.00148 -0.00064 0.00019
F5 -0.00046 0.00063 -0.00037
F6 0.00132 0.00011 -0.00063
F7 -0.00042 -0.00188 0.00046
F8 0.00330 0.00602 0.00054
F9 -0.00001 0.00026 -0.00181
F10 0.01037 0.01045 -0.00558
F11 -0.00085 0.00031 -0.00090
F12 -0.02287 -0.02567 0.04926
F13 0.00099 0.00001 -0.00024
F14 -0.00047 -0.00044 -0.00067
F15 -0.00069 -0.00085 0.00078
F16 -0.00098 0.00020 -0.00018
F17 -0.00112 0.00382 -0.00077
F18 -0.00045 -0.00043 0.00060
F19 -0.00022 -0.00142 0.00049
F20 0.00032 -0.00588 -0.00368
F21 0.00017 -0.00040 0.00071
F22 -0.00004 0.00103 -0.00083
F23 -0.00040 -0.00016 -0.00179
F24 0.00006 0.00053 0.00027
F25 -0.00054 0.00044 -0.00046
F26 -0.00106 -0.00403 0.00046
F27 -0.00228 -0.00024 0.00486
F28 0.00395 0.00223 0.00265
F29 -0.00021 0.00159 -0.00048
F30 0.00103 0.00288 -0.00007
F31 -0.00053 -0.00013 0.00081
F32 0.00274 0.00071 0.00722
F33 0.00072 0.00062 -0.00059
F34 -0.00047 -0.00042 -0.00024
F35 0.00030 -0.00050 0.00047
F36 0.00222 0.00016 0.00563
F37 0.00141 0.00017 0.00023
F38 -0.00249 -0.00187 0.00212
F39 -0.00029 -0.00127 -0.00122
F40 0.00014 -0.00069 -0.00370
V1 0.00100 -0.00442 -0.00127
V2 -0.00305 -0.00277 -0.00077
Co1 -0.00042 0.00097 0.00291
Co2 0.00011 0.00087 -0.00124
Co3 0.01427 0.02504 -0.04727
Co4 0.00008 0.00115 -0.00254
Co5 -0.00103 0.00089 0.00106
Co6 0.00038 0.00023 0.00350
Co7 0.00034 0.00024 -0.00006
Co8 -0.00424 -0.00136 0.00213
Co9 -0.00057 -0.00109 0.00035
Co10 0.00036 -0.00037 0.00012

F12 moved by -0.01500 0.00000 0.00000
F1 -0.00096 0.00038 0.00076
F2 0.00130 -0.00058 0.00056
F3 0.00024 0.00276 0.00842
F4 0.00142 -0.00063 0.00033
F5 -0.00055 0.00049 -0.00020
F6 0.00099 -0.00026 0.00017
F7 -0.00010 -0.00456 0.00228
F8 0.00175 0.00412 -0.00180
F9 -0.00012 0.00031 -0.00086
F10 -0.01128 -0.01291 -0.00114
F11 0.00063 0.00013 0.00141
F12 0.02559 0.02792 -0.05819
F13 -0.00067 -0.00109 0.00000
F14 -0.00039 -0.00053 -0.00053
F15 -0.00063 -0.00086 0.00090
F16 -0.00060 0.00035 0.00071
F17 -0.00085 0.00321 -0.00055
F18 -0.00062 -0.00054 0.00094
F19 -0.00016 -0.00089 -0.00018
F20 0.00004 0.00615 -0.00277
F21 -0.00106 0.00005 0.00021
F22 0.00004 0.00105 -0.00057
F23 0.00001 -0.00058 -0.00085
F24 0.00000 0.00062 0.00053
F25 -0.00053 0.00047 -0.00023
F26 -0.00124 -0.00399 0.00047
F27 -0.00810 0.00344 0.00908
F28 0.00421 0.00199 0.00310
F29 -0.00012 0.00145 0.00073
F30 0.00063 0.00236 0.00038
F31 0.00005 0.00053 0.00112
F32 -0.00082 -0.00022 -0.00835
F33 0.00065 0.00062 -0.00037
F34 -0.00051 -0.00036 0.00001
F35 0.00033 -0.00045 0.00065
F36 0.00060 -0.00098 0.00306
F37 0.00113 0.00033 0.00079
F38 -0.00147 0.00024 0.00047
F39 -0.00038 -0.00130 -0.00041
F40 -0.00049 -0.00188 -0.00488
V1 -0.00184 -0.00041 -0.00329
V2 0.00329 -0.00212 -0.00071
Co1 0.00017 -0.00108 -0.00276
Co2 0.00007 0.00104 -0.00170
Co3 -0.01395 -0.02765 0.05046
Co4 -0.00020 -0.00056 0.00287
Co5 -0.00091 0.00104 -0.00020
Co6 0.00064 0.00034 0.00160
Co7 0.00033 -0.00007 -0.00135
Co8 0.00448 0.00443 0.00132
Co9 -0.00058 -0.00114 -0.00045
Co10 0.00050 -0.00018 -0.00093

F12 moved by 0.00000 0.01500 -0.00001
F1 -0.00032 -0.00051 -0.00143
F2 0.00084 -0.00051 0.00026
F3 -0.00241 -0.00237 0.00266
F4 0.00131 -0.00031 -0.00007
F5 -0.00059 0.00045 -0.00044
F6 0.00219 0.00091 -0.00260
F7 -0.00030 -0.00209 -0.00001
F8 0.00183 0.00268 -0.00051
F9 0.00016 0.00034 -0.00326
F10 0.01090 0.00266 -0.00669
F11 -0.00052 0.00070 -0.00307
F12 -0.02672 -0.10937 0.16289
F13 -0.00037 -0.00129 -0.00021
F14 -0.00036 -0.00065 -0.00078
F15 -0.00050 -0.00050 0.00049
F16 -0.00149 -0.00025 -0.00212
F17 -0.00147 0.00570 -0.00145
F18 -0.00031 -0.00083 0.00111
F19 -0.00017 -0.00134 -0.00093
F20 -0.01001 0.01393 -0.00875
F21 -0.00077 0.00036 0.00072
F22 -0.00041 0.00166 -0.00118
F23 -0.00077 0.00029 -0.00291
F24 0.00024 0.00017 0.00002
F25 -0.00042 0.00066 -0.00084
F26 -0.00094 -0.00366 0.00073
F27 -0.00663 0.00203 0.00841
F28 0.00416 0.00265 0.00254
F29 -0.00008 0.00143 -0.00029
F30 0.00147 0.00489 -0.00138
F31 0.00011 0.00082 0.00136
F32 0.00073 -0.00391 -0.00376
F33 0.00106 0.00130 -0.00093
F34 -0.00052 -0.00030 -0.00062
F35 0.00014 -0.00079 0.00029
F36 0.00413 0.00079 0.00787
F37 0.00107 0.00027 0.00083
F38 -0.00026 0.00372 -0.00384
F39 -0.00025 -0.00113 -0.00188
F40 -0.00087 0.00062 -0.00250
V1 -0.00296 -0.00848 0.00584
V2 -0.00099 0.00143 -0.00501
Co1 0.00017 -0.00010 -0.00189
Co2 0.00010 0.00071 -0.00038
Co3 0.02830 0.09409 -0.15494
Co4 0.00047 0.00282 0.00264
Co5 -0.00126 -0.00026 0.00325
Co6 0.00009 -0.00102 0.00632
Co7 0.00027 0.00069 0.00187
Co8 0.00346 -0.00591 0.00311
Co9 -0.00089 -0.00373 0.00108
Co10 0.00035 0.00053 0.00038

F12 moved by 0.00000 -0.01500 0.00001
F1 -0.00027 0.00029 0.00188
F2 -0.00021 0.00083 0.00024
F3 0.00198 0.00030 -0.00422
F4 0.00159 -0.00097 0.00058
F5 -0.00042 0.00067 -0.00014
F6 0.00012 -0.00106 0.00214
F7 -0.00024 -0.00430 0.00274
F8 0.00321 0.00744 -0.00082
F9 -0.00028 0.00024 0.00058
F10 -0.01163 -0.00513 0.00012
F11 0.00031 -0.00020 0.00350
F12 0.02696 0.11024 -0.16389
F13 0.00068 0.00020 -0.00003
F14 -0.00051 -0.00032 -0.00043
F15 -0.00082 -0.00122 0.00119
F16 -0.00008 0.00080 0.00266
F17 -0.00050 0.00132 0.00013
F18 -0.00078 -0.00013 0.00039
F19 -0.00021 -0.00097 0.00123
F20 0.01023 -0.01337 0.00209
F21 -0.00013 -0.00070 0.00020
F22 0.00040 0.00042 -0.00023
F23 0.00038 -0.00103 0.00027
F24 -0.00018 0.00099 0.00077
F25 -0.00065 0.00026 0.00015
F26 -0.00136 -0.00439 0.00019
F27 -0.00368 0.00111 0.00545
F28 0.00400 0.00158 0.00322
F29 -0.00025 0.00161 0.00053
F30 0.00019 0.00037 0.00168
F31 -0.00058 -0.00042 0.00057
F32 0.00108 0.00432 0.00274
F33 0.00031 -0.00006 -0.00004
F34 -0.00046 -0.00048 0.00038
F35 0.00049 -0.00016 0.00082
F36 -0.00125 -0.00155 0.00089
F37 0.00148 0.00022 0.00016
F38 -0.00366 -0.00552 0.00658
F39 -0.00041 -0.00145 0.00023
F40 0.00052 -0.00318 -0.00605
V1 0.00217 0.00360 -0.01045
V2 0.00118 -0.00619 0.00364
Co1 -0.00042 -0.00003 0.00203
Co2 0.00008 0.00122 -0.00252
Co3 -0.02558 -0.09556 0.14996
Co4 -0.00056 -0.00221 -0.00227
Co5 -0.00068 0.00219 -0.00238
Co6 0.00092 0.00158 -0.00119
Co7 0.00039 -0.00054 -0.00326
Co8 -0.00320 0.00896 0.00032
Co9 -0.00026 0.00148 -0.00117
Co10 0.00051 -0.00109 -0.00115

F12 moved by 0.00157 0.00264 0.01468
F1 0.00043 -0.00149 0.00036
F2 0.00050 0.00070 0.00187
F3 -0.00903 0.00852 0.01413
F4 0.00149 -0.00057 0.00129
F5 -0.00053 0.00054 0.00099
F6 0.00000 -0.00118 0.00276
F7 0.00010 -0.00668 0.00314
F8 0.00499 0.00877 0.00227
F9 -0.00046 -0.00002 0.00196
F10 -0.00603 -0.00733 -0.00583
F11 -0.00070 -0.00259 0.00413
F12 0.04407 0.13265 -0.27286
F13 0.00030 -0.00056 0.00152
F14 -0.00052 -0.00027 0.00068
F15 -0.00076 -0.00095 0.00191
F16 0.00001 0.00079 0.00333
F17 -0.00069 0.00221 0.00013
F18 0.00078 -0.00112 0.00484
F19 -0.00049 -0.00162 0.00494
F20 0.00404 -0.00825 -0.00554
F21 -0.00174 0.00142 0.00064
F22 0.00025 0.00060 -0.00008
F23 -0.00016 -0.00084 -0.00163
F24 -0.00009 0.00074 0.00152
F25 -0.00060 0.00024 0.00063
F26 -0.00026 -0.00168 0.00151
F27 -0.00757 0.00360 0.00849
F28 0.00352 0.00144 0.00239
F29 -0.00043 0.00190 0.00437
F30 0.00091 0.00235 0.00003
F31 0.00074 0.00163 0.00158
F32 0.01029 -0.00123 0.01284
F33 0.00044 0.00037 0.00011
F34 -0.00051 -0.00036 0.00085
F35 0.00029 -0.00064 0.00169
F36 0.00326 0.00181 0.00618
F37 -0.00026 0.00174 0.00453
F38 -0.00326 -0.00343 0.00359
F39 -0.00064 -0.00123 0.00217
F40 0.00046 -0.00256 -0.00723
V1 0.00103 0.00496 -0.00771
V2 -0.00288 -0.01132 -0.00870
Co1 0.00080 -0.00563 -0.00801
Co2 0.00057 -0.00011 -0.00825
Co3 -0.04040 -0.12670 0.24696
Co4 -0.00117 0.00308 -0.00898
Co5 -0.00061 0.00177 -0.00491
Co6 0.00153 0.00303 -0.00081
Co7 0.00061 -0.00027 -0.00614
Co8 -0.00174 0.00544 0.00595
Co9 -0.00065 -0.00189 -0.00241
Co10 0.00072 0.00022 -0.00715

F12 moved by -0.00157 -0.00264 -0.01468
F1 -0.00103 0.00129 0.00009
F2 0.00012 -0.00037 -0.00139
F3 0.00886 -0.01090 -0.01613
F4 0.00140 -0.00070 -0.00078
F5 -0.00048 0.00058 -0.00157
F6 0.00233 0.00104 -0.00326
F7 -0.00065 0.00024 -0.00040
F8 0.00012 0.00140 -0.00348
F9 0.00034 0.00060 -0.00466
F10 0.00530 0.00480 -0.00060
F11 0.00049 0.00311 -0.00376
F12 -0.04668 -0.14272 0.28055
F13 0.00001 -0.00052 -0.00178
F14 -0.00034 -0.00071 -0.00189
F15 -0.00054 -0.00075 -0.00024
F16 -0.00160 -0.00026 -0.00284
F17 -0.00128 0.00485 -0.00147
F18 -0.00185 0.00016 -0.00332
F19 0.00011 -0.00068 -0.00466
F20 -0.00383 0.00865 -0.00083
F21 0.00087 -0.00179 0.00029
F22 -0.00026 0.00148 -0.00133
F23 -0.00023 0.00011 -0.00101
F24 0.00015 0.00040 -0.00073
F25 -0.00046 0.00068 -0.00134
F26 -0.00204 -0.00633 -0.00058
F27 -0.00273 -0.00047 0.00535
F28 0.00462 0.00279 0.00334
F29 0.00010 0.00113 -0.00416
F30 0.00075 0.00291 0.00028
F31 -0.00123 -0.00125 0.00036
F32 -0.00868 0.00168 -0.01429
F33 0.00093 0.00087 -0.00108
F34 -0.00047 -0.00042 -0.00109
F35 0.00033 -0.00032 -0.00058
F36 -0.00039 -0.00261 0.00254
F37 0.00281 -0.00124 -0.00352
F38 -0.00065 0.00180 -0.00105
F39 -0.00003 -0.00135 -0.00382
F40 -0.00081 0.00002 -0.00130
V1 -0.00188 -0.00989 0.00333
V2 0.00304 0.00648 0.00732
Co1 -0.00106 0.00559 0.00821
Co2 -0.00038 0.00202 0.00536
Co3 0.04599 0.13655 -0.26019
Co4 0.00106 -0.00251 0.00941
Co5 -0.00134 0.00014 0.00582
Co6 -0.00053 -0.00250 0.00596
Co7 0.00005 0.00046 0.00479
Co8 0.00199 -0.00244 -0.00251
Co9 -0.00051 -0.00035 0.00231
Co10 0.00014 -0.00076 0.00638

F13 moved by 0.01500 0.00000 0.00000
F1 -0.00480 0.00776 0.00379
F2 0.03563 -0.01029 0.00167
F3 0.00756 -0.00306 -0.01911
F4 0.00081 -0.00022 -0.00015
F5 -0.00153 -0.00173 -0.00324
F6 0.00128 0.00016 -0.00044
F7 -0.00027 -0.00313 0.00142
F8 0.00253 0.00484 -0.00056
F9 -0.00008 -0.00076 -0.00140
F10 -0.00073 -0.00153 -0.00289
F11 0.01249 0.00173 0.00055
F12 0.00154 0.00018 -0.00344
F13 -0.20389 -0.10293 -0.02155
F14 0.00254 -0.00188 0.00222
F15 0.00022 -0.00039 0.00007
F16 -0.00068 0.00055 0.00061
F17 -0.00103 0.00376 -0.00072
F18 -0.00032 -0.00097 0.00202
F19 0.00968 0.00699 -0.01488
F20 0.00051 0.00052 -0.00270
F21 -0.00554 -0.00017 0.00049
F22 -0.00091 0.00324 -0.00051
F23 -0.00056 0.00083 -0.00079
F24 -0.00060 0.00101 0.00103
F25 -0.00015 0.00149 -0.00045
F26 -0.00110 -0.00415 0.00047
F27 -0.00520 0.00154 0.00715
F28 0.00410 0.00216 0.00285
F29 0.00024 0.00968 0.01070
F30 0.00174 0.00488 -0.00117
F31 0.00376 0.00785 -0.00188
F32 0.01052 -0.00101 0.01672
F33 0.00163 0.00274 -0.00071
F34 -0.00087 0.00049 0.00005
F35 0.00082 -0.00007 0.00100
F36 0.00162 -0.00050 0.00452
F37 0.00176 -0.00017 -0.00024
F38 -0.00187 -0.00078 0.00121
F39 -0.00035 -0.00084 0.00030
F40 -0.00022 -0.00086 -0.00393
V1 -0.00070 -0.00294 -0.00217
V2 -0.00068 -0.00170 -0.00153
Co1 0.02094 0.02230 -0.00516
Co2 -0.00241 0.00482 0.00495
Co3 -0.00754 0.00367 -0.00034
Co4 0.11942 0.05996 0.03097
Co5 -0.00088 -0.00094 0.00056
Co6 0.00183 -0.00328 0.00496
Co7 0.00022 -0.00203 -0.00161
Co8 0.00012 -0.00156 -0.00068
Co9 -0.00308 -0.00683 -0.00137
Co10 0.00245 0.00159 -0.00663

F13 moved by -0.01500 0.00000 0.00000
F1 0.00405 -0.00798 -0.00338
F2 -0.03513 0.01025 -0.00119
F3 -0.00788 0.00087 0.01763
F4 0.00207 -0.00105 0.00066
F5 0.00046 0.00282 0.00270
F6 0.00103 -0.00030 -0.00003
F7 -0.00026 -0.00328 0.00130
F8 0.00252 0.00529 -0.00074
F9 -0.00001 0.00129 -0.00129
F10 -0.00009 -0.00095 -0.00371
F11 -0.01267 -0.00101 0.00008
F12 -0.00012 0.00123 -0.00374
F13 0.19476 0.09805 0.01701
F14 -0.00339 0.00089 -0.00348
F15 -0.00152 -0.00132 0.00160
F16 -0.00089 -0.00001 -0.00009
F17 -0.00094 0.00328 -0.00060
F18 -0.00076 0.00000 -0.00049
F19 -0.00988 -0.00904 0.01479
F20 -0.00021 -0.00013 -0.00380
F21 0.00459 -0.00001 0.00039
F22 0.00091 -0.00115 -0.00089
F23 0.00016 -0.00155 -0.00185
F24 0.00066 0.00014 -0.00023
F25 -0.00091 -0.00057 -0.00025
F26 -0.00120 -0.00388 0.00046
F27 -0.00511 0.00159 0.00673
F28 0.00405 0.00207 0.00291
F29 -0.00040 -0.00657 -0.01054
F30 -0.00008 0.00039 0.00146
F31 -0.00421 -0.00754 0.00394
F32 -0.00867 0.00143 -0.01757
F33 -0.00025 -0.00149 -0.00027
F34 -0.00011 -0.00126 -0.00029
F35 -0.00019 -0.00088 0.00011
F36 0.00123 -0.00033 0.00419
F37 0.00078 0.00066 0.00125
F38 -0.00208 -0.00085 0.00137
F39 -0.00032 -0.00173 -0.00195
F40 -0.00013 -0.00169 -0.00462
V1 -0.00012 -0.00193 -0.00237
V2 0.00087 -0.00312 0.00006
Co1 -0.02251 -0.02466 0.00600
Co2 0.00263 -0.00280 -0.00780
Co3 0.00903 -0.00548 0.00179
Co4 -0.10883 -0.05350 -0.02722
Co5 -0.00106 0.00286 0.00030
Co6 -0.00087 0.00387 0.00024
Co7 0.00044 0.00219 0.00023
Co8 0.00014 0.00455 0.00415
Co9 0.00199 0.00452 0.00127
Co10 -0.00163 -0.00218 0.00577

F13 moved by 0.00000 0.01500 -0.00001
F1 0.00134 0.01475 0.01020
F2 0.00960 -0.00966 0.00023
F3 0.00771 -0.00881 -0.01654
F4 0.00121 -0.00049 -0.00055
F5 -0.00323 -0.00295 0.00146
F6 0.00153 0.00041 -0.00101
F7 -0.00028 -0.00300 0.00141
F8 0.00251 0.00471 -0.00053
F9 -0.00153 0.00679 -0.00504
F10 -0.00103 -0.00194 -0.00235
F11 0.00159 0.00174 0.00633
F12 0.00126 -0.00004 -0.00355
F13 -0.09915 -0.14204 0.00907
F14 0.00154 -0.00378 -0.00048
F15 -0.00014 -0.00065 -0.00015
F16 -0.00063 0.00074 0.00073
F17 -0.00104 0.00391 -0.00081
F18 -0.00009 -0.00128 0.00238
F19 0.00945 0.00195 -0.01521
F20 0.00065 0.00006 -0.00224
F21 -0.00774 0.01448 -0.00453
F22 -0.00217 0.00543 -0.00020
F23 -0.00056 0.00159 -0.00008
F24 -0.00078 0.00122 0.00138
F25 0.00045 0.00238 -0.00051
F26 -0.00114 -0.00432 0.00044
F27 -0.00517 0.00150 0.00716
F28 0.00407 0.00218 0.00273
F29 0.00539 0.01673 0.01985
F30 0.00212 0.00677 -0.00219
F31 0.00728 0.00738 -0.00048
F32 0.00556 -0.00263 0.00862
F33 0.00294 0.00513 -0.00037
F34 -0.00156 0.00165 0.00000
F35 0.00098 0.00003 0.00129
F36 0.00168 -0.00055 0.00457
F37 0.00171 -0.00033 -0.00035
F38 -0.00175 -0.00072 0.00110
F39 -0.00049 0.00018 0.00129
F40 -0.00017 -0.00066 -0.00369
V1 -0.00097 -0.00341 -0.00168
V2 -0.00088 -0.00122 -0.00163
Co1 0.02565 0.06369 -0.01979
Co2 -0.00095 0.00722 0.00525
Co3 -0.00392 0.00643 -0.00207
Co4 0.03764 0.04150 0.01223
Co5 -0.00115 -0.00303 0.00374
Co6 0.00358 -0.01323 0.00211
Co7 0.00038 -0.00405 -0.00261
Co8 -0.00060 -0.00310 -0.00302
Co9 -0.00153 -0.01393 -0.00236
Co10 0.00082 0.00529 -0.00950

F13 moved by 0.00000 -0.01500 0.00001
F1 -0.00176 -0.01460 -0.00942
F2 -0.00913 0.01027 0.00019
F3 -0.00815 0.00662 0.01506
F4 0.00169 -0.00080 0.00105
F5 0.00218 0.00407 -0.00195
F6 0.00079 -0.00056 0.00053
F7 -0.00025 -0.00341 0.00131
F8 0.00254 0.00542 -0.00077
F9 0.00136 -0.00606 0.00224
F10 0.00018 -0.00057 -0.00426
F11 -0.00190 -0.00141 -0.00564
F12 0.00015 0.00145 -0.00365
F13 0.10175 0.14615 -0.01258
F14 -0.00238 0.00282 -0.00069
F15 -0.00117 -0.00107 0.00182
F16 -0.00095 -0.00020 -0.00023
F17 -0.00093 0.00313 -0.00052
F18 -0.00099 0.00032 -0.00087
F19 -0.00980 -0.00432 0.01509
F20 -0.00032 0.00030 -0.00426
F21 0.00717 -0.01516 0.00578
F22 0.00218 -0.00336 -0.00121
F23 0.00016 -0.00234 -0.00256
F24 0.00085 -0.00006 -0.00058
F25 -0.00152 -0.00146 -0.00019
F26 -0.00116 -0.00372 0.00048
F27 -0.00513 0.00162 0.00671
F28 0.00408 0.00205 0.00302
F29 -0.00591 -0.01392 -0.02016
F30 -0.00046 -0.00152 0.00253
F31 -0.00776 -0.00687 0.00260
F32 -0.00363 0.00312 -0.00990
F33 -0.00159 -0.00393 -0.00061
F34 0.00058 -0.00243 -0.00024
F35 -0.00035 -0.00097 -0.00018
F36 0.00117 -0.00028 0.00414
F37 0.00084 0.00081 0.00136
F38 -0.00220 -0.00091 0.00148
F39 -0.00017 -0.00276 -0.00295
F40 -0.00019 -0.00189 -0.00486
V1 0.00015 -0.00147 -0.00283
V2 0.00107 -0.00359 0.00018
Co1 -0.02994 -0.06933 0.02240
Co2 0.00115 -0.00517 -0.00814
Co3 0.00554 -0.00820 0.00366
Co4 -0.03601 -0.04083 -0.01114
Co5 -0.00080 0.00497 -0.00283
Co6 -0.00253 0.01386 0.00299
Co7 0.00029 0.00420 0.00126
Co8 0.00086 0.00614 0.00642
Co9 0.00030 0.01176 0.00229
Co10 0.00003 -0.00596 0.00867

F13 moved by 0.00157 0.00264 0.01468
F1 -0.00025 0.00870 0.00116
F2 0.00482 -0.00165 -0.00465
F3 -0.00751 -0.00575 0.00716
F4 0.00205 -0.00173 0.00041
F5 -0.00457 0.00062 0.00737
F6 0.00077 -0.00045 0.00079
F7 -0.00027 -0.00323 0.00173
F8 0.00257 0.00522 -0.00017
F9 0.00066 -0.00233 -0.00370
F10 0.00020 0.00004 -0.00261
F11 0.00080 0.00411 -0.00096
F12 0.00078 0.00044 -0.00189
F13 -0.05797 -0.02633 -0.06778
F14 0.00245 -0.00023 0.00326
F15 -0.00117 -0.00183 0.00098
F16 -0.00045 0.00062 0.00134
F17 -0.00091 0.00327 -0.00029
F18 0.00013 -0.00087 0.00308
F19 -0.00105 -0.00261 -0.00338
F20 -0.00035 0.00153 -0.00262
F21 -0.00163 -0.00331 -0.00204
F22 -0.00031 0.00155 -0.00156
F23 -0.00064 0.00019 -0.00190
F24 -0.00069 0.00174 0.00091
F25 -0.00055 0.00058 -0.00054
F26 -0.00113 -0.00393 0.00099
F27 -0.00598 0.00184 0.00813
F28 0.00454 0.00227 0.00360
F29 0.00514 0.01222 0.00290
F30 0.00113 0.00379 -0.00091
F31 -0.00172 0.00037 -0.00261
F32 0.01007 0.00002 0.01395
F33 0.00089 0.00147 -0.00136
F34 -0.00051 -0.00030 -0.00016
F35 0.00104 0.00055 0.00086
F36 0.00217 -0.00066 0.00545
F37 0.00048 0.00063 0.00270
F38 -0.00253 -0.00103 0.00201
F39 -0.00012 -0.00048 -0.00272
F40 -0.00034 -0.00071 -0.00342
V1 -0.00035 -0.00209 -0.00562
V2 0.00010 -0.00265 -0.00616
Co1 -0.00633 -0.01304 0.02565
Co2 0.00139 0.00609 -0.00367
Co3 -0.00196 -0.00395 -0.00445
Co4 0.05697 0.03236 0.02534
Co5 -0.00097 0.00236 0.00037
Co6 0.00132 -0.00219 0.00917
Co7 0.00032 -0.00160 -0.00058
Co8 0.00060 -0.00197 -0.00011
Co9 -0.00052 -0.00310 0.00369
Co10 -0.00063 -0.00455 -0.00710

F13 moved by -0.00157 -0.00264 -0.01468
F1 -0.00035 -0.00868 -0.00082
F2 -0.00436 0.00199 0.00496
F3 0.00711 0.00321 -0.00853
F4 0.00084 0.00048 0.00011
F5 0.00372 0.00045 -0.00824
F6 0.00155 0.00030 -0.00126
F7 -0.00025 -0.00319 0.00099
F8 0.00247 0.00490 -0.00114
F9 -0.00079 0.00290 0.00104
F10 -0.00104 -0.00251 -0.00400
F11 -0.00109 -0.00364 0.00127
F12 0.00064 0.00098 -0.00530
F13 0.05681 0.02437 0.06881
F14 -0.00342 -0.00076 -0.00461
F15 -0.00014 0.00013 0.00070
F16 -0.00112 -0.00008 -0.00081
F17 -0.00106 0.00377 -0.00103
F18 -0.00121 -0.00009 -0.00156
F19 0.00077 0.00049 0.00384
F20 0.00066 -0.00114 -0.00388
F21 0.00102 0.00293 0.00316
F22 0.00031 0.00053 0.00015
F23 0.00023 -0.00092 -0.00076
F24 0.00075 -0.00060 -0.00011
F25 -0.00051 0.00034 -0.00015
F26 -0.00117 -0.00409 -0.00007
F27 -0.00432 0.00129 0.00575
F28 0.00362 0.00196 0.00216
F29 -0.00564 -0.00931 -0.00261
F30 0.00055 0.00150 0.00120
F31 0.00141 0.00026 0.00453
F32 -0.00797 0.00031 -0.01456
F33 0.00047 -0.00023 0.00038
F34 -0.00047 -0.00047 -0.00007
F35 -0.00042 -0.00151 0.00026
F36 0.00068 -0.00018 0.00326
F37 0.00208 -0.00013 -0.00170
F38 -0.00141 -0.00061 0.00057
F39 -0.00054 -0.00212 0.00110
F40 -0.00002 -0.00184 -0.00514
V1 -0.00047 -0.00279 0.00109
V2 0.00009 -0.00217 0.00471
Co1 0.00611 0.01333 -0.02600
Co2 -0.00122 -0.00426 0.00078
Co3 0.00336 0.00208 0.00592
Co4 -0.05582 -0.03123 -0.02603
Co5 -0.00097 -0.00045 0.00048
Co6 -0.00022 0.00283 -0.00403
Co7 0.00035 0.00177 -0.00083
Co8 -0.00032 0.00493 0.00357
Co9 -0.00083 0.00090 -0.00378
Co10 0.00151 0.00409 0.00627

F14 moved by 0.01500 0.00000 0.00000
F1 0.00016 -0.00070 -0.00039
F2 -0.00088 0.00326 -0.00493
F3 -0.00015 -0.00066 -0.00022
F4 0.01210 -0.00322 0.00000
F5 0.04914 0.01722 -0.00139
F6 0.00027 -0.00157 0.00119
F7 0.00001 -0.00439 0.00099
F8 0.00184 0.00593 -0.00078
F9 -0.00015 0.00046 -0.00269
F10 -0.00041 -0.00123 -0.00341
F11 -0.00055 0.00016 -0.00030
F12 0.00067 0.00078 -0.00370
F13 0.00311 0.00142 0.00222
F14 -0.15762 0.10510 -0.00411
F15 -0.00480 -0.01292 0.00492
F16 -0.00080 -0.00112 -0.00110
F17 -0.00072 0.00238 -0.00025
F18 -0.00148 -0.00064 -0.01845
F19 0.00628 -0.00511 -0.01120
F20 0.00017 0.00012 -0.00336
F21 0.00079 -0.00069 0.00150
F22 0.00039 0.00003 -0.00094
F23 -0.00024 -0.00066 -0.00151
F24 0.00737 -0.00884 -0.00089
F25 -0.00224 -0.00300 -0.00022
F26 -0.00171 -0.00265 0.00083
F27 -0.00618 0.00207 0.00661
F28 0.00397 0.00192 0.00291
F29 0.00026 -0.00548 0.01404
F30 0.00074 0.00208 0.00058
F31 -0.00076 -0.00016 0.00144
F32 0.00080 0.00065 -0.00142
F33 0.00019 -0.00054 -0.00044
F34 0.00127 -0.00370 -0.00047
F35 -0.00287 -0.00002 0.00117
F36 0.00015 0.00009 0.00454
F37 0.00057 0.00315 0.01531
F38 -0.00215 -0.00099 0.00130
F39 -0.00019 -0.00186 0.00035
F40 -0.00019 -0.00132 -0.00428
V1 0.00036 0.00091 -0.00234
V2 0.01181 -0.00866 -0.00010
Co1 0.00204 -0.00380 -0.00612
Co2 0.05058 -0.03622 0.02005
Co3 0.00123 -0.00134 0.00124
Co4 -0.00270 -0.00327 0.00628
Co5 0.00200 0.00861 0.00290
Co6 0.00066 0.00232 0.00371
Co7 -0.00398 0.00708 -0.00241
Co8 0.00026 0.00207 0.00204
Co9 -0.00090 0.00117 -0.00092
Co10 0.03246 -0.05426 -0.01777

F14 moved by -0.01500 0.00000 0.00000
F1 -0.00076 0.00049 0.00084
F2 0.00157 -0.00296 0.00541
F3 -0.00021 -0.00151 -0.00149
F4 -0.00930 0.00214 0.00046
F5 -0.05019 -0.01663 0.00079
F6 0.00206 0.00144 -0.00168
F7 -0.00053 -0.00202 0.00173
F8 0.00320 0.00418 -0.00052
F9 0.00002 0.00008 0.00001
F10 -0.00043 -0.00126 -0.00320
F11 0.00034 0.00029 0.00080
F12 0.00075 0.00063 -0.00351
F13 -0.00281 -0.00250 -0.00244
F14 0.16168 -0.10653 0.00670
F15 0.00361 0.01130 -0.00328
F16 -0.00077 0.00167 0.00162
F17 -0.00125 0.00466 -0.00108
F18 0.00026 -0.00032 0.01987
F19 -0.00673 0.00291 0.01174
F20 0.00015 0.00024 -0.00315
F21 -0.00168 0.00035 -0.00059
F22 -0.00039 0.00204 -0.00046
F23 -0.00016 -0.00007 -0.00114
F24 -0.00708 0.00987 0.00167
F25 0.00120 0.00394 -0.00047
F26 -0.00059 -0.00538 0.00009
F27 -0.00410 0.00105 0.00726
F28 0.00418 0.00230 0.00284
F29 -0.00073 0.00851 -0.01381
F30 0.00092 0.00318 -0.00028
F31 0.00028 0.00055 0.00049
F32 0.00103 -0.00018 0.00024
F33 0.00117 0.00178 -0.00054
F34 -0.00227 0.00296 0.00024
F35 0.00366 -0.00067 0.00000
F36 0.00269 -0.00092 0.00417
F37 0.00206 -0.00271 -0.01444
F38 -0.00179 -0.00064 0.00128
F39 -0.00047 -0.00071 -0.00200
F40 -0.00016 -0.00123 -0.00428
V1 -0.00120 -0.00580 -0.00216
V2 -0.01163 0.00385 -0.00138
Co1 -0.00227 0.00368 0.00638
Co2 -0.05676 0.04233 -0.02562
Co3 0.00034 -0.00043 0.00028
Co4 0.00255 0.00391 -0.00591
Co5 -0.00392 -0.00672 -0.00209
Co6 0.00037 -0.00173 0.00142
Co7 0.00453 -0.00700 0.00104
Co8 0.00000 0.00094 0.00142
Co9 -0.00026 -0.00342 0.00083
Co10 -0.03021 0.05006 0.01590

F14 moved by 0.00000 0.01500 -0.00001
F1 -0.00054 0.00059 0.00123
F2 0.00354 -0.00378 -0.00041
F3 -0.00033 -0.00195 -0.00187
F4 -0.00165 0.00555 -0.00280
F5 -0.01769 -0.01319 0.00023
F6 0.00249 0.00234 -0.00247
F7 -0.00061 -0.00151 0.00191
F8 0.00295 0.00338 -0.00027
F9 0.00078 0.00544 0.00367
F10 -0.00045 -0.00133 -0.00305
F11 0.00016 0.00003 0.00129
F12 0.00075 0.00054 -0.00335
F13 -0.00125 -0.00383 0.00086
F14 0.10301 -0.17182 -0.02310
F15 -0.00072 0.02192 -0.00777
F16 -0.00023 0.00296 0.00321
F17 -0.00137 0.00539 -0.00134
F18 -0.00060 -0.00459 0.01846
F19 -0.00780 0.00181 0.01145
F20 0.00016 0.00023 -0.00302
F21 -0.00202 0.00045 -0.00099
F22 -0.00106 0.00298 -0.00038
F23 0.00002 0.00023 -0.00057
F24 -0.00912 0.00984 0.00249
F25 0.00289 0.00673 -0.00078
F26 -0.00095 -0.00652 -0.00017
F27 -0.00432 0.00100 0.00740
F28 0.00436 0.00245 0.00293
F29 -0.00373 0.01211 -0.02104
F30 0.00096 0.00352 -0.00055
F31 0.00029 0.00072 0.00016
F32 0.00128 -0.00049 0.00053
F33 0.00191 0.00302 -0.00047
F34 -0.00383 0.00586 0.00013
F35 0.01188 0.02086 0.00602
F36 0.00253 -0.00101 0.00448
F37 0.00354 -0.00517 -0.00821
F38 -0.00169 -0.00053 0.00137
F39 -0.00009 0.00006 -0.00392
F40 -0.00014 -0.00117 -0.00415
V1 -0.00215 -0.00790 -0.00267
V2 -0.00926 0.00597 -0.00199
Co1 -0.00109 0.00671 0.00858
Co2 -0.01475 0.02820 -0.00424
Co3 0.00020 0.00006 -0.00030
Co4 0.00097 0.00574 -0.00743
Co5 -0.00561 -0.01698 -0.00125
Co6 0.00075 -0.00434 -0.00177
Co7 0.00115 -0.01623 0.00351
Co8 -0.00026 0.00067 0.00088
Co9 -0.00046 -0.00528 0.00219
Co10 -0.05283 0.10023 0.02736

F14 moved by 0.00000 -0.01500 0.00001
F1 -0.00004 -0.00081 -0.00078
F2 -0.00288 0.00414 0.00078
F3 -0.00003 -0.00020 0.00017
F4 0.00462 -0.00696 0.00324
F5 0.01670 0.01451 -0.00087
F6 -0.00016 -0.00250 0.00198
F7 0.00008 -0.00490 0.00080
F8 0.00212 0.00677 -0.00103
F9 -0.00086 -0.00477 -0.00627
F10 -0.00039 -0.00116 -0.00355
F11 -0.00039 0.00040 -0.00079
F12 0.00066 0.00088 -0.00385
F13 0.00152 0.00277 -0.00117
F14 -0.10860 0.17820 0.02539
F15 -0.00056 -0.02297 0.00916
F16 -0.00137 -0.00244 -0.00274
F17 -0.00061 0.00164 0.00000
F18 -0.00060 0.00387 -0.01682
F19 0.00728 -0.00405 -0.01104
F20 0.00016 0.00014 -0.00349
F21 0.00113 -0.00078 0.00192
F22 0.00107 -0.00092 -0.00102
F23 -0.00041 -0.00097 -0.00207
F24 0.00930 -0.00897 -0.00154
F25 -0.00398 -0.00586 0.00009
F26 -0.00135 -0.00152 0.00111
F27 -0.00599 0.00213 0.00649
F28 0.00378 0.00177 0.00282
F29 0.00365 -0.00955 0.02175
F30 0.00070 0.00173 0.00086
F31 -0.00077 -0.00032 0.00178
F32 0.00056 0.00096 -0.00173
F33 -0.00054 -0.00179 -0.00049
F34 0.00287 -0.00665 -0.00036
F35 -0.01157 -0.02243 -0.00516
F36 0.00032 0.00017 0.00425
F37 -0.00091 0.00559 0.00935
F38 -0.00224 -0.00110 0.00120
F39 -0.00057 -0.00262 0.00232
F40 -0.00021 -0.00138 -0.00440
V1 0.00135 0.00303 -0.00179
V2 0.00944 -0.01080 0.00039
Co1 0.00090 -0.00697 -0.00843
Co2 0.01306 -0.02568 0.00102
Co3 0.00137 -0.00184 0.00181
Co4 -0.00111 -0.00509 0.00787
Co5 0.00356 0.01900 0.00211
Co6 0.00028 0.00496 0.00686
Co7 -0.00050 0.01649 -0.00496
Co8 0.00051 0.00237 0.00256
Co9 -0.00069 0.00304 -0.00232
Co10 0.06030 -0.10852 -0.03139

F14 moved by 0.00157 0.00264 0.01468
F1 -0.00069 0.00089 0.00123
F2 -0.00316 -0.00216 0.00907
F3 -0.00052 -0.00046 0.00072
F4 0.00167 -0.00258 -0.00359
F5 0.00214 -0.00031 -0.00433
F6 0.00137 0.00020 -0.00088
F7 -0.00047 -0.00249 0.00152
F8 0.00297 0.00553 -0.00010
F9 0.00063 0.00384 -0.00148
F10 -0.00022 -0.00100 -0.00248
F11 0.00037 0.00088 0.00120
F12 0.00064 0.00052 -0.00225
F13 0.00306 -0.00083 0.00400
F14 -0.00408 -0.04348 -0.08422
F15 -0.00068 -0.00527 -0.00052
F16 -0.00065 0.00066 0.00037
F17 -0.00086 0.00324 -0.00063
F18 -0.00499 0.00236 0.01802
F19 -0.00511 0.00222 0.00035
F20 0.00006 0.00048 -0.00253
F21 -0.00004 -0.00101 0.00056
F22 -0.00026 0.00145 -0.00081
F23 0.00003 -0.00014 -0.00046
F24 -0.00148 0.00272 -0.00384
F25 0.00001 0.00156 -0.00122
F26 -0.00124 -0.00516 0.00092
F27 -0.00595 0.00169 0.00878
F28 0.00441 0.00227 0.00334
F29 0.00157 -0.00317 -0.00002
F30 0.00060 0.00223 0.00072
F31 -0.00089 -0.00073 0.00104
F32 0.00135 0.00041 0.00144
F33 0.00101 0.00095 -0.00054
F34 -0.00103 0.00028 -0.00087
F35 0.00512 0.01018 0.00076
F36 0.00256 -0.00092 0.00621
F37 0.00748 -0.00125 0.00926
F38 -0.00222 -0.00087 0.00169
F39 -0.00002 -0.00151 -0.00343
F40 -0.00032 -0.00106 -0.00309
V1 -0.00071 -0.00313 -0.00348
V2 -0.00199 -0.00088 -0.01025
Co1 -0.00155 0.00402 -0.00381
Co2 0.03404 -0.01079 0.03034
Co3 0.00039 -0.00184 -0.00310
Co4 0.00076 -0.00273 -0.00411
Co5 -0.00109 -0.00117 0.00485
Co6 0.00061 -0.00191 0.00128
Co7 -0.00048 -0.00342 0.00394
Co8 0.00012 0.00118 -0.00123
Co9 -0.00045 -0.00042 0.00075
Co10 -0.03185 0.05089 0.03094

F14 moved by -0.00157 -0.00264 -0.01468
F1 0.00009 -0.00110 -0.00078
F2 0.00366 0.00235 -0.00828
F3 0.00016 -0.00172 -0.00244
F4 0.00120 0.00130 0.00413
F5 -0.00318 0.00140 0.00375
F6 0.00095 -0.00036 0.00040
F7 -0.00005 -0.00393 0.00118
F8 0.00209 0.00460 -0.00118
F9 -0.00073 -0.00319 -0.00117
F10 -0.00062 -0.00149 -0.00412
F11 -0.00058 -0.00043 -0.00069
F12 0.00078 0.00090 -0.00496
F13 -0.00265 -0.00029 -0.00409
F14 0.00275 0.04336 0.08219
F15 -0.00062 0.00350 0.00223
F16 -0.00093 -0.00013 0.00012
F17 -0.00111 0.00379 -0.00070
F18 0.00438 -0.00382 -0.01676
F19 0.00463 -0.00448 -0.00005
F20 0.00026 -0.00011 -0.00398
F21 -0.00089 0.00067 0.00033
F22 0.00025 0.00063 -0.00059
F23 -0.00043 -0.00059 -0.00219
F24 0.00188 -0.00197 0.00437
F25 -0.00108 -0.00067 0.00053
F26 -0.00105 -0.00289 0.00002
F27 -0.00434 0.00144 0.00509
F28 0.00374 0.00196 0.00241
F29 -0.00188 0.00629 -0.00028
F30 0.00107 0.00304 -0.00043
F31 0.00044 0.00113 0.00088
F32 0.00049 0.00006 -0.00261
F33 0.00037 0.00031 -0.00043
F34 0.00006 -0.00108 0.00064
F35 -0.00446 -0.01121 0.00040
F36 0.00031 0.00007 0.00250
F37 -0.00519 0.00179 -0.00861
F38 -0.00172 -0.00076 0.00089
F39 -0.00064 -0.00105 0.00181
F40 -0.00003 -0.00149 -0.00546
V1 -0.00011 -0.00171 -0.00099
V2 0.00205 -0.00391 0.00875
Co1 0.00125 -0.00396 0.00418
Co2 -0.03406 0.01301 -0.03273
Co3 0.00117 0.00007 0.00459
Co4 -0.00088 0.00329 0.00448
Co5 -0.00085 0.00315 -0.00393
Co6 0.00042 0.00245 0.00382
Co7 0.00097 0.00364 -0.00539
Co8 0.00014 0.00183 0.00468
Co9 -0.00070 -0.00186 -0.00086
Co10 0.03319 -0.05183 -0.03064

F15 moved by 0.01500 0.00000 0.00000
F1 0.00112 -0.00164 0.00020
F2 -0.00056 0.00131 -0.00054
F3 -0.00016 -0.00108 -0.00125
F4 0.05228 -0.01997 0.00066
F5 0.00585 0.00936 -0.00041
F6 0.00882 0.00552 -0.00962
F7 0.00000 -0.00222 0.00081
F8 0.00212 0.00603 -0.00001
F9 0.00231 0.00042 0.01317
F10 -0.00055 -0.00158 -0.00318
F11 -0.00150 -0.00119 0.00022
F12 0.00068 0.00087 -0.00374
F13 0.00102 -0.00002 -0.00083
F14 -0.00475 -0.00042 -0.00021
F15 -0.16045 -0.10690 -0.00470
F16 -0.00092 -0.00005 -0.00052
F17 0.00126 0.00076 0.00134
F18 -0.00053 -0.00021 0.00155
F19 0.00289 -0.00023 -0.01688
F20 0.00035 -0.00019 -0.00315
F21 -0.00104 0.00073 0.00043
F22 -0.00063 0.00125 0.00001
F23 0.00018 -0.00032 -0.00024
F24 -0.00197 0.00461 0.00073
F25 0.01026 0.00373 -0.00075
F26 -0.00195 -0.00831 -0.00229
F27 -0.00618 0.00176 0.00766
F28 0.00410 0.00195 0.00212
F29 0.00026 0.00268 -0.00084
F30 0.00079 0.00247 0.00057
F31 0.00038 0.00110 0.00100
F32 0.00048 0.00042 -0.00176
F33 0.00133 0.00144 0.00029
F34 -0.00467 0.01248 0.00400
F35 0.00235 0.00338 0.00027
F36 0.00141 -0.00064 0.00526
F37 -0.00072 0.01187 0.01263
F38 -0.00088 -0.00052 0.00054
F39 -0.00068 -0.00011 0.00061
F40 -0.00015 -0.00155 -0.00419
V1 -0.00604 -0.00181 0.00329
V2 0.00695 -0.00116 -0.00738
Co1 0.00018 -0.00207 0.00174
Co2 0.03468 0.05562 -0.01857
Co3 0.00120 -0.00040 0.00111
Co4 -0.00044 -0.00076 0.00705
Co5 0.05154 0.04054 0.01916
Co6 0.00126 -0.00004 -0.00357
Co7 0.00339 -0.00861 0.00136
Co8 -0.00031 0.00271 0.00120
Co9 -0.00090 -0.00275 -0.00186
Co10 -0.00353 -0.00827 -0.00247

F15 moved by -0.01500 0.00000 0.00000
F1 -0.00171 0.00142 0.00024
F2 0.00119 -0.00096 0.00102
F3 -0.00020 -0.00109 -0.00045
F4 -0.04933 0.01813 -0.00010
F5 -0.00723 -0.00846 0.00001
F6 -0.00643 -0.00551 0.00894
F7 -0.00052 -0.00419 0.00190
F8 0.00292 0.00412 -0.00129
F9 -0.00249 0.00012 -0.01565
F10 -0.00029 -0.00091 -0.00342
F11 0.00127 0.00164 0.00028
F12 0.00074 0.00055 -0.00346
F13 -0.00071 -0.00105 0.00059
F14 0.00367 -0.00026 -0.00107
F15 0.15458 0.10511 0.00297
F16 -0.00064 0.00056 0.00101
F17 -0.00322 0.00624 -0.00271
F18 -0.00059 -0.00073 -0.00007
F19 -0.00322 -0.00216 0.01714
F20 -0.00004 0.00056 -0.00335
F21 0.00015 -0.00108 0.00049
F22 0.00063 0.00082 -0.00142
F23 -0.00057 -0.00041 -0.00239
F24 0.00200 -0.00344 0.00006
F25 -0.01121 -0.00261 0.00012
F26 -0.00037 0.00031 0.00322
F27 -0.00413 0.00138 0.00622
F28 0.00405 0.00227 0.00363
F29 -0.00061 0.00037 0.00107
F30 0.00087 0.00278 -0.00025
F31 -0.00086 -0.00071 0.00094
F32 0.00135 0.00005 0.00058
F33 0.00003 -0.00020 -0.00125
F34 0.00355 -0.01315 -0.00423
F35 -0.00170 -0.00430 0.00084
F36 0.00144 -0.00020 0.00346
F37 0.00342 -0.01121 -0.01151
F38 -0.00305 -0.00110 0.00203
F39 0.00001 -0.00247 -0.00223
F40 -0.00020 -0.00100 -0.00436
V1 0.00511 -0.00303 -0.00775
V2 -0.00668 -0.00377 0.00583
Co1 -0.00043 0.00197 -0.00155
Co2 -0.03603 -0.05769 0.01683
Co3 0.00037 -0.00138 0.00038
Co4 0.00029 0.00129 -0.00658
Co5 -0.04717 -0.03445 -0.01638
Co6 -0.00022 0.00062 0.00866
Co7 -0.00275 0.00874 -0.00266
Co8 0.00056 0.00032 0.00223
Co9 -0.00026 0.00052 0.00174
Co10 0.00457 0.00763 0.00173

F15 moved by 0.00000 0.01500 -0.00001
F1 0.00097 -0.00167 0.00018
F2 -0.00024 0.00097 -0.00096
F3 -0.00017 -0.00108 -0.00148
F4 0.02087 -0.01673 -0.00057
F5 0.00842 0.00976 -0.00073
F6 0.00964 0.00319 -0.00832
F7 -0.00101 -0.00082 0.00061
F8 0.00224 0.00755 0.00041
F9 0.00072 -0.00237 0.00688
F10 -0.00055 -0.00163 -0.00305
F11 -0.00136 -0.00124 0.00027
F12 0.00071 0.00107 -0.00377
F13 0.00063 -0.00032 -0.00121
F14 -0.01240 0.02166 -0.00767
F15 -0.10419 -0.17653 0.02393
F16 -0.00303 0.00412 -0.00269
F17 -0.00122 0.00246 -0.00227
F18 -0.00054 0.00018 0.00257
F19 0.00289 -0.00386 -0.01281
F20 0.00041 -0.00026 -0.00305
F21 -0.00140 0.00107 0.00030
F22 -0.00037 0.00112 0.00053
F23 0.00019 -0.00048 -0.00027
F24 -0.00384 0.00783 0.00108
F25 0.00192 0.00681 0.00253
F26 -0.00314 -0.00586 0.00273
F27 -0.00676 0.00215 0.00841
F28 0.00326 0.00198 0.00134
F29 0.00029 0.00360 -0.00238
F30 0.00075 0.00242 0.00072
F31 0.00068 0.00145 0.00098
F32 0.00054 0.00031 -0.00174
F33 0.00119 0.00120 0.00061
F34 -0.00016 0.02396 0.00962
F35 0.00400 0.00661 0.00035
F36 0.00189 -0.00078 0.00606
F37 0.00161 0.01665 0.01887
F38 -0.00054 -0.00030 -0.00007
F39 -0.00079 0.00054 0.00138
F40 -0.00018 -0.00178 -0.00414
V1 -0.00196 -0.00509 0.00744
V2 0.00768 -0.00424 -0.01218
Co1 0.00023 -0.00250 0.00325
Co2 0.05612 0.10567 -0.03265
Co3 0.00110 -0.00054 0.00107
Co4 -0.00037 0.00078 0.00632
Co5 0.01098 0.02891 0.00305
Co6 0.00054 0.00148 -0.00319
Co7 0.00513 -0.01926 0.00028
Co8 -0.00025 0.00313 0.00097
Co9 -0.00073 -0.00345 -0.00274
Co10 -0.00040 -0.01785 -0.00477

F15 moved by 0.00000 -0.01500 0.00001
F1 -0.00157 0.00146 0.00025
F2 0.00086 -0.00062 0.00146
F3 -0.00018 -0.00109 -0.00021
F4 -0.01796 0.01558 0.00108
F5 -0.00961 -0.00887 0.00033
F6 -0.00720 -0.00332 0.00774
F7 0.00049 -0.00562 0.00210
F8 0.00281 0.00259 -0.00173
F9 -0.00090 0.00282 -0.00974
F10 -0.00028 -0.00086 -0.00356
F11 0.00115 0.00171 0.00022
F12 0.00070 0.00034 -0.00343
F13 -0.00030 -0.00074 0.00097
F14 0.01184 -0.02323 0.00676
F15 0.10786 0.18221 -0.02610
F16 0.00139 -0.00352 0.00309
F17 -0.00070 0.00449 0.00100
F18 -0.00057 -0.00111 -0.00112
F19 -0.00327 0.00159 0.01305
F20 -0.00009 0.00063 -0.00346
F21 0.00053 -0.00143 0.00063
F22 0.00039 0.00092 -0.00193
F23 -0.00058 -0.00026 -0.00238
F24 0.00392 -0.00672 -0.00030
F25 -0.00306 -0.00603 -0.00313
F26 0.00086 -0.00203 -0.00177
F27 -0.00353 0.00098 0.00545
F28 0.00490 0.00225 0.00441
F29 -0.00063 -0.00057 0.00267
F30 0.00091 0.00283 -0.00041
F31 -0.00116 -0.00106 0.00096
F32 0.00129 0.00017 0.00056
F33 0.00016 0.00001 -0.00158
F34 -0.00079 -0.02399 -0.00953
F35 -0.00340 -0.00758 0.00075
F36 0.00096 -0.00004 0.00264
F37 0.00089 -0.01645 -0.01829
F38 -0.00340 -0.00134 0.00264
F39 0.00012 -0.00314 -0.00299
F40 -0.00017 -0.00077 -0.00441
V1 0.00111 0.00037 -0.01193
V2 -0.00757 -0.00075 0.01081
Co1 -0.00048 0.00239 -0.00312
Co2 -0.06287 -0.11171 0.03295
Co3 0.00047 -0.00125 0.00044
Co4 0.00023 -0.00028 -0.00587
Co5 -0.01106 -0.02617 -0.00188
Co6 0.00048 -0.00083 0.00839
Co7 -0.00436 0.01950 -0.00163
Co8 0.00051 -0.00012 0.00248
Co9 -0.00042 0.00126 0.00262
Co10 0.00130 0.01739 0.00409

F15 moved by 0.00157 0.00264 0.01468
F1 -0.00005 0.00008 0.00151
F2 0.00092 -0.00069 0.00044
F3 -0.00039 -0.00075 -0.00011
F4 0.00987 -0.00432 -0.00431
F5 0.00169 0.00264 -0.00368
F6 0.00027 -0.00162 -0.00290
F7 0.00022 -0.00391 0.00118
F8 0.00255 0.00695 -0.00051
F9 0.00656 0.00272 0.01051
F10 -0.00039 -0.00130 -0.00258
F11 -0.00017 -0.00029 0.00136
F12 0.00064 0.00045 -0.00250
F13 -0.00042 -0.00140 0.00000
F14 0.00098 -0.00478 -0.00217
F15 -0.04044 -0.01980 -0.06119
F16 -0.00096 -0.00153 -0.00200
F17 0.00229 0.00002 0.00277
F18 -0.00119 0.00053 -0.00132
F19 -0.00528 -0.00475 0.01100
F20 0.00019 0.00020 -0.00258
F21 -0.00069 0.00004 0.00053
F22 -0.00055 0.00188 -0.00011
F23 0.00027 -0.00008 0.00024
F24 -0.00047 0.00163 -0.00027
F25 0.00072 0.00494 -0.00314
F26 -0.00285 0.00126 0.00613
F27 -0.00633 0.00236 0.00814
F28 0.00450 0.00197 0.00331
F29 0.00012 0.00171 -0.00115
F30 0.00061 0.00228 0.00107
F31 -0.00016 0.00036 0.00110
F32 0.00132 -0.00006 0.00076
F33 0.00135 0.00155 -0.00001
F34 -0.00017 0.01161 0.00171
F35 0.00090 0.00095 -0.00034
F36 0.00193 -0.00047 0.00533
F37 0.00273 0.00953 0.00528
F38 -0.00228 -0.00110 0.00156
F39 -0.00040 -0.00086 -0.00120
F40 -0.00030 -0.00101 -0.00297
V1 -0.00226 0.00222 -0.00264
V2 0.00238 -0.00986 -0.00565
Co1 -0.00022 0.00046 -0.00016
Co2 -0.01165 -0.01378 0.01612
Co3 0.00052 -0.00085 -0.00225
Co4 0.00024 0.00280 -0.00408
Co5 0.03291 0.02052 0.02784
Co6 0.00091 -0.00180 -0.00281
Co7 0.00174 -0.00352 0.00452
Co8 -0.00013 0.00156 -0.00163
Co9 -0.00057 -0.00232 -0.00125
Co10 -0.00107 -0.00235 0.00312

F15 moved by -0.00157 -0.00264 -0.01468
F1 -0.00053 -0.00030 -0.00106
F2 -0.00029 0.00104 0.00004
F3 0.00003 -0.00143 -0.00160
F4 -0.00691 0.00303 0.00482
F5 -0.00283 -0.00169 0.00310
F6 0.00206 0.00143 0.00249
F7 -0.00076 -0.00250 0.00154
F8 0.00250 0.00315 -0.00080
F9 -0.00638 -0.00208 -0.01281
F10 -0.00045 -0.00119 -0.00403
F11 -0.00005 0.00073 -0.00086
F12 0.00077 0.00097 -0.00470
F13 0.00073 0.00033 -0.00025
F14 -0.00191 0.00391 0.00091
F15 0.03737 0.01672 0.06391
F16 -0.00063 0.00208 0.00253
F17 -0.00438 0.00709 -0.00424
F18 0.00010 -0.00149 0.00285
F19 0.00477 0.00230 -0.01068
F20 0.00012 0.00017 -0.00393
F21 -0.00019 -0.00039 0.00038
F22 0.00054 0.00019 -0.00130
F23 -0.00066 -0.00065 -0.00288
F24 0.00052 -0.00048 0.00106
F25 -0.00178 -0.00400 0.00243
F26 0.00065 -0.00946 -0.00542
F27 -0.00397 0.00076 0.00573
F28 0.00364 0.00226 0.00244
F29 -0.00046 0.00134 0.00137
F30 0.00105 0.00298 -0.00077
F31 -0.00031 0.00003 0.00083
F32 0.00051 0.00054 -0.00195
F33 0.00002 -0.00030 -0.00097
F34 -0.00083 -0.01216 -0.00192
F35 -0.00027 -0.00189 0.00145
F36 0.00092 -0.00036 0.00339
F37 -0.00035 -0.00926 -0.00410
F38 -0.00166 -0.00053 0.00102
F39 -0.00027 -0.00171 -0.00045
F40 -0.00006 -0.00154 -0.00558
V1 0.00150 -0.00715 -0.00190
V2 -0.00211 0.00510 0.00415
Co1 -0.00003 -0.00055 0.00036
Co2 0.01266 0.01693 -0.01987
Co3 0.00105 -0.00092 0.00376
Co4 -0.00039 -0.00227 0.00454
Co5 -0.03395 -0.01817 -0.02738
Co6 0.00013 0.00238 0.00790
Co7 -0.00105 0.00370 -0.00589
Co8 0.00039 0.00147 0.00508
Co9 -0.00059 0.00008 0.00116
Co10 0.00200 0.00176 -0.00390

F16 moved by 0.01500 0.00000 0.00000
F1 -0.00022 -0.00004 0.00089
F2 0.00024 0.00046 0.00060
F3 -0.00038 -0.00055 0.00025
F4 0.00135 -0.00050 -0.00027
F5 -0.00028 0.00108 -0.00044
F6 0.03057 0.01017 -0.00739
F7 0.01728 -0.01480 0.01804
F8 0.00300 0.00670 -0.00152
F9 0.00015 -0.00019 -0.00069
F10 -0.00045 -0.00128 -0.00305
F11 -0.00012 0.00002 0.00089
F12 0.00052 0.00000 -0.00264
F13 0.00026 -0.00038 0.00018
F14 -0.00044 0.00007 -0.00056
F15 -0.00080 -0.00307 0.00109
F16 -0.09267 -0.00216 -0.03080
F17 -0.00343 0.01345 0.00234
F18 -0.00069 0.00013 -0.00101
F19 -0.00027 -0.00120 0.00074
F20 0.00014 0.00021 -0.00297
F21 -0.00066 0.00009 0.00106
F22 0.00014 0.00067 -0.00018
F23 0.00007 -0.00034 -0.00031
F24 0.00266 -0.00325 -0.00379
F25 -0.00036 0.00135 -0.00631
F26 -0.00075 -0.00266 0.00032
F27 -0.00455 0.00142 0.00633
F28 0.01485 0.00512 0.00691
F29 -0.00005 0.00197 0.00114
F30 0.00066 0.00199 0.00156
F31 0.00007 0.00039 0.00162
F32 0.00114 0.00018 0.00031
F33 0.00052 0.00022 -0.00004
F34 0.00747 -0.00504 0.00709
F35 0.00372 0.00816 0.00315
F36 0.00083 0.00003 0.00375
F37 0.00155 0.00022 -0.00088
F38 -0.00806 -0.00204 0.00197
F39 -0.00377 -0.00029 0.00355
F40 -0.00022 -0.00045 -0.00319
V1 0.02422 -0.00099 0.02501
V2 -0.00069 -0.00541 0.00261
Co1 -0.00005 -0.00100 -0.00217
Co2 0.00123 0.00089 -0.00033
Co3 0.00085 -0.00050 -0.00135
Co4 -0.00001 0.00018 -0.00143
Co5 -0.00779 0.00463 0.00760
Co6 0.00046 0.00087 0.00034
Co7 0.01644 -0.01299 -0.02350
Co8 0.00013 0.00114 -0.00064
Co9 -0.00042 -0.00003 -0.00392
Co10 -0.00342 -0.00266 0.00004

F16 moved by -0.01500 0.00000 0.00000
F1 -0.00038 -0.00017 -0.00045
F2 0.00040 -0.00014 -0.00012
F3 0.00003 -0.00163 -0.00197
F4 0.00157 -0.00078 0.00078
F5 -0.00074 0.00002 -0.00013
F6 -0.02893 -0.01080 0.00699
F7 -0.01825 0.00883 -0.01590
F8 0.00204 0.00342 0.00022
F9 -0.00027 0.00077 -0.00197
F10 -0.00039 -0.00121 -0.00356
F11 -0.00009 0.00044 -0.00040
F12 0.00090 0.00142 -0.00458
F13 0.00005 -0.00070 -0.00043
F14 -0.00042 -0.00106 -0.00065
F15 -0.00053 0.00134 0.00061
F16 0.09271 0.00374 0.03465
F17 0.00162 -0.00640 -0.00358
F18 -0.00038 -0.00110 0.00255
F19 -0.00011 -0.00111 -0.00044
F20 0.00018 0.00016 -0.00354
F21 -0.00022 -0.00045 -0.00015
F22 -0.00015 0.00141 -0.00123
F23 -0.00047 -0.00039 -0.00235
F24 -0.00258 0.00442 0.00467
F25 -0.00062 -0.00036 0.00572
F26 -0.00156 -0.00539 0.00060
F27 -0.00575 0.00171 0.00755
F28 -0.00686 -0.00091 -0.00116
F29 -0.00028 0.00106 -0.00092
F30 0.00101 0.00328 -0.00128
F31 -0.00056 -0.00001 0.00030
F32 0.00069 0.00030 -0.00150
F33 0.00087 0.00103 -0.00095
F34 -0.00845 0.00433 -0.00710
F35 -0.00311 -0.00913 -0.00212
F36 0.00202 -0.00086 0.00496
F37 0.00100 0.00027 0.00190
F38 0.00418 0.00044 0.00072
F39 0.00303 -0.00235 -0.00531
F40 -0.00013 -0.00211 -0.00537
V1 -0.02609 -0.00464 -0.03207
V2 0.00089 0.00060 -0.00408
Co1 -0.00021 0.00094 0.00238
Co2 -0.00105 0.00104 -0.00260
Co3 0.00072 -0.00128 0.00288
Co4 -0.00012 0.00038 0.00184
Co5 0.00576 -0.00268 -0.00692
Co6 0.00057 -0.00031 0.00480
Co7 -0.01520 0.01278 0.02153
Co8 0.00012 0.00187 0.00413
Co9 -0.00075 -0.00223 0.00393
Co10 0.00426 0.00218 -0.00083

F16 moved by 0.00000 0.01500 -0.00001
F1 -0.00029 0.00001 0.00075
F2 0.00000 0.00081 0.00058
F3 -0.00036 -0.00049 0.00027
F4 0.00109 0.00010 -0.00062
F5 0.00097 0.00294 -0.00049
F6 0.01183 0.00234 -0.00524
F7 -0.01293 -0.00785 -0.01276
F8 0.00360 0.00849 -0.00192
F9 0.00005 0.00009 -0.00197
F10 -0.00033 -0.00111 -0.00310
F11 -0.00007 0.00020 0.00069
F12 0.00063 0.00018 -0.00296
F13 0.00044 -0.00007 0.00012
F14 -0.00183 0.00222 -0.00053
F15 -0.00094 0.00292 -0.00163
F16 -0.00339 -0.08403 -0.06234
F17 0.01064 0.02511 0.01905
F18 -0.00123 0.00105 -0.00186
F19 -0.00015 -0.00091 -0.00014
F20 0.00003 0.00037 -0.00300
F21 -0.00062 0.00005 0.00116
F22 0.00047 0.00026 -0.00048
F23 0.00002 -0.00040 -0.00048
F24 -0.00740 0.00671 0.00423
F25 -0.00007 -0.00380 -0.00527
F26 -0.00035 -0.00110 0.00066
F27 -0.00486 0.00178 0.00648
F28 0.01120 0.00607 0.00730
F29 -0.00020 0.00206 0.00229
F30 0.00062 0.00175 0.00178
F31 0.00022 0.00037 0.00184
F32 0.00109 0.00030 0.00011
F33 0.00007 -0.00021 -0.00031
F34 0.00285 -0.00560 -0.00156
F35 0.00875 0.01179 0.00653
F36 0.00053 0.00036 0.00361
F37 0.00124 0.00120 -0.00021
F38 -0.00317 -0.00482 0.00555
F39 -0.00023 -0.00271 0.00670
F40 -0.00024 -0.00031 -0.00299
V1 -0.01019 0.02707 0.00199
V2 0.00004 -0.00982 0.00253
Co1 -0.00006 -0.00149 -0.00261
Co2 -0.00028 -0.00497 0.00159
Co3 0.00084 -0.00097 -0.00086
Co4 -0.00003 -0.00060 -0.00077
Co5 -0.00178 0.00230 0.00939
Co6 0.00043 0.00118 0.00161
Co7 -0.00504 0.02697 0.03433
Co8 0.00028 0.00097 -0.00072
Co9 -0.00018 0.00111 -0.00458
Co10 -0.00173 -0.00788 -0.00169

F16 moved by 0.00000 -0.01500 0.00001
F1 -0.00031 -0.00021 -0.00031
F2 0.00063 -0.00048 -0.00009
F3 0.00001 -0.00168 -0.00197
F4 0.00179 -0.00134 0.00113
F5 -0.00197 -0.00180 -0.00009
F6 -0.00954 -0.00240 0.00475
F7 0.01230 0.00136 0.01543
F8 0.00146 0.00169 0.00059
F9 -0.00017 0.00050 -0.00072
F10 -0.00051 -0.00138 -0.00350
F11 -0.00015 0.00026 -0.00019
F12 0.00078 0.00123 -0.00423
F13 -0.00012 -0.00100 -0.00037
F14 0.00096 -0.00317 -0.00067
F15 -0.00033 -0.00472 0.00337
F16 0.00246 0.08549 0.06215
F17 -0.01303 -0.01894 -0.02116
F18 0.00015 -0.00201 0.00335
F19 -0.00023 -0.00139 0.00044
F20 0.00029 0.00000 -0.00351
F21 -0.00026 -0.00041 -0.00023
F22 -0.00047 0.00181 -0.00094
F23 -0.00042 -0.00033 -0.00217
F24 0.00734 -0.00554 -0.00335
F25 -0.00091 0.00489 0.00477
F26 -0.00194 -0.00692 0.00026
F27 -0.00543 0.00135 0.00738
F28 -0.00296 -0.00193 -0.00150
F29 -0.00013 0.00098 -0.00203
F30 0.00104 0.00350 -0.00147
F31 -0.00070 0.00002 0.00010
F32 0.00075 0.00018 -0.00129
F33 0.00129 0.00144 -0.00067
F34 -0.00387 0.00483 0.00128
F35 -0.00790 -0.01249 -0.00543
F36 0.00231 -0.00119 0.00509
F37 0.00132 -0.00070 0.00121
F38 -0.00075 0.00326 -0.00285
F39 -0.00052 -0.00003 -0.00824
F40 -0.00011 -0.00223 -0.00556
V1 0.00925 -0.03190 -0.00664
V2 0.00014 0.00498 -0.00394
Co1 -0.00019 0.00139 0.00276
Co2 0.00048 0.00686 -0.00450
Co3 0.00073 -0.00080 0.00235
Co4 -0.00010 0.00115 0.00115
Co5 -0.00020 -0.00045 -0.00850
Co6 0.00060 -0.00061 0.00353
Co7 0.00555 -0.02711 -0.03454
Co8 -0.00002 0.00204 0.00417
Co9 -0.00098 -0.00332 0.00450
Co10 0.00254 0.00730 0.00091

F16 moved by 0.00157 0.00264 0.01468
F1 0.00010 -0.00007 0.00280
F2 0.00000 0.00133 0.00147
F3 -0.00101 0.00104 0.00335
F4 0.00194 -0.00228 -0.00242
F5 0.00141 0.00346 -0.00101
F6 0.01650 0.00758 -0.02453
F7 0.02122 -0.02035 0.00765
F8 0.00208 0.00325 -0.00245
F9 -0.00032 -0.00102 0.00064
F10 -0.00057 -0.00149 -0.00211
F11 -0.00025 -0.00074 0.00277
F12 0.00024 -0.00180 0.00017
F13 0.00056 0.00003 0.00091
F14 -0.00202 0.00300 -0.00085
F15 -0.00148 -0.00320 -0.00130
F16 -0.04065 -0.07765 -0.23175
F17 0.00692 0.03307 0.00724
F18 -0.00266 0.00249 -0.00765
F19 -0.00023 -0.00176 0.00162
F20 0.00020 0.00015 -0.00201
F21 -0.00141 0.00100 0.00262
F22 0.00111 -0.00035 0.00134
F23 0.00086 -0.00037 0.00272
F24 -0.01142 0.01202 0.00063
F25 -0.02131 -0.01979 0.01371
F26 -0.00042 -0.00090 -0.00072
F27 -0.00417 0.00118 0.00564
F28 0.02616 0.01004 0.01969
F29 -0.00019 0.00294 0.00414
F30 0.00006 0.00009 0.00569
F31 0.00128 0.00119 0.00357
F32 0.00179 0.00003 0.00280
F33 -0.00060 -0.00082 0.00169
F34 0.01591 -0.01146 0.00615
F35 0.01430 0.02246 0.00767
F36 -0.00009 0.00050 0.00296
F37 0.00283 -0.00032 -0.00537
F38 -0.00003 0.00140 0.03090
F39 -0.00145 0.00235 0.01557
F40 -0.00042 0.00143 -0.00015
V1 -0.02313 -0.00218 0.03871
V2 0.00117 -0.00544 0.01101
Co1 0.00018 -0.00397 -0.00783
Co2 0.00060 -0.00099 0.00549
Co3 0.00092 0.00044 -0.00771
Co4 0.00008 0.00022 -0.00566
Co5 -0.00029 0.01335 0.02290
Co6 0.00049 0.00308 -0.00568
Co7 -0.00084 0.03847 0.09671
Co8 0.00016 0.00084 -0.00768
Co9 0.00007 0.00208 -0.01568
Co10 -0.00421 -0.01354 0.00165

F16 moved by -0.00157 -0.00264 -0.01468
F1 -0.00069 -0.00015 -0.00235
F2 0.00063 -0.00101 -0.00099
F3 0.00065 -0.00321 -0.00506
F4 0.00097 0.00095 0.00287
F5 -0.00240 -0.00233 0.00043
F6 -0.01397 -0.00753 0.02412
F7 -0.02210 0.01436 -0.00475
F8 0.00293 0.00676 0.00116
F9 0.00019 0.00158 -0.00332
F10 -0.00027 -0.00100 -0.00449
F11 0.00003 0.00119 -0.00226
F12 0.00117 0.00321 -0.00736
F13 -0.00024 -0.00111 -0.00116
F14 0.00114 -0.00391 -0.00036
F15 0.00015 0.00157 0.00289
F16 0.04398 0.07516 0.22768
F17 -0.00908 -0.02686 -0.00855
F18 0.00157 -0.00345 0.00912
F19 -0.00014 -0.00057 -0.00134
F20 0.00012 0.00022 -0.00450
F21 0.00055 -0.00136 -0.00170
F22 -0.00111 0.00245 -0.00272
F23 -0.00125 -0.00036 -0.00536
F24 0.01146 -0.01079 0.00006
F25 0.01938 0.01955 -0.01468
F26 -0.00189 -0.00713 0.00164
F27 -0.00614 0.00195 0.00825
F28 -0.01838 -0.00600 -0.01449
F29 -0.00013 0.00009 -0.00389
F30 0.00160 0.00518 -0.00540
F31 -0.00178 -0.00081 -0.00166
F32 0.00005 0.00045 -0.00399
F33 0.00198 0.00208 -0.00265
F34 -0.01659 0.01050 -0.00625
F35 -0.01326 -0.02247 -0.00590
F36 0.00295 -0.00135 0.00577
F37 -0.00027 0.00082 0.00636
F38 -0.00383 -0.00306 -0.02973
F39 0.00108 -0.00447 -0.01762
F40 0.00007 -0.00399 -0.00839
V1 0.01816 -0.00467 -0.04902
V2 -0.00094 0.00072 -0.01245
Co1 -0.00043 0.00390 0.00804
Co2 -0.00046 0.00282 -0.00831
Co3 0.00065 -0.00221 0.00920
Co4 -0.00021 0.00037 0.00607
Co5 -0.00140 -0.01138 -0.02145
Co6 0.00052 -0.00248 0.01077
Co7 0.00126 -0.03297 -0.08650
Co8 0.00009 0.00219 0.01112
Co9 -0.00123 -0.00440 0.01561
Co10 0.00486 0.01293 -0.00246

F17 moved by 0.01500 0.00000 0.00000
F1 -0.00033 -0.00010 0.00017
F2 0.00037 0.00010 0.00034
F3 -0.00019 -0.00109 -0.00065
F4 0.00063 0.00127 -0.00093
F5 -0.00081 0.00022 -0.00007
F6 0.02307 -0.01454 -0.02104
F7 0.01132 -0.00937 -0.00274
F8 0.00224 0.00314 -0.00054
F9 0.00010 0.00044 -0.00172
F10 -0.00059 -0.00147 -0.00342
F11 -0.00008 0.00020 0.00031
F12 0.00057 0.00022 -0.00319
F13 0.00011 -0.00059 -0.00003
F14 -0.00017 -0.00087 -0.00043
F15 0.00160 -0.00113 0.00410
F16 -0.00338 0.01207 0.00654
F17 -0.08446 0.10673 -0.02316
F18 -0.00009 -0.00126 0.00145
F19 -0.00032 -0.00117 0.00071
F20 0.00027 -0.00005 -0.00340
F21 -0.00044 -0.00016 0.00055
F22 0.00001 0.00106 -0.00074
F23 -0.00024 -0.00036 -0.00147
F24 -0.00013 0.00008 -0.00001
F25 -0.00110 0.00021 -0.00050
F26 0.00074 -0.00640 0.00014
F27 -0.00454 0.00102 0.00639
F28 0.01365 -0.01145 0.01565
F29 -0.00016 0.00141 0.00030
F30 0.00087 0.00277 0.00011
F31 -0.00022 0.00021 0.00105
F32 0.00096 0.00014 -0.00039
F33 0.00067 0.00063 -0.00052
F34 0.00044 -0.00076 -0.00101
F35 0.00038 -0.00055 0.00061
F36 0.00234 -0.00139 0.00469
F37 0.00169 -0.00088 0.00112
F38 -0.00995 0.01135 -0.00311
F39 -0.00027 -0.00132 -0.00055
F40 0.00001 -0.00116 -0.00465
V1 0.04769 -0.09258 0.02705
V2 -0.00194 0.00436 -0.00048
Co1 -0.00015 0.00002 -0.00035
Co2 0.00132 0.00241 -0.00443
Co3 0.00087 -0.00006 0.00042
Co4 -0.00006 0.00046 -0.00029
Co5 -0.00252 -0.00390 0.00578
Co6 0.00053 0.00026 0.00279
Co7 0.00007 0.00031 -0.00213
Co8 0.00005 0.00151 0.00234
Co9 -0.00056 -0.00117 -0.00018
Co10 0.00011 0.00119 -0.00045

F17 moved by -0.01500 0.00000 0.00000
F1 -0.00027 -0.00011 0.00027
F2 0.00026 0.00023 0.00014
F3 -0.00016 -0.00109 -0.00106
F4 0.00226 -0.00254 0.00147
F5 -0.00021 0.00089 -0.00051
F6 -0.02125 0.01494 0.02108
F7 -0.01185 0.00261 0.00529
F8 0.00280 0.00694 -0.00075
F9 -0.00022 0.00014 -0.00095
F10 -0.00025 -0.00102 -0.00319
F11 -0.00014 0.00025 0.00019
F12 0.00084 0.00119 -0.00400
F13 0.00020 -0.00048 -0.00022
F14 -0.00069 -0.00011 -0.00078
F15 -0.00288 -0.00061 -0.00233
F16 0.00167 -0.01160 -0.00610
F17 0.08184 -0.10125 0.02178
F18 -0.00098 0.00028 0.00008
F19 -0.00007 -0.00114 -0.00041
F20 0.00005 0.00042 -0.00311
F21 -0.00044 -0.00019 0.00036
F22 -0.00001 0.00102 -0.00066
F23 -0.00016 -0.00037 -0.00118
F24 0.00019 0.00106 0.00078
F25 0.00005 0.00072 -0.00020
F26 -0.00302 -0.00177 0.00078
F27 -0.00574 0.00209 0.00747
F28 -0.00568 0.01607 -0.01031
F29 -0.00017 0.00163 -0.00008
F30 0.00079 0.00249 0.00019
F31 -0.00025 0.00018 0.00088
F32 0.00087 0.00033 -0.00079
F33 0.00070 0.00061 -0.00046
F34 -0.00143 0.00000 0.00077
F35 0.00024 -0.00042 0.00050
F36 0.00052 0.00054 0.00403
F37 0.00085 0.00137 -0.00011
F38 0.00592 -0.01295 0.00562
F39 -0.00039 -0.00126 -0.00111
F40 -0.00036 -0.00140 -0.00391
V1 -0.04697 0.08880 -0.03147
V2 0.00212 -0.00903 -0.00097
Co1 -0.00011 -0.00010 0.00054
Co2 -0.00111 -0.00046 0.00150
Co3 0.00070 -0.00170 0.00108
Co4 -0.00007 0.00011 0.00069
Co5 0.00053 0.00581 -0.00490
Co6 0.00049 0.00031 0.00233
Co7 0.00060 -0.00014 0.00083
Co8 0.00020 0.00151 0.00113
Co9 -0.00059 -0.00107 0.00010
Co10 0.00075 -0.00171 -0.00031

F17 moved by 0.00000 0.01500 -0.00001
F1 -0.00029 -0.00006 0.00035
F2 0.00000 0.00060 -0.00009
F3 -0.00010 -0.00104 -0.00159
F4 0.00543 -0.00283 -0.00526
F5 0.00072 0.00250 -0.00118
F6 -0.01459 -0.00328 0.01571
F7 -0.01055 0.02777 0.01544
F8 0.00450 0.01257 -0.00136
F9 -0.00001 -0.00028 -0.00211
F10 0.00033 -0.00031 -0.00293
F11 -0.00012 0.00051 -0.00012
F12 0.00101 0.00291 -0.00540
F13 0.00040 -0.00015 -0.00048
F14 -0.00158 0.00141 -0.00110
F15 -0.00340 -0.00183 -0.00232
F16 0.00929 0.02253 0.02614
F17 0.10819 -0.36657 0.07968
F18 -0.00210 0.00251 -0.00197
F19 0.00002 -0.00097 -0.00189
F20 -0.00037 0.00122 -0.00269
F21 -0.00044 -0.00023 0.00028
F22 0.00025 0.00062 -0.00067
F23 -0.00008 -0.00049 -0.00095
F24 -0.00147 0.00332 0.00228
F25 -0.00194 -0.00205 0.00045
F26 0.00073 0.00423 0.00158
F27 -0.00701 0.00346 0.00851
F28 -0.00849 -0.00264 -0.00808
F29 -0.00019 0.00199 -0.00008
F30 0.00066 0.00196 0.00062
F31 -0.00020 0.00014 0.00083
F32 0.00072 0.00062 -0.00134
F33 0.00039 0.00018 -0.00043
F34 0.00061 -0.00235 0.00074
F35 0.00170 0.00198 0.00126
F36 -0.00148 0.00284 0.00354
F37 -0.00052 0.00411 -0.00179
F38 0.00763 0.01457 -0.01393
F39 -0.00040 -0.00116 0.00068
F40 -0.00054 -0.00158 -0.00284
V1 -0.09077 0.30218 -0.10081
V2 0.00416 -0.02674 -0.00101
Co1 -0.00013 -0.00056 0.00139
Co2 0.00064 -0.00366 0.00838
Co3 0.00057 -0.00429 0.00232
Co4 -0.00003 -0.00078 0.00202
Co5 -0.00225 0.01330 0.00018
Co6 0.00037 0.00099 0.00276
Co7 0.00019 -0.00108 -0.01099
Co8 0.00020 0.00123 -0.00078
Co9 -0.00048 -0.00007 -0.00062
Co10 0.00077 -0.00723 -0.00032

F17 moved by 0.00000 -0.01500 0.00001
F1 -0.00031 -0.00015 0.00009
F2 0.00063 -0.00026 0.00057
F3 -0.00025 -0.00114 -0.00014
F4 -0.00256 0.00162 0.00577
F5 -0.00172 -0.00136 0.00060
F6 0.01689 0.00284 -0.01615
F7 0.00976 -0.03313 -0.01222
F8 0.00056 -0.00241 0.00006
F9 -0.00010 0.00085 -0.00061
F10 -0.00116 -0.00216 -0.00369
F11 -0.00009 -0.00005 0.00060
F12 0.00041 -0.00147 -0.00184
F13 -0.00008 -0.00093 0.00023
F14 0.00070 -0.00235 -0.00011
F15 0.00209 0.00019 0.00395
F16 -0.01055 -0.02152 -0.02502
F17 -0.10017 0.34777 -0.07381
F18 0.00102 -0.00346 0.00352
F19 -0.00040 -0.00133 0.00215
F20 0.00068 -0.00083 -0.00383
F21 -0.00043 -0.00013 0.00064
F22 -0.00025 0.00145 -0.00075
F23 -0.00032 -0.00025 -0.00170
F24 0.00154 -0.00218 -0.00146
F25 0.00086 0.00293 -0.00117
F26 -0.00300 -0.01218 -0.00064
F27 -0.00330 -0.00031 0.00537
F28 0.01647 0.00643 0.01367
F29 -0.00015 0.00105 0.00031
F30 0.00100 0.00330 -0.00033
F31 -0.00028 0.00025 0.00110
F32 0.00111 -0.00014 0.00014
F33 0.00097 0.00105 -0.00055
F34 -0.00157 0.00155 -0.00099
F35 -0.00109 -0.00295 -0.00013
F36 0.00436 -0.00370 0.00515
F37 0.00310 -0.00368 0.00288
F38 -0.01114 -0.01591 0.01598
F39 -0.00026 -0.00142 -0.00235
F40 0.00018 -0.00096 -0.00570
V1 0.07967 -0.28221 0.08851
V2 -0.00400 0.02173 -0.00048
Co1 -0.00013 0.00048 -0.00117
Co2 -0.00046 0.00542 -0.01129
Co3 0.00100 0.00248 -0.00075
Co4 -0.00010 0.00132 -0.00157
Co5 0.00025 -0.01139 0.00090
Co6 0.00066 -0.00042 0.00241
Co7 0.00048 0.00138 0.00961
Co8 0.00006 0.00175 0.00424
Co9 -0.00068 -0.00215 0.00056
Co10 0.00010 0.00666 -0.00052

F17 moved by 0.00157 0.00264 0.01468
F1 -0.00023 0.00006 0.00097
F2 0.00038 0.00015 0.00059
F3 -0.00034 -0.00071 0.00001
F4 -0.00030 -0.00263 0.00411
F5 -0.00066 0.00015 -0.00025
F6 -0.01456 0.01080 0.00237
F7 0.00640 -0.01432 0.00316
F8 0.00259 0.00485 -0.00116
F9 -0.00025 0.00031 0.00054
F10 -0.00036 -0.00115 -0.00305
F11 -0.00011 0.00004 0.00092
F12 0.00063 0.00026 -0.00292
F13 0.00014 -0.00061 0.00023
F14 -0.00019 -0.00086 -0.00056
F15 0.00114 -0.00268 0.00428
F16 0.00367 0.02539 0.00951
F17 -0.01371 0.02734 -0.06136
F18 -0.00097 -0.00017 -0.00092
F19 -0.00028 -0.00136 0.00146
F20 0.00006 0.00040 -0.00292
F21 -0.00046 -0.00013 0.00088
F22 -0.00002 0.00110 -0.00021
F23 0.00008 -0.00023 -0.00021
F24 -0.00068 0.00151 0.00046
F25 -0.00045 0.00065 0.00022
F26 -0.00091 -0.00394 -0.00020
F27 -0.00466 0.00134 0.00636
F28 0.01567 -0.01352 0.00801
F29 -0.00021 0.00164 0.00099
F30 0.00066 0.00215 0.00133
F31 -0.00015 0.00022 0.00142
F32 0.00115 0.00015 0.00027
F33 0.00073 0.00065 0.00000
F34 -0.00075 -0.00014 0.00053
F35 0.00105 0.00082 0.00068
F36 0.00033 0.00051 0.00358
F37 0.00213 -0.00081 -0.00137
F38 -0.00363 -0.01427 0.00217
F39 -0.00042 -0.00118 0.00094
F40 -0.00026 -0.00063 -0.00332
V1 0.00610 -0.02017 0.03760
V2 0.00019 -0.00252 0.00376
Co1 -0.00008 -0.00030 -0.00174
Co2 -0.00016 0.00459 -0.00241
Co3 0.00077 -0.00085 -0.00105
Co4 -0.00001 0.00058 -0.00185
Co5 0.00022 0.00131 -0.00342
Co6 0.00057 0.00003 -0.00007
Co7 0.00037 -0.00287 -0.00521
Co8 0.00001 0.00082 -0.00081
Co9 -0.00052 -0.00084 -0.00260
Co10 0.00025 -0.00094 0.00026

F17 moved by -0.00157 -0.00264 -0.01468
F1 -0.00037 -0.00027 -0.00053
F2 0.00026 0.00018 -0.00010
F3 -0.00002 -0.00146 -0.00171
F4 0.00309 0.00131 -0.00346
F5 -0.00036 0.00096 -0.00033
F6 0.01666 -0.01081 -0.00301
F7 -0.00681 0.00757 -0.00082
F8 0.00244 0.00522 -0.00014
F9 0.00013 0.00027 -0.00321
F10 -0.00048 -0.00134 -0.00356
F11 -0.00011 0.00041 -0.00041
F12 0.00078 0.00114 -0.00427
F13 0.00018 -0.00046 -0.00047
F14 -0.00066 -0.00013 -0.00064
F15 -0.00233 0.00092 -0.00245
F16 -0.00509 -0.02421 -0.00891
F17 0.01116 -0.01885 0.05837
F18 -0.00010 -0.00082 0.00244
F19 -0.00010 -0.00095 -0.00115
F20 0.00026 -0.00004 -0.00359
F21 -0.00042 -0.00022 0.00004
F22 0.00002 0.00098 -0.00120
F23 -0.00048 -0.00051 -0.00244
F24 0.00074 -0.00037 0.00031
F25 -0.00061 0.00028 -0.00093
F26 -0.00141 -0.00412 0.00112
F27 -0.00563 0.00178 0.00750
F28 -0.00790 0.01813 -0.00234
F29 -0.00012 0.00140 -0.00077
F30 0.00101 0.00311 -0.00103
F31 -0.00032 0.00017 0.00052
F32 0.00069 0.00032 -0.00145
F33 0.00064 0.00060 -0.00097
F34 -0.00023 -0.00063 -0.00077
F35 -0.00042 -0.00177 0.00043
F36 0.00255 -0.00139 0.00513
F37 0.00042 0.00130 0.00238
F38 -0.00028 0.01280 0.00052
F39 -0.00024 -0.00140 -0.00259
F40 -0.00009 -0.00192 -0.00524
V1 -0.00609 0.01301 -0.04034
V2 -0.00003 -0.00216 -0.00522
Co1 -0.00018 0.00021 0.00192
Co2 0.00034 -0.00263 -0.00052
Co3 0.00080 -0.00090 0.00254
Co4 -0.00012 -0.00001 0.00224
Co5 -0.00215 0.00053 0.00433
Co6 0.00046 0.00054 0.00519
Co7 0.00030 0.00303 0.00385
Co8 0.00025 0.00220 0.00427
Co9 -0.00064 -0.00140 0.00251
Co10 0.00060 0.00044 -0.00102

F18 moved by 0.01500 0.00000 0.00000
F1 -0.00029 0.00014 0.00119
F2 0.00005 0.00068 0.00076
F3 -0.00045 -0.00009 0.00065
F4 0.00129 0.00149 0.00044
F5 0.00695 0.00525 0.00607
F6 0.00146 -0.00005 -0.00175
F7 0.00026 -0.00476 0.00047
F8 0.02063 0.01694 0.01567
F9 -0.00016 0.00035 -0.00050
F10 -0.00028 -0.00117 -0.00220
F11 0.00000 0.00019 0.00116
F12 0.00079 0.00094 -0.00232
F13 0.00037 -0.00010 0.00045
F14 -0.00130 -0.00048 -0.00524
F15 -0.00061 -0.00084 0.00018
F16 -0.00094 -0.00042 -0.00175
F17 -0.00055 0.00197 -0.00088
F18 -0.09349 0.00271 -0.03030
F19 -0.00004 -0.00069 0.00099
F20 0.00028 0.00024 -0.00227
F21 -0.00010 -0.00041 0.00104
F22 0.00017 0.00079 -0.00034
F23 0.00015 -0.00044 -0.00011
F24 0.00444 -0.00941 0.00282
F25 -0.00054 -0.00020 -0.00028
F26 -0.00361 -0.01511 0.00410
F27 -0.01093 0.00266 0.00922
F28 0.00358 0.00171 0.00224
F29 -0.00380 0.00100 0.00437
F30 0.00049 0.00167 0.00148
F31 -0.00046 -0.00009 0.00148
F32 0.00129 0.00037 0.00071
F33 0.00053 0.00021 -0.00008
F34 -0.00019 -0.00102 -0.00027
F35 0.00312 0.00368 -0.00401
F36 0.01307 -0.00403 0.00814
F37 0.03095 -0.00991 -0.00708
F38 -0.00132 -0.00070 0.00067
F39 -0.00020 -0.00179 0.00041
F40 -0.00043 -0.00147 -0.00291
V1 -0.00138 0.00074 0.00131
V2 0.02417 -0.00307 0.02530
Co1 -0.00003 -0.00136 -0.00362
Co2 -0.00597 -0.00276 0.00584
Co3 0.00051 -0.00225 -0.00294
Co4 -0.00008 -0.00054 -0.00255
Co5 0.00010 0.00113 0.00161
Co6 0.00055 0.00055 0.00035
Co7 -0.00401 0.00279 -0.00035
Co8 0.00014 0.00255 -0.00193
Co9 -0.00047 0.00024 -0.00244
Co10 0.01624 0.01214 -0.02299

F18 moved by -0.01500 0.00000 0.00000
F1 -0.00030 -0.00035 -0.00075
F2 0.00060 -0.00037 -0.00027
F3 0.00010 -0.00210 -0.00238
F4 0.00158 -0.00274 0.00009
F5 -0.00797 -0.00421 -0.00645
F6 0.00085 -0.00009 0.00128
F7 -0.00079 -0.00165 0.00225
F8 -0.01605 -0.00729 -0.01755
F9 0.00004 0.00022 -0.00217
F10 -0.00056 -0.00132 -0.00442
F11 -0.00022 0.00026 -0.00067
F12 0.00062 0.00047 -0.00491
F13 -0.00007 -0.00100 -0.00070
F14 0.00045 -0.00049 0.00414
F15 -0.00068 -0.00086 0.00150
F16 -0.00063 0.00097 0.00229
F17 -0.00143 0.00509 -0.00045
F18 0.09437 -0.00481 0.03543
F19 -0.00035 -0.00162 -0.00067
F20 0.00004 0.00013 -0.00425
F21 -0.00081 0.00007 -0.00014
F22 -0.00017 0.00129 -0.00107
F23 -0.00055 -0.00029 -0.00255
F24 -0.00433 0.01049 -0.00213
F25 -0.00051 0.00113 -0.00042
F26 0.00149 0.00707 -0.00308
F27 0.00072 0.00043 0.00474
F28 0.00457 0.00252 0.00351
F29 0.00339 0.00213 -0.00435
F30 0.00117 0.00361 -0.00120
F31 0.00000 0.00049 0.00044
F32 0.00054 0.00010 -0.00191
F33 0.00084 0.00104 -0.00090
F34 -0.00080 0.00026 0.00004
F35 -0.00246 -0.00464 0.00522
F36 -0.01040 0.00321 0.00056
F37 -0.02907 0.01087 0.00817
F38 -0.00262 -0.00093 0.00191
F39 -0.00046 -0.00078 -0.00206
F40 0.00008 -0.00108 -0.00566
V1 0.00057 -0.00564 -0.00585
V2 -0.02535 -0.00091 -0.02946
Co1 -0.00025 0.00132 0.00395
Co2 0.00610 0.00464 -0.00891
Co3 0.00105 0.00049 0.00450
Co4 -0.00005 0.00114 0.00297
Co5 -0.00205 0.00077 -0.00076
Co6 0.00048 0.00002 0.00478
Co7 0.00462 -0.00269 -0.00105
Co8 0.00012 0.00045 0.00542
Co9 -0.00068 -0.00251 0.00236
Co10 -0.01480 -0.01232 0.02162

F18 moved by 0.00000 0.01500 -0.00001
F1 -0.00033 -0.00025 -0.00056
F2 0.00100 -0.00073 0.00010
F3 0.00005 -0.00209 -0.00225
F4 0.00177 0.00294 0.00253
F5 -0.00364 -0.00424 0.00086
F6 0.00120 0.00088 0.00048
F7 -0.00129 -0.00019 0.00250
F8 0.01557 0.00051 0.01310
F9 -0.00008 0.00050 -0.00130
F10 -0.00074 -0.00152 -0.00426
F11 -0.00016 0.00022 -0.00037
F12 0.00076 0.00036 -0.00420
F13 -0.00033 -0.00134 -0.00033
F14 -0.00061 -0.00474 0.00349
F15 -0.00040 -0.00022 0.00172
F16 -0.00017 0.00180 0.00293
F17 -0.00176 0.00649 -0.00079
F18 0.00364 -0.08738 0.06299
F19 -0.00026 -0.00135 0.00059
F20 0.00022 -0.00005 -0.00411
F21 -0.00098 0.00010 -0.00031
F22 -0.00033 0.00157 -0.00101
F23 -0.00052 -0.00022 -0.00241
F24 -0.00889 0.01305 -0.00483
F25 0.00084 0.00313 -0.00049
F26 -0.01471 0.02099 -0.02151
F27 -0.00396 -0.00233 0.00282
F28 0.00476 0.00278 0.00357
F29 -0.00009 -0.00059 -0.00692
F30 0.00118 0.00370 -0.00129
F31 -0.00002 0.00049 0.00040
F32 0.00069 0.00003 -0.00146
F33 0.00104 0.00134 -0.00087
F34 -0.00196 0.00199 0.00006
F35 0.00797 0.00579 -0.00359
F36 -0.00586 0.00361 0.00047
F37 -0.00911 0.00235 0.00536
F38 -0.00225 -0.00060 0.00173
F39 -0.00028 -0.00070 -0.00313
F40 0.00010 -0.00121 -0.00593
V1 -0.00020 -0.00965 -0.00549
V2 0.00978 0.02799 -0.00484
Co1 -0.00043 0.00214 0.00396
Co2 0.00083 0.00230 -0.00982
Co3 0.00093 0.00082 0.00341
Co4 -0.00007 0.00144 0.00141
Co5 -0.00063 -0.00492 -0.00235
Co6 0.00054 -0.00060 0.00408
Co7 0.00259 -0.00757 0.00066
Co8 0.00002 0.00074 0.00536
Co9 -0.00067 -0.00299 0.00273
Co10 0.00523 0.02541 -0.03289

F18 moved by 0.00000 -0.01500 0.00001
F1 -0.00026 0.00003 0.00101
F2 -0.00035 0.00105 0.00040
F3 -0.00040 -0.00007 0.00054
F4 0.00116 -0.00413 -0.00197
F5 0.00257 0.00533 -0.00146
F6 0.00112 -0.00103 -0.00098
F7 0.00078 -0.00627 0.00018
F8 -0.01061 0.00969 -0.01444
F9 -0.00004 0.00007 -0.00135
F10 -0.00010 -0.00098 -0.00233
F11 -0.00006 0.00023 0.00088
F12 0.00065 0.00106 -0.00299
F13 0.00064 0.00026 0.00008
F14 -0.00033 0.00376 -0.00433
F15 -0.00092 -0.00151 -0.00005
F16 -0.00141 -0.00127 -0.00246
F17 -0.00021 0.00053 -0.00055
F18 -0.00388 0.08506 -0.06174
F19 -0.00013 -0.00097 -0.00027
F20 0.00010 0.00041 -0.00239
F21 0.00008 -0.00044 0.00122
F22 0.00033 0.00050 -0.00039
F23 0.00013 -0.00052 -0.00023
F24 0.00936 -0.01234 0.00542
F25 -0.00192 -0.00224 -0.00020
F26 0.01195 -0.02806 0.02158
F27 -0.00631 0.00539 0.01116
F28 0.00339 0.00145 0.00217
F29 -0.00038 0.00393 0.00706
F30 0.00048 0.00155 0.00160
F31 -0.00044 -0.00009 0.00154
F32 0.00115 0.00045 0.00028
F33 0.00032 -0.00009 -0.00010
F34 0.00100 -0.00279 -0.00029
F35 -0.00747 -0.00674 0.00482
F36 0.00881 -0.00438 0.00828
F37 0.01165 -0.00196 -0.00440
F38 -0.00168 -0.00103 0.00083
F39 -0.00038 -0.00188 0.00154
F40 -0.00045 -0.00135 -0.00262
V1 -0.00064 0.00479 0.00105
V2 -0.00986 -0.03277 0.00317
Co1 0.00015 -0.00222 -0.00367
Co2 -0.00061 -0.00034 0.00696
Co3 0.00063 -0.00260 -0.00193
Co4 -0.00005 -0.00085 -0.00103
Co5 -0.00130 0.00688 0.00323
Co6 0.00049 0.00118 0.00101
Co7 -0.00205 0.00782 -0.00207
Co8 0.00024 0.00229 -0.00193
Co9 -0.00048 0.00075 -0.00288
Co10 -0.00451 -0.02554 0.03308

F18 moved by 0.00157 0.00264 0.01468
F1 -0.00039 0.00084 0.00321
F2 -0.00112 0.00177 0.00226
F3 -0.00110 0.00205 0.00423
F4 0.00064 0.00290 -0.00091
F5 0.01367 0.00957 0.00557
F6 0.00269 0.00079 -0.00572
F7 -0.00106 -0.00059 0.00004
F8 0.02765 0.01987 0.00957
F9 -0.00015 0.00092 0.00050
F10 0.00016 -0.00103 0.00002
F11 0.00033 0.00030 0.00313
F12 0.00056 0.00102 0.00047
F13 0.00132 0.00096 0.00181
F14 -0.01966 0.01644 0.01585
F15 0.00019 0.00109 -0.00159
F16 -0.00244 -0.00209 -0.00722
F17 -0.00041 0.00119 -0.00197
F18 -0.04000 0.04716 -0.20458
F19 -0.00048 0.00003 0.00250
F20 0.00042 0.00035 -0.00032
F21 0.00118 -0.00128 0.00257
F22 0.00048 0.00036 0.00025
F23 0.00084 -0.00056 0.00232
F24 0.01079 -0.01710 0.00445
F25 -0.00163 -0.00204 -0.00051
F26 0.00313 -0.02660 0.00161
F27 -0.00197 -0.00175 0.03361
F28 0.00316 0.00164 0.00178
F29 -0.00173 -0.00183 0.01564
F30 -0.00021 -0.00028 0.00420
F31 -0.00125 -0.00097 0.00259
F32 0.00211 0.00067 0.00374
F33 0.00027 -0.00067 0.00061
F34 0.00093 -0.00251 -0.00081
F35 -0.00899 -0.01005 -0.00055
F36 0.02196 -0.00786 0.01819
F37 0.01191 -0.00597 -0.02115
F38 -0.00105 -0.00050 0.00017
F39 -0.00042 -0.00271 0.00236
F40 -0.00077 -0.00173 -0.00018
V1 0.00021 -0.00158 0.00795
V2 -0.01933 0.00899 0.03852
Co1 0.00045 -0.00356 -0.01370
Co2 0.00093 -0.01057 0.01611
Co3 0.00017 -0.00473 -0.01094
Co4 -0.00005 -0.00288 -0.00846
Co5 -0.00040 0.00094 0.00615
Co6 0.00061 0.00066 -0.00376
Co7 -0.00325 0.01064 0.00198
Co8 0.00006 0.00447 -0.00957
Co9 -0.00031 0.00332 -0.00647
Co10 0.00125 -0.02752 0.08450

F18 moved by -0.00157 -0.00264 -0.01468
F1 -0.00021 -0.00104 -0.00277
F2 0.00175 -0.00145 -0.00176
F3 0.00075 -0.00422 -0.00593
F4 0.00225 -0.00418 0.00138
F5 -0.01438 -0.00832 -0.00599
F6 -0.00037 -0.00094 0.00525
F7 0.00051 -0.00578 0.00270
F8 -0.02337 -0.01022 -0.01097
F9 0.00003 -0.00033 -0.00322
F10 -0.00100 -0.00146 -0.00664
F11 -0.00054 0.00016 -0.00263
F12 0.00085 0.00038 -0.00767
F13 -0.00101 -0.00204 -0.00204
F14 0.01813 -0.01668 -0.01706
F15 -0.00149 -0.00276 0.00322
F16 0.00086 0.00263 0.00773
F17 -0.00157 0.00585 0.00065
F18 0.04281 -0.04530 0.20242
F19 0.00010 -0.00232 -0.00224
F20 -0.00011 0.00002 -0.00620
F21 -0.00206 0.00092 -0.00165
F22 -0.00048 0.00171 -0.00167
F23 -0.00124 -0.00017 -0.00498
F24 -0.01064 0.01785 -0.00316
F25 0.00056 0.00294 -0.00019
F26 -0.00538 0.01881 -0.00036
F27 -0.00835 0.00503 -0.02099
F28 0.00500 0.00260 0.00399
F29 0.00160 0.00440 -0.01551
F30 0.00187 0.00555 -0.00391
F31 0.00076 0.00135 -0.00066
F32 -0.00028 -0.00019 -0.00492
F33 0.00110 0.00191 -0.00159
F34 -0.00191 0.00175 0.00057
F35 0.00965 0.00907 0.00152
F36 -0.01945 0.00710 -0.00993
F37 -0.00912 0.00629 0.02220
F38 -0.00291 -0.00113 0.00243
F39 -0.00025 0.00014 -0.00404
F40 0.00042 -0.00081 -0.00837
V1 -0.00101 -0.00336 -0.01252
V2 0.01644 -0.01230 -0.04402
Co1 -0.00069 0.00351 0.01381
Co2 -0.00064 0.01245 -0.01860
Co3 0.00140 0.00298 0.01246
Co4 -0.00009 0.00341 0.00886
Co5 -0.00157 0.00100 -0.00521
Co6 0.00041 -0.00009 0.00892
Co7 0.00384 -0.01050 -0.00333
Co8 0.00020 -0.00149 0.01305
Co9 -0.00085 -0.00556 0.00642
Co10 -0.00037 0.02282 -0.07681

F19 moved by 0.01500 0.00000 0.00000
F1 0.00293 -0.00472 -0.00560
F2 -0.00109 -0.00303 0.00280
F3 0.00031 -0.00123 -0.00146
F4 0.00360 -0.00129 0.00598
F5 -0.00006 0.00559 0.00335
F6 0.00134 -0.00012 -0.00028
F7 -0.00028 -0.00322 0.00130
F8 0.00257 0.00486 -0.00077
F9 0.01358 0.00060 -0.00061
F10 -0.00006 -0.00113 -0.00358
F11 0.00165 0.00032 0.00687
F12 0.00068 0.00073 -0.00391
F13 0.00990 0.00900 -0.00377
F14 0.00613 -0.00811 -0.00499
F15 0.00239 0.00222 -0.00520
F16 -0.00087 0.00031 0.00021
F17 -0.00111 0.00373 -0.00078
F18 -0.00039 -0.00055 0.00046
F19 -0.05052 -0.00795 0.02848
F20 -0.00019 0.00024 -0.00346
F21 -0.00077 0.00043 0.00049
F22 -0.00006 0.00266 0.00036
F23 0.00031 -0.00054 -0.00126
F24 0.00053 0.00012 0.00055
F25 -0.00060 -0.00027 0.00019
F26 -0.00101 -0.00408 0.00022
F27 -0.00485 0.00146 0.00652
F28 0.00393 0.00207 0.00267
F29 0.00005 0.00168 0.00177
F30 0.00075 0.00243 0.00022
F31 0.00019 0.00068 0.00102
F32 -0.00241 0.00015 -0.00078
F33 0.00084 0.00061 -0.00027
F34 -0.00042 -0.00019 0.00010
F35 -0.00002 -0.00092 0.00065
F36 0.00130 -0.00035 0.00382
F37 -0.00033 -0.00004 -0.00272
F38 -0.00185 -0.00077 0.00113
F39 -0.00045 -0.00125 -0.00015
F40 -0.00011 -0.00143 -0.00476
V1 -0.00027 -0.00266 -0.00154
V2 -0.00097 -0.00179 0.00144
Co1 -0.00295 -0.00338 0.00040
Co2 0.01408 -0.00306 -0.00545
Co3 0.00106 -0.00011 0.00024
Co4 0.01390 0.00825 -0.02006
Co5 -0.00481 0.00132 -0.00048
Co6 -0.00388 -0.00035 0.00032
Co7 0.00072 0.00008 -0.00145
Co8 0.00007 0.00242 0.00402
Co9 -0.00009 -0.00158 -0.00099
Co10 -0.00246 0.00216 -0.00126

F19 moved by -0.01500 0.00000 0.00000
F1 -0.00351 0.00455 0.00609
F2 0.00161 0.00339 -0.00224
F3 -0.00066 -0.00095 -0.00026
F4 -0.00071 0.00001 -0.00560
F5 -0.00087 -0.00445 -0.00398
F6 0.00097 -0.00002 -0.00021
F7 -0.00025 -0.00319 0.00141
F8 0.00248 0.00527 -0.00054
F9 -0.01370 0.00027 -0.00205
F10 -0.00078 -0.00137 -0.00303
F11 -0.00194 0.00006 -0.00627
F12 0.00073 0.00069 -0.00329
F13 -0.00965 -0.01025 0.00365
F14 -0.00688 0.00698 0.00364
F15 -0.00373 -0.00393 0.00683
F16 -0.00071 0.00023 0.00030
F17 -0.00086 0.00331 -0.00055
F18 -0.00069 -0.00041 0.00106
F19 0.04981 0.00497 -0.02775
F20 0.00050 0.00012 -0.00305
F21 -0.00011 -0.00078 0.00043
F22 0.00004 -0.00057 -0.00175
F23 -0.00070 -0.00019 -0.00138
F24 -0.00047 0.00103 0.00024
F25 -0.00045 0.00120 -0.00090
F26 -0.00130 -0.00395 0.00071
F27 -0.00546 0.00167 0.00735
F28 0.00422 0.00216 0.00309
F29 -0.00038 0.00137 -0.00152
F30 0.00091 0.00282 0.00008
F31 -0.00067 -0.00028 0.00091
F32 0.00426 0.00029 -0.00035
F33 0.00054 0.00064 -0.00070
F34 -0.00057 -0.00057 -0.00034
F35 0.00065 -0.00003 0.00046
F36 0.00155 -0.00049 0.00489
F37 0.00284 0.00051 0.00373
F38 -0.00210 -0.00086 0.00145
F39 -0.00021 -0.00132 -0.00150
F40 -0.00024 -0.00112 -0.00379
V1 -0.00056 -0.00223 -0.00297
V2 0.00118 -0.00303 -0.00289
Co1 0.00272 0.00328 -0.00020
Co2 -0.01408 0.00525 0.00319
Co3 0.00051 -0.00166 0.00129
Co4 -0.01347 -0.00718 0.01933
Co5 0.00287 0.00059 0.00143
Co6 0.00493 0.00091 0.00469
Co7 -0.00006 0.00008 0.00008
Co8 0.00019 0.00059 -0.00058
Co9 -0.00107 -0.00068 0.00089
Co10 0.00328 -0.00270 0.00048

F19 moved by 0.00000 0.01500 -0.00001
F1 -0.00225 0.00001 0.00439
F2 -0.00776 0.01320 -0.00776
F3 0.00014 -0.00178 -0.00211
F4 0.00146 -0.00335 -0.00233
F5 0.00728 0.01351 0.00710
F6 0.00154 0.00030 -0.00140
F7 -0.00039 -0.00270 0.00129
F8 0.00255 0.00508 -0.00062
F9 -0.00030 0.00226 -0.00077
F10 -0.00107 -0.00237 -0.00295
F11 -0.00050 -0.00369 0.00196
F12 0.00044 0.00052 -0.00402
F13 0.00817 0.00262 -0.00308
F14 -0.00440 0.00243 0.00269
F15 0.00034 -0.00354 -0.00243
F16 -0.00084 0.00051 -0.00040
F17 -0.00100 0.00369 -0.00090
F18 -0.00009 -0.00067 0.00192
F19 -0.00657 -0.10108 0.03398
F20 0.00071 -0.00091 -0.00294
F21 -0.00145 0.00185 0.00066
F22 0.00120 0.00806 0.00323
F23 0.00021 -0.00010 0.00015
F24 -0.00112 0.00284 0.00068
F25 -0.00068 0.00542 -0.00295
F26 -0.00135 -0.00472 0.00039
F27 -0.00523 0.00150 0.00710
F28 0.00397 0.00214 0.00263
F29 -0.00039 0.00261 0.00083
F30 0.00073 0.00307 0.00070
F31 0.00091 0.00257 0.00088
F32 -0.00158 -0.00180 -0.00525
F33 0.00144 0.00229 0.00011
F34 -0.00094 0.00063 -0.00064
F35 0.00157 0.00149 0.00048
F36 0.00155 -0.00055 0.00466
F37 0.00143 -0.00138 0.00245
F38 -0.00170 -0.00068 0.00098
F39 -0.00032 0.00002 -0.00088
F40 -0.00016 -0.00133 -0.00389
V1 -0.00063 -0.00348 -0.00064
V2 0.00033 -0.00150 -0.00198
Co1 0.00186 -0.00481 0.00222
Co2 -0.00714 0.03106 0.03346
Co3 0.00299 0.00288 0.00119
Co4 0.01056 0.04532 -0.06511
Co5 0.00016 -0.00032 0.00595
Co6 -0.00066 -0.00126 -0.00426
Co7 -0.00049 -0.00613 0.00119
Co8 -0.00032 0.00223 -0.00106
Co9 -0.00015 -0.00745 -0.00188
Co10 -0.00211 -0.00450 -0.00299

F19 moved by 0.00000 -0.01500 0.00001
F1 0.00170 -0.00029 -0.00399
F2 0.00859 -0.01323 0.00861
F3 -0.00050 -0.00038 0.00041
F4 0.00150 0.00202 0.00288
F5 -0.00861 -0.01291 -0.00791
F6 0.00078 -0.00045 0.00092
F7 -0.00014 -0.00371 0.00143
F8 0.00250 0.00506 -0.00068
F9 0.00019 -0.00173 -0.00189
F10 0.00023 -0.00011 -0.00366
F11 0.00020 0.00411 -0.00160
F12 0.00097 0.00090 -0.00318
F13 -0.00789 -0.00367 0.00293
F14 0.00359 -0.00342 -0.00396
F15 -0.00161 0.00189 0.00402
F16 -0.00075 0.00003 0.00089
F17 -0.00097 0.00334 -0.00042
F18 -0.00102 -0.00029 -0.00044
F19 0.00639 0.09852 -0.03496
F20 -0.00039 0.00128 -0.00357
F21 0.00056 -0.00219 0.00026
F22 -0.00112 -0.00579 -0.00450
F23 -0.00060 -0.00065 -0.00280
F24 0.00118 -0.00169 0.00011
F25 -0.00043 -0.00438 0.00218
F26 -0.00095 -0.00332 0.00054
F27 -0.00508 0.00163 0.00678
F28 0.00418 0.00209 0.00312
F29 0.00005 0.00043 -0.00058
F30 0.00092 0.00217 -0.00039
F31 -0.00138 -0.00218 0.00106
F32 0.00344 0.00212 0.00417
F33 -0.00008 -0.00106 -0.00107
F34 -0.00004 -0.00141 0.00040
F35 -0.00094 -0.00244 0.00063
F36 0.00129 -0.00028 0.00406
F37 0.00108 0.00194 -0.00131
F38 -0.00224 -0.00095 0.00160
F39 -0.00035 -0.00259 -0.00075
F40 -0.00020 -0.00122 -0.00466
V1 -0.00019 -0.00139 -0.00385
V2 -0.00005 -0.00334 0.00049
Co1 -0.00215 0.00467 -0.00201
Co2 0.00746 -0.02870 -0.03725
Co3 -0.00147 -0.00470 0.00032
Co4 -0.01102 -0.04416 0.06743
Co5 -0.00213 0.00229 -0.00505
Co6 0.00166 0.00193 0.00932
Co7 0.00112 0.00626 -0.00255
Co8 0.00058 0.00079 0.00453
Co9 -0.00098 0.00519 0.00176
Co10 0.00306 0.00395 0.00222

F19 moved by 0.00157 0.00264 0.01468
F1 -0.01358 0.01505 0.01096
F2 0.01255 -0.02085 0.00126
F3 -0.00027 -0.00171 0.00014
F4 0.01526 -0.00907 0.00875
F5 0.01486 0.02433 0.00237
F6 -0.00055 -0.00244 0.00326
F7 -0.00023 -0.00371 0.00227
F8 0.00237 0.00670 0.00089
F9 0.00208 -0.00015 -0.01645
F10 0.00025 0.00006 -0.00037
F11 0.01637 0.00706 0.01290
F12 0.00101 -0.00038 0.00126
F13 -0.01186 -0.01355 -0.00062
F14 -0.01163 0.01023 -0.00097
F15 -0.01650 -0.01342 0.01425
F16 -0.00022 0.00004 0.00162
F17 -0.00045 0.00161 0.00088
F18 0.00036 -0.00010 0.00315
F19 0.02125 0.01828 -0.23325
F20 -0.00048 0.00211 -0.00055
F21 -0.00046 -0.00200 -0.00128
F22 0.00023 0.00603 -0.00174
F23 -0.00088 0.00135 -0.00073
F24 -0.00087 0.00312 -0.00027
F25 -0.00189 -0.00357 -0.00168
F26 -0.00139 -0.00298 0.00269
F27 -0.00864 0.00276 0.01099
F28 0.00556 0.00256 0.00534
F29 0.00184 0.00005 -0.01286
F30 0.00082 0.00387 -0.00045
F31 -0.00182 -0.00236 -0.00005
F32 0.00622 -0.00511 0.01022
F33 0.00121 0.00189 -0.00274
F34 0.00081 -0.00338 -0.00206
F35 0.00153 0.00152 -0.00027
F36 0.00344 -0.00110 0.00840
F37 -0.00620 0.00555 0.01572
F38 -0.00381 -0.00154 0.00348
F39 0.00029 -0.00106 -0.00911
F40 -0.00075 0.00028 -0.00040
V1 0.00033 0.00083 -0.01267
V2 0.00628 -0.00669 -0.01953
Co1 -0.00444 0.01286 0.00612
Co2 -0.00354 0.01673 0.05774
Co3 -0.00496 -0.00208 -0.01366
Co4 -0.01816 -0.03536 0.10823
Co5 -0.00035 0.01504 0.01093
Co6 0.00091 -0.00866 0.01802
Co7 0.00054 0.00230 0.00570
Co8 0.00102 -0.00522 -0.00907
Co9 0.00070 -0.00265 0.00750
Co10 -0.00420 -0.01307 0.00574

F19 moved by -0.00157 -0.00264 -0.01468
F1 0.01321 -0.01570 -0.01023
F2 -0.01267 0.02250 -0.00121
F3 -0.00001 -0.00063 -0.00210
F4 -0.01272 0.00793 -0.00849
F5 -0.01640 -0.02391 -0.00260
F6 0.00289 0.00232 -0.00375
F7 -0.00030 -0.00270 0.00045
F8 0.00267 0.00341 -0.00219
F9 -0.00219 0.00062 0.01390
F10 -0.00103 -0.00246 -0.00627
F11 -0.01651 -0.00664 -0.01195
F12 0.00045 0.00179 -0.00843
F13 0.01231 0.01297 0.00001
F14 0.01086 -0.01125 -0.00008
F15 0.01584 0.01219 -0.01317
F16 -0.00135 0.00052 -0.00108
F17 -0.00152 0.00544 -0.00222
F18 -0.00145 -0.00087 -0.00161
F19 -0.02108 -0.01241 0.23208
F20 0.00077 -0.00163 -0.00599
F21 -0.00042 0.00166 0.00218
F22 -0.00021 -0.00393 0.00033
F23 0.00048 -0.00211 -0.00199
F24 0.00094 -0.00201 0.00109
F25 0.00086 0.00451 0.00105
F26 -0.00091 -0.00506 -0.00178
F27 -0.00164 0.00036 0.00285
F28 0.00259 0.00166 0.00040
F29 -0.00225 0.00308 0.01335
F30 0.00085 0.00139 0.00070
F31 0.00137 0.00283 0.00195
F32 -0.00405 0.00572 -0.00996
F33 0.00014 -0.00069 0.00177
F34 -0.00182 0.00267 0.00189
F35 -0.00092 -0.00250 0.00141
F36 -0.00061 0.00027 0.00029
F37 0.00897 -0.00497 -0.01483
F38 -0.00013 -0.00009 -0.00091
F39 -0.00096 -0.00148 0.00757
F40 0.00040 -0.00283 -0.00820
V1 -0.00117 -0.00573 0.00819
V2 -0.00612 0.00190 0.01814
Co1 0.00459 -0.01331 -0.00552
Co2 0.00488 -0.01795 -0.06945
Co3 0.00599 0.00014 0.01519
Co4 0.01641 0.02981 -0.09873
Co5 -0.00173 -0.01332 -0.01044
Co6 -0.00006 0.00939 -0.01286
Co7 0.00014 -0.00216 -0.00725
Co8 -0.00075 0.00817 0.01282
Co9 -0.00190 0.00042 -0.00757
Co10 0.00524 0.01266 -0.00673

F20 moved by 0.01500 0.00000 0.00000
F1 0.00318 0.00438 0.01229
F2 -0.00044 0.00006 -0.00048
F3 0.00153 -0.00762 -0.00717
F4 0.00126 -0.00040 0.00028
F5 -0.00051 0.00056 -0.00038
F6 0.00110 -0.00019 -0.00017
F7 0.00000 -0.00431 0.00149
F8 0.00299 0.00591 -0.00046
F9 0.00031 0.00093 -0.00066
F10 0.03643 0.01288 -0.00443
F11 0.00286 0.00131 -0.01375
F12 0.00078 -0.00946 0.00225
F13 0.00052 -0.00005 -0.00076
F14 -0.00042 -0.00048 -0.00071
F15 -0.00046 -0.00061 0.00081
F16 -0.00081 0.00014 0.00033
F17 -0.00088 0.00299 -0.00068
F18 -0.00042 -0.00042 0.00100
F19 -0.00053 -0.00061 -0.00055
F20 -0.16986 0.09701 -0.01191
F21 0.00162 -0.00271 0.00089
F22 -0.00033 0.00164 0.00003
F23 0.01076 0.00159 0.00249
F24 0.00023 0.00032 0.00044
F25 -0.00053 0.00047 -0.00017
F26 -0.00057 -0.00263 0.00028
F27 -0.00369 0.00231 0.00461
F28 0.00321 0.00138 0.00196
F29 -0.00023 0.00122 -0.00054
F30 -0.00373 -0.00736 0.00758
F31 -0.00210 -0.00227 0.00074
F32 -0.00527 0.00407 -0.00229
F33 0.00140 0.00057 0.00016
F34 -0.00050 -0.00037 0.00004
F35 0.00009 -0.00076 0.00065
F36 0.00402 -0.00030 0.00730
F37 0.00125 0.00045 0.00067
F38 -0.00246 -0.00139 0.00184
F39 -0.00033 -0.00172 0.00040
F40 0.01133 -0.01247 -0.01307
V1 0.00071 0.00093 -0.00203
V2 -0.00404 -0.00555 -0.00113
Co1 -0.00113 0.00464 0.00420
Co2 0.00009 0.00053 -0.00107
Co3 0.02476 -0.03312 0.00180
Co4 0.00480 -0.00394 0.00271
Co5 -0.00096 0.00062 -0.00007
Co6 -0.00434 -0.00477 0.00008
Co7 0.00038 0.00044 -0.00150
Co8 0.08810 -0.04781 0.01246
Co9 0.00038 0.00384 -0.00554
Co10 0.00041 0.00014 -0.00022

F20 moved by -0.01500 0.00000 0.00000
F1 -0.00372 -0.00472 -0.01208
F2 0.00106 0.00028 0.00097
F3 -0.00196 0.00542 0.00547
F4 0.00164 -0.00088 0.00024
F5 -0.00050 0.00056 -0.00019
F6 0.00122 0.00004 -0.00030
F7 -0.00053 -0.00210 0.00124
F8 0.00206 0.00422 -0.00085
F9 -0.00043 -0.00036 -0.00203
F10 -0.03725 -0.01580 -0.00201
F11 -0.00318 -0.00085 0.01421
F12 0.00050 0.01078 -0.00940
F13 -0.00020 -0.00102 0.00052
F14 -0.00044 -0.00049 -0.00050
F15 -0.00085 -0.00111 0.00087
F16 -0.00077 0.00040 0.00019
F17 -0.00109 0.00404 -0.00065
F18 -0.00066 -0.00054 0.00051
F19 0.00015 -0.00171 0.00086
F20 0.17815 -0.09978 0.00752
F21 -0.00250 0.00237 0.00003
F22 0.00032 0.00043 -0.00143
F23 -0.01119 -0.00214 -0.00531
F24 -0.00018 0.00083 0.00036
F25 -0.00054 0.00045 -0.00053
F26 -0.00174 -0.00542 0.00065
F27 -0.00657 0.00081 0.00924
F28 0.00496 0.00286 0.00381
F29 -0.00011 0.00182 0.00076
F30 0.00562 0.01272 -0.00723
F31 0.00163 0.00267 0.00119
F32 0.00710 -0.00344 0.00129
F33 -0.00003 0.00068 -0.00114
F34 -0.00048 -0.00041 -0.00028
F35 0.00054 -0.00019 0.00046
F36 -0.00118 -0.00054 0.00145
F37 0.00130 0.00004 0.00033
F38 -0.00149 -0.00024 0.00074
F39 -0.00033 -0.00085 -0.00206
F40 -0.01210 0.01043 0.00486
V1 -0.00155 -0.00582 -0.00252
V2 0.00421 0.00077 -0.00027
Co1 0.00087 -0.00475 -0.00401
Co2 0.00010 0.00140 -0.00184
Co3 -0.02168 0.02877 -0.00071
Co4 -0.00497 0.00453 -0.00246
Co5 -0.00099 0.00131 0.00096
Co6 0.00545 0.00540 0.00510
Co7 0.00028 -0.00027 0.00012
Co8 -0.09689 0.05617 -0.01100
Co9 -0.00154 -0.00609 0.00546
Co10 0.00045 -0.00069 -0.00055

F20 moved by 0.00000 0.01500 -0.00001
F1 0.00062 -0.00657 -0.00501
F2 0.00029 0.00105 0.00161
F3 -0.00627 0.00719 0.00791
F4 0.00181 -0.00105 0.00028
F5 -0.00046 0.00061 0.00000
F6 0.00121 0.00008 -0.00030
F7 -0.00065 -0.00170 0.00121
F8 0.00200 0.00370 -0.00084
F9 -0.00016 -0.00085 -0.00278
F10 -0.01478 -0.01740 -0.00262
F11 -0.00421 -0.00525 0.01103
F12 -0.00522 0.01412 -0.01387
F13 0.00049 -0.00065 0.00122
F14 -0.00049 -0.00044 -0.00031
F15 -0.00103 -0.00130 0.00097
F16 -0.00076 0.00046 0.00019
F17 -0.00122 0.00454 -0.00060
F18 -0.00049 -0.00071 0.00095
F19 -0.00013 -0.00224 0.00225
F20 0.09706 -0.16096 -0.01285
F21 -0.00355 0.00422 -0.00007
F22 0.00032 0.00033 -0.00207
F23 -0.00153 -0.00111 -0.01155
F24 -0.00030 0.00099 0.00039
F25 -0.00053 0.00042 -0.00061
F26 -0.00168 -0.00555 0.00069
F27 -0.00415 0.00061 0.00572
F28 0.00498 0.00299 0.00392
F29 -0.00011 0.00212 0.00127
F30 0.00013 0.01740 -0.01337
F31 0.00256 0.00412 0.00125
F32 0.00816 0.01103 0.01618
F33 0.00019 0.00086 -0.00180
F34 -0.00048 -0.00041 -0.00037
F35 0.00066 -0.00003 0.00048
F36 0.00182 -0.00160 0.00501
F37 0.00124 0.00006 0.00062
F38 -0.00134 -0.00002 0.00060
F39 -0.00035 -0.00056 -0.00265
F40 -0.01248 0.00282 0.00387
V1 -0.00149 -0.00743 -0.00260
V2 0.00028 0.00329 -0.00102
Co1 0.00111 -0.00801 -0.00570
Co2 0.00019 0.00147 -0.00291
Co3 -0.02945 0.08700 0.00937
Co4 -0.00234 0.00732 -0.00930
Co5 -0.00101 0.00155 0.00124
Co6 0.00184 0.00844 0.00986
Co7 0.00028 -0.00049 0.00043
Co8 -0.02925 0.04587 -0.00260
Co9 -0.00183 -0.00939 0.00848
Co10 0.00047 -0.00096 -0.00119

F20 moved by 0.00000 -0.01500 0.00001
F1 -0.00111 0.00636 0.00558
F2 0.00033 -0.00071 -0.00114
F3 0.00599 -0.00946 -0.00971
F4 0.00109 -0.00022 0.00023
F5 -0.00055 0.00051 -0.00059
F6 0.00110 -0.00023 -0.00016
F7 0.00012 -0.00472 0.00152
F8 0.00306 0.00645 -0.00047
F9 0.00004 0.00142 0.00011
F10 0.01408 0.01520 -0.00390
F11 0.00398 0.00584 -0.01052
F12 0.00681 -0.01318 0.00701
F13 -0.00016 -0.00041 -0.00148
F14 -0.00037 -0.00053 -0.00090
F15 -0.00028 -0.00042 0.00070
F16 -0.00081 0.00008 0.00034
F17 -0.00075 0.00249 -0.00073
F18 -0.00060 -0.00025 0.00054
F19 -0.00025 -0.00005 -0.00196
F20 -0.09969 0.16853 0.00829
F21 0.00268 -0.00459 0.00099
F22 -0.00030 0.00171 0.00067
F23 0.00114 0.00034 0.00889
F24 0.00036 0.00016 0.00040
F25 -0.00054 0.00050 -0.00009
F26 -0.00062 -0.00250 0.00023
F27 -0.00610 0.00252 0.00809
F28 0.00318 0.00123 0.00183
F29 -0.00022 0.00092 -0.00108
F30 0.00140 -0.01187 0.01346
F31 -0.00305 -0.00375 0.00068
F32 -0.00660 -0.01090 -0.01772
F33 0.00116 0.00036 0.00083
F34 -0.00049 -0.00037 0.00013
F35 -0.00003 -0.00092 0.00064
F36 0.00100 0.00077 0.00365
F37 0.00132 0.00043 0.00036
F38 -0.00261 -0.00161 0.00200
F39 -0.00031 -0.00202 0.00097
F40 0.01192 -0.00533 -0.01221
V1 0.00067 0.00258 -0.00196
V2 -0.00012 -0.00814 -0.00030
Co1 -0.00137 0.00795 0.00598
Co2 -0.00001 0.00044 0.00002
Co3 0.03625 -0.09628 -0.00934
Co4 0.00219 -0.00690 0.00969
Co5 -0.00093 0.00038 -0.00036
Co6 -0.00083 -0.00783 -0.00482
Co7 0.00038 0.00066 -0.00180
Co8 0.02737 -0.04228 0.00555
Co9 0.00067 0.00721 -0.00853
Co10 0.00039 0.00040 0.00045

F20 moved by 0.00157 0.00264 0.01468
F1 0.00698 -0.00067 0.00858
F2 -0.00037 0.00117 0.00076
F3 -0.00093 -0.00096 -0.00143
F4 0.00133 -0.00036 0.00090
F5 -0.00047 0.00065 0.00043
F6 0.00075 -0.00032 0.00095
F7 -0.00021 -0.00339 0.00155
F8 0.00201 0.00372 -0.00006
F9 -0.00025 -0.00009 0.00104
F10 0.00041 -0.00291 -0.01000
F11 -0.00659 0.00378 0.01354
F12 -0.00078 -0.00327 -0.00618
F13 0.00079 0.00047 0.00045
F14 -0.00055 -0.00025 0.00013
F15 -0.00060 -0.00070 0.00148
F16 -0.00051 0.00054 0.00143
F17 -0.00116 0.00421 -0.00041
F18 0.00046 -0.00136 0.00383
F19 -0.00042 -0.00098 0.00314
F20 -0.01063 -0.02865 -0.05432
F21 -0.00034 0.00003 0.00058
F22 0.00040 0.00009 -0.00043
F23 -0.00208 -0.00204 -0.00396
F24 0.00013 0.00041 0.00089
F25 -0.00062 0.00025 0.00017
F26 -0.00085 -0.00304 0.00125
F27 -0.00828 0.00115 0.01127
F28 0.00424 0.00230 0.00313
F29 -0.00034 0.00170 0.00174
F30 0.00107 -0.00084 -0.00070
F31 -0.00013 0.00036 0.00099
F32 0.00292 0.00964 0.00372
F33 0.00036 -0.00007 -0.00019
F34 -0.00043 -0.00047 0.00037
F35 0.00015 -0.00078 0.00111
F36 0.00504 -0.00126 0.00902
F37 0.00009 0.00111 0.00352
F38 -0.00201 -0.00074 0.00136
F39 -0.00048 -0.00142 0.00046
F40 -0.00274 0.00107 -0.00603
V1 -0.00039 -0.00341 -0.00393
V2 0.00029 -0.00140 -0.00991
Co1 -0.00012 -0.00194 -0.00060
Co2 0.00044 -0.00028 -0.00572
Co3 -0.00695 0.03282 0.02032
Co4 -0.00114 -0.00297 -0.00599
Co5 -0.00078 0.00116 -0.00262
Co6 0.00015 0.00517 0.00030
Co7 0.00048 0.00043 -0.00312
Co8 0.02258 -0.00807 0.02181
Co9 -0.00052 0.00013 -0.00060
Co10 0.00056 0.00029 -0.00397

F20 moved by -0.00157 -0.00264 -0.01468
F1 -0.00784 0.00049 -0.00841
F2 0.00101 -0.00085 -0.00026
F3 0.00051 -0.00116 -0.00022
F4 0.00156 -0.00091 -0.00039
F5 -0.00054 0.00047 -0.00100
F6 0.00157 0.00017 -0.00143
F7 -0.00031 -0.00302 0.00117
F8 0.00303 0.00638 -0.00124
F9 0.00014 0.00067 -0.00372
F10 -0.00126 0.00045 0.00339
F11 0.00666 -0.00348 -0.01351
F12 0.00220 0.00466 -0.00102
F13 -0.00048 -0.00156 -0.00069
F14 -0.00032 -0.00073 -0.00133
F15 -0.00071 -0.00101 0.00020
F16 -0.00107 0.00000 -0.00091
F17 -0.00081 0.00284 -0.00092
F18 -0.00153 0.00039 -0.00228
F19 0.00003 -0.00133 -0.00283
F20 0.01026 0.02939 0.04730
F21 -0.00055 -0.00038 0.00035
F22 -0.00041 0.00200 -0.00096
F23 0.00172 0.00131 0.00142
F24 -0.00007 0.00074 -0.00009
F25 -0.00044 0.00067 -0.00086
F26 -0.00145 -0.00497 -0.00032
F27 -0.00209 0.00194 0.00270
F28 0.00391 0.00193 0.00262
F29 0.00001 0.00134 -0.00149
F30 0.00055 0.00609 0.00105
F31 -0.00035 0.00003 0.00095
F32 -0.00114 -0.00946 -0.00492
F33 0.00101 0.00131 -0.00078
F34 -0.00055 -0.00030 -0.00061
F35 0.00047 -0.00018 0.00001
F36 -0.00209 0.00042 -0.00017
F37 0.00245 -0.00061 -0.00249
F38 -0.00193 -0.00089 0.00122
F39 -0.00019 -0.00116 -0.00209
F40 0.00238 -0.00360 -0.00252
V1 -0.00043 -0.00148 -0.00058
V2 -0.00011 -0.00340 0.00839
Co1 -0.00013 0.00184 0.00073
Co2 -0.00025 0.00219 0.00279
Co3 0.00852 -0.03430 -0.01831
Co4 0.00102 0.00357 0.00637
Co5 -0.00116 0.00075 0.00349
Co6 0.00089 -0.00469 0.00475
Co7 0.00019 -0.00026 0.00172
Co8 -0.02161 0.01085 -0.01787
Co9 -0.00063 -0.00235 0.00046
Co10 0.00031 -0.00082 0.00316

F21 moved by 0.01500 0.00000 0.00000
F1 0.00062 -0.00305 -0.00027
F2 0.00647 -0.00056 -0.00389
F3 0.01543 -0.02155 -0.01548
F4 0.00208 -0.00158 0.00011
F5 -0.00158 -0.00030 0.00012
F6 0.00124 -0.00002 -0.00057
F7 -0.00041 -0.00273 0.00137
F8 0.00253 0.00500 -0.00061
F9 0.00037 -0.00082 -0.00332
F10 -0.00245 -0.00430 -0.00338
F11 -0.00096 -0.00278 0.00162
F12 0.00128 0.00040 -0.00489
F13 -0.00485 -0.00809 0.00046
F14 0.00073 -0.00196 -0.00001
F15 -0.00125 -0.00181 0.00084
F16 -0.00101 0.00008 -0.00069
F17 -0.00098 0.00351 -0.00068
F18 -0.00020 -0.00098 0.00241
F19 -0.00052 -0.00219 0.00046
F20 0.00216 -0.00285 -0.00283
F21 -0.16074 0.09609 -0.00619
F22 0.00371 -0.00625 -0.00440
F23 0.00012 -0.00133 -0.00056
F24 -0.00222 0.00267 0.00110
F25 -0.00108 -0.00010 -0.00117
F26 -0.00123 -0.00444 0.00057
F27 -0.00514 0.00144 0.00708
F28 0.00426 0.00228 0.00314
F29 -0.00036 0.00751 0.02710
F30 -0.00075 -0.00883 0.00996
F31 0.04041 0.01170 0.00091
F32 0.00156 0.00138 0.00000
F33 -0.00455 0.00078 -0.00116
F34 0.00000 -0.00051 -0.00075
F35 0.00256 0.00168 0.00057
F36 0.00167 -0.00065 0.00466
F37 0.00126 0.00015 0.00081
F38 -0.00178 -0.00066 0.00108
F39 0.00398 -0.00425 -0.01783
F40 -0.00054 -0.00174 -0.00313
V1 -0.00055 -0.00334 -0.00203
V2 -0.00046 -0.00136 -0.00196
Co1 0.07104 -0.04229 0.01998
Co2 -0.00034 0.00332 -0.00225
Co3 -0.00340 0.00801 0.00359
Co4 0.00402 0.00257 0.00102
Co5 -0.00084 0.00232 0.00242
Co6 -0.00188 0.00690 0.00188
Co7 0.00007 -0.00087 0.00586
Co8 0.00255 0.00915 -0.00214
Co9 0.02843 -0.03612 -0.00884
Co10 0.00148 0.00134 -0.01007

F21 moved by -0.01500 0.00000 0.00000
F1 -0.00120 0.00283 0.00062
F2 -0.00427 0.00005 0.00506
F3 -0.01731 0.02125 0.01607
F4 0.00080 0.00034 0.00043
F5 0.00072 0.00156 -0.00066
F6 0.00107 -0.00014 0.00012
F7 -0.00011 -0.00372 0.00135
F8 0.00252 0.00513 -0.00070
F9 -0.00050 0.00139 0.00078
F10 0.00175 0.00201 -0.00324
F11 0.00069 0.00329 -0.00134
F12 0.00004 0.00104 -0.00220
F13 0.00528 0.00678 -0.00061
F14 -0.00176 0.00121 -0.00117
F15 -0.00006 0.00012 0.00087
F16 -0.00057 0.00044 0.00121
F17 -0.00099 0.00352 -0.00064
F18 -0.00091 0.00008 -0.00103
F19 0.00013 -0.00019 0.00010
F20 -0.00197 0.00339 -0.00373
F21 0.16352 -0.09697 0.00985
F22 -0.00391 0.00845 0.00289
F23 -0.00054 0.00065 -0.00219
F24 0.00243 -0.00166 -0.00039
F25 -0.00001 0.00096 0.00052
F26 -0.00107 -0.00356 0.00036
F27 -0.00516 0.00169 0.00679
F28 0.00387 0.00193 0.00258
F29 0.00076 -0.00548 -0.02947
F30 0.00223 0.01441 -0.00958
F31 -0.04120 -0.01153 0.00150
F32 0.00012 -0.00098 -0.00154
F33 0.00609 0.00077 0.00029
F34 -0.00096 -0.00033 0.00053
F35 -0.00206 -0.00274 0.00053
F36 0.00116 -0.00017 0.00404
F37 0.00127 0.00036 0.00023
F38 -0.00218 -0.00098 0.00151
F39 -0.00473 0.00152 0.01642
F40 0.00018 -0.00077 -0.00547
V1 -0.00023 -0.00145 -0.00247
V2 0.00072 -0.00356 0.00057
Co1 -0.07765 0.04675 -0.02252
Co2 0.00058 -0.00159 -0.00090
Co3 0.00558 -0.01059 -0.00216
Co4 -0.00454 -0.00110 -0.00020
Co5 -0.00112 -0.00034 -0.00171
Co6 0.00287 -0.00653 0.00330
Co7 0.00062 0.00125 -0.00749
Co8 -0.00229 -0.00642 0.00585
Co9 -0.02705 0.02994 0.00691
Co10 -0.00066 -0.00233 0.01014

F21 moved by 0.00000 0.01500 -0.00001
F1 -0.00246 0.00543 0.00099
F2 -0.00013 0.00206 0.00016
F3 -0.01461 0.01319 0.01258
F4 0.00053 0.00064 0.00039
F5 0.00009 0.00109 -0.00121
F6 0.00099 -0.00013 0.00031
F7 -0.00010 -0.00375 0.00144
F8 0.00255 0.00517 -0.00064
F9 -0.00053 0.00265 0.00188
F10 0.00214 0.00285 -0.00317
F11 0.00223 0.00554 -0.00121
F12 0.00047 0.00123 -0.00202
F13 0.00002 0.01449 -0.00599
F14 -0.00097 0.00015 -0.00151
F15 0.00025 0.00040 0.00074
F16 -0.00052 0.00050 0.00140
F17 -0.00097 0.00347 -0.00061
F18 -0.00078 -0.00021 -0.00039
F19 0.00042 0.00085 -0.00212
F20 -0.00238 0.00458 -0.00356
F21 0.09436 -0.15208 -0.02304
F22 -0.00748 0.00754 0.00183
F23 -0.00054 0.00166 -0.00259
F24 0.00192 -0.00142 0.00002
F25 -0.00017 0.00098 0.00073
F26 -0.00102 -0.00354 0.00037
F27 -0.00523 0.00176 0.00692
F28 0.00394 0.00191 0.00272
F29 0.00108 -0.00450 -0.01427
F30 0.00011 0.02043 -0.01544
F31 -0.01244 -0.01196 0.00231
F32 0.00328 0.00553 0.00078
F33 0.00895 0.01694 0.00716
F34 -0.00084 -0.00010 0.00080
F35 -0.00164 -0.00255 0.00075
F36 0.00121 -0.00015 0.00406
F37 0.00140 0.00029 0.00001
F38 -0.00226 -0.00104 0.00164
F39 -0.00503 -0.00054 0.01371
F40 0.00022 -0.00051 -0.00582
V1 -0.00028 -0.00127 -0.00310
V2 0.00040 -0.00366 0.00020
Co1 -0.02385 0.04061 -0.01076
Co2 0.00007 -0.00159 0.00102
Co3 0.00205 -0.01203 -0.00406
Co4 -0.00529 -0.01393 0.00181
Co5 -0.00100 -0.00122 -0.00249
Co6 0.00033 -0.01359 0.00405
Co7 0.00057 0.00125 -0.00685
Co8 -0.00246 -0.01043 0.00706
Co9 -0.03677 0.07643 0.02651
Co10 0.00013 0.00057 0.00654

F21 moved by 0.00000 -0.01500 0.00001
F1 0.00187 -0.00570 -0.00060
F2 0.00121 -0.00201 0.00057
F3 0.01380 -0.01483 -0.01381
F4 0.00236 -0.00191 0.00013
F5 -0.00107 0.00003 0.00065
F6 0.00132 -0.00001 -0.00077
F7 -0.00043 -0.00267 0.00128
F8 0.00249 0.00494 -0.00066
F9 0.00040 -0.00208 -0.00463
F10 -0.00299 -0.00536 -0.00343
F11 -0.00247 -0.00508 0.00165
F12 0.00092 0.00017 -0.00515
F13 0.00019 -0.01515 0.00567
F14 0.00008 -0.00109 0.00031
F15 -0.00156 -0.00211 0.00094
F16 -0.00106 0.00004 -0.00086
F17 -0.00100 0.00358 -0.00072
F18 -0.00030 -0.00075 0.00191
F19 -0.00079 -0.00318 0.00246
F20 0.00271 -0.00424 -0.00295
F21 -0.09866 0.15668 0.02754
F22 0.00724 -0.00493 -0.00367
F23 0.00010 -0.00243 -0.00013
F24 -0.00183 0.00254 0.00076
F25 -0.00089 -0.00006 -0.00140
F26 -0.00128 -0.00449 0.00056
F27 -0.00507 0.00137 0.00696
F28 0.00421 0.00232 0.00304
F29 -0.00115 0.00706 0.01415
F30 0.00148 -0.01519 0.01701
F31 0.01254 0.01245 0.00001
F32 -0.00142 -0.00500 -0.00198
F33 -0.00791 -0.01608 -0.00882
F34 -0.00016 -0.00068 -0.00104
F35 0.00224 0.00158 0.00038
F36 0.00165 -0.00069 0.00467
F37 0.00114 0.00021 0.00102
F38 -0.00168 -0.00059 0.00094
F39 0.00450 -0.00281 -0.01541
F40 -0.00059 -0.00204 -0.00267
V1 -0.00054 -0.00362 -0.00145
V2 -0.00020 -0.00115 -0.00170
Co1 0.02156 -0.03998 0.01037
Co2 0.00013 0.00349 -0.00399
Co3 -0.00036 0.01023 0.00559
Co4 0.00494 0.01481 -0.00128
Co5 -0.00096 0.00311 0.00336
Co6 0.00099 0.01426 0.00125
Co7 0.00013 -0.00104 0.00524
Co8 0.00285 0.01369 -0.00374
Co9 0.04058 -0.08444 -0.03039
Co10 0.00072 -0.00117 -0.00717

F21 moved by 0.00157 0.00264 0.01468
F1 -0.00096 0.00023 -0.00093
F2 -0.00308 0.00044 -0.00425
F3 -0.00113 -0.00141 -0.00402
F4 0.00144 -0.00062 0.00036
F5 -0.00150 -0.00064 -0.00012
F6 0.00068 -0.00034 0.00109
F7 -0.00032 -0.00294 0.00184
F8 0.00255 0.00505 -0.00027
F9 -0.00006 0.00069 -0.00201
F10 -0.00048 -0.00124 -0.00324
F11 0.00044 0.00135 -0.00078
F12 0.00098 0.00103 -0.00337
F13 -0.00037 -0.00381 -0.00286
F14 0.00062 -0.00195 -0.00043
F15 -0.00059 -0.00090 0.00093
F16 -0.00018 0.00097 0.00234
F17 -0.00089 0.00333 -0.00022
F18 0.00003 -0.00123 0.00292
F19 -0.00009 -0.00071 -0.00200
F20 0.00034 0.00013 -0.00310
F21 -0.00862 -0.04143 -0.06400
F22 -0.00398 0.00342 -0.00342
F23 -0.00064 -0.00093 -0.00353
F24 -0.00048 0.00096 0.00137
F25 -0.00007 0.00128 -0.00003
F26 -0.00113 -0.00414 0.00082
F27 -0.00563 0.00170 0.00770
F28 0.00496 0.00242 0.00418
F29 0.00647 0.00214 0.02097
F30 0.00076 -0.00273 0.00137
F31 0.00239 -0.00202 -0.00497
F32 0.00225 0.00419 -0.00156
F33 0.00368 0.00961 -0.00029
F34 -0.00105 0.00059 0.00032
F35 0.00074 -0.00024 0.00143
F36 0.00198 -0.00065 0.00508
F37 0.00098 0.00039 0.00147
F38 -0.00266 -0.00098 0.00227
F39 -0.00446 0.00113 0.00726
F40 -0.00032 -0.00165 -0.00384
V1 -0.00089 -0.00281 -0.00730
V2 -0.00035 -0.00199 -0.00439
Co1 0.02984 -0.01483 0.02488
Co2 -0.00013 0.00243 -0.00138
Co3 -0.00061 -0.00260 0.00015
Co4 0.00120 -0.00360 0.00557
Co5 -0.00093 -0.00020 -0.00060
Co6 0.00036 -0.00222 0.00777
Co7 0.00039 -0.00234 -0.00464
Co8 0.00144 0.00396 0.00146
Co9 -0.02413 0.05030 0.03152
Co10 0.00121 0.00344 -0.00751

F21 moved by -0.00157 -0.00264 -0.01468
F1 0.00037 -0.00045 0.00137
F2 0.00379 -0.00033 0.00452
F3 0.00088 -0.00092 0.00265
F4 0.00145 -0.00065 0.00015
F5 0.00049 0.00176 -0.00045
F6 0.00163 0.00019 -0.00156
F7 -0.00021 -0.00347 0.00088
F8 0.00250 0.00508 -0.00103
F9 -0.00006 -0.00012 -0.00067
F10 -0.00034 -0.00123 -0.00337
F11 -0.00067 -0.00088 0.00126
F12 0.00043 0.00040 -0.00384
F13 0.00062 0.00262 0.00249
F14 -0.00149 0.00100 -0.00076
F15 -0.00073 -0.00081 0.00075
F16 -0.00140 -0.00043 -0.00182
F17 -0.00108 0.00370 -0.00111
F18 -0.00111 0.00027 -0.00141
F19 -0.00030 -0.00161 0.00230
F20 -0.00004 0.00026 -0.00341
F21 0.00721 0.04202 0.06446
F22 0.00392 -0.00130 0.00214
F23 0.00024 0.00020 0.00089
F24 0.00054 0.00019 -0.00057
F25 -0.00099 -0.00037 -0.00067
F26 -0.00117 -0.00389 0.00011
F27 -0.00467 0.00143 0.00617
F28 0.00320 0.00180 0.00158
F29 -0.00730 0.00129 -0.02138
F30 0.00123 0.00801 -0.00125
F31 -0.00274 0.00263 0.00718
F32 -0.00041 -0.00363 0.00032
F33 -0.00244 -0.00857 -0.00080
F34 0.00007 -0.00137 -0.00055
F35 -0.00012 -0.00071 -0.00032
F36 0.00087 -0.00018 0.00362
F37 0.00157 0.00011 -0.00046
F38 -0.00128 -0.00065 0.00032
F39 0.00384 -0.00376 -0.00916
F40 -0.00003 -0.00090 -0.00473
V1 0.00006 -0.00206 0.00275
V2 0.00055 -0.00284 0.00294
Co1 -0.02995 0.01475 -0.02427
Co2 0.00031 -0.00051 -0.00156
Co3 0.00222 0.00071 0.00133
Co4 -0.00126 0.00422 -0.00507
Co5 -0.00101 0.00214 0.00147
Co6 0.00075 0.00284 -0.00266
Co7 0.00027 0.00252 0.00327
Co8 -0.00120 -0.00100 0.00204
Co9 0.02330 -0.05343 -0.03078
Co10 -0.00036 -0.00403 0.00671

F22 moved by 0.01500 0.00000 0.00000
F1 0.01171 -0.00144 0.00095
F2 0.00114 -0.00187 -0.00004
F3 0.00077 -0.00333 -0.00218
F4 0.00235 -0.00110 -0.00055
F5 -0.00090 -0.00035 -0.00011
F6 0.00174 0.00037 -0.00115
F7 -0.00022 -0.00314 0.00140
F8 0.00249 0.00484 -0.00054
F9 0.00968 -0.00775 -0.01682
F10 -0.00006 -0.00156 -0.00275
F11 -0.00464 -0.00749 0.00398
F12 0.00067 0.00030 -0.00326
F13 -0.00076 -0.00272 0.00005
F14 -0.00004 -0.00155 -0.00071
F15 -0.00129 -0.00123 0.00042
F16 -0.00065 0.00074 0.00130
F17 -0.00098 0.00377 -0.00073
F18 -0.00037 -0.00082 0.00129
F19 -0.00023 0.00003 0.00017
F20 -0.00016 0.00048 -0.00286
F21 0.00340 -0.00757 -0.00257
F22 -0.20348 0.10297 -0.02296
F23 0.00981 0.00066 0.01576
F24 0.00058 0.00011 0.00085
F25 0.00250 0.00194 0.00252
F26 -0.00116 -0.00414 0.00046
F27 -0.00522 0.00156 0.00710
F28 0.00408 0.00214 0.00276
F29 -0.00020 0.00112 0.00131
F30 0.00860 0.00441 -0.01855
F31 -0.00524 0.00038 0.00087
F32 0.00058 -0.00089 -0.00003
F33 0.03596 0.01078 0.00107
F34 -0.00153 0.00191 -0.00299
F35 -0.00038 -0.00101 0.00116
F36 0.00159 -0.00049 0.00453
F37 0.00133 0.00006 0.00045
F38 -0.00187 -0.00078 0.00129
F39 -0.00010 -0.00943 0.01018
F40 0.00068 -0.00073 -0.00415
V1 -0.00113 -0.00303 -0.00220
V2 -0.00015 -0.00186 -0.00141
Co1 -0.00262 0.00551 -0.00112
Co2 0.00021 0.00283 -0.00143
Co3 0.00074 0.00203 -0.00161
Co4 0.00136 0.00374 0.00246
Co5 -0.00349 -0.00299 0.00700
Co6 0.11981 -0.05942 0.03408
Co7 0.00237 -0.00178 -0.00687
Co8 -0.00819 -0.00321 0.00081
Co9 0.02055 -0.02303 -0.00517
Co10 0.00031 0.00202 -0.00143

F22 moved by -0.01500 0.00000 0.00000
F1 -0.01229 0.00098 -0.00035
F2 -0.00050 0.00220 0.00052
F3 -0.00112 0.00114 0.00046
F4 0.00056 -0.00017 0.00105
F5 -0.00011 0.00146 -0.00047
F6 0.00058 -0.00051 0.00067
F7 -0.00031 -0.00327 0.00132
F8 0.00256 0.00528 -0.00076
F9 -0.00966 0.00809 0.01369
F10 -0.00080 -0.00096 -0.00385
F11 0.00427 0.00796 -0.00349
F12 0.00074 0.00111 -0.00394
F13 0.00106 0.00162 -0.00030
F14 -0.00082 0.00057 -0.00050
F15 -0.00003 -0.00047 0.00126
F16 -0.00093 -0.00020 -0.00078
F17 -0.00100 0.00327 -0.00060
F18 -0.00071 -0.00015 0.00024
F19 -0.00012 -0.00229 0.00012
F20 0.00049 -0.00013 -0.00365
F21 -0.00421 0.00720 0.00368
F22 0.19403 -0.09699 0.01708
F23 -0.01012 -0.00138 -0.01812
F24 -0.00052 0.00104 -0.00005
F25 -0.00356 -0.00101 -0.00327
F26 -0.00114 -0.00389 0.00047
F27 -0.00508 0.00157 0.00678
F28 0.00407 0.00209 0.00300
F29 -0.00014 0.00191 -0.00107
F30 -0.00692 0.00091 0.01918
F31 0.00475 -0.00017 0.00108
F32 0.00126 0.00135 -0.00115
F33 -0.03475 -0.00917 -0.00207
F34 0.00048 -0.00266 0.00279
F35 0.00101 0.00005 -0.00004
F36 0.00126 -0.00035 0.00418
F37 0.00122 0.00043 0.00056
F38 -0.00207 -0.00085 0.00130
F39 -0.00037 0.00669 -0.01192
F40 -0.00103 -0.00182 -0.00438
V1 0.00030 -0.00186 -0.00234
V2 0.00034 -0.00295 -0.00006
Co1 0.00238 -0.00553 0.00129
Co2 -0.00003 -0.00092 -0.00150
Co3 0.00083 -0.00378 0.00313
Co4 -0.00156 -0.00319 -0.00199
Co5 0.00158 0.00480 -0.00605
Co6 -0.10812 0.05415 -0.02547
Co7 -0.00174 0.00200 0.00540
Co8 0.00840 0.00627 0.00259
Co9 -0.02303 0.02307 0.00568
Co10 0.00055 -0.00254 0.00064

F22 moved by 0.00000 0.01500 -0.00001
F1 -0.00205 0.00125 -0.00572
F2 -0.00189 0.00472 0.00015
F3 -0.00147 0.00302 0.00146
F4 0.00093 -0.00045 0.00128
F5 0.00059 0.00264 -0.00042
F6 0.00060 -0.00067 0.00084
F7 -0.00032 -0.00328 0.00131
F8 0.00257 0.00541 -0.00078
F9 -0.00976 0.00348 0.01375
F10 -0.00089 -0.00137 -0.00427
F11 -0.00146 0.01432 -0.00924
F12 0.00070 0.00132 -0.00416
F13 0.00236 0.00385 -0.00063
F14 -0.00144 0.00146 -0.00043
F15 -0.00044 -0.00075 0.00165
F16 -0.00116 -0.00051 -0.00100
F17 -0.00097 0.00311 -0.00053
F18 -0.00079 0.00005 0.00000
F19 0.00139 0.00569 0.00375
F20 0.00077 -0.00051 -0.00417
F21 -0.00769 0.00586 0.00271
F22 0.10094 -0.14435 -0.01365
F23 -0.00492 -0.00341 -0.01071
F24 -0.00070 0.00116 -0.00036
F25 -0.00252 -0.00296 -0.00051
F26 -0.00116 -0.00384 0.00053
F27 -0.00510 0.00158 0.00677
F28 0.00410 0.00210 0.00309
F29 0.00000 0.00297 -0.00204
F30 -0.00724 -0.00450 0.01722
F31 0.00778 0.01454 0.00675
F32 0.00124 0.00215 -0.00188
F33 -0.00917 -0.00961 -0.00104
F34 0.00217 -0.00392 -0.00174
F35 0.00123 0.00033 -0.00032
F36 0.00125 -0.00036 0.00422
F37 0.00100 0.00068 0.00109
F38 -0.00214 -0.00086 0.00137
F39 -0.00606 0.01394 -0.02158
F40 -0.00079 -0.00204 -0.00427
V1 0.00046 -0.00164 -0.00262
V2 0.00062 -0.00325 -0.00021
Co1 0.00040 -0.01284 0.00235
Co2 0.00024 -0.00309 -0.00473
Co3 0.00150 -0.00531 0.00528
Co4 -0.00322 -0.01307 0.00099
Co5 0.00013 0.00714 -0.00637
Co6 -0.03511 0.04152 -0.00890
Co7 -0.00006 0.00573 0.00814
Co8 0.00506 0.00911 0.00450
Co9 -0.02992 0.06809 0.02139
Co10 0.00038 -0.00463 0.00175

F22 moved by 0.00000 -0.01500 0.00001
F1 0.00135 -0.00135 0.00630
F2 0.00250 -0.00434 0.00033
F3 0.00113 -0.00521 -0.00315
F4 0.00196 -0.00081 -0.00077
F5 -0.00161 -0.00153 -0.00016
F6 0.00172 0.00053 -0.00132
F7 -0.00021 -0.00313 0.00141
F8 0.00248 0.00471 -0.00052
F9 0.00967 -0.00287 -0.01685
F10 0.00005 -0.00113 -0.00233
F11 0.00141 -0.01420 0.01005
F12 0.00072 0.00009 -0.00304
F13 -0.00203 -0.00493 0.00038
F14 0.00057 -0.00244 -0.00078
F15 -0.00087 -0.00095 0.00002
F16 -0.00042 0.00104 0.00152
F17 -0.00101 0.00393 -0.00079
F18 -0.00029 -0.00102 0.00152
F19 -0.00184 -0.00816 -0.00359
F20 -0.00045 0.00088 -0.00234
F21 0.00696 -0.00665 -0.00147
F22 -0.09885 0.14158 0.00887
F23 0.00459 0.00266 0.00794
F24 0.00075 -0.00003 0.00115
F25 0.00147 0.00385 -0.00014
F26 -0.00114 -0.00419 0.00040
F27 -0.00519 0.00155 0.00710
F28 0.00405 0.00213 0.00267
F29 -0.00033 0.00009 0.00229
F30 0.00881 0.00988 -0.01633
F31 -0.00780 -0.01390 -0.00432
F32 0.00059 -0.00167 0.00070
F33 0.01032 0.01057 -0.00014
F34 -0.00319 0.00315 0.00159
F35 -0.00059 -0.00128 0.00145
F36 0.00160 -0.00048 0.00449
F37 0.00155 -0.00019 -0.00008
F38 -0.00180 -0.00077 0.00122
F39 0.00525 -0.01649 0.01924
F40 0.00042 -0.00052 -0.00427
V1 -0.00128 -0.00324 -0.00192
V2 -0.00043 -0.00157 -0.00124
Co1 -0.00089 0.01270 -0.00217
Co2 -0.00006 0.00498 0.00185
Co3 0.00007 0.00354 -0.00380
Co4 0.00313 0.01357 -0.00060
Co5 -0.00206 -0.00535 0.00726
Co6 0.03801 -0.04104 0.01479
Co7 0.00071 -0.00540 -0.00959
Co8 -0.00471 -0.00599 -0.00101
Co9 0.02470 -0.06470 -0.01923
Co10 0.00048 0.00410 -0.00252

F22 moved by 0.00157 0.00264 0.01468
F1 0.00005 -0.00331 -0.00253
F2 -0.00023 0.00088 -0.00067
F3 -0.00042 -0.00063 -0.00095
F4 0.00077 0.00044 0.00069
F5 -0.00014 0.00118 -0.00038
F6 0.00028 -0.00056 0.00209
F7 -0.00025 -0.00335 0.00176
F8 0.00245 0.00489 -0.00031
F9 -0.00457 0.00313 0.00017
F10 -0.00102 -0.00251 -0.00295
F11 -0.00065 -0.00334 -0.00201
F12 0.00057 0.00031 -0.00295
F13 0.00063 0.00050 -0.00116
F14 -0.00080 0.00006 -0.00072
F15 0.00001 0.00032 0.00125
F16 -0.00033 0.00041 0.00208
F17 -0.00102 0.00352 -0.00016
F18 -0.00021 -0.00073 0.00166
F19 0.00110 0.00392 -0.00102
F20 0.00095 -0.00126 -0.00295
F21 -0.00488 0.00277 -0.00245
F22 -0.02221 -0.02524 -0.07326
F23 0.00764 -0.00146 0.00956
F24 0.00057 -0.00032 0.00040
F25 0.00173 -0.00093 0.00349
F26 -0.00109 -0.00378 0.00094
F27 -0.00572 0.00168 0.00775
F28 0.00479 0.00243 0.00402
F29 0.00011 0.00116 -0.00276
F30 -0.00941 0.00471 0.01326
F31 0.00122 0.00869 0.00009
F32 0.00061 0.00038 -0.00158
F33 0.00186 -0.00127 -0.00521
F34 -0.00361 -0.00154 0.00676
F35 -0.00014 -0.00143 0.00074
F36 0.00202 -0.00069 0.00527
F37 0.00074 0.00078 0.00184
F38 -0.00263 -0.00098 0.00214
F39 0.00309 -0.00678 -0.00465
F40 -0.00036 -0.00122 -0.00260
V1 -0.00028 -0.00244 -0.00712
V2 0.00027 -0.00229 -0.00451
Co1 0.00053 -0.00274 0.00478
Co2 0.00015 -0.00192 -0.00262
Co3 0.00143 0.00081 0.00047
Co4 -0.00040 -0.00175 0.00699
Co5 0.00066 -0.00214 -0.00400
Co6 0.04426 -0.01727 0.02429
Co7 -0.00083 0.00635 -0.00436
Co8 -0.00075 0.00670 -0.00227
Co9 -0.01695 0.03582 0.03317
Co10 0.00037 0.00003 0.00054

F22 moved by -0.00157 -0.00264 -0.01468
F1 -0.00072 0.00316 0.00281
F2 0.00086 -0.00056 0.00116
F3 0.00008 -0.00156 -0.00077
F4 0.00213 -0.00172 -0.00018
F5 -0.00087 -0.00007 -0.00019
F6 0.00204 0.00042 -0.00258
F7 -0.00028 -0.00306 0.00095
F8 0.00259 0.00523 -0.00099
F9 0.00458 -0.00276 -0.00276
F10 0.00018 0.00000 -0.00366
F11 0.00040 0.00375 0.00239
F12 0.00084 0.00111 -0.00427
F13 -0.00032 -0.00158 0.00091
F14 -0.00006 -0.00104 -0.00048
F15 -0.00133 -0.00205 0.00044
F16 -0.00125 0.00013 -0.00157
F17 -0.00095 0.00353 -0.00117
F18 -0.00087 -0.00024 -0.00014
F19 -0.00152 -0.00632 0.00133
F20 -0.00063 0.00160 -0.00357
F21 0.00403 -0.00321 0.00322
F22 0.02342 0.02616 0.07284
F23 -0.00769 0.00079 -0.01178
F24 -0.00052 0.00149 0.00041
F25 -0.00290 0.00187 -0.00433
F26 -0.00121 -0.00426 -0.00001
F27 -0.00457 0.00145 0.00612
F28 0.00336 0.00180 0.00173
F29 -0.00044 0.00188 0.00302
F30 0.01087 0.00068 -0.01250
F31 -0.00165 -0.00818 0.00190
F32 0.00122 0.00010 0.00039
F33 -0.00048 0.00257 0.00423
F34 0.00277 0.00082 -0.00723
F35 0.00078 0.00049 0.00038
F36 0.00083 -0.00014 0.00344
F37 0.00181 -0.00029 -0.00084
F38 -0.00131 -0.00065 0.00043
F39 -0.00381 0.00430 0.00308
F40 0.00001 -0.00133 -0.00595
V1 -0.00055 -0.00244 0.00263
V2 -0.00008 -0.00253 0.00307
Co1 -0.00085 0.00268 -0.00460
Co2 0.00004 0.00387 -0.00030
Co3 0.00015 -0.00256 0.00107
Co4 0.00033 0.00225 -0.00664
Co5 -0.00261 0.00413 0.00491
Co6 -0.04375 0.01775 -0.02028
Co7 0.00150 -0.00627 0.00299
Co8 0.00093 -0.00358 0.00575
Co9 0.01497 -0.03701 -0.03345
Co10 0.00050 -0.00057 -0.00135

F23 moved by 0.01500 0.00000 0.00000
F1 0.01473 -0.01897 -0.01661
F2 0.00065 0.00005 0.00000
F3 0.00010 -0.00209 -0.00226
F4 0.00099 -0.00019 0.00078
F5 -0.00049 0.00063 -0.00013
F6 0.00070 -0.00038 0.00100
F7 -0.00027 -0.00322 0.00159
F8 0.00242 0.00476 -0.00037
F9 -0.00327 0.00264 0.00440
F10 -0.00614 -0.00812 -0.00188
F11 0.00456 0.01183 0.00272
F12 0.00050 0.00013 -0.00344
F13 -0.00020 -0.00089 -0.00047
F14 -0.00047 -0.00028 -0.00040
F15 -0.00029 -0.00047 0.00121
F16 -0.00051 0.00049 0.00128
F17 -0.00103 0.00365 -0.00039
F18 -0.00019 -0.00081 0.00185
F19 0.00032 -0.00075 -0.00067
F20 0.01114 -0.00128 -0.00607
F21 -0.00011 -0.00051 0.00003
F22 0.01006 -0.00382 0.00673
F23 -0.12306 0.03442 -0.01763
F24 0.00016 0.00037 0.00061
F25 -0.00063 0.00011 0.00002
F26 -0.00121 -0.00417 0.00094
F27 -0.00558 0.00153 0.00763
F28 0.00460 0.00242 0.00353
F29 -0.00025 0.00135 0.00023
F30 0.02144 0.01107 -0.00659
F31 0.00028 -0.00234 0.00171
F32 0.00107 0.00015 -0.00173
F33 0.00133 0.00314 -0.00624
F34 -0.00041 -0.00070 0.00047
F35 0.00017 -0.00075 0.00083
F36 0.00182 -0.00074 0.00515
F37 0.00082 0.00059 0.00161
F38 -0.00217 -0.00085 0.00156
F39 -0.00019 -0.00167 -0.00048
F40 0.00152 -0.00077 0.00577
V1 -0.00063 -0.00285 -0.00462
V2 0.00037 -0.00144 -0.00409
Co1 0.00062 0.00147 0.00088
Co2 0.00014 0.00001 -0.00253
Co3 0.00210 -0.00032 0.00560
Co4 -0.00522 0.00216 0.00295
Co5 -0.00044 0.00151 -0.00315
Co6 0.01350 -0.01299 -0.02073
Co7 0.00014 0.00091 -0.00243
Co8 0.06229 -0.01551 0.03845
Co9 -0.00632 0.00147 0.00487
Co10 0.00052 0.00001 -0.00144

F23 moved by -0.01500 0.00000 0.00000
F1 -0.01517 0.01830 0.01657
F2 -0.00002 0.00028 0.00048
F3 -0.00045 -0.00010 0.00053
F4 0.00190 -0.00108 -0.00026
F5 -0.00052 0.00048 -0.00044
F6 0.00161 0.00024 -0.00146
F7 -0.00026 -0.00319 0.00113
F8 0.00263 0.00535 -0.00093
F9 0.00307 -0.00206 -0.00721
F10 0.00516 0.00568 -0.00479
F11 -0.00463 -0.01139 -0.00227
F12 0.00091 0.00128 -0.00376
F13 0.00052 -0.00018 0.00022
F14 -0.00039 -0.00070 -0.00080
F15 -0.00103 -0.00124 0.00047
F16 -0.00106 0.00006 -0.00074
F17 -0.00095 0.00340 -0.00093
F18 -0.00089 -0.00016 -0.00031
F19 -0.00070 -0.00155 0.00097
F20 -0.01082 0.00141 -0.00031
F21 -0.00077 0.00014 0.00088
F22 -0.00988 0.00568 -0.00850
F23 0.11801 -0.03321 0.01059
F24 -0.00010 0.00077 0.00019
F25 -0.00043 0.00081 -0.00071
F26 -0.00110 -0.00387 -0.00001
F27 -0.00473 0.00160 0.00625
F28 0.00356 0.00181 0.00223
F29 -0.00008 0.00168 0.00000
F30 -0.01946 -0.00543 0.00673
F31 -0.00074 0.00274 0.00021
F32 0.00075 0.00033 0.00052
F33 -0.00008 -0.00200 0.00530
F34 -0.00058 -0.00007 -0.00069
F35 0.00046 -0.00020 0.00029
F36 0.00103 -0.00010 0.00357
F37 0.00172 -0.00009 -0.00059
F38 -0.00178 -0.00078 0.00103
F39 -0.00048 -0.00093 -0.00115
F40 -0.00185 -0.00182 -0.01409
V1 -0.00020 -0.00204 0.00006
V2 -0.00018 -0.00336 0.00260
Co1 -0.00088 -0.00153 -0.00067
Co2 0.00005 0.00190 -0.00040
Co3 -0.00060 -0.00140 -0.00402
Co4 0.00506 -0.00164 -0.00254
Co5 -0.00150 0.00039 0.00402
Co6 -0.01310 0.01417 0.02729
Co7 0.00052 -0.00074 0.00102
Co8 -0.05720 0.01655 -0.03141
Co9 0.00523 -0.00365 -0.00477
Co10 0.00034 -0.00054 0.00064

F23 moved by 0.00000 0.01500 -0.00001
F1 -0.01694 0.01132 0.00962
F2 -0.00060 0.00232 0.00049
F3 -0.00078 0.00112 0.00015
F4 0.00132 -0.00069 0.00061
F5 -0.00021 0.00107 -0.00024
F6 0.00086 -0.00035 0.00039
F7 -0.00038 -0.00293 0.00141
F8 0.00253 0.00514 -0.00071
F9 -0.00011 -0.00146 0.00350
F10 -0.00380 0.00878 -0.01024
F11 0.00810 0.01479 0.00631
F12 0.00092 0.00138 -0.00423
F13 0.00134 0.00143 -0.00004
F14 -0.00072 0.00012 -0.00045
F15 -0.00061 -0.00097 0.00115
F16 -0.00077 0.00024 0.00025
F17 -0.00098 0.00340 -0.00050
F18 -0.00062 -0.00033 0.00054
F19 -0.00037 -0.00087 0.00187
F20 0.00198 -0.00053 -0.00502
F21 -0.00143 0.00186 -0.00039
F22 0.00107 -0.00198 -0.00135
F23 0.03329 -0.09028 -0.04942
F24 -0.00015 0.00084 0.00026
F25 -0.00094 -0.00025 -0.00060
F26 -0.00121 -0.00419 0.00046
F27 -0.00494 0.00143 0.00660
F28 0.00431 0.00223 0.00333
F29 -0.00007 0.00216 -0.00071
F30 0.00578 0.00121 -0.00041
F31 -0.00151 0.00584 -0.00207
F32 0.00101 0.00115 -0.00129
F33 0.00503 0.00097 -0.00855
F34 0.00003 -0.00129 -0.00036
F35 0.00053 -0.00021 0.00037
F36 0.00145 -0.00054 0.00435
F37 0.00121 0.00033 0.00068
F38 -0.00221 -0.00078 0.00158
F39 -0.00003 -0.00070 -0.00302
F40 -0.00046 -0.00532 -0.00316
V1 -0.00011 -0.00283 -0.00366
V2 0.00000 -0.00207 -0.00024
Co1 -0.00015 -0.00694 0.00154
Co2 0.00016 0.00012 -0.00258
Co3 -0.00098 -0.00495 0.00322
Co4 -0.00113 -0.00497 -0.00239
Co5 -0.00068 0.00342 -0.00139
Co6 -0.00402 0.03583 0.06254
Co7 0.00015 0.00064 0.00081
Co8 -0.02330 0.03170 -0.01527
Co9 -0.00137 -0.00367 0.00614
Co10 0.00045 -0.00173 0.00012

F23 moved by 0.00000 -0.01500 0.00001
F1 0.01675 -0.01165 -0.00949
F2 0.00123 -0.00200 -0.00001
F3 0.00042 -0.00328 -0.00185
F4 0.00156 -0.00058 -0.00009
F5 -0.00080 0.00005 -0.00034
F6 0.00145 0.00020 -0.00086
F7 -0.00016 -0.00348 0.00131
F8 0.00251 0.00498 -0.00059
F9 0.00002 0.00190 -0.00614
F10 0.00314 -0.01162 0.00394
F11 -0.00866 -0.01487 -0.00618
F12 0.00049 0.00005 -0.00297
F13 -0.00104 -0.00250 -0.00021
F14 -0.00014 -0.00109 -0.00076
F15 -0.00070 -0.00074 0.00053
F16 -0.00081 0.00030 0.00026
F17 -0.00099 0.00364 -0.00083
F18 -0.00046 -0.00063 0.00097
F19 -0.00002 -0.00143 -0.00160
F20 -0.00175 0.00091 -0.00146
F21 0.00055 -0.00222 0.00130
F22 -0.00096 0.00407 0.00008
F23 -0.03426 0.08951 0.04782
F24 0.00021 0.00030 0.00053
F25 -0.00013 0.00116 -0.00010
F26 -0.00109 -0.00384 0.00046
F27 -0.00535 0.00170 0.00727
F28 0.00384 0.00200 0.00242
F29 -0.00026 0.00088 0.00092
F30 -0.00410 0.00395 0.00074
F31 0.00094 -0.00532 0.00391
F32 0.00082 -0.00067 0.00012
F33 -0.00369 0.00022 0.00759
F34 -0.00100 0.00050 0.00012
F35 0.00010 -0.00075 0.00074
F36 0.00140 -0.00029 0.00435
F37 0.00134 0.00016 0.00032
F38 -0.00173 -0.00085 0.00101
F39 -0.00064 -0.00188 0.00136
F40 0.00010 0.00278 -0.00543
V1 -0.00071 -0.00204 -0.00088
V2 0.00020 -0.00276 -0.00120
Co1 -0.00012 0.00684 -0.00132
Co2 0.00002 0.00178 -0.00031
Co3 0.00257 0.00311 -0.00175
Co4 0.00107 0.00552 0.00280
Co5 -0.00127 -0.00149 0.00227
Co6 0.00504 -0.03448 -0.05846
Co7 0.00051 -0.00046 -0.00219
Co8 0.02386 -0.02833 0.01894
Co9 0.00022 0.00152 -0.00618
Co10 0.00042 0.00118 -0.00088

F23 moved by 0.00157 0.00264 0.01468
F1 -0.01895 0.01051 -0.00735
F2 -0.00036 0.00154 -0.00038
F3 0.00076 -0.00321 -0.00488
F4 0.00017 0.00069 0.00203
F5 -0.00036 0.00095 0.00035
F6 -0.00055 -0.00126 0.00428
F7 -0.00039 -0.00301 0.00222
F8 0.00221 0.00416 0.00032
F9 -0.00077 0.00494 0.01055
F10 -0.00321 -0.01620 -0.00236
F11 0.01094 0.02161 -0.00336
F12 0.00026 -0.00078 -0.00368
F13 0.00085 0.00098 -0.00097
F14 -0.00066 0.00036 0.00020
F15 0.00042 0.00018 0.00218
F16 0.00024 0.00112 0.00413
F17 -0.00113 0.00388 0.00045
F18 0.00068 -0.00155 0.00454
F19 -0.00011 0.00036 0.00078
F20 0.00547 -0.01008 -0.00521
F21 0.00022 -0.00107 -0.00179
F22 0.01750 -0.00904 0.01034
F23 -0.02211 -0.05691 -0.22629
F24 0.00043 -0.00004 0.00117
F25 -0.00144 -0.00081 0.00145
F26 -0.00115 -0.00405 0.00186
F27 -0.00658 0.00157 0.00918
F28 0.00576 0.00308 0.00534
F29 -0.00015 0.00098 -0.00001
F30 0.01014 0.01224 -0.01566
F31 -0.00024 -0.00080 -0.00100
F32 -0.00012 0.00102 -0.00629
F33 -0.01786 -0.01807 0.00832
F34 0.00024 -0.00141 0.00154
F35 -0.00017 -0.00132 0.00151
F36 0.00340 -0.00155 0.00726
F37 -0.00030 0.00148 0.00451
F38 -0.00314 -0.00094 0.00282
F39 -0.00119 -0.00287 -0.00009
F40 0.00772 0.00154 0.01155
V1 -0.00040 -0.00412 -0.01207
V2 0.00009 0.00016 -0.01247
Co1 -0.00073 -0.00038 0.00568
Co2 0.00046 -0.00223 -0.00609
Co3 0.00434 0.00903 0.01314
Co4 -0.00329 -0.00652 0.00395
Co5 -0.00002 0.00278 -0.01149
Co6 0.00100 0.05122 0.15823
Co7 0.00046 0.00280 -0.00667
Co8 0.00935 0.00227 0.03189
Co9 0.00157 0.00638 0.02054
Co10 0.00066 0.00039 -0.00416

F23 moved by -0.00157 -0.00264 -0.01468
F1 0.01845 -0.01077 0.00812
F2 0.00100 -0.00122 0.00089
F3 -0.00112 0.00106 0.00320
F4 0.00277 -0.00201 -0.00156
F5 -0.00066 0.00015 -0.00092
F6 0.00290 0.00114 -0.00484
F7 -0.00015 -0.00339 0.00049
F8 0.00283 0.00596 -0.00163
F9 0.00087 -0.00438 -0.01410
F10 0.00238 0.01374 -0.00435
F11 -0.01113 -0.02121 0.00403
F12 0.00115 0.00222 -0.00354
F13 -0.00053 -0.00207 0.00076
F14 -0.00019 -0.00136 -0.00140
F15 -0.00177 -0.00193 -0.00052
F16 -0.00183 -0.00058 -0.00364
F17 -0.00084 0.00316 -0.00179
F18 -0.00177 0.00059 -0.00304
F19 -0.00028 -0.00271 -0.00039
F20 -0.00514 0.01047 -0.00138
F21 -0.00110 0.00070 0.00275
F22 -0.01812 0.01128 -0.01205
F23 0.01880 0.06332 0.23944
F24 -0.00038 0.00120 -0.00037
F25 0.00041 0.00178 -0.00216
F26 -0.00115 -0.00400 -0.00095
F27 -0.00370 0.00156 0.00466
F28 0.00238 0.00114 0.00039
F29 -0.00019 0.00205 0.00030
F30 -0.00860 -0.00711 0.01606
F31 -0.00022 0.00113 0.00299
F32 0.00197 -0.00054 0.00515
F33 0.01947 0.01938 -0.00963
F34 -0.00126 0.00071 -0.00179
F35 0.00080 0.00038 -0.00040
F36 -0.00057 0.00072 0.00141
F37 0.00286 -0.00100 -0.00354
F38 -0.00078 -0.00068 -0.00026
F39 0.00054 0.00030 -0.00152
F40 -0.00786 -0.00398 -0.01966
V1 -0.00044 -0.00079 0.00766
V2 0.00010 -0.00496 0.01113
Co1 0.00049 0.00033 -0.00560
Co2 -0.00028 0.00424 0.00319
Co3 -0.00283 -0.01098 -0.01160
Co4 0.00312 0.00706 -0.00376
Co5 -0.00196 -0.00100 0.01265
Co6 0.00072 -0.05669 -0.16904
Co7 0.00021 -0.00271 0.00530
Co8 -0.00696 -0.00021 -0.02749
Co9 -0.00266 -0.00861 -0.02097
Co10 0.00020 -0.00091 0.00336

F24 moved by 0.01500 0.00000 0.00000
F1 0.00013 -0.00086 0.00020
F2 0.00148 -0.00035 -0.00009
F3 -0.00034 -0.00129 -0.00183
F4 0.00346 -0.00433 0.00011
F5 -0.00439 0.00109 0.00043
F6 0.00060 0.00001 -0.00065
F7 -0.00185 -0.00235 0.00079
F8 0.00341 0.00661 -0.00047
F9 -0.00041 -0.00097 -0.00016
F10 -0.00055 -0.00154 -0.00315
F11 -0.00053 -0.00053 0.00031
F12 0.00074 0.00092 -0.00377
F13 -0.00047 -0.00135 -0.00065
F14 0.00668 -0.00964 -0.00140
F15 -0.00265 -0.00475 0.00124
F16 0.00184 -0.00717 -0.01049
F17 -0.00115 0.00203 -0.00111
F18 0.00391 -0.00959 0.01281
F19 0.00030 -0.00231 -0.00062
F20 0.00036 -0.00014 -0.00311
F21 -0.00276 0.00170 -0.00015
F22 0.00055 0.00031 -0.00007
F23 -0.00006 -0.00055 -0.00089
F24 -0.16494 0.11572 -0.00197
F25 -0.00392 -0.01129 0.00268
F26 -0.00104 -0.00544 0.00100
F27 -0.00529 0.00164 0.00793
F28 0.00304 0.00158 0.00182
F29 0.00314 -0.00061 -0.01823
F30 0.00083 0.00222 0.00114
F31 0.00181 0.00198 0.00138
F32 0.00080 0.00009 -0.00105
F33 -0.00007 0.00043 -0.00003
F34 0.01008 -0.00281 -0.00030
F35 0.05151 0.01785 0.00030
F36 0.00270 -0.00096 0.00530
F37 0.00187 -0.00004 0.00118
F38 -0.00175 -0.00071 0.00021
F39 0.00215 -0.00185 0.01441
F40 -0.00021 -0.00158 -0.00414
V1 0.00446 -0.00001 0.00494
V2 -0.00559 -0.00126 -0.00744
Co1 -0.00032 0.00016 0.00703
Co2 -0.00428 0.00848 -0.00413
Co3 0.00077 -0.00046 0.00107
Co4 -0.00011 0.00218 0.00171
Co5 0.00203 0.00925 0.00260
Co6 0.00041 0.00197 0.00085
Co7 0.05382 -0.04233 0.01693
Co8 0.00012 0.00266 0.00113
Co9 0.00025 -0.00124 -0.00647
Co10 0.03943 -0.06056 -0.01709

F24 moved by -0.01500 0.00000 0.00000
F1 -0.00072 0.00065 0.00025
F2 -0.00085 0.00068 0.00058
F3 -0.00002 -0.00087 0.00014
F4 -0.00055 0.00303 0.00040
F5 0.00322 -0.00026 -0.00106
F6 0.00172 -0.00012 0.00016
F7 0.00129 -0.00398 0.00202
F8 0.00163 0.00351 -0.00084
F9 0.00029 0.00154 -0.00250
F10 -0.00029 -0.00095 -0.00345
F11 0.00031 0.00098 0.00020
F12 0.00068 0.00050 -0.00343
F13 0.00079 0.00028 0.00040
F14 -0.00777 0.00879 0.00027
F15 0.00132 0.00301 0.00043
F16 -0.00340 0.00758 0.01079
F17 -0.00083 0.00503 -0.00023
F18 -0.00487 0.00861 -0.01138
F19 -0.00069 -0.00001 0.00091
F20 -0.00005 0.00051 -0.00339
F21 0.00187 -0.00204 0.00107
F22 -0.00055 0.00176 -0.00133
F23 -0.00033 -0.00018 -0.00176
F24 0.16052 -0.11450 -0.00075
F25 0.00277 0.01211 -0.00334
F26 -0.00127 -0.00259 -0.00008
F27 -0.00500 0.00148 0.00593
F28 0.00511 0.00265 0.00393
F29 -0.00344 0.00368 0.01853
F30 0.00082 0.00302 -0.00083
F31 -0.00229 -0.00159 0.00055
F32 0.00103 0.00039 -0.00013
F33 0.00144 0.00082 -0.00094
F34 -0.01096 0.00183 0.00012
F35 -0.05082 -0.01827 0.00082
F36 0.00015 0.00012 0.00341
F37 0.00067 0.00052 -0.00018
F38 -0.00220 -0.00092 0.00236
F39 -0.00287 -0.00071 -0.01588
F40 -0.00014 -0.00097 -0.00441
V1 -0.00518 -0.00496 -0.00943
V2 0.00579 -0.00355 0.00600
Co1 0.00006 -0.00024 -0.00682
Co2 0.00458 -0.00647 0.00121
Co3 0.00080 -0.00131 0.00042
Co4 -0.00002 -0.00161 -0.00130
Co5 -0.00400 -0.00732 -0.00164
Co6 0.00061 -0.00140 0.00426
Co7 -0.04695 0.03814 -0.01636
Co8 0.00014 0.00036 0.00231
Co9 -0.00139 -0.00099 0.00637
Co10 -0.04025 0.06425 0.01763

F24 moved by 0.00000 0.01500 -0.00001
F1 -0.00096 0.00102 0.00027
F2 -0.00037 0.00034 0.00111
F3 -0.00008 -0.00090 0.00026
F4 -0.00240 0.00646 0.00025
F5 0.01250 0.02445 0.00574
F6 0.00164 0.00385 0.00239
F7 -0.00002 -0.00339 0.00494
F8 0.00128 0.00272 -0.00117
F9 0.00040 0.00228 -0.00321
F10 -0.00028 -0.00089 -0.00355
F11 0.00056 0.00129 0.00024
F12 0.00066 0.00030 -0.00335
F13 0.00059 0.00009 0.00092
F14 -0.00984 0.00907 0.00106
F15 0.00338 0.00644 0.00017
F16 -0.00457 0.00639 0.01112
F17 -0.00148 0.00628 -0.00015
F18 -0.01063 0.01237 -0.01845
F19 -0.00065 0.00112 0.00244
F20 -0.00010 0.00060 -0.00347
F21 0.00172 -0.00216 0.00097
F22 -0.00047 0.00164 -0.00168
F23 -0.00039 -0.00009 -0.00199
F24 0.11762 -0.18514 -0.03232
F25 -0.00101 0.02176 -0.00709
F26 -0.00114 -0.00159 -0.00050
F27 -0.00464 0.00141 0.00530
F28 0.00540 0.00286 0.00459
F29 -0.00483 0.00037 0.01502
F30 0.00084 0.00299 -0.00079
F31 -0.00221 -0.00173 0.00071
F32 0.00114 0.00037 0.00017
F33 0.00122 0.00082 -0.00156
F34 -0.00275 0.00682 -0.00238
F35 -0.01758 -0.01519 0.00121
F36 -0.00046 0.00037 0.00275
F37 0.00128 0.00079 -0.00158
F38 -0.00290 -0.00095 0.00295
F39 -0.00101 -0.00373 -0.01031
F40 -0.00014 -0.00076 -0.00442
V1 -0.00228 -0.00756 -0.01362
V2 0.00709 -0.00420 0.01039
Co1 -0.00008 0.00103 -0.00639
Co2 0.00093 -0.01656 0.00411
Co3 0.00074 -0.00122 0.00031
Co4 -0.00012 -0.00205 -0.00299
Co5 -0.00549 -0.01866 -0.00118
Co6 0.00045 -0.00234 0.00532
Co7 -0.01387 0.02765 -0.00442
Co8 0.00025 -0.00009 0.00249
Co9 -0.00068 0.00023 0.00603
Co10 -0.06630 0.11502 0.03338

F24 moved by 0.00000 -0.01500 0.00001
F1 0.00036 -0.00122 0.00019
F2 0.00102 -0.00004 -0.00061
F3 -0.00028 -0.00127 -0.00196
F4 0.00527 -0.00771 0.00024
F5 -0.01318 -0.02262 -0.00602
F6 0.00066 -0.00405 -0.00296
F7 -0.00055 -0.00291 -0.00215
F8 0.00375 0.00735 -0.00013
F9 -0.00053 -0.00169 0.00056
F10 -0.00055 -0.00160 -0.00306
F11 -0.00077 -0.00084 0.00027
F12 0.00075 0.00111 -0.00385
F13 -0.00029 -0.00119 -0.00115
F14 0.00886 -0.00973 -0.00240
F15 -0.00467 -0.00810 0.00149
F16 0.00309 -0.00588 -0.01078
F17 -0.00051 0.00079 -0.00119
F18 0.00926 -0.01297 0.01964
F19 0.00026 -0.00342 -0.00209
F20 0.00041 -0.00023 -0.00304
F21 -0.00260 0.00180 -0.00006
F22 0.00046 0.00045 0.00028
F23 0.00000 -0.00063 -0.00066
F24 -0.11258 0.17877 0.02956
F25 -0.00007 -0.02151 0.00667
F26 -0.00117 -0.00644 0.00141
F27 -0.00565 0.00170 0.00856
F28 0.00276 0.00138 0.00116
F29 0.00463 0.00239 -0.01486
F30 0.00082 0.00228 0.00108
F31 0.00172 0.00211 0.00120
F32 0.00070 0.00010 -0.00134
F33 0.00017 0.00045 0.00059
F34 0.00167 -0.00748 0.00221
F35 0.01823 0.01400 -0.00011
F36 0.00329 -0.00120 0.00594
F37 0.00128 -0.00032 0.00253
F38 -0.00104 -0.00068 -0.00037
F39 0.00023 0.00126 0.00847
F40 -0.00021 -0.00178 -0.00413
V1 0.00150 0.00252 0.00912
V2 -0.00684 -0.00053 -0.01175
Co1 -0.00017 -0.00106 0.00659
Co2 -0.00072 0.01839 -0.00691
Co3 0.00082 -0.00055 0.00119
Co4 -0.00002 0.00264 0.00333
Co5 0.00366 0.02049 0.00209
Co6 0.00057 0.00288 -0.00022
Co7 0.01668 -0.02826 0.00349
Co8 0.00000 0.00309 0.00096
Co9 -0.00048 -0.00253 -0.00603
Co10 0.05996 -0.10750 -0.03096

F24 moved by 0.00157 0.00264 0.01468
F1 -0.00039 0.00016 0.00079
F2 -0.00074 0.00133 0.00044
F3 -0.00034 -0.00023 0.00083
F4 0.00064 0.00049 -0.00055
F5 0.00482 0.01258 -0.00035
F6 0.00215 0.00319 -0.00143
F7 -0.00171 0.00290 0.01101
F8 0.00230 0.00389 -0.00050
F9 0.00009 0.00056 -0.00254
F10 -0.00038 -0.00122 -0.00279
F11 0.00006 0.00039 0.00082
F12 0.00057 0.00030 -0.00237
F13 0.00078 0.00044 0.00028
F14 -0.00275 0.00238 -0.00457
F15 0.00017 0.00071 -0.00006
F16 -0.00528 0.00425 0.00113
F17 -0.00147 0.00565 -0.00083
F18 0.00067 -0.00438 0.00331
F19 -0.00007 -0.00060 -0.00026
F20 0.00017 0.00022 -0.00279
F21 0.00040 -0.00068 0.00143
F22 0.00042 0.00033 -0.00073
F23 -0.00001 -0.00047 -0.00062
F24 0.00303 -0.04997 -0.07048
F25 -0.00041 -0.00228 -0.00233
F26 -0.00115 -0.00437 0.00036
F27 -0.00520 0.00141 0.00743
F28 0.00495 0.00299 0.00402
F29 -0.00675 0.00455 0.01628
F30 0.00055 0.00169 0.00150
F31 -0.00045 -0.00021 0.00181
F32 0.00121 0.00042 0.00048
F33 0.00019 -0.00030 -0.00052
F34 0.00004 -0.00169 -0.00437
F35 0.00202 -0.00188 -0.00338
F36 0.00195 -0.00072 0.00476
F37 0.00226 -0.00075 -0.00200
F38 -0.00283 -0.00079 0.00221
F39 0.00630 -0.00467 0.00747
F40 -0.00029 -0.00094 -0.00322
V1 0.00116 -0.01105 -0.00641
V2 -0.00183 0.00076 -0.00227
Co1 0.00011 -0.00221 -0.00632
Co2 -0.00053 -0.00295 0.00423
Co3 0.00082 -0.00135 -0.00207
Co4 -0.00023 -0.00150 -0.00128
Co5 -0.00148 -0.00260 0.00534
Co6 0.00048 0.00100 0.00238
Co7 0.02762 -0.01064 0.02596
Co8 0.00027 0.00176 -0.00074
Co9 -0.00019 0.00166 -0.00318
Co10 -0.03178 0.05243 0.02471

F24 moved by -0.00157 -0.00264 -0.01468
F1 -0.00020 -0.00037 -0.00034
F2 0.00139 -0.00102 0.00007
F3 -0.00002 -0.00195 -0.00255
F4 0.00224 -0.00175 0.00105
F5 -0.00587 -0.01135 -0.00028
F6 0.00015 -0.00339 0.00093
F7 0.00122 -0.00951 -0.00880
F8 0.00278 0.00626 -0.00078
F9 -0.00021 0.00003 -0.00012
F10 -0.00046 -0.00127 -0.00381
F11 -0.00028 0.00005 -0.00031
F12 0.00084 0.00113 -0.00483
F13 -0.00047 -0.00155 -0.00052
F14 0.00152 -0.00290 0.00364
F15 -0.00148 -0.00239 0.00173
F16 0.00379 -0.00378 -0.00061
F17 -0.00049 0.00134 -0.00050
F18 -0.00159 0.00311 -0.00134
F19 -0.00033 -0.00171 0.00060
F20 0.00014 0.00015 -0.00372
F21 -0.00132 0.00035 -0.00054
F22 -0.00042 0.00175 -0.00068
F23 -0.00038 -0.00027 -0.00202
F24 -0.00213 0.05044 0.07244
F25 -0.00065 0.00326 0.00160
F26 -0.00114 -0.00371 0.00057
F27 -0.00509 0.00172 0.00646
F28 0.00318 0.00122 0.00171
F29 0.00610 -0.00112 -0.01609
F30 0.00111 0.00357 -0.00120
F31 0.00000 0.00061 0.00012
F32 0.00062 0.00005 -0.00166
F33 0.00118 0.00156 -0.00046
F34 -0.00098 0.00093 0.00412
F35 -0.00138 0.00095 0.00450
F36 0.00094 -0.00013 0.00397
F37 0.00031 0.00121 0.00294
F38 -0.00109 -0.00084 0.00036
F39 -0.00669 0.00201 -0.00879
F40 -0.00006 -0.00162 -0.00533
V1 -0.00204 0.00630 0.00193
V2 0.00178 -0.00548 0.00068
Co1 -0.00041 0.00221 0.00667
Co2 0.00090 0.00481 -0.00704
Co3 0.00075 -0.00042 0.00358
Co4 0.00012 0.00210 0.00164
Co5 -0.00048 0.00448 -0.00451
Co6 0.00054 -0.00044 0.00272
Co7 -0.02723 0.01075 -0.02792
Co8 -0.00001 0.00126 0.00419
Co9 -0.00095 -0.00392 0.00305
Co10 0.03219 -0.05271 -0.02650

F25 moved by 0.01500 0.00000 0.00000
F1 -0.00073 -0.00005 -0.00035
F2 -0.00018 0.00130 0.00028
F3 -0.00025 -0.00059 -0.00051
F4 -0.00277 0.01172 0.00421
F5 0.00126 0.00389 -0.00065
F6 0.00003 -0.00266 0.01420
F7 -0.00101 -0.00393 0.00117
F8 0.00277 0.00632 -0.00104
F9 0.00658 0.00430 -0.01267
F10 -0.00039 -0.00116 -0.00341
F11 0.00035 0.00081 -0.00038
F12 0.00070 0.00082 -0.00369
F13 0.00054 0.00045 -0.00037
F14 -0.00214 0.00294 -0.00047
F15 0.01003 0.00154 0.00050
F16 -0.00075 0.00066 -0.02055
F17 -0.00156 0.00212 -0.00027
F18 -0.00056 0.00089 -0.00060
F19 -0.00027 -0.00126 -0.00122
F20 0.00016 0.00019 -0.00334
F21 -0.00097 0.00018 0.00092
F22 0.00302 -0.00095 0.00172
F23 -0.00030 -0.00077 -0.00219
F24 -0.00324 -0.00001 0.00098
F25 -0.15763 -0.10615 -0.00194
F26 -0.00086 -0.00286 0.00088
F27 -0.00530 0.00175 0.00693
F28 0.00282 0.00162 0.00286
F29 -0.00003 0.00209 0.00126
F30 0.00076 0.00199 0.00098
F31 0.00074 0.00057 0.00189
F32 0.00086 0.00053 -0.00081
F33 -0.00038 -0.00233 -0.00542
F34 0.04919 -0.01734 -0.00159
F35 0.00756 0.00834 -0.00150
F36 0.00128 -0.00022 0.00436
F37 0.00038 0.00176 0.00190
F38 -0.00307 -0.00132 0.00079
F39 -0.00043 0.00492 0.01307
F40 -0.00023 -0.00135 -0.00430
V1 0.01138 0.00387 -0.00077
V2 0.00089 -0.00587 -0.00077
Co1 -0.00035 -0.00218 -0.00074
Co2 0.00316 -0.00665 0.00118
Co3 0.00089 -0.00153 0.00117
Co4 0.00007 -0.00174 0.00140
Co5 0.04818 0.03754 0.02204
Co6 -0.00220 0.00374 0.00868
Co7 0.03342 0.05654 -0.01764
Co8 0.00064 0.00200 0.00214
Co9 0.00165 0.00270 -0.00618
Co10 -0.00375 -0.00717 -0.00212

F25 moved by -0.01500 0.00000 0.00000
F1 0.00014 -0.00016 0.00079
F2 0.00081 -0.00097 0.00021
F3 -0.00010 -0.00158 -0.00120
F4 0.00579 -0.01311 -0.00374
F5 -0.00229 -0.00280 0.00008
F6 0.00239 0.00257 -0.01480
F7 0.00049 -0.00249 0.00156
F8 0.00227 0.00380 -0.00027
F9 -0.00678 -0.00384 0.01024
F10 -0.00045 -0.00133 -0.00320
F11 -0.00056 -0.00036 0.00088
F12 0.00071 0.00059 -0.00351
F13 -0.00022 -0.00153 0.00012
F14 0.00130 -0.00393 -0.00073
F15 -0.01143 -0.00344 0.00114
F16 -0.00102 -0.00015 0.02113
F17 -0.00041 0.00493 -0.00107
F18 -0.00052 -0.00187 0.00212
F19 -0.00012 -0.00102 0.00153
F20 0.00015 0.00018 -0.00317
F21 0.00010 -0.00054 0.00000
F22 -0.00303 0.00304 -0.00308
F23 -0.00009 0.00004 -0.00046
F24 0.00346 0.00092 -0.00014
F25 0.16133 0.10728 0.00503
F26 -0.00144 -0.00517 0.00004
F27 -0.00500 0.00137 0.00693
F28 0.00534 0.00261 0.00290
F29 -0.00030 0.00094 -0.00102
F30 0.00090 0.00327 -0.00069
F31 -0.00124 -0.00020 0.00003
F32 0.00097 -0.00006 -0.00037
F33 0.00181 0.00359 0.00444
F34 -0.05029 0.01708 0.00132
F35 -0.00668 -0.00905 0.00274
F36 0.00157 -0.00061 0.00434
F37 0.00218 -0.00128 -0.00092
F38 -0.00087 -0.00031 0.00180
F39 -0.00029 -0.00739 -0.01478
F40 -0.00012 -0.00120 -0.00425
V1 -0.01226 -0.00879 -0.00383
V2 -0.00072 0.00105 -0.00064
Co1 0.00010 0.00212 0.00092
Co2 -0.00297 0.00859 -0.00415
Co3 0.00068 -0.00025 0.00034
Co4 -0.00020 0.00230 -0.00100
Co5 -0.05633 -0.03974 -0.02385
Co6 0.00320 -0.00324 -0.00359
Co7 -0.03130 -0.05266 0.01503
Co8 -0.00039 0.00101 0.00132
Co9 -0.00277 -0.00492 0.00615
Co10 0.00447 0.00670 0.00134

F25 moved by 0.00000 0.01500 -0.00001
F1 -0.00059 -0.00029 -0.00084
F2 -0.00094 0.00257 0.00021
F3 -0.00028 -0.00029 -0.00028
F4 0.00185 0.02168 0.00812
F5 0.00286 0.00682 -0.00053
F6 -0.00117 -0.00538 0.00904
F7 -0.00074 -0.00473 0.00095
F8 0.00284 0.00687 -0.00124
F9 0.00747 0.00327 -0.01269
F10 -0.00039 -0.00115 -0.00354
F11 0.00016 0.00094 -0.00077
F12 0.00069 0.00090 -0.00386
F13 0.00119 0.00138 -0.00045
F14 -0.00392 0.00585 -0.00021
F15 0.00254 0.00562 0.00387
F16 0.00000 -0.00419 -0.01888
F17 -0.00124 0.00104 0.00000
F18 -0.00122 0.00221 -0.00223
F19 -0.00091 0.00370 -0.00473
F20 0.00017 0.00015 -0.00347
F21 -0.00096 0.00033 0.00127
F22 0.00145 -0.00236 -0.00171
F23 -0.00055 -0.00107 -0.00249
F24 -0.01183 0.02253 -0.00519
F25 -0.10975 -0.17922 0.02679
F26 -0.00073 -0.00210 0.00112
F27 -0.00535 0.00186 0.00681
F28 0.00300 0.00153 0.00268
F29 -0.00040 0.00286 0.00319
F30 0.00085 0.00144 0.00144
F31 0.00103 0.00063 0.00229
F32 0.00069 0.00085 -0.00136
F33 -0.00230 -0.00321 0.00014
F34 0.01625 -0.01425 -0.00077
F35 0.00929 0.00829 -0.00231
F36 0.00106 -0.00007 0.00425
F37 -0.00001 0.00268 0.00262
F38 -0.00295 -0.00137 0.00074
F39 0.00278 0.00886 0.02103
F40 -0.00024 -0.00142 -0.00440
V1 0.00942 0.00599 -0.00065
V2 0.00186 -0.00805 -0.00013
Co1 -0.00015 -0.00399 -0.00211
Co2 0.00461 -0.01716 0.00062
Co3 0.00112 -0.00185 0.00173
Co4 -0.00026 -0.00437 0.00446
Co5 0.01136 0.02764 0.00274
Co6 -0.00065 0.00554 0.01038
Co7 0.06173 0.11051 -0.03096
Co8 0.00081 0.00249 0.00265
Co9 0.00057 0.00601 -0.00861
Co10 -0.00016 -0.01653 -0.00471

F25 moved by 0.00000 -0.01500 0.00001
F1 -0.00001 0.00010 0.00129
F2 0.00157 -0.00223 0.00029
F3 -0.00008 -0.00188 -0.00141
F4 0.00102 -0.02362 -0.00790
F5 -0.00385 -0.00568 -0.00003
F6 0.00359 0.00534 -0.00944
F7 0.00026 -0.00173 0.00178
F8 0.00220 0.00325 -0.00008
F9 -0.00773 -0.00276 0.01016
F10 -0.00045 -0.00134 -0.00307
F11 -0.00037 -0.00048 0.00127
F12 0.00072 0.00051 -0.00334
F13 -0.00088 -0.00245 0.00021
F14 0.00303 -0.00675 -0.00098
F15 -0.00379 -0.00722 -0.00228
F16 -0.00173 0.00453 0.01988
F17 -0.00073 0.00603 -0.00133
F18 0.00011 -0.00315 0.00367
F19 0.00057 -0.00610 0.00513
F20 0.00014 0.00023 -0.00304
F21 0.00010 -0.00071 -0.00034
F22 -0.00149 0.00444 0.00025
F23 0.00015 0.00035 -0.00017
F24 0.01159 -0.02074 0.00573
F25 0.10372 0.17255 -0.02403
F26 -0.00158 -0.00591 -0.00021
F27 -0.00493 0.00126 0.00704
F28 0.00518 0.00270 0.00310
F29 0.00007 0.00017 -0.00288
F30 0.00080 0.00381 -0.00115
F31 -0.00153 -0.00027 -0.00036
F32 0.00115 -0.00037 0.00019
F33 0.00371 0.00443 -0.00121
F34 -0.01717 0.01324 0.00046
F35 -0.00838 -0.00869 0.00372
F36 0.00177 -0.00076 0.00444
F37 0.00257 -0.00218 -0.00164
F38 -0.00100 -0.00026 0.00188
F39 -0.00310 -0.01088 -0.02246
F40 -0.00011 -0.00112 -0.00415
V1 -0.01041 -0.01092 -0.00413
V2 -0.00165 0.00319 -0.00120
Co1 -0.00011 0.00393 0.00224
Co2 -0.00452 0.01897 -0.00353
Co3 0.00044 0.00007 -0.00023
Co4 0.00013 0.00490 -0.00410
Co5 -0.01509 -0.02633 -0.00214
Co6 0.00167 -0.00506 -0.00524
Co7 -0.05433 -0.10263 0.02621
Co8 -0.00055 0.00051 0.00081
Co9 -0.00167 -0.00814 0.00853
Co10 0.00093 0.01584 0.00381

F25 moved by 0.00157 0.00264 0.01468
F1 0.00007 -0.00082 0.00075
F2 0.00025 0.00068 0.00018
F3 -0.00046 -0.00041 -0.00003
F4 0.00149 0.01161 0.00152
F5 0.00012 0.00206 -0.00117
F6 0.00626 -0.00035 0.01169
F7 -0.00004 -0.00422 0.00171
F8 0.00241 0.00483 -0.00064
F9 -0.00234 -0.00206 -0.00533
F10 -0.00054 -0.00152 -0.00279
F11 -0.00042 -0.00051 0.00080
F12 0.00059 0.00027 -0.00257
F13 0.00028 -0.00026 -0.00036
F14 -0.00110 0.00056 -0.00133
F15 0.00060 0.00330 -0.00187
F16 -0.00634 -0.00514 0.01047
F17 -0.00123 0.00375 -0.00005
F18 -0.00059 -0.00001 -0.00006
F19 0.00021 -0.00282 -0.00183
F20 0.00033 -0.00008 -0.00276
F21 -0.00141 0.00099 0.00086
F22 0.00346 0.00006 0.00309
F23 0.00009 -0.00078 0.00020
F24 0.00062 -0.00247 -0.00155
F25 -0.03831 -0.01622 -0.07595
F26 -0.00089 -0.00313 0.00079
F27 -0.00555 0.00168 0.00743
F28 0.00464 0.00235 0.00456
F29 0.00003 0.00223 -0.00160
F30 0.00057 0.00174 0.00217
F31 0.00080 0.00128 0.00169
F32 0.00103 0.00020 -0.00007
F33 -0.00388 0.00145 0.00830
F34 0.00839 -0.00470 -0.00444
F35 0.00119 -0.00039 -0.00370
F36 0.00170 -0.00048 0.00487
F37 0.00098 0.00080 0.00071
F38 -0.00303 -0.00109 0.00272
F39 0.00258 0.00760 0.00802
F40 -0.00030 -0.00093 -0.00302
V1 0.00145 -0.00088 -0.01055
V2 0.00046 -0.00335 -0.00219
Co1 -0.00003 -0.00223 0.00017
Co2 0.00154 -0.00314 0.00373
Co3 0.00089 -0.00054 -0.00151
Co4 -0.00003 0.00081 0.00064
Co5 0.03673 0.02206 0.03299
Co6 0.00086 0.00526 0.00128
Co7 -0.01258 -0.01464 0.02004
Co8 0.00008 0.00243 -0.00146
Co9 -0.00147 -0.00251 -0.00757
Co10 -0.00021 -0.00234 0.00300

F25 moved by -0.00157 -0.00264 -0.01468
F1 -0.00066 0.00060 -0.00030
F2 0.00039 -0.00037 0.00031
F3 0.00010 -0.00177 -0.00167
F4 0.00143 -0.01312 -0.00103
F5 -0.00113 -0.00095 0.00060
F6 -0.00418 0.00022 -0.01262
F7 -0.00046 -0.00221 0.00102
F8 0.00263 0.00529 -0.00067
F9 0.00221 0.00263 0.00262
F10 -0.00030 -0.00097 -0.00381
F11 0.00021 0.00096 -0.00030
F12 0.00082 0.00114 -0.00463
F13 0.00003 -0.00082 0.00012
F14 0.00024 -0.00152 0.00013
F15 -0.00191 -0.00502 0.00359
F16 0.00511 0.00614 -0.00985
F17 -0.00073 0.00333 -0.00127
F18 -0.00049 -0.00095 0.00155
F19 -0.00059 0.00050 0.00213
F20 -0.00002 0.00044 -0.00375
F21 0.00054 -0.00135 0.00005
F22 -0.00336 0.00204 -0.00434
F23 -0.00048 0.00004 -0.00283
F24 -0.00044 0.00349 0.00239
F25 0.03948 0.01849 0.07454
F26 -0.00141 -0.00489 0.00013
F27 -0.00474 0.00144 0.00643
F28 0.00355 0.00189 0.00120
F29 -0.00035 0.00080 0.00185
F30 0.00109 0.00353 -0.00189
F31 -0.00131 -0.00090 0.00022
F32 0.00080 0.00027 -0.00111
F33 0.00509 -0.00010 -0.00892
F34 -0.00943 0.00393 0.00418
F35 -0.00025 -0.00014 0.00475
F36 0.00114 -0.00035 0.00383
F37 0.00157 -0.00031 0.00027
F38 -0.00090 -0.00054 -0.00013
F39 -0.00305 -0.00992 -0.01004
F40 -0.00005 -0.00162 -0.00553
V1 -0.00252 -0.00410 0.00592
V2 -0.00028 -0.00148 0.00080
Co1 -0.00022 0.00218 0.00000
Co2 -0.00139 0.00503 -0.00663
Co3 0.00068 -0.00123 0.00301
Co4 -0.00010 -0.00022 -0.00026
Co5 -0.04026 -0.02086 -0.03196
Co6 0.00016 -0.00466 0.00383
Co7 0.01233 0.01347 -0.02060
Co8 0.00017 0.00058 0.00490
Co9 0.00028 0.00016 0.00761
Co10 0.00090 0.00179 -0.00382

F26 moved by 0.01500 0.00000 0.00000
F1 -0.00021 -0.00030 0.00022
F2 0.00027 0.00023 0.00027
F3 -0.00028 -0.00082 -0.00054
F4 0.00394 -0.00032 0.00370
F5 0.00039 0.00087 -0.00116
F6 0.00172 0.00129 0.00033
F7 -0.00058 -0.00126 0.00146
F8 0.01462 0.01356 -0.00584
F9 -0.00020 0.00027 -0.00073
F10 -0.00084 -0.00170 -0.00279
F11 -0.00018 0.00003 0.00050
F12 0.00080 0.00092 -0.00274
F13 0.00020 -0.00053 -0.00011
F14 -0.00098 -0.00029 -0.00068
F15 -0.00144 -0.00285 -0.00049
F16 -0.00038 0.00107 0.00083
F17 0.00089 0.00545 -0.00095
F18 -0.00316 -0.01376 0.00773
F19 -0.00004 -0.00135 -0.00008
F20 0.00075 -0.00035 -0.00291
F21 -0.00052 -0.00005 0.00047
F22 -0.00001 0.00103 -0.00064
F23 -0.00025 -0.00043 -0.00131
F24 0.00014 0.00060 0.00037
F25 -0.00023 0.00089 -0.00019
F26 -0.09115 -0.11610 -0.02518
F27 -0.01333 -0.00906 0.00311
F28 0.00477 0.00280 0.00318
F29 -0.00011 0.00160 0.00045
F30 0.00087 0.00265 0.00006
F31 -0.00016 0.00031 0.00099
F32 0.00101 0.00024 -0.00028
F33 0.00070 0.00065 -0.00042
F34 -0.00083 0.00002 0.00010
F35 0.00011 0.00004 0.00006
F36 0.01239 0.01231 0.01680
F37 0.02252 0.01429 -0.02018
F38 -0.00138 -0.00027 0.00085
F39 -0.00032 -0.00116 -0.00074
F40 -0.00059 -0.00195 -0.00577
V1 -0.00237 -0.00918 -0.00187
V2 0.05398 0.09579 0.03264
Co1 -0.00007 -0.00043 -0.00016
Co2 -0.00129 0.00602 0.00368
Co3 0.00066 -0.00086 -0.00102
Co4 -0.00011 0.00045 -0.00006
Co5 0.00020 -0.00081 -0.00277
Co6 0.00059 0.00044 0.00208
Co7 -0.00003 -0.00152 -0.00053
Co8 0.00004 0.00317 0.00230
Co9 -0.00061 -0.00131 -0.00010
Co10 0.00010 -0.00034 -0.00188

F26 moved by -0.01500 0.00000 0.00000
F1 -0.00039 0.00009 0.00023
F2 0.00036 0.00010 0.00022
F3 -0.00008 -0.00135 -0.00117
F4 -0.00101 -0.00092 -0.00309
F5 -0.00141 0.00023 0.00059
F6 0.00059 -0.00142 -0.00080
F7 0.00004 -0.00512 0.00127
F8 -0.00966 -0.00311 0.00440
F9 0.00008 0.00030 -0.00194
F10 0.00000 -0.00079 -0.00381
F11 -0.00003 0.00042 0.00001
F12 0.00061 0.00050 -0.00446
F13 0.00011 -0.00055 -0.00014
F14 0.00013 -0.00069 -0.00053
F15 0.00014 0.00115 0.00219
F16 -0.00119 -0.00052 -0.00030
F17 -0.00286 0.00172 -0.00039
F18 0.00193 0.01288 -0.00629
F19 -0.00034 -0.00095 0.00038
F20 -0.00043 0.00071 -0.00360
F21 -0.00036 -0.00031 0.00045
F22 0.00001 0.00104 -0.00077
F23 -0.00014 -0.00031 -0.00134
F24 -0.00009 0.00056 0.00042
F25 -0.00082 0.00004 -0.00051
F26 0.08833 0.11033 0.02624
F27 0.00295 0.01220 0.01073
F28 0.00340 0.00144 0.00258
F29 -0.00022 0.00144 -0.00023
F30 0.00079 0.00261 0.00024
F31 -0.00031 0.00008 0.00094
F32 0.00082 0.00024 -0.00090
F33 0.00067 0.00059 -0.00055
F34 -0.00015 -0.00078 -0.00034
F35 0.00052 -0.00098 0.00103
F36 -0.00980 -0.01356 -0.00851
F37 -0.02044 -0.01432 0.02169
F38 -0.00255 -0.00135 0.00172
F39 -0.00034 -0.00142 -0.00091
F40 0.00022 -0.00060 -0.00276
V1 0.00152 0.00417 -0.00265
V2 -0.05222 -0.10242 -0.03424
Co1 -0.00019 0.00034 0.00036
Co2 0.00143 -0.00410 -0.00659
Co3 0.00091 -0.00090 0.00252
Co4 -0.00002 0.00011 0.00046
Co5 -0.00212 0.00270 0.00363
Co6 0.00044 0.00013 0.00304
Co7 0.00069 0.00166 -0.00083
Co8 0.00023 -0.00015 0.00115
Co9 -0.00054 -0.00093 0.00001
Co10 0.00077 -0.00021 0.00118

F26 moved by 0.00000 0.01500 -0.00001
F1 -0.00008 -0.00061 0.00023
F2 0.00055 -0.00004 0.00036
F3 -0.00049 -0.00040 -0.00009
F4 0.00437 -0.00172 0.00343
F5 -0.00160 -0.00143 -0.00106
F6 0.00324 0.00418 0.00209
F7 -0.00232 0.00379 0.00202
F8 0.01033 0.03520 -0.01384
F9 -0.00028 0.00034 0.00064
F10 -0.00117 -0.00271 -0.00178
F11 -0.00026 -0.00035 0.00107
F12 0.00069 0.00108 -0.00132
F13 0.00002 -0.00084 0.00002
F14 0.00092 -0.00297 -0.00147
F15 -0.00498 -0.00280 0.00712
F16 0.00058 0.00318 0.00279
F17 -0.00330 0.01169 -0.00179
F18 -0.01146 0.02375 -0.02533
F19 -0.00025 -0.00185 0.00132
F20 0.00154 -0.00133 -0.00215
F21 -0.00088 0.00030 0.00029
F22 -0.00012 0.00121 -0.00048
F23 -0.00035 -0.00054 -0.00130
F24 -0.00140 0.00301 -0.00022
F25 0.00061 0.00235 0.00009
F26 -0.10905 -0.34736 -0.06868
F27 -0.01296 0.01618 0.02227
F28 0.00577 0.00419 0.00340
F29 -0.00003 0.00163 -0.00139
F30 0.00097 0.00280 -0.00027
F31 0.00006 0.00064 0.00090
F32 0.00123 0.00013 0.00047
F33 0.00084 0.00093 -0.00032
F34 -0.00176 0.00162 0.00076
F35 0.00183 0.00228 -0.00136
F36 0.01428 -0.00543 0.01412
F37 0.01640 -0.00275 -0.01515
F38 -0.00024 0.00095 0.00009
F39 -0.00030 -0.00076 -0.00098
F40 -0.00008 -0.00373 -0.00891
V1 -0.00329 -0.02542 -0.00149
V2 0.09196 0.27515 0.08899
Co1 -0.00004 -0.00049 0.00025
Co2 0.00149 0.01334 -0.00166
Co3 0.00061 -0.00058 -0.00397
Co4 -0.00017 0.00149 -0.00145
Co5 -0.00171 -0.00397 -0.00956
Co6 0.00070 0.00043 0.00103
Co7 0.00002 -0.00695 -0.00042
Co8 -0.00057 0.00657 0.00270
Co9 -0.00065 -0.00216 0.00016
Co10 0.00073 -0.00124 0.00986

F26 moved by 0.00000 -0.01500 0.00001
F1 -0.00052 0.00041 0.00020
F2 0.00008 0.00038 0.00012
F3 0.00014 -0.00178 -0.00164
F4 -0.00148 0.00038 -0.00297
F5 0.00060 0.00257 0.00046
F6 -0.00088 -0.00425 -0.00248
F7 0.00181 -0.01025 0.00070
F8 -0.00546 -0.02613 0.01300
F9 0.00016 0.00023 -0.00334
F10 0.00034 0.00025 -0.00484
F11 0.00005 0.00081 -0.00058
F12 0.00073 0.00035 -0.00593
F13 0.00030 -0.00024 -0.00028
F14 -0.00180 0.00203 0.00025
F15 0.00363 0.00103 -0.00543
F16 -0.00215 -0.00264 -0.00223
F17 0.00133 -0.00472 0.00048
F18 0.01074 -0.02528 0.02750
F19 -0.00012 -0.00045 -0.00106
F20 -0.00125 0.00172 -0.00437
F21 0.00000 -0.00066 0.00062
F22 0.00012 0.00086 -0.00093
F23 -0.00004 -0.00019 -0.00135
F24 0.00145 -0.00184 0.00102
F25 -0.00169 -0.00146 -0.00078
F26 0.11761 0.36466 0.07656
F27 0.00305 -0.01334 -0.00893
F28 0.00240 0.00004 0.00235
F29 -0.00030 0.00142 0.00161
F30 0.00069 0.00245 0.00057
F31 -0.00054 -0.00025 0.00102
F32 0.00060 0.00035 -0.00168
F33 0.00053 0.00031 -0.00065
F34 0.00079 -0.00242 -0.00099
F35 -0.00120 -0.00322 0.00250
F36 -0.01161 0.00501 -0.00555
F37 -0.01386 0.00353 0.01620
F38 -0.00371 -0.00259 0.00250
F39 -0.00037 -0.00181 -0.00066
F40 -0.00028 0.00118 0.00047
V1 0.00244 0.02071 -0.00307
V2 -0.10297 -0.30416 -0.09810
Co1 -0.00022 0.00041 -0.00002
Co2 -0.00136 -0.01141 -0.00105
Co3 0.00096 -0.00122 0.00556
Co4 0.00004 -0.00093 0.00190
Co5 -0.00023 0.00603 0.01042
Co6 0.00032 0.00015 0.00412
Co7 0.00066 0.00714 -0.00101
Co8 0.00084 -0.00363 0.00070
Co9 -0.00050 -0.00006 -0.00024
Co10 0.00014 0.00056 -0.01063

F26 moved by 0.00157 0.00264 0.01468
F1 -0.00024 0.00013 0.00136
F2 0.00039 0.00013 0.00078
F3 -0.00051 -0.00019 0.00046
F4 0.00437 0.00091 0.00487
F5 -0.00116 -0.00039 0.00014
F6 0.00270 0.00243 -0.00123
F7 -0.00096 -0.00042 0.00113
F8 0.01126 0.02775 -0.00329
F9 -0.00024 0.00054 0.00097
F10 -0.00032 -0.00130 -0.00217
F11 -0.00003 0.00001 0.00136
F12 0.00071 0.00106 -0.00211
F13 0.00014 -0.00061 0.00044
F14 0.00012 -0.00154 -0.00024
F15 -0.00428 0.00086 0.00761
F16 -0.00064 0.00106 -0.00044
F17 -0.00151 0.00624 -0.00172
F18 0.00076 -0.01867 0.00115
F19 -0.00043 -0.00137 0.00262
F20 0.00028 0.00009 -0.00225
F21 -0.00042 -0.00017 0.00079
F22 -0.00003 0.00113 -0.00019
F23 0.00024 -0.00040 0.00004
F24 0.00032 0.00007 0.00029
F25 0.00012 0.00150 -0.00008
F26 -0.05492 -0.14749 -0.08895
F27 -0.00913 0.01982 0.01469
F28 0.00406 0.00251 0.00235
F29 -0.00023 0.00147 0.00144
F30 0.00049 0.00177 0.00134
F31 -0.00025 0.00017 0.00129
F32 0.00135 0.00024 0.00090
F33 0.00076 0.00065 -0.00001
F34 -0.00108 0.00073 0.00026
F35 0.00011 -0.00048 -0.00004
F36 0.01638 0.01071 0.01238
F37 -0.00880 -0.01176 -0.00236
F38 -0.00080 0.00004 0.00029
F39 -0.00039 -0.00129 0.00017
F40 -0.00047 -0.00258 0.00094
V1 -0.00175 -0.01076 0.00204
V2 0.04244 0.11607 0.06855
Co1 -0.00005 -0.00049 -0.00220
Co2 0.00194 0.00498 -0.00569
Co3 0.00047 -0.00199 -0.00350
Co4 0.00000 0.00059 -0.00326
Co5 -0.00155 -0.00451 -0.00420
Co6 0.00057 -0.00004 -0.00070
Co7 0.00001 -0.00170 -0.00014
Co8 0.00013 0.00279 -0.00223
Co9 -0.00049 -0.00070 -0.00210
Co10 0.00051 0.00242 -0.00156

F26 moved by -0.00157 -0.00264 -0.01468
F1 -0.00036 -0.00033 -0.00090
F2 0.00024 0.00019 -0.00029
F3 0.00016 -0.00197 -0.00216
F4 -0.00132 -0.00213 -0.00417
F5 0.00014 0.00149 -0.00073
F6 -0.00036 -0.00253 0.00073
F7 0.00043 -0.00598 0.00158
F8 -0.00627 -0.01775 0.00166
F9 0.00012 0.00003 -0.00362
F10 -0.00051 -0.00118 -0.00443
F11 -0.00018 0.00044 -0.00085
F12 0.00070 0.00036 -0.00510
F13 0.00017 -0.00047 -0.00068
F14 -0.00097 0.00055 -0.00097
F15 0.00279 -0.00247 -0.00566
F16 -0.00094 -0.00052 0.00095
F17 -0.00046 0.00079 0.00038
F18 -0.00183 0.01766 0.00017
F19 0.00005 -0.00094 -0.00230
F20 0.00003 0.00029 -0.00425
F21 -0.00046 -0.00018 0.00013
F22 0.00003 0.00095 -0.00121
F23 -0.00063 -0.00033 -0.00267
F24 -0.00026 0.00109 0.00050
F25 -0.00117 -0.00056 -0.00061
F26 0.05407 0.14353 0.08852
F27 -0.00096 -0.01725 -0.00098
F28 0.00409 0.00172 0.00339
F29 -0.00010 0.00157 -0.00122
F30 0.00117 0.00348 -0.00103
F31 -0.00023 0.00022 0.00064
F32 0.00049 0.00024 -0.00207
F33 0.00061 0.00060 -0.00096
F34 0.00009 -0.00149 -0.00050
F35 0.00052 -0.00046 0.00114
F36 -0.01407 -0.01187 -0.00387
F37 0.01138 0.01225 0.00314
F38 -0.00314 -0.00167 0.00228
F39 -0.00028 -0.00128 -0.00182
F40 0.00011 0.00008 -0.00962
V1 0.00090 0.00587 -0.00652
V2 -0.04335 -0.12415 -0.06785
Co1 -0.00021 0.00040 0.00238
Co2 -0.00173 -0.00293 0.00281
Co3 0.00110 0.00019 0.00499
Co4 -0.00013 -0.00002 0.00363
Co5 -0.00041 0.00633 0.00504
Co6 0.00046 0.00060 0.00579
Co7 0.00065 0.00183 -0.00123
Co8 0.00014 0.00019 0.00561
Co9 -0.00066 -0.00152 0.00199
Co10 0.00035 -0.00294 0.00085

F27 moved by 0.01500 0.00000 0.00000
F1 -0.00042 -0.00025 -0.00107
F2 0.00028 0.00006 -0.00056
F3 0.00036 -0.00247 -0.00282
F4 0.00253 -0.00210 -0.00048
F5 0.00089 0.00162 -0.00192
F6 0.00054 -0.00085 0.00080
F7 0.00065 -0.00548 0.00196
F8 0.01541 0.01947 -0.01281
F9 0.00010 0.00011 -0.00353
F10 -0.00114 -0.00087 -0.00343
F11 -0.00016 0.00054 -0.00135
F12 0.00366 -0.00079 -0.00616
F13 0.00011 -0.00056 -0.00096
F14 -0.00146 0.00035 -0.00146
F15 -0.00168 -0.00246 0.00004
F16 -0.00020 0.00056 0.00114
F17 -0.00039 0.00168 0.00010
F18 -0.00635 0.00069 0.00431
F19 0.00011 -0.00123 -0.00342
F20 0.00159 0.00117 -0.00677
F21 -0.00043 -0.00026 -0.00002
F22 -0.00007 0.00108 -0.00129
F23 -0.00062 -0.00016 -0.00277
F24 -0.00012 0.00108 0.00027
F25 -0.00068 0.00025 -0.00071
F26 -0.00915 -0.01202 -0.00148
F27 -0.26896 0.07172 0.20251
F28 0.00460 0.00206 0.00374
F29 0.00002 0.00152 -0.00186
F30 0.00114 0.00367 -0.00122
F31 -0.00029 0.00015 0.00049
F32 0.00035 0.00028 -0.00290
F33 0.00071 0.00075 -0.00103
F34 -0.00039 -0.00068 -0.00045
F35 0.00049 0.00048 -0.00028
F36 0.03027 -0.01077 0.00773
F37 0.01438 -0.00664 -0.02015
F38 -0.00226 -0.00109 0.00197
F39 -0.00016 -0.00109 -0.00257
F40 -0.00144 0.00002 -0.00422
V1 -0.00210 0.00184 -0.00653
V2 0.21989 -0.06284 -0.17529
Co1 -0.00026 0.00088 0.00354
Co2 -0.00024 0.00522 0.00904
Co3 -0.00063 0.00041 0.00596
Co4 -0.00009 -0.00005 0.00516
Co5 -0.00060 0.00313 0.00234
Co6 0.00040 0.00021 0.00610
Co7 -0.00022 -0.00093 0.00079
Co8 0.00231 -0.00320 0.00756
Co9 -0.00070 -0.00181 0.00266
Co10 0.00037 -0.00239 0.00131

F27 moved by -0.01500 0.00000 0.00000
F1 -0.00018 0.00005 0.00153
F2 0.00035 0.00027 0.00106
F3 -0.00071 0.00032 0.00113
F4 0.00034 0.00085 0.00100
F5 -0.00192 -0.00052 0.00136
F6 0.00178 0.00072 -0.00129
F7 -0.00119 -0.00093 0.00075
F8 -0.01057 -0.00984 0.01181
F9 -0.00022 0.00047 0.00087
F10 0.00035 -0.00162 -0.00310
F11 -0.00005 -0.00009 0.00186
F12 -0.00217 0.00216 -0.00112
F13 0.00020 -0.00051 0.00072
F14 0.00062 -0.00133 0.00026
F15 0.00038 0.00077 0.00165
F16 -0.00139 -0.00002 -0.00063
F17 -0.00159 0.00539 -0.00143
F18 0.00530 -0.00166 -0.00304
F19 -0.00050 -0.00107 0.00376
F20 -0.00129 -0.00078 0.00021
F21 -0.00045 -0.00010 0.00094
F22 0.00007 0.00099 -0.00011
F23 0.00023 -0.00057 0.00015
F24 0.00017 0.00007 0.00053
F25 -0.00038 0.00067 0.00001
F26 0.00713 0.00397 0.00223
F27 0.27053 -0.07373 -0.20300
F28 0.00355 0.00217 0.00200
F29 -0.00036 0.00152 0.00211
F30 0.00051 0.00157 0.00154
F31 -0.00019 0.00023 0.00144
F32 0.00149 0.00019 0.00174
F33 0.00065 0.00049 0.00007
F34 -0.00059 -0.00009 0.00022
F35 0.00014 -0.00144 0.00140
F36 -0.02824 0.01041 0.00095
F37 -0.01214 0.00723 0.02149
F38 -0.00168 -0.00054 0.00059
F39 -0.00051 -0.00149 0.00095
F40 0.00109 -0.00263 -0.00428
V1 0.00130 -0.00676 0.00206
V2 -0.23064 0.06322 0.18818
Co1 0.00000 -0.00098 -0.00339
Co2 0.00042 -0.00336 -0.01209
Co3 0.00211 -0.00222 -0.00447
Co4 -0.00003 0.00061 -0.00482
Co5 -0.00135 -0.00124 -0.00149
Co6 0.00062 0.00037 -0.00102
Co7 0.00089 0.00111 -0.00219
Co8 -0.00198 0.00628 -0.00424
Co9 -0.00045 -0.00041 -0.00279
Co10 0.00049 0.00185 -0.00208

F27 moved by 0.00000 0.01500 -0.00001
F1 -0.00023 -0.00030 0.00037
F2 0.00038 0.00015 0.00052
F3 -0.00040 -0.00053 0.00003
F4 0.00114 -0.00008 0.00067
F5 -0.00108 -0.00004 0.00015
F6 0.00158 0.00059 -0.00080
F7 -0.00116 -0.00060 0.00108
F8 0.01803 0.00147 -0.01372
F9 -0.00011 0.00033 -0.00073
F10 -0.00035 -0.00270 -0.00217
F11 -0.00013 -0.00008 0.00083
F12 -0.00110 0.00116 -0.00144
F13 0.00013 -0.00060 0.00016
F14 0.00008 -0.00104 -0.00044
F15 -0.00048 -0.00028 0.00153
F16 -0.00093 0.00049 -0.00014
F17 -0.00152 0.00539 -0.00116
F18 0.00057 -0.00432 -0.00223
F19 -0.00029 -0.00122 0.00137
F20 0.00091 -0.00076 -0.00358
F21 -0.00056 0.00001 0.00057
F22 0.00000 0.00106 -0.00059
F23 -0.00023 -0.00050 -0.00130
F24 0.00010 0.00044 0.00026
F25 -0.00034 0.00076 -0.00030
F26 -0.01195 0.01103 0.01823
F27 0.06720 -0.06851 -0.05728
F28 0.00420 0.00253 0.00286
F29 -0.00020 0.00151 0.00058
F30 0.00089 0.00266 0.00008
F31 -0.00013 0.00036 0.00110
F32 0.00115 0.00009 0.00036
F33 0.00070 0.00066 -0.00039
F34 -0.00066 -0.00005 -0.00004
F35 0.00022 -0.00060 0.00045
F36 -0.00819 -0.00135 0.00416
F37 -0.00227 0.00362 0.00676
F38 -0.00165 -0.00042 0.00093
F39 -0.00036 -0.00128 -0.00057
F40 -0.00069 0.00111 -0.00784
V1 0.00017 -0.00817 -0.00067
V2 -0.06275 0.05336 0.05936
Co1 -0.00005 -0.00052 -0.00108
Co2 0.00040 0.00062 -0.00532
Co3 0.00082 0.00026 -0.00232
Co4 -0.00010 0.00078 -0.00152
Co5 -0.00123 -0.00054 -0.00048
Co6 0.00060 0.00048 0.00185
Co7 0.00037 -0.00029 -0.00041
Co8 -0.00040 0.00453 0.00270
Co9 -0.00059 -0.00137 -0.00039
Co10 0.00045 0.00067 -0.00002

F27 moved by 0.00000 -0.01500 0.00001
F1 -0.00036 0.00009 0.00007
F2 0.00025 0.00018 -0.00004
F3 0.00005 -0.00166 -0.00177
F4 0.00178 -0.00121 -0.00016
F5 0.00009 0.00117 -0.00075
F6 0.00072 -0.00075 0.00035
F7 0.00066 -0.00589 0.00167
F8 -0.01328 0.00867 0.01263
F9 -0.00001 0.00024 -0.00197
F10 -0.00047 0.00024 -0.00444
F11 -0.00009 0.00054 -0.00035
F12 0.00257 0.00024 -0.00582
F13 0.00018 -0.00048 -0.00042
F14 -0.00095 0.00008 -0.00078
F15 -0.00086 -0.00146 0.00015
F16 -0.00064 0.00006 0.00069
F17 -0.00045 0.00162 -0.00016
F18 -0.00166 0.00340 0.00357
F19 -0.00009 -0.00109 -0.00112
F20 -0.00060 0.00114 -0.00295
F21 -0.00032 -0.00037 0.00034
F22 0.00000 0.00102 -0.00082
F23 -0.00016 -0.00023 -0.00136
F24 -0.00005 0.00073 0.00054
F25 -0.00072 0.00016 -0.00040
F26 0.00932 -0.01850 -0.01661
F27 -0.07772 0.07300 0.07121
F28 0.00395 0.00169 0.00290
F29 -0.00013 0.00153 -0.00038
F30 0.00077 0.00260 0.00021
F31 -0.00035 0.00002 0.00083
F32 0.00067 0.00039 -0.00158
F33 0.00067 0.00058 -0.00059
F34 -0.00032 -0.00073 -0.00020
F35 0.00042 -0.00034 0.00066
F36 0.01103 0.00041 0.00460
F37 0.00499 -0.00320 -0.00612
F38 -0.00230 -0.00122 0.00166
F39 -0.00030 -0.00130 -0.00109
F40 0.00029 -0.00354 -0.00077
V1 -0.00101 0.00338 -0.00391
V2 0.06359 -0.06010 -0.06130
Co1 -0.00021 0.00044 0.00133
Co2 -0.00022 0.00139 0.00256
Co3 0.00074 -0.00206 0.00390
Co4 -0.00003 -0.00022 0.00198
Co5 -0.00071 0.00249 0.00136
Co6 0.00042 0.00009 0.00331
Co7 0.00029 0.00044 -0.00097
Co8 0.00067 -0.00156 0.00073
Co9 -0.00056 -0.00086 0.00033
Co10 0.00041 -0.00127 -0.00070

F27 moved by 0.00157 0.00264 0.01468
F1 -0.00021 0.00013 0.00203
F2 0.00019 0.00048 0.00130
F3 -0.00082 0.00079 0.00174
F4 0.00066 0.00083 0.00101
F5 -0.00063 0.00043 0.00119
F6 0.00182 0.00069 -0.00130
F7 -0.00080 -0.00203 0.00073
F8 -0.00521 -0.00474 -0.00200
F9 -0.00028 0.00051 0.00145
F10 0.00435 -0.00199 0.00378
F11 0.00007 -0.00011 0.00235
F12 -0.00137 0.00207 -0.00194
F13 0.00035 -0.00033 0.00096
F14 -0.00078 -0.00005 0.00114
F15 -0.00003 0.00052 0.00174
F16 -0.00135 -0.00010 -0.00089
F17 -0.00155 0.00520 -0.00146
F18 0.00127 -0.00517 0.02891
F19 -0.00058 -0.00101 0.00406
F20 -0.00179 -0.00101 0.00100
F21 -0.00032 -0.00017 0.00119
F22 0.00015 0.00089 0.00008
F23 0.00042 -0.00069 0.00077
F24 0.00101 -0.00100 0.00102
F25 -0.00051 0.00038 0.00014
F26 -0.00768 0.01325 0.00888
F27 0.18300 -0.06779 -0.20599
F28 0.00335 0.00205 0.00168
F29 -0.00042 0.00132 0.00394
F30 0.00032 0.00110 0.00213
F31 -0.00025 0.00015 0.00164
F32 0.00164 0.00027 0.00225
F33 0.00059 0.00032 0.00027
F34 -0.00045 -0.00032 0.00030
F35 -0.00076 -0.00217 0.00132
F36 -0.00035 -0.00082 -0.01172
F37 -0.00331 0.00389 0.01384
F38 -0.00121 -0.00041 0.00019
F39 -0.00055 -0.00162 0.00164
F40 0.00112 -0.00499 -0.00301
V1 0.00054 -0.00592 0.00317
V2 -0.16986 0.06177 0.18231
Co1 0.00008 -0.00151 -0.00498
Co2 0.00118 -0.00319 -0.00907
Co3 0.00035 -0.00375 -0.00563
Co4 -0.00002 0.00025 -0.00601
Co5 -0.00119 -0.00107 -0.00197
Co6 0.00062 0.00050 -0.00228
Co7 0.00051 0.00200 -0.00266
Co8 -0.00100 0.00763 -0.00615
Co9 -0.00041 0.00014 -0.00382
Co10 0.00005 0.00441 -0.00923

F27 moved by -0.00157 -0.00264 -0.01468
F1 -0.00039 -0.00034 -0.00160
F2 0.00044 -0.00015 -0.00082
F3 0.00047 -0.00298 -0.00346
F4 0.00224 -0.00211 -0.00051
F5 -0.00037 0.00070 -0.00178
F6 0.00051 -0.00083 0.00081
F7 0.00026 -0.00434 0.00199
F8 0.01032 0.01477 0.00053
F9 0.00016 0.00006 -0.00416
F10 -0.00540 -0.00049 -0.01069
F11 -0.00029 0.00056 -0.00187
F12 0.00281 -0.00069 -0.00524
F13 -0.00004 -0.00074 -0.00122
F14 -0.00010 -0.00091 -0.00235
F15 -0.00129 -0.00224 -0.00007
F16 -0.00023 0.00064 0.00139
F17 -0.00043 0.00184 0.00013
F18 -0.00230 0.00407 -0.02642
F19 0.00020 -0.00129 -0.00380
F20 0.00218 0.00143 -0.00763
F21 -0.00056 -0.00018 -0.00027
F22 -0.00015 0.00119 -0.00149
F23 -0.00082 -0.00004 -0.00343
F24 -0.00094 0.00214 -0.00023
F25 -0.00055 0.00054 -0.00085
F26 0.00523 -0.02082 -0.00785
F27 -0.18275 0.06808 0.21454
F28 0.00481 0.00218 0.00409
F29 0.00009 0.00171 -0.00372
F30 0.00134 0.00417 -0.00184
F31 -0.00023 0.00024 0.00029
F32 0.00018 0.00020 -0.00346
F33 0.00078 0.00092 -0.00125
F34 -0.00053 -0.00046 -0.00054
F35 0.00138 0.00121 -0.00021
F36 0.00323 -0.00001 0.02020
F37 0.00594 -0.00343 -0.01290
F38 -0.00274 -0.00122 0.00240
F39 -0.00011 -0.00096 -0.00331
F40 -0.00148 0.00250 -0.00550
V1 -0.00135 0.00100 -0.00771
V2 0.15950 -0.06402 -0.17876
Co1 -0.00034 0.00143 0.00521
Co2 -0.00098 0.00514 0.00628
Co3 0.00124 0.00203 0.00716
Co4 -0.00011 0.00031 0.00647
Co5 -0.00076 0.00299 0.00289
Co6 0.00040 0.00007 0.00745
Co7 0.00015 -0.00183 0.00132
Co8 0.00128 -0.00473 0.00965
Co9 -0.00075 -0.00238 0.00376
Co10 0.00079 -0.00494 0.00845

F28 moved by 0.01500 0.00000 0.00000
F1 -0.00026 0.00038 0.00140
F2 0.00030 0.00023 0.00072
F3 -0.00018 -0.00094 -0.00002
F4 0.00133 -0.00092 0.00067
F5 -0.00036 0.00076 -0.00003
F6 -0.00324 -0.00092 -0.00667
F7 -0.00957 0.00371 0.00165
F8 0.00306 0.00662 -0.00120
F9 -0.00015 0.00028 0.00050
F10 0.00027 -0.00042 -0.00326
F11 -0.00005 0.00022 0.00084
F12 0.00057 0.00078 -0.00416
F13 0.00018 -0.00055 0.00035
F14 -0.00054 -0.00020 -0.00030
F15 -0.00063 -0.00168 0.00142
F16 0.01019 0.00740 0.02068
F17 0.00872 -0.00914 0.01272
F18 -0.00103 0.00020 -0.00026
F19 -0.00034 -0.00126 0.00171
F20 -0.00072 0.00109 -0.00315
F21 -0.00024 -0.00031 0.00136
F22 0.00001 0.00106 0.00003
F23 0.00032 -0.00013 0.00031
F24 -0.00101 0.00190 0.00118
F25 -0.00180 -0.00063 0.00054
F26 -0.00046 -0.00233 0.00007
F27 -0.00462 0.00169 0.00611
F28 -0.24367 -0.08201 -0.21153
F29 -0.00031 0.00172 0.00201
F30 0.00047 0.00195 0.00241
F31 -0.00024 0.00006 0.00172
F32 0.00102 0.00006 0.00028
F33 0.00071 0.00055 0.00026
F34 0.00073 -0.00130 0.00081
F35 0.00145 0.00125 0.00135
F36 0.00103 -0.00007 0.00350
F37 0.00186 -0.00005 -0.00030
F38 0.02971 0.01010 0.00132
F39 -0.00067 -0.00106 0.00238
F40 0.00074 0.00365 -0.00052
V1 0.20662 0.06934 0.18854
V2 -0.00134 -0.00624 0.00319
Co1 -0.00025 -0.00012 -0.00280
Co2 0.00024 0.00188 -0.00285
Co3 0.00063 -0.00147 0.00035
Co4 0.00013 0.00031 -0.00229
Co5 -0.00125 0.00250 -0.00037
Co6 0.00046 -0.00010 -0.00077
Co7 0.00183 -0.00368 -0.01069
Co8 0.00028 -0.00160 -0.00243
Co9 -0.00032 -0.00027 -0.00478
Co10 0.00037 -0.00227 -0.00198

F28 moved by -0.01500 0.00000 0.00000
F1 -0.00033 -0.00058 -0.00095
F2 0.00033 0.00010 -0.00023
F3 -0.00018 -0.00123 -0.00168
F4 0.00156 -0.00035 -0.00015
F5 -0.00065 0.00036 -0.00055
F6 0.00557 0.00077 0.00601
F7 0.00880 -0.01021 0.00085
F8 0.00199 0.00352 -0.00010
F9 0.00003 0.00029 -0.00317
F10 -0.00111 -0.00207 -0.00334
F11 -0.00017 0.00024 -0.00033
F12 0.00083 0.00062 -0.00304
F13 0.00013 -0.00053 -0.00059
F14 -0.00032 -0.00077 -0.00091
F15 -0.00068 -0.00004 0.00026
F16 -0.01152 -0.00678 -0.01993
F17 -0.01061 0.01580 -0.01377
F18 -0.00005 -0.00117 0.00177
F19 -0.00005 -0.00105 -0.00140
F20 0.00104 -0.00071 -0.00335
F21 -0.00064 -0.00004 -0.00044
F22 -0.00001 0.00101 -0.00143
F23 -0.00071 -0.00060 -0.00295
F24 0.00106 -0.00074 -0.00038
F25 0.00072 0.00154 -0.00123
F26 -0.00184 -0.00570 0.00085
F27 -0.00567 0.00144 0.00776
F28 0.24290 0.08106 0.20397
F29 -0.00002 0.00132 -0.00177
F30 0.00120 0.00331 -0.00210
F31 -0.00024 0.00033 0.00022
F32 0.00082 0.00041 -0.00145
F33 0.00066 0.00069 -0.00123
F34 -0.00170 0.00052 -0.00104
F35 -0.00081 -0.00219 -0.00023
F36 0.00181 -0.00076 0.00519
F37 0.00070 0.00055 0.00131
F38 -0.03276 -0.01123 0.00133
F39 0.00000 -0.00152 -0.00400
F40 -0.00106 -0.00622 -0.00804
V1 -0.19955 -0.06908 -0.17986
V2 0.00152 0.00139 -0.00460
Co1 -0.00001 0.00003 0.00297
Co2 -0.00005 0.00005 -0.00007
Co3 0.00094 -0.00030 0.00115
Co4 -0.00026 0.00025 0.00267
Co5 -0.00070 -0.00058 0.00127
Co6 0.00057 0.00067 0.00587
Co7 -0.00114 0.00381 0.00922
Co8 -0.00003 0.00458 0.00585
Co9 -0.00084 -0.00195 0.00465
Co10 0.00049 0.00171 0.00119

F28 moved by 0.00000 0.01500 -0.00001
F1 -0.00032 0.00027 0.00088
F2 0.00026 0.00023 0.00038
F3 -0.00014 -0.00109 -0.00077
F4 0.00160 -0.00089 0.00021
F5 -0.00031 0.00086 -0.00022
F6 0.00017 -0.00399 -0.00134
F7 0.01035 0.01635 0.02200
F8 0.00310 0.00697 -0.00099
F9 -0.00011 0.00029 -0.00060
F10 0.00024 -0.00037 -0.00331
F11 -0.00003 0.00039 0.00038
F12 0.00083 0.00123 -0.00440
F13 0.00020 -0.00048 0.00002
F14 -0.00062 -0.00015 -0.00049
F15 -0.00081 -0.00098 0.00073
F16 0.00215 0.00424 0.00722
F17 -0.01463 -0.00100 -0.01442
F18 -0.00094 0.00018 0.00021
F19 -0.00023 -0.00113 0.00060
F20 -0.00058 0.00106 -0.00315
F21 -0.00027 -0.00038 0.00079
F22 0.00002 0.00102 -0.00039
F23 0.00011 -0.00025 -0.00041
F24 -0.00049 0.00130 0.00123
F25 -0.00102 -0.00012 0.00003
F26 -0.00048 -0.00196 0.00043
F27 -0.00521 0.00198 0.00680
F28 -0.07742 -0.07931 -0.08367
F29 -0.00025 0.00162 0.00094
F30 0.00059 0.00210 0.00136
F31 -0.00033 0.00000 0.00125
F32 0.00092 0.00030 -0.00049
F33 0.00067 0.00052 -0.00016
F34 -0.00003 -0.00088 0.00021
F35 0.00074 0.00017 0.00098
F36 0.00092 0.00009 0.00375
F37 0.00142 0.00045 0.00015
F38 0.00883 -0.00247 0.00120
F39 -0.00045 -0.00129 0.00055
F40 0.00223 0.00456 0.00023
V1 0.06851 0.06127 0.07115
V2 -0.00027 -0.00801 0.00095
Co1 -0.00018 0.00006 -0.00080
Co2 0.00008 0.00060 -0.00136
Co3 0.00058 -0.00231 0.00139
Co4 0.00005 -0.00005 -0.00052
Co5 -0.00096 0.00226 0.00020
Co6 0.00044 0.00001 0.00104
Co7 0.00056 -0.00054 -0.00506
Co8 0.00028 -0.00058 -0.00108
Co9 -0.00046 -0.00037 -0.00216
Co10 0.00064 -0.00179 -0.00143

F28 moved by 0.00000 -0.01500 0.00001
F1 -0.00027 -0.00049 -0.00045
F2 0.00037 0.00010 0.00010
F3 -0.00021 -0.00109 -0.00094
F4 0.00128 -0.00036 0.00030
F5 -0.00071 0.00025 -0.00036
F6 0.00217 0.00388 0.00070
F7 -0.01056 -0.02200 -0.01847
F8 0.00194 0.00313 -0.00031
F9 0.00000 0.00029 -0.00212
F10 -0.00109 -0.00214 -0.00329
F11 -0.00019 0.00006 0.00011
F12 0.00058 0.00017 -0.00280
F13 0.00011 -0.00060 -0.00027
F14 -0.00024 -0.00083 -0.00072
F15 -0.00049 -0.00071 0.00095
F16 -0.00386 -0.00376 -0.00706
F17 0.01290 0.00807 0.01332
F18 -0.00013 -0.00115 0.00134
F19 -0.00015 -0.00118 -0.00032
F20 0.00091 -0.00071 -0.00336
F21 -0.00061 0.00003 0.00012
F22 -0.00002 0.00106 -0.00103
F23 -0.00051 -0.00049 -0.00227
F24 0.00057 -0.00017 -0.00043
F25 -0.00003 0.00105 -0.00075
F26 -0.00184 -0.00612 0.00051
F27 -0.00510 0.00114 0.00708
F28 0.08534 0.08511 0.08887
F29 -0.00008 0.00141 -0.00073
F30 0.00108 0.00318 -0.00109
F31 -0.00015 0.00039 0.00067
F32 0.00091 0.00018 -0.00070
F33 0.00069 0.00072 -0.00083
F34 -0.00096 0.00011 -0.00047
F35 -0.00014 -0.00116 0.00013
F36 0.00194 -0.00094 0.00497
F37 0.00112 0.00005 0.00087
F38 -0.01278 0.00072 0.00141
F39 -0.00021 -0.00129 -0.00224
F40 -0.00272 -0.00735 -0.00898
V1 -0.06937 -0.06815 -0.07561
V2 0.00048 0.00326 -0.00246
Co1 -0.00008 -0.00015 0.00102
Co2 0.00011 0.00129 -0.00154
Co3 0.00099 0.00056 0.00012
Co4 -0.00018 0.00062 0.00095
Co5 -0.00100 -0.00041 0.00073
Co6 0.00059 0.00057 0.00414
Co7 0.00007 0.00080 0.00382
Co8 -0.00002 0.00363 0.00461
Co9 -0.00070 -0.00188 0.00214
Co10 0.00023 0.00128 0.00065

F28 moved by 0.00157 0.00264 0.01468
F1 -0.00020 0.00059 0.00204
F2 0.00037 0.00015 0.00106
F3 -0.00023 -0.00088 0.00064
F4 0.00231 -0.00230 0.00079
F5 -0.00044 0.00054 0.00017
F6 -0.00422 -0.00364 0.02312
F7 0.00308 0.01757 0.00840
F8 0.00317 0.00690 -0.00142
F9 -0.00055 0.00019 0.00270
F10 0.00043 -0.00017 -0.00324
F11 -0.00006 0.00009 0.00134
F12 0.00049 0.00048 -0.00419
F13 0.00014 -0.00067 0.00070
F14 -0.00044 -0.00034 -0.00010
F15 -0.00142 -0.00247 0.00166
F16 0.00487 0.00607 0.01970
F17 0.01038 -0.00941 0.00398
F18 -0.00129 0.00039 -0.00062
F19 -0.00042 -0.00140 0.00292
F20 -0.00097 0.00146 -0.00306
F21 -0.00012 -0.00038 0.00191
F22 -0.00011 0.00124 0.00055
F23 0.00055 0.00012 0.00134
F24 -0.00121 0.00253 0.00159
F25 -0.00077 0.00003 0.00154
F26 -0.00065 -0.00293 -0.00023
F27 -0.00425 0.00164 0.00553
F28 -0.24816 -0.10879 -0.28205
F29 -0.00042 0.00180 0.00317
F30 0.00038 0.00171 0.00360
F31 -0.00026 -0.00001 0.00227
F32 0.00114 -0.00011 0.00095
F33 0.00087 0.00069 0.00078
F34 -0.00034 -0.00044 0.00170
F35 0.00145 0.00142 0.00137
F36 0.00038 0.00024 0.00271
F37 0.00208 -0.00027 -0.00085
F38 0.00789 0.00026 -0.01702
F39 -0.00073 -0.00102 0.00374
F40 0.00209 0.00629 0.00073
V1 0.22268 0.09248 0.25396
V2 -0.00091 -0.00652 0.00585
Co1 -0.00023 -0.00001 -0.00485
Co2 -0.00005 0.00306 -0.00374
Co3 0.00066 -0.00118 -0.00038
Co4 0.00021 0.00066 -0.00412
Co5 0.00069 0.00623 -0.00727
Co6 0.00052 -0.00066 -0.00332
Co7 0.00111 -0.00501 -0.01096
Co8 0.00007 -0.00330 -0.00446
Co9 -0.00029 -0.00018 -0.00764
Co10 0.00071 -0.00274 -0.00297

F28 moved by -0.00157 -0.00264 -0.01468
F1 -0.00040 -0.00080 -0.00160
F2 0.00026 0.00019 -0.00058
F3 -0.00012 -0.00128 -0.00234
F4 0.00058 0.00102 -0.00029
F5 -0.00057 0.00058 -0.00076
F6 0.00633 0.00342 -0.02290
F7 -0.00363 -0.02340 -0.00565
F8 0.00188 0.00323 0.00011
F9 0.00043 0.00038 -0.00539
F10 -0.00127 -0.00232 -0.00336
F11 -0.00016 0.00036 -0.00084
F12 0.00092 0.00094 -0.00300
F13 0.00018 -0.00040 -0.00095
F14 -0.00042 -0.00063 -0.00111
F15 0.00011 0.00075 0.00001
F16 -0.00637 -0.00545 -0.01886
F17 -0.01221 0.01610 -0.00538
F18 0.00020 -0.00135 0.00211
F19 0.00004 -0.00091 -0.00264
F20 0.00129 -0.00109 -0.00345
F21 -0.00077 0.00003 -0.00099
F22 0.00011 0.00083 -0.00195
F23 -0.00094 -0.00086 -0.00398
F24 0.00126 -0.00137 -0.00079
F25 -0.00030 0.00087 -0.00223
F26 -0.00163 -0.00504 0.00115
F27 -0.00605 0.00150 0.00834
F28 0.23841 0.10652 0.27390
F29 0.00008 0.00124 -0.00295
F30 0.00128 0.00354 -0.00331
F31 -0.00022 0.00040 -0.00034
F32 0.00069 0.00059 -0.00214
F33 0.00049 0.00055 -0.00176
F34 -0.00063 -0.00034 -0.00194
F35 -0.00082 -0.00236 -0.00026
F36 0.00248 -0.00107 0.00600
F37 0.00048 0.00076 0.00183
F38 -0.01183 -0.00195 0.01911
F39 0.00007 -0.00155 -0.00539
F40 -0.00251 -0.00898 -0.00929
V1 -0.20556 -0.09091 -0.24504
V2 0.00107 0.00160 -0.00727
Co1 -0.00002 -0.00009 0.00505
Co2 0.00023 -0.00114 0.00086
Co3 0.00091 -0.00060 0.00186
Co4 -0.00034 -0.00010 0.00453
Co5 -0.00262 -0.00427 0.00819
Co6 0.00051 0.00125 0.00846
Co7 -0.00045 0.00516 0.00956
Co8 0.00020 0.00633 0.00788
Co9 -0.00086 -0.00206 0.00758
Co10 0.00016 0.00217 0.00221

F29 moved by 0.01500 0.00000 0.00000
F1 0.00009 -0.00047 0.00007
F2 0.01464 -0.01266 -0.00378
F3 -0.00335 0.00051 0.00096
F4 0.00111 -0.00020 0.00032
F5 0.00541 0.00799 -0.00437
F6 0.00116 -0.00015 -0.00027
F7 -0.00016 -0.00352 0.00114
F8 0.00251 0.00498 -0.00069
F9 -0.00018 0.00025 -0.00070
F10 -0.00039 -0.00117 -0.00347
F11 -0.00052 -0.00026 -0.00002
F12 0.00066 0.00079 -0.00389
F13 0.00041 0.00511 0.00436
F14 0.00005 -0.00412 0.00173
F15 -0.00022 -0.00039 0.00100
F16 -0.00068 0.00023 0.00021
F17 -0.00098 0.00350 -0.00071
F18 -0.00416 -0.00034 -0.00053
F19 0.00002 -0.00137 0.00226
F20 0.00010 0.00024 -0.00344
F21 -0.00104 0.00096 0.00746
F22 -0.00003 0.00120 -0.00045
F23 -0.00028 -0.00027 -0.00131
F24 0.00336 -0.00423 -0.00568
F25 -0.00040 0.00022 -0.00013
F26 -0.00110 -0.00389 0.00037
F27 -0.00495 0.00153 0.00666
F28 0.00393 0.00203 0.00265
F29 -0.05010 0.00568 0.02075
F30 0.00136 0.00330 -0.00026
F31 0.00370 0.00458 -0.00310
F32 0.00102 -0.00008 -0.00166
F33 0.00063 -0.00064 0.00041
F34 -0.00059 0.00001 0.00029
F35 0.00283 0.00010 0.00684
F36 0.00103 -0.00026 0.00400
F37 0.00154 0.00015 0.00006
F38 -0.00183 -0.00079 0.00111
F39 0.01103 -0.00188 0.00073
F40 -0.00012 -0.00132 -0.00461
V1 -0.00054 -0.00196 -0.00144
V2 0.00057 -0.00268 0.00060
Co1 0.01437 -0.00718 -0.01827
Co2 -0.00254 -0.00159 -0.00218
Co3 0.00140 -0.00116 0.00170
Co4 -0.00454 0.00458 0.00041
Co5 -0.00064 0.00103 -0.00034
Co6 0.00115 0.00040 0.00173
Co7 -0.00406 -0.00003 -0.00198
Co8 -0.00001 0.00123 0.00251
Co9 -0.00437 -0.00216 -0.00293
Co10 0.01367 0.00419 -0.00410

F29 moved by -0.01500 0.00000 0.00000
F1 -0.00069 0.00026 0.00038
F2 -0.01418 0.01322 0.00444
F3 0.00310 -0.00267 -0.00264
F4 0.00178 -0.00107 0.00019
F5 -0.00635 -0.00672 0.00366
F6 0.00116 0.00001 -0.00022
F7 -0.00037 -0.00289 0.00157
F8 0.00255 0.00516 -0.00061
F9 0.00006 0.00032 -0.00197
F10 -0.00045 -0.00132 -0.00313
F11 0.00030 0.00070 0.00053
F12 0.00075 0.00063 -0.00332
F13 -0.00023 -0.00619 -0.00455
F14 -0.00093 0.00326 -0.00302
F15 -0.00109 -0.00132 0.00067
F16 -0.00091 0.00030 0.00029
F17 -0.00099 0.00354 -0.00062
F18 0.00303 -0.00063 0.00219
F19 -0.00041 -0.00094 -0.00195
F20 0.00022 0.00013 -0.00307
F21 0.00006 -0.00127 -0.00631
F22 0.00003 0.00087 -0.00095
F23 -0.00011 -0.00046 -0.00133
F24 -0.00323 0.00524 0.00645
F25 -0.00067 0.00068 -0.00057
F26 -0.00120 -0.00416 0.00056
F27 -0.00534 0.00160 0.00722
F28 0.00422 0.00220 0.00310
F29 0.04972 -0.00208 -0.02084
F30 0.00030 0.00196 0.00057
F31 -0.00418 -0.00426 0.00503
F32 0.00082 0.00055 0.00049
F33 0.00073 0.00188 -0.00138
F34 -0.00038 -0.00080 -0.00053
F35 -0.00221 -0.00106 -0.00588
F36 0.00183 -0.00057 0.00472
F37 0.00103 0.00033 0.00092
F38 -0.00211 -0.00084 0.00146
F39 -0.01167 -0.00096 -0.00234
F40 -0.00023 -0.00123 -0.00394
V1 -0.00028 -0.00291 -0.00305
V2 -0.00046 -0.00211 -0.00209
Co1 -0.01420 0.00682 0.01764
Co2 0.00273 0.00348 -0.00069
Co3 0.00017 -0.00061 -0.00020
Co4 0.00445 -0.00402 -0.00003
Co5 -0.00130 0.00091 0.00122
Co6 -0.00013 0.00019 0.00338
Co7 0.00467 0.00025 0.00064
Co8 0.00027 0.00180 0.00093
Co9 0.00323 -0.00008 0.00275
Co10 -0.01294 -0.00509 0.00426

F29 moved by 0.00000 0.01500 -0.00001
F1 -0.00116 0.00198 0.00072
F2 -0.01173 0.00694 0.00076
F3 0.00153 -0.00644 0.00021
F4 0.00024 0.00124 0.00018
F5 0.00283 0.00224 -0.00358
F6 0.00104 0.00018 0.00022
F7 -0.00025 -0.00318 0.00160
F8 0.00230 0.00440 -0.00058
F9 -0.00009 0.00164 -0.00127
F10 -0.00016 -0.00074 -0.00319
F11 0.00097 0.00199 0.00065
F12 0.00077 0.00063 -0.00318
F13 0.00827 0.01483 0.00738
F14 -0.00766 0.01070 -0.00668
F15 0.00050 0.00124 0.00053
F16 -0.00033 0.00081 0.00156
F17 -0.00109 0.00398 -0.00062
F18 -0.00106 -0.00284 -0.00183
F19 -0.00005 -0.00008 -0.00157
F20 -0.00016 0.00081 -0.00315
F21 0.00594 -0.00573 0.00131
F22 -0.00042 0.00251 -0.00128
F23 -0.00037 0.00029 -0.00197
F24 -0.00199 -0.00056 0.00357
F25 0.00005 0.00180 0.00009
F26 -0.00107 -0.00392 0.00039
F27 -0.00515 0.00156 0.00675
F28 0.00427 0.00221 0.00311
F29 0.00373 -0.08155 -0.00329
F30 0.00115 0.00345 -0.00089
F31 0.00258 0.00060 -0.00199
F32 0.00138 0.00079 0.00139
F33 -0.00045 0.00698 -0.00423
F34 -0.00090 0.00337 0.00176
F35 0.00109 -0.00269 0.00347
F36 0.00126 -0.00037 0.00416
F37 0.00137 0.00006 -0.00048
F38 -0.00212 -0.00085 0.00153
F39 0.00004 0.00063 -0.00195
F40 -0.00019 -0.00102 -0.00433
V1 -0.00065 -0.00317 -0.00378
V2 0.00068 -0.00207 0.00061
Co1 -0.01080 0.03158 0.04698
Co2 0.00222 -0.00245 0.00161
Co3 -0.00010 -0.00178 -0.00105
Co4 -0.00105 -0.00626 -0.00219
Co5 -0.00038 -0.00495 -0.00111
Co6 -0.00022 -0.00575 0.00433
Co7 -0.00052 -0.00260 -0.00557
Co8 0.00028 -0.00046 0.00198
Co9 -0.00201 -0.00063 0.00731
Co10 0.00762 0.03066 -0.04441

F29 moved by 0.00000 -0.01500 0.00001
F1 0.00058 -0.00221 -0.00029
F2 0.01241 -0.00679 -0.00035
F3 -0.00194 0.00445 -0.00099
F4 0.00265 -0.00251 0.00033
F5 -0.00381 -0.00113 0.00294
F6 0.00129 -0.00033 -0.00072
F7 -0.00028 -0.00323 0.00112
F8 0.00277 0.00574 -0.00071
F9 -0.00003 -0.00107 -0.00138
F10 -0.00064 -0.00169 -0.00341
F11 -0.00121 -0.00152 -0.00020
F12 0.00063 0.00080 -0.00398
F13 -0.00794 -0.01581 -0.00737
F14 0.00637 -0.01102 0.00539
F15 -0.00182 -0.00294 0.00114
F16 -0.00124 -0.00027 -0.00105
F17 -0.00088 0.00305 -0.00071
F18 0.00008 0.00165 0.00356
F19 -0.00035 -0.00225 0.00191
F20 0.00044 -0.00039 -0.00336
F21 -0.00695 0.00576 -0.00022
F22 0.00038 -0.00037 -0.00011
F23 -0.00003 -0.00100 -0.00068
F24 0.00226 0.00151 -0.00301
F25 -0.00110 -0.00089 -0.00077
F26 -0.00123 -0.00414 0.00054
F27 -0.00515 0.00157 0.00714
F28 0.00387 0.00201 0.00263
F29 -0.00402 0.08542 0.00259
F30 0.00057 0.00192 0.00115
F31 -0.00274 0.00046 0.00414
F32 0.00040 -0.00029 -0.00267
F33 0.00191 -0.00593 0.00338
F34 -0.00010 -0.00423 -0.00204
F35 -0.00041 0.00179 -0.00233
F36 0.00161 -0.00047 0.00456
F37 0.00119 0.00041 0.00145
F38 -0.00183 -0.00079 0.00105
F39 -0.00070 -0.00320 0.00047
F40 -0.00016 -0.00153 -0.00423
V1 -0.00017 -0.00168 -0.00070
V2 -0.00062 -0.00270 -0.00215
Co1 0.01017 -0.03281 -0.04647
Co2 -0.00189 0.00433 -0.00452
Co3 0.00183 -0.00028 0.00244
Co4 0.00103 0.00699 0.00277
Co5 -0.00159 0.00692 0.00198
Co6 0.00129 0.00630 0.00075
Co7 0.00109 0.00276 0.00411
Co8 -0.00004 0.00336 0.00152
Co9 0.00062 -0.00189 -0.00764
Co10 -0.00662 -0.03189 0.04303

F29 moved by 0.00157 0.00264 0.01468
F1 -0.00119 0.00186 0.00062
F2 -0.02016 0.01550 -0.00692
F3 0.00165 0.00406 0.00953
F4 0.00262 -0.00243 -0.00069
F5 -0.01048 -0.00908 -0.00162
F6 0.00063 0.00001 0.00128
F7 -0.00069 -0.00165 0.00296
F8 0.00297 0.00492 0.00110
F9 0.00060 0.00051 -0.00988
F10 0.00077 0.00043 -0.00147
F11 0.00095 0.00310 -0.00009
F12 0.00009 0.00032 0.00089
F13 0.01216 0.02249 -0.00016
F14 0.01194 -0.01976 0.00103
F15 -0.00134 -0.00290 0.00010
F16 0.00032 0.00247 0.00402
F17 -0.00082 0.00340 0.00024
F18 0.00321 -0.00759 0.01644
F19 0.00147 -0.00034 -0.01325
F20 -0.00059 0.00152 -0.00180
F21 0.02765 -0.01458 0.02193
F22 0.00106 -0.00078 -0.00341
F23 -0.00014 -0.00102 -0.00151
F24 -0.01769 0.01429 0.01566
F25 0.00069 0.00361 -0.00260
F26 -0.00080 -0.00543 0.00200
F27 -0.00707 0.00204 0.01082
F28 0.00594 0.00293 0.00561
F29 0.01633 -0.02026 -0.25259
F30 -0.00085 -0.00145 0.00253
F31 -0.01553 -0.01328 0.00798
F32 0.00143 0.00259 0.00119
F33 -0.00018 -0.00318 -0.00317
F34 -0.00191 0.00407 -0.00085
F35 0.01538 0.00837 0.01004
F36 0.00455 -0.00167 0.00800
F37 0.00117 -0.00018 0.00268
F38 -0.00372 -0.00126 0.00372
F39 0.00251 0.00004 -0.01817
F40 -0.00068 -0.00059 -0.00098
V1 -0.00102 -0.00491 -0.01356
V2 -0.00639 0.00152 -0.01895
Co1 -0.01899 0.03460 0.10874
Co2 -0.00385 0.01272 0.00446
Co3 0.00267 -0.00853 -0.00907
Co4 -0.00205 -0.01529 0.00681
Co5 -0.00063 -0.00215 0.00620
Co6 0.00005 0.00121 0.01092
Co7 0.00077 -0.01505 0.01073
Co8 0.00124 0.00181 -0.00450
Co9 -0.00212 0.01533 0.01875
Co10 -0.00199 -0.01233 0.06830

F29 moved by -0.00157 -0.00264 -0.01468
F1 0.00062 -0.00206 -0.00026
F2 0.02196 -0.01595 0.00794
F3 -0.00297 -0.00458 -0.00963
F4 0.00027 0.00116 0.00123
F5 0.00954 0.01024 0.00122
F6 0.00166 -0.00018 -0.00169
F7 0.00017 -0.00481 -0.00024
F8 0.00208 0.00522 -0.00240
F9 -0.00073 0.00006 0.00730
F10 -0.00148 -0.00272 -0.00514
F11 -0.00121 -0.00259 0.00038
F12 0.00125 0.00113 -0.00799
F13 -0.01155 -0.02326 0.00006
F14 -0.01297 0.01910 -0.00226
F15 0.00003 0.00121 0.00161
F16 -0.00189 -0.00194 -0.00347
F17 -0.00115 0.00362 -0.00155
F18 -0.00439 0.00689 -0.01505
F19 -0.00185 -0.00204 0.01371
F20 0.00079 -0.00100 -0.00475
F21 -0.02980 0.01504 -0.02123
F22 -0.00113 0.00294 0.00201
F23 -0.00028 0.00033 -0.00124
F24 0.01837 -0.01366 -0.01515
F25 -0.00177 -0.00275 0.00197
F26 -0.00150 -0.00256 -0.00107
F27 -0.00323 0.00110 0.00305
F28 0.00220 0.00128 0.00014
F29 -0.01538 0.01437 0.24790
F30 0.00250 0.00689 -0.00239
F31 0.01451 0.01333 -0.00584
F32 0.00032 -0.00215 -0.00268
F33 0.00162 0.00465 0.00220
F34 0.00094 -0.00490 0.00066
F35 -0.01522 -0.00951 -0.00921
F36 -0.00173 0.00085 0.00069
F37 0.00135 0.00070 -0.00160
F38 -0.00025 -0.00038 -0.00113
F39 -0.00325 -0.00243 0.01677
F40 0.00033 -0.00194 -0.00761
V1 0.00022 0.00014 0.00899
V2 0.00667 -0.00645 0.01752
Co1 0.01757 -0.03053 -0.09717
Co2 0.00410 -0.01085 -0.00759
Co3 -0.00061 0.00608 0.01053
Co4 0.00146 0.01655 -0.00596
Co5 -0.00131 0.00411 -0.00550
Co6 0.00092 -0.00084 -0.00570
Co7 -0.00017 0.01539 -0.01259
Co8 -0.00100 0.00095 0.00820
Co9 0.00165 -0.01835 -0.01890
Co10 0.00366 0.01508 -0.07705

F30 moved by 0.01500 0.00000 0.00000
F1 -0.00008 0.00507 0.00515
F2 -0.00056 0.00168 0.00008
F3 -0.00060 0.00142 0.00127
F4 0.00150 -0.00074 0.00006
F5 -0.00039 0.00070 -0.00054
F6 0.00137 0.00004 -0.00087
F7 -0.00026 -0.00322 0.00121
F8 0.00261 0.00537 -0.00089
F9 0.00040 0.00004 -0.00134
F10 0.00117 0.00484 -0.00358
F11 0.00027 0.00042 0.00138
F12 0.00091 0.00135 -0.00366
F13 0.00106 0.00075 -0.00015
F14 -0.00052 -0.00035 -0.00085
F15 -0.00070 -0.00094 0.00064
F16 -0.00097 0.00005 -0.00048
F17 -0.00095 0.00335 -0.00082
F18 -0.00088 -0.00014 -0.00033
F19 -0.00027 -0.00125 0.00017
F20 -0.00452 -0.00045 -0.00237
F21 -0.00191 -0.00084 0.00041
F22 0.00775 -0.00708 -0.01045
F23 0.02006 0.00439 0.00510
F24 0.00002 0.00059 0.00011
F25 -0.00062 0.00046 -0.00061
F26 -0.00111 -0.00388 0.00009
F27 -0.00484 0.00162 0.00637
F28 0.00371 0.00187 0.00250
F29 0.00036 0.00181 -0.00166
F30 -0.06406 -0.03581 0.02911
F31 0.01443 0.01335 0.00021
F32 0.00118 0.00079 0.00043
F33 0.00029 -0.00145 0.00483
F34 -0.00034 -0.00051 -0.00060
F35 0.00029 -0.00042 0.00035
F36 0.00102 -0.00010 0.00360
F37 0.00163 0.00002 -0.00041
F38 -0.00192 -0.00082 0.00121
F39 -0.00358 -0.00253 0.00000
F40 -0.00010 0.00108 -0.01313
V1 -0.00010 -0.00197 -0.00099
V2 0.00009 -0.00341 0.00221
Co1 -0.00431 -0.00723 0.00208
Co2 0.00005 0.00104 -0.00031
Co3 -0.00043 -0.00492 -0.00173
Co4 0.00091 -0.00189 -0.00187
Co5 -0.00121 0.00137 0.00167
Co6 -0.00563 0.00295 -0.00479
Co7 0.00034 -0.00006 0.00028
Co8 0.03165 0.02320 -0.01629
Co9 0.00747 0.00119 -0.00317
Co10 0.00033 -0.00081 0.00141

F30 moved by -0.01500 0.00000 0.00000
F1 -0.00048 -0.00528 -0.00475
F2 0.00120 -0.00137 0.00042
F3 0.00026 -0.00364 -0.00302
F4 0.00140 -0.00054 0.00046
F5 -0.00062 0.00043 -0.00003
F6 0.00094 -0.00019 0.00039
F7 -0.00027 -0.00319 0.00151
F8 0.00243 0.00476 -0.00042
F9 -0.00051 0.00054 -0.00128
F10 -0.00202 -0.00741 -0.00305
F11 -0.00048 0.00003 -0.00090
F12 0.00050 0.00006 -0.00355
F13 -0.00076 -0.00184 -0.00009
F14 -0.00034 -0.00061 -0.00035
F15 -0.00062 -0.00078 0.00104
F16 -0.00062 0.00048 0.00097
F17 -0.00103 0.00369 -0.00051
F18 -0.00020 -0.00083 0.00185
F19 -0.00011 -0.00106 0.00015
F20 0.00483 0.00081 -0.00413
F21 0.00105 0.00054 0.00031
F22 -0.00777 0.00899 0.00903
F23 -0.02085 -0.00550 -0.00789
F24 0.00001 0.00058 0.00068
F25 -0.00047 0.00041 -0.00009
F26 -0.00119 -0.00416 0.00084
F27 -0.00546 0.00150 0.00750
F28 0.00444 0.00236 0.00326
F29 -0.00070 0.00123 0.00197
F30 0.06653 0.04301 -0.03048
F31 -0.01523 -0.01300 0.00158
F32 0.00065 -0.00032 -0.00162
F33 0.00154 0.00305 -0.00588
F34 -0.00060 -0.00029 0.00037
F35 0.00037 -0.00051 0.00075
F36 0.00183 -0.00074 0.00511
F37 0.00092 0.00048 0.00142
F38 -0.00203 -0.00081 0.00137
F39 0.00286 0.00023 -0.00216
F40 -0.00019 -0.00365 0.00472
V1 -0.00071 -0.00291 -0.00351
V2 0.00010 -0.00141 -0.00365
Co1 0.00412 0.00731 -0.00198
Co2 0.00013 0.00086 -0.00262
Co3 0.00201 0.00319 0.00327
Co4 -0.00102 0.00247 0.00226
Co5 -0.00072 0.00059 -0.00083
Co6 0.00648 -0.00253 0.01008
Co7 0.00031 0.00031 -0.00147
Co8 -0.03163 -0.02141 0.02058
Co9 -0.00887 -0.00418 0.00463
Co10 0.00054 0.00024 -0.00223

F30 moved by 0.00000 0.01500 -0.00001
F1 0.00481 0.01519 0.01392
F2 -0.00152 0.00407 0.00064
F3 -0.00283 0.00595 0.00498
F4 0.00155 -0.00093 -0.00005
F5 0.00013 0.00158 -0.00092
F6 0.00154 0.00007 -0.00152
F7 -0.00029 -0.00319 0.00095
F8 0.00277 0.00596 -0.00134
F9 0.00001 -0.00033 -0.00038
F10 0.00569 0.00686 -0.00301
F11 0.00029 0.00110 0.00286
F12 0.00097 0.00296 -0.00433
F13 0.00238 0.00359 0.00007
F14 -0.00099 0.00042 -0.00111
F15 -0.00081 -0.00106 0.00054
F16 -0.00144 -0.00062 -0.00214
F17 -0.00084 0.00285 -0.00105
F18 -0.00151 0.00059 -0.00231
F19 -0.00038 -0.00069 0.00138
F20 -0.00978 0.01469 -0.00826
F21 -0.01226 0.01783 -0.00712
F22 0.00167 -0.00604 0.00255
F23 0.00803 -0.00161 0.00782
F24 -0.00040 0.00095 -0.00059
F25 -0.00121 -0.00078 -0.00098
F26 -0.00114 -0.00384 -0.00044
F27 -0.00410 0.00159 0.00525
F28 0.00340 0.00157 0.00211
F29 0.00049 0.00226 -0.00429
F30 -0.03754 -0.11491 0.09365
F31 0.01910 0.01268 0.00081
F32 0.00186 0.00235 0.00179
F33 -0.00937 -0.00952 -0.00612
F34 0.00014 -0.00155 -0.00084
F35 0.00089 0.00019 -0.00042
F36 0.00014 0.00037 0.00232
F37 0.00212 -0.00024 -0.00173
F38 -0.00180 -0.00082 0.00098
F39 -0.00148 -0.00548 -0.00905
F40 0.00374 -0.00253 -0.01486
V1 0.00026 -0.00101 0.00099
V2 0.00026 -0.00475 0.00729
Co1 0.00161 -0.01571 0.00305
Co2 -0.00003 0.00007 0.00034
Co3 0.00113 -0.01448 -0.00461
Co4 0.00159 -0.00877 -0.00584
Co5 -0.00096 0.00293 0.00224
Co6 -0.00051 0.00901 -0.01112
Co7 -0.00006 0.00268 0.00464
Co8 0.02101 0.04208 -0.02501
Co9 0.00347 0.03973 -0.04629
Co10 0.00019 -0.00329 0.00458

F30 moved by 0.00000 -0.01500 0.00001
F1 -0.00565 -0.01584 -0.01394
F2 0.00220 -0.00379 -0.00010
F3 0.00248 -0.00823 -0.00675
F4 0.00133 -0.00034 0.00058
F5 -0.00113 -0.00042 0.00034
F6 0.00076 -0.00022 0.00107
F7 -0.00024 -0.00323 0.00177
F8 0.00227 0.00417 0.00004
F9 -0.00015 0.00098 -0.00214
F10 -0.00669 -0.00944 -0.00360
F11 -0.00046 -0.00058 -0.00243
F12 0.00044 -0.00156 -0.00288
F13 -0.00211 -0.00470 -0.00030
F14 0.00011 -0.00137 -0.00008
F15 -0.00050 -0.00064 0.00115
F16 -0.00015 0.00113 0.00261
F17 -0.00113 0.00419 -0.00028
F18 0.00043 -0.00155 0.00383
F19 0.00001 -0.00159 -0.00104
F20 0.01032 -0.01461 0.00192
F21 0.01098 -0.01787 0.00781
F22 -0.00187 0.00842 -0.00377
F23 -0.00849 0.00112 -0.01070
F24 0.00041 0.00023 0.00137
F25 0.00007 0.00159 0.00030
F26 -0.00117 -0.00419 0.00138
F27 -0.00620 0.00153 0.00863
F28 0.00475 0.00266 0.00364
F29 -0.00085 0.00075 0.00464
F30 0.04137 0.12292 -0.09262
F31 -0.02026 -0.01282 0.00072
F32 -0.00004 -0.00189 -0.00302
F33 0.01168 0.01128 0.00567
F34 -0.00104 0.00070 0.00063
F35 -0.00020 -0.00110 0.00149
F36 0.00271 -0.00121 0.00639
F37 0.00042 0.00075 0.00275
F38 -0.00214 -0.00081 0.00159
F39 0.00108 0.00352 0.00624
F40 -0.00422 0.00001 0.00647
V1 -0.00106 -0.00385 -0.00548
V2 -0.00006 -0.00007 -0.00877
Co1 -0.00155 0.01607 -0.00312
Co2 0.00021 0.00177 -0.00332
Co3 0.00044 0.01285 0.00626
Co4 -0.00177 0.00936 0.00628
Co5 -0.00095 -0.00095 -0.00152
Co6 0.00142 -0.00910 0.01647
Co7 0.00070 -0.00225 -0.00562
Co8 -0.02311 -0.04256 0.03149
Co9 -0.00409 -0.04187 0.04338
Co10 0.00067 0.00266 -0.00543

F30 moved by 0.00157 0.00264 0.01468
F1 0.00103 0.00507 -0.00397
F2 0.00078 -0.00130 -0.00058
F3 0.00160 -0.00530 -0.00557
F4 0.00109 0.00002 0.00103
F5 -0.00091 -0.00022 0.00039
F6 -0.00003 -0.00075 0.00314
F7 -0.00041 -0.00262 0.00223
F8 0.00227 0.00425 0.00020
F9 -0.00058 0.00132 -0.00030
F10 -0.00523 -0.00745 -0.00430
F11 0.00004 0.00133 -0.00326
F12 0.00055 -0.00032 -0.00357
F13 -0.00063 -0.00199 -0.00060
F14 -0.00012 -0.00100 -0.00007
F15 -0.00029 -0.00035 0.00154
F16 0.00047 0.00168 0.00487
F17 -0.00100 0.00385 0.00035
F18 0.00056 -0.00167 0.00427
F19 -0.00017 -0.00055 -0.00031
F20 0.00512 -0.01044 -0.00339
F21 0.00722 -0.01338 0.00253
F22 -0.01736 0.01552 0.01032
F23 -0.00309 -0.00065 -0.01403
F24 0.00091 -0.00027 0.00160
F25 0.00017 0.00151 0.00123
F26 -0.00124 -0.00438 0.00153
F27 -0.00628 0.00151 0.00872
F28 0.00613 0.00319 0.00571
F29 -0.00039 0.00073 0.00187
F30 0.01581 0.06649 -0.16712
F31 -0.00711 -0.00785 -0.00085
F32 -0.00020 -0.00029 -0.00401
F33 0.01666 0.00714 0.01201
F34 -0.00134 0.00077 0.00154
F35 -0.00076 -0.00166 0.00202
F36 0.00285 -0.00141 0.00661
F37 0.00016 0.00096 0.00348
F38 -0.00284 -0.00083 0.00268
F39 0.00030 -0.00574 0.00898
F40 -0.00950 -0.00476 0.00903
V1 -0.00187 -0.00504 -0.01237
V2 0.00004 0.00034 -0.01007
Co1 -0.00298 0.00738 0.00245
Co2 0.00037 0.00067 -0.00459
Co3 0.00119 0.00695 0.00719
Co4 0.00041 0.00089 0.00512
Co5 -0.00082 -0.00129 -0.00504
Co6 0.00298 -0.00949 0.01772
Co7 0.00110 -0.00157 -0.01110
Co8 0.00638 0.00565 0.01959
Co9 -0.01172 -0.04737 0.10989
Co10 0.00064 0.00275 -0.00472

F30 moved by -0.00157 -0.00264 -0.01468
F1 -0.00163 -0.00535 0.00449
F2 -0.00018 0.00169 0.00105
F3 -0.00190 0.00311 0.00387
F4 0.00181 -0.00129 -0.00051
F5 -0.00010 0.00133 -0.00096
F6 0.00235 0.00061 -0.00362
F7 -0.00012 -0.00379 0.00049
F8 0.00277 0.00587 -0.00150
F9 0.00045 -0.00075 -0.00243
F10 0.00437 0.00499 -0.00233
F11 -0.00025 -0.00084 0.00378
F12 0.00086 0.00174 -0.00365
F13 0.00096 0.00090 0.00036
F14 -0.00075 0.00003 -0.00114
F15 -0.00103 -0.00136 0.00013
F16 -0.00205 -0.00115 -0.00437
F17 -0.00098 0.00319 -0.00168
F18 -0.00165 0.00070 -0.00276
F19 -0.00022 -0.00175 0.00062
F20 -0.00487 0.01080 -0.00319
F21 -0.00757 0.01221 -0.00116
F22 0.01739 -0.01315 -0.01252
F23 0.00276 -0.00005 0.01147
F24 -0.00087 0.00144 -0.00081
F25 -0.00124 -0.00062 -0.00193
F26 -0.00107 -0.00365 -0.00061
F27 -0.00401 0.00161 0.00514
F28 0.00203 0.00103 0.00005
F29 0.00007 0.00238 -0.00155
F30 -0.01502 -0.06566 0.17645
F31 0.00736 0.00836 0.00351
F32 0.00203 0.00076 0.00285
F33 -0.01612 -0.00612 -0.01400
F34 0.00035 -0.00155 -0.00179
F35 0.00140 0.00073 -0.00090
F36 -0.00001 0.00057 0.00209
F37 0.00239 -0.00047 -0.00247
F38 -0.00110 -0.00079 -0.00011
F39 -0.00091 0.00238 -0.01099
F40 0.00890 0.00214 -0.01727
V1 0.00104 0.00014 0.00785
V2 0.00015 -0.00514 0.00863
Co1 0.00220 -0.00762 -0.00235
Co2 -0.00019 0.00125 0.00168
Co3 0.00038 -0.00876 -0.00567
Co4 -0.00051 -0.00039 -0.00478
Co5 -0.00114 0.00322 0.00595
Co6 -0.00162 0.01030 -0.01277
Co7 -0.00043 0.00179 0.00967
Co8 -0.00611 -0.00294 -0.01607
Co9 0.01135 0.05126 -0.11814
Co10 0.00022 -0.00332 0.00392

F31 moved by 0.01500 0.00000 0.00000
F1 -0.00121 0.00285 0.00131
F2 -0.00504 -0.00014 -0.00022
F3 -0.00124 0.00952 0.00747
F4 0.00086 0.00028 0.00026
F5 0.00001 0.00076 -0.00092
F6 0.00110 -0.00006 0.00012
F7 -0.00015 -0.00352 0.00145
F8 0.00251 0.00504 -0.00062
F9 -0.00039 0.00144 -0.00063
F10 0.00133 0.00144 -0.00306
F11 0.00090 0.00315 -0.00031
F12 0.00042 0.00104 -0.00265
F13 0.00408 0.00698 -0.00353
F14 -0.00096 0.00007 -0.00131
F15 -0.00004 0.00005 0.00070
F16 -0.00049 0.00071 0.00165
F17 -0.00097 0.00356 -0.00059
F18 -0.00077 -0.00026 -0.00028
F19 0.00024 -0.00002 -0.00167
F20 -0.00166 0.00292 -0.00345
F21 0.04025 -0.01248 0.00105
F22 -0.00494 0.00888 0.00002
F23 0.00025 -0.00155 -0.00128
F24 0.00203 -0.00135 0.00029
F25 0.00040 0.00165 0.00039
F26 -0.00108 -0.00372 0.00039
F27 -0.00520 0.00167 0.00691
F28 0.00407 0.00203 0.00287
F29 0.00374 0.00417 -0.01608
F30 0.01501 0.02146 -0.01176
F31 -0.16290 -0.09887 -0.00742
F32 0.00123 0.00111 0.00020
F33 0.00890 0.00296 -0.00364
F34 -0.00132 0.00027 0.00033
F35 -0.00173 -0.00243 0.00103
F36 0.00130 -0.00026 0.00417
F37 0.00136 0.00024 0.00014
F38 -0.00227 -0.00096 0.00168
F39 0.00020 -0.00609 0.02240
F40 0.00034 -0.00096 -0.00547
V1 -0.00048 -0.00191 -0.00341
V2 0.00038 -0.00307 -0.00008
Co1 0.03015 0.03866 -0.00849
Co2 0.00020 -0.00051 0.00046
Co3 0.00293 -0.00758 -0.00250
Co4 -0.00257 -0.00631 -0.00069
Co5 -0.00134 -0.00112 -0.00065
Co6 0.00397 -0.00325 0.00410
Co7 0.00133 -0.00092 -0.00908
Co8 -0.00331 -0.00632 0.00450
Co9 0.07036 0.04029 0.02004
Co10 0.00021 0.00048 0.00588

F31 moved by -0.01500 0.00000 0.00000
F1 0.00057 -0.00311 -0.00104
F2 0.00584 0.00017 0.00085
F3 0.00073 -0.01190 -0.00920
F4 0.00204 -0.00157 0.00028
F5 -0.00100 0.00042 0.00036
F6 0.00121 -0.00010 -0.00059
F7 -0.00038 -0.00289 0.00126
F8 0.00254 0.00509 -0.00069
F9 0.00027 -0.00081 -0.00182
F10 -0.00226 -0.00407 -0.00358
F11 -0.00111 -0.00271 0.00075
F12 0.00100 0.00035 -0.00460
F13 -0.00390 -0.00807 0.00323
F14 0.00007 -0.00099 0.00014
F15 -0.00128 -0.00178 0.00101
F16 -0.00112 -0.00022 -0.00126
F17 -0.00100 0.00348 -0.00074
F18 -0.00031 -0.00069 0.00180
F19 -0.00063 -0.00229 0.00210
F20 0.00208 -0.00271 -0.00307
F21 -0.04134 0.01239 0.00011
F22 0.00505 -0.00663 -0.00119
F23 -0.00077 0.00090 -0.00163
F24 -0.00207 0.00258 0.00048
F25 -0.00160 -0.00092 -0.00109
F26 -0.00123 -0.00432 0.00054
F27 -0.00510 0.00145 0.00696
F28 0.00407 0.00220 0.00288
F29 -0.00416 -0.00111 0.01646
F30 -0.01477 -0.01801 0.01364
F31 0.16654 0.10010 0.01193
F32 0.00059 -0.00068 -0.00146
F33 -0.00636 -0.00124 0.00345
F34 0.00047 -0.00117 -0.00054
F35 0.00249 0.00159 0.00001
F36 0.00155 -0.00058 0.00454
F37 0.00118 0.00027 0.00089
F38 -0.00166 -0.00066 0.00087
F39 -0.00009 0.00463 -0.02616
F40 -0.00076 -0.00161 -0.00299
V1 -0.00032 -0.00296 -0.00102
V2 -0.00018 -0.00175 -0.00136
Co1 -0.02795 -0.03484 0.00715
Co2 -0.00002 0.00236 -0.00351
Co3 -0.00137 0.00604 0.00422
Co4 0.00236 0.00707 0.00111
Co5 -0.00055 0.00319 0.00135
Co6 -0.00328 0.00310 0.00129
Co7 -0.00072 0.00145 0.00846
Co8 0.00403 0.00993 -0.00106
Co9 -0.07809 -0.04720 -0.02268
Co10 0.00067 -0.00121 -0.00684

F31 moved by 0.00000 0.01500 -0.00001
F1 -0.00266 0.00521 0.00147
F2 -0.00817 0.01724 -0.00756
F3 0.00055 0.01666 0.01418
F4 0.00054 0.00061 0.00034
F5 -0.00013 0.00091 -0.00122
F6 0.00101 -0.00011 0.00026
F7 -0.00011 -0.00371 0.00143
F8 0.00255 0.00517 -0.00066
F9 -0.00065 0.00239 0.00125
F10 0.00194 0.00292 -0.00318
F11 0.00218 0.00577 -0.00059
F12 0.00037 0.00133 -0.00218
F13 0.00784 0.00651 -0.00231
F14 -0.00078 0.00002 -0.00160
F15 0.00025 0.00040 0.00068
F16 -0.00059 0.00045 0.00123
F17 -0.00097 0.00347 -0.00063
F18 -0.00083 -0.00019 -0.00044
F19 0.00029 0.00123 -0.00302
F20 -0.00232 0.00413 -0.00353
F21 0.01140 -0.01247 -0.00088
F22 0.00021 0.01506 0.00527
F23 -0.00271 0.00517 -0.00301
F24 0.00181 -0.00134 0.00014
F25 -0.00015 0.00091 0.00064
F26 -0.00103 -0.00357 0.00035
F27 -0.00519 0.00174 0.00687
F28 0.00394 0.00192 0.00272
F29 0.00429 0.00178 -0.01392
F30 0.01385 0.01521 -0.01175
F31 -0.10150 -0.16085 0.02649
F32 0.00126 0.00219 0.00071
F33 0.00309 0.00352 0.00088
F34 -0.00090 0.00000 0.00083
F35 -0.00145 -0.00239 0.00079
F36 0.00118 -0.00015 0.00402
F37 0.00144 0.00025 -0.00007
F38 -0.00224 -0.00102 0.00160
F39 -0.00077 -0.00561 0.01127
F40 0.00003 -0.00068 -0.00582
V1 -0.00026 -0.00132 -0.00297
V2 0.00039 -0.00359 0.00038
Co1 0.04396 0.08725 -0.02936
Co2 0.00009 -0.00133 0.00150
Co3 0.00327 -0.01219 -0.00416
Co4 -0.00008 -0.01364 -0.00140
Co5 -0.00091 -0.00138 -0.00218
Co6 0.00480 -0.01499 0.00133
Co7 0.00061 0.00133 -0.00667
Co8 -0.00061 -0.00913 0.00665
Co9 0.02158 0.03817 0.01032
Co10 0.00023 0.00077 0.00556

F31 moved by 0.00000 -0.01500 0.00001
F1 0.00205 -0.00540 -0.00103
F2 0.00853 -0.01647 0.00758
F3 -0.00094 -0.01865 -0.01519
F4 0.00235 -0.00188 0.00017
F5 -0.00089 0.00019 0.00064
F6 0.00131 -0.00003 -0.00074
F7 -0.00042 -0.00271 0.00129
F8 0.00249 0.00495 -0.00064
F9 0.00054 -0.00180 -0.00394
F10 -0.00277 -0.00540 -0.00342
F11 -0.00238 -0.00528 0.00108
F12 0.00103 0.00008 -0.00498
F13 -0.00754 -0.00773 0.00181
F14 -0.00007 -0.00101 0.00040
F15 -0.00156 -0.00211 0.00099
F16 -0.00099 0.00010 -0.00071
F17 -0.00100 0.00358 -0.00070
F18 -0.00025 -0.00078 0.00198
F19 -0.00067 -0.00353 0.00324
F20 0.00262 -0.00375 -0.00298
F21 -0.01191 0.01197 0.00194
F22 -0.00032 -0.01339 -0.00680
F23 0.00237 -0.00599 0.00041
F24 -0.00176 0.00249 0.00067
F25 -0.00092 0.00001 -0.00134
F26 -0.00127 -0.00446 0.00058
F27 -0.00511 0.00139 0.00701
F28 0.00421 0.00231 0.00304
F29 -0.00456 0.00163 0.01421
F30 -0.01251 -0.01027 0.01225
F31 0.09757 0.15575 -0.02108
F32 0.00056 -0.00170 -0.00190
F33 -0.00156 -0.00215 -0.00174
F34 -0.00007 -0.00077 -0.00106
F35 0.00209 0.00144 0.00033
F36 0.00167 -0.00069 0.00470
F37 0.00111 0.00024 0.00108
F38 -0.00170 -0.00061 0.00097
F39 0.00028 0.00333 -0.01296
F40 -0.00039 -0.00185 -0.00271
V1 -0.00056 -0.00355 -0.00154
V2 -0.00020 -0.00123 -0.00187
Co1 -0.03896 -0.08120 0.02628
Co2 0.00008 0.00327 -0.00439
Co3 -0.00165 0.01030 0.00558
Co4 0.00006 0.01411 0.00186
Co5 -0.00103 0.00329 0.00305
Co6 -0.00392 0.01542 0.00385
Co7 0.00005 -0.00117 0.00534
Co8 0.00090 0.01212 -0.00319
Co9 -0.02467 -0.04112 -0.01092
Co10 0.00065 -0.00129 -0.00649

F31 moved by 0.00157 0.00264 0.01468
F1 -0.00068 0.00061 -0.00053
F2 0.00067 -0.00322 -0.00201
F3 -0.00021 0.01038 0.00519
F4 0.00126 -0.00026 0.00038
F5 -0.00093 -0.00026 -0.00022
F6 0.00067 -0.00035 0.00122
F7 -0.00028 -0.00310 0.00185
F8 0.00253 0.00503 -0.00027
F9 -0.00018 0.00066 -0.00235
F10 0.00050 0.00016 -0.00310
F11 0.00008 0.00186 -0.00124
F12 0.00047 0.00124 -0.00271
F13 -0.00105 -0.00013 -0.00384
F14 -0.00008 -0.00113 -0.00067
F15 -0.00041 -0.00053 0.00093
F16 -0.00008 0.00119 0.00295
F17 -0.00090 0.00338 -0.00018
F18 -0.00010 -0.00097 0.00212
F19 -0.00002 -0.00070 -0.00157
F20 -0.00067 0.00141 -0.00333
F21 0.00581 -0.00263 -0.00577
F22 -0.00061 0.00973 -0.00144
F23 0.00012 -0.00243 -0.00324
F24 0.00093 -0.00018 0.00119
F25 0.00051 0.00192 0.00031
F26 -0.00110 -0.00397 0.00077
F27 -0.00563 0.00174 0.00762
F28 0.00479 0.00235 0.00403
F29 -0.00297 -0.00099 0.00391
F30 0.00385 0.00673 -0.00502
F31 -0.04386 -0.01433 -0.05459
F32 0.00061 0.00144 -0.00238
F33 -0.00070 0.00248 -0.00449
F34 -0.00151 0.00085 0.00045
F35 -0.00066 -0.00138 0.00149
F36 0.00191 -0.00057 0.00499
F37 0.00097 0.00042 0.00138
F38 -0.00288 -0.00106 0.00253
F39 0.00582 -0.00359 0.02203
F40 0.00010 -0.00145 -0.00451
V1 -0.00059 -0.00254 -0.00773
V2 -0.00012 -0.00235 -0.00388
Co1 -0.00872 -0.02196 0.02152
Co2 0.00008 0.00146 -0.00138
Co3 0.00286 -0.00700 -0.00106
Co4 -0.00047 -0.00204 0.00480
Co5 -0.00112 -0.00105 -0.00079
Co6 0.00324 -0.00192 0.00790
Co7 0.00121 -0.00299 -0.00953
Co8 -0.00103 0.00018 0.00274
Co9 0.03810 0.02758 0.02787
Co10 0.00043 0.00230 -0.00230

F31 moved by -0.00157 -0.00264 -0.01468
F1 0.00004 -0.00085 0.00088
F2 -0.00025 0.00360 0.00227
F3 0.00026 -0.01269 -0.00695
F4 0.00164 -0.00102 0.00015
F5 -0.00009 0.00140 -0.00035
F6 0.00164 0.00019 -0.00168
F7 -0.00025 -0.00330 0.00087
F8 0.00252 0.00510 -0.00103
F9 0.00006 -0.00005 -0.00022
F10 -0.00139 -0.00271 -0.00352
F11 -0.00029 -0.00138 0.00171
F12 0.00095 0.00018 -0.00453
F13 0.00109 -0.00120 0.00358
F14 -0.00077 0.00016 -0.00052
F15 -0.00091 -0.00119 0.00076
F16 -0.00151 -0.00067 -0.00248
F17 -0.00107 0.00365 -0.00114
F18 -0.00097 0.00000 -0.00058
F19 -0.00038 -0.00160 0.00190
F20 0.00104 -0.00112 -0.00318
F21 -0.00631 0.00196 0.00715
F22 0.00054 -0.00769 0.00003
F23 -0.00057 0.00172 0.00043
F24 -0.00094 0.00139 -0.00039
F25 -0.00165 -0.00110 -0.00100
F26 -0.00120 -0.00407 0.00016
F27 -0.00467 0.00139 0.00625
F28 0.00337 0.00188 0.00174
F29 0.00260 0.00441 -0.00351
F30 -0.00253 -0.00196 0.00623
F31 0.04474 0.01587 0.05584
F32 0.00120 -0.00095 0.00116
F33 0.00271 -0.00075 0.00372
F34 0.00060 -0.00168 -0.00067
F35 0.00136 0.00050 -0.00040
F36 0.00094 -0.00027 0.00372
F37 0.00157 0.00008 -0.00035
F38 -0.00107 -0.00057 0.00004
F39 -0.00671 0.00122 -0.02523
F40 -0.00049 -0.00112 -0.00401
V1 -0.00022 -0.00234 0.00319
V2 0.00031 -0.00246 0.00241
Co1 0.00776 0.02130 -0.02088
Co2 0.00009 0.00044 -0.00159
Co3 -0.00133 0.00533 0.00266
Co4 0.00055 0.00256 -0.00437
Co5 -0.00080 0.00304 0.00157
Co6 -0.00236 0.00214 -0.00258
Co7 -0.00058 0.00334 0.00851
Co8 0.00152 0.00317 0.00068
Co9 -0.04028 -0.03034 -0.02773
Co10 0.00045 -0.00290 0.00130

F32 moved by 0.01500 0.00000 0.00000
F1 0.00412 -0.01140 0.00263
F2 0.00065 -0.00223 -0.00516
F3 0.02101 -0.01027 -0.00784
F4 0.00180 -0.00096 0.00061
F5 -0.00041 0.00089 0.00033
F6 0.00082 -0.00039 0.00062
F7 -0.00021 -0.00360 0.00164
F8 0.00266 0.00536 -0.00029
F9 0.00045 -0.00012 -0.00217
F10 0.01076 -0.00017 -0.00623
F11 0.01412 0.01802 -0.01599
F12 0.00250 0.00056 0.00606
F13 0.00986 0.00417 0.00703
F14 -0.00054 -0.00013 -0.00022
F15 -0.00109 -0.00123 0.00137
F16 -0.00056 0.00044 0.00110
F17 -0.00094 0.00333 -0.00040
F18 -0.00017 -0.00071 0.00199
F19 -0.00357 -0.00366 0.00613
F20 -0.00611 0.00754 -0.00188
F21 0.00029 0.00218 0.00132
F22 -0.00034 0.00136 -0.00104
F23 -0.00004 -0.00027 -0.00244
F24 -0.00009 0.00079 0.00068
F25 -0.00059 0.00023 -0.00018
F26 -0.00105 -0.00370 0.00084
F27 -0.00572 0.00181 0.00771
F28 0.00418 0.00212 0.00310
F29 -0.00007 0.00202 0.00059
F30 0.00110 0.00358 -0.00120
F31 0.00008 0.00055 0.00056
F32 -0.12172 -0.03373 -0.01743
F33 0.00103 0.00073 -0.00072
F34 -0.00046 -0.00048 0.00001
F35 0.00041 -0.00035 0.00079
F36 0.00193 -0.00046 0.00504
F37 0.00069 0.00073 0.00203
F38 -0.00239 -0.00108 0.00181
F39 -0.00040 -0.00110 -0.00080
F40 -0.00044 -0.00071 -0.00413
V1 -0.00012 -0.00146 -0.00434
V2 0.00001 -0.00329 -0.00410
Co1 -0.00582 -0.00253 0.00499
Co2 0.00064 0.00016 -0.00527
Co3 0.06353 0.01563 0.03826
Co4 0.01323 0.01389 -0.02383
Co5 -0.00094 0.00179 -0.00047
Co6 -0.00453 -0.00154 0.00533
Co7 0.00044 -0.00002 -0.00158
Co8 0.00166 0.00122 0.00672
Co9 0.00009 -0.00252 0.00079
Co10 0.00022 -0.00097 -0.00234

F32 moved by -0.01500 0.00000 0.00000
F1 -0.00458 0.01121 -0.00223
F2 -0.00012 0.00263 0.00570
F3 -0.02100 0.00769 0.00597
F4 0.00109 -0.00031 -0.00010
F5 -0.00060 0.00022 -0.00089
F6 0.00149 0.00024 -0.00108
F7 -0.00032 -0.00283 0.00109
F8 0.00239 0.00477 -0.00101
F9 -0.00057 0.00069 -0.00050
F10 -0.01160 -0.00209 -0.00024
F11 -0.01422 -0.01717 0.01603
F12 -0.00106 0.00090 -0.01301
F13 -0.00935 -0.00502 -0.00768
F14 -0.00031 -0.00085 -0.00099
F15 -0.00022 -0.00048 0.00031
F16 -0.00102 0.00010 -0.00057
F17 -0.00103 0.00371 -0.00093
F18 -0.00091 -0.00026 -0.00045
F19 0.00309 0.00135 -0.00598
F20 0.00627 -0.00723 -0.00470
F21 -0.00114 -0.00253 -0.00040
F22 0.00034 0.00071 -0.00037
F23 -0.00036 -0.00047 -0.00024
F24 0.00015 0.00036 0.00013
F25 -0.00048 0.00069 -0.00051
F26 -0.00125 -0.00433 0.00010
F27 -0.00458 0.00133 0.00618
F28 0.00398 0.00211 0.00266
F29 -0.00027 0.00104 -0.00033
F30 0.00057 0.00169 0.00148
F31 -0.00055 -0.00015 0.00136
F32 0.11897 0.03232 0.01180
F33 0.00034 0.00051 -0.00026
F34 -0.00052 -0.00030 -0.00025
F35 0.00021 -0.00061 0.00033
F36 0.00092 -0.00037 0.00367
F37 0.00185 -0.00023 -0.00101
F38 -0.00156 -0.00056 0.00078
F39 -0.00026 -0.00147 -0.00084
F40 0.00009 -0.00183 -0.00442
V1 -0.00070 -0.00340 -0.00022
V2 0.00018 -0.00155 0.00260
Co1 0.00561 0.00239 -0.00460
Co2 -0.00045 0.00177 0.00235
Co3 -0.05717 -0.01543 -0.03312
Co4 -0.01403 -0.01390 0.02566
Co5 -0.00100 0.00014 0.00133
Co6 0.00553 0.00216 -0.00021
Co7 0.00022 0.00018 0.00018
Co8 -0.00147 0.00174 -0.00319
Co9 -0.00125 0.00027 -0.00086
Co10 0.00064 0.00043 0.00151

F32 moved by 0.00000 0.01500 -0.00001
F1 -0.00840 0.01422 -0.00595
F2 -0.00414 0.00092 0.00792
F3 -0.00564 -0.00250 -0.00040
F4 0.00133 -0.00062 -0.00004
F5 -0.00104 -0.00036 0.00000
F6 0.00141 0.00019 -0.00081
F7 -0.00030 -0.00311 0.00125
F8 0.00246 0.00471 -0.00063
F9 0.00012 0.00059 -0.00306
F10 -0.00261 -0.00198 -0.00136
F11 0.01603 0.01108 -0.00912
F12 0.00116 -0.00342 -0.00442
F13 -0.00099 -0.00343 0.00046
F14 -0.00002 -0.00121 -0.00034
F15 -0.00047 -0.00079 0.00050
F16 -0.00085 0.00033 0.00004
F17 -0.00108 0.00390 -0.00081
F18 -0.00041 -0.00069 0.00122
F19 -0.00024 -0.00302 -0.00501
F20 0.00402 0.01134 0.00430
F21 0.00070 0.00503 0.00334
F22 -0.00113 0.00294 -0.00078
F23 -0.00029 0.00054 -0.00068
F24 -0.00012 0.00071 0.00058
F25 -0.00024 0.00107 -0.00053
F26 -0.00115 -0.00412 0.00048
F27 -0.00510 0.00142 0.00699
F28 0.00390 0.00218 0.00253
F29 -0.00048 0.00206 0.00247
F30 0.00138 0.00474 -0.00082
F31 0.00065 0.00214 0.00174
F32 -0.03238 -0.08815 0.04688
F33 0.00163 0.00276 -0.00070
F34 -0.00077 0.00012 -0.00020
F35 0.00043 -0.00033 0.00069
F36 0.00171 -0.00059 0.00470
F37 0.00140 0.00004 0.00026
F38 -0.00166 -0.00070 0.00092
F39 -0.00042 -0.00061 -0.00015
F40 -0.00041 -0.00064 -0.00365
V1 -0.00051 -0.00326 -0.00077
V2 -0.00038 -0.00146 -0.00132
Co1 0.00084 -0.00261 -0.00605
Co2 -0.00016 0.00329 0.00015
Co3 0.02437 0.02933 0.01814
Co4 0.00502 0.03397 -0.05972
Co5 -0.00108 -0.00011 0.00174
Co6 0.00139 -0.00489 0.00517
Co7 0.00032 -0.00114 -0.00088
Co8 0.00209 -0.00255 -0.00072
Co9 -0.00054 -0.00786 -0.00139
Co10 0.00060 0.00055 -0.00215

F32 moved by 0.00000 -0.01500 0.00001
F1 0.00747 -0.01391 0.00598
F2 0.00476 -0.00055 -0.00739
F3 0.00531 0.00043 -0.00128
F4 0.00157 -0.00065 0.00056
F5 0.00004 0.00149 -0.00057
F6 0.00090 -0.00033 0.00033
F7 -0.00023 -0.00331 0.00147
F8 0.00258 0.00542 -0.00068
F9 -0.00024 -0.00003 0.00036
F10 0.00168 -0.00052 -0.00521
F11 -0.01588 -0.01051 0.00926
F12 0.00024 0.00481 -0.00282
F13 0.00147 0.00234 -0.00053
F14 -0.00085 0.00024 -0.00086
F15 -0.00085 -0.00093 0.00118
F16 -0.00073 0.00021 0.00048
F17 -0.00089 0.00314 -0.00052
F18 -0.00068 -0.00027 0.00030
F19 -0.00010 0.00090 0.00536
F20 -0.00350 -0.01058 -0.01047
F21 -0.00166 -0.00550 -0.00251
F22 0.00112 -0.00088 -0.00063
F23 -0.00011 -0.00128 -0.00196
F24 0.00018 0.00044 0.00021
F25 -0.00083 -0.00015 -0.00017
F26 -0.00115 -0.00391 0.00044
F27 -0.00519 0.00171 0.00688
F28 0.00425 0.00205 0.00323
F29 0.00015 0.00099 -0.00224
F30 0.00028 0.00051 0.00112
F31 -0.00112 -0.00175 0.00018
F32 0.03363 0.08859 -0.04711
F33 -0.00026 -0.00151 -0.00028
F34 -0.00020 -0.00090 -0.00003
F35 0.00019 -0.00062 0.00043
F36 0.00114 -0.00024 0.00401
F37 0.00115 0.00045 0.00076
F38 -0.00229 -0.00093 0.00166
F39 -0.00025 -0.00197 -0.00151
F40 0.00006 -0.00192 -0.00490
V1 -0.00031 -0.00162 -0.00377
V2 0.00058 -0.00336 -0.00012
Co1 -0.00111 0.00243 0.00630
Co2 0.00034 -0.00139 -0.00305
Co3 -0.02252 -0.03147 -0.01644
Co4 -0.00517 -0.03417 0.05912
Co5 -0.00087 0.00204 -0.00085
Co6 -0.00028 0.00548 -0.00003
Co7 0.00034 0.00131 -0.00049
Co8 -0.00180 0.00562 0.00414
Co9 -0.00063 0.00564 0.00132
Co10 0.00027 -0.00111 0.00137

F32 moved by 0.00157 0.00264 0.01468
F1 0.00784 -0.01666 -0.00556
F2 -0.02010 0.01944 0.01077
F3 0.00765 -0.01183 -0.01726
F4 0.00244 -0.00154 0.00147
F5 0.00000 0.00126 0.00156
F6 -0.00010 -0.00119 0.00302
F7 -0.00004 -0.00417 0.00233
F8 0.00270 0.00565 0.00058
F9 0.00009 -0.00111 -0.00126
F10 0.00432 0.00894 -0.00456
F11 -0.01326 -0.00697 -0.00993
F12 0.00872 -0.00329 0.01078
F13 0.01742 0.00848 0.01136
F14 -0.00117 0.00051 0.00139
F15 -0.00179 -0.00198 0.00249
F16 0.00011 0.00099 0.00348
F17 -0.00080 0.00285 0.00031
F18 0.00081 -0.00140 0.00531
F19 -0.00066 -0.00638 0.01038
F20 -0.00155 0.01962 -0.00029
F21 0.00057 0.00236 -0.00018
F22 0.00032 0.00015 -0.00155
F23 -0.00129 -0.00090 -0.00681
F24 -0.00045 0.00135 0.00145
F25 -0.00070 -0.00021 0.00032
F26 -0.00084 -0.00295 0.00176
F27 -0.00746 0.00251 0.00994
F28 0.00490 0.00222 0.00426
F29 -0.00126 0.00365 0.00227
F30 0.00196 0.00545 -0.00412
F31 0.00076 0.00185 -0.00101
F32 -0.03368 0.02395 -0.20979
F33 0.00036 -0.00001 -0.00118
F34 -0.00041 -0.00062 0.00046
F35 0.00069 0.00004 0.00148
F36 0.00308 -0.00067 0.00679
F37 -0.00071 0.00183 0.00569
F38 -0.00339 -0.00157 0.00311
F39 -0.00031 -0.00051 -0.00085
F40 -0.00078 0.00043 -0.00420
V1 -0.00007 0.00021 -0.01062
V2 0.00054 -0.00505 -0.01335
Co1 0.00203 -0.00854 0.01863
Co2 0.00097 -0.00052 -0.01315
Co3 0.01884 0.00900 0.03800
Co4 0.00203 -0.03797 0.13561
Co5 -0.00068 0.00345 -0.00349
Co6 -0.00214 0.00553 0.00704
Co7 0.00062 -0.00062 -0.00431
Co8 0.00466 -0.00975 0.01400
Co9 -0.00137 -0.00295 0.00518
Co10 0.00057 -0.00239 -0.00772

F32 moved by -0.00157 -0.00264 -0.01468
F1 -0.00818 0.01611 0.00616
F2 0.02098 -0.01903 -0.01080
F3 -0.00820 0.00977 0.01563
F4 0.00040 0.00031 -0.00098
F5 -0.00105 -0.00022 -0.00214
F6 0.00242 0.00105 -0.00352
F7 -0.00049 -0.00225 0.00038
F8 0.00235 0.00447 -0.00189
F9 -0.00021 0.00172 -0.00130
F10 -0.00512 -0.01137 -0.00211
F11 0.01288 0.00733 0.01072
F12 -0.00707 0.00454 -0.01758
F13 -0.01772 -0.00960 -0.01198
F14 0.00034 -0.00153 -0.00261
F15 0.00053 0.00031 -0.00085
F16 -0.00169 -0.00044 -0.00297
F17 -0.00117 0.00420 -0.00164
F18 -0.00189 0.00043 -0.00380
F19 0.00048 0.00404 -0.01102
F20 0.00193 -0.01897 -0.00623
F21 -0.00148 -0.00269 0.00113
F22 -0.00031 0.00193 0.00018
F23 0.00091 0.00015 0.00415
F24 0.00052 -0.00022 -0.00065
F25 -0.00036 0.00115 -0.00102
F26 -0.00146 -0.00508 -0.00085
F27 -0.00282 0.00061 0.00390
F28 0.00324 0.00200 0.00147
F29 0.00094 -0.00063 -0.00202
F30 -0.00030 -0.00020 0.00442
F31 -0.00125 -0.00145 0.00298
F32 0.03174 -0.02989 0.21965
F33 0.00101 0.00125 0.00024
F34 -0.00058 -0.00013 -0.00068
F35 -0.00007 -0.00101 -0.00036
F36 -0.00024 -0.00016 0.00189
F37 0.00329 -0.00136 -0.00475
F38 -0.00054 -0.00006 -0.00054
F39 -0.00036 -0.00207 -0.00073
F40 0.00043 -0.00299 -0.00438
V1 -0.00075 -0.00508 0.00616
V2 -0.00037 0.00023 0.01200
Co1 -0.00216 0.00843 -0.01871
Co2 -0.00083 0.00258 0.01051
Co3 -0.01422 -0.00956 -0.03495
Co4 -0.00151 0.04368 -0.14675
Co5 -0.00126 -0.00162 0.00434
Co6 0.00306 -0.00488 -0.00215
Co7 0.00005 0.00077 0.00288
Co8 -0.00441 0.01284 -0.01038
Co9 0.00024 0.00068 -0.00537
Co10 0.00030 0.00192 0.00693

F33 moved by 0.01500 0.00000 0.00000
F1 -0.00432 -0.00151 -0.00022
F2 -0.00052 0.00219 0.00054
F3 -0.00116 0.00109 0.00035
F4 0.00060 -0.00011 0.00103
F5 0.00001 0.00176 -0.00046
F6 0.00048 -0.00060 0.00092
F7 -0.00031 -0.00330 0.00134
F8 0.00256 0.00532 -0.00076
F9 -0.00125 0.00862 0.01237
F10 -0.00103 -0.00107 -0.00389
F11 0.00185 0.00631 -0.00363
F12 0.00074 0.00108 -0.00394
F13 0.00108 0.00172 -0.00041
F14 -0.00092 0.00074 -0.00043
F15 -0.00001 -0.00034 0.00136
F16 -0.00097 -0.00035 -0.00095
F17 -0.00100 0.00323 -0.00056
F18 -0.00069 -0.00012 0.00030
F19 -0.00005 -0.00040 0.00058
F20 0.00091 -0.00035 -0.00359
F21 -0.00588 0.00824 0.00262
F22 0.03540 -0.00889 -0.00147
F23 0.00052 0.00396 -0.02117
F24 -0.00075 0.00112 -0.00012
F25 -0.00169 -0.00260 -0.00426
F26 -0.00114 -0.00386 0.00051
F27 -0.00512 0.00158 0.00683
F28 0.00411 0.00211 0.00307
F29 -0.00022 0.00031 -0.00050
F30 -0.00021 -0.00841 0.01933
F31 0.00700 0.00241 -0.00230
F32 0.00125 0.00118 -0.00116
F33 -0.16157 -0.09665 -0.00569
F34 0.00268 -0.00216 0.00286
F35 0.00143 0.00024 -0.00041
F36 0.00129 -0.00036 0.00424
F37 0.00115 0.00053 0.00075
F38 -0.00212 -0.00086 0.00133
F39 0.01390 0.01045 -0.02007
F40 -0.00111 -0.00177 -0.00416
V1 0.00045 -0.00175 -0.00259
V2 0.00040 -0.00305 -0.00031
Co1 0.00380 -0.00371 0.00146
Co2 -0.00006 -0.00153 -0.00214
Co3 0.00085 -0.00353 0.00305
Co4 -0.00182 -0.00412 -0.00027
Co5 0.00171 0.00366 -0.00676
Co6 0.03525 0.04038 -0.00873
Co7 -0.00232 0.00489 0.00765
Co8 0.00896 0.00655 0.00300
Co9 0.06728 0.03467 0.02521
Co10 0.00054 -0.00294 0.00027

F33 moved by -0.01500 0.00000 0.00000
F1 0.00360 0.00140 0.00054
F2 0.00117 -0.00190 -0.00001
F3 0.00082 -0.00335 -0.00213
F4 0.00231 -0.00117 -0.00051
F5 -0.00102 -0.00062 -0.00011
F6 0.00183 0.00045 -0.00140
F7 -0.00022 -0.00311 0.00138
F8 0.00248 0.00480 -0.00055
F9 0.00135 -0.00791 -0.01531
F10 0.00015 -0.00150 -0.00274
F11 -0.00192 -0.00579 0.00417
F12 0.00067 0.00033 -0.00329
F13 -0.00079 -0.00281 0.00018
F14 0.00006 -0.00171 -0.00075
F15 -0.00131 -0.00138 0.00033
F16 -0.00062 0.00087 0.00143
F17 -0.00097 0.00381 -0.00077
F18 -0.00039 -0.00084 0.00123
F19 -0.00034 -0.00191 -0.00021
F20 -0.00053 0.00063 -0.00294
F21 0.00477 -0.00859 -0.00174
F22 -0.03533 0.01059 0.00020
F23 -0.00088 -0.00474 0.01870
F24 0.00076 0.00006 0.00092
F25 0.00051 0.00343 0.00359
F26 -0.00117 -0.00417 0.00042
F27 -0.00518 0.00155 0.00704
F28 0.00405 0.00213 0.00269
F29 -0.00012 0.00267 0.00087
F30 0.00112 0.01270 -0.01823
F31 -0.00831 -0.00219 0.00374
F32 0.00057 -0.00071 -0.00008
F33 0.15826 0.09724 0.00135
F34 -0.00361 0.00135 -0.00312
F35 -0.00074 -0.00115 0.00148
F36 0.00156 -0.00048 0.00448
F37 0.00140 -0.00003 0.00027
F38 -0.00182 -0.00076 0.00125
F39 -0.01396 -0.01211 0.01726
F40 0.00073 -0.00079 -0.00434
V1 -0.00127 -0.00314 -0.00193
V2 -0.00021 -0.00176 -0.00115
Co1 -0.00380 0.00403 -0.00143
Co2 0.00024 0.00342 -0.00084
Co3 0.00071 0.00185 -0.00140
Co4 0.00168 0.00467 0.00061
Co5 -0.00368 -0.00178 0.00754
Co6 -0.03618 -0.04334 0.01521
Co7 0.00302 -0.00448 -0.00866
Co8 -0.00854 -0.00319 0.00052
Co9 -0.06130 -0.03294 -0.02259
Co10 0.00032 0.00236 -0.00116

F33 moved by 0.00000 0.01500 -0.00001
F1 -0.00658 0.01216 -0.00792
F2 -0.00165 0.00415 0.00059
F3 -0.00180 0.00307 0.00187
F4 0.00036 0.00012 0.00136
F5 0.00062 0.00256 -0.00063
F6 0.00052 -0.00072 0.00102
F7 -0.00028 -0.00344 0.00127
F8 0.00258 0.00545 -0.00086
F9 0.00337 0.01352 0.02135
F10 -0.00021 -0.00027 -0.00420
F11 0.00577 0.00577 -0.00366
F12 0.00071 0.00139 -0.00399
F13 0.00227 0.00397 -0.00028
F14 -0.00158 0.00190 -0.00058
F15 0.00015 -0.00027 0.00158
F16 -0.00119 -0.00055 -0.00103
F17 -0.00098 0.00309 -0.00057
F18 -0.00095 0.00023 -0.00064
F19 -0.00021 0.00051 0.00121
F20 0.00011 0.00042 -0.00401
F21 -0.00036 0.01653 0.00689
F22 0.00988 -0.00906 -0.00189
F23 0.00231 -0.00001 -0.02039
F24 -0.00016 0.00075 -0.00056
F25 -0.00348 -0.00333 0.00149
F26 -0.00112 -0.00371 0.00043
F27 -0.00501 0.00160 0.00660
F28 0.00400 0.00202 0.00297
F29 -0.00146 0.00804 -0.00494
F30 -0.00150 -0.00779 0.00890
F31 0.00183 0.00298 0.00183
F32 0.00104 0.00237 -0.00163
F33 -0.09449 -0.15750 0.02286
F34 0.00170 -0.00403 -0.00016
F35 0.00079 -0.00023 -0.00052
F36 0.00108 -0.00024 0.00397
F37 0.00115 0.00062 0.00063
F38 -0.00215 -0.00090 0.00135
F39 0.01238 0.00484 -0.01559
F40 -0.00087 -0.00190 -0.00494
V1 0.00060 -0.00127 -0.00236
V2 0.00072 -0.00363 0.00082
Co1 0.00514 -0.01468 -0.00038
Co2 0.00014 -0.00329 -0.00263
Co3 0.00146 -0.00593 0.00289
Co4 -0.00008 -0.01043 -0.00157
Co5 0.00001 0.00714 -0.00868
Co6 0.04375 0.08690 -0.02396
Co7 -0.00076 0.00679 0.00740
Co8 0.00709 0.00578 0.00689
Co9 0.01494 0.03368 0.00808
Co10 0.00039 -0.00520 0.00435

F33 moved by 0.00000 -0.01500 0.00001
F1 0.00595 -0.01268 0.00869
F2 0.00230 -0.00384 -0.00008
F3 0.00143 -0.00524 -0.00359
F4 0.00260 -0.00142 -0.00090
F5 -0.00165 -0.00147 0.00006
F6 0.00183 0.00061 -0.00156
F7 -0.00025 -0.00296 0.00145
F8 0.00247 0.00466 -0.00045
F9 -0.00341 -0.01315 -0.02577
F10 -0.00064 -0.00227 -0.00242
F11 -0.00570 -0.00489 0.00426
F12 0.00071 0.00003 -0.00323
F13 -0.00195 -0.00509 0.00006
F14 0.00073 -0.00292 -0.00062
F15 -0.00151 -0.00146 0.00007
F16 -0.00039 0.00110 0.00157
F17 -0.00099 0.00396 -0.00077
F18 -0.00013 -0.00120 0.00216
F19 -0.00018 -0.00285 -0.00082
F20 0.00023 -0.00009 -0.00252
F21 -0.00038 -0.01648 -0.00576
F22 -0.01010 0.01110 0.00052
F23 -0.00284 -0.00075 0.01864
F24 0.00023 0.00038 0.00136
F25 0.00243 0.00432 -0.00209
F26 -0.00118 -0.00433 0.00049
F27 -0.00528 0.00152 0.00726
F28 0.00415 0.00221 0.00278
F29 0.00107 -0.00487 0.00511
F30 0.00301 0.01299 -0.00889
F31 -0.00247 -0.00269 0.00001
F32 0.00082 -0.00189 0.00044
F33 0.09942 0.16354 -0.02737
F34 -0.00273 0.00338 -0.00001
F35 -0.00017 -0.00073 0.00165
F36 0.00177 -0.00060 0.00474
F37 0.00141 -0.00014 0.00036
F38 -0.00179 -0.00073 0.00122
F39 -0.01282 -0.00731 0.01380
F40 0.00055 -0.00065 -0.00360
V1 -0.00146 -0.00365 -0.00213
V2 -0.00053 -0.00116 -0.00224
Co1 -0.00530 0.01473 0.00053
Co2 0.00005 0.00530 -0.00029
Co3 0.00010 0.00415 -0.00123
Co4 -0.00023 0.01098 0.00178
Co5 -0.00203 -0.00561 0.00985
Co6 -0.04783 -0.09215 0.03223
Co7 0.00147 -0.00659 -0.00887
Co8 -0.00712 -0.00272 -0.00341
Co9 -0.01417 -0.03512 -0.00728
Co10 0.00046 0.00474 -0.00516

F33 moved by 0.00157 0.00264 0.01468
F1 0.00035 -0.00372 -0.00213
F2 0.00021 0.00070 -0.00022
F3 -0.00083 -0.00024 -0.00084
F4 0.00042 0.00074 0.00096
F5 -0.00033 0.00111 -0.00052
F6 0.00028 -0.00059 0.00211
F7 -0.00025 -0.00334 0.00175
F8 0.00247 0.00494 -0.00036
F9 0.00287 0.01138 0.00607
F10 -0.00106 -0.00230 -0.00312
F11 -0.00140 -0.00018 -0.00172
F12 0.00060 0.00043 -0.00304
F13 0.00040 0.00060 -0.00104
F14 -0.00064 0.00008 -0.00064
F15 0.00030 0.00036 0.00124
F16 -0.00044 0.00023 0.00197
F17 -0.00102 0.00347 -0.00016
F18 -0.00023 -0.00070 0.00160
F19 0.00003 -0.00020 -0.00197
F20 0.00089 -0.00116 -0.00297
F21 -0.00170 0.01143 0.00078
F22 0.00698 -0.00212 -0.00587
F23 -0.00540 -0.00783 0.00427
F24 0.00034 -0.00037 0.00029
F25 -0.00592 0.00008 0.00839
F26 -0.00108 -0.00379 0.00090
F27 -0.00566 0.00167 0.00767
F28 0.00480 0.00243 0.00405
F29 0.00047 -0.00120 -0.00285
F30 0.00560 -0.00638 0.01793
F31 -0.00282 0.00196 -0.00329
F32 0.00074 0.00050 -0.00150
F33 -0.03753 -0.01388 -0.07100
F34 0.00295 -0.00086 0.00390
F35 0.00013 -0.00122 0.00041
F36 0.00195 -0.00066 0.00516
F37 0.00082 0.00073 0.00162
F38 -0.00263 -0.00098 0.00214
F39 -0.00070 0.00054 -0.01141
F40 -0.00072 -0.00140 -0.00276
V1 -0.00023 -0.00240 -0.00713
V2 0.00020 -0.00235 -0.00411
Co1 0.00371 -0.00241 0.00528
Co2 0.00010 -0.00160 -0.00146
Co3 0.00122 0.00003 0.00075
Co4 -0.00038 -0.00113 0.00489
Co5 -0.00136 -0.00201 -0.00820
Co6 -0.01159 -0.01726 0.02368
Co7 0.00136 0.00726 0.00033
Co8 0.00320 0.00798 -0.00129
Co9 0.04012 0.02340 0.03132
Co10 0.00037 0.00024 0.00018

F33 moved by -0.00157 -0.00264 -0.01468
F1 -0.00105 0.00355 0.00242
F2 0.00045 -0.00041 0.00074
F3 0.00050 -0.00203 -0.00094
F4 0.00249 -0.00204 -0.00044
F5 -0.00068 0.00002 -0.00004
F6 0.00203 0.00045 -0.00259
F7 -0.00028 -0.00307 0.00096
F8 0.00258 0.00519 -0.00095
F9 -0.00318 -0.01114 -0.00889
F10 0.00017 -0.00027 -0.00351
F11 0.00132 0.00074 0.00213
F12 0.00081 0.00098 -0.00420
F13 -0.00011 -0.00171 0.00082
F14 -0.00022 -0.00105 -0.00055
F15 -0.00163 -0.00210 0.00045
F16 -0.00115 0.00030 -0.00150
F17 -0.00096 0.00357 -0.00117
F18 -0.00085 -0.00027 -0.00007
F19 -0.00042 -0.00210 0.00236
F20 -0.00051 0.00143 -0.00355
F21 0.00082 -0.01170 0.00023
F22 -0.00701 0.00431 0.00436
F23 0.00485 0.00692 -0.00670
F24 -0.00033 0.00156 0.00051
F25 0.00502 0.00071 -0.00943
F26 -0.00122 -0.00425 0.00003
F27 -0.00463 0.00146 0.00620
F28 0.00335 0.00180 0.00171
F29 -0.00083 0.00422 0.00327
F30 -0.00398 0.01101 -0.01625
F31 0.00169 -0.00209 0.00496
F32 0.00108 -0.00003 0.00027
F33 0.03706 0.01396 0.07101
F34 -0.00400 0.00004 -0.00427
F35 0.00056 0.00033 0.00069
F36 0.00090 -0.00018 0.00355
F37 0.00173 -0.00023 -0.00060
F38 -0.00131 -0.00065 0.00043
F39 0.00022 -0.00282 0.00909
F40 0.00033 -0.00117 -0.00574
V1 -0.00058 -0.00249 0.00264
V2 -0.00001 -0.00246 0.00266
Co1 -0.00378 0.00269 -0.00529
Co2 0.00009 0.00352 -0.00153
Co3 0.00033 -0.00170 0.00093
Co4 0.00022 0.00168 -0.00455
Co5 -0.00057 0.00401 0.00909
Co6 0.01309 0.01857 -0.01904
Co7 -0.00071 -0.00704 -0.00150
Co8 -0.00272 -0.00455 0.00475
Co9 -0.03948 -0.02463 -0.03183
Co10 0.00050 -0.00084 -0.00109

F34 moved by 0.01500 0.00000 0.00000
F1 0.00023 -0.00014 0.00076
F2 0.00083 -0.00094 0.00017
F3 -0.00008 -0.00163 -0.00132
F4 0.00786 -0.00947 0.00085
F5 -0.00224 -0.00294 0.00011
F6 0.00851 0.00298 -0.01825
F7 0.00049 -0.00206 0.00153
F8 0.00229 0.00397 -0.00025
F9 0.00011 -0.00769 0.01328
F10 -0.00044 -0.00131 -0.00323
F11 -0.00061 -0.00034 0.00075
F12 0.00072 0.00068 -0.00363
F13 -0.00022 -0.00160 0.00009
F14 0.00133 -0.00382 -0.00075
F15 -0.00468 -0.00041 0.00160
F16 0.00718 0.00362 0.01530
F17 -0.00005 0.00461 -0.00122
F18 -0.00024 -0.00196 0.00243
F19 -0.00011 -0.00160 0.00157
F20 0.00015 0.00019 -0.00320
F21 0.00004 -0.00052 -0.00010
F22 -0.00098 0.00370 -0.00434
F23 -0.00012 0.00015 -0.00067
F24 0.01050 -0.00155 0.00016
F25 0.04918 0.01693 0.00044
F26 -0.00149 -0.00528 0.00013
F27 -0.00505 0.00139 0.00699
F28 0.00528 0.00258 0.00281
F29 -0.00028 0.00111 -0.00125
F30 0.00096 0.00321 -0.00083
F31 -0.00112 -0.00022 0.00006
F32 0.00095 -0.00005 -0.00046
F33 0.00381 0.00282 0.00234
F34 -0.15782 0.10542 0.00476
F35 -0.00349 -0.01359 0.00382
F36 0.00162 -0.00063 0.00441
F37 0.00217 -0.00106 -0.00051
F38 -0.00053 -0.00026 0.00125
F39 0.00522 -0.00453 -0.01162
F40 -0.00011 -0.00127 -0.00436
V1 -0.01253 -0.00924 -0.00173
V2 -0.00067 0.00097 -0.00119
Co1 0.00008 0.00225 0.00127
Co2 -0.00402 0.00781 -0.00386
Co3 0.00068 -0.00032 0.00058
Co4 -0.00023 0.00221 -0.00075
Co5 0.03870 -0.05763 -0.02245
Co6 0.00331 -0.00415 -0.00399
Co7 0.04457 -0.03466 0.01352
Co8 -0.00036 0.00101 0.00160
Co9 -0.00292 -0.00432 0.00592
Co10 0.00359 0.00755 0.00149

F34 moved by -0.01500 0.00000 0.00000
F1 -0.00083 -0.00007 -0.00033
F2 -0.00020 0.00128 0.00032
F3 -0.00027 -0.00054 -0.00039
F4 -0.00468 0.00799 -0.00047
F5 0.00125 0.00408 -0.00068
F6 -0.00624 -0.00321 0.01773
F7 -0.00103 -0.00436 0.00119
F8 0.00276 0.00615 -0.00106
F9 -0.00037 0.00836 -0.01604
F10 -0.00040 -0.00118 -0.00338
F11 0.00040 0.00080 -0.00026
F12 0.00069 0.00074 -0.00358
F13 0.00054 0.00053 -0.00034
F14 -0.00221 0.00288 -0.00045
F15 0.00354 -0.00104 0.00015
F16 -0.00873 -0.00312 -0.01499
F17 -0.00192 0.00243 -0.00010
F18 -0.00085 0.00100 -0.00094
F19 -0.00026 -0.00070 -0.00126
F20 0.00017 0.00018 -0.00331
F21 -0.00092 0.00017 0.00103
F22 0.00103 -0.00165 0.00292
F23 -0.00029 -0.00088 -0.00200
F24 -0.01054 0.00288 0.00058
F25 -0.05030 -0.01646 -0.00110
F26 -0.00081 -0.00274 0.00079
F27 -0.00525 0.00173 0.00688
F28 0.00286 0.00165 0.00294
F29 -0.00007 0.00191 0.00150
F30 0.00070 0.00203 0.00113
F31 0.00065 0.00060 0.00188
F32 0.00088 0.00052 -0.00073
F33 -0.00247 -0.00160 -0.00329
F34 0.16119 -0.10617 -0.00156
F35 0.00427 0.01274 -0.00274
F36 0.00122 -0.00020 0.00429
F37 0.00039 0.00156 0.00151
F38 -0.00341 -0.00137 0.00131
F39 -0.00592 0.00204 0.01021
F40 -0.00024 -0.00128 -0.00420
V1 0.01178 0.00437 -0.00279
V2 0.00087 -0.00581 -0.00021
Co1 -0.00034 -0.00233 -0.00108
Co2 0.00405 -0.00597 0.00094
Co3 0.00089 -0.00147 0.00094
Co4 0.00011 -0.00167 0.00114
Co5 -0.03900 0.05551 0.02189
Co6 -0.00227 0.00470 0.00927
Co7 -0.05012 0.03891 -0.01672
Co8 0.00063 0.00200 0.00188
Co9 0.00177 0.00217 -0.00605
Co10 -0.00271 -0.00811 -0.00234

F34 moved by 0.00000 0.01500 -0.00001
F1 -0.00093 -0.00021 -0.00063
F2 -0.00092 0.00220 0.00015
F3 -0.00027 -0.00023 -0.00002
F4 -0.00707 0.00843 -0.00016
F5 0.00301 0.00704 -0.00095
F6 -0.00572 -0.00573 0.01326
F7 -0.00060 -0.00498 0.00113
F8 0.00287 0.00698 -0.00123
F9 -0.00503 0.01349 -0.02322
F10 -0.00038 -0.00115 -0.00340
F11 0.00046 0.00108 -0.00053
F12 0.00068 0.00080 -0.00359
F13 0.00103 0.00150 -0.00049
F14 -0.00375 0.00576 -0.00066
F15 0.01199 0.02279 0.00717
F16 -0.00544 -0.00498 -0.00947
F17 -0.00138 0.00158 -0.00002
F18 -0.00118 0.00190 -0.00179
F19 0.00000 -0.00012 -0.00312
F20 0.00017 0.00017 -0.00334
F21 -0.00053 0.00010 0.00142
F22 0.00230 -0.00249 -0.00157
F23 -0.00051 -0.00126 -0.00222
F24 -0.00223 0.00767 -0.00201
F25 -0.01775 -0.01320 -0.00042
F26 -0.00075 -0.00199 0.00118
F27 -0.00544 0.00190 0.00697
F28 0.00317 0.00162 0.00301
F29 0.00025 0.00534 0.00401
F30 0.00072 0.00151 0.00154
F31 0.00047 0.00057 0.00211
F32 0.00083 0.00075 -0.00092
F33 -0.00109 -0.00308 -0.00013
F34 0.10297 -0.17116 -0.02564
F35 -0.00068 0.02412 -0.00726
F36 0.00114 -0.00009 0.00438
F37 -0.00007 0.00307 0.00295
F38 -0.00314 -0.00139 0.00137
F39 -0.00737 0.00046 0.00998
F40 -0.00027 -0.00132 -0.00415
V1 0.00871 0.00500 -0.00256
V2 0.00179 -0.00831 -0.00077
Co1 -0.00008 -0.00437 -0.00347
Co2 0.00060 -0.01531 0.00379
Co3 0.00102 -0.00188 0.00108
Co4 -0.00003 -0.00336 0.00261
Co5 -0.05632 0.09822 0.03380
Co6 -0.00082 0.00822 0.01153
Co7 -0.01173 0.02669 -0.00220
Co8 0.00080 0.00239 0.00193
Co9 0.00051 0.00371 -0.00723
Co10 -0.00406 -0.01848 -0.00216

F34 moved by 0.00000 -0.01500 0.00001
F1 0.00033 0.00002 0.00107
F2 0.00155 -0.00187 0.00035
F3 -0.00009 -0.00194 -0.00168
F4 0.01012 -0.00994 0.00055
F5 -0.00405 -0.00596 0.00038
F6 0.00803 0.00564 -0.01368
F7 0.00006 -0.00145 0.00160
F8 0.00217 0.00313 -0.00009
F9 0.00507 -0.01322 0.02102
F10 -0.00045 -0.00134 -0.00321
F11 -0.00067 -0.00061 0.00103
F12 0.00073 0.00061 -0.00362
F13 -0.00072 -0.00258 0.00025
F14 0.00291 -0.00675 -0.00053
F15 -0.01363 -0.02514 -0.00576
F16 0.00393 0.00546 0.01008
F17 -0.00061 0.00549 -0.00131
F18 0.00010 -0.00287 0.00328
F19 -0.00038 -0.00217 0.00346
F20 0.00014 0.00020 -0.00317
F21 -0.00034 -0.00048 -0.00049
F22 -0.00228 0.00458 0.00006
F23 0.00011 0.00054 -0.00044
F24 0.00239 -0.00663 0.00274
F25 0.01664 0.01427 -0.00024
F26 -0.00155 -0.00604 -0.00027
F27 -0.00484 0.00122 0.00689
F28 0.00499 0.00261 0.00275
F29 -0.00056 -0.00226 -0.00370
F30 0.00094 0.00375 -0.00125
F31 -0.00096 -0.00020 -0.00018
F32 0.00101 -0.00027 -0.00026
F33 0.00241 0.00432 -0.00091
F34 -0.10858 0.17707 0.02925
F35 0.00128 -0.02431 0.00806
F36 0.00170 -0.00074 0.00431
F37 0.00264 -0.00260 -0.00199
F38 -0.00081 -0.00024 0.00122
F39 0.00656 -0.00304 -0.01154
F40 -0.00008 -0.00123 -0.00441
V1 -0.00952 -0.00992 -0.00207
V2 -0.00162 0.00350 -0.00059
Co1 -0.00018 0.00432 0.00362
Co2 -0.00045 0.01730 -0.00678
Co3 0.00055 0.00010 0.00043
Co4 -0.00010 0.00392 -0.00225
Co5 0.06096 -0.10346 -0.03631
Co6 0.00190 -0.00781 -0.00635
Co7 0.01058 -0.02576 0.00061
Co8 -0.00054 0.00060 0.00154
Co9 -0.00167 -0.00586 0.00719
Co10 0.00482 0.01801 0.00135

F34 moved by 0.00157 0.00264 0.01468
F1 0.00008 -0.00081 0.00085
F2 0.00000 0.00072 0.00007
F3 -0.00041 -0.00045 0.00006
F4 0.00081 0.00005 -0.00312
F5 0.00034 0.00198 -0.00112
F6 -0.00841 -0.00070 0.01579
F7 -0.00010 -0.00464 0.00198
F8 0.00243 0.00488 -0.00067
F9 0.00285 -0.00588 -0.00326
F10 -0.00053 -0.00152 -0.00278
F11 -0.00043 -0.00058 0.00091
F12 0.00058 0.00023 -0.00253
F13 0.00044 -0.00017 -0.00025
F14 -0.00118 0.00049 -0.00139
F15 0.00519 0.01269 0.00178
F16 0.00603 -0.00166 0.00572
F17 -0.00182 0.00414 -0.00002
F18 -0.00078 -0.00005 -0.00022
F19 0.00007 -0.00153 -0.00218
F20 0.00032 -0.00006 -0.00275
F21 -0.00103 0.00074 0.00091
F22 -0.00259 -0.00098 0.00648
F23 0.00032 -0.00071 0.00023
F24 0.00050 -0.00066 -0.00386
F25 0.00024 -0.00083 -0.00434
F26 -0.00090 -0.00294 0.00076
F27 -0.00552 0.00169 0.00739
F28 0.00495 0.00241 0.00456
F29 0.00030 0.00403 -0.00048
F30 0.00035 0.00177 0.00215
F31 0.00022 0.00114 0.00142
F32 0.00103 0.00022 -0.00006
F33 0.00369 0.00012 0.00374
F34 0.00397 -0.04619 -0.07479
F35 0.00046 -0.00318 -0.00173
F36 0.00166 -0.00046 0.00482
F37 0.00118 0.00084 0.00062
F38 -0.00354 -0.00125 0.00257
F39 -0.00477 0.00172 -0.00035
F40 -0.00029 -0.00088 -0.00297
V1 0.00353 -0.00065 -0.01036
V2 0.00048 -0.00359 -0.00186
Co1 0.00014 -0.00246 -0.00100
Co2 -0.00141 -0.00317 0.00336
Co3 0.00091 -0.00050 -0.00163
Co4 -0.00015 0.00055 0.00087
Co5 -0.03565 0.05417 0.03279
Co6 -0.00136 0.00572 -0.00176
Co7 0.02765 -0.00922 0.02783
Co8 0.00006 0.00237 -0.00150
Co9 0.00003 -0.00359 -0.00445
Co10 0.00003 -0.00339 0.00380

F34 moved by -0.00157 -0.00264 -0.01468
F1 -0.00069 0.00060 -0.00041
F2 0.00063 -0.00038 0.00042
F3 0.00006 -0.00172 -0.00176
F4 0.00229 -0.00158 0.00354
F5 -0.00136 -0.00089 0.00054
F6 0.01095 0.00039 -0.01640
F7 -0.00044 -0.00177 0.00075
F8 0.00261 0.00523 -0.00063
F9 -0.00290 0.00641 0.00028
F10 -0.00031 -0.00097 -0.00382
F11 0.00022 0.00104 -0.00041
F12 0.00083 0.00118 -0.00467
F13 -0.00012 -0.00090 0.00000
F14 0.00032 -0.00148 0.00018
F15 -0.00651 -0.01455 -0.00004
F16 -0.00789 0.00225 -0.00544
F17 -0.00014 0.00291 -0.00131
F18 -0.00031 -0.00093 0.00174
F19 -0.00044 -0.00077 0.00249
F20 0.00000 0.00043 -0.00376
F21 0.00015 -0.00109 0.00001
F22 0.00247 0.00296 -0.00765
F23 -0.00072 -0.00003 -0.00289
F24 -0.00048 0.00178 0.00466
F25 -0.00130 0.00172 0.00363
F26 -0.00140 -0.00509 0.00017
F27 -0.00478 0.00144 0.00648
F28 0.00319 0.00182 0.00121
F29 -0.00062 -0.00095 0.00071
F30 0.00131 0.00348 -0.00183
F31 -0.00069 -0.00075 0.00051
F32 0.00080 0.00026 -0.00112
F33 -0.00221 0.00110 -0.00456
F34 -0.00599 0.04663 0.07342
F35 0.00017 0.00213 0.00289
F36 0.00119 -0.00038 0.00389
F37 0.00139 -0.00036 0.00037
F38 -0.00040 -0.00038 0.00001
F39 0.00402 -0.00423 -0.00133
F40 -0.00006 -0.00167 -0.00557
V1 -0.00428 -0.00425 0.00578
V2 -0.00029 -0.00121 0.00042
Co1 -0.00040 0.00234 0.00119
Co2 0.00149 0.00511 -0.00630
Co3 0.00066 -0.00127 0.00314
Co4 0.00002 0.00000 -0.00046
Co5 0.03454 -0.05296 -0.03108
Co6 0.00234 -0.00501 0.00696
Co7 -0.02680 0.00950 -0.02865
Co8 0.00020 0.00065 0.00494
Co9 -0.00118 0.00132 0.00435
Co10 0.00084 0.00290 -0.00454

F35 moved by 0.01500 0.00000 0.00000
F1 -0.00072 0.00066 0.00020
F2 -0.00053 0.00041 0.00061
F3 -0.00005 -0.00098 -0.00002
F4 -0.00055 0.00325 0.00053
F5 0.00991 0.00320 -0.00048
F6 0.00177 0.00031 0.00032
F7 0.00064 -0.00474 0.00159
F8 0.00081 0.00407 -0.00095
F9 0.00047 0.00144 -0.00222
F10 -0.00028 -0.00094 -0.00352
F11 0.00032 0.00099 0.00014
F12 0.00069 0.00054 -0.00359
F13 0.00066 0.00013 0.00045
F14 -0.00374 0.01130 0.00255
F15 0.00137 0.00286 0.00055
F16 0.00266 0.00858 0.01244
F17 -0.00092 0.00492 -0.00018
F18 0.00226 0.00731 -0.01056
F19 -0.00052 0.00011 0.00122
F20 -0.00006 0.00053 -0.00345
F21 0.00187 -0.00211 0.00100
F22 -0.00070 0.00195 -0.00126
F23 -0.00034 -0.00015 -0.00184
F24 0.05122 -0.01761 -0.00012
F25 0.00647 0.00920 -0.00198
F26 -0.00136 -0.00251 0.00000
F27 -0.00498 0.00146 0.00584
F28 0.00521 0.00256 0.00383
F29 0.00234 0.00227 0.01542
F30 0.00079 0.00317 -0.00104
F31 -0.00235 -0.00158 0.00047
F32 0.00102 0.00036 -0.00023
F33 0.00177 0.00110 -0.00091
F34 -0.00446 -0.00123 0.00060
F35 -0.16633 -0.11698 -0.00135
F36 0.00024 0.00020 0.00329
F37 0.00073 -0.00005 0.00010
F38 -0.00214 -0.00089 0.00232
F39 0.00368 0.00163 -0.02009
F40 -0.00012 -0.00099 -0.00454
V1 -0.00576 -0.00357 -0.00907
V2 0.00547 -0.00495 0.00656
Co1 0.00049 0.00017 -0.00630
Co2 0.00307 -0.00734 0.00096
Co3 0.00080 -0.00127 0.00076
Co4 -0.00012 -0.00138 -0.00137
Co5 -0.00529 -0.00662 -0.00193
Co6 0.00050 -0.00164 0.00420
Co7 0.03991 0.06154 -0.01638
Co8 0.00012 0.00025 0.00263
Co9 -0.00093 -0.00146 0.00696
Co10 0.05497 0.04253 0.01785

F35 moved by -0.01500 0.00000 0.00000
F1 0.00013 -0.00087 0.00025
F2 0.00116 -0.00008 -0.00013
F3 -0.00031 -0.00118 -0.00167
F4 0.00342 -0.00450 -0.00003
F5 -0.01083 -0.00188 -0.00005
F6 0.00054 -0.00045 -0.00081
F7 -0.00118 -0.00168 0.00113
F8 0.00421 0.00596 -0.00026
F9 -0.00059 -0.00086 -0.00047
F10 -0.00055 -0.00155 -0.00308
F11 -0.00053 -0.00054 0.00036
F12 0.00072 0.00088 -0.00361
F13 -0.00035 -0.00120 -0.00069
F14 0.00279 -0.01216 -0.00372
F15 -0.00267 -0.00454 0.00112
F16 -0.00417 -0.00808 -0.01194
F17 -0.00106 0.00213 -0.00116
F18 -0.00332 -0.00812 0.01185
F19 0.00014 -0.00240 -0.00091
F20 0.00038 -0.00016 -0.00305
F21 -0.00275 0.00176 -0.00008
F22 0.00070 0.00013 -0.00014
F23 -0.00005 -0.00058 -0.00080
F24 -0.05112 0.01823 0.00094
F25 -0.00777 -0.00847 0.00125
F26 -0.00095 -0.00554 0.00092
F27 -0.00533 0.00166 0.00803
F28 0.00295 0.00167 0.00192
F29 -0.00271 0.00074 -0.01501
F30 0.00087 0.00208 0.00135
F31 0.00186 0.00196 0.00145
F32 0.00082 0.00012 -0.00095
F33 -0.00040 0.00014 -0.00007
F34 0.00331 0.00072 -0.00089
F35 0.16238 0.11599 -0.00093
F36 0.00261 -0.00103 0.00541
F37 0.00183 0.00051 0.00089
F38 -0.00180 -0.00074 0.00026
F39 -0.00423 -0.00416 0.01849
F40 -0.00023 -0.00156 -0.00401
V1 0.00493 -0.00132 0.00454
V2 -0.00518 0.00023 -0.00798
Co1 -0.00074 -0.00026 0.00648
Co2 -0.00291 0.00924 -0.00379
Co3 0.00077 -0.00051 0.00073
Co4 -0.00001 0.00194 0.00175
Co5 0.00347 0.00846 0.00281
Co6 0.00053 0.00221 0.00093
Co7 -0.04090 -0.06565 0.01627
Co8 0.00014 0.00276 0.00081
Co9 -0.00022 -0.00078 -0.00703
Co10 -0.04781 -0.03868 -0.01665

F35 moved by 0.00000 0.01500 -0.00001
F1 -0.00097 0.00097 0.00009
F2 -0.00024 0.00030 0.00126
F3 -0.00003 -0.00116 -0.00010
F4 -0.00257 0.00659 0.00065
F5 0.00184 0.00741 0.00217
F6 0.00129 0.00065 0.00148
F7 0.00106 -0.00552 0.00196
F8 0.00219 0.00467 -0.00430
F9 0.00042 0.00255 -0.00370
F10 -0.00027 -0.00086 -0.00371
F11 0.00055 0.00135 0.00005
F12 0.00068 0.00039 -0.00370
F13 0.00055 -0.00006 0.00080
F14 -0.00012 0.02151 0.00654
F15 0.00317 0.00623 0.00059
F16 0.00770 0.01225 0.02003
F17 -0.00105 0.00599 0.00021
F18 0.00367 0.00581 -0.01067
F19 -0.00064 0.00080 0.00192
F20 -0.00013 0.00063 -0.00361
F21 0.00176 -0.00225 0.00083
F22 -0.00054 0.00186 -0.00175
F23 -0.00047 -0.00010 -0.00221
F24 0.01811 -0.01392 -0.00034
F25 0.00802 0.00868 -0.00306
F26 -0.00065 -0.00128 -0.00010
F27 -0.00419 0.00143 0.00513
F28 0.00580 0.00278 0.00450
F29 0.00036 -0.00078 0.00950
F30 0.00088 0.00328 -0.00120
F31 -0.00226 -0.00172 0.00055
F32 0.00105 0.00038 -0.00009
F33 0.00139 0.00089 -0.00138
F34 -0.01349 0.02345 -0.00562
F35 -0.11358 -0.18169 0.03098
F36 -0.00010 0.00041 0.00256
F37 0.00075 0.00462 -0.00276
F38 -0.00247 -0.00093 0.00294
F39 0.00517 -0.00169 -0.01734
F40 -0.00010 -0.00081 -0.00470
V1 -0.00739 -0.00446 -0.01355
V2 0.00215 -0.00754 0.01118
Co1 -0.00021 0.00165 -0.00591
Co2 0.00472 -0.01849 0.00054
Co3 0.00075 -0.00116 0.00110
Co4 0.00003 -0.00215 -0.00232
Co5 -0.00148 -0.01649 -0.00441
Co6 0.00058 -0.00223 0.00590
Co7 0.06210 0.11082 -0.03013
Co8 0.00022 -0.00025 0.00320
Co9 -0.00081 -0.00053 0.00666
Co10 0.01676 0.02770 0.00339

F35 moved by 0.00000 -0.01500 0.00001
F1 0.00038 -0.00118 0.00037
F2 0.00088 -0.00001 -0.00076
F3 -0.00032 -0.00103 -0.00161
F4 0.00548 -0.00793 -0.00015
F5 -0.00294 -0.00641 -0.00267
F6 0.00105 -0.00075 -0.00206
F7 -0.00159 -0.00086 0.00078
F8 0.00282 0.00533 0.00307
F9 -0.00054 -0.00199 0.00110
F10 -0.00057 -0.00164 -0.00289
F11 -0.00077 -0.00090 0.00047
F12 0.00073 0.00102 -0.00350
F13 -0.00025 -0.00105 -0.00104
F14 -0.00077 -0.02180 -0.00747
F15 -0.00451 -0.00796 0.00107
F16 -0.00958 -0.01205 -0.01958
F17 -0.00092 0.00106 -0.00156
F18 -0.00466 -0.00673 0.01201
F19 0.00024 -0.00313 -0.00158
F20 0.00044 -0.00026 -0.00289
F21 -0.00265 0.00189 0.00007
F22 0.00052 0.00025 0.00037
F23 0.00008 -0.00063 -0.00043
F24 -0.01804 0.01530 0.00116
F25 -0.00936 -0.00830 0.00213
F26 -0.00167 -0.00678 0.00101
F27 -0.00611 0.00169 0.00874
F28 0.00235 0.00145 0.00124
F29 -0.00079 0.00370 -0.00944
F30 0.00078 0.00199 0.00149
F31 0.00176 0.00211 0.00136
F32 0.00079 0.00009 -0.00109
F33 0.00001 0.00039 0.00044
F34 0.01286 -0.02497 0.00568
F35 0.11944 0.18870 -0.03324
F36 0.00295 -0.00126 0.00615
F37 0.00179 -0.00405 0.00364
F38 -0.00146 -0.00069 -0.00036
F39 -0.00563 -0.00054 0.01538
F40 -0.00025 -0.00174 -0.00385
V1 0.00651 -0.00055 0.00905
V2 -0.00192 0.00289 -0.01258
Co1 -0.00005 -0.00165 0.00617
Co2 -0.00443 0.02049 -0.00342
Co3 0.00082 -0.00060 0.00039
Co4 -0.00016 0.00277 0.00267
Co5 -0.00037 0.01854 0.00546
Co6 0.00045 0.00277 -0.00087
Co7 -0.06875 -0.11892 0.03185
Co8 0.00003 0.00326 0.00024
Co9 -0.00035 -0.00182 -0.00668
Co10 -0.01381 -0.02750 -0.00381

F35 moved by 0.00157 0.00264 0.01468
F1 -0.00037 0.00012 0.00079
F2 -0.00040 0.00112 0.00059
F3 -0.00042 -0.00013 0.00080
F4 0.00078 0.00042 -0.00045
F5 0.00089 0.00462 -0.00354
F6 0.00225 0.00120 -0.00225
F7 0.00007 -0.00303 0.00174
F8 0.00116 -0.00160 0.00890
F9 0.00017 0.00054 -0.00242
F10 -0.00037 -0.00122 -0.00277
F11 0.00003 0.00035 0.00081
F12 0.00062 0.00037 -0.00243
F13 0.00072 0.00034 0.00022
F14 -0.00015 0.01011 0.00010
F15 -0.00005 0.00059 -0.00007
F16 0.00365 0.00914 0.01063
F17 -0.00093 0.00480 -0.00046
F18 -0.00403 -0.00269 -0.00222
F19 -0.00021 -0.00075 -0.00026
F20 0.00017 0.00022 -0.00278
F21 0.00023 -0.00058 0.00142
F22 0.00041 0.00043 -0.00067
F23 0.00000 -0.00047 -0.00058
F24 0.00834 -0.00322 -0.00382
F25 -0.00049 -0.00028 -0.00441
F26 -0.00155 -0.00524 0.00011
F27 -0.00577 0.00143 0.00737
F28 0.00528 0.00270 0.00393
F29 0.00658 0.00408 0.01204
F30 0.00064 0.00188 0.00142
F31 -0.00034 -0.00012 0.00169
F32 0.00118 0.00040 0.00041
F33 0.00001 -0.00033 -0.00054
F34 -0.00006 -0.00367 -0.00237
F35 -0.03844 -0.01470 -0.06046
F36 0.00186 -0.00099 0.00485
F37 0.00212 -0.00179 -0.00164
F38 -0.00212 -0.00072 0.00231
F39 -0.00567 -0.00562 0.00894
F40 -0.00030 -0.00099 -0.00324
V1 -0.00536 -0.00626 -0.00802
V2 0.00250 0.00474 -0.00074
Co1 0.00029 -0.00215 -0.00536
Co2 0.00126 -0.00263 0.00407
Co3 0.00081 -0.00140 -0.00201
Co4 -0.00005 -0.00128 -0.00114
Co5 -0.00137 -0.00135 0.00451
Co6 0.00040 0.00107 0.00217
Co7 -0.00719 -0.01027 0.01203
Co8 0.00023 0.00180 -0.00073
Co9 -0.00052 0.00115 -0.00360
Co10 0.03346 0.01987 0.02715

F35 moved by -0.00157 -0.00264 -0.01468
F1 -0.00023 -0.00032 -0.00034
F2 0.00103 -0.00080 -0.00011
F3 0.00007 -0.00205 -0.00250
F4 0.00211 -0.00169 0.00095
F5 -0.00188 -0.00349 0.00292
F6 0.00008 -0.00132 0.00173
F7 -0.00057 -0.00341 0.00100
F8 0.00390 0.01192 -0.01069
F9 -0.00031 0.00004 -0.00022
F10 -0.00046 -0.00127 -0.00384
F11 -0.00025 0.00011 -0.00031
F12 0.00080 0.00104 -0.00477
F13 -0.00040 -0.00141 -0.00047
F14 -0.00072 -0.01090 -0.00130
F15 -0.00127 -0.00230 0.00173
F16 -0.00528 -0.00861 -0.00973
F17 -0.00103 0.00228 -0.00086
F18 0.00296 0.00172 0.00374
F19 -0.00017 -0.00156 0.00058
F20 0.00014 0.00015 -0.00373
F21 -0.00107 0.00020 -0.00050
F22 -0.00043 0.00169 -0.00073
F23 -0.00040 -0.00025 -0.00207
F24 -0.00825 0.00439 0.00462
F25 -0.00091 0.00076 0.00379
F26 -0.00074 -0.00275 0.00081
F27 -0.00450 0.00170 0.00649
F28 0.00290 0.00154 0.00184
F29 -0.00661 -0.00098 -0.01139
F30 0.00103 0.00340 -0.00115
F31 -0.00018 0.00048 0.00022
F32 0.00066 0.00007 -0.00159
F33 0.00138 0.00160 -0.00042
F34 -0.00104 0.00302 0.00208
F35 0.03740 0.01219 0.06253
F36 0.00097 0.00017 0.00384
F37 0.00043 0.00229 0.00264
F38 -0.00182 -0.00091 0.00029
F39 0.00485 0.00276 -0.01083
F40 -0.00005 -0.00156 -0.00531
V1 0.00435 0.00130 0.00337
V2 -0.00235 -0.00966 -0.00067
Co1 -0.00053 0.00209 0.00548
Co2 -0.00106 0.00455 -0.00698
Co3 0.00076 -0.00037 0.00352
Co4 -0.00008 0.00186 0.00151
Co5 -0.00040 0.00328 -0.00355
Co6 0.00064 -0.00054 0.00293
Co7 0.00889 0.01190 -0.01413
Co8 0.00002 0.00119 0.00419
Co9 -0.00069 -0.00347 0.00369
Co10 -0.03171 -0.02002 -0.02827

F36 moved by 0.01500 0.00000 0.00000
F1 -0.00029 0.00031 0.00167
F2 0.00014 0.00047 0.00093
F3 -0.00056 0.00009 0.00077
F4 0.00139 0.00031 0.00085
F5 0.00069 0.00151 0.00071
F6 0.00188 0.00027 -0.00122
F7 0.00044 -0.00515 0.00069
F8 -0.00592 -0.00319 0.00036
F9 -0.00022 0.00048 0.00065
F10 -0.00127 -0.00088 -0.00235
F11 0.00007 0.00025 0.00152
F12 0.00153 0.00340 -0.00232
F13 0.00035 -0.00028 0.00057
F14 -0.00171 0.00063 0.00049
F15 -0.00067 -0.00039 0.00127
F16 -0.00138 -0.00062 -0.00107
F17 -0.00007 0.00060 -0.00137
F18 0.01134 -0.00786 0.02213
F19 -0.00031 -0.00102 0.00222
F20 0.00274 0.00061 0.00000
F21 -0.00018 -0.00039 0.00104
F22 0.00016 0.00086 -0.00008
F23 0.00020 -0.00034 0.00067
F24 0.00131 -0.00131 0.00112
F25 -0.00068 0.00010 0.00002
F26 0.01002 0.00914 0.01265
F27 0.02452 -0.00830 0.00369
F28 0.00368 0.00160 0.00193
F29 -0.00057 0.00135 0.00342
F30 0.00042 0.00133 0.00190
F31 -0.00037 -0.00005 0.00152
F32 0.00142 0.00053 0.00101
F33 0.00055 0.00027 0.00013
F34 -0.00029 -0.00067 0.00015
F35 -0.00088 -0.00201 0.00142
F36 -0.26194 0.08624 -0.19536
F37 -0.00445 0.00160 -0.00477
F38 -0.00160 -0.00106 0.00061
F39 -0.00050 -0.00164 0.00120
F40 0.00093 0.00070 -0.00604
V1 -0.00201 0.00323 0.00207
V2 0.22060 -0.08248 0.18217
Co1 0.00002 -0.00090 -0.00355
Co2 -0.00001 -0.00111 -0.00279
Co3 -0.00007 -0.00563 -0.00576
Co4 -0.00003 -0.00035 -0.00354
Co5 -0.00090 -0.00005 -0.00106
Co6 0.00057 0.00015 -0.00134
Co7 0.00031 0.00256 -0.00234
Co8 0.00026 0.00315 -0.00231
Co9 -0.00044 0.00034 -0.00324
Co10 0.00173 0.00365 -0.01099

F36 moved by -0.01500 0.00000 0.00000
F1 -0.00031 -0.00050 -0.00120
F2 0.00049 -0.00013 -0.00044
F3 0.00020 -0.00224 -0.00246
F4 0.00150 -0.00157 -0.00033
F5 -0.00168 -0.00038 -0.00128
F6 0.00044 -0.00041 0.00074
F7 -0.00096 -0.00129 0.00203
F8 0.01067 0.01336 -0.00186
F9 0.00010 0.00010 -0.00330
F10 0.00044 -0.00158 -0.00418
F11 -0.00027 0.00021 -0.00100
F12 -0.00009 -0.00198 -0.00491
F13 -0.00003 -0.00079 -0.00081
F14 0.00083 -0.00158 -0.00169
F15 -0.00064 -0.00132 0.00041
F16 -0.00020 0.00116 0.00159
F17 -0.00189 0.00644 0.00004
F18 -0.01213 0.00678 -0.02028
F19 -0.00007 -0.00128 -0.00190
F20 -0.00247 -0.00022 -0.00657
F21 -0.00069 0.00004 -0.00011
F22 -0.00016 0.00121 -0.00132
F23 -0.00059 -0.00039 -0.00328
F24 -0.00123 0.00244 -0.00031
F25 -0.00039 0.00081 -0.00071
F26 -0.01216 -0.01677 -0.01142
F27 -0.03399 0.01095 0.01016
F28 0.00446 0.00262 0.00381
F29 0.00023 0.00169 -0.00315
F30 0.00123 0.00390 -0.00157
F31 -0.00011 0.00044 0.00042
F32 0.00041 -0.00005 -0.00218
F33 0.00082 0.00096 -0.00109
F34 -0.00069 -0.00011 -0.00038
F35 0.00149 0.00104 -0.00029
F36 0.25384 -0.08109 0.19054
F37 0.00699 -0.00110 0.00552
F38 -0.00233 -0.00057 0.00196
F39 -0.00017 -0.00094 -0.00282
F40 -0.00132 -0.00321 -0.00246
V1 0.00117 -0.00808 -0.00654
V2 -0.21044 0.07175 -0.17009
Co1 -0.00027 0.00081 0.00370
Co2 0.00018 0.00302 -0.00011
Co3 0.00155 0.00380 0.00725
Co4 -0.00010 0.00090 0.00390
Co5 -0.00104 0.00196 0.00192
Co6 0.00045 0.00042 0.00640
Co7 0.00035 -0.00236 0.00093
Co8 0.00011 -0.00015 0.00560
Co9 -0.00071 -0.00254 0.00310
Co10 -0.00084 -0.00415 0.01007

F36 moved by 0.00000 0.01500 -0.00001
F1 -0.00023 -0.00053 -0.00053
F2 0.00042 0.00005 0.00003
F3 -0.00017 -0.00126 -0.00108
F4 0.00166 -0.00089 0.00034
F5 -0.00098 0.00005 -0.00064
F6 0.00090 0.00008 0.00028
F7 -0.00096 -0.00113 0.00178
F8 -0.00845 0.02338 -0.01822
F9 -0.00002 0.00019 -0.00206
F10 -0.00128 -0.00240 -0.00269
F11 -0.00024 -0.00003 -0.00001
F12 0.00126 0.00183 -0.00164
F13 0.00007 -0.00067 -0.00034
F14 0.00008 -0.00108 -0.00107
F15 -0.00088 -0.00124 0.00088
F16 -0.00034 0.00105 0.00103
F17 -0.00197 0.00684 -0.00016
F18 -0.00422 0.00354 -0.00738
F19 -0.00012 -0.00130 -0.00055
F20 0.00028 -0.00102 -0.00392
F21 -0.00068 0.00010 0.00019
F22 -0.00007 0.00110 -0.00099
F23 -0.00052 -0.00050 -0.00244
F24 -0.00052 0.00138 0.00001
F25 -0.00034 0.00081 -0.00050
F26 0.01189 -0.00925 0.01164
F27 -0.01572 0.00074 0.00784
F28 0.00442 0.00263 0.00342
F29 -0.00001 0.00157 -0.00122
F30 0.00115 0.00343 -0.00105
F31 -0.00008 0.00047 0.00074
F32 0.00087 0.00006 -0.00082
F33 0.00074 0.00080 -0.00078
F34 -0.00071 -0.00006 -0.00019
F35 0.00094 0.00037 -0.00025
F36 0.08473 -0.08501 0.08372
F37 0.00258 -0.00446 0.00085
F38 -0.00183 -0.00036 0.00138
F39 -0.00024 -0.00108 -0.00181
F40 0.00413 0.00057 -0.00897
V1 0.00037 -0.00907 -0.00414
V2 -0.07554 0.06522 -0.06931
Co1 -0.00012 -0.00003 0.00129
Co2 -0.00002 0.00256 -0.00115
Co3 0.00103 0.00207 0.00056
Co4 -0.00016 0.00085 0.00129
Co5 -0.00093 0.00078 0.00041
Co6 0.00057 0.00062 0.00429
Co7 0.00014 -0.00169 0.00035
Co8 -0.00040 0.00324 0.00570
Co9 -0.00068 -0.00209 0.00163
Co10 0.00017 -0.00122 0.00427

F36 moved by 0.00000 -0.01500 0.00001
F1 -0.00037 0.00031 0.00096
F2 0.00021 0.00028 0.00045
F3 -0.00018 -0.00092 -0.00064
F4 0.00124 -0.00040 0.00017
F5 -0.00004 0.00106 0.00004
F6 0.00141 -0.00023 -0.00073
F7 0.00042 -0.00525 0.00095
F8 0.01386 -0.01403 0.01767
F9 -0.00010 0.00038 -0.00063
F10 0.00044 -0.00011 -0.00392
F11 0.00002 0.00047 0.00050
F12 0.00012 -0.00051 -0.00561
F13 0.00024 -0.00040 0.00008
F14 -0.00093 0.00010 -0.00016
F15 -0.00044 -0.00050 0.00080
F16 -0.00123 -0.00050 -0.00048
F17 -0.00004 0.00030 -0.00113
F18 0.00301 -0.00444 0.00856
F19 -0.00026 -0.00102 0.00082
F20 0.00005 0.00136 -0.00259
F21 -0.00021 -0.00044 0.00072
F22 0.00007 0.00097 -0.00042
F23 0.00012 -0.00024 -0.00023
F24 0.00056 -0.00020 0.00079
F25 -0.00072 0.00011 -0.00020
F26 -0.01397 0.00119 -0.01052
F27 0.00545 0.00250 0.00606
F28 0.00373 0.00160 0.00234
F29 -0.00032 0.00147 0.00141
F30 0.00051 0.00185 0.00133
F31 -0.00040 -0.00007 0.00119
F32 0.00096 0.00041 -0.00037
F33 0.00063 0.00044 -0.00020
F34 -0.00027 -0.00071 -0.00004
F35 -0.00029 -0.00130 0.00137
F36 -0.08262 0.08290 -0.07573
F37 -0.00001 0.00492 -0.00005
F38 -0.00211 -0.00126 0.00121
F39 -0.00042 -0.00150 0.00014
F40 -0.00436 -0.00309 0.00030
V1 -0.00116 0.00409 -0.00043
V2 0.07595 -0.06809 0.06817
Co1 -0.00013 -0.00006 -0.00106
Co2 0.00019 -0.00057 -0.00171
Co3 0.00053 -0.00381 0.00093
Co4 0.00003 -0.00028 -0.00086
Co5 -0.00101 0.00116 0.00046
Co6 0.00046 -0.00003 0.00088
Co7 0.00053 0.00183 -0.00174
Co8 0.00066 -0.00019 -0.00218
Co9 -0.00047 -0.00016 -0.00168
Co10 0.00066 0.00058 -0.00492

F36 moved by 0.00157 0.00264 0.01468
F1 -0.00035 0.00052 0.00253
F2 0.00021 0.00042 0.00129
F3 -0.00072 0.00062 0.00145
F4 0.00062 0.00106 0.00111
F5 -0.00068 0.00038 0.00142
F6 0.00191 0.00051 -0.00139
F7 0.00021 -0.00446 0.00070
F8 0.00250 -0.00764 -0.00111
F9 -0.00030 0.00061 0.00181
F10 -0.00345 0.00068 0.00316
F11 0.00020 0.00022 0.00215
F12 0.00213 0.00456 -0.00205
F13 0.00032 -0.00033 0.00095
F14 -0.00029 -0.00036 0.00124
F15 0.00018 0.00081 0.00146
F16 -0.00137 -0.00041 -0.00097
F17 -0.00073 0.00297 -0.00132
F18 0.00375 -0.00434 0.01594
F19 -0.00071 -0.00086 0.00429
F20 0.00325 0.00069 0.00107
F21 -0.00015 -0.00045 0.00122
F22 0.00018 0.00090 0.00023
F23 0.00056 -0.00038 0.00152
F24 0.00099 -0.00104 0.00098
F25 -0.00050 0.00039 0.00020
F26 0.01489 0.00621 0.00880
F27 -0.00065 0.00020 -0.00966
F28 0.00327 0.00156 0.00143
F29 -0.00053 0.00131 0.00394
F30 0.00011 0.00065 0.00282
F31 -0.00040 -0.00012 0.00169
F32 0.00163 0.00057 0.00184
F33 0.00056 0.00024 0.00041
F34 -0.00045 -0.00032 0.00035
F35 -0.00074 -0.00224 0.00143
F36 -0.20574 0.07436 -0.22489
F37 -0.00318 0.00213 0.03049
F38 -0.00122 -0.00081 0.00018
F39 -0.00057 -0.00171 0.00192
F40 -0.00395 -0.00381 -0.00134
V1 -0.00125 0.00043 0.00350
V2 0.18810 -0.07091 0.19468
Co1 0.00003 -0.00104 -0.00483
Co2 0.00197 -0.00447 -0.00991
Co3 -0.00136 -0.00722 -0.00780
Co4 0.00008 -0.00025 -0.00582
Co5 -0.00113 -0.00128 -0.00213
Co6 0.00054 -0.00004 -0.00326
Co7 0.00058 0.00223 -0.00296
Co8 0.00111 0.00413 -0.00560
Co9 -0.00035 0.00078 -0.00456
Co10 0.00084 0.00437 -0.00855

F36 moved by -0.00157 -0.00264 -0.01468
F1 -0.00025 -0.00073 -0.00210
F2 0.00042 -0.00009 -0.00081
F3 0.00037 -0.00280 -0.00317
F4 0.00227 -0.00233 -0.00061
F5 -0.00035 0.00073 -0.00200
F6 0.00042 -0.00065 0.00089
F7 -0.00073 -0.00196 0.00202
F8 0.00241 0.01770 -0.00037
F9 0.00018 -0.00004 -0.00451
F10 0.00276 -0.00325 -0.01002
F11 -0.00042 0.00024 -0.00166
F12 -0.00076 -0.00325 -0.00516
F13 -0.00001 -0.00075 -0.00120
F14 -0.00056 -0.00062 -0.00245
F15 -0.00149 -0.00251 0.00021
F16 -0.00021 0.00095 0.00146
F17 -0.00122 0.00401 -0.00001
F18 -0.00486 0.00342 -0.01439
F19 0.00033 -0.00144 -0.00402
F20 -0.00307 -0.00031 -0.00773
F21 -0.00073 0.00009 -0.00031
F22 -0.00018 0.00118 -0.00164
F23 -0.00095 -0.00035 -0.00419
F24 -0.00094 0.00219 -0.00019
F25 -0.00056 0.00053 -0.00090
F26 -0.01676 -0.01394 -0.00775
F27 -0.00970 0.00298 0.02325
F28 0.00489 0.00267 0.00434
F29 0.00020 0.00172 -0.00374
F30 0.00156 0.00462 -0.00253
F31 -0.00008 0.00050 0.00023
F32 0.00020 -0.00010 -0.00304
F33 0.00081 0.00100 -0.00139
F34 -0.00053 -0.00045 -0.00059
F35 0.00137 0.00129 -0.00033
F36 0.19664 -0.06963 0.22639
F37 0.00556 -0.00166 -0.02845
F38 -0.00273 -0.00083 0.00241
F39 -0.00010 -0.00087 -0.00359
F40 0.00361 0.00131 -0.00715
V1 0.00039 -0.00522 -0.00803
V2 -0.17603 0.06037 -0.18937
Co1 -0.00029 0.00097 0.00505
Co2 -0.00177 0.00635 0.00703
Co3 0.00296 0.00552 0.00939
Co4 -0.00021 0.00082 0.00626
Co5 -0.00082 0.00318 0.00305
Co6 0.00048 0.00061 0.00843
Co7 0.00008 -0.00206 0.00162
Co8 -0.00085 -0.00120 0.00904
Co9 -0.00080 -0.00302 0.00450
Co10 0.00000 -0.00491 0.00784

F37 moved by 0.01500 0.00000 0.00000
F1 -0.00009 -0.00075 -0.00122
F2 -0.00033 0.00072 -0.00055
F3 0.00021 -0.00199 -0.00237
F4 0.00944 -0.00971 -0.00319
F5 0.00722 0.00748 -0.01067
F6 0.00046 -0.00130 0.00251
F7 0.00023 -0.00489 0.00164
F8 0.00042 -0.00596 -0.00478
F9 0.00016 -0.00009 -0.00343
F10 -0.00065 -0.00132 -0.00469
F11 -0.00052 0.00024 -0.00118
F12 0.00085 0.00050 -0.00516
F13 0.00065 -0.00010 -0.00108
F14 -0.00122 0.00179 0.00558
F15 -0.00280 -0.00057 0.00261
F16 -0.00051 0.00023 0.00183
F17 -0.00056 0.00171 0.00050
F18 0.02981 -0.01110 0.01023
F19 -0.00173 -0.00096 -0.00748
F20 0.00013 0.00014 -0.00446
F21 -0.00044 -0.00005 0.00014
F22 0.00006 0.00076 -0.00121
F23 -0.00065 -0.00044 -0.00289
F24 0.00063 0.00057 0.00134
F25 -0.00144 -0.00084 -0.00032
F26 0.02064 0.01140 -0.01516
F27 0.00824 -0.00209 0.00142
F28 0.00466 0.00227 0.00361
F29 0.00009 0.00161 -0.00003
F30 0.00119 0.00348 -0.00119
F31 -0.00015 0.00036 0.00062
F32 0.00033 0.00036 -0.00261
F33 0.00056 0.00049 -0.00092
F34 0.00040 -0.00175 -0.00008
F35 -0.00024 -0.00098 0.00157
F36 -0.00436 0.00090 0.00034
F37 -0.09630 0.00652 0.05651
F38 -0.00268 -0.00121 0.00196
F39 -0.00032 -0.00109 -0.00141
F40 0.00001 -0.00105 -0.00602
V1 -0.00070 0.00070 -0.00641
V2 0.02332 -0.00096 -0.02801
Co1 -0.00017 -0.00049 0.00248
Co2 0.01237 0.00141 0.00785
Co3 0.00122 0.00036 0.00545
Co4 -0.00022 -0.00070 0.00612
Co5 -0.00276 0.00666 0.00018
Co6 0.00048 0.00118 0.00584
Co7 0.00060 0.00099 -0.00236
Co8 0.00022 0.00052 0.00638
Co9 -0.00072 -0.00155 0.00202
Co10 -0.00506 -0.00146 -0.00984

F37 moved by -0.01500 0.00000 0.00000
F1 -0.00050 0.00053 0.00165
F2 0.00096 -0.00038 0.00103
F3 -0.00056 -0.00019 0.00064
F4 -0.00661 0.00858 0.00381
F5 -0.00817 -0.00638 0.01013
F6 0.00184 0.00114 -0.00295
F7 -0.00075 -0.00155 0.00108
F8 0.00446 0.01602 0.00354
F9 -0.00028 0.00066 0.00072
F10 -0.00019 -0.00118 -0.00193
F11 0.00030 0.00022 0.00167
F12 0.00057 0.00091 -0.00206
F13 -0.00033 -0.00097 0.00082
F14 0.00028 -0.00268 -0.00671
F15 0.00134 -0.00129 -0.00085
F16 -0.00106 0.00031 -0.00128
F17 -0.00140 0.00532 -0.00181
F18 -0.03021 0.00967 -0.00855
F19 0.00144 -0.00130 0.00773
F20 0.00018 0.00022 -0.00206
F21 -0.00044 -0.00030 0.00078
F22 -0.00006 0.00131 -0.00020
F23 0.00025 -0.00030 0.00022
F24 -0.00056 0.00057 -0.00052
F25 0.00037 0.00174 -0.00038
F26 -0.02232 -0.01883 0.01551
F27 -0.01827 0.00518 0.01240
F28 0.00350 0.00196 0.00215
F29 -0.00042 0.00143 0.00025
F30 0.00048 0.00179 0.00147
F31 -0.00033 0.00003 0.00131
F32 0.00149 0.00012 0.00140
F33 0.00081 0.00075 -0.00006
F34 -0.00139 0.00097 -0.00016
F35 0.00086 0.00006 -0.00046
F36 0.00707 -0.00170 0.00851
F37 0.09609 -0.00530 -0.05180
F38 -0.00127 -0.00043 0.00063
F39 -0.00034 -0.00149 -0.00025
F40 -0.00036 -0.00150 -0.00256
V1 -0.00014 -0.00556 0.00183
V2 -0.02149 -0.00458 0.02362
Co1 -0.00009 0.00040 -0.00225
Co2 -0.01235 0.00032 -0.01138
Co3 0.00035 -0.00213 -0.00390
Co4 0.00010 0.00125 -0.00566
Co5 0.00091 -0.00470 0.00069
Co6 0.00055 -0.00059 -0.00067
Co7 0.00004 -0.00081 0.00097
Co8 0.00004 0.00248 -0.00287
Co9 -0.00044 -0.00069 -0.00208
Co10 0.00601 0.00087 0.00887

F37 moved by 0.00000 0.01500 -0.00001
F1 -0.00039 0.00029 0.00133
F2 0.00086 -0.00048 0.00071
F3 -0.00047 -0.00044 0.00022
F4 -0.00480 0.00353 0.00315
F5 -0.00341 -0.00531 -0.00079
F6 0.00238 0.00149 -0.00288
F7 -0.00118 -0.00019 0.00134
F8 -0.01022 0.02396 0.01938
F9 -0.00003 0.00067 0.00128
F10 -0.00041 -0.00143 -0.00222
F11 0.00013 0.00003 0.00142
F12 0.00062 0.00074 -0.00207
F13 -0.00025 -0.00110 0.00041
F14 0.00246 -0.00586 -0.00154
F15 0.01115 0.01605 0.00627
F16 -0.00082 0.00122 -0.00051
F17 -0.00212 0.00744 -0.00234
F18 -0.01094 0.00173 -0.00481
F19 -0.00046 -0.00289 0.00577
F20 0.00036 0.00000 -0.00236
F21 -0.00055 -0.00013 0.00061
F22 -0.00019 0.00147 -0.00021
F23 0.00015 -0.00028 -0.00010
F24 -0.00026 0.00114 -0.00068
F25 0.00100 0.00290 -0.00038
F26 0.01323 -0.00719 -0.01281
F27 -0.01212 0.00494 0.01082
F28 0.00377 0.00231 0.00234
F29 -0.00026 0.00135 -0.00028
F30 0.00060 0.00213 0.00101
F31 -0.00025 0.00020 0.00115
F32 0.00139 0.00004 0.00102
F33 0.00097 0.00100 -0.00009
F34 -0.00180 0.00247 0.00013
F35 0.00006 0.00380 -0.00224
F36 0.00275 -0.00508 0.00707
F37 0.00695 -0.08188 -0.06128
F38 -0.00111 -0.00019 0.00059
F39 -0.00025 -0.00107 -0.00094
F40 -0.00034 -0.00161 -0.00342
V1 -0.00028 -0.00965 0.00133
V2 0.01397 0.02546 -0.00146
Co1 -0.00010 0.00030 -0.00120
Co2 -0.00743 0.02826 0.03747
Co3 0.00044 -0.00135 -0.00324
Co4 0.00005 0.00187 -0.00397
Co5 -0.00481 -0.00664 -0.00120
Co6 0.00059 -0.00067 -0.00067
Co7 -0.00050 -0.00610 0.00202
Co8 -0.00004 0.00261 -0.00144
Co9 -0.00052 -0.00148 -0.00126
Co10 0.00243 0.00161 0.00954

F37 moved by 0.00000 -0.01500 0.00001
F1 -0.00020 -0.00051 -0.00088
F2 -0.00023 0.00083 -0.00022
F3 0.00011 -0.00172 -0.00191
F4 0.00759 -0.00480 -0.00255
F5 0.00224 0.00628 0.00035
F6 -0.00003 -0.00162 0.00233
F7 0.00064 -0.00620 0.00137
F8 0.01568 -0.01452 -0.02142
F9 -0.00009 -0.00010 -0.00388
F10 -0.00042 -0.00106 -0.00437
F11 -0.00036 0.00041 -0.00091
F12 0.00079 0.00069 -0.00512
F13 0.00057 0.00004 -0.00065
F14 -0.00338 0.00488 0.00027
F15 -0.01192 -0.01703 -0.00450
F16 -0.00077 -0.00068 0.00098
F17 0.00013 -0.00034 0.00097
F18 0.00981 -0.00256 0.00622
F19 0.00009 0.00044 -0.00561
F20 -0.00004 0.00037 -0.00413
F21 -0.00034 -0.00021 0.00032
F22 0.00019 0.00060 -0.00119
F23 -0.00053 -0.00046 -0.00252
F24 0.00030 0.00003 0.00146
F25 -0.00204 -0.00195 -0.00031
F26 -0.01541 -0.00092 0.01367
F27 0.00172 -0.00188 0.00311
F28 0.00437 0.00191 0.00340
F29 -0.00008 0.00170 0.00054
F30 0.00106 0.00311 -0.00068
F31 -0.00022 0.00019 0.00079
F32 0.00044 0.00044 -0.00220
F33 0.00040 0.00024 -0.00087
F34 0.00081 -0.00320 -0.00035
F35 0.00062 -0.00486 0.00341
F36 0.00004 0.00429 0.00185
F37 -0.00475 0.08310 0.06164
F38 -0.00282 -0.00144 0.00197
F39 -0.00042 -0.00151 -0.00068
F40 -0.00001 -0.00095 -0.00511
V1 -0.00054 0.00476 -0.00575
V2 -0.01351 -0.03037 -0.00013
Co1 -0.00014 -0.00042 0.00135
Co2 0.00721 -0.02664 -0.03926
Co3 0.00113 -0.00045 0.00470
Co4 -0.00020 -0.00134 0.00443
Co5 0.00268 0.00845 0.00204
Co6 0.00044 0.00126 0.00571
Co7 0.00119 0.00622 -0.00339
Co8 0.00029 0.00043 0.00483
Co9 -0.00064 -0.00075 0.00111
Co10 -0.00149 -0.00220 -0.01019

F37 moved by 0.00157 0.00264 0.01468
F1 -0.00086 0.00157 0.00391
F2 0.00143 -0.00099 0.00243
F3 -0.00116 0.00127 0.00323
F4 -0.00845 0.00800 -0.00015
F5 -0.01886 -0.01339 0.01569
F6 0.00393 0.00259 -0.00754
F7 -0.00101 -0.00039 0.00015
F8 -0.00757 0.03088 0.00993
F9 -0.00012 0.00149 0.00299
F10 -0.00008 -0.00108 0.00016
F11 0.00085 0.00024 0.00376
F12 0.00043 0.00102 0.00051
F13 -0.00059 -0.00143 0.00230
F14 0.01472 -0.00986 0.00893
F15 0.01318 0.02053 0.00194
F16 -0.00213 -0.00027 -0.00531
F17 -0.00052 0.00167 -0.00235
F18 -0.00681 0.00366 -0.02096
F19 -0.00362 0.00035 0.01565
F20 0.00036 0.00028 -0.00026
F21 -0.00017 -0.00065 0.00147
F22 -0.00008 0.00166 0.00057
F23 0.00090 -0.00018 0.00261
F24 0.00071 -0.00134 -0.00190
F25 0.00103 0.00285 -0.00066
F26 -0.01688 -0.01825 -0.00108
F27 -0.02525 0.00804 0.02125
F28 0.00330 0.00181 0.00168
F29 -0.00058 0.00056 0.00238
F30 -0.00007 0.00044 0.00363
F31 -0.00060 -0.00035 0.00197
F32 0.00243 -0.00003 0.00459
F33 0.00096 0.00080 0.00060
F34 -0.00163 0.00241 -0.00028
F35 -0.00018 -0.00287 -0.00140
F36 -0.00389 -0.00060 0.03362
F37 0.04463 -0.07595 -0.22492
F38 -0.00071 -0.00029 0.00010
F39 -0.00038 -0.00189 0.00060
F40 -0.00079 -0.00171 -0.00022
V1 -0.00151 -0.00434 0.00817
V2 0.02657 -0.00202 0.03347
Co1 -0.00008 0.00085 -0.00739
Co2 -0.00793 0.04352 0.10825
Co3 -0.00032 -0.00397 -0.01149
Co4 0.00023 0.00234 -0.01413
Co5 -0.00550 -0.01010 0.00259
Co6 0.00063 -0.00186 -0.00554
Co7 0.00028 -0.00104 0.00460
Co8 -0.00005 0.00381 -0.00987
Co9 -0.00022 0.00028 -0.00531
Co10 0.00201 0.01190 0.01708

F37 moved by -0.00157 -0.00264 -0.01468
F1 0.00026 -0.00177 -0.00346
F2 -0.00079 0.00132 -0.00195
F3 0.00080 -0.00344 -0.00493
F4 0.01131 -0.00936 0.00058
F5 0.01730 0.01411 -0.01571
F6 -0.00158 -0.00273 0.00701
F7 0.00048 -0.00603 0.00256
F8 0.01292 -0.02150 -0.01132
F9 0.00001 -0.00091 -0.00566
F10 -0.00075 -0.00141 -0.00677
F11 -0.00107 0.00021 -0.00325
F12 0.00098 0.00039 -0.00769
F13 0.00090 0.00035 -0.00255
F14 -0.01528 0.00874 -0.00988
F15 -0.01409 -0.02174 -0.00060
F16 0.00054 0.00081 0.00580
F17 -0.00142 0.00526 0.00104
F18 0.00548 -0.00445 0.02247
F19 0.00313 -0.00279 -0.01532
F20 -0.00005 0.00009 -0.00625
F21 -0.00070 0.00029 -0.00055
F22 0.00008 0.00042 -0.00198
F23 -0.00129 -0.00055 -0.00525
F24 -0.00065 0.00249 0.00265
F25 -0.00207 -0.00190 -0.00005
F26 0.01455 0.01036 0.00238
F27 0.01516 -0.00504 -0.00780
F28 0.00486 0.00242 0.00409
F29 0.00024 0.00247 -0.00216
F30 0.00173 0.00482 -0.00332
F31 0.00012 0.00074 -0.00003
F32 -0.00059 0.00050 -0.00576
F33 0.00042 0.00044 -0.00157
F34 0.00062 -0.00314 0.00004
F35 0.00080 0.00198 0.00245
F36 0.00691 -0.00015 -0.02631
F37 -0.04338 0.07264 0.21842
F38 -0.00325 -0.00135 0.00250
F39 -0.00028 -0.00069 -0.00227
F40 0.00044 -0.00083 -0.00831
V1 0.00065 -0.00044 -0.01268
V2 -0.02352 -0.00377 -0.03828
Co1 -0.00017 -0.00093 0.00757
Co2 0.00619 -0.03609 -0.09958
Co3 0.00189 0.00221 0.01299
Co4 -0.00038 -0.00178 0.01455
Co5 0.00340 0.01198 -0.00169
Co6 0.00040 0.00243 0.01066
Co7 0.00036 0.00110 -0.00590
Co8 0.00031 -0.00082 0.01332
Co9 -0.00094 -0.00252 0.00523
Co10 -0.00102 -0.01243 -0.01745

F38 moved by 0.01500 0.00000 0.00000
F1 -0.00046 -0.00007 -0.00050
F2 0.00013 0.00028 -0.00038
F3 0.00011 -0.00152 -0.00281
F4 0.00032 0.00107 -0.00045
F5 -0.00037 0.00092 -0.00060
F6 0.01454 0.00701 -0.02105
F7 0.01223 -0.01716 -0.00860
F8 0.00331 0.00770 0.00001
F9 0.00023 0.00036 -0.00437
F10 0.00019 -0.00051 -0.00346
F11 -0.00003 0.00077 -0.00080
F12 0.00019 0.00236 -0.00515
F13 0.00026 -0.00032 -0.00075
F14 -0.00061 -0.00021 -0.00089
F15 0.00042 0.00056 0.00015
F16 -0.00688 -0.00094 0.00293
F17 -0.00876 0.01290 -0.00330
F18 0.00011 -0.00077 0.00169
F19 -0.00007 -0.00089 -0.00178
F20 -0.00032 0.00081 -0.00336
F21 -0.00024 -0.00047 -0.00021
F22 0.00010 0.00087 -0.00135
F23 -0.00039 -0.00061 -0.00246
F24 0.00025 -0.00035 -0.00034
F25 -0.00162 -0.00051 -0.00114
F26 -0.00057 -0.00229 0.00128
F27 -0.00543 0.00189 0.00768
F28 0.03487 0.01267 0.00758
F29 -0.00003 0.00137 -0.00164
F30 0.00089 0.00280 -0.00077
F31 -0.00054 -0.00007 0.00013
F32 0.00051 0.00055 -0.00205
F33 0.00054 0.00044 -0.00111
F34 0.00094 -0.00154 -0.00166
F35 0.00014 -0.00098 0.00052
F36 0.00178 -0.00028 0.00505
F37 0.00057 0.00110 0.00172
F38 -0.28925 -0.07331 0.19623
F39 -0.00014 -0.00138 -0.00261
F40 0.00025 -0.00141 -0.00412
V1 0.24419 0.06023 -0.17769
V2 -0.00133 -0.00706 -0.00500
Co1 -0.00035 0.00055 0.00391
Co2 0.00055 -0.00135 0.00024
Co3 0.00097 -0.00380 0.00434
Co4 -0.00006 -0.00063 0.00327
Co5 -0.00138 -0.00296 0.01053
Co6 0.00033 0.00059 0.00598
Co7 0.00033 0.00238 0.00059
Co8 0.00012 0.00127 0.00273
Co9 -0.00047 -0.00066 0.00302
Co10 -0.00012 0.00057 0.00085

F38 moved by -0.01500 0.00000 0.00000
F1 -0.00014 -0.00014 0.00096
F2 0.00051 0.00005 0.00088
F3 -0.00047 -0.00064 0.00114
F4 0.00259 -0.00237 0.00096
F5 -0.00065 0.00019 0.00003
F6 -0.01255 -0.00729 0.02096
F7 -0.01297 0.01120 0.01158
F8 0.00172 0.00241 -0.00132
F9 -0.00035 0.00021 0.00173
F10 -0.00105 -0.00200 -0.00314
F11 -0.00018 -0.00033 0.00132
F12 0.00122 -0.00103 -0.00198
F13 0.00005 -0.00076 0.00051
F14 -0.00025 -0.00076 -0.00031
F15 -0.00175 -0.00229 0.00153
F16 0.00536 0.00148 -0.00271
F17 0.00711 -0.00586 0.00179
F18 -0.00120 -0.00020 -0.00018
F19 -0.00032 -0.00142 0.00210
F20 0.00065 -0.00046 -0.00315
F21 -0.00064 0.00012 0.00114
F22 -0.00010 0.00121 -0.00004
F23 0.00000 -0.00012 -0.00018
F24 -0.00019 0.00151 0.00115
F25 0.00058 0.00144 0.00045
F26 -0.00174 -0.00577 -0.00036
F27 -0.00486 0.00124 0.00617
F28 -0.02760 -0.00893 -0.00198
F29 -0.00031 0.00167 0.00189
F30 0.00078 0.00246 0.00108
F31 0.00007 0.00046 0.00182
F32 0.00133 -0.00008 0.00089
F33 0.00083 0.00080 0.00015
F34 -0.00194 0.00079 0.00144
F35 0.00048 0.00003 0.00060
F36 0.00106 -0.00056 0.00364
F37 0.00199 -0.00061 -0.00072
F38 0.30002 0.07741 -0.20901
F39 -0.00053 -0.00120 0.00098
F40 -0.00060 -0.00115 -0.00445
V1 -0.25869 -0.07068 0.18856
V2 0.00154 0.00228 0.00361
Co1 0.00010 -0.00065 -0.00377
Co2 -0.00037 0.00330 -0.00317
Co3 0.00061 0.00209 -0.00292
Co4 -0.00007 0.00120 -0.00292
Co5 -0.00057 0.00494 -0.00981
Co6 0.00070 -0.00002 -0.00089
Co7 0.00034 -0.00222 -0.00194
Co8 0.00012 0.00176 0.00072
Co9 -0.00068 -0.00158 -0.00315
Co10 0.00099 -0.00112 -0.00165

F38 moved by 0.00000 0.01500 -0.00001
F1 -0.00040 0.00006 0.00007
F2 0.00023 0.00020 0.00000
F3 0.00006 -0.00151 -0.00176
F4 0.00123 -0.00006 -0.00040
F5 -0.00034 0.00088 -0.00042
F6 0.00468 0.00276 -0.00607
F7 -0.01462 -0.00723 0.01203
F8 0.00326 0.00781 -0.00031
F9 0.00005 0.00030 -0.00236
F10 0.00022 -0.00055 -0.00338
F11 -0.00004 0.00061 -0.00032
F12 -0.00038 0.00543 -0.00707
F13 0.00019 -0.00045 -0.00036
F14 -0.00061 -0.00020 -0.00069
F15 -0.00035 -0.00032 0.00042
F16 -0.00203 -0.00380 0.00328
F17 0.01098 0.01847 -0.01819
F18 -0.00042 -0.00027 0.00104
F19 -0.00015 -0.00101 -0.00064
F20 -0.00042 0.00099 -0.00326
F21 -0.00028 -0.00040 0.00031
F22 0.00004 0.00099 -0.00087
F23 -0.00023 -0.00033 -0.00147
F24 0.00014 0.00043 0.00044
F25 -0.00104 -0.00010 -0.00048
F26 -0.00061 -0.00223 0.00097
F27 -0.00542 0.00197 0.00731
F28 0.01474 0.00058 0.00318
F29 -0.00014 0.00149 -0.00035
F30 0.00082 0.00262 0.00013
F31 -0.00039 -0.00002 0.00076
F32 0.00065 0.00035 -0.00137
F33 0.00063 0.00053 -0.00064
F34 0.00007 -0.00097 -0.00053
F35 0.00023 -0.00061 0.00068
F36 0.00118 0.00004 0.00432
F37 0.00088 0.00088 0.00099
F38 -0.07761 -0.07110 0.06566
F39 -0.00029 -0.00135 -0.00123
F40 -0.00018 -0.00089 -0.00373
V1 0.06571 0.05627 -0.05723
V2 -0.00033 -0.00807 -0.00217
Co1 -0.00024 0.00042 0.00138
Co2 0.00033 -0.00048 -0.00033
Co3 0.00059 -0.00273 0.00321
Co4 0.00000 -0.00022 0.00150
Co5 -0.00129 0.00067 0.00413
Co6 0.00041 0.00018 0.00352
Co7 0.00035 0.00098 -0.00108
Co8 0.00030 0.00034 0.00130
Co9 -0.00054 -0.00074 0.00053
Co10 0.00035 -0.00060 -0.00042

F38 moved by 0.00000 -0.01500 0.00001
F1 -0.00020 -0.00026 0.00036
F2 0.00040 0.00013 0.00047
F3 -0.00040 -0.00068 0.00003
F4 0.00164 -0.00118 0.00091
F5 -0.00067 0.00024 -0.00016
F6 -0.00218 -0.00282 0.00523
F7 0.01381 0.00081 -0.00912
F8 0.00180 0.00239 -0.00096
F9 -0.00016 0.00028 -0.00036
F10 -0.00104 -0.00193 -0.00323
F11 -0.00017 -0.00014 0.00081
F12 0.00173 -0.00382 -0.00028
F13 0.00012 -0.00063 0.00011
F14 -0.00026 -0.00077 -0.00052
F15 -0.00094 -0.00136 0.00125
F16 0.00045 0.00428 -0.00295
F17 -0.01333 -0.01201 0.01756
F18 -0.00065 -0.00070 0.00050
F19 -0.00024 -0.00129 0.00091
F20 0.00072 -0.00060 -0.00325
F21 -0.00059 0.00004 0.00060
F22 -0.00004 0.00108 -0.00055
F23 -0.00016 -0.00040 -0.00120
F24 -0.00007 0.00070 0.00036
F25 -0.00003 0.00102 -0.00023
F26 -0.00169 -0.00578 -0.00003
F27 -0.00488 0.00117 0.00656
F28 -0.00659 0.00377 0.00262
F29 -0.00019 0.00155 0.00056
F30 0.00084 0.00264 0.00016
F31 -0.00009 0.00040 0.00116
F32 0.00117 0.00013 0.00016
F33 0.00073 0.00070 -0.00034
F34 -0.00103 0.00018 0.00027
F35 0.00038 -0.00037 0.00043
F36 0.00167 -0.00087 0.00440
F37 0.00166 -0.00037 0.00004
F38 0.07337 0.06781 -0.06290
F39 -0.00038 -0.00123 -0.00045
F40 -0.00017 -0.00166 -0.00482
V1 -0.06570 -0.05923 0.05213
V2 0.00050 0.00317 0.00067
Co1 -0.00003 -0.00049 -0.00115
Co2 -0.00015 0.00236 -0.00257
Co3 0.00097 0.00092 -0.00165
Co4 -0.00013 0.00077 -0.00106
Co5 -0.00066 0.00116 -0.00311
Co6 0.00062 0.00039 0.00165
Co7 0.00031 -0.00074 -0.00024
Co8 -0.00004 0.00265 0.00217
Co9 -0.00062 -0.00149 -0.00059
Co10 0.00051 0.00007 -0.00036

F38 moved by 0.00157 0.00264 0.01468
F1 -0.00016 -0.00007 0.00105
F2 0.00045 0.00016 0.00092
F3 -0.00049 -0.00058 0.00110
F4 0.00195 -0.00167 0.00069
F5 -0.00043 0.00060 0.00002
F6 -0.00104 -0.00179 0.00800
F7 -0.01160 0.00347 0.00315
F8 0.00242 0.00491 -0.00111
F9 -0.00036 0.00014 0.00117
F10 -0.00096 -0.00180 -0.00321
F11 -0.00015 -0.00028 0.00135
F12 0.00127 -0.00337 -0.00121
F13 0.00010 -0.00068 0.00053
F14 -0.00048 -0.00032 -0.00027
F15 -0.00121 -0.00193 0.00127
F16 -0.00105 0.00360 0.03119
F17 -0.00394 -0.00747 -0.00022
F18 -0.00106 -0.00004 -0.00025
F19 -0.00033 -0.00140 0.00206
F20 0.00055 -0.00029 -0.00313
F21 -0.00060 0.00009 0.00129
F22 0.00001 0.00108 0.00004
F23 0.00003 -0.00011 -0.00001
F24 -0.00098 0.00208 0.00107
F25 -0.00125 -0.00031 0.00112
F26 -0.00142 -0.00470 -0.00010
F27 -0.00456 0.00131 0.00597
F28 0.00922 0.00286 -0.01464
F29 -0.00032 0.00174 0.00224
F30 0.00076 0.00234 0.00150
F31 0.00010 0.00044 0.00198
F32 0.00133 -0.00007 0.00095
F33 0.00070 0.00064 0.00026
F34 -0.00026 -0.00055 0.00091
F35 0.00129 0.00107 0.00119
F36 0.00076 -0.00024 0.00337
F37 0.00178 -0.00023 -0.00044
F38 0.15519 0.04291 -0.16772
F39 -0.00051 -0.00098 0.00232
F40 -0.00046 -0.00079 -0.00415
V1 -0.14634 -0.04106 0.14899
V2 0.00059 -0.00134 0.00373
Co1 0.00009 -0.00072 -0.00410
Co2 -0.00002 0.00229 -0.00290
Co3 0.00084 0.00180 -0.00277
Co4 -0.00005 0.00103 -0.00304
Co5 -0.00004 0.00434 -0.00394
Co6 0.00067 0.00018 -0.00100
Co7 0.00002 -0.00420 -0.00905
Co8 0.00004 0.00119 0.00023
Co9 -0.00063 -0.00119 -0.00431
Co10 0.00051 -0.00210 -0.00203

F38 moved by -0.00157 -0.00264 -0.01468
F1 -0.00043 -0.00014 -0.00061
F2 0.00018 0.00018 -0.00044
F3 0.00013 -0.00159 -0.00282
F4 0.00093 0.00041 -0.00019
F5 -0.00058 0.00053 -0.00060
F6 0.00350 0.00175 -0.00870
F7 0.01094 -0.00981 -0.00050
F8 0.00262 0.00519 -0.00019
F9 0.00024 0.00043 -0.00389
F10 0.00013 -0.00069 -0.00339
F11 -0.00006 0.00074 -0.00086
F12 0.00013 0.00483 -0.00598
F13 0.00022 -0.00039 -0.00078
F14 -0.00039 -0.00064 -0.00095
F15 -0.00009 0.00024 0.00039
F16 -0.00056 -0.00299 -0.02951
F17 0.00199 0.01446 -0.00122
F18 -0.00002 -0.00093 0.00175
F19 -0.00005 -0.00091 -0.00179
F20 -0.00023 0.00066 -0.00338
F21 -0.00028 -0.00045 -0.00038
F22 -0.00001 0.00099 -0.00145
F23 -0.00043 -0.00063 -0.00265
F24 0.00104 -0.00093 -0.00028
F25 0.00015 0.00120 -0.00182
F26 -0.00088 -0.00333 0.00103
F27 -0.00575 0.00182 0.00791
F28 -0.00106 0.00139 0.02034
F29 -0.00001 0.00130 -0.00204
F30 0.00090 0.00291 -0.00122
F31 -0.00058 -0.00005 -0.00007
F32 0.00050 0.00055 -0.00215
F33 0.00067 0.00059 -0.00124
F34 -0.00069 -0.00025 -0.00117
F35 -0.00066 -0.00201 -0.00007
F36 0.00210 -0.00060 0.00535
F37 0.00077 0.00072 0.00144
F38 -0.15283 -0.04235 0.16808
F39 -0.00015 -0.00159 -0.00399
F40 0.00011 -0.00177 -0.00439
V1 0.13921 0.03380 -0.15210
V2 -0.00038 -0.00345 -0.00521
Co1 -0.00035 0.00063 0.00435
Co2 0.00020 -0.00040 0.00004
Co3 0.00073 -0.00362 0.00429
Co4 -0.00008 -0.00048 0.00349
Co5 -0.00189 -0.00246 0.00499
Co6 0.00035 0.00041 0.00618
Co7 0.00063 0.00436 0.00765
Co8 0.00022 0.00184 0.00323
Co9 -0.00052 -0.00104 0.00427
Co10 0.00034 0.00154 0.00129

F39 moved by 0.01500 0.00000 0.00000
F1 -0.00068 0.00038 0.00001
F2 0.00015 0.00142 0.00106
F3 0.00042 -0.00177 -0.00132
F4 0.00185 -0.00110 0.00043
F5 -0.00060 0.00011 0.00015
F6 0.00145 0.00007 -0.00078
F7 -0.00025 -0.00313 0.00134
F8 0.00262 0.00539 -0.00091
F9 0.00012 0.00050 0.00077
F10 -0.00045 -0.00127 -0.00347
F11 0.00028 0.00058 0.00015
F12 0.00075 0.00079 -0.00393
F13 0.00014 -0.00069 0.00012
F14 -0.00029 -0.00024 -0.00035
F15 -0.00100 -0.00131 0.00089
F16 -0.00420 0.00044 -0.00065
F17 -0.00093 0.00346 -0.00075
F18 -0.00041 -0.00043 0.00064
F19 -0.00031 -0.00114 0.00080
F20 0.00015 0.00017 -0.00340
F21 0.00390 -0.00489 -0.00339
F22 0.00008 -0.00462 0.00385
F23 -0.00006 -0.00006 -0.00227
F24 0.00254 -0.00004 0.00680
F25 -0.00062 0.00336 0.00198
F26 -0.00114 -0.00398 0.00040
F27 -0.00497 0.00154 0.00670
F28 0.00375 0.00199 0.00253
F29 0.01119 0.00202 0.00180
F30 -0.00235 0.00132 0.00137
F31 -0.00014 -0.00036 0.00753
F32 0.00085 0.00015 -0.00054
F33 0.01453 0.01310 -0.00461
F34 0.00512 -0.00742 -0.00401
F35 0.00431 0.00498 -0.00624
F36 0.00125 -0.00033 0.00411
F37 0.00129 0.00033 0.00042
F38 -0.00177 -0.00077 0.00108
F39 -0.04989 -0.00596 0.02046
F40 -0.00020 -0.00136 -0.00458
V1 -0.00022 -0.00238 -0.00112
V2 -0.00006 -0.00295 0.00028
Co1 -0.00417 0.00083 -0.00263
Co2 0.00045 0.00091 -0.00222
Co3 0.00064 -0.00067 0.00146
Co4 0.00059 0.00015 -0.00071
Co5 -0.00329 0.00355 -0.00005
Co6 -0.00377 -0.00379 0.00256
Co7 0.01365 -0.00426 -0.00432
Co8 0.00056 0.00160 0.00267
Co9 0.01339 0.00602 -0.01822
Co10 -0.00427 -0.00024 -0.00186

F39 moved by -0.01500 0.00000 0.00000
F1 0.00008 -0.00058 0.00044
F2 0.00047 -0.00109 -0.00056
F3 -0.00077 -0.00040 -0.00038
F4 0.00104 -0.00017 0.00008
F5 -0.00040 0.00102 -0.00073
F6 0.00089 -0.00020 0.00027
F7 -0.00027 -0.00330 0.00138
F8 0.00243 0.00473 -0.00040
F9 -0.00024 0.00008 -0.00343
F10 -0.00038 -0.00122 -0.00313
F11 -0.00049 -0.00012 0.00036
F12 0.00066 0.00063 -0.00327
F13 0.00017 -0.00038 -0.00036
F14 -0.00058 -0.00072 -0.00086
F15 -0.00031 -0.00040 0.00078
F16 0.00260 0.00013 0.00131
F17 -0.00104 0.00360 -0.00058
F18 -0.00068 -0.00053 0.00086
F19 -0.00007 -0.00117 -0.00050
F20 0.00016 0.00021 -0.00311
F21 -0.00480 0.00462 0.00430
F22 -0.00020 0.00669 -0.00520
F23 -0.00034 -0.00067 -0.00037
F24 -0.00248 0.00119 -0.00616
F25 -0.00048 -0.00255 -0.00272
F26 -0.00116 -0.00405 0.00053
F27 -0.00532 0.00159 0.00717
F28 0.00442 0.00224 0.00323
F29 -0.01151 0.00128 -0.00152
F30 0.00409 0.00389 -0.00104
F31 -0.00049 0.00068 -0.00540
F32 0.00098 0.00032 -0.00064
F33 -0.01330 -0.01208 0.00384
F34 -0.00603 0.00651 0.00365
F35 -0.00361 -0.00579 0.00729
F36 0.00159 -0.00050 0.00459
F37 0.00127 0.00016 0.00057
F38 -0.00217 -0.00086 0.00151
F39 0.04917 0.00280 -0.02240
F40 -0.00015 -0.00119 -0.00398
V1 -0.00068 -0.00253 -0.00345
V2 0.00025 -0.00188 -0.00169
Co1 0.00395 -0.00090 0.00272
Co2 -0.00026 0.00099 -0.00068
Co3 0.00092 -0.00111 0.00004
Co4 -0.00072 0.00041 0.00110
Co5 0.00135 -0.00160 0.00097
Co6 0.00482 0.00435 0.00254
Co7 -0.01313 0.00481 0.00388
Co8 -0.00030 0.00140 0.00078
Co9 -0.01406 -0.00798 0.01729
Co10 0.00507 -0.00035 0.00112

F39 moved by 0.00000 0.01500 -0.00001
F1 -0.00131 0.00170 -0.00009
F2 0.00143 0.00645 0.00396
F3 -0.00053 -0.00021 0.00038
F4 0.00030 0.00140 0.00045
F5 -0.00013 0.00456 -0.00227
F6 0.00112 -0.00016 0.00052
F7 0.00005 -0.00393 0.00135
F8 0.00254 0.00522 -0.00095
F9 -0.00024 0.00133 0.00044
F10 -0.00004 -0.00051 -0.00350
F11 0.00076 0.00231 -0.00022
F12 0.00072 0.00086 -0.00358
F13 0.00057 0.00090 0.00041
F14 -0.00100 0.00086 -0.00101
F15 0.00052 0.00098 0.00082
F16 0.00027 -0.00099 0.00385
F17 -0.00102 0.00366 -0.00057
F18 -0.00104 0.00011 -0.00075
F19 -0.00016 0.00016 0.00015
F20 -0.00024 0.00086 -0.00347
F21 -0.00312 0.00053 0.00313
F22 -0.00808 0.01625 -0.00804
F23 -0.00060 0.00022 -0.00308
F24 -0.00054 -0.00193 -0.00249
F25 0.00547 0.01008 0.00611
F26 -0.00102 -0.00349 0.00035
F27 -0.00494 0.00157 0.00657
F28 0.00431 0.00212 0.00313
F29 -0.00063 0.00344 0.00120
F30 -0.00063 -0.00214 -0.00240
F31 -0.00578 -0.00451 -0.00015
F32 0.00110 0.00090 0.00006
F33 0.01205 0.00683 -0.00100
F34 -0.00373 0.00134 0.00294
F35 0.00328 -0.00102 -0.00405
F36 0.00108 -0.00021 0.00393
F37 0.00148 0.00047 -0.00017
F38 -0.00206 -0.00087 0.00162
F39 -0.00468 -0.08633 0.00547
F40 -0.00018 -0.00117 -0.00480
V1 -0.00145 -0.00205 -0.00404
V2 0.00037 -0.00357 0.00145
Co1 0.00122 0.00016 -0.00710
Co2 -0.00058 -0.00497 0.00027
Co3 0.00069 -0.00285 0.00053
Co4 0.00067 -0.00571 -0.00162
Co5 -0.00261 -0.00231 -0.00224
Co6 0.00166 -0.00605 0.00456
Co7 -0.00662 0.03190 0.04212
Co8 0.00067 -0.00017 0.00384
Co9 0.00967 0.03099 -0.04651
Co10 0.00094 -0.00300 0.00452

F39 moved by 0.00000 -0.01500 0.00001
F1 0.00068 -0.00194 0.00044
F2 -0.00070 -0.00595 -0.00333
F3 0.00024 -0.00213 -0.00220
F4 0.00258 -0.00268 0.00006
F5 -0.00090 -0.00334 0.00165
F6 0.00119 0.00002 -0.00101
F7 -0.00058 -0.00248 0.00137
F8 0.00250 0.00490 -0.00036
F9 0.00010 -0.00071 -0.00302
F10 -0.00086 -0.00206 -0.00312
F11 -0.00096 -0.00184 0.00069
F12 0.00069 0.00054 -0.00364
F13 -0.00031 -0.00204 -0.00064
F14 0.00015 -0.00183 -0.00019
F15 -0.00183 -0.00269 0.00087
F16 -0.00178 0.00168 -0.00330
F17 -0.00095 0.00340 -0.00075
F18 -0.00003 -0.00107 0.00227
F19 -0.00023 -0.00245 0.00019
F20 0.00063 -0.00060 -0.00304
F21 0.00261 -0.00158 -0.00212
F22 0.00807 -0.01426 0.00706
F23 0.00014 -0.00096 0.00028
F24 0.00062 0.00306 0.00331
F25 -0.00685 -0.00967 -0.00690
F26 -0.00128 -0.00454 0.00058
F27 -0.00535 0.00155 0.00730
F28 0.00386 0.00212 0.00264
F29 0.00028 -0.00040 -0.00075
F30 0.00211 0.00682 0.00385
F31 0.00484 0.00442 0.00203
F32 0.00072 -0.00046 -0.00125
F33 -0.01044 -0.00532 0.00018
F34 0.00281 -0.00214 -0.00321
F35 -0.00253 0.00013 0.00493
F36 0.00178 -0.00063 0.00478
F37 0.00107 0.00003 0.00118
F38 -0.00188 -0.00076 0.00096
F39 0.00414 0.08334 -0.00823
F40 -0.00021 -0.00140 -0.00370
V1 0.00057 -0.00288 -0.00051
V2 -0.00018 -0.00123 -0.00290
Co1 -0.00164 0.00017 0.00697
Co2 0.00074 0.00683 -0.00321
Co3 0.00085 0.00124 0.00109
Co4 -0.00076 0.00630 0.00200
Co5 0.00078 0.00427 0.00304
Co6 -0.00059 0.00633 0.00082
Co7 0.00740 -0.03100 -0.04400
Co8 -0.00015 0.00358 -0.00049
Co9 -0.01109 -0.03212 0.04673
Co10 -0.00011 0.00245 -0.00539

F39 moved by 0.00157 0.00264 0.01468
F1 0.00031 -0.00236 -0.00051
F2 0.00035 0.00574 -0.00071
F3 -0.00215 0.00332 0.00197
F4 0.00044 0.00212 -0.00046
F5 -0.00173 -0.00254 -0.00173
F6 0.00103 0.00028 0.00222
F7 0.00015 -0.00317 0.00302
F8 0.00205 0.00313 0.00086
F9 0.00154 -0.00013 -0.01380
F10 -0.00114 -0.00247 -0.00194
F11 -0.00071 -0.00103 0.00027
F12 0.00031 -0.00029 -0.00042
F13 0.00132 0.00176 -0.00241
F14 0.00062 -0.00326 -0.00282
F15 0.00089 0.00155 -0.00006
F16 0.00332 0.00727 0.01564
F17 -0.00071 0.00501 0.00081
F18 0.00060 -0.00265 0.00396
F19 0.00046 -0.00100 -0.00815
F20 0.00130 -0.00149 -0.00185
F21 -0.01748 0.01396 0.00807
F22 0.00941 -0.01681 -0.00303
F23 0.00006 -0.00236 -0.00072
F24 0.01483 -0.00903 0.00865
F25 0.01399 0.02346 0.00469
F26 -0.00104 -0.00407 0.00145
F27 -0.00681 0.00182 0.00945
F28 0.00720 0.00347 0.00686
F29 0.00245 0.00060 -0.01693
F30 0.00103 -0.00618 0.01120
F31 0.02241 0.01114 0.02044
F32 0.00095 0.00100 -0.00069
F33 -0.01384 -0.01122 -0.00662
F34 -0.01112 0.00969 -0.00017
F35 -0.01736 -0.01570 0.01378
F36 0.00331 -0.00132 0.00697
F37 0.00074 0.00018 0.00191
F38 -0.00371 -0.00119 0.00473
F39 0.01496 -0.00589 -0.25223
F40 -0.00100 -0.00079 0.00005
V1 -0.00674 -0.00642 -0.02045
V2 -0.00037 0.00103 -0.01163
Co1 0.00014 -0.01502 0.01539
Co2 0.00021 0.00202 0.00484
Co3 0.00174 -0.00125 -0.00499
Co4 -0.00037 -0.00234 0.00788
Co5 -0.00563 -0.01178 0.00481
Co6 -0.00179 0.01245 0.01050
Co7 -0.00433 0.02354 0.08095
Co8 0.00305 0.00894 -0.00688
Co9 -0.01442 -0.02562 0.09476
Co10 0.00126 0.01391 0.01308

F39 moved by -0.00157 -0.00264 -0.01468
F1 -0.00091 0.00213 0.00085
F2 0.00034 -0.00550 0.00120
F3 0.00175 -0.00551 -0.00371
F4 0.00247 -0.00344 0.00098
F5 0.00074 0.00364 0.00123
F6 0.00127 -0.00043 -0.00270
F7 -0.00067 -0.00325 -0.00030
F8 0.00301 0.00702 -0.00217
F9 -0.00167 0.00073 0.01125
F10 0.00027 -0.00007 -0.00469
F11 0.00050 0.00148 0.00018
F12 0.00110 0.00170 -0.00681
F13 -0.00103 -0.00287 0.00216
F14 -0.00151 0.00233 0.00167
F15 -0.00223 -0.00328 0.00175
F16 -0.00502 -0.00695 -0.01511
F17 -0.00126 0.00201 -0.00214
F18 -0.00168 0.00170 -0.00245
F19 -0.00085 -0.00132 0.00852
F20 -0.00095 0.00179 -0.00467
F21 0.01610 -0.01389 -0.00693
F22 -0.00939 0.01892 0.00157
F23 -0.00049 0.00165 -0.00207
F24 -0.01516 0.01037 -0.00806
F25 -0.01543 -0.02321 -0.00561
F26 -0.00126 -0.00395 -0.00052
F27 -0.00348 0.00131 0.00441
F28 0.00094 0.00075 -0.00112
F29 -0.00279 0.00225 0.01721
F30 0.00003 0.01058 -0.01037
F31 -0.02316 -0.01093 -0.01850
F32 0.00087 -0.00054 -0.00056
F33 0.01576 0.01277 0.00592
F34 0.01024 -0.01054 0.00007
F35 0.01857 0.01538 -0.01276
F36 -0.00047 0.00049 0.00173
F37 0.00180 0.00034 -0.00087
F38 -0.00022 -0.00043 -0.00216
F39 -0.01513 0.01199 0.25178
F40 0.00062 -0.00177 -0.00857
V1 0.00593 0.00154 0.01596
V2 0.00057 -0.00590 0.01021
Co1 0.00003 0.01524 -0.01505
Co2 0.00000 -0.00008 -0.00788
Co3 -0.00016 -0.00045 0.00662
Co4 0.00020 0.00303 -0.00743
Co5 0.00382 0.01378 -0.00401
Co6 0.00262 -0.01225 -0.00522
Co7 0.00620 -0.02751 -0.09314
Co8 -0.00260 -0.00568 0.01039
Co9 0.01222 0.01938 -0.08581
Co10 -0.00052 -0.01460 -0.01425

F40 moved by 0.01500 0.00000 0.00000
F1 -0.00103 -0.00024 -0.00108
F2 0.00036 0.00015 0.00012
F3 0.00004 -0.00140 -0.00113
F4 0.00142 -0.00066 0.00016
F5 -0.00047 0.00061 -0.00045
F6 0.00121 -0.00008 -0.00044
F7 -0.00020 -0.00320 0.00138
F8 0.00247 0.00564 -0.00080
F9 -0.00009 0.00056 -0.00106
F10 -0.00022 0.00452 -0.00387
F11 0.00057 0.00070 -0.00036
F12 0.00103 0.00003 -0.00287
F13 0.00011 -0.00053 -0.00028
F14 -0.00045 -0.00045 -0.00076
F15 -0.00063 -0.00086 0.00072
F16 -0.00083 0.00021 0.00003
F17 -0.00080 0.00317 -0.00071
F18 -0.00079 -0.00021 0.00014
F19 -0.00013 -0.00113 -0.00044
F20 0.01183 -0.01204 -0.00498
F21 -0.00080 0.00022 0.00028
F22 0.00085 0.00043 -0.00087
F23 0.00154 -0.00066 0.00653
F24 -0.00001 0.00061 0.00028
F25 -0.00059 0.00039 -0.00045
F26 -0.00156 -0.00391 0.00018
F27 -0.00641 0.00108 0.00847
F28 0.00498 0.00461 0.00470
F29 -0.00012 0.00150 -0.00040
F30 0.00084 0.00662 -0.00997
F31 0.00030 0.00040 0.00117
F32 0.00066 0.00000 -0.00114
F33 -0.00023 -0.00009 -0.00079
F34 -0.00042 -0.00048 -0.00023
F35 0.00037 -0.00040 0.00042
F36 0.00253 0.00376 -0.00032
F37 0.00146 0.00008 -0.00011
F38 -0.00155 -0.00082 0.00096
F39 -0.00035 -0.00128 -0.00165
F40 -0.02729 0.02653 0.05485
V1 -0.00177 -0.00218 -0.00229
V2 0.00398 -0.00506 0.00175
Co1 -0.00008 -0.00002 0.00059
Co2 -0.00001 0.00105 -0.00059
Co3 -0.00366 0.00245 0.00107
Co4 -0.00017 0.00035 0.00133
Co5 -0.00095 0.00112 0.00082
Co6 0.00055 -0.00052 0.00013
Co7 0.00027 0.00023 -0.00001
Co8 0.01461 -0.02797 -0.05150
Co9 -0.00080 -0.00229 0.00306
Co10 0.00041 -0.00052 0.00042

F40 moved by -0.01500 0.00000 0.00000
F1 0.00044 0.00004 0.00152
F2 0.00027 0.00018 0.00037
F3 -0.00040 -0.00075 -0.00056
F4 0.00147 -0.00061 0.00035
F5 -0.00054 0.00051 -0.00012
F6 0.00110 -0.00007 -0.00002
F7 -0.00033 -0.00320 0.00135
F8 0.00258 0.00447 -0.00050
F9 -0.00003 0.00002 -0.00162
F10 -0.00057 -0.00690 -0.00270
F11 -0.00078 -0.00024 0.00087
F12 0.00039 0.00141 -0.00435
F13 0.00020 -0.00055 0.00004
F14 -0.00041 -0.00052 -0.00045
F15 -0.00068 -0.00085 0.00097
F16 -0.00074 0.00034 0.00051
F17 -0.00117 0.00388 -0.00062
F18 -0.00028 -0.00076 0.00139
F19 -0.00026 -0.00117 0.00075
F20 -0.01159 0.01237 -0.00163
F21 -0.00008 -0.00058 0.00064
F22 -0.00085 0.00164 -0.00053
F23 -0.00183 -0.00010 -0.00912
F24 0.00007 0.00054 0.00052
F25 -0.00047 0.00053 -0.00024
F26 -0.00075 -0.00411 0.00072
F27 -0.00388 0.00205 0.00537
F28 0.00317 -0.00034 0.00108
F29 -0.00022 0.00154 0.00064
F30 0.00076 -0.00132 0.01027
F31 -0.00079 -0.00002 0.00076
F32 0.00119 0.00047 -0.00003
F33 0.00160 0.00133 -0.00017
F34 -0.00056 -0.00029 0.00000
F35 0.00026 -0.00055 0.00070
F36 0.00028 -0.00473 0.00917
F37 0.00109 0.00042 0.00113
F38 -0.00240 -0.00081 0.00162
F39 -0.00031 -0.00130 0.00001
F40 0.02842 -0.02978 -0.06483
V1 0.00095 -0.00275 -0.00228
V2 -0.00386 0.00028 -0.00321
Co1 -0.00018 -0.00007 -0.00041
Co2 0.00020 0.00086 -0.00234
Co3 0.00520 -0.00428 0.00043
Co4 0.00003 0.00022 -0.00096
Co5 -0.00099 0.00080 0.00004
Co6 0.00050 0.00106 0.00491
Co7 0.00040 -0.00006 -0.00139
Co8 -0.01575 0.03170 0.05636
Co9 -0.00035 0.00008 -0.00319
Co10 0.00045 -0.00002 -0.00123

F40 moved by 0.00000 0.01500 -0.00001
F1 0.00017 0.00013 0.00333
F2 -0.00003 0.00083 0.00064
F3 -0.00083 0.00118 0.00066
F4 0.00170 -0.00108 0.00058
F5 -0.00045 0.00063 -0.00010
F6 0.00030 -0.00065 0.00192
F7 -0.00086 -0.00111 0.00188
F8 0.00270 0.00546 -0.00089
F9 -0.00012 0.00000 -0.00012
F10 0.00924 0.01254 0.00201
F11 -0.00015 -0.00022 0.00185
F12 0.00130 0.00261 -0.00532
F13 0.00057 0.00007 0.00030
F14 -0.00048 -0.00038 -0.00040
F15 -0.00093 -0.00137 0.00123
F16 0.00004 0.00124 0.00277
F17 -0.00086 0.00320 0.00004
F18 -0.00074 -0.00041 0.00028
F19 -0.00035 -0.00121 0.00175
F20 -0.01123 0.00425 -0.00035
F21 -0.00092 0.00058 -0.00001
F22 0.00054 0.00028 -0.00057
F23 0.00033 -0.00438 0.00225
F24 -0.00028 0.00109 0.00069
F25 -0.00061 0.00031 0.00004
F26 -0.00182 -0.00646 -0.00040
F27 -0.00382 0.00383 0.00259
F28 0.00907 0.00817 0.00916
F29 -0.00021 0.00177 0.00076
F30 0.00316 0.00132 -0.00333
F31 0.00008 0.00078 0.00065
F32 0.00148 0.00088 0.00099
F33 0.00020 0.00000 -0.00043
F34 -0.00048 -0.00043 0.00029
F35 0.00060 -0.00001 0.00073
F36 0.00334 0.00140 0.00121
F37 0.00151 -0.00009 0.00008
F38 -0.00210 -0.00043 0.00174
F39 -0.00041 -0.00118 -0.00033
F40 0.02725 -0.11979 -0.16414
V1 -0.00273 -0.00708 -0.01020
V2 -0.00084 0.00153 0.00430
Co1 0.00026 -0.00273 -0.00070
Co2 0.00011 0.00153 -0.00281
Co3 -0.00225 -0.00819 -0.00054
Co4 0.00031 -0.00087 -0.00328
Co5 -0.00070 0.00219 -0.00205
Co6 0.00009 0.00277 0.00002
Co7 0.00040 -0.00083 -0.00265
Co8 -0.03022 0.10083 0.15302
Co9 -0.00085 -0.00138 0.00193
Co10 0.00051 -0.00115 -0.00106

F40 moved by 0.00000 -0.01500 0.00001
F1 -0.00077 -0.00041 -0.00298
F2 0.00066 -0.00051 -0.00015
F3 0.00047 -0.00335 -0.00237
F4 0.00120 -0.00020 -0.00007
F5 -0.00056 0.00049 -0.00048
F6 0.00201 0.00050 -0.00238
F7 0.00033 -0.00528 0.00084
F8 0.00235 0.00468 -0.00041
F9 0.00000 0.00058 -0.00255
F10 -0.01021 -0.01528 -0.00878
F11 -0.00006 0.00068 -0.00135
F12 0.00011 -0.00119 -0.00188
F13 -0.00026 -0.00116 -0.00055
F14 -0.00038 -0.00059 -0.00081
F15 -0.00038 -0.00035 0.00045
F16 -0.00161 -0.00068 -0.00223
F17 -0.00110 0.00382 -0.00137
F18 -0.00035 -0.00055 0.00122
F19 -0.00003 -0.00110 -0.00147
F20 0.01165 -0.00389 -0.00612
F21 0.00005 -0.00095 0.00093
F22 -0.00054 0.00180 -0.00083
F23 -0.00071 0.00372 -0.00471
F24 0.00033 0.00007 0.00011
F25 -0.00046 0.00061 -0.00073
F26 -0.00048 -0.00156 0.00130
F27 -0.00646 -0.00082 0.01137
F28 -0.00079 -0.00374 -0.00323
F29 -0.00012 0.00126 -0.00053
F30 -0.00158 0.00384 0.00379
F31 -0.00057 -0.00040 0.00128
F32 0.00036 -0.00040 -0.00216
F33 0.00117 0.00124 -0.00053
F34 -0.00050 -0.00035 -0.00052
F35 0.00003 -0.00094 0.00038
F36 -0.00058 -0.00226 0.00753
F37 0.00105 0.00058 0.00091
F38 -0.00184 -0.00120 0.00085
F39 -0.00025 -0.00140 -0.00131
F40 -0.02902 0.11817 0.16209
V1 0.00190 0.00220 0.00561
V2 0.00103 -0.00645 -0.00562
Co1 -0.00051 0.00265 0.00090
Co2 0.00007 0.00039 -0.00008
Co3 0.00384 0.00638 0.00202
Co4 -0.00046 0.00146 0.00370
Co5 -0.00124 -0.00026 0.00292
Co6 0.00099 -0.00225 0.00507
Co7 0.00026 0.00099 0.00126
Co8 0.03188 -0.09839 -0.15646
Co9 -0.00030 -0.00081 -0.00207
Co10 0.00035 0.00059 0.00029

F40 moved by 0.00157 0.00264 0.01468
F1 -0.00073 0.00303 0.00542
F2 -0.00011 0.00067 0.00097
F3 -0.00026 -0.00013 -0.00054
F4 0.00130 -0.00032 0.00157
F5 -0.00061 0.00043 0.00090
F6 -0.00012 -0.00079 0.00348
F7 -0.00079 -0.00136 0.00212
F8 0.00168 0.00258 0.00014
F9 -0.00041 0.00077 0.00395
F10 0.00690 0.01174 -0.00411
F11 0.00065 0.00154 0.00091
F12 0.00142 0.00269 -0.00715
F13 0.00056 0.00014 0.00065
F14 -0.00044 -0.00034 0.00057
F15 -0.00062 -0.00082 0.00216
F16 0.00041 0.00169 0.00444
F17 -0.00131 0.00482 0.00019
F18 0.00074 -0.00205 0.00483
F19 -0.00068 -0.00078 0.00423
F20 -0.00928 0.00746 -0.00505
F21 0.00057 -0.00154 0.00096
F22 0.00029 0.00084 0.00096
F23 0.00961 0.00004 0.01431
F24 0.00010 0.00053 0.00150
F25 -0.00058 0.00030 0.00099
F26 -0.00280 -0.00906 0.00667
F27 -0.00500 -0.00155 0.00817
F28 0.00873 0.00799 0.00796
F29 -0.00050 0.00152 0.00352
F30 -0.00739 -0.00745 0.01433
F31 -0.00132 -0.00119 0.00109
F32 0.00113 0.00093 -0.00040
F33 0.00059 -0.00021 0.00108
F34 -0.00056 -0.00027 0.00122
F35 0.00011 -0.00080 0.00171
F36 0.00011 -0.00418 0.00717
F37 -0.00036 0.00099 0.00442
F38 -0.00178 -0.00022 0.00133
F39 -0.00064 -0.00180 0.00360
F40 0.05727 -0.17147 -0.32115
V1 -0.00310 -0.00964 -0.01096
V2 0.00254 0.01032 -0.00978
Co1 -0.00019 -0.00016 -0.00254
Co2 0.00062 -0.00008 -0.00829
Co3 -0.00191 -0.00719 0.00477
Co4 0.00117 -0.00308 -0.00448
Co5 -0.00047 0.00142 -0.00705
Co6 -0.00071 -0.00173 -0.00759
Co7 0.00071 -0.00040 -0.00736
Co8 -0.05539 0.16078 0.28828
Co9 0.00013 0.00459 -0.00750
Co10 0.00068 0.00078 -0.00658

F40 moved by -0.00157 -0.00264 -0.01468
F1 0.00013 -0.00336 -0.00522
F2 0.00075 -0.00035 -0.00049
F3 -0.00009 -0.00206 -0.00116
F4 0.00159 -0.00095 -0.00107
F5 -0.00040 0.00069 -0.00148
F6 0.00245 0.00065 -0.00400
F7 0.00026 -0.00506 0.00060
F8 0.00337 0.00755 -0.00145
F9 0.00029 -0.00019 -0.00668
F10 -0.00791 -0.01443 -0.00234
F11 -0.00087 -0.00110 -0.00041
F12 -0.00002 -0.00130 -0.00002
F13 -0.00026 -0.00123 -0.00091
F14 -0.00042 -0.00063 -0.00179
F15 -0.00069 -0.00090 -0.00049
F16 -0.00200 -0.00115 -0.00395
F17 -0.00066 0.00221 -0.00154
F18 -0.00183 0.00110 -0.00335
F19 0.00031 -0.00153 -0.00398
F20 0.00982 -0.00715 -0.00126
F21 -0.00146 0.00119 -0.00003
F22 -0.00030 0.00124 -0.00238
F23 -0.01037 -0.00070 -0.01729
F24 -0.00005 0.00062 -0.00071
F25 -0.00049 0.00062 -0.00169
F26 0.00048 0.00096 -0.00551
F27 -0.00527 0.00466 0.00565
F28 -0.00055 -0.00365 -0.00222
F29 0.00017 0.00152 -0.00331
F30 0.00924 0.01300 -0.01421
F31 0.00087 0.00159 0.00086
F32 0.00070 -0.00047 -0.00078
F33 0.00078 0.00147 -0.00207
F34 -0.00042 -0.00050 -0.00147
F35 0.00052 -0.00015 -0.00060
F36 0.00268 0.00336 0.00147
F37 0.00291 -0.00051 -0.00345
F38 -0.00215 -0.00141 0.00123
F39 -0.00002 -0.00077 -0.00528
F40 -0.06422 0.18465 0.33617
V1 0.00229 0.00480 0.00657
V2 -0.00232 -0.01518 0.00852
Co1 -0.00007 0.00010 0.00273
Co2 -0.00044 0.00201 0.00544
Co3 0.00349 0.00548 -0.00331
Co4 -0.00133 0.00371 0.00494
Co5 -0.00148 0.00049 0.00799
Co6 0.00178 0.00229 0.01281
Co7 -0.00005 0.00057 0.00603
Co8 0.06232 -0.17357 -0.30837
Co9 -0.00129 -0.00688 0.00743
Co10 0.00018 -0.00133 0.00585

V1 moved by 0.01500 0.00000 0.00000
F1 -0.00006 -0.00046 0.00007
F2 0.00071 -0.00045 0.00033
F3 -0.00041 -0.00114 -0.00003
F4 0.00880 -0.00887 0.00028
F5 -0.00126 -0.00115 -0.00017
F6 0.01623 -0.01589 0.02922
F7 0.06131 -0.11302 -0.01173
F8 0.00077 0.00163 -0.00044
F9 -0.00116 0.00027 0.00447
F10 -0.00149 -0.00233 -0.00320
F11 -0.00033 -0.00039 0.00080
F12 0.00213 -0.00187 -0.00180
F13 -0.00013 -0.00110 0.00007
F14 0.00035 -0.00223 -0.00068
F15 -0.00624 -0.00236 -0.00022
F16 0.02513 -0.00915 -0.02090
F17 0.04579 -0.08166 0.01538
F18 -0.00152 -0.00026 0.00143
F19 -0.00004 -0.00138 0.00095
F20 0.00128 -0.00089 -0.00316
F21 -0.00060 -0.00004 -0.00003
F22 -0.00071 0.00191 -0.00064
F23 -0.00041 -0.00007 -0.00132
F24 0.00484 -0.00132 0.00183
F25 0.01124 0.01030 -0.00143
F26 -0.00309 -0.00686 -0.00017
F27 -0.00685 0.00215 0.00798
F28 0.20311 0.06875 0.18080
F29 -0.00030 0.00128 -0.00045
F30 0.00113 0.00328 -0.00148
F31 -0.00032 0.00035 0.00076
F32 0.00121 0.00014 -0.00025
F33 0.00154 0.00164 -0.00058
F34 -0.01269 0.00877 0.00357
F35 -0.00499 -0.00736 -0.00256
F36 -0.00016 0.00034 0.00355
F37 0.00101 0.00037 -0.00061
F38 0.25652 0.06754 -0.19124
F39 -0.00009 -0.00227 -0.00713
F40 -0.00154 -0.00356 -0.00644
V1 -0.60926 0.06022 0.00169
V2 0.00836 -0.00036 -0.00052
Co1 0.00029 0.00046 -0.00035
Co2 -0.00337 0.00361 0.00014
Co3 0.00051 0.00195 -0.00177
Co4 -0.00026 0.00164 -0.00048
Co5 0.00497 0.01638 -0.04607
Co6 0.00084 -0.00132 0.00061
Co7 -0.00383 0.01167 0.04528
Co8 0.00006 0.00407 0.00418
Co9 -0.00121 -0.00361 0.00370
Co10 0.00419 0.00263 -0.00123

V1 moved by -0.01500 0.00000 0.00000
F1 -0.00053 0.00025 0.00039
F2 -0.00008 0.00078 0.00016
F3 0.00005 -0.00103 -0.00166
F4 -0.00577 0.00748 0.00007
F5 0.00024 0.00226 -0.00040
F6 -0.01604 0.01500 -0.02770
F7 -0.06023 0.10841 0.01385
F8 0.00428 0.00841 -0.00087
F9 0.00102 0.00035 -0.00714
F10 0.00066 -0.00015 -0.00340
F11 0.00012 0.00084 -0.00029
F12 -0.00071 0.00326 -0.00539
F13 0.00045 0.00002 -0.00031
F14 -0.00121 0.00126 -0.00053
F15 0.00492 0.00071 0.00187
F16 -0.02522 0.01030 0.02320
F17 -0.04889 0.08839 -0.01747
F18 0.00043 -0.00070 0.00005
F19 -0.00034 -0.00093 -0.00064
F20 -0.00098 0.00127 -0.00334
F21 -0.00028 -0.00031 0.00096
F22 0.00072 0.00016 -0.00076
F23 0.00003 -0.00066 -0.00131
F24 -0.00480 0.00246 -0.00108
F25 -0.01241 -0.00951 0.00061
F26 0.00080 -0.00112 0.00109
F27 -0.00345 0.00097 0.00589
F28 -0.20307 -0.06943 -0.18820
F29 -0.00003 0.00176 0.00070
F30 0.00052 0.00197 0.00180
F31 -0.00016 0.00004 0.00118
F32 0.00063 0.00033 -0.00092
F33 -0.00018 -0.00041 -0.00039
F34 0.01163 -0.00947 -0.00374
F35 0.00570 0.00653 0.00373
F36 0.00303 -0.00118 0.00516
F37 0.00157 0.00011 0.00157
F38 -0.24637 -0.06366 0.17827
F39 -0.00054 -0.00023 0.00551
F40 0.00118 0.00107 -0.00206
V1 0.60267 -0.06723 0.01972
V2 -0.00818 -0.00442 -0.00089
Co1 -0.00055 -0.00055 0.00050
Co2 0.00348 -0.00169 -0.00304
Co3 0.00105 -0.00371 0.00324
Co4 0.00013 -0.00107 0.00085
Co5 -0.00699 -0.01452 0.04731
Co6 0.00017 0.00190 0.00450
Co7 0.00459 -0.01143 -0.04646
Co8 0.00021 -0.00109 -0.00079
Co9 0.00006 0.00138 -0.00384
Co10 -0.00335 -0.00316 0.00048

V1 moved by 0.00000 0.01500 -0.00001
F1 0.00018 -0.00138 -0.00048
F2 0.00110 -0.00069 0.00074
F3 -0.00099 0.00024 0.00168
F4 0.00054 -0.00241 0.00737
F5 -0.00373 -0.00507 0.00046
F6 -0.00176 0.02864 0.00515
F7 -0.11554 0.31473 0.03662
F8 -0.00442 -0.01908 0.00118
F9 -0.00072 0.00065 0.00260
F10 -0.00392 -0.00580 -0.00303
F11 -0.00056 -0.00156 0.00209
F12 -0.00132 -0.00534 0.00535
F13 -0.00035 -0.00150 0.00046
F14 0.00292 -0.00595 -0.00072
F15 -0.00007 -0.00361 0.00603
F16 0.00082 0.02954 -0.00429
F17 -0.08667 0.28262 -0.05677
F18 0.00264 -0.00770 0.00256
F19 -0.00040 -0.00220 0.00370
F20 0.00354 -0.00483 -0.00369
F21 -0.00139 0.00100 -0.00004
F22 -0.00058 0.00184 -0.00078
F23 -0.00060 -0.00077 -0.00291
F24 0.00249 -0.00444 -0.00786
F25 0.00579 0.00889 -0.00090
F26 -0.00780 -0.02701 -0.00318
F27 -0.00083 -0.00423 0.00398
F28 0.07323 0.06773 0.07750
F29 0.00031 0.00077 -0.00240
F30 0.00130 0.00404 -0.00280
F31 0.00029 0.00131 0.00061
F32 0.00189 -0.00057 0.00216
F33 0.00138 0.00181 -0.00073
F34 -0.00731 0.00709 0.00112
F35 -0.00079 -0.00238 -0.00284
F36 0.00706 -0.00697 0.00781
F37 0.00442 -0.00697 -0.00059
F38 0.06315 0.05607 -0.05405
F39 -0.00025 -0.00086 -0.00497
F40 0.00011 -0.00593 -0.01083
V1 0.06516 -0.78244 -0.00413
V2 -0.00372 0.06726 0.00037
Co1 0.00019 -0.00071 -0.00061
Co2 -0.00204 0.01772 -0.01462
Co3 0.00198 0.00928 -0.00978
Co4 -0.00046 0.00383 -0.00377
Co5 0.00537 -0.00869 -0.02585
Co6 0.00107 0.00012 0.00166
Co7 0.00370 -0.00730 0.02825
Co8 -0.00070 0.01025 0.01001
Co9 -0.00099 -0.00517 0.00416
Co10 -0.00273 0.01613 0.00901

V1 moved by 0.00000 -0.01500 0.00001
F1 -0.00077 0.00117 0.00092
F2 -0.00047 0.00102 -0.00026
F3 0.00063 -0.00239 -0.00339
F4 0.00242 0.00106 -0.00694
F5 0.00272 0.00618 -0.00106
F6 0.00461 -0.02854 -0.00629
F7 0.10244 -0.29419 -0.02969
F8 0.00941 0.02903 -0.00248
F9 0.00059 -0.00009 -0.00526
F10 0.00307 0.00330 -0.00355
F11 0.00034 0.00201 -0.00159
F12 0.00269 0.00674 -0.01244
F13 0.00066 0.00043 -0.00072
F14 -0.00379 0.00498 -0.00052
F15 -0.00129 0.00186 -0.00440
F16 -0.00278 -0.02942 0.00425
F17 0.09514 -0.30184 0.06289
F18 -0.00373 0.00674 -0.00115
F19 0.00003 -0.00011 -0.00344
F20 -0.00321 0.00519 -0.00280
F21 0.00050 -0.00135 0.00094
F22 0.00058 0.00023 -0.00063
F23 0.00020 0.00002 0.00026
F24 -0.00246 0.00563 0.00857
F25 -0.00687 -0.00801 0.00019
F26 0.00554 0.01913 0.00410
F27 -0.00944 0.00732 0.00990
F28 -0.06490 -0.06171 -0.07138
F29 -0.00063 0.00227 0.00258
F30 0.00036 0.00121 0.00308
F31 -0.00076 -0.00092 0.00131
F32 -0.00005 0.00106 -0.00334
F33 -0.00001 -0.00057 -0.00025
F34 0.00630 -0.00784 -0.00135
F35 0.00145 0.00151 0.00395
F36 -0.00425 0.00619 0.00090
F37 -0.00186 0.00745 0.00149
F38 -0.06797 -0.05944 0.05750
F39 -0.00039 -0.00168 0.00330
F40 -0.00046 0.00335 0.00230
V1 -0.06325 0.77698 -0.01208
V2 0.00393 -0.07208 -0.00177
Co1 -0.00044 0.00060 0.00087
Co2 0.00221 -0.01575 0.01187
Co3 -0.00040 -0.01108 0.01119
Co4 0.00032 -0.00327 0.00421
Co5 -0.00729 0.01078 0.02678
Co6 -0.00004 0.00047 0.00347
Co7 -0.00304 0.00732 -0.02958
Co8 0.00095 -0.00717 -0.00660
Co9 -0.00016 0.00293 -0.00421
Co10 0.00356 -0.01671 -0.00964

V1 moved by 0.00157 0.00264 0.01468
F1 -0.00102 -0.00138 -0.00617
F2 0.00010 -0.00022 -0.00316
F3 0.00109 -0.00380 -0.00972
F4 -0.00423 0.00910 -0.00025
F5 -0.00150 -0.00036 -0.00112
F6 -0.01857 0.00381 0.03894
F7 -0.03838 0.10284 0.04277
F8 0.00118 0.00200 0.00351
F9 0.00165 0.00117 -0.01641
F10 -0.00059 -0.00166 -0.00462
F11 0.00002 0.00210 -0.00549
F12 0.00149 0.00732 -0.00893
F13 0.00013 -0.00021 -0.00347
F14 0.00016 -0.00207 -0.00178
F15 0.00428 0.00802 -0.00101
F16 0.03251 0.00970 0.04019
F17 0.01606 -0.04549 0.04179
F18 0.00344 -0.00494 0.01164
F19 0.00048 0.00021 -0.00993
F20 0.00110 -0.00111 -0.00498
F21 -0.00039 -0.00078 -0.00457
F22 -0.00012 0.00093 -0.00554
F23 -0.00259 -0.00176 -0.01098
F24 0.00805 -0.01170 -0.00384
F25 0.00329 0.00463 -0.00932
F26 -0.00215 -0.00761 0.00387
F27 -0.00878 0.00221 0.01213
F28 0.20860 0.08933 0.24523
F29 0.00069 -0.00016 -0.01148
F30 0.00218 0.00612 -0.01135
F31 -0.00133 -0.00030 -0.00433
F32 -0.00091 0.00154 -0.00852
F33 0.00058 0.00083 -0.00538
F34 -0.00246 0.00166 -0.00761
F35 -0.00711 -0.01260 -0.00335
F36 0.00648 -0.00331 0.01052
F37 -0.00225 0.00248 0.01048
F38 -0.13988 -0.03593 0.15025
F39 0.00085 -0.00304 -0.02028
F40 -0.00026 -0.01003 -0.01302
V1 -0.05638 -0.12849 -0.61401
V2 0.00020 0.00849 -0.02980
Co1 -0.00059 0.00316 0.02079
Co2 0.00092 -0.00848 -0.00033
Co3 0.00063 -0.00586 0.01574
Co4 -0.00062 -0.00213 0.01803
Co5 -0.00886 -0.02859 0.03399
Co6 0.00012 0.00128 0.02528
Co7 0.00321 0.03087 0.06184
Co8 0.00073 0.00990 0.02140
Co9 -0.00114 -0.00360 0.02771
Co10 -0.00018 0.01591 0.00471

V1 moved by -0.00157 -0.00264 -0.01468
F1 0.00042 0.00118 0.00660
F2 0.00053 0.00054 0.00364
F3 -0.00143 0.00159 0.00799
F4 0.00712 -0.01033 0.00074
F5 0.00047 0.00144 0.00057
F6 0.01861 -0.00468 -0.03766
F7 0.03755 -0.11028 -0.04303
F8 0.00386 0.00811 -0.00476
F9 -0.00177 -0.00058 0.01370
F10 -0.00024 -0.00082 -0.00201
F11 -0.00023 -0.00164 0.00597
F12 -0.00008 -0.00594 0.00169
F13 0.00018 -0.00087 0.00321
F14 -0.00102 0.00109 0.00059
F15 -0.00557 -0.00964 0.00268
F16 -0.02938 -0.00718 -0.03395
F17 -0.01924 0.05463 -0.04569
F18 -0.00449 0.00393 -0.01002
F19 -0.00087 -0.00251 0.01021
F20 -0.00080 0.00150 -0.00155
F21 -0.00047 0.00041 0.00550
F22 0.00011 0.00116 0.00412
F23 0.00218 0.00105 0.00832
F24 -0.00791 0.01273 0.00459
F25 -0.00441 -0.00380 0.00849
F26 -0.00016 -0.00045 -0.00293
F27 -0.00152 0.00093 0.00174
F28 -0.21912 -0.09197 -0.25423
F29 -0.00102 0.00318 0.01170
F30 -0.00051 -0.00083 0.01165
F31 0.00084 0.00068 0.00626
F32 0.00273 -0.00108 0.00732
F33 0.00080 0.00043 0.00439
F34 0.00145 -0.00239 0.00736
F35 0.00773 0.01165 0.00450
F36 -0.00361 0.00247 -0.00182
F37 0.00478 -0.00196 -0.00938
F38 0.14255 0.03676 -0.15014
F39 -0.00150 0.00050 0.01854
F40 -0.00007 0.00758 0.00449
V1 0.06654 0.12554 0.62414
V2 -0.00002 -0.01326 0.02821
Co1 0.00033 -0.00320 -0.02057
Co2 -0.00075 0.01034 -0.00268
Co3 0.00094 0.00409 -0.01414
Co4 0.00049 0.00269 -0.01759
Co5 0.00679 0.03019 -0.03288
Co6 0.00090 -0.00073 -0.02010
Co7 -0.00226 -0.03033 -0.06255
Co8 -0.00047 -0.00698 -0.01791
Co9 -0.00002 0.00135 -0.02774
Co10 0.00100 -0.01630 -0.00554

V2 moved by 0.01500 0.00000 0.00000
F1 -0.00039 0.00019 0.00061
F2 0.00136 -0.00094 0.00039
F3 -0.00016 -0.00148 -0.00143
F4 -0.00438 0.00124 -0.00082
F5 -0.01250 -0.00839 0.00338
F6 0.00055 -0.00038 -0.00094
F7 -0.00242 0.00022 0.00164
F8 0.05802 0.10592 -0.01166
F9 0.00006 0.00044 -0.00051
F10 0.00481 -0.00135 -0.00337
F11 0.00004 0.00020 0.00052
F12 -0.00248 -0.00037 -0.00607
F13 -0.00062 -0.00151 0.00014
F14 0.01127 -0.00981 -0.00228
F15 0.00620 0.00680 0.00097
F16 -0.00158 0.00022 0.00141
F17 -0.00302 0.00756 -0.00107
F18 0.02515 0.00894 -0.02095
F19 -0.00128 -0.00098 0.00659
F20 -0.00395 0.00038 -0.00262
F21 -0.00102 0.00012 0.00002
F22 -0.00024 0.00156 -0.00059
F23 0.00007 -0.00047 -0.00134
F24 -0.00564 0.00751 -0.00209
F25 0.00027 0.00221 -0.00037
F26 0.05128 0.09386 0.02080
F27 0.22580 -0.06434 -0.18135
F28 0.00265 0.00174 0.00209
F29 0.00035 0.00214 -0.00669
F30 0.00082 0.00279 0.00007
F31 0.00004 0.00049 0.00067
F32 0.00084 -0.00024 -0.00002
F33 0.00098 0.00124 -0.00052
F34 -0.00126 0.00132 0.00005
F35 0.00562 0.00156 0.00207
F36 0.21180 -0.07326 0.17405
F37 0.02264 0.01436 0.02229
F38 -0.00341 -0.00123 0.00202
F39 -0.00049 -0.00102 -0.00133
F40 0.00375 -0.00222 -0.00204
V1 0.00786 -0.00625 -0.00235
V2 -0.60054 -0.06199 0.00726
Co1 -0.00042 0.00180 0.00282
Co2 0.00525 -0.01540 -0.04792
Co3 0.00307 0.00058 0.00602
Co4 0.00014 0.00252 -0.00267
Co5 -0.00392 -0.00143 0.00198
Co6 0.00042 -0.00056 0.00216
Co7 0.00405 -0.00293 -0.00214
Co8 -0.00252 0.00309 -0.00387
Co9 -0.00047 -0.00237 0.00036
Co10 -0.00247 -0.01210 0.04665

V2 moved by -0.01500 0.00000 0.00000
F1 -0.00020 -0.00040 -0.00016
F2 -0.00073 0.00128 0.00010
F3 -0.00020 -0.00067 -0.00025
F4 0.00726 -0.00256 0.00129
F5 0.01145 0.00946 -0.00391
F6 0.00178 0.00023 0.00044
F7 0.00189 -0.00658 0.00108
F8 -0.05151 -0.09688 0.00964
F9 -0.00017 0.00013 -0.00216
F10 -0.00566 -0.00115 -0.00325
F11 -0.00026 0.00025 0.00000
F12 0.00386 0.00180 -0.00108
F13 0.00094 0.00044 -0.00038
F14 -0.01217 0.00889 0.00099
F15 -0.00743 -0.00845 0.00058
F16 -0.00001 0.00032 -0.00093
F17 0.00105 -0.00059 -0.00026
F18 -0.02439 -0.01062 0.02441
F19 0.00087 -0.00136 -0.00625
F20 0.00429 -0.00002 -0.00384
F21 0.00015 -0.00048 0.00091
F22 0.00024 0.00051 -0.00081
F23 -0.00047 -0.00027 -0.00130
F24 0.00574 -0.00642 0.00289
F25 -0.00134 -0.00130 -0.00033
F26 -0.05495 -0.10082 -0.02048
F27 -0.22474 0.06247 0.18081
F28 0.00551 0.00249 0.00367
F29 -0.00068 0.00085 0.00700
F30 0.00084 0.00246 0.00024
F31 -0.00052 -0.00010 0.00127
F32 0.00100 0.00072 -0.00114
F33 0.00038 -0.00001 -0.00045
F34 0.00028 -0.00209 -0.00029
F35 -0.00502 -0.00250 -0.00101
F36 -0.21926 0.07822 -0.17901
F37 -0.02219 -0.01311 -0.01913
F38 -0.00055 -0.00040 0.00057
F39 -0.00018 -0.00156 -0.00031
F40 -0.00409 -0.00035 -0.00650
V1 -0.00868 0.00138 -0.00217
V2 0.59993 0.05643 0.01613
Co1 0.00017 -0.00190 -0.00268
Co2 -0.00512 0.01742 0.04538
Co3 -0.00145 -0.00238 -0.00461
Co4 -0.00027 -0.00196 0.00305
Co5 0.00192 0.00336 -0.00109
Co6 0.00061 0.00114 0.00294
Co7 -0.00339 0.00309 0.00079
Co8 0.00272 -0.00006 0.00729
Co9 -0.00069 0.00015 -0.00048
Co10 0.00340 0.01150 -0.04719

V2 moved by 0.00000 0.01500 -0.00001
F1 -0.00065 0.00139 0.00159
F2 -0.00070 0.00127 -0.00020
F3 0.00054 -0.00222 -0.00304
F4 0.00059 -0.00325 -0.00481
F5 0.00637 0.00813 -0.00169
F6 -0.00221 -0.00758 0.00103
F7 0.00722 -0.02676 -0.00057
F8 0.10082 0.29822 -0.03169
F9 0.00013 -0.00020 -0.00357
F10 0.00227 0.00545 -0.00429
F11 0.00023 0.00191 -0.00132
F12 0.00039 0.00447 -0.01331
F13 0.00086 0.00064 -0.00066
F14 -0.00668 0.00791 0.00011
F15 0.00069 -0.00256 -0.00666
F16 -0.00380 -0.00713 -0.00129
F17 0.00574 -0.02078 0.00278
F18 -0.00181 0.03010 0.00600
F19 0.00042 -0.00023 -0.00445
F20 -0.00301 0.00591 -0.00293
F21 0.00066 -0.00143 0.00101
F22 0.00054 0.00020 -0.00049
F23 0.00076 -0.00001 0.00112
F24 0.00119 -0.00129 0.00378
F25 -0.00399 -0.00516 0.00006
F26 0.10373 0.29843 0.06430
F27 -0.06831 0.05910 0.06795
F28 0.00025 -0.00354 0.00015
F29 -0.00045 0.00182 0.00417
F30 -0.00017 0.00030 0.00348
F31 -0.00090 -0.00099 0.00131
F32 0.00004 0.00118 -0.00337
F33 0.00004 -0.00061 -0.00014
F34 0.00290 -0.00629 -0.00065
F35 -0.00229 -0.00571 0.00908
F36 -0.07582 0.06535 -0.06643
F37 0.00342 0.02800 -0.00423
F38 -0.00662 -0.00641 0.00387
F39 -0.00086 -0.00246 0.00297
F40 -0.00287 0.00276 0.00845
V1 0.00160 0.06721 -0.00385
V2 -0.05893 -0.78171 -0.02399
Co1 -0.00031 0.00009 -0.00014
Co2 -0.00637 -0.00893 0.02559
Co3 0.00042 -0.01203 0.01226
Co4 0.00033 -0.00393 0.00432
Co5 0.00138 0.01839 0.01271
Co6 -0.00008 0.00025 0.00200
Co7 0.00374 0.01746 -0.01161
Co8 0.00295 -0.01005 -0.01115
Co9 -0.00019 0.00322 -0.00408
Co10 -0.00326 -0.00787 -0.02946

V2 moved by 0.00000 -0.01500 0.00001
F1 0.00005 -0.00159 -0.00116
F2 0.00134 -0.00095 0.00068
F3 -0.00089 0.00003 0.00132
F4 0.00225 0.00203 0.00528
F5 -0.00740 -0.00704 0.00112
F6 0.00454 0.00745 -0.00162
F7 -0.00780 0.02051 0.00329
F8 -0.10786 -0.31568 0.03459
F9 -0.00025 0.00078 0.00084
F10 -0.00312 -0.00793 -0.00239
F11 -0.00045 -0.00145 0.00180
F12 0.00105 -0.00314 0.00617
F13 -0.00055 -0.00173 0.00041
F14 0.00582 -0.00887 -0.00132
F15 -0.00194 0.00092 0.00827
F16 0.00222 0.00767 0.00171
F17 -0.00766 0.02769 -0.00412
F18 0.00037 -0.03071 -0.00502
F19 -0.00081 -0.00206 0.00476
F20 0.00331 -0.00552 -0.00362
F21 -0.00154 0.00108 -0.00009
F22 -0.00055 0.00188 -0.00093
F23 -0.00116 -0.00071 -0.00379
F24 -0.00111 0.00238 -0.00301
F25 0.00293 0.00608 -0.00079
F26 -0.09474 -0.28086 -0.05597
F27 0.05727 -0.05437 -0.05326
F28 0.00789 0.00774 0.00561
F29 0.00012 0.00119 -0.00394
F30 0.00184 0.00498 -0.00319
F31 0.00042 0.00137 0.00062
F32 0.00178 -0.00071 0.00216
F33 0.00133 0.00185 -0.00084
F34 -0.00388 0.00552 0.00039
F35 0.00289 0.00472 -0.00807
F36 0.07842 -0.06798 0.07516
F37 -0.00026 -0.02785 0.00446
F38 0.00272 0.00482 -0.00130
F39 0.00020 -0.00012 -0.00466
F40 0.00248 -0.00523 -0.01676
V1 -0.00245 -0.07213 -0.00063
V2 0.06064 0.77910 0.01119
Co1 0.00006 -0.00015 0.00034
Co2 0.00658 0.01069 -0.02846
Co3 0.00118 0.01039 -0.01068
Co4 -0.00046 0.00450 -0.00389
Co5 -0.00332 -0.01654 -0.01167
Co6 0.00111 0.00031 0.00318
Co7 -0.00311 -0.01727 0.01040
Co8 -0.00267 0.01285 0.01463
Co9 -0.00096 -0.00546 0.00403
Co10 0.00413 0.00749 0.02875

V2 moved by 0.00157 0.00264 0.01468
F1 -0.00026 -0.00226 -0.00887
F2 0.00072 -0.00091 -0.00492
F3 0.00255 -0.00908 -0.01280
F4 0.00672 -0.01118 -0.00368
F5 0.00055 0.00140 -0.00872
F6 -0.00357 -0.00499 0.01011
F7 0.00118 -0.00850 0.00485
F8 0.00432 0.00645 0.02914
F9 0.00084 -0.00138 -0.01443
F10 -0.00157 -0.00077 -0.01499
F11 -0.00124 0.00116 -0.00881
F12 0.00031 -0.00295 -0.01284
F13 -0.00058 -0.00132 -0.00540
F14 0.00031 -0.00113 -0.01005
F15 -0.00616 -0.01164 -0.00267
F16 0.00188 0.00214 0.01097
F17 0.00022 -0.00058 0.00444
F18 0.03054 0.00122 0.04036
F19 0.00193 -0.00220 -0.01887
F20 -0.00125 0.00086 -0.01218
F21 -0.00154 0.00056 -0.00319
F22 -0.00059 0.00145 -0.00447
F23 -0.00327 0.00014 -0.01243
F24 -0.00696 0.01184 -0.00198
F25 -0.00113 0.00016 -0.00186
F26 0.05513 0.15030 0.06007
F27 -0.16489 0.06279 0.18461
F28 0.00707 0.00275 0.00816
F29 0.00116 0.00298 -0.01853
F30 0.00352 0.01008 -0.01034
F31 0.00031 0.00112 -0.00242
F32 -0.00253 -0.00024 -0.01324
F33 0.00101 0.00197 -0.00413
F34 -0.00046 -0.00134 -0.00125
F35 0.00756 0.01049 -0.00065
F36 0.17664 -0.06089 0.19218
F37 -0.02298 0.00651 0.04213
F38 -0.00717 -0.00324 0.00700
F39 0.00052 0.00066 -0.01161
F40 0.00216 0.00412 -0.01206
V1 0.00101 0.01051 -0.03185
V2 -0.07816 -0.16763 -0.60263
Co1 -0.00099 0.00508 0.02464
Co2 -0.01080 0.02951 0.04717
Co3 0.00594 0.01232 0.03666
Co4 -0.00046 0.00125 0.02880
Co5 0.00074 0.01688 0.00704
Co6 0.00012 0.00122 0.02608
Co7 0.00067 -0.01110 0.00120
Co8 -0.00100 -0.01336 0.03624
Co9 -0.00142 -0.00790 0.01848
Co10 0.00330 -0.03333 0.05155

V2 moved by -0.00157 -0.00264 -0.01468
F1 -0.00033 0.00204 0.00931
F2 -0.00009 0.00124 0.00538
F3 -0.00289 0.00692 0.01109
F4 -0.00382 0.00979 0.00414
F5 -0.00157 -0.00029 0.00812
F6 0.00584 0.00477 -0.01047
F7 -0.00170 0.00203 -0.00211
F8 0.00158 0.00614 -0.03171
F9 -0.00096 0.00194 0.01172
F10 0.00074 -0.00174 0.00846
F11 0.00103 -0.00071 0.00930
F12 0.00114 0.00442 0.00560
F13 0.00089 0.00025 0.00513
F14 -0.00121 0.00022 0.00875
F15 0.00487 0.00988 0.00429
F16 -0.00344 -0.00159 -0.01034
F17 -0.00219 0.00760 -0.00571
F18 -0.02793 -0.00367 -0.03506
F19 -0.00230 -0.00012 0.01910
F20 0.00157 -0.00048 0.00566
F21 0.00066 -0.00091 0.00411
F22 0.00059 0.00062 0.00305
F23 0.00287 -0.00088 0.00979
F24 0.00699 -0.01064 0.00279
F25 0.00004 0.00073 0.00117
F26 -0.05633 -0.15490 -0.06189
F27 0.16566 -0.06239 -0.17673
F28 0.00108 0.00147 -0.00241
F29 -0.00149 0.00006 0.01872
F30 -0.00186 -0.00483 0.01064
F31 -0.00077 -0.00073 0.00435
F32 0.00435 0.00071 0.01206
F33 0.00035 -0.00073 0.00315
F34 -0.00053 0.00056 0.00104
F35 -0.00688 -0.01135 0.00179
F36 -0.18624 0.06610 -0.19125
F37 0.02224 -0.00500 -0.03811
F38 0.00320 0.00160 -0.00441
F39 -0.00119 -0.00322 0.00996
F40 -0.00257 -0.00678 0.00360
V1 -0.00180 -0.01525 0.02716
V2 0.07745 0.15426 0.61143
Co1 0.00072 -0.00518 -0.02438
Co2 0.01075 -0.02735 -0.04966
Co3 -0.00447 -0.01414 -0.03514
Co4 0.00033 -0.00069 -0.02834
Co5 -0.00268 -0.01477 -0.00620
Co6 0.00090 -0.00062 -0.02093
Co7 0.00001 0.01121 -0.00270
Co8 0.00135 0.01642 -0.03284
Co9 0.00026 0.00567 -0.01856
Co10 -0.00227 0.03233 -0.05188

Co1 moved by 0.01500 0.00000 0.00000
F1 -0.00210 0.00040 0.00008
F2 0.06250 -0.01338 0.02995
F3 0.00750 -0.00430 -0.01357
F4 0.00110 -0.00042 0.00032
F5 -0.00271 -0.00041 0.00042
F6 0.00105 -0.00012 0.00005
F7 -0.00025 -0.00333 0.00144
F8 0.00256 0.00511 -0.00056
F9 0.00042 -0.00011 -0.00014
F10 0.00077 0.00032 -0.00313
F11 0.00134 0.00385 0.00019
F12 0.00039 0.00101 -0.00265
F13 0.02230 0.02844 -0.01406
F14 0.00165 -0.00140 -0.00206
F15 -0.00035 -0.00049 0.00065
F16 -0.00071 0.00033 0.00055
F17 -0.00101 0.00352 -0.00061
F18 -0.00044 -0.00076 0.00132
F19 -0.00299 0.00081 -0.00449
F20 -0.00087 0.00146 -0.00338
F21 0.07733 -0.02523 0.02819
F22 -0.00254 0.00178 0.00013
F23 0.00054 -0.00037 -0.00207
F24 -0.00010 0.00057 0.00063
F25 -0.00077 0.00042 -0.00021
F26 -0.00109 -0.00391 0.00052
F27 -0.00528 0.00164 0.00714
F28 0.00395 0.00206 0.00278
F29 0.01412 -0.00916 -0.01848
F30 -0.00348 0.00424 -0.00214
F31 0.02786 0.03998 -0.01744
F32 -0.00486 0.00112 0.00192
F33 0.00456 0.00595 0.00205
F34 -0.00027 -0.00037 0.00013
F35 0.00088 -0.00059 0.00091
F36 0.00156 -0.00041 0.00450
F37 0.00123 0.00027 0.00055
F38 -0.00219 -0.00092 0.00155
F39 -0.00438 0.00019 -0.00054
F40 -0.00013 -0.00089 -0.00442
V1 0.00002 -0.00210 -0.00281
V2 -0.00018 -0.00262 -0.00150
Co1 -0.30323 0.00940 0.01521
Co2 0.00185 0.00104 0.00132
Co3 0.00344 -0.00869 -0.00481
Co4 0.05090 -0.01389 -0.00176
Co5 -0.00099 0.00067 -0.00095
Co6 -0.00447 -0.00215 0.00566
Co7 0.00055 0.00061 -0.00003
Co8 -0.00052 -0.00140 0.00369
Co9 0.05736 -0.02010 -0.00499
Co10 -0.00185 0.00228 -0.00504

Co1 moved by -0.01500 0.00000 0.00000
F1 0.00154 -0.00064 0.00033
F2 -0.06840 0.01735 -0.03228
F3 -0.00815 0.00244 0.01125
F4 0.00178 -0.00084 0.00021
F5 0.00181 0.00161 -0.00095
F6 0.00126 -0.00003 -0.00051
F7 -0.00027 -0.00311 0.00127
F8 0.00248 0.00502 -0.00075
F9 -0.00055 0.00069 -0.00244
F10 -0.00155 -0.00272 -0.00349
F11 -0.00161 -0.00341 0.00018
F12 0.00097 0.00042 -0.00451
F13 -0.02112 -0.02705 0.01329
F14 -0.00265 0.00059 0.00090
F15 -0.00095 -0.00120 0.00104
F16 -0.00087 0.00020 -0.00004
F17 -0.00097 0.00352 -0.00072
F18 -0.00066 -0.00017 0.00009
F19 0.00268 -0.00319 0.00481
F20 0.00114 -0.00103 -0.00316
F21 -0.07136 0.02033 -0.02512
F22 0.00245 0.00044 -0.00159
F23 -0.00096 -0.00034 -0.00066
F24 0.00027 0.00049 0.00008
F25 -0.00031 0.00046 -0.00045
F26 -0.00121 -0.00410 0.00040
F27 -0.00502 0.00149 0.00672
F28 0.00419 0.00216 0.00295
F29 -0.01447 0.01187 0.01815
F30 0.00495 0.00107 0.00273
F31 -0.03026 -0.04290 0.02052
F32 0.00657 -0.00082 -0.00321
F33 -0.00301 -0.00450 -0.00293
F34 -0.00069 -0.00046 -0.00036
F35 -0.00035 -0.00043 0.00018
F36 0.00127 -0.00042 0.00420
F37 0.00131 0.00023 0.00046
F38 -0.00175 -0.00071 0.00102
F39 0.00375 -0.00270 -0.00106
F40 -0.00023 -0.00165 -0.00414
V1 -0.00082 -0.00274 -0.00167
V2 0.00041 -0.00225 0.00011
Co1 0.30351 -0.00738 -0.01406
Co2 -0.00163 0.00081 -0.00437
Co3 -0.00150 0.00653 0.00633
Co4 -0.05148 0.01540 0.00223
Co5 -0.00096 0.00130 0.00172
Co6 0.00548 0.00258 -0.00050
Co7 0.00012 -0.00030 -0.00150
Co8 0.00082 0.00436 -0.00011
Co9 -0.05773 0.01688 0.00449
Co10 0.00265 -0.00318 0.00494

Co1 moved by 0.00000 0.01500 -0.00001
F1 0.00457 -0.01359 -0.00346
F2 -0.03485 0.03463 -0.01529
F3 -0.00355 0.04005 0.05783
F4 0.00315 -0.00317 0.00096
F5 0.00277 0.00528 0.00275
F6 0.00125 -0.00052 -0.00096
F7 -0.00053 -0.00251 0.00074
F8 0.00243 0.00544 -0.00137
F9 0.00035 -0.00604 -0.00101
F10 -0.00513 -0.00923 -0.00537
F11 -0.00423 -0.01489 0.00026
F12 0.00172 0.00068 -0.00941
F13 0.02574 0.06872 -0.02954
F14 -0.00417 0.00637 0.00267
F15 -0.00267 -0.00329 0.00201
F16 -0.00176 -0.00118 -0.00340
F17 -0.00093 0.00299 -0.00084
F18 -0.00189 0.00171 -0.00311
F19 -0.00352 -0.00586 0.01466
F20 0.00485 -0.00778 -0.00426
F21 -0.04367 0.03992 -0.01675
F22 0.00555 -0.01174 -0.00174
F23 0.00129 -0.00723 -0.00064
F24 0.00023 0.00161 -0.00206
F25 -0.00270 -0.00352 -0.00165
F26 -0.00153 -0.00447 0.00013
F27 -0.00423 0.00109 0.00542
F28 0.00400 0.00222 0.00291
F29 -0.00706 0.03421 0.02780
F30 -0.00653 -0.01340 0.01157
F31 0.03375 0.08131 -0.03873
F32 -0.00156 -0.00225 -0.00856
F33 -0.00317 -0.01399 0.00003
F34 0.00181 -0.00474 -0.00202
F35 0.00053 0.00117 -0.00193
F36 0.00057 -0.00040 0.00342
F37 0.00083 0.00061 0.00141
F38 -0.00138 -0.00036 0.00046
F39 0.00059 -0.00120 -0.01649
F40 -0.00016 -0.00396 -0.00392
V1 0.00009 -0.00308 0.00104
V2 0.00195 -0.00230 0.00429
Co1 0.00855 -0.34432 -0.01729
Co2 0.00134 -0.00001 -0.01361
Co3 -0.00546 0.02270 0.02478
Co4 0.01634 0.03791 0.00318
Co5 -0.00099 0.01122 0.00128
Co6 -0.00018 0.03751 -0.00155
Co7 0.00001 0.00638 0.01276
Co8 0.00150 0.02444 -0.00106
Co9 0.01653 0.03905 0.01125
Co10 -0.00048 -0.02219 0.01245

Co1 moved by 0.00000 -0.01500 0.00001
F1 -0.00520 0.01338 0.00388
F2 0.03352 -0.03402 0.01467
F3 0.00275 -0.04209 -0.05638
F4 -0.00027 0.00191 -0.00044
F5 -0.00379 -0.00414 -0.00331
F6 0.00106 0.00037 0.00050
F7 0.00001 -0.00391 0.00198
F8 0.00262 0.00468 0.00007
F9 -0.00047 0.00661 -0.00160
F10 0.00431 0.00676 -0.00126
F11 0.00413 0.01533 0.00020
F12 -0.00032 0.00075 0.00225
F13 -0.02131 -0.06431 0.02643
F14 0.00331 -0.00730 -0.00383
F15 0.00137 0.00160 -0.00033
F16 0.00018 0.00171 0.00391
F17 -0.00105 0.00404 -0.00049
F18 0.00079 -0.00265 0.00460
F19 0.00313 0.00360 -0.01446
F20 -0.00455 0.00818 -0.00226
F21 0.04534 -0.04069 0.01845
F22 -0.00550 0.01380 0.00039
F23 -0.00171 0.00655 -0.00206
F24 -0.00016 -0.00048 0.00286
F25 0.00160 0.00440 0.00097
F26 -0.00077 -0.00356 0.00079
F27 -0.00607 0.00204 0.00845
F28 0.00415 0.00201 0.00284
F29 0.00693 -0.03009 -0.02829
F30 0.00802 0.01838 -0.01107
F31 -0.03988 -0.08710 0.04377
F32 0.00336 0.00280 0.00736
F33 0.00461 0.01540 -0.00087
F34 -0.00276 0.00395 0.00181
F35 0.00009 -0.00212 0.00303
F36 0.00228 -0.00043 0.00528
F37 0.00172 -0.00011 -0.00039
F38 -0.00257 -0.00127 0.00212
F39 -0.00114 -0.00121 0.01461
F40 -0.00021 0.00142 -0.00462
V1 -0.00091 -0.00178 -0.00556
V2 -0.00175 -0.00254 -0.00573
Co1 -0.00783 0.34401 0.01479
Co2 -0.00118 0.00191 0.01071
Co3 0.00702 -0.02473 -0.02318
Co4 -0.01627 -0.03757 -0.00281
Co5 -0.00094 -0.00929 -0.00049
Co6 0.00112 -0.03711 0.00670
Co7 0.00064 -0.00611 -0.01407
Co8 -0.00115 -0.02141 0.00459
Co9 -0.01773 -0.04116 -0.01121
Co10 0.00136 0.02157 -0.01325

Co1 moved by 0.00157 0.00264 0.01468
F1 -0.00008 0.00032 0.00634
F2 0.02325 -0.00252 0.02780
F3 -0.00508 0.05110 0.13343
F4 -0.00021 0.00173 -0.00014
F5 0.00561 0.00817 -0.00332
F6 0.00331 0.00132 -0.00594
F7 -0.00008 -0.00376 -0.00104
F8 0.00210 0.00443 -0.00317
F9 -0.00084 0.00098 0.00669
F10 -0.00660 -0.01085 -0.00533
F11 0.00218 -0.00647 0.01150
F12 0.00364 -0.00123 -0.01257
F13 0.00090 -0.00677 0.02376
F14 -0.00695 0.00887 -0.00497
F15 0.00063 0.00187 0.00002
F16 -0.00318 -0.00260 -0.00758
F17 -0.00142 0.00469 -0.00270
F18 -0.00445 0.00358 -0.01388
F19 -0.00076 0.00031 0.00748
F20 0.00491 -0.00682 -0.00350
F21 0.02072 -0.00623 0.02452
F22 -0.00045 0.00106 0.00359
F23 0.00091 -0.00018 0.00406
F24 0.00682 -0.00559 -0.00609
F25 -0.00174 -0.00235 -0.00002
F26 -0.00147 -0.00396 -0.00187
F27 -0.00161 0.00030 0.00144
F28 0.00123 0.00124 -0.00162
F29 -0.01646 0.04989 0.09381
F30 0.00107 0.00294 0.00362
F31 0.00205 -0.00723 0.01829
F32 0.00459 -0.00617 0.01767
F33 0.00180 -0.00188 0.00501
F34 0.00108 -0.00458 -0.00102
F35 -0.00581 -0.00608 -0.00351
F36 -0.00226 0.00073 -0.00056
F37 0.00352 -0.00095 -0.00685
F38 0.00188 0.00049 -0.00369
F39 -0.00317 -0.00799 0.01308
F40 0.00032 -0.00249 -0.00675
V1 -0.00070 -0.00326 0.01913
V2 0.00306 -0.00260 0.02433
Co1 -0.01643 -0.07764 -0.34623
Co2 0.00271 -0.01251 0.00430
Co3 -0.02288 0.04585 0.02193
Co4 0.00452 -0.00642 -0.04095
Co5 -0.00188 0.00279 0.00104
Co6 0.00348 0.00449 -0.01473
Co7 0.00093 0.01431 0.00308
Co8 -0.00118 0.00895 -0.00126
Co9 0.00366 -0.00614 -0.03444
Co10 -0.00524 -0.01514 0.05780

Co1 moved by -0.00157 -0.00264 -0.01468
F1 -0.00053 -0.00051 -0.00582
F2 -0.02381 0.00340 -0.02756
F3 0.00342 -0.04629 -0.12262
F4 0.00310 -0.00301 0.00062
F5 -0.00673 -0.00718 0.00275
F6 -0.00098 -0.00145 0.00544
F7 -0.00046 -0.00264 0.00376
F8 0.00294 0.00567 0.00187
F9 0.00073 -0.00038 -0.00948
F10 0.00574 0.00825 -0.00127
F11 -0.00235 0.00690 -0.01084
F12 -0.00222 0.00258 0.00542
F13 -0.00099 0.00523 -0.02374
F14 0.00616 -0.00997 0.00387
F15 -0.00193 -0.00358 0.00163
F16 0.00160 0.00315 0.00809
F17 -0.00056 0.00237 0.00137
F18 0.00341 -0.00458 0.01541
F19 0.00043 -0.00259 -0.00753
F20 -0.00458 0.00716 -0.00298
F21 -0.02075 0.00503 -0.02330
F22 0.00049 0.00098 -0.00505
F23 -0.00129 -0.00056 -0.00666
F24 -0.00677 0.00675 0.00687
F25 0.00069 0.00330 -0.00070
F26 -0.00083 -0.00408 0.00281
F27 -0.00868 0.00282 0.01242
F28 0.00693 0.00300 0.00736
F29 0.01823 -0.05099 -0.10533
F30 0.00055 0.00216 -0.00315
F31 -0.00164 0.00877 -0.01705
F32 -0.00273 0.00658 -0.01856
F33 -0.00047 0.00309 -0.00609
F34 -0.00207 0.00388 0.00079
F35 0.00649 0.00518 0.00466
F36 0.00512 -0.00158 0.00927
F37 -0.00095 0.00143 0.00783
F38 -0.00580 -0.00211 0.00624
F39 0.00260 0.00547 -0.01497
F40 -0.00068 -0.00005 -0.00175
V1 -0.00014 -0.00168 -0.02362
V2 -0.00291 -0.00216 -0.02580
Co1 0.01544 0.07409 0.34647
Co2 -0.00259 0.01460 -0.00702
Co3 0.02418 -0.04711 -0.02036
Co4 -0.00446 0.00635 0.04105
Co5 -0.00006 -0.00097 -0.00006
Co6 -0.00246 -0.00391 0.01988
Co7 -0.00032 -0.01429 -0.00443
Co8 0.00149 -0.00580 0.00454
Co9 -0.00526 0.00453 0.03477
Co10 0.00624 0.01472 -0.05943

Co2 moved by 0.01500 0.00000 0.00000
F1 -0.00068 0.00049 0.00066
F2 0.00310 -0.00086 -0.00066
F3 -0.00047 -0.00092 -0.00057
F4 0.04820 -0.00977 0.02735
F5 0.03721 0.05658 -0.02877
F6 -0.00051 0.00404 -0.00446
F7 0.00005 -0.00249 0.00124
F8 0.00210 0.00622 -0.00055
F9 -0.00410 -0.00108 -0.00038
F10 -0.00036 -0.00116 -0.00288
F11 0.00069 0.00044 0.00106
F12 0.00073 0.00071 -0.00312
F13 -0.00239 -0.00159 0.00165
F14 0.05658 -0.01659 0.03237
F15 0.03531 0.06054 -0.02664
F16 0.00035 -0.00011 0.00074
F17 0.00023 0.00406 -0.00114
F18 -0.00656 0.00029 0.00211
F19 0.01402 -0.00856 -0.00445
F20 0.00015 0.00028 -0.00292
F21 -0.00090 -0.00021 0.00029
F22 0.00013 0.00118 -0.00068
F23 -0.00015 -0.00030 -0.00097
F24 -0.00438 0.00137 -0.00002
F25 0.00253 0.00499 0.00000
F26 -0.00247 -0.00255 0.00225
F27 -0.00545 0.00187 0.00801
F28 0.00422 0.00210 0.00272
F29 -0.00282 0.00358 -0.00402
F30 0.00079 0.00251 0.00046
F31 -0.00013 0.00020 0.00095
F32 0.00147 -0.00002 0.00033
F33 0.00053 0.00066 -0.00048
F34 -0.00456 0.00018 -0.00122
F35 0.00329 0.00412 0.00061
F36 0.00134 -0.00052 0.00629
F37 0.01357 -0.00698 -0.00627
F38 -0.00152 -0.00058 0.00109
F39 0.00002 -0.00195 -0.00063
F40 -0.00028 -0.00126 -0.00373
V1 -0.00382 -0.00453 -0.00068
V2 0.00509 -0.00891 -0.01111
Co1 0.00161 0.00121 0.00240
Co2 -0.30558 -0.04838 0.02640
Co3 0.00044 -0.00122 -0.00070
Co4 -0.00301 0.00212 -0.00768
Co5 0.05934 -0.01844 -0.00442
Co6 0.00076 0.00017 0.00313
Co7 -0.00381 -0.00100 0.00281
Co8 0.00020 0.00141 0.00030
Co9 -0.00057 -0.00099 -0.00096
Co10 0.06044 -0.02037 -0.00504

Co2 moved by -0.01500 0.00000 0.00000
F1 0.00005 -0.00067 -0.00021
F2 -0.00242 0.00116 0.00113
F3 0.00012 -0.00125 -0.00114
F4 -0.05193 0.01271 -0.02914
F5 -0.03989 -0.05957 0.02963
F6 0.00286 -0.00426 0.00402
F7 -0.00059 -0.00394 0.00148
F8 0.00298 0.00389 -0.00077
F9 0.00399 0.00157 -0.00244
F10 -0.00048 -0.00133 -0.00372
F11 -0.00087 0.00003 -0.00055
F12 0.00069 0.00070 -0.00408
F13 0.00265 0.00050 -0.00194
F14 -0.05075 0.01131 -0.03078
F15 -0.03538 -0.05830 0.02716
F16 -0.00194 0.00064 -0.00024
F17 -0.00221 0.00296 -0.00016
F18 0.00551 -0.00116 -0.00051
F19 -0.01414 0.00604 0.00448
F20 0.00016 0.00009 -0.00359
F21 0.00002 -0.00015 0.00063
F22 -0.00011 0.00089 -0.00072
F23 -0.00025 -0.00043 -0.00169
F24 0.00449 -0.00029 0.00078
F25 -0.00359 -0.00413 -0.00070
F26 0.00024 -0.00540 -0.00128
F27 -0.00480 0.00125 0.00584
F28 0.00393 0.00213 0.00304
F29 0.00246 -0.00052 0.00427
F30 0.00087 0.00275 -0.00016
F31 -0.00035 0.00018 0.00098
F32 0.00037 0.00048 -0.00149
F33 0.00083 0.00056 -0.00050
F34 0.00350 -0.00086 0.00107
F35 -0.00269 -0.00502 0.00052
F36 0.00153 -0.00031 0.00241
F37 -0.01115 0.00766 0.00807
F38 -0.00243 -0.00106 0.00150
F39 -0.00069 -0.00063 -0.00101
F40 -0.00007 -0.00129 -0.00482
V1 0.00303 -0.00029 -0.00388
V2 -0.00528 0.00406 0.00969
Co1 -0.00188 -0.00132 -0.00218
Co2 0.30619 0.05037 -0.03056
Co3 0.00112 -0.00055 0.00219
Co4 0.00294 -0.00142 0.00787
Co5 -0.06160 0.02096 0.00519
Co6 0.00024 0.00045 0.00212
Co7 0.00449 0.00117 -0.00416
Co8 0.00006 0.00159 0.00314
Co9 -0.00058 -0.00124 0.00087
Co10 -0.05928 0.01927 0.00438

Co2 moved by 0.00000 0.01500 -0.00001
F1 -0.00028 -0.00051 -0.00244
F2 -0.00260 0.00675 0.00458
F3 -0.00027 0.00000 0.00134
F4 -0.03726 0.02692 -0.01176
F5 0.05257 0.09648 -0.04013
F6 -0.00439 -0.00740 0.01020
F7 0.00147 -0.01007 0.00144
F8 0.00278 0.00362 -0.00319
F9 -0.00048 -0.00110 -0.01635
F10 -0.00018 -0.00058 -0.00477
F11 -0.00054 0.00244 -0.00264
F12 0.00062 0.00045 -0.00463
F13 0.00395 0.00564 0.00363
F14 -0.03875 0.02637 -0.01317
F15 0.05964 0.11196 -0.04226
F16 -0.00085 -0.00566 -0.00060
F17 0.00046 -0.00103 0.00371
F18 -0.00423 0.00082 -0.01083
F19 -0.00442 0.02859 0.01323
F20 -0.00028 0.00070 -0.00456
F21 0.00201 -0.00272 0.00215
F22 0.00187 -0.00299 -0.00315
F23 -0.00115 -0.00119 -0.00438
F24 0.00754 -0.01694 -0.00124
F25 -0.00810 -0.01765 -0.00045
F26 0.00391 0.00839 0.00176
F27 -0.00084 0.00116 0.00227
F28 0.00500 0.00177 0.00499
F29 -0.00271 -0.00187 0.01303
F30 0.00092 0.00178 -0.00001
F31 -0.00169 -0.00211 0.00205
F32 0.00012 0.00257 -0.00245
F33 -0.00178 -0.00367 -0.00208
F34 0.00636 -0.01667 -0.00215
F35 -0.00802 -0.01992 0.00126
F36 -0.00064 0.00114 -0.00125
F37 0.00204 0.02777 0.03521
F38 -0.00430 -0.00224 0.00317
F39 -0.00037 -0.00717 0.00128
F40 -0.00008 -0.00070 -0.00546
V1 0.00220 0.01431 -0.01521
V2 -0.01637 -0.01216 0.03185
Co1 0.00000 -0.00099 -0.01357
Co2 -0.04976 -0.36711 0.01748
Co3 0.00194 -0.00265 0.00441
Co4 -0.00279 -0.02347 0.01167
Co5 0.01830 0.04721 0.01261
Co6 0.00051 0.00605 0.01658
Co7 -0.00016 0.04733 -0.00572
Co8 0.00111 0.00055 0.00666
Co9 -0.00036 0.00914 -0.00050
Co10 0.01827 0.04865 0.00841

Co2 moved by 0.00000 -0.01500 0.00001
F1 -0.00032 0.00030 0.00290
F2 0.00321 -0.00641 -0.00416
F3 -0.00008 -0.00218 -0.00306
F4 0.03814 -0.02786 0.01184
F5 -0.06038 -0.10265 0.04302
F6 0.00673 0.00729 -0.01072
F7 -0.00200 0.00366 0.00129
F8 0.00225 0.00642 0.00190
F9 0.00033 0.00169 0.01363
F10 -0.00065 -0.00190 -0.00184
F11 0.00035 -0.00196 0.00315
F12 0.00079 0.00096 -0.00257
F13 -0.00366 -0.00674 -0.00391
F14 0.03970 -0.02751 0.01245
F15 -0.05382 -0.10541 0.04044
F16 -0.00071 0.00618 0.00116
F17 -0.00241 0.00805 -0.00499
F18 0.00318 -0.00181 0.01239
F19 0.00389 -0.03115 -0.01217
F20 0.00059 -0.00032 -0.00195
F21 -0.00289 0.00236 -0.00125
F22 -0.00189 0.00508 0.00172
F23 0.00075 0.00047 0.00173
F24 -0.00741 0.01803 0.00202
F25 0.00714 0.01849 -0.00022
F26 -0.00620 -0.01636 -0.00080
F27 -0.00940 0.00194 0.01155
F28 0.00317 0.00246 0.00077
F29 0.00237 0.00488 -0.01279
F30 0.00075 0.00349 0.00029
F31 0.00120 0.00249 -0.00013
F32 0.00173 -0.00210 0.00137
F33 0.00316 0.00491 0.00109
F34 -0.00742 0.01596 0.00193
F35 0.00855 0.01905 -0.00017
F36 0.00348 -0.00197 0.00992
F37 0.00097 -0.02713 -0.03585
F38 0.00035 0.00060 -0.00058
F39 -0.00029 0.00463 -0.00298
F40 -0.00027 -0.00184 -0.00310
V1 -0.00309 -0.01916 0.01060
V2 0.01639 0.00745 -0.03321
Co1 -0.00023 0.00093 0.01381
Co2 0.04956 0.36790 -0.01954
Co3 -0.00041 0.00087 -0.00291
Co4 0.00270 0.02408 -0.01142
Co5 -0.02018 -0.04543 -0.01187
Co6 0.00052 -0.00552 -0.01140
Co7 0.00082 -0.04715 0.00436
Co8 -0.00086 0.00243 -0.00319
Co9 -0.00080 -0.01139 0.00049
Co10 -0.01744 -0.04907 -0.00906

Co2 moved by 0.00157 0.00264 0.01468
F1 0.00408 -0.00707 -0.00750
F2 -0.00730 0.01063 -0.00584
F3 0.00132 -0.00350 -0.00677
F4 0.01910 -0.00047 0.02800
F5 -0.00730 -0.00782 0.01720
F6 -0.00017 0.00095 0.00330
F7 -0.00035 -0.00323 0.00197
F8 0.00404 -0.00416 -0.00428
F9 -0.00149 -0.00562 0.00660
F10 -0.00120 -0.00217 -0.00798
F11 -0.00516 -0.00237 -0.00727
F12 0.00092 0.00171 -0.01074
F13 0.00682 0.00703 -0.00336
F14 0.02082 0.00007 0.02990
F15 -0.00459 -0.00810 0.01658
F16 0.00041 0.00217 0.00636
F17 -0.00350 0.01234 -0.00231
F18 0.00538 -0.00834 0.01686
F19 -0.00436 0.03987 0.06433
F20 0.00046 -0.00115 -0.00748
F21 -0.00074 0.00184 0.00047
F22 0.00038 -0.00290 -0.00171
F23 -0.00140 -0.00163 -0.00615
F24 -0.00172 0.00295 0.00501
F25 0.00107 -0.00019 0.00423
F26 0.00460 -0.00197 -0.00383
F27 0.00594 -0.00235 -0.00189
F28 0.00289 0.00213 0.00105
F29 -0.00163 0.00413 0.00758
F30 0.00197 0.00425 -0.00341
F31 0.00145 0.00268 0.00054
F32 -0.00290 0.00219 -0.01250
F33 -0.00040 -0.00129 -0.00045
F34 -0.00207 0.00202 0.00358
F35 0.00147 -0.00149 0.00559
F36 -0.00029 0.00014 -0.00484
F37 0.01304 0.03921 0.09629
F38 -0.00066 0.00005 -0.00025
F39 -0.00106 -0.00069 0.00574
F40 0.00068 -0.00251 -0.01114
V1 0.00122 -0.01263 -0.00094
V2 -0.04786 0.02157 0.05234
Co1 0.00291 -0.01204 0.00539
Co2 -0.01315 -0.05003 -0.29688
Co3 0.00399 0.00233 0.02111
Co4 -0.00689 -0.01696 0.05964
Co5 0.00350 -0.00686 -0.02731
Co6 0.00172 0.01045 0.00798
Co7 0.00361 0.00127 -0.01543
Co8 0.00002 0.00374 0.01965
Co9 -0.00197 -0.00050 -0.00003
Co10 0.00429 -0.00764 -0.03699

Co2 moved by -0.00157 -0.00264 -0.01468
F1 -0.00465 0.00682 0.00795
F2 0.00787 -0.01014 0.00624
F3 -0.00169 0.00136 0.00508
F4 -0.01634 -0.00063 -0.02706
F5 0.00693 0.00999 -0.01838
F6 0.00256 -0.00104 -0.00390
F7 -0.00017 -0.00319 0.00072
F8 0.00098 0.01425 0.00299
F9 0.00135 0.00612 -0.00917
F10 0.00037 -0.00032 0.00138
F11 0.00494 0.00282 0.00775
F12 0.00049 -0.00029 0.00355
F13 -0.00647 -0.00802 0.00308
F14 -0.02126 -0.00138 -0.03141
F15 0.00268 0.00531 -0.01448
F16 -0.00202 -0.00164 -0.00592
F17 0.00156 -0.00544 0.00099
F18 -0.00649 0.00745 -0.01542
F19 0.00267 -0.03853 -0.05488
F20 -0.00014 0.00152 0.00098
F21 -0.00016 -0.00217 0.00046
F22 -0.00037 0.00493 0.00031
F23 0.00100 0.00088 0.00350
F24 0.00182 -0.00188 -0.00423
F25 -0.00210 0.00113 -0.00488
F26 -0.00695 -0.00602 0.00481
F27 -0.01618 0.00545 0.01570
F28 0.00526 0.00208 0.00468
F29 0.00128 -0.00113 -0.00722
F30 -0.00031 0.00099 0.00373
F31 -0.00194 -0.00228 0.00140
F32 0.00473 -0.00170 0.01142
F33 0.00176 0.00250 -0.00051
F34 0.00105 -0.00271 -0.00377
F35 -0.00088 0.00053 -0.00452
F36 0.00308 -0.00093 0.01348
F37 -0.00847 -0.04432 -0.10702
F38 -0.00327 -0.00168 0.00281
F39 0.00039 -0.00189 -0.00731
F40 -0.00104 -0.00004 0.00261
V1 -0.00211 0.00786 -0.00341
V2 0.04817 -0.02663 -0.05404
Co1 -0.00309 0.01183 -0.00528
Co2 0.01240 0.05431 0.29625
Co3 -0.00243 -0.00413 -0.01960
Co4 0.00665 0.01744 -0.05865
Co5 -0.00564 0.00846 0.02795
Co6 -0.00068 -0.00978 -0.00284
Co7 -0.00295 -0.00112 0.01404
Co8 0.00024 -0.00070 -0.01619
Co9 0.00082 -0.00169 -0.00014
Co10 -0.00330 0.00739 0.03641

Co3 moved by 0.01500 0.00000 0.00000
F1 -0.00774 0.00518 0.00360
F2 0.00967 -0.00727 0.00152
F3 0.03062 -0.02187 -0.00223
F4 0.00107 -0.00036 0.00004
F5 -0.00091 -0.00002 -0.00052
F6 0.00116 -0.00006 -0.00028
F7 -0.00014 -0.00363 0.00147
F8 0.00267 0.00531 -0.00101
F9 -0.00014 0.00074 -0.00052
F10 0.09705 0.03095 0.01324
F11 0.01543 0.00382 0.00332
F12 0.01532 0.02797 -0.05498
F13 -0.00812 -0.00525 -0.00107
F14 0.00001 -0.00107 -0.00094
F15 -0.00024 -0.00054 0.00047
F16 -0.00072 0.00033 0.00039
F17 -0.00090 0.00329 -0.00064
F18 -0.00081 -0.00033 0.00012
F19 0.00010 0.00107 -0.00593
F20 0.02258 -0.03107 -0.00748
F21 -0.00494 0.00105 -0.00074
F22 -0.00005 0.00176 -0.00017
F23 0.00116 -0.00217 0.00254
F24 0.00001 0.00053 0.00044
F25 -0.00043 0.00080 -0.00031
F26 -0.00127 -0.00419 0.00018
F27 -0.00651 0.00160 0.00658
F28 0.00392 0.00191 0.00280
F29 0.00047 0.00052 0.00185
F30 -0.00039 0.00299 0.00062
F31 0.00189 0.00265 0.00243
F32 0.05859 0.02266 0.00400
F33 0.00076 0.00130 -0.00016
F34 -0.00060 -0.00016 -0.00002
F35 0.00033 -0.00051 0.00059
F36 0.00063 -0.00017 0.00217
F37 0.00171 -0.00010 -0.00062
F38 -0.00180 -0.00101 0.00138
F39 -0.00047 -0.00137 0.00019
F40 -0.00465 -0.00432 -0.00600
V1 -0.00067 -0.00122 -0.00263
V2 0.00232 -0.00280 0.00449
Co1 0.00234 -0.00631 -0.02304
Co2 -0.00025 0.00214 0.00165
Co3 -0.27988 -0.02574 0.01598
Co4 0.00181 -0.01159 0.04674
Co5 -0.00092 0.00024 0.00029
Co6 0.00112 -0.00085 -0.00316
Co7 0.00029 -0.00037 -0.00124
Co8 0.04980 0.01770 -0.00380
Co9 -0.00088 -0.00295 -0.00148
Co10 0.00057 0.00080 -0.00010

Co3 moved by -0.01500 0.00000 0.00000
F1 0.00718 -0.00554 -0.00306
F2 -0.00905 0.00765 -0.00099
F3 -0.03039 0.01786 -0.00030
F4 0.00182 -0.00091 0.00047
F5 -0.00009 0.00114 -0.00005
F6 0.00115 -0.00009 -0.00018
F7 -0.00039 -0.00280 0.00126
F8 0.00239 0.00485 -0.00030
F9 0.00003 -0.00016 -0.00214
F10 -0.08847 -0.02792 -0.01838
F11 -0.01565 -0.00333 -0.00279
F12 -0.01289 -0.02581 0.04588
F13 0.00845 0.00421 0.00088
F14 -0.00088 0.00010 -0.00026
F15 -0.00107 -0.00117 0.00121
F16 -0.00085 0.00021 0.00015
F17 -0.00107 0.00373 -0.00068
F18 -0.00027 -0.00063 0.00138
F19 -0.00045 -0.00339 0.00618
F20 -0.02384 0.03451 0.00152
F21 0.00399 -0.00135 0.00163
F22 0.00004 0.00032 -0.00123
F23 -0.00154 0.00138 -0.00513
F24 0.00005 0.00061 0.00035
F25 -0.00064 0.00012 -0.00038
F26 -0.00103 -0.00384 0.00074
F27 -0.00376 0.00152 0.00721
F28 0.00423 0.00231 0.00295
F29 -0.00077 0.00247 -0.00174
F30 0.00205 0.00230 -0.00035
F31 -0.00240 -0.00227 -0.00050
F32 -0.06211 -0.02428 -0.00847
F33 0.00062 -0.00006 -0.00081
F34 -0.00038 -0.00062 -0.00021
F35 0.00030 -0.00044 0.00053
F36 0.00224 -0.00067 0.00651
F37 0.00084 0.00060 0.00161
F38 -0.00216 -0.00063 0.00123
F39 -0.00020 -0.00121 -0.00182
F40 0.00421 0.00177 -0.00252
V1 -0.00012 -0.00359 -0.00195
V2 -0.00221 -0.00205 -0.00580
Co1 -0.00259 0.00620 0.02331
Co2 0.00043 -0.00021 -0.00456
Co3 0.27682 0.01804 -0.01018
Co4 -0.00174 0.01228 -0.04682
Co5 -0.00102 0.00169 0.00057
Co6 -0.00027 0.00137 0.00819
Co7 0.00038 0.00054 -0.00017
Co8 -0.04903 -0.01410 0.00731
Co9 -0.00023 0.00067 0.00136
Co10 0.00029 -0.00138 -0.00065

Co3 moved by 0.00000 0.01500 -0.00001
F1 -0.00230 0.00762 0.01054
F2 -0.00531 0.00479 -0.00552
F3 -0.01908 0.03714 0.00245
F4 0.00090 -0.00031 0.00039
F5 0.00008 0.00153 -0.00156
F6 0.00019 -0.00114 0.00173
F7 0.00016 -0.00503 0.00217
F8 0.00433 0.01036 -0.00106
F9 -0.00102 0.00090 0.00564
F10 0.05347 0.04397 0.00775
F11 0.00752 0.01288 0.01052
F12 0.02652 0.09529 -0.15492
F13 0.00469 0.00676 -0.00500
F14 -0.00089 0.00047 -0.00170
F15 -0.00016 -0.00050 0.00075
F16 -0.00041 0.00018 0.00157
F17 -0.00017 0.00014 -0.00012
F18 -0.00191 0.00123 -0.00335
F19 0.00060 0.00265 -0.00180
F20 -0.03362 0.09566 0.01867
F21 0.00879 -0.01128 -0.00023
F22 0.00290 -0.00338 0.00152
F23 0.00029 -0.00440 0.00963
F24 0.00046 0.00023 -0.00007
F25 -0.00117 -0.00050 0.00025
F26 -0.00113 -0.00369 -0.00071
F27 -0.00383 0.00273 0.00363
F28 0.00348 0.00068 0.00288
F29 -0.00041 0.00072 -0.00732
F30 -0.00322 -0.01104 0.01110
F31 -0.00707 -0.01107 -0.00255
F32 0.01609 0.03063 0.00153
F33 -0.00201 -0.00441 0.00161
F34 0.00009 -0.00138 0.00039
F35 -0.00007 -0.00077 0.00012
F36 -0.00331 0.00254 -0.00221
F37 0.00252 -0.00020 -0.00271
F38 -0.00490 -0.00263 0.00468
F39 -0.00011 -0.00333 -0.00088
F40 0.00317 -0.00853 -0.00978
V1 0.00241 0.00775 -0.00941
V2 0.00159 -0.01366 0.01466
Co1 -0.00767 0.02371 0.04402
Co2 -0.00024 -0.00080 0.00221
Co3 -0.02002 -0.33638 0.07835
Co4 -0.00912 -0.03684 0.00857
Co5 -0.00052 0.00279 -0.00356
Co6 0.00527 0.00807 -0.02161
Co7 0.00022 0.00223 -0.00157
Co8 -0.01782 0.03784 -0.01167
Co9 0.00154 0.02197 -0.00402
Co10 0.00017 -0.00219 0.00598

Co3 moved by 0.00000 -0.01500 0.00001
F1 0.00171 -0.00777 -0.01004
F2 0.00608 -0.00457 0.00609
F3 0.02145 -0.04339 -0.00723
F4 0.00198 -0.00095 0.00012
F5 -0.00108 -0.00040 0.00097
F6 0.00214 0.00101 -0.00224
F7 -0.00068 -0.00141 0.00053
F8 0.00071 -0.00024 -0.00025
F9 0.00090 -0.00030 -0.00830
F10 -0.05177 -0.04606 -0.01383
F11 -0.00767 -0.01210 -0.01037
F12 -0.02625 -0.09436 0.15395
F13 -0.00445 -0.00786 0.00476
F14 0.00002 -0.00143 0.00049
F15 -0.00114 -0.00120 0.00091
F16 -0.00118 0.00035 -0.00109
F17 -0.00181 0.00691 -0.00122
F18 0.00082 -0.00219 0.00483
F19 -0.00096 -0.00493 0.00200
F20 0.02841 -0.08762 -0.02364
F21 -0.00976 0.01094 0.00113
F22 -0.00291 0.00548 -0.00290
F23 -0.00078 0.00365 -0.01213
F24 -0.00038 0.00090 0.00085
F25 0.00011 0.00142 -0.00095
F26 -0.00117 -0.00432 0.00163
F27 -0.00646 0.00041 0.01022
F28 0.00465 0.00354 0.00284
F29 0.00014 0.00221 0.00730
F30 0.00488 0.01626 -0.01072
F31 0.00652 0.01140 0.00454
F32 -0.01489 -0.03016 -0.00313
F33 0.00339 0.00566 -0.00255
F34 -0.00107 0.00060 -0.00063
F35 0.00068 -0.00020 0.00099
F36 0.00611 -0.00334 0.01084
F37 0.00004 0.00069 0.00370
F38 0.00099 0.00102 -0.00215
F39 -0.00056 0.00075 -0.00076
F40 -0.00356 0.00604 0.00128
V1 -0.00325 -0.01261 0.00503
V2 -0.00137 0.00876 -0.01604
Co1 0.00753 -0.02373 -0.04401
Co2 0.00042 0.00271 -0.00506
Co3 0.02350 0.33103 -0.08133
Co4 0.00907 0.03737 -0.00781
Co5 -0.00143 -0.00089 0.00446
Co6 -0.00427 -0.00765 0.02650
Co7 0.00045 -0.00202 0.00020
Co8 0.01806 -0.03483 0.01508
Co9 -0.00264 -0.02420 0.00377
Co10 0.00068 0.00162 -0.00664

Co3 moved by 0.00157 0.00264 0.01468
F1 -0.00381 0.00911 0.01013
F2 0.00142 -0.00468 -0.00489
F3 -0.01757 0.03013 0.02494
F4 0.00119 -0.00076 -0.00274
F5 -0.00058 0.00037 -0.00412
F6 0.00397 0.00225 -0.00781
F7 -0.00121 0.00055 -0.00072
F8 0.00173 0.00370 -0.00441
F9 0.00185 0.00288 -0.01021
F10 0.02761 0.01264 0.01845
F11 0.00264 0.01474 -0.00093
F12 -0.04306 -0.13471 0.25689
F13 -0.00095 -0.00254 -0.00567
F14 0.00001 -0.00141 -0.00455
F15 -0.00018 -0.00046 -0.00232
F16 -0.00279 -0.00131 -0.00745
F17 -0.00115 0.00440 -0.00260
F18 -0.00446 0.00245 -0.01184
F19 -0.00052 0.00018 -0.01530
F20 -0.00174 0.02200 0.01733
F21 0.00357 -0.00674 0.00018
F22 -0.00181 0.00475 -0.00112
F23 0.00472 0.00117 0.01238
F24 0.00042 0.00008 -0.00247
F25 -0.00023 0.00128 -0.00272
F26 -0.00290 -0.00867 -0.00300
F27 0.00005 -0.00130 -0.00008
F28 0.00358 0.00247 0.00170
F29 0.00077 -0.00041 -0.01061
F30 -0.00245 -0.00502 0.00974
F31 -0.00450 -0.00629 -0.00017
F32 0.04326 0.02436 0.02946
F33 0.00239 0.00182 -0.00079
F34 -0.00058 -0.00022 -0.00245
F35 0.00027 -0.00018 -0.00235
F36 -0.00591 -0.00008 -0.00497
F37 0.00613 -0.00378 -0.01224
F38 0.00109 0.00123 -0.00245
F39 0.00039 -0.00192 -0.00660
F40 0.00024 -0.00408 -0.00113
V1 -0.00241 -0.01083 0.01348
V2 0.00589 0.00690 0.03595
Co1 -0.00662 0.02688 0.02301
Co2 -0.00142 0.00438 0.01941
Co3 -0.01651 0.02350 -0.39655
Co4 0.02578 -0.00827 0.04427
Co5 -0.00193 -0.00171 0.01455
Co6 -0.01116 -0.02498 0.00498
Co7 -0.00037 0.00084 0.01213
Co8 -0.00305 0.02094 -0.02911
Co9 0.00123 0.00544 -0.00321
Co10 -0.00036 -0.00110 0.01857

Co3 moved by -0.00157 -0.00264 -0.01468
F1 0.00322 -0.00937 -0.00978
F2 -0.00083 0.00507 0.00537
F3 0.01866 -0.03494 -0.02772
F4 0.00171 -0.00053 0.00323
F5 -0.00043 0.00075 0.00354
F6 -0.00165 -0.00239 0.00731
F7 0.00067 -0.00690 0.00343
F8 0.00328 0.00638 0.00307
F9 -0.00196 -0.00232 0.00743
F10 -0.02781 -0.01487 -0.02553
F11 -0.00275 -0.01355 -0.00034
F12 0.04045 0.12453 -0.24924
F13 0.00127 0.00150 0.00539
F14 -0.00087 0.00044 0.00333
F15 -0.00114 -0.00126 0.00398
F16 0.00120 0.00185 0.00795
F17 -0.00082 0.00264 0.00127
F18 0.00336 -0.00340 0.01329
F19 0.00017 -0.00246 0.01554
F20 0.00180 -0.02163 -0.02423
F21 -0.00437 0.00636 0.00075
F22 0.00181 -0.00272 -0.00031
F23 -0.00517 -0.00192 -0.01511
F24 -0.00037 0.00108 0.00325
F25 -0.00083 -0.00036 0.00201
F26 0.00058 0.00059 0.00391
F27 -0.01033 0.00439 0.01393
F28 0.00460 0.00178 0.00408
F29 -0.00112 0.00349 0.01079
F30 0.00413 0.01034 -0.00950
F31 0.00400 0.00668 0.00208
F32 -0.04470 -0.02515 -0.03203
F33 -0.00102 -0.00060 -0.00021
F34 -0.00040 -0.00055 0.00220
F35 0.00037 -0.00076 0.00345
F36 0.00865 -0.00080 0.01354
F37 -0.00356 0.00425 0.01318
F38 -0.00502 -0.00283 0.00501
F39 -0.00105 -0.00064 0.00487
F40 -0.00064 0.00162 -0.00729
V1 0.00156 0.00583 -0.01800
V2 -0.00552 -0.01157 -0.03717
Co1 0.00644 -0.02713 -0.02263
Co2 0.00159 -0.00243 -0.02225
Co3 0.02376 -0.01059 0.38855
Co4 -0.02653 0.00879 -0.04422
Co5 -0.00002 0.00363 -0.01360
Co6 0.01226 0.02576 0.00026
Co7 0.00103 -0.00067 -0.01342
Co8 0.00346 -0.01826 0.03260
Co9 -0.00240 -0.00767 0.00327
Co10 0.00122 0.00052 -0.01928

Co4 moved by 0.01500 0.00000 0.00000
F1 0.01924 -0.01371 -0.00142
F2 0.03647 -0.04729 -0.02563
F3 -0.00587 -0.00033 0.00095
F4 0.00205 -0.00061 0.00054
F5 0.00208 0.00165 -0.00225
F6 0.00112 -0.00011 -0.00010
F7 -0.00029 -0.00307 0.00137
F8 0.00246 0.00494 -0.00064
F9 -0.00441 0.00138 0.00006
F10 -0.00523 -0.00252 -0.00333
F11 0.04589 0.01453 0.01406
F12 0.00085 0.00121 -0.00484
F13 0.10870 0.03346 0.03679
F14 -0.00303 0.00054 0.00035
F15 -0.00099 -0.00113 0.00123
F16 -0.00074 0.00031 0.00039
F17 -0.00098 0.00356 -0.00061
F18 -0.00056 -0.00050 0.00078
F19 0.01321 0.00924 -0.02088
F20 0.00506 -0.00207 -0.00450
F21 0.00379 -0.00522 0.00216
F22 0.00148 -0.00216 -0.00065
F23 -0.00536 -0.00148 -0.00383
F24 -0.00001 0.00052 0.00024
F25 -0.00040 0.00028 -0.00030
F26 -0.00119 -0.00412 0.00055
F27 -0.00517 0.00153 0.00698
F28 0.00427 0.00223 0.00311
F29 -0.00463 0.00050 -0.00105
F30 0.00180 0.00431 0.00021
F31 -0.00270 0.00013 0.00077
F32 0.01473 0.00580 -0.00187
F33 -0.00108 0.00066 -0.00061
F34 -0.00066 -0.00034 -0.00019
F35 0.00026 -0.00038 0.00057
F36 0.00146 -0.00051 0.00450
F37 0.00113 0.00036 0.00077
F38 -0.00197 -0.00075 0.00129
F39 0.00032 -0.00057 -0.00128
F40 -0.00028 -0.00089 -0.00306
V1 -0.00061 -0.00284 -0.00272
V2 0.00029 -0.00201 -0.00118
Co1 0.05101 0.01596 -0.00383
Co2 -0.00293 -0.00165 -0.00735
Co3 0.00242 -0.01007 0.02911
Co4 -0.30542 -0.00819 -0.00645
Co5 -0.00073 0.00088 0.00132
Co6 0.03690 0.01208 -0.00283
Co7 0.00021 0.00006 -0.00097
Co8 0.00068 -0.00360 -0.01162
Co9 -0.00558 0.00001 0.00390
Co10 0.00289 -0.00004 0.00203

Co4 moved by -0.01500 0.00000 0.00000
F1 -0.02047 0.01490 0.00270
F2 -0.03438 0.04438 0.02494
F3 0.00547 -0.00172 -0.00258
F4 0.00077 -0.00062 -0.00006
F5 -0.00318 -0.00064 0.00171
F6 0.00120 -0.00003 -0.00038
F7 -0.00024 -0.00334 0.00135
F8 0.00259 0.00518 -0.00067
F9 0.00430 -0.00089 -0.00263
F10 0.00439 0.00003 -0.00331
F11 -0.04114 -0.01124 -0.01121
F12 0.00057 0.00019 -0.00236
F13 -0.11954 -0.04038 -0.04093
F14 0.00222 -0.00155 -0.00151
F15 -0.00025 -0.00053 0.00040
F16 -0.00084 0.00024 0.00012
F17 -0.00099 0.00349 -0.00072
F18 -0.00053 -0.00047 0.00073
F19 -0.01418 -0.01231 0.02116
F20 -0.00471 0.00246 -0.00206
F21 -0.00474 0.00499 -0.00127
F22 -0.00145 0.00420 -0.00073
F23 0.00492 0.00073 0.00122
F24 0.00008 0.00062 0.00056
F25 -0.00066 0.00067 -0.00040
F26 -0.00111 -0.00391 0.00036
F27 -0.00511 0.00160 0.00687
F28 0.00388 0.00200 0.00263
F29 0.00436 0.00258 0.00121
F30 -0.00013 0.00095 0.00008
F31 0.00223 0.00029 0.00125
F32 -0.01251 -0.00437 -0.00077
F33 0.00242 0.00053 -0.00036
F34 -0.00032 -0.00042 -0.00003
F35 0.00036 -0.00058 0.00056
F36 0.00138 -0.00032 0.00419
F37 0.00145 0.00011 0.00016
F38 -0.00197 -0.00088 0.00128
F39 -0.00099 -0.00200 -0.00031
F40 -0.00007 -0.00167 -0.00550
V1 -0.00022 -0.00206 -0.00177
V2 -0.00012 -0.00279 -0.00019
Co1 -0.05138 -0.01664 0.00382
Co2 0.00302 0.00385 0.00486
Co3 -0.00112 0.00810 -0.02720
Co4 0.31126 0.01334 0.00966
Co5 -0.00120 0.00098 -0.00053
Co6 -0.03581 -0.01099 0.00792
Co7 0.00044 0.00007 -0.00045
Co8 -0.00044 0.00663 0.01512
Co9 0.00446 -0.00229 -0.00403
Co10 -0.00200 -0.00051 -0.00288

Co4 moved by 0.00000 0.01500 -0.00001
F1 -0.01501 0.04329 0.01042
F2 -0.03806 0.08702 0.03957
F3 -0.00368 0.00910 0.01247
F4 0.00183 0.00040 0.00251
F5 0.00395 0.00852 -0.00477
F6 0.00004 -0.00126 0.00230
F7 -0.00005 -0.00422 0.00151
F8 0.00263 0.00610 -0.00075
F9 0.00051 -0.00133 0.00770
F10 0.00482 0.00705 -0.00758
F11 0.02281 0.03474 0.00133
F12 0.00157 0.00321 -0.00124
F13 0.05580 0.04078 0.01867
F14 -0.00401 0.00490 -0.00424
F15 -0.00164 -0.00029 0.00342
F16 -0.00089 -0.00060 0.00037
F17 -0.00081 0.00248 -0.00019
F18 -0.00137 0.00066 -0.00256
F19 0.00776 0.04337 -0.04342
F20 -0.00411 0.00736 -0.00744
F21 0.00134 -0.01442 -0.00122
F22 0.00341 -0.01231 -0.00072
F23 0.00169 -0.00559 -0.00754
F24 0.00194 -0.00179 -0.00122
F25 -0.00254 -0.00416 0.00125
F26 -0.00098 -0.00280 0.00054
F27 -0.00548 0.00207 0.00686
F28 0.00411 0.00178 0.00332
F29 0.00416 -0.00519 -0.01550
F30 -0.00133 -0.00639 0.00262
F31 -0.00695 -0.01366 0.00182
F32 0.01477 0.03471 -0.04929
F33 -0.00369 -0.01007 0.00048
F34 0.00144 -0.00401 0.00063
F35 -0.00136 -0.00295 -0.00042
F36 0.00080 0.00015 0.00377
F37 0.00031 0.00185 0.00240
F38 -0.00289 -0.00131 0.00225
F39 -0.00047 -0.00727 -0.00241
F40 -0.00011 -0.00243 -0.00754
V1 0.00094 0.00111 -0.00552
V2 0.00232 -0.00663 0.00078
Co1 -0.01464 0.03765 -0.01161
Co2 0.00185 -0.02270 -0.01481
Co3 -0.01131 -0.03808 -0.00015
Co4 -0.01177 -0.29675 0.02969
Co5 -0.00074 0.00689 -0.00892
Co6 -0.01020 0.02637 -0.00552
Co7 0.00065 0.01126 0.00025
Co8 0.00110 0.00976 0.03044
Co9 0.00217 0.03555 0.00164
Co10 -0.00068 -0.00192 0.01563

Co4 moved by 0.00000 -0.01500 0.00001
F1 0.01171 -0.03944 -0.00771
F2 0.04443 -0.09286 -0.04211
F3 0.00319 -0.01116 -0.01408
F4 0.00099 -0.00162 -0.00202
F5 -0.00502 -0.00754 0.00429
F6 0.00229 0.00113 -0.00278
F7 -0.00047 -0.00220 0.00121
F8 0.00241 0.00402 -0.00055
F9 -0.00061 0.00197 -0.01026
F10 -0.00556 -0.00943 0.00094
F11 -0.02176 -0.03392 -0.00014
F12 -0.00015 -0.00181 -0.00588
F13 -0.05749 -0.04155 -0.01932
F14 0.00318 -0.00594 0.00308
F15 0.00042 -0.00134 -0.00181
F16 -0.00069 0.00115 0.00018
F17 -0.00117 0.00457 -0.00114
F18 0.00030 -0.00163 0.00409
F19 -0.00769 -0.04614 0.04092
F20 0.00436 -0.00686 0.00088
F21 -0.00238 0.01434 0.00202
F22 -0.00352 0.01433 -0.00067
F23 -0.00210 0.00490 0.00485
F24 -0.00185 0.00290 0.00202
F25 0.00150 0.00511 -0.00191
F26 -0.00132 -0.00523 0.00038
F27 -0.00481 0.00106 0.00701
F28 0.00404 0.00244 0.00242
F29 -0.00444 0.00810 0.01555
F30 0.00302 0.01172 -0.00241
F31 0.00642 0.01407 0.00010
F32 -0.01308 -0.03345 0.04942
F33 0.00510 0.01134 -0.00143
F34 -0.00245 0.00327 -0.00083
F35 0.00196 0.00198 0.00155
F36 0.00204 -0.00098 0.00493
F37 0.00227 -0.00138 -0.00147
F38 -0.00106 -0.00032 0.00033
F39 -0.00021 0.00475 0.00090
F40 -0.00024 -0.00010 -0.00102
V1 -0.00177 -0.00599 0.00100
V2 -0.00216 0.00181 -0.00220
Co1 0.01468 -0.03782 0.01183
Co2 -0.00172 0.02490 0.01226
Co3 0.01259 0.03614 0.00142
Co4 0.00946 0.29820 -0.02746
Co5 -0.00121 -0.00511 0.00970
Co6 0.01113 -0.02589 0.01063
Co7 0.00002 -0.01114 -0.00180
Co8 -0.00090 -0.00684 -0.02670
Co9 -0.00326 -0.03797 -0.00178
Co10 0.00155 0.00144 -0.01645

Co4 moved by 0.00157 0.00264 0.01468
F1 -0.00222 0.01902 0.02533
F2 -0.01447 0.03913 0.03344
F3 -0.00924 0.01492 0.02056
F4 -0.00431 0.00496 -0.00305
F5 -0.00586 -0.00657 -0.00666
F6 0.00367 0.00259 -0.00661
F7 -0.00041 -0.00232 -0.00051
F8 0.00244 0.00410 -0.00313
F9 -0.00256 0.00669 0.01669
F10 -0.00241 -0.00711 -0.00758
F11 0.02214 0.00833 0.03105
F12 -0.00178 0.00360 -0.01264
F13 0.04992 0.02161 0.02839
F14 0.00459 -0.00687 -0.00473
F15 0.00579 0.00516 -0.00477
F16 -0.00240 -0.00083 -0.00524
F17 -0.00144 0.00509 -0.00288
F18 -0.00340 0.00091 -0.00842
F19 -0.01568 -0.05413 0.10340
F20 0.00246 -0.00815 -0.00891
F21 0.00090 -0.00171 0.00531
F22 0.00291 -0.00086 0.00571
F23 0.00228 -0.00393 0.00143
F24 0.00183 -0.00293 -0.00098
F25 0.00030 0.00379 -0.00050
F26 -0.00138 -0.00545 -0.00263
F27 -0.00032 -0.00007 0.00046
F28 0.00168 0.00135 -0.00096
F29 0.00037 -0.00224 0.00392
F30 -0.00147 -0.00472 0.00684
F31 -0.00258 -0.00389 0.00606
F32 -0.01982 -0.05431 0.15101
F33 -0.00071 -0.00290 0.00471
F34 -0.00109 0.00135 0.00033
F35 -0.00151 -0.00333 -0.00034
F36 -0.00232 0.00072 -0.00158
F37 0.00684 -0.00357 -0.01333
F38 0.00090 0.00036 -0.00236
F39 -0.00117 -0.00404 0.00688
F40 0.00095 -0.00486 -0.00891
V1 -0.00084 -0.00575 0.01570
V2 -0.00227 0.00092 0.02763
Co1 0.00059 0.01132 -0.04377
Co2 -0.00745 0.00786 0.05322
Co3 0.04496 -0.00036 0.04164
Co4 -0.04317 -0.02548 -0.40610
Co5 -0.00041 -0.01078 0.00163
Co6 -0.00245 0.01313 -0.04003
Co7 -0.00051 0.00084 -0.00059
Co8 -0.00599 0.02660 0.01235
Co9 0.00275 0.00901 -0.01648
Co10 0.00335 0.01378 0.00999

Co4 moved by -0.00157 -0.00264 -0.01468
F1 0.00069 -0.01784 -0.02497
F2 0.01595 -0.03988 -0.03213
F3 0.00875 -0.01685 -0.02200
F4 0.00726 -0.00628 0.00358
F5 0.00489 0.00776 0.00622
F6 -0.00135 -0.00275 0.00613
F7 -0.00012 -0.00409 0.00323
F8 0.00260 0.00603 0.00182
F9 0.00247 -0.00619 -0.01956
F10 0.00159 0.00458 0.00100
F11 -0.02058 -0.00701 -0.03056
F12 0.00318 -0.00219 0.00549
F13 -0.05077 -0.02348 -0.02760
F14 -0.00552 0.00599 0.00354
F15 -0.00710 -0.00687 0.00642
F16 0.00082 0.00136 0.00574
F17 -0.00053 0.00194 0.00156
F18 0.00231 -0.00186 0.00992
F19 0.01735 0.05758 -0.11172
F20 -0.00214 0.00842 0.00237
F21 -0.00187 0.00140 -0.00443
F22 -0.00297 0.00293 -0.00717
F23 -0.00269 0.00322 -0.00391
F24 -0.00176 0.00409 0.00175
F25 -0.00137 -0.00291 -0.00020
F26 -0.00093 -0.00258 0.00357
F27 -0.00997 0.00319 0.01339
F28 0.00648 0.00288 0.00671
F29 -0.00062 0.00517 -0.00400
F30 0.00313 0.00998 -0.00652
F31 0.00206 0.00421 -0.00412
F32 0.02092 0.04893 -0.13991
F33 0.00207 0.00414 -0.00573
F34 0.00011 -0.00214 -0.00058
F35 0.00213 0.00239 0.00144
F36 0.00516 -0.00156 0.01027
F37 -0.00431 0.00409 0.01438
F38 -0.00484 -0.00198 0.00493
F39 0.00050 0.00146 -0.00858
F40 -0.00130 0.00231 0.00041
V1 0.00003 0.00087 -0.02022
V2 0.00250 -0.00575 -0.02909
Co1 -0.00108 -0.01121 0.04381
Co2 0.00778 -0.00587 -0.05659
Co3 -0.04281 -0.00147 -0.03978
Co4 0.04079 0.02560 0.40112
Co5 -0.00157 0.01279 -0.00073
Co6 0.00370 -0.01269 0.04537
Co7 0.00118 -0.00064 -0.00072
Co8 0.00610 -0.02343 -0.00912
Co9 -0.00383 -0.01129 0.01639
Co10 -0.00253 -0.01450 -0.01062

Co5 moved by 0.01500 0.00000 0.00000
F1 0.00046 -0.00030 0.00100
F2 0.00018 0.00010 0.00025
F3 -0.00019 -0.00108 -0.00057
F4 0.03776 -0.06407 -0.02620
F5 -0.00471 -0.00011 -0.00128
F6 0.01470 0.00780 -0.00947
F7 -0.00071 -0.00439 0.00146
F8 0.00282 0.00430 -0.00076
F9 0.01423 0.00697 -0.00487
F10 -0.00045 -0.00134 -0.00312
F11 -0.00051 -0.00037 0.00065
F12 0.00065 0.00042 -0.00317
F13 0.00025 -0.00072 -0.00010
F14 0.00253 -0.00504 -0.00023
F15 0.04538 0.00810 0.02673
F16 -0.00755 -0.00057 0.00174
F17 -0.00247 0.00223 0.00095
F18 0.00053 -0.00014 0.00118
F19 -0.00403 0.00003 0.00099
F20 0.00017 0.00014 -0.00306
F21 -0.00030 -0.00020 0.00049
F22 -0.00256 0.00214 0.00103
F23 0.00033 -0.00006 -0.00042
F24 0.00303 -0.00402 0.00039
F25 0.05499 0.01586 0.03245
F26 0.00001 -0.00474 -0.00009
F27 -0.00477 0.00131 0.00673
F28 0.00381 0.00213 0.00459
F29 0.00017 0.00213 0.00032
F30 0.00058 0.00262 0.00034
F31 -0.00063 0.00026 0.00083
F32 0.00094 0.00013 -0.00029
F33 0.00340 0.00166 -0.00137
F34 0.03753 -0.05695 -0.02890
F35 -0.00404 -0.00099 0.00064
F36 0.00149 -0.00038 0.00419
F37 -0.00054 -0.00347 -0.00316
F38 -0.00235 -0.00112 0.00232
F39 -0.00266 -0.00298 -0.00510
F40 -0.00016 -0.00101 -0.00380
V1 0.00537 0.00389 -0.01205
V2 -0.00282 -0.00009 0.00090
Co1 -0.00014 -0.00007 -0.00083
Co2 0.06040 0.01988 -0.00675
Co3 0.00084 -0.00043 -0.00031
Co4 0.00016 0.00050 0.00078
Co5 -0.30680 0.05391 0.03020
Co6 -0.00222 -0.00166 -0.00533
Co7 0.06062 0.02019 -0.00578
Co8 -0.00018 0.00134 0.00053
Co9 0.00107 -0.00249 0.00220
Co10 -0.00368 0.00074 0.00317

Co5 moved by -0.01500 0.00000 0.00000
F1 -0.00102 0.00007 -0.00055
F2 0.00044 0.00025 0.00023
F3 -0.00017 -0.00110 -0.00113
F4 -0.03369 0.05881 0.02568
F5 0.00363 0.00116 0.00078
F6 -0.01254 -0.00802 0.00964
F7 0.00022 -0.00201 0.00126
F8 0.00222 0.00584 -0.00054
F9 -0.01410 -0.00623 0.00198
F10 -0.00039 -0.00115 -0.00348
F11 0.00026 0.00080 -0.00013
F12 0.00076 0.00100 -0.00404
F13 0.00007 -0.00036 -0.00015
F14 -0.00339 0.00413 -0.00100
F15 -0.05334 -0.01408 -0.02712
F16 0.00600 0.00100 -0.00110
F17 0.00057 0.00472 -0.00224
F18 -0.00162 -0.00081 0.00032
F19 0.00365 -0.00226 -0.00082
F20 0.00014 0.00022 -0.00345
F21 -0.00058 -0.00015 0.00043
F22 0.00252 -0.00005 -0.00247
F23 -0.00072 -0.00066 -0.00220
F24 -0.00299 0.00513 0.00041
F25 -0.04952 -0.01074 -0.03033
F26 -0.00231 -0.00326 0.00105
F27 -0.00553 0.00183 0.00715
F28 0.00436 0.00209 0.00116
F29 -0.00050 0.00091 -0.00009
F30 0.00108 0.00263 -0.00004
F31 0.00015 0.00013 0.00110
F32 0.00089 0.00034 -0.00091
F33 -0.00199 -0.00038 0.00037
F34 -0.04016 0.06025 0.03008
F35 0.00473 0.00014 0.00048
F36 0.00136 -0.00046 0.00453
F37 0.00313 0.00403 0.00418
F38 -0.00154 -0.00049 0.00024
F39 0.00198 0.00041 0.00345
F40 -0.00019 -0.00154 -0.00474
V1 -0.00661 -0.00875 0.00751
V2 0.00303 -0.00480 -0.00238
Co1 -0.00011 -0.00002 0.00102
Co2 -0.06052 -0.01857 0.00380
Co3 0.00074 -0.00134 0.00181
Co4 -0.00031 0.00003 -0.00026
Co5 0.30549 -0.05193 -0.03092
Co6 0.00331 0.00209 0.01022
Co7 -0.05963 -0.01947 0.00449
Co8 0.00043 0.00168 0.00291
Co9 -0.00224 0.00027 -0.00226
Co10 0.00455 -0.00131 -0.00394

Co5 moved by 0.00000 0.01500 -0.00001
F1 0.00006 0.00208 0.00266
F2 0.00294 -0.00425 0.00186
F3 -0.00015 -0.00233 -0.00066
F4 -0.05340 0.10701 0.03793
F5 -0.00754 -0.01589 0.00182
F6 0.00208 0.02468 -0.03291
F7 -0.00051 -0.00466 0.00388
F8 0.00089 -0.00222 -0.00067
F9 0.00343 0.02927 -0.01125
F10 -0.00035 -0.00100 -0.00317
F11 -0.00011 -0.00011 0.00249
F12 0.00063 -0.00052 -0.00253
F13 -0.00175 -0.00454 0.00222
F14 0.00729 -0.01844 -0.00040
F15 0.03574 0.02649 0.01142
F16 0.00288 0.00166 0.01225
F17 -0.00584 0.01583 -0.00194
F18 -0.00035 -0.00637 0.00178
F19 0.00016 -0.00246 0.01480
F20 -0.00019 0.00076 -0.00310
F21 0.00089 -0.00234 -0.00049
F22 -0.00391 0.00730 -0.00462
F23 0.00038 0.00210 0.00016
F24 0.00827 -0.01905 -0.00060
F25 0.03895 0.02755 0.01283
F26 -0.00289 -0.00899 -0.00396
F27 -0.00296 0.00005 0.00491
F28 0.00561 0.00345 0.00783
F29 -0.00010 -0.00443 -0.00206
F30 0.00122 0.00457 -0.00255
F31 -0.00239 -0.00214 -0.00048
F32 0.00174 -0.00084 0.00211
F33 0.00340 0.00699 -0.00502
F34 -0.06051 0.10415 0.04436
F35 -0.00718 -0.01795 0.00214
F36 0.00043 -0.00061 0.00223
F37 0.00697 -0.00732 -0.01005
F38 -0.00590 -0.00105 0.00522
F39 0.00224 -0.00456 -0.01357
F40 -0.00002 -0.00005 -0.00403
V1 0.01499 -0.01224 -0.03219
V2 -0.00234 0.01504 0.01251
Co1 -0.00045 0.01021 0.00024
Co2 -0.01955 0.04733 -0.01553
Co3 0.00006 0.00097 -0.00224
Co4 -0.00011 0.00630 -0.01289
Co5 0.05190 -0.36708 -0.02356
Co6 0.00346 -0.02312 -0.00777
Co7 -0.01746 0.04892 -0.00865
Co8 -0.00089 -0.00257 0.00069
Co9 -0.00075 -0.00264 0.01349
Co10 0.00097 0.04709 0.00505

Co5 moved by 0.00000 -0.01500 0.00001
F1 -0.00063 -0.00231 -0.00220
F2 -0.00231 0.00457 -0.00139
F3 -0.00020 0.00015 -0.00106
F4 0.06361 -0.11687 -0.04061
F5 0.00645 0.01694 -0.00238
F6 0.00064 -0.02505 0.03114
F7 -0.00004 -0.00168 -0.00115
F8 0.00416 0.01233 -0.00063
F9 -0.00367 -0.02850 0.00929
F10 -0.00049 -0.00149 -0.00343
F11 -0.00012 0.00054 -0.00197
F12 0.00078 0.00194 -0.00467
F13 0.00205 0.00346 -0.00249
F14 -0.00804 0.01755 -0.00079
F15 -0.03913 -0.02859 -0.01015
F16 -0.00442 -0.00109 -0.01169
F17 0.00388 -0.00885 0.00065
F18 -0.00071 0.00542 -0.00023
F19 -0.00057 0.00014 -0.01454
F20 0.00051 -0.00040 -0.00340
F21 -0.00178 0.00200 0.00140
F22 0.00389 -0.00520 0.00319
F23 -0.00075 -0.00282 -0.00271
F24 -0.00830 0.02011 0.00137
F25 -0.03821 -0.02643 -0.01302
F26 0.00061 0.00099 0.00494
F27 -0.00734 0.00308 0.00898
F28 0.00253 0.00078 -0.00210
F29 -0.00023 0.00744 0.00223
F30 0.00044 0.00069 0.00284
F31 0.00191 0.00253 0.00240
F32 0.00009 0.00131 -0.00329
F33 -0.00204 -0.00574 0.00399
F34 0.05272 -0.09754 -0.04102
F35 0.00789 0.01707 -0.00104
F36 0.00244 -0.00023 0.00649
F37 -0.00439 0.00779 0.01101
F38 0.00202 -0.00056 -0.00268
F39 -0.00291 0.00202 0.01192
F40 -0.00033 -0.00250 -0.00452
V1 -0.01598 0.00724 0.02774
V2 0.00246 -0.01989 -0.01405
Co1 0.00019 -0.01029 0.00002
Co2 0.01983 -0.04529 0.01251
Co3 0.00151 -0.00272 0.00374
Co4 -0.00001 -0.00569 0.01334
Co5 -0.05432 0.37057 0.02454
Co6 -0.00241 0.02363 0.01272
Co7 0.01809 -0.04889 0.00741
Co8 0.00112 0.00560 0.00273
Co9 -0.00037 0.00038 -0.01354
Co10 -0.00012 -0.04764 -0.00581

Co5 moved by 0.00157 0.00264 0.01468
F1 -0.00500 0.00299 -0.00615
F2 -0.00010 0.00077 0.00075
F3 0.00087 -0.00275 -0.00437
F4 -0.02098 0.04194 0.02918
F5 -0.00447 -0.00730 0.00411
F6 0.01025 -0.02572 0.08505
F7 0.00114 0.00553 -0.00112
F8 0.00203 0.00323 -0.00002
F9 -0.00159 -0.02682 0.05065
F10 0.00000 0.00007 -0.00653
F11 0.00425 0.00682 -0.00605
F12 0.00130 0.00321 -0.00929
F13 -0.00005 0.00196 -0.00035
F14 0.00369 -0.00579 0.00391
F15 0.02792 0.00734 0.03107
F16 0.00623 0.00916 0.02235
F17 0.00322 0.00517 -0.00507
F18 0.00075 -0.00420 0.00698
F19 -0.00147 0.00416 0.01268
F20 -0.00041 0.00107 -0.00635
F21 0.00183 -0.00343 -0.00044
F22 0.00545 -0.00444 -0.00517
F23 -0.00355 -0.00170 -0.01233
F24 0.00386 -0.00493 0.00521
F25 0.03508 0.00940 0.03486
F26 -0.00444 -0.01465 -0.00288
F27 -0.00284 0.00037 0.00408
F28 0.00350 0.00207 -0.00369
F29 -0.00089 -0.00098 0.00600
F30 0.00210 0.00480 -0.00626
F31 -0.00166 -0.00278 0.00009
F32 0.00018 0.00131 -0.00412
F33 -0.00557 -0.00726 -0.00770
F34 -0.02856 0.04592 0.03206
F35 -0.00376 -0.00838 0.00601
F36 -0.00021 -0.00046 0.00152
F37 0.00187 -0.00308 0.00065
F38 0.00727 0.00266 -0.00410
F39 -0.00062 -0.00461 0.00146
F40 0.00023 -0.00347 -0.01129
V1 -0.04278 -0.02910 0.03435
V2 0.00082 0.01274 0.00617
Co1 -0.00150 0.00262 0.00052
Co2 -0.00185 0.02320 -0.03380
Co3 0.00052 -0.00444 0.01491
Co4 0.00086 -0.00778 0.00065
Co5 0.00564 -0.08299 -0.29072
Co6 -0.00563 0.00940 0.05667
Co7 -0.00163 0.02425 -0.04094
Co8 0.00254 -0.00001 0.01981
Co9 0.00239 0.01060 0.01026
Co10 0.00370 0.01432 -0.01324

Co5 moved by -0.00157 -0.00264 -0.01468
F1 0.00441 -0.00318 0.00658
F2 0.00073 -0.00043 -0.00025
F3 -0.00122 0.00058 0.00268
F4 0.02462 -0.04380 -0.02806
F5 0.00341 0.00832 -0.00464
F6 -0.00621 0.02983 -0.09364
F7 -0.00167 -0.01192 0.00384
F8 0.00303 0.00691 -0.00131
F9 0.00065 0.02460 -0.04690
F10 -0.00083 -0.00255 -0.00008
F11 -0.00446 -0.00634 0.00655
F12 0.00011 -0.00180 0.00210
F13 0.00036 -0.00302 0.00011
F14 -0.00451 0.00478 -0.00509
F15 -0.03032 -0.00951 -0.02899
F16 -0.00784 -0.00869 -0.02182
F17 -0.00521 0.00180 0.00379
F18 -0.00186 0.00326 -0.00555
F19 0.00108 -0.00641 -0.01229
F20 0.00072 -0.00069 -0.00016
F21 -0.00270 0.00306 0.00136
F22 -0.00542 0.00648 0.00373
F23 0.00316 0.00097 0.00973
F24 -0.00383 0.00610 -0.00443
F25 -0.03429 -0.00770 -0.03555
F26 0.00220 0.00682 0.00386
F27 -0.00744 0.00276 0.00978
F28 0.00461 0.00213 0.00939
F29 0.00055 0.00400 -0.00570
F30 -0.00044 0.00045 0.00656
F31 0.00117 0.00315 0.00185
F32 0.00165 -0.00083 0.00295
F33 0.00689 0.00841 0.00660
F34 0.02657 -0.04584 -0.03296
F35 0.00445 0.00755 -0.00486
F36 0.00305 -0.00036 0.00717
F37 0.00075 0.00353 0.00021
F38 -0.01115 -0.00427 0.00663
F39 -0.00004 0.00206 -0.00302
F40 -0.00059 0.00093 0.00276
V1 0.04192 0.02445 -0.03898
V2 -0.00073 -0.01777 -0.00746
Co1 0.00124 -0.00271 -0.00040
Co2 0.00180 -0.02105 0.03080
Co3 0.00105 0.00265 -0.01341
Co4 -0.00098 0.00829 -0.00028
Co5 -0.00880 0.08272 0.29266
Co6 0.00656 -0.00893 -0.05110
Co7 0.00240 -0.02427 0.03956
Co8 -0.00228 0.00301 -0.01636
Co9 -0.00348 -0.01272 -0.01039
Co10 -0.00284 -0.01483 0.01245

Co6 moved by 0.01500 0.00000 0.00000
F1 0.04184 -0.01262 0.01208
F2 -0.00130 -0.00008 0.00016
F3 0.00082 -0.00287 -0.00081
F4 0.00099 -0.00026 0.00069
F5 -0.00068 0.00055 -0.00039
F6 0.00097 -0.00022 0.00010
F7 -0.00025 -0.00334 0.00141
F8 0.00259 0.00523 -0.00062
F9 0.01348 -0.01048 -0.02203
F10 0.00423 0.00086 -0.00449
F11 0.01881 0.01318 -0.00226
F12 0.00058 0.00029 -0.00246
F13 0.00152 0.00253 -0.00002
F14 -0.00028 -0.00027 -0.00056
F15 0.00005 -0.00085 0.00114
F16 -0.00085 0.00019 0.00026
F17 -0.00097 0.00338 -0.00059
F18 -0.00051 -0.00046 0.00085
F19 -0.00459 -0.00227 0.00137
F20 -0.00474 0.00152 -0.00336
F21 -0.00280 -0.00053 0.00062
F22 0.10844 -0.03269 0.03670
F23 0.01330 -0.00537 -0.00251
F24 -0.00007 0.00052 0.00039
F25 -0.00320 -0.00068 0.00053
F26 -0.00108 -0.00383 0.00047
F27 -0.00525 0.00165 0.00704
F28 0.00402 0.00204 0.00289
F29 0.00047 0.00076 -0.00023
F30 -0.00526 0.00161 0.00336
F31 0.00335 0.00448 0.00266
F32 -0.00414 0.00108 -0.00284
F33 0.03718 0.04802 -0.02573
F34 0.00226 -0.00170 -0.00204
F35 0.00030 -0.00040 0.00042
F36 0.00148 -0.00036 0.00436
F37 0.00124 0.00031 0.00061
F38 -0.00215 -0.00092 0.00148
F39 -0.00458 -0.00021 -0.00288
F40 -0.00015 -0.00172 -0.00546
V1 -0.00009 -0.00190 -0.00277
V2 0.00000 -0.00300 -0.00098
Co1 -0.00510 -0.00066 0.00376
Co2 0.00036 0.00099 -0.00031
Co3 0.00147 0.00387 -0.01212
Co4 0.03634 -0.01065 -0.00492
Co5 -0.00378 0.00376 -0.00581
Co6 -0.30034 0.00748 -0.00429
Co7 0.00276 0.00007 0.00205
Co8 0.00263 0.01125 0.03045
Co9 0.05033 -0.01698 -0.00467
Co10 0.00032 -0.00033 -0.00069

Co6 moved by -0.01500 0.00000 0.00000
F1 -0.03775 0.00979 -0.00938
F2 0.00189 0.00047 0.00032
F3 -0.00117 0.00068 -0.00091
F4 0.00199 -0.00107 -0.00022
F5 -0.00033 0.00056 -0.00017
F6 0.00138 0.00010 -0.00064
F7 -0.00028 -0.00307 0.00130
F8 0.00246 0.00489 -0.00069
F9 -0.01424 0.01181 0.01932
F10 -0.00503 -0.00338 -0.00216
F11 -0.01964 -0.01411 0.00363
F12 0.00083 0.00113 -0.00475
F13 -0.00117 -0.00357 -0.00020
F14 -0.00058 -0.00073 -0.00065
F15 -0.00143 -0.00091 0.00052
F16 -0.00074 0.00036 0.00025
F17 -0.00100 0.00367 -0.00075
F18 -0.00058 -0.00051 0.00066
F19 0.00422 0.00005 -0.00097
F20 0.00505 -0.00116 -0.00318
F21 0.00195 0.00008 0.00041
F22 -0.11947 0.04062 -0.04211
F23 -0.01328 0.00367 -0.00163
F24 0.00013 0.00064 0.00041
F25 0.00220 0.00164 -0.00118
F26 -0.00123 -0.00422 0.00045
F27 -0.00504 0.00147 0.00682
F28 0.00413 0.00219 0.00285
F29 -0.00081 0.00227 0.00052
F30 0.00686 0.00352 -0.00292
F31 -0.00387 -0.00422 -0.00073
F32 0.00592 -0.00060 0.00169
F33 -0.03426 -0.04347 0.02364
F34 -0.00333 0.00103 0.00184
F35 0.00033 -0.00054 0.00070
F36 0.00136 -0.00047 0.00434
F37 0.00131 0.00017 0.00039
F38 -0.00178 -0.00071 0.00108
F39 0.00401 -0.00244 0.00113
F40 -0.00020 -0.00082 -0.00308
V1 -0.00076 -0.00301 -0.00169
V2 0.00018 -0.00181 -0.00042
Co1 0.00485 0.00061 -0.00361
Co2 -0.00016 0.00099 -0.00270
Co3 0.00008 -0.00566 0.01367
Co4 -0.03638 0.01069 0.00531
Co5 0.00175 -0.00210 0.00710
Co6 0.30738 -0.01179 0.01228
Co7 -0.00207 0.00011 -0.00349
Co8 -0.00261 -0.00803 -0.02659
Co9 -0.05164 0.01536 0.00436
Co10 0.00053 -0.00018 -0.00014

Co6 moved by 0.00000 0.01500 -0.00001
F1 -0.01995 0.03287 0.00051
F2 0.00467 -0.01059 -0.00066
F3 0.00210 -0.01026 -0.00347
F4 0.00247 -0.00009 -0.00248
F5 -0.00249 -0.00309 -0.00100
F6 0.00239 0.00144 -0.00259
F7 0.00003 -0.00364 0.00145
F8 0.00254 0.00465 -0.00051
F9 -0.00789 0.04472 0.03999
F10 0.00341 0.00545 0.00045
F11 0.01073 0.03847 -0.00848
F12 0.00065 -0.00060 -0.00054
F13 -0.00348 -0.01405 0.00012
F14 0.00161 -0.00515 -0.00220
F15 -0.00102 0.00028 -0.00147
F16 -0.00020 0.00117 0.00289
F17 -0.00101 0.00423 -0.00105
F18 -0.00027 -0.00138 0.00129
F19 -0.00081 -0.00278 -0.00867
F20 -0.00488 0.00827 0.00085
F21 0.00625 -0.01410 -0.00036
F22 -0.05770 0.04215 -0.02014
F23 -0.01383 0.03442 0.04938
F24 0.00171 -0.00203 0.00143
F25 0.00297 0.00579 0.00342
F26 -0.00100 -0.00388 0.00010
F27 -0.00523 0.00176 0.00713
F28 0.00369 0.00184 0.00199
F29 -0.00007 -0.00453 0.00228
F30 0.00351 0.01164 -0.01192
F31 -0.00350 -0.01511 0.00190
F32 -0.00094 -0.00496 0.00584
F33 0.04548 0.09325 -0.04089
F34 -0.00494 0.00769 0.00445
F35 -0.00161 -0.00296 0.00204
F36 0.00130 -0.00010 0.00398
F37 0.00216 -0.00072 -0.00160
F38 -0.00166 -0.00092 0.00116
F39 -0.00437 -0.00741 0.01327
F40 -0.00096 0.00124 -0.00666
V1 -0.00204 -0.00264 -0.00103
V2 -0.00076 -0.00242 0.00029
Co1 -0.00247 0.03735 -0.00207
Co2 -0.00006 0.00681 0.00780
Co3 -0.00035 0.00702 -0.02635
Co4 0.01144 0.02647 0.00750
Co5 -0.00287 -0.02253 0.01433
Co6 0.00884 -0.29485 -0.02742
Co7 0.00148 -0.00103 -0.01601
Co8 0.01243 -0.03536 0.00234
Co9 0.01432 0.03693 0.01150
Co10 0.00011 0.01130 -0.00209

Co6 moved by 0.00000 -0.01500 0.00001
F1 0.02053 -0.03345 0.00058
F2 -0.00400 0.01090 0.00117
F3 -0.00242 0.00803 0.00168
F4 0.00052 -0.00126 0.00294
F5 0.00145 0.00417 0.00045
F6 -0.00004 -0.00157 0.00205
F7 -0.00057 -0.00276 0.00127
F8 0.00250 0.00547 -0.00079
F9 0.00820 -0.04366 -0.04527
F10 -0.00431 -0.00805 -0.00710
F11 -0.01361 -0.04204 0.01129
F12 0.00076 0.00200 -0.00667
F13 0.00368 0.01304 -0.00037
F14 -0.00245 0.00415 0.00102
F15 -0.00036 -0.00204 0.00313
F16 -0.00138 -0.00062 -0.00236
F17 -0.00096 0.00282 -0.00028
F18 -0.00080 0.00040 0.00025
F19 0.00044 0.00042 0.00907
F20 0.00529 -0.00800 -0.00739
F21 -0.00718 0.01375 0.00125
F22 0.05570 -0.04040 0.01832
F23 0.01332 -0.03588 -0.05072
F24 -0.00167 0.00320 -0.00061
F25 -0.00400 -0.00481 -0.00407
F26 -0.00131 -0.00416 0.00083
F27 -0.00507 0.00137 0.00674
F28 0.00446 0.00239 0.00376
F29 -0.00028 0.00752 -0.00193
F30 -0.00197 -0.00648 0.01222
F31 0.00292 0.01530 -0.00011
F32 0.00276 0.00540 -0.00705
F33 -0.03838 -0.08582 0.03702
F34 0.00390 -0.00833 -0.00459
F35 0.00225 0.00204 -0.00092
F36 0.00156 -0.00074 0.00473
F37 0.00039 0.00120 0.00261
F38 -0.00227 -0.00071 0.00141
F39 0.00377 0.00498 -0.01503
F40 0.00062 -0.00378 -0.00183
V1 0.00118 -0.00229 -0.00345
V2 0.00094 -0.00236 -0.00175
Co1 0.00227 -0.03728 0.00223
Co2 0.00023 -0.00476 -0.01081
Co3 0.00186 -0.00871 0.02808
Co4 -0.01165 -0.02581 -0.00707
Co5 0.00087 0.02420 -0.01313
Co6 -0.01001 0.29431 0.03412
Co7 -0.00081 0.00114 0.01459
Co8 -0.01245 0.03848 0.00089
Co9 -0.01523 -0.03911 -0.01152
Co10 0.00076 -0.01180 0.00116

Co6 moved by 0.00157 0.00264 0.01468
F1 0.01261 0.00469 0.02990
F2 0.00046 -0.00002 0.00518
F3 -0.00169 0.00306 0.00486
F4 0.00851 -0.00702 -0.00620
F5 -0.00178 -0.00247 -0.00012
F6 0.00650 0.00344 -0.01316
F7 -0.00024 -0.00233 -0.00063
F8 0.00289 0.00591 -0.00265
F9 -0.01851 0.06796 0.11719
F10 0.00309 0.00921 -0.00791
F11 0.00254 -0.00421 0.02220
F12 0.00161 0.00411 -0.00707
F13 0.00195 -0.00302 0.00632
F14 0.00106 -0.00548 -0.00151
F15 -0.00660 -0.00630 -0.00321
F16 -0.00288 -0.00054 -0.00710
F17 -0.00076 0.00379 -0.00340
F18 -0.00266 0.00087 -0.00553
F19 -0.00288 -0.00815 0.01545
F20 -0.00370 0.00898 -0.00577
F21 -0.00021 -0.00126 0.00540
F22 0.03129 -0.00692 0.02178
F23 -0.02517 0.06810 0.17127
F24 -0.00136 0.00282 0.00009
F25 0.00577 0.00886 -0.00288
F26 -0.00159 -0.00547 -0.00252
F27 -0.00169 0.00089 0.00187
F28 0.00075 0.00053 -0.00255
F29 -0.00089 0.00215 0.00850
F30 -0.00665 -0.00942 0.01693
F31 0.00100 -0.00326 0.00667
F32 0.00276 0.00195 0.00423
F33 -0.00024 -0.00658 0.01796
F34 -0.00746 0.00959 -0.00471
F35 0.00158 0.00241 -0.00035
F36 -0.00239 0.00132 -0.00146
F37 0.00461 -0.00304 -0.00774
F38 0.00142 0.00006 -0.00283
F39 -0.00146 -0.00043 0.00890
F40 -0.00266 -0.00334 -0.01430
V1 -0.00254 -0.00326 0.02094
V2 -0.00044 -0.00306 0.02309
Co1 0.00195 0.00241 -0.01678
Co2 0.00055 0.01562 0.00320
Co3 -0.00493 -0.02259 0.00164
Co4 0.00063 -0.00408 -0.03959
Co5 -0.00913 -0.01281 0.05842
Co6 -0.03913 -0.08048 -0.41756
Co7 0.00358 -0.01517 0.00320
Co8 0.04816 -0.01139 0.04275
Co9 0.00472 0.00102 -0.04000
Co10 -0.00042 0.00237 -0.00038

Co6 moved by -0.00157 -0.00264 -0.01468
F1 -0.01252 -0.00521 -0.02962
F2 0.00016 0.00036 -0.00476
F3 0.00134 -0.00525 -0.00655
F4 -0.00558 0.00571 0.00667
F5 0.00078 0.00361 -0.00046
F6 -0.00419 -0.00362 0.01273
F7 -0.00030 -0.00410 0.00336
F8 0.00216 0.00421 0.00135
F9 0.02123 -0.07455 -0.13322
F10 -0.00391 -0.01158 0.00130
F11 -0.00291 0.00460 -0.02211
F12 -0.00020 -0.00270 -0.00009
F13 -0.00170 0.00196 -0.00665
F14 -0.00193 0.00456 0.00031
F15 0.00532 0.00463 0.00493
F16 0.00129 0.00106 0.00760
F17 -0.00121 0.00324 0.00208
F18 0.00157 -0.00182 0.00703
F19 0.00255 0.00593 -0.01538
F20 0.00403 -0.00853 -0.00070
F21 -0.00068 0.00091 -0.00442
F22 -0.03080 0.00939 -0.02221
F23 0.02390 -0.06222 -0.15721
F24 0.00141 -0.00167 0.00069
F25 -0.00690 -0.00804 0.00220
F26 -0.00071 -0.00254 0.00345
F27 -0.00861 0.00224 0.01199
F28 0.00740 0.00368 0.00830
F29 0.00056 0.00091 -0.00833
F30 0.00821 0.01458 -0.01638
F31 -0.00143 0.00363 -0.00467
F32 -0.00095 -0.00150 -0.00526
F33 0.00092 0.00714 -0.01828
F34 0.00649 -0.01044 0.00459
F35 -0.00094 -0.00335 0.00145
F36 0.00523 -0.00214 0.01015
F37 -0.00206 0.00354 0.00874
F38 -0.00537 -0.00170 0.00541
F39 0.00085 -0.00215 -0.01071
F40 0.00230 0.00082 0.00580
V1 0.00176 -0.00158 -0.02548
V2 0.00064 -0.00180 -0.02451
Co1 -0.00221 -0.00248 0.01700
Co2 -0.00043 -0.01380 -0.00612
Co3 0.00641 0.02073 -0.00044
Co4 -0.00055 0.00483 0.04034
Co5 0.00733 0.01477 -0.05806
Co6 0.03715 0.08253 0.41831
Co7 -0.00293 0.01545 -0.00447
Co8 -0.04726 0.01419 -0.03891
Co9 -0.00606 -0.00345 0.03961
Co10 0.00129 -0.00298 -0.00034

Co7 moved by 0.01500 0.00000 0.00000
F1 -0.00041 -0.00017 0.00036
F2 0.00045 0.00020 0.00022
F3 -0.00031 -0.00081 -0.00053
F4 -0.00244 -0.00004 -0.00106
F5 0.00262 0.00493 -0.00018
F6 -0.00401 -0.00207 0.00130
F7 0.00048 -0.00589 0.00003
F8 0.00174 0.00239 0.00092
F9 -0.00297 0.00291 -0.00547
F10 -0.00045 -0.00129 -0.00313
F11 -0.00002 0.00028 0.00031
F12 0.00071 0.00065 -0.00331
F13 0.00004 -0.00049 -0.00014
F14 -0.00470 0.00038 -0.00101
F15 0.00241 0.00392 0.00109
F16 0.01489 -0.00480 -0.00114
F17 -0.00126 0.00337 -0.00058
F18 -0.00484 0.00182 -0.00283
F19 0.00020 -0.00196 0.00046
F20 0.00021 0.00014 -0.00310
F21 -0.00073 0.00006 0.00051
F22 0.00208 0.00064 -0.00206
F23 -0.00039 -0.00055 -0.00115
F24 0.04718 -0.01254 0.02471
F25 0.03125 0.05656 -0.02633
F26 -0.00151 -0.00433 0.00023
F27 -0.00570 0.00160 0.00717
F28 0.00554 0.00236 0.00346
F29 -0.00452 0.00067 0.00117
F30 0.00085 0.00225 0.00100
F31 0.00081 0.00048 0.00173
F32 0.00102 0.00023 -0.00031
F33 -0.00201 -0.00050 0.00103
F34 0.05012 -0.01366 0.02564
F35 0.04156 0.06706 -0.02437
F36 0.00140 -0.00061 0.00465
F37 0.00156 -0.00060 0.00058
F38 -0.00199 -0.00080 0.00096
F39 0.01309 -0.00848 -0.00663
F40 -0.00024 -0.00121 -0.00390
V1 -0.00444 0.00091 0.00041
V2 0.00381 0.00103 -0.00139
Co1 0.00008 -0.00036 0.00081
Co2 -0.00406 0.00047 0.00243
Co3 0.00074 -0.00101 0.00007
Co4 -0.00018 0.00059 -0.00071
Co5 0.05931 -0.01712 -0.00486
Co6 0.00292 0.00142 0.00546
Co7 -0.29772 -0.06165 0.01821
Co8 0.00029 0.00184 0.00077
Co9 -0.00281 -0.00009 -0.00588
Co10 0.06033 -0.01815 -0.00559

Co7 moved by -0.01500 0.00000 0.00000
F1 -0.00019 -0.00004 0.00008
F2 0.00019 0.00014 0.00028
F3 -0.00005 -0.00136 -0.00117
F4 0.00539 -0.00131 0.00151
F5 -0.00362 -0.00386 -0.00040
F6 0.00626 0.00198 -0.00166
F7 -0.00105 -0.00045 0.00273
F8 0.00331 0.00772 -0.00222
F9 0.00282 -0.00229 0.00277
F10 -0.00039 -0.00120 -0.00348
F11 -0.00019 0.00018 0.00018
F12 0.00070 0.00077 -0.00390
F13 0.00027 -0.00059 -0.00012
F14 0.00381 -0.00128 -0.00015
F15 -0.00373 -0.00556 0.00060
F16 -0.01676 0.00578 0.00250
F17 -0.00073 0.00366 -0.00076
F18 0.00379 -0.00280 0.00430
F19 -0.00058 -0.00035 -0.00016
F20 0.00011 0.00023 -0.00341
F21 -0.00019 -0.00038 0.00041
F22 -0.00204 0.00141 0.00063
F23 -0.00001 -0.00019 -0.00151
F24 -0.05359 0.01811 -0.02608
F25 -0.03347 -0.05935 0.02692
F26 -0.00079 -0.00370 0.00070
F27 -0.00459 0.00152 0.00669
F28 0.00257 0.00186 0.00228
F29 0.00421 0.00227 -0.00102
F30 0.00082 0.00300 -0.00069
F31 -0.00124 -0.00008 0.00022
F32 0.00081 0.00025 -0.00087
F33 0.00332 0.00172 -0.00207
F34 -0.04456 0.00876 -0.02393
F35 -0.03924 -0.06362 0.02423
F36 0.00144 -0.00022 0.00406
F37 0.00099 0.00109 0.00042
F38 -0.00198 -0.00084 0.00159
F39 -0.01369 0.00554 0.00443
F40 -0.00011 -0.00135 -0.00466
V1 0.00398 -0.00583 -0.00487
V2 -0.00362 -0.00583 -0.00003
Co1 -0.00035 0.00028 -0.00053
Co2 0.00423 0.00143 -0.00534
Co3 0.00083 -0.00077 0.00144
Co4 0.00006 -0.00004 0.00111
Co5 -0.06094 0.01845 0.00576
Co6 -0.00190 -0.00088 -0.00026
Co7 0.29787 0.06066 -0.01959
Co8 -0.00002 0.00118 0.00269
Co9 0.00170 -0.00202 0.00561
Co10 -0.05988 0.01819 0.00477

Co7 moved by 0.00000 0.01500 -0.00001
F1 0.00109 -0.00167 0.00155
F2 0.00299 -0.00465 -0.00137
F3 0.00005 -0.00311 -0.00397
F4 0.00933 -0.01833 -0.00111
F5 -0.00835 -0.01767 0.00039
F6 0.00207 0.00138 -0.01191
F7 -0.00442 0.00646 0.00106
F8 0.00154 0.00101 0.00328
F9 -0.00254 -0.00396 0.01157
F10 -0.00069 -0.00196 -0.00279
F11 -0.00143 -0.00248 0.00148
F12 0.00086 0.00132 -0.00410
F13 -0.00195 -0.00465 -0.00089
F14 0.00658 -0.01683 -0.00203
F15 -0.00938 -0.02020 0.00156
F16 -0.01363 0.02749 0.03231
F17 -0.00075 0.00225 -0.00347
F18 0.00220 -0.00816 0.01263
F19 -0.00019 -0.00733 0.00349
F20 0.00052 -0.00040 -0.00283
F21 -0.00153 0.00101 -0.00212
F22 -0.00188 0.00657 0.00492
F23 0.00062 0.00018 0.00130
F24 -0.04120 0.02869 -0.01149
F25 0.05072 0.10297 -0.03803
F26 -0.00274 -0.01106 0.00011
F27 -0.00617 0.00120 0.00907
F28 0.00031 0.00143 -0.00182
F29 -0.00032 -0.00117 -0.01498
F30 0.00063 0.00505 -0.00194
F31 -0.00139 0.00146 -0.00237
F32 0.00082 -0.00098 -0.00108
F33 0.00535 0.00728 0.00510
F34 -0.03626 0.02570 -0.01027
F35 0.06775 0.11861 -0.04002
F36 0.00389 -0.00218 0.00661
F37 0.00217 -0.00593 0.00044
F38 0.00033 0.00004 -0.00351
F39 -0.00503 0.02992 0.02044
F40 -0.00003 -0.00219 -0.00462
V1 0.01125 -0.00964 0.02915
V2 -0.00288 0.01497 -0.01498
Co1 0.00034 0.00617 0.01356
Co2 -0.00101 0.04821 -0.00860
Co3 0.00033 0.00123 0.00119
Co4 -0.00007 0.01147 -0.00101
Co5 0.01881 0.04991 0.01435
Co6 0.00049 -0.00078 -0.01285
Co7 -0.06132 -0.38427 0.00443
Co8 -0.00140 0.00224 0.00067
Co9 -0.00340 -0.02273 0.01172
Co10 0.01887 0.04809 0.01180

Co7 moved by 0.00000 -0.01500 0.00001
F1 -0.00168 0.00144 -0.00112
F2 -0.00237 0.00500 0.00182
F3 -0.00042 0.00096 0.00227
F4 -0.00635 0.01700 0.00162
F5 0.00742 0.01870 -0.00095
F6 0.00024 -0.00157 0.01152
F7 0.00385 -0.01281 0.00165
F8 0.00349 0.00909 -0.00453
F9 0.00241 0.00452 -0.01426
F10 -0.00015 -0.00053 -0.00382
F11 0.00120 0.00293 -0.00100
F12 0.00055 0.00010 -0.00311
F13 0.00227 0.00359 0.00062
F14 -0.00751 0.01590 0.00082
F15 0.00796 0.01856 0.00011
F16 0.01212 -0.02659 -0.03342
F17 -0.00121 0.00470 0.00216
F18 -0.00328 0.00721 -0.01113
F19 -0.00019 0.00506 -0.00327
F20 -0.00020 0.00076 -0.00368
F21 0.00059 -0.00130 0.00304
F22 0.00189 -0.00455 -0.00639
F23 -0.00102 -0.00092 -0.00397
F24 0.03917 -0.02724 0.01183
F25 -0.05861 -0.11012 0.04083
F26 0.00043 0.00303 0.00083
F27 -0.00414 0.00193 0.00481
F28 0.00778 0.00277 0.00752
F29 -0.00004 0.00421 0.01513
F30 0.00100 0.00013 0.00232
F31 0.00093 -0.00105 0.00429
F32 0.00101 0.00146 -0.00012
F33 -0.00399 -0.00608 -0.00611
F34 0.03721 -0.02676 0.01044
F35 -0.05958 -0.11111 0.03765
F36 -0.00103 0.00134 0.00212
F37 0.00036 0.00640 0.00061
F38 -0.00427 -0.00168 0.00602
F39 0.00404 -0.03296 -0.02110
F40 -0.00032 -0.00037 -0.00393
V1 -0.01180 0.00497 -0.03345
V2 0.00314 -0.01976 0.01342
Co1 -0.00056 -0.00632 -0.01330
Co2 0.00119 -0.04627 0.00568
Co3 0.00125 -0.00302 0.00033
Co4 -0.00007 -0.01092 0.00151
Co5 -0.02089 -0.04792 -0.01345
Co6 0.00054 0.00139 0.01805
Co7 0.06154 0.38392 -0.00508
Co8 0.00168 0.00083 0.00279
Co9 0.00228 0.02062 -0.01198
Co10 -0.01789 -0.04867 -0.01265

Co7 moved by 0.00157 0.00264 0.01468
F1 -0.00136 0.00177 -0.00231
F2 0.00117 -0.00493 -0.00048
F3 0.00160 -0.00586 -0.00676
F4 0.00078 0.00025 0.00410
F5 0.00025 -0.00063 0.00415
F6 -0.00871 -0.00978 0.01471
F7 -0.00578 -0.00125 -0.00324
F8 0.00481 0.01213 -0.00115
F9 -0.00165 0.00236 0.00752
F10 0.00004 -0.00026 -0.00582
F11 0.00061 0.00237 -0.00257
F12 0.00136 0.00331 -0.00963
F13 -0.00114 -0.00317 0.00031
F14 -0.00134 0.00091 0.00323
F15 0.00009 -0.00283 0.00579
F16 -0.02321 0.03563 0.08793
F17 -0.00241 -0.00679 -0.00370
F18 -0.00019 -0.00023 0.00480
F19 -0.00090 -0.00050 0.00705
F20 -0.00056 0.00116 -0.00570
F21 0.00585 -0.00586 -0.00360
F22 -0.00613 0.01070 -0.00443
F23 -0.00177 0.00119 -0.00692
F24 0.01451 0.00019 0.02707
F25 -0.00323 -0.00221 0.01660
F26 -0.00132 -0.00499 0.00084
F27 -0.00392 0.00178 0.00512
F28 -0.00619 -0.00234 -0.00635
F29 -0.00195 -0.00380 0.01029
F30 0.00157 0.00787 -0.01140
F31 -0.00904 -0.00551 -0.00669
F32 0.00005 -0.00018 -0.00411
F33 0.00931 0.00972 -0.00064
F34 0.01283 0.00166 0.02738
F35 -0.00067 -0.00431 0.01178
F36 0.00025 0.00028 0.00246
F37 -0.00016 0.00172 0.00541
F38 -0.00030 -0.00106 -0.00801
F39 -0.00440 0.04813 0.08756
F40 0.00051 -0.00334 -0.01071
V1 0.04599 0.02480 0.05559
V2 -0.00145 -0.00974 0.00084
Co1 0.00077 0.01427 0.00382
Co2 0.00287 0.00427 -0.01652
Co3 0.00017 -0.00136 0.01375
Co4 -0.00034 0.00333 -0.00025
Co5 0.00389 -0.00002 -0.03581
Co6 0.00346 -0.01486 0.00635
Co7 -0.02256 -0.06911 -0.30457
Co8 -0.00062 -0.00281 0.01697
Co9 -0.00668 -0.01674 0.05903
Co10 0.00522 -0.00532 -0.02908

Co7 moved by -0.00157 -0.00264 -0.01468
F1 0.00076 -0.00197 0.00275
F2 -0.00051 0.00518 0.00098
F3 -0.00195 0.00366 0.00504
F4 0.00216 -0.00163 -0.00364
F5 -0.00123 0.00177 -0.00468
F6 0.01112 0.00972 -0.01532
F7 0.00529 -0.00509 0.00605
F8 0.00021 -0.00210 -0.00017
F9 0.00150 -0.00178 -0.01003
F10 -0.00089 -0.00225 -0.00079
F11 -0.00082 -0.00192 0.00308
F12 0.00005 -0.00191 0.00244
F13 0.00143 0.00206 -0.00054
F14 0.00045 -0.00180 -0.00439
F15 -0.00145 0.00111 -0.00416
F16 0.02211 -0.04049 -0.09912
F17 0.00046 0.01384 0.00241
F18 -0.00093 -0.00068 -0.00341
F19 0.00051 -0.00182 -0.00665
F20 0.00089 -0.00081 -0.00081
F21 -0.00677 0.00555 0.00447
F22 0.00611 -0.00854 0.00303
F23 0.00136 -0.00190 0.00426
F24 -0.01444 0.00127 -0.02593
F25 0.00271 0.00398 -0.01809
F26 -0.00099 -0.00303 0.00006
F27 -0.00636 0.00134 0.00872
F28 0.01430 0.00655 0.01205
F29 0.00159 0.00676 -0.00992
F30 -0.00006 -0.00292 0.01188
F31 0.00827 0.00576 0.00843
F32 0.00179 0.00064 0.00294
F33 -0.00771 -0.00831 -0.00020
F34 -0.01371 -0.00251 -0.02797
F35 0.00042 0.00214 -0.00992
F36 0.00258 -0.00111 0.00622
F37 0.00273 -0.00124 -0.00447
F38 -0.00358 -0.00053 0.01056
F39 0.00249 -0.04606 -0.07840
F40 -0.00087 0.00080 0.00218
V1 -0.04699 -0.03002 -0.06057
V2 0.00169 0.00497 -0.00209
Co1 -0.00088 -0.01414 -0.00367
Co2 -0.00270 -0.00235 0.01360
Co3 0.00139 -0.00037 -0.01224
Co4 0.00020 -0.00268 0.00056
Co5 -0.00564 0.00228 0.03703
Co6 -0.00246 0.01523 -0.00128
Co7 0.02429 0.07050 0.30386
Co8 0.00094 0.00587 -0.01352
Co9 0.00560 0.01452 -0.05859
Co10 -0.00447 0.00443 0.02802

Co8 moved by 0.01500 0.00000 0.00000
F1 0.01554 -0.00406 0.00302
F2 0.00034 -0.00045 0.00057
F3 -0.00146 -0.00117 -0.00015
F4 0.00194 -0.00107 -0.00007
F5 -0.00063 0.00028 -0.00017
F6 0.00142 0.00016 -0.00079
F7 -0.00037 -0.00279 0.00128
F8 0.00257 0.00487 -0.00065
F9 0.00031 -0.00208 -0.00738
F10 0.02069 0.02799 -0.00727
F11 -0.00773 -0.00516 0.00392
F12 -0.00370 0.00404 -0.00562
F13 0.00015 -0.00128 0.00048
F14 -0.00030 -0.00087 -0.00056
F15 -0.00109 -0.00124 0.00069
F16 -0.00078 0.00043 0.00027
F17 -0.00106 0.00359 -0.00079
F18 -0.00053 -0.00059 0.00071
F19 -0.00024 -0.00161 0.00115
F20 0.09726 -0.03090 0.01537
F21 0.00197 -0.00282 0.00203
F22 -0.00828 0.00590 -0.00152
F23 0.05688 -0.02295 0.00330
F24 0.00001 0.00070 0.00052
F25 -0.00002 0.00113 -0.00057
F26 -0.00125 -0.00474 0.00060
F27 -0.00300 0.00102 0.00563
F28 0.00424 0.00228 0.00278
F29 -0.00031 0.00168 0.00125
F30 0.03275 0.02566 -0.00123
F31 -0.00389 -0.00057 0.00018
F32 0.00249 0.00222 0.00356
F33 0.00939 0.00767 0.00034
F34 -0.00098 0.00028 -0.00025
F35 0.00031 -0.00038 0.00065
F36 0.00147 -0.00095 0.00542
F37 0.00137 0.00008 0.00033
F38 -0.00197 -0.00064 0.00117
F39 0.00011 -0.00085 0.00191
F40 0.01555 -0.03259 -0.06108
V1 -0.00051 -0.00328 -0.00152
V2 -0.00248 0.00044 -0.00214
Co1 -0.00078 0.00129 -0.00145
Co2 0.00016 0.00195 -0.00175
Co3 0.05047 -0.01917 -0.00463
Co4 0.00039 0.00132 -0.00626
Co5 -0.00128 -0.00004 0.00310
Co6 0.00326 0.01269 0.04850
Co7 0.00048 -0.00145 -0.00123
Co8 -0.28056 0.03041 0.02300
Co9 0.00124 0.00552 -0.02364
Co10 0.00041 0.00013 -0.00098

Co8 moved by -0.01500 0.00000 0.00000
F1 -0.01613 0.00381 -0.00256
F2 0.00030 0.00078 -0.00007
F3 0.00109 -0.00102 -0.00157
F4 0.00096 -0.00021 0.00058
F5 -0.00038 0.00084 -0.00041
F6 0.00089 -0.00031 0.00033
F7 -0.00017 -0.00360 0.00145
F8 0.00248 0.00525 -0.00066
F9 -0.00041 0.00268 0.00466
F10 -0.02314 -0.03345 0.00130
F11 0.00755 0.00577 -0.00331
F12 0.00503 -0.00262 -0.00155
F13 0.00016 0.00019 -0.00072
F14 -0.00056 -0.00010 -0.00065
F15 -0.00022 -0.00048 0.00099
F16 -0.00079 0.00012 0.00026
F17 -0.00091 0.00345 -0.00053
F18 -0.00056 -0.00038 0.00081
F19 -0.00012 -0.00071 -0.00084
F20 -0.08769 0.02585 -0.02018
F21 -0.00287 0.00247 -0.00110
F22 0.00830 -0.00387 0.00017
F23 -0.06262 0.02429 -0.00912
F24 0.00004 0.00045 0.00028
F25 -0.00105 -0.00022 -0.00012
F26 -0.00106 -0.00333 0.00033
F27 -0.00729 0.00209 0.00823
F28 0.00394 0.00197 0.00301
F29 -0.00003 0.00136 -0.00101
F30 -0.03052 -0.01843 0.00071
F31 0.00340 0.00094 0.00173
F32 -0.00065 -0.00169 -0.00467
F33 -0.00807 -0.00650 -0.00128
F34 0.00001 -0.00106 0.00002
F35 0.00032 -0.00057 0.00046
F36 0.00131 0.00011 0.00324
F37 0.00118 0.00041 0.00067
F38 -0.00197 -0.00098 0.00141
F39 -0.00075 -0.00168 -0.00364
F40 -0.01479 0.02951 0.05097
V1 -0.00036 -0.00164 -0.00306
V2 0.00276 -0.00518 0.00072
Co1 0.00056 -0.00136 0.00161
Co2 0.00002 -0.00002 -0.00117
Co3 -0.04837 0.01674 0.00617
Co4 -0.00073 -0.00067 0.00657
Co5 -0.00067 0.00196 -0.00224
Co6 -0.00198 -0.01225 -0.04390
Co7 0.00018 0.00163 -0.00015
Co8 0.27629 -0.02195 -0.01596
Co9 -0.00240 -0.00773 0.02363
Co10 0.00045 -0.00068 0.00018

Co8 moved by 0.00000 0.01500 -0.00001
F1 -0.00823 0.01358 -0.00772
F2 0.00270 -0.00469 -0.00205
F3 0.00405 -0.01488 -0.01187
F4 0.00032 0.00095 0.00020
F5 -0.00114 -0.00042 -0.00042
F6 0.00168 0.00027 -0.00137
F7 0.00079 -0.00692 0.00123
F8 0.00253 0.00528 0.00043
F9 -0.00084 0.00426 -0.00008
F10 0.02691 0.08182 -0.02438
F11 0.00214 0.00784 -0.00973
F12 -0.00220 -0.00675 0.00209
F13 -0.00290 -0.00517 -0.00247
F14 0.00014 -0.00134 -0.00084
F15 0.00053 0.00077 0.00046
F16 -0.00116 -0.00027 -0.00031
F17 -0.00099 0.00327 -0.00132
F18 0.00051 -0.00126 0.00383
F19 0.00072 -0.00045 -0.00691
F20 -0.05054 0.04411 -0.01503
F21 0.00731 -0.01221 0.00436
F22 -0.00478 0.00861 0.00369
F23 -0.01649 0.02966 -0.00393
F24 0.00118 -0.00102 0.00081
F25 -0.00004 0.00145 0.00036
F26 0.00051 0.00108 0.00070
F27 -0.00988 0.00459 0.01318
F28 0.00096 -0.00001 -0.00136
F29 -0.00045 -0.00039 0.00091
F30 0.02462 0.04711 -0.00709
F31 -0.00832 -0.01041 0.00224
F32 0.00060 -0.00385 -0.01130
F33 0.00557 0.00491 0.00464
F34 -0.00099 0.00050 0.00065
F35 -0.00094 -0.00223 0.00131
F36 0.00308 0.00129 0.00658
F37 0.00029 0.00134 0.00278
F38 -0.00221 -0.00197 0.00118
F39 -0.00021 -0.00315 0.00690
F40 -0.03072 0.09870 0.15472
V1 0.00218 0.00626 0.00458
V2 0.00166 -0.01382 -0.01404
Co1 -0.00300 0.02287 0.00375
Co2 0.00001 0.00002 0.00098
Co3 0.01670 0.03544 0.01254
Co4 -0.00518 0.00866 0.02468
Co5 -0.00115 -0.00313 -0.00032
Co6 0.01021 -0.03662 -0.00474
Co7 0.00066 0.00080 -0.00525
Co8 0.02707 -0.33207 -0.08064
Co9 0.00621 0.02337 -0.04426
Co10 0.00050 0.00421 -0.00234

Co8 moved by 0.00000 -0.01500 0.00001
F1 0.00770 -0.01415 0.00770
F2 -0.00205 0.00500 0.00258
F3 -0.00441 0.01277 0.01026
F4 0.00258 -0.00223 0.00030
F5 0.00013 0.00154 -0.00015
F6 0.00066 -0.00041 0.00084
F7 -0.00132 0.00050 0.00147
F8 0.00251 0.00482 -0.00174
F9 0.00074 -0.00371 -0.00271
F10 -0.03310 -0.09153 0.01955
F11 -0.00235 -0.00744 0.01030
F12 0.00358 0.00812 -0.00925
F13 0.00321 0.00407 0.00226
F14 -0.00100 0.00036 -0.00036
F15 -0.00185 -0.00248 0.00121
F16 -0.00043 0.00080 0.00078
F17 -0.00099 0.00379 -0.00002
F18 -0.00160 0.00029 -0.00233
F19 -0.00110 -0.00188 0.00722
F20 0.05327 -0.04403 0.00904
F21 -0.00824 0.01187 -0.00337
F22 0.00469 -0.00648 -0.00512
F23 0.01554 -0.03039 0.00092
F24 -0.00113 0.00217 -0.00003
F25 -0.00103 -0.00053 -0.00107
F26 -0.00281 -0.00912 0.00023
F27 -0.00039 -0.00150 0.00061
F28 0.00714 0.00421 0.00705
F29 0.00012 0.00342 -0.00070
F30 -0.02009 -0.03758 0.00426
F31 0.00786 0.01083 -0.00027
F32 0.00113 0.00434 0.01027
F33 -0.00414 -0.00361 -0.00558
F34 0.00001 -0.00128 -0.00090
F35 0.00157 0.00128 -0.00021
F36 -0.00023 -0.00214 0.00210
F37 0.00226 -0.00085 -0.00179
F38 -0.00171 0.00035 0.00137
F39 -0.00040 0.00059 -0.00872
F40 0.02893 -0.10052 -0.15663
V1 -0.00297 -0.01115 -0.00895
V2 -0.00149 0.00908 0.01266
Co1 0.00275 -0.02299 -0.00369
Co2 0.00018 0.00190 -0.00388
Co3 -0.01511 -0.03724 -0.01107
Co4 0.00502 -0.00792 -0.02452
Co5 -0.00081 0.00504 0.00128
Co6 -0.00904 0.03723 0.01021
Co7 0.00000 -0.00061 0.00397
Co8 -0.02490 0.33781 0.07910
Co9 -0.00728 -0.02563 0.04398
Co10 0.00036 -0.00477 0.00158

Co8 moved by 0.00157 0.00264 0.01468
F1 -0.00053 -0.00786 0.00171
F2 0.00319 -0.00292 -0.00073
F3 -0.00224 0.00225 0.00545
F4 0.00208 -0.00176 -0.00304
F5 -0.00063 0.00021 -0.00312
F6 0.00425 0.00185 -0.00888
F7 0.00025 -0.00493 -0.00036
F8 0.00421 0.00953 -0.00309
F9 -0.00063 0.00007 -0.01601
F10 0.00746 0.00679 0.01055
F11 -0.00300 -0.00642 0.00659
F12 0.00012 0.00107 0.00119
F13 -0.00274 -0.00602 -0.00125
F14 -0.00002 -0.00150 -0.00349
F15 -0.00100 -0.00135 -0.00242
F16 -0.00320 -0.00222 -0.00858
F17 -0.00040 0.00100 -0.00296
F18 -0.00396 0.00295 -0.01030
F19 0.00222 -0.00382 -0.01172
F20 0.01196 0.00105 0.01565
F21 -0.00274 0.00272 0.00047
F22 -0.00257 0.00555 -0.00444
F23 0.03640 -0.01382 0.02763
F24 -0.00035 0.00105 -0.00206
F25 0.00001 0.00159 -0.00364
F26 -0.00028 -0.00217 -0.00367
F27 0.00004 0.00304 -0.00083
F28 -0.00054 -0.00107 -0.00315
F29 0.00054 0.00142 -0.00614
F30 -0.00989 -0.01492 0.02387
F31 0.00069 0.00308 0.00097
F32 0.00585 -0.00264 0.00999
F33 0.00366 0.00712 -0.00357
F34 -0.00076 0.00002 -0.00324
F35 0.00099 0.00067 -0.00212
F36 -0.00214 0.00372 -0.00276
F37 0.00565 -0.00266 -0.01067
F38 -0.00104 -0.00144 -0.00027
F39 0.00066 0.00053 -0.00833
F40 -0.06010 0.17282 0.30582
V1 0.00250 0.00723 0.01700
V2 -0.00543 -0.01687 0.03430
Co1 0.00115 0.00135 -0.00193
Co2 -0.00131 0.00573 0.01619
Co3 0.00338 -0.00927 -0.02559
Co4 -0.01392 0.02967 0.01099
Co5 -0.00220 -0.00085 0.01901
Co6 0.03008 -0.00405 0.04367
Co7 -0.00053 -0.00097 0.01402
Co8 -0.00073 -0.14195 -0.42791
Co9 -0.00442 -0.02028 0.00712
Co10 -0.00006 -0.00235 0.01412

Co8 moved by -0.00157 -0.00264 -0.01468
F1 0.00018 0.00626 -0.00431
F2 -0.00258 0.00330 0.00119
F3 0.00191 -0.00449 -0.00724
F4 0.00082 0.00049 0.00353
F5 -0.00037 0.00092 0.00252
F6 -0.00192 -0.00199 0.00836
F7 -0.00077 -0.00152 0.00307
F8 0.00086 0.00064 0.00178
F9 0.00054 0.00047 0.01328
F10 -0.00809 -0.00860 -0.01716
F11 0.00279 0.00689 -0.00619
F12 0.00126 0.00025 -0.00826
F13 0.00306 0.00500 0.00097
F14 -0.00085 0.00054 0.00226
F15 -0.00031 -0.00036 0.00408
F16 0.00160 0.00274 0.00904
F17 -0.00157 0.00599 0.00162
F18 0.00286 -0.00388 0.01175
F19 -0.00260 0.00152 0.01192
F20 -0.01206 -0.00057 -0.02250
F21 0.00183 -0.00303 0.00042
F22 0.00258 -0.00353 0.00300
F23 -0.03882 0.01405 -0.03088
F24 0.00041 0.00010 0.00284
F25 -0.00108 -0.00069 0.00293
F26 -0.00198 -0.00576 0.00454
F27 -0.01029 0.00017 0.01461
F28 0.00862 0.00522 0.00882
F29 -0.00087 0.00162 0.00628
F30 0.01169 0.02076 -0.02342
F31 -0.00113 -0.00266 0.00095
F32 -0.00409 0.00314 -0.01127
F33 -0.00231 -0.00594 0.00258
F34 -0.00021 -0.00081 0.00299
F35 -0.00036 -0.00162 0.00322
F36 0.00501 -0.00448 0.01142
F37 -0.00308 0.00315 0.01161
F38 -0.00292 -0.00021 0.00285
F39 -0.00132 -0.00312 0.00657
F40 0.05307 -0.15945 -0.29072
V1 -0.00325 -0.01194 -0.02141
V2 0.00549 0.01175 -0.03550
Co1 -0.00141 -0.00147 0.00228
Co2 0.00148 -0.00381 -0.01900
Co3 -0.00171 0.00791 0.02723
Co4 0.01394 -0.02942 -0.01055
Co5 0.00025 0.00277 -0.01805
Co6 -0.02971 0.00487 -0.03882
Co7 0.00119 0.00117 -0.01530
Co8 0.00999 0.12786 0.41173
Co9 0.00328 0.01806 -0.00686
Co10 0.00092 0.00177 -0.01479

Co9 moved by 0.01500 0.00000 0.00000
F1 0.00123 -0.00370 0.00024
F2 0.00485 -0.00568 0.00277
F3 -0.00504 -0.00198 -0.00151
F4 0.00176 -0.00098 0.00007
F5 -0.00021 0.00056 -0.00003
F6 0.00116 -0.00006 -0.00026
F7 -0.00025 -0.00317 0.00141
F8 0.00247 0.00493 -0.00056
F9 -0.00280 -0.00188 -0.00591
F10 -0.00122 -0.00222 -0.00336
F11 -0.00201 -0.00033 0.00003
F12 0.00071 0.00039 -0.00362
F13 -0.00240 -0.00150 0.00045
F14 -0.00076 -0.00036 -0.00045
F15 -0.00098 -0.00101 0.00091
F16 -0.00064 0.00065 0.00079
F17 -0.00097 0.00362 -0.00063
F18 -0.00044 -0.00057 0.00104
F19 0.00029 -0.00074 0.00139
F20 0.00114 -0.00110 -0.00308
F21 0.02638 -0.03727 -0.01918
F22 0.02222 -0.02745 -0.01472
F23 -0.00602 -0.00108 0.00155
F24 0.00081 0.00050 0.00071
F25 0.00162 0.00151 -0.00167
F26 -0.00119 -0.00409 0.00057
F27 -0.00527 0.00155 0.00712
F28 0.00433 0.00223 0.00311
F29 -0.00396 0.00015 -0.00115
F30 0.00889 0.00635 -0.01352
F31 0.07757 0.02570 0.03002
F32 0.00157 0.00027 -0.00153
F33 0.06166 0.01340 0.02927
F34 -0.00279 0.00067 0.00058
F35 0.00001 -0.00067 0.00069
F36 0.00156 -0.00052 0.00459
F37 0.00113 0.00031 0.00088
F38 -0.00186 -0.00077 0.00120
F39 0.01337 0.00917 -0.01784
F40 -0.00042 -0.00155 -0.00345
V1 -0.00103 -0.00285 -0.00266
V2 0.00021 -0.00203 -0.00166
Co1 0.05775 0.01750 -0.00472
Co2 0.00009 0.00115 -0.00297
Co3 0.00048 0.00122 0.00231
Co4 -0.00511 0.00307 0.00362
Co5 0.00070 0.00079 0.00324
Co6 0.05130 0.01462 -0.00002
Co7 -0.00195 -0.00260 -0.00592
Co8 0.00212 0.00840 -0.00361
Co9 -0.30075 -0.01167 0.01466
Co10 0.00065 -0.00088 0.00081

Co9 moved by -0.01500 0.00000 0.00000
F1 -0.00186 0.00350 0.00011
F2 -0.00404 0.00581 -0.00220
F3 0.00451 -0.00019 0.00005
F4 0.00114 -0.00031 0.00045
F5 -0.00078 0.00060 -0.00054
F6 0.00115 -0.00009 -0.00022
F7 -0.00028 -0.00325 0.00130
F8 0.00257 0.00520 -0.00075
F9 0.00274 0.00252 0.00321
F10 0.00034 -0.00031 -0.00327
F11 0.00182 0.00080 0.00045
F12 0.00070 0.00102 -0.00359
F13 0.00268 0.00035 -0.00074
F14 -0.00012 -0.00059 -0.00073
F15 -0.00034 -0.00071 0.00078
F16 -0.00096 -0.00015 -0.00035
F17 -0.00100 0.00342 -0.00071
F18 -0.00065 -0.00038 0.00047
F19 -0.00068 -0.00157 -0.00102
F20 -0.00078 0.00140 -0.00344
F21 -0.02913 0.04013 0.02135
F22 -0.02134 0.02709 0.01274
F23 0.00553 0.00050 -0.00428
F24 -0.00082 0.00069 0.00007
F25 -0.00279 -0.00072 0.00100
F26 -0.00112 -0.00394 0.00036
F27 -0.00502 0.00158 0.00674
F28 0.00381 0.00199 0.00263
F29 0.00365 0.00278 0.00139
F30 -0.00742 -0.00112 0.01298
F31 -0.07090 -0.02069 -0.02584
F32 0.00024 0.00018 0.00028
F33 -0.06694 -0.01590 -0.03317
F34 0.00190 -0.00151 -0.00077
F35 0.00071 -0.00022 0.00037
F36 0.00129 -0.00031 0.00412
F37 0.00141 0.00019 0.00014
F38 -0.00207 -0.00085 0.00136
F39 -0.01410 -0.01163 0.01604
F40 0.00003 -0.00101 -0.00506
V1 0.00023 -0.00202 -0.00180
V2 -0.00001 -0.00280 0.00022
Co1 -0.05732 -0.01674 0.00469
Co2 0.00008 0.00072 -0.00003
Co3 0.00113 -0.00297 -0.00072
Co4 0.00493 -0.00238 -0.00319
Co5 -0.00261 0.00116 -0.00247
Co6 -0.05065 -0.01487 0.00518
Co7 0.00256 0.00307 0.00509
Co8 -0.00155 -0.00509 0.00708
Co9 0.29988 0.00737 -0.01403
Co10 0.00023 0.00023 -0.00171

Co9 moved by 0.00000 0.01500 -0.00001
F1 0.00379 -0.01505 0.00045
F2 0.00318 -0.01404 -0.00076
F3 0.00776 -0.01775 -0.01322
F4 0.00343 -0.00293 -0.00087
F5 -0.00297 -0.00400 0.00173
F6 0.00196 0.00063 -0.00181
F7 -0.00041 -0.00222 0.00169
F8 0.00227 0.00387 0.00006
F9 0.00322 -0.00444 -0.01619
F10 -0.00514 -0.00931 -0.00200
F11 -0.00507 -0.01329 0.00405
F12 0.00072 -0.00190 -0.00391
F13 -0.00550 -0.01339 0.00077
F14 0.00185 -0.00462 0.00065
F15 -0.00229 -0.00321 0.00022
F16 0.00030 0.00248 0.00306
F17 -0.00104 0.00456 -0.00056
F18 0.00083 -0.00235 0.00548
F19 -0.00064 -0.00747 -0.00020
F20 0.00515 -0.00814 -0.00104
F21 -0.03624 0.08320 0.04420
F22 -0.02111 0.06480 0.02558
F23 0.00233 -0.00301 0.00647
F24 -0.00010 0.00195 0.00301
F25 0.00327 0.00750 -0.00337
F26 -0.00134 -0.00506 0.00109
F27 -0.00585 0.00131 0.00834
F28 0.00492 0.00287 0.00362
F29 -0.00115 0.00209 0.01714
F30 0.00330 0.04335 -0.05612
F31 0.04473 0.04002 0.01919
F32 -0.00050 -0.00655 -0.00112
F33 0.03346 0.03491 0.01361
F34 -0.00374 0.00438 -0.00312
F35 -0.00002 0.00019 0.00285
F36 0.00287 -0.00139 0.00632
F37 0.00084 -0.00011 0.00206
F38 -0.00151 -0.00044 0.00110
F39 0.00683 0.02963 -0.03069
F40 -0.00138 -0.00157 0.00180
V1 -0.00291 -0.00649 -0.00382
V2 -0.00116 0.00193 -0.00833
Co1 -0.01866 0.04001 -0.01055
Co2 0.00022 0.01121 -0.00276
Co3 -0.00097 0.02220 0.00354
Co4 0.00103 0.03716 0.00388
Co5 -0.00236 -0.00054 0.01276
Co6 -0.01551 0.03840 -0.00020
Co7 0.00131 -0.02156 -0.01291
Co8 0.00680 0.02621 -0.02295
Co9 -0.00958 -0.34092 0.01673
Co10 0.00073 0.00690 -0.01494

Co9 moved by 0.00000 -0.01500 0.00001
F1 -0.00428 0.01484 -0.00008
F2 -0.00240 0.01413 0.00137
F3 -0.00828 0.01585 0.01184
F4 -0.00052 0.00165 0.00139
F5 0.00199 0.00513 -0.00227
F6 0.00035 -0.00078 0.00134
F7 -0.00012 -0.00419 0.00103
F8 0.00277 0.00625 -0.00137
F9 -0.00335 0.00498 0.01342
F10 0.00428 0.00678 -0.00462
F11 0.00481 0.01375 -0.00360
F12 0.00067 0.00331 -0.00328
F13 0.00585 0.01229 -0.00098
F14 -0.00275 0.00370 -0.00183
F15 0.00097 0.00150 0.00147
F16 -0.00190 -0.00196 -0.00256
F17 -0.00094 0.00248 -0.00077
F18 -0.00192 0.00139 -0.00398
F19 0.00026 0.00517 0.00058
F20 -0.00480 0.00848 -0.00550
F21 0.02993 -0.07772 -0.04002
F22 0.02509 -0.06802 -0.02992
F23 -0.00278 0.00220 -0.00918
F24 0.00015 -0.00080 -0.00223
F25 -0.00435 -0.00665 0.00271
F26 -0.00096 -0.00297 -0.00017
F27 -0.00445 0.00182 0.00553
F28 0.00323 0.00135 0.00214
F29 0.00093 0.00079 -0.01721
F30 -0.00207 -0.03820 0.05992
F31 -0.04271 -0.03926 -0.01636
F32 0.00229 0.00696 -0.00013
F33 -0.03403 -0.03391 -0.01578
F34 0.00276 -0.00519 0.00290
F35 0.00067 -0.00110 -0.00172
F36 -0.00002 0.00055 0.00239
F37 0.00170 0.00061 -0.00103
F38 -0.00243 -0.00119 0.00148
F39 -0.00723 -0.03341 0.02816
F40 0.00100 -0.00100 -0.01029
V1 0.00210 0.00161 -0.00071
V2 0.00136 -0.00675 0.00687
Co1 0.01829 -0.04019 0.01077
Co2 -0.00002 -0.00932 -0.00026
Co3 0.00266 -0.02400 -0.00196
Co4 -0.00126 -0.03637 -0.00342
Co5 0.00040 0.00248 -0.01190
Co6 0.01679 -0.03764 0.00535
Co7 -0.00063 0.02183 0.01153
Co8 -0.00649 -0.02285 0.02648
Co9 0.00922 0.33918 -0.01974
Co10 0.00011 -0.00757 0.01423

Co9 moved by 0.00157 0.00264 0.01468
F1 0.00352 0.00165 0.01169
F2 0.00213 -0.00222 0.00530
F3 0.00298 -0.00768 -0.00194
F4 0.00327 -0.00405 -0.00081
F5 0.00020 0.00330 -0.00041
F6 0.00369 0.00124 -0.00821
F7 -0.00025 -0.00373 -0.00095
F8 0.00292 0.00644 -0.00258
F9 0.00047 -0.00277 0.00102
F10 0.00251 0.00281 -0.00345
F11 -0.00165 -0.00490 0.00771
F12 0.00110 0.00131 -0.00624
F13 -0.00238 -0.00515 0.00438
F14 -0.00092 0.00100 0.00013
F15 -0.00274 -0.00390 0.00019
F16 -0.00442 -0.00376 -0.01364
F17 -0.00113 0.00314 -0.00308
F18 -0.00264 0.00192 -0.00507
F19 -0.00114 -0.00400 0.00814
F20 -0.00425 0.00694 -0.00429
F21 -0.01140 0.03810 0.03238
F22 -0.00672 0.02920 0.03313
F23 0.00436 0.00517 0.01961
F24 -0.00618 0.00669 -0.00260
F25 -0.00565 -0.00655 -0.00641
F26 -0.00124 -0.00401 -0.00149
F27 -0.00262 0.00116 0.00319
F28 -0.00037 0.00014 -0.00373
F29 -0.00349 0.00875 0.02066
F30 -0.00220 -0.03647 0.11497
F31 0.03695 0.02055 0.03075
F32 0.00154 -0.00228 0.00466
F33 0.03562 0.01526 0.03302
F34 0.00453 -0.00647 -0.00433
F35 0.00706 0.00614 -0.00458
F36 -0.00141 0.00102 0.00023
F37 0.00319 -0.00097 -0.00447
F38 0.00115 -0.00020 -0.00347
F39 -0.01420 -0.03822 0.08798
F40 0.00265 0.00063 -0.01124
V1 0.00278 0.00092 0.02404
V2 0.00030 -0.00556 0.01703
Co1 -0.00197 0.01966 -0.03832
Co2 -0.00078 0.00230 -0.00157
Co3 -0.00092 -0.00045 -0.00106
Co4 0.00346 0.00873 -0.01594
Co5 0.00111 0.01383 0.01067
Co6 -0.00141 0.01988 -0.03957
Co7 -0.00531 0.00768 0.05367
Co8 -0.02167 -0.03676 0.01404
Co9 -0.01977 -0.04328 -0.34695
Co10 0.00131 -0.01217 -0.00214

Co9 moved by -0.00157 -0.00264 -0.01468
F1 -0.00408 -0.00186 -0.01118
F2 -0.00140 0.00248 -0.00478
F3 -0.00345 0.00570 0.00046
F4 -0.00037 0.00279 0.00131
F5 -0.00121 -0.00220 -0.00016
F6 -0.00136 -0.00137 0.00772
F7 -0.00027 -0.00269 0.00367
F8 0.00213 0.00367 0.00128
F9 -0.00053 0.00334 -0.00396
F10 -0.00336 -0.00530 -0.00314
F11 0.00144 0.00535 -0.00717
F12 0.00030 0.00009 -0.00092
F13 0.00273 0.00411 -0.00462
F14 0.00006 -0.00197 -0.00134
F15 0.00143 0.00221 0.00148
F16 0.00284 0.00428 0.01414
F17 -0.00084 0.00391 0.00175
F18 0.00156 -0.00288 0.00657
F19 0.00076 0.00168 -0.00788
F20 0.00457 -0.00653 -0.00221
F21 0.00981 -0.03762 -0.03218
F22 0.00746 -0.02823 -0.03433
F23 -0.00477 -0.00582 -0.02208
F24 0.00627 -0.00558 0.00341
F25 0.00462 0.00751 0.00581
F26 -0.00106 -0.00401 0.00241
F27 -0.00768 0.00197 0.01068
F28 0.00851 0.00407 0.00944
F29 0.00323 -0.00589 -0.02070
F30 0.00280 0.03612 -0.10651
F31 -0.03579 -0.01909 -0.02876
F32 0.00028 0.00273 -0.00583
F33 -0.03651 -0.01499 -0.03414
F34 -0.00556 0.00574 0.00412
F35 -0.00643 -0.00709 0.00568
F36 0.00426 -0.00185 0.00847
F37 -0.00064 0.00147 0.00547
F38 -0.00508 -0.00143 0.00604
F39 0.01527 0.03976 -0.09886
F40 -0.00301 -0.00312 0.00275
V1 -0.00360 -0.00579 -0.02851
V2 -0.00010 0.00074 -0.01848
Co1 0.00174 -0.01995 0.03858
Co2 0.00097 -0.00038 -0.00130
Co3 0.00256 -0.00139 0.00248
Co4 -0.00365 -0.00809 0.01637
Co5 -0.00311 -0.01206 -0.00970
Co6 0.00241 -0.01906 0.04464
Co7 0.00608 -0.00736 -0.05553
Co8 0.02188 0.03954 -0.01060
Co9 0.01838 0.04269 0.34876
Co10 -0.00048 0.01168 0.00142

Co10 moved by 0.01500 0.00000 0.00000
F1 -0.00022 -0.00016 0.00024
F2 -0.00240 0.00130 0.00170
F3 -0.00015 -0.00080 -0.00015
F4 0.00444 -0.00534 0.00065
F5 0.04962 0.01390 0.02591
F6 0.00137 0.00068 -0.00008
F7 -0.00113 -0.00067 0.00285
F8 0.00303 0.00761 -0.00204
F9 0.00034 0.00111 -0.00107
F10 -0.00039 -0.00121 -0.00320
F11 -0.00023 0.00029 0.00034
F12 0.00063 0.00063 -0.00328
F13 0.00221 -0.00013 -0.00152
F14 0.03035 -0.05518 -0.02643
F15 -0.00469 -0.00167 -0.00017
F16 -0.00462 -0.00187 -0.00358
F17 -0.00131 0.00385 -0.00087
F18 0.01482 0.00416 -0.00053
F19 -0.00308 -0.00376 -0.00389
F20 0.00014 0.00022 -0.00313
F21 0.00066 -0.00048 0.00121
F22 -0.00013 0.00099 -0.00075
F23 -0.00011 -0.00035 -0.00110
F24 0.04073 -0.06469 -0.02588
F25 -0.00467 -0.00014 -0.00037
F26 -0.00150 -0.00371 0.00052
F27 -0.00522 0.00158 0.00655
F28 0.00401 0.00232 0.00313
F29 0.01318 0.00881 -0.00576
F30 0.00072 0.00239 0.00041
F31 -0.00049 -0.00003 0.00102
F32 0.00071 0.00040 -0.00046
F33 0.00080 0.00058 -0.00056
F34 0.00267 -0.00480 -0.00008
F35 0.04843 0.01265 0.02454
F36 0.00269 -0.00065 0.00468
F37 -0.00430 0.00217 0.00234
F38 -0.00252 -0.00089 0.00145
F39 -0.00498 -0.00070 0.00044
F40 -0.00019 -0.00120 -0.00404
V1 0.00336 -0.00559 -0.00270
V2 -0.00266 -0.00608 0.00312
Co1 -0.00236 -0.00103 -0.00545
Co2 0.06011 0.01909 -0.00718
Co3 0.00092 -0.00114 -0.00002
Co4 0.00238 -0.00081 0.00318
Co5 -0.00509 0.00152 0.00413
Co6 0.00042 -0.00003 0.00176
Co7 0.06023 0.01816 -0.00552
Co8 0.00011 0.00157 0.00122
Co9 -0.00038 -0.00081 0.00083
Co10 -0.29633 0.05794 0.01758

Co10 moved by -0.01500 0.00000 0.00000
F1 -0.00038 -0.00005 0.00020
F2 0.00297 -0.00095 -0.00128
F3 -0.00019 -0.00137 -0.00155
F4 -0.00156 0.00400 -0.00012
F5 -0.04421 -0.00867 -0.02446
F6 0.00095 -0.00082 -0.00041
F7 0.00060 -0.00574 -0.00013
F8 0.00198 0.00244 0.00078
F9 -0.00046 -0.00054 -0.00160
F10 -0.00045 -0.00128 -0.00341
F11 0.00001 0.00016 0.00016
F12 0.00078 0.00079 -0.00392
F13 -0.00186 -0.00092 0.00124
F14 -0.03233 0.05786 0.02644
F15 0.00343 0.00003 0.00179
F16 0.00306 0.00241 0.00407
F17 -0.00067 0.00319 -0.00046
F18 -0.01623 -0.00556 0.00292
F19 0.00266 0.00141 0.00419
F20 0.00017 0.00015 -0.00338
F21 -0.00148 0.00011 -0.00027
F22 0.00012 0.00109 -0.00066
F23 -0.00029 -0.00038 -0.00155
F24 -0.03894 0.06147 0.02537
F25 0.00356 0.00096 -0.00032
F26 -0.00083 -0.00431 0.00039
F27 -0.00510 0.00155 0.00730
F28 0.00414 0.00191 0.00263
F29 -0.01342 -0.00543 0.00540
F30 0.00094 0.00287 -0.00012
F31 -0.00003 0.00039 0.00092
F32 0.00112 0.00007 -0.00073
F33 0.00058 0.00065 -0.00041
F34 -0.00363 0.00407 -0.00016
F35 -0.05436 -0.01806 -0.02559
F36 0.00012 -0.00017 0.00401
F37 0.00678 -0.00175 -0.00123
F38 -0.00142 -0.00074 0.00113
F39 0.00436 -0.00174 -0.00219
F40 -0.00016 -0.00135 -0.00452
V1 -0.00419 0.00070 -0.00181
V2 0.00321 0.00131 -0.00453
Co1 0.00214 0.00083 0.00546
Co2 -0.05960 -0.01658 0.00432
Co3 0.00065 -0.00063 0.00153
Co4 -0.00251 0.00141 -0.00271
Co5 0.00314 0.00041 -0.00324
Co6 0.00062 0.00062 0.00336
Co7 -0.05997 -0.01857 0.00408
Co8 0.00015 0.00144 0.00224
Co9 -0.00080 -0.00143 -0.00083
Co10 0.29681 -0.05723 -0.01832

Co10 moved by 0.00000 0.01500 -0.00001
F1 0.00100 -0.00278 -0.00062
F2 -0.00489 0.00728 -0.00568
F3 0.00009 0.00140 0.00095
F4 0.01014 -0.02011 0.00000
F5 0.03724 0.02764 0.01052
F6 0.00008 -0.00620 0.00032
F7 0.00069 -0.00690 -0.00232
F8 0.00647 0.01487 -0.00052
F9 -0.00010 -0.00599 -0.00451
F10 -0.00043 -0.00161 -0.00253
F11 -0.00145 -0.00132 -0.00072
F12 0.00061 0.00152 -0.00323
F13 0.00205 0.00511 -0.00578
F14 -0.05602 0.10796 0.04045
F15 -0.00856 -0.01843 0.00275
F16 -0.00320 -0.00734 -0.01164
F17 0.00046 -0.00343 -0.00027
F18 0.01171 0.02478 -0.03150
F19 0.00223 -0.00538 -0.01249
F20 0.00057 -0.00049 -0.00261
F21 0.00138 0.00070 0.00393
F22 0.00229 -0.00333 0.00013
F23 0.00008 -0.00183 -0.00044
F24 -0.05872 0.10771 0.03906
F25 -0.00750 -0.01576 0.00120
F26 -0.00120 -0.00488 0.00338
F27 -0.00727 0.00254 0.01174
F28 0.00209 0.00058 0.00087
F29 0.00433 0.03303 -0.01962
F30 0.00030 -0.00035 0.00384
F31 0.00057 0.00120 0.00335
F32 0.00021 0.00107 -0.00287
F33 -0.00197 -0.00435 0.00123
F34 0.00739 -0.01859 -0.00088
F35 0.03983 0.02697 0.01141
F36 0.00530 -0.00131 0.00882
F37 0.00012 0.00217 0.01273
F38 -0.00114 -0.00115 -0.00059
F39 -0.00029 -0.00401 0.01418
F40 -0.00043 -0.00214 -0.00301
V1 0.00251 0.01397 0.01088
V2 -0.01163 -0.01018 -0.03156
Co1 0.00263 -0.02199 -0.01163
Co2 -0.01976 0.04976 -0.01572
Co3 0.00188 -0.00282 0.00015
Co4 0.00017 -0.00140 0.01495
Co5 0.00004 0.04832 0.00671
Co6 0.00043 0.01185 0.00328
Co7 -0.01779 0.04849 -0.01244
Co8 0.00054 0.00599 -0.00122
Co9 -0.00111 0.00614 -0.01344
Co10 0.05800 -0.37698 -0.00893

Co10 moved by 0.00000 -0.01500 0.00001
F1 -0.00160 0.00257 0.00105
F2 0.00554 -0.00694 0.00614
F3 -0.00047 -0.00349 -0.00257
F4 -0.00735 0.01876 0.00050
F5 -0.03627 -0.02617 -0.01064
F6 0.00222 0.00607 -0.00075
F7 -0.00123 0.00050 0.00508
F8 -0.00145 -0.00480 -0.00078
F9 -0.00001 0.00653 0.00177
F10 -0.00040 -0.00087 -0.00408
F11 0.00124 0.00179 0.00120
F12 0.00080 -0.00010 -0.00397
F13 -0.00173 -0.00614 0.00547
F14 0.04841 -0.10079 -0.03822
F15 0.00733 0.01680 -0.00108
F16 0.00163 0.00785 0.01214
F17 -0.00244 0.01047 -0.00104
F18 -0.01279 -0.02618 0.03172
F19 -0.00263 0.00309 0.01280
F20 -0.00026 0.00087 -0.00390
F21 -0.00227 -0.00105 -0.00302
F22 -0.00228 0.00540 -0.00156
F23 -0.00048 0.00109 -0.00223
F24 0.06620 -0.11481 -0.04180
F25 0.00637 0.01661 -0.00189
F26 -0.00108 -0.00307 -0.00243
F27 -0.00302 0.00059 0.00207
F28 0.00607 0.00365 0.00490
F29 -0.00496 -0.02957 0.02062
F30 0.00135 0.00560 -0.00354
F31 -0.00110 -0.00086 -0.00142
F32 0.00161 -0.00059 0.00167
F33 0.00333 0.00558 -0.00223
F34 -0.00828 0.01790 0.00067
F35 -0.04126 -0.02823 -0.01071
F36 -0.00251 0.00050 -0.00016
F37 0.00243 -0.00165 -0.01167
F38 -0.00282 -0.00048 0.00318
F39 -0.00039 0.00144 -0.01588
F40 0.00007 -0.00040 -0.00555
V1 -0.00328 -0.01887 -0.01550
V2 0.01204 0.00517 0.03029
Co1 -0.00286 0.02181 0.01167
Co2 0.01985 -0.04795 0.01290
Co3 -0.00029 0.00101 0.00138
Co4 -0.00029 0.00196 -0.01449
Co5 -0.00199 -0.04642 -0.00585
Co6 0.00059 -0.01126 0.00194
Co7 0.01853 -0.04826 0.01097
Co8 -0.00027 -0.00299 0.00471
Co9 0.00000 -0.00833 0.01341
Co10 -0.05758 0.37664 0.00873

Co10 moved by 0.00157 0.00264 0.01468
F1 0.00082 -0.00316 -0.00344
F2 0.00812 -0.00737 -0.00163
F3 0.00047 -0.00537 -0.01088
F4 0.00547 -0.00566 0.00500
F5 0.02690 0.00809 0.03100
F6 -0.00075 -0.00366 0.00491
F7 0.00228 -0.01076 -0.00044
F8 -0.00152 0.00669 -0.00498
F9 -0.00078 -0.00250 0.00440
F10 -0.00128 -0.00215 -0.00711
F11 -0.00172 -0.00220 -0.00309
F12 0.00119 0.00158 -0.01044
F13 -0.00539 -0.00846 -0.00574
F14 -0.02318 0.04107 0.03048
F15 -0.00451 -0.00833 0.00556
F16 -0.00121 -0.00258 -0.00005
F17 -0.00084 0.00244 0.00000
F18 -0.01857 -0.02556 0.07954
F19 -0.00093 -0.00472 0.00435
F20 0.00039 -0.00073 -0.00657
F21 -0.00997 0.00672 -0.00615
F22 -0.00063 0.00236 0.00013
F23 -0.00116 -0.00013 -0.00488
F24 -0.02348 0.04471 0.02711
F25 -0.00390 -0.00667 0.00427
F26 -0.00269 0.00589 -0.00186
F27 -0.00385 0.00205 -0.00135
F28 0.00216 0.00085 0.00030
F29 -0.00252 -0.03702 0.08090
F30 0.00251 0.00698 -0.00456
F31 0.00608 0.00627 -0.00214
F32 -0.00112 -0.00134 -0.00780
F33 0.00094 0.00442 -0.00046
F34 0.00311 -0.00580 0.00404
F35 0.02907 0.00916 0.03051
F36 -0.00809 0.00390 -0.00275
F37 -0.00864 0.01042 0.01930
F38 -0.00066 -0.00091 -0.00082
F39 -0.00228 0.00319 0.01495
F40 0.00058 -0.00209 -0.01021
V1 -0.00031 0.00920 0.00365
V2 0.04363 -0.03246 0.04603
Co1 -0.00478 0.00852 0.05449
Co2 -0.00165 0.01983 -0.04225
Co3 0.00129 0.00491 0.01833
Co4 0.00266 0.01568 0.01031
Co5 0.00225 0.01466 -0.01224
Co6 0.00021 0.00068 0.00286
Co7 -0.00168 0.02261 -0.03346
Co8 -0.00037 0.00038 0.01602
Co9 0.00063 -0.01416 -0.00170
Co10 -0.00234 -0.06946 -0.31146

Co10 moved by -0.00157 -0.00264 -0.01468
F1 -0.00140 0.00294 0.00388
F2 -0.00732 0.00756 0.00215
F3 -0.00092 0.00339 0.00941
F4 -0.00262 0.00441 -0.00452
F5 -0.02664 -0.00642 -0.03185
F6 0.00308 0.00354 -0.00545
F7 -0.00286 0.00445 0.00317
F8 0.00659 0.00332 0.00376
F9 0.00066 0.00307 -0.00700
F10 0.00046 -0.00033 0.00051
F11 0.00150 0.00264 0.00358
F12 0.00021 -0.00017 0.00327
F13 0.00566 0.00728 0.00540
F14 0.02151 -0.04124 -0.03258
F15 0.00325 0.00672 -0.00393
F16 -0.00041 0.00308 0.00045
F17 -0.00114 0.00461 -0.00135
F18 0.01752 0.02903 -0.08659
F19 0.00052 0.00240 -0.00390
F20 -0.00008 0.00111 0.00006
F21 0.00890 -0.00692 0.00700
F22 0.00062 -0.00027 -0.00152
F23 0.00077 -0.00060 0.00223
F24 0.02407 -0.04411 -0.02526
F25 0.00279 0.00748 -0.00495
F26 0.00039 -0.01391 0.00280
F27 -0.00640 0.00104 0.01518
F28 0.00597 0.00338 0.00544
F29 0.00128 0.03610 -0.07248
F30 -0.00085 -0.00171 0.00486
F31 -0.00659 -0.00586 0.00406
F32 0.00294 0.00180 0.00659
F33 0.00045 -0.00313 -0.00049
F34 -0.00406 0.00499 -0.00425
F35 -0.02969 -0.01086 -0.02918
F36 0.01088 -0.00472 0.01140
F37 0.01125 -0.01001 -0.01839
F38 -0.00328 -0.00071 0.00339
F39 0.00161 -0.00568 -0.01650
F40 -0.00094 -0.00046 0.00166
V1 -0.00044 -0.01418 -0.00804
V2 -0.04348 0.02797 -0.04772
Co1 0.00455 -0.00880 -0.05399
Co2 0.00199 -0.01816 0.03949
Co3 0.00034 -0.00675 -0.01685
Co4 -0.00275 -0.01491 -0.00992
Co5 -0.00420 -0.01274 0.01312
Co6 0.00080 -0.00013 0.00220
Co7 0.00224 -0.02216 0.03198
Co8 0.00062 0.00261 -0.01255
Co9 -0.00170 0.01177 0.00155
Co10 0.00431 0.06824 0.31071
```

### The stretched cell

Its vectors, as rows in Å, are:

```
 5.3307  -0.0001  -0.0054
 0.0009   9.6059   0.0008
 1.4099   2.4057  13.4187
```

It returned this stress in GPa, positive in tension:

```
 0.2650  -0.0003   0.0008
-0.0003   0.2694   0.0004
 0.0008   0.0004   0.2618
```

So its pressure is -0.2651 GPa from the relaxed cell's -0.0003, at a volume +1.20% from it. The largest force left on an atom is 8.0 meV/Å. Its displaced cells returned these forces in eV/Å, with the shifts in Å:

```
at rest
F1 -0.00030 -0.00010 0.00047
F2 0.00037 0.00010 0.00012
F3 -0.00021 -0.00089 -0.00051
F4 0.00136 -0.00070 0.00024
F5 -0.00053 0.00052 -0.00024
F6 0.00123 0.00019 -0.00056
F7 -0.00018 -0.00278 0.00097
F8 0.00269 0.00501 -0.00069
F9 -0.00009 -0.00002 -0.00128
F10 -0.00044 -0.00107 -0.00271
F11 -0.00008 0.00029 0.00040
F12 0.00036 0.00022 -0.00285
F13 -0.00007 -0.00069 -0.00029
F14 -0.00042 -0.00029 -0.00064
F15 -0.00055 -0.00071 0.00076
F16 -0.00069 0.00026 0.00032
F17 -0.00097 0.00343 -0.00063
F18 -0.00056 -0.00019 0.00052
F19 -0.00017 -0.00087 -0.00005
F20 0.00003 0.00003 -0.00267
F21 -0.00049 -0.00013 0.00066
F22 -0.00011 0.00105 -0.00101
F23 -0.00024 -0.00020 -0.00115
F24 0.00007 0.00042 0.00048
F25 -0.00066 0.00021 -0.00020
F26 -0.00119 -0.00384 0.00046
F27 -0.00477 0.00158 0.00619
F28 0.00418 0.00227 0.00290
F29 0.00002 0.00101 0.00002
F30 0.00090 0.00274 0.00029
F31 0.00011 0.00035 0.00114
F32 0.00081 0.00013 -0.00039
F33 0.00063 0.00061 -0.00062
F34 -0.00045 -0.00035 -0.00011
F35 0.00043 -0.00026 0.00044
F36 0.00134 -0.00057 0.00393
F37 0.00125 0.00001 0.00057
F38 -0.00175 -0.00095 0.00123
F39 -0.00034 -0.00132 -0.00095
F40 -0.00034 -0.00086 -0.00411
V1 -0.00069 -0.00262 -0.00246
V2 0.00002 -0.00242 -0.00114
Co1 -0.00024 -0.00008 0.00012
Co2 0.00012 0.00095 -0.00144
Co3 0.00090 -0.00069 0.00062
Co4 -0.00007 0.00037 0.00027
Co5 -0.00096 0.00087 0.00051
Co6 0.00055 0.00028 0.00247
Co7 0.00034 0.00007 -0.00073
Co8 0.00019 0.00101 0.00183
Co9 -0.00076 -0.00105 -0.00015
Co10 0.00040 -0.00030 -0.00036

F1 moved by 0.01500 0.00000 -0.00002
F1 -0.12865 0.05860 -0.00184
F2 0.00217 -0.00552 -0.00256
F3 0.00013 -0.00123 -0.00044
F4 -0.00002 0.00058 0.00051
F5 -0.00102 -0.00003 -0.00063
F6 0.00086 -0.00001 0.00030
F7 -0.00013 -0.00302 0.00106
F8 0.00270 0.00497 -0.00067
F9 0.00170 0.00029 0.01440
F10 0.00256 0.00291 -0.00900
F11 0.02833 0.00642 -0.00007
F12 0.00104 0.00021 -0.00216
F13 -0.00450 0.00073 -0.00009
F14 0.00004 -0.00057 -0.00105
F15 0.00087 0.00058 0.00062
F16 -0.00061 0.00027 0.00071
F17 -0.00101 0.00345 -0.00056
F18 -0.00057 -0.00022 0.00042
F19 0.00294 -0.00289 -0.01369
F20 0.00341 0.00089 0.00423
F21 0.00047 -0.00235 0.00030
F22 0.01149 -0.00088 -0.00148
F23 0.01412 -0.01653 -0.01845
F24 0.00051 -0.00026 0.00046
F25 -0.00109 -0.00007 0.00028
F26 -0.00109 -0.00363 0.00046
F27 -0.00486 0.00164 0.00625
F28 0.00421 0.00225 0.00300
F29 0.00042 0.00014 -0.00085
F30 0.00112 0.00791 0.00055
F31 -0.00070 -0.00195 0.00137
F32 0.00530 -0.00782 0.00885
F33 -0.00342 -0.00580 0.00152
F34 0.00005 -0.00094 0.00035
F35 -0.00001 -0.00095 0.00054
F36 0.00134 -0.00049 0.00386
F37 0.00146 -0.00009 -0.00003
F38 -0.00191 -0.00105 0.00141
F39 -0.00075 -0.00242 0.00004
F40 -0.00109 -0.00038 -0.00457
V1 -0.00044 -0.00218 -0.00330
V2 -0.00011 -0.00275 -0.00097
Co1 -0.00212 0.00477 -0.00034
Co2 -0.00022 0.00095 0.00310
Co3 -0.00664 -0.00280 -0.00184
Co4 0.01973 -0.01255 -0.00105
Co5 -0.00025 0.00114 -0.00443
Co6 0.03670 -0.01809 0.01267
Co7 0.00024 0.00144 -0.00213
Co8 0.01601 -0.00680 0.00155
Co9 0.00078 0.00310 0.00282
Co10 0.00047 0.00103 0.00057

F1 moved by -0.01500 0.00000 0.00002
F1 0.13206 -0.06047 0.00510
F2 -0.00151 0.00578 0.00272
F3 -0.00055 -0.00057 -0.00060
F4 0.00275 -0.00198 -0.00005
F5 -0.00006 0.00104 0.00015
F6 0.00161 0.00041 -0.00146
F7 -0.00023 -0.00254 0.00089
F8 0.00268 0.00505 -0.00071
F9 -0.00186 -0.00026 -0.01734
F10 -0.00329 -0.00499 0.00359
F11 -0.02845 -0.00615 0.00095
F12 -0.00031 0.00023 -0.00354
F13 0.00437 -0.00199 -0.00048
F14 -0.00086 -0.00003 -0.00022
F15 -0.00197 -0.00201 0.00087
F16 -0.00078 0.00024 -0.00009
F17 -0.00094 0.00341 -0.00070
F18 -0.00056 -0.00016 0.00062
F19 -0.00327 0.00106 0.01328
F20 -0.00339 -0.00080 -0.00945
F21 -0.00145 0.00208 0.00103
F22 -0.01177 0.00320 -0.00066
F23 -0.01480 0.01660 0.01678
F24 -0.00038 0.00110 0.00050
F25 -0.00023 0.00052 -0.00068
F26 -0.00128 -0.00405 0.00045
F27 -0.00467 0.00151 0.00611
F28 0.00415 0.00229 0.00279
F29 -0.00038 0.00190 0.00092
F30 0.00059 -0.00256 0.00007
F31 0.00092 0.00266 0.00092
F32 -0.00376 0.00808 -0.00938
F33 0.00478 0.00690 -0.00275
F34 -0.00096 0.00026 -0.00057
F35 0.00088 0.00044 0.00034
F36 0.00133 -0.00063 0.00398
F37 0.00106 0.00009 0.00114
F38 -0.00158 -0.00084 0.00103
F39 0.00006 -0.00022 -0.00192
F40 0.00044 -0.00137 -0.00368
V1 -0.00095 -0.00307 -0.00157
V2 0.00014 -0.00211 -0.00125
Co1 0.00166 -0.00498 0.00061
Co2 0.00045 0.00102 -0.00592
Co3 0.00833 0.00137 0.00298
Co4 -0.01911 0.01190 0.00103
Co5 -0.00169 0.00053 0.00552
Co6 -0.04009 0.02119 -0.00984
Co7 0.00045 -0.00133 0.00066
Co8 -0.01571 0.00901 0.00235
Co9 -0.00222 -0.00518 -0.00322
Co10 0.00033 -0.00162 -0.00131

F1 moved by 0.00000 0.01500 0.00000
F1 0.05864 -0.12788 -0.01077
F2 -0.00574 0.00555 0.00211
F3 -0.00034 -0.00019 -0.00150
F4 0.00278 -0.00218 0.00038
F5 0.00001 0.00131 0.00071
F6 0.00122 0.00008 -0.00056
F7 -0.00032 -0.00233 0.00103
F8 0.00259 0.00484 -0.00054
F9 -0.00027 -0.00386 -0.00866
F10 -0.00154 -0.00652 -0.00715
F11 -0.00634 -0.00795 0.00000
F12 -0.00012 -0.00020 -0.00413
F13 0.00754 0.01364 0.00480
F14 -0.00100 0.00041 0.00030
F15 -0.00207 -0.00227 0.00136
F16 -0.00064 0.00036 0.00030
F17 -0.00095 0.00345 -0.00047
F18 -0.00032 -0.00033 0.00149
F19 -0.00463 -0.00072 0.01557
F20 0.00438 -0.00633 -0.00271
F21 -0.00336 0.00534 0.00040
F22 -0.00169 0.00240 -0.00429
F23 -0.01873 0.01124 0.00997
F24 -0.00070 0.00154 0.00063
F25 -0.00060 0.00005 -0.00091
F26 -0.00138 -0.00430 0.00078
F27 -0.00493 0.00142 0.00647
F28 0.00463 0.00263 0.00346
F29 -0.00034 0.00313 0.00175
F30 0.00601 0.01813 0.00237
F31 0.00323 0.00571 0.00070
F32 -0.01043 0.01378 -0.01776
F33 -0.00083 0.01314 -0.00640
F34 -0.00048 -0.00047 -0.00081
F35 0.00120 0.00082 0.00038
F36 0.00174 -0.00097 0.00461
F37 0.00064 0.00039 0.00224
F38 -0.00171 -0.00080 0.00122
F39 0.00013 0.00037 -0.00359
F40 -0.00046 -0.00056 -0.00092
V1 -0.00106 -0.00377 -0.00340
V2 0.00031 -0.00107 -0.00362
Co1 0.00026 -0.01358 0.00293
Co2 0.00067 0.00067 -0.00841
Co3 0.00616 0.00688 0.00805
Co4 -0.01192 0.03795 0.01157
Co5 -0.00114 0.00304 0.00337
Co6 -0.01061 0.03367 0.00279
Co7 0.00027 -0.00153 0.00147
Co8 -0.00368 0.01468 -0.00811
Co9 -0.00445 -0.01587 0.00450
Co10 0.00035 -0.00294 -0.00301

F1 moved by 0.00000 -0.01500 0.00000
F1 -0.06036 0.13019 0.01345
F2 0.00643 -0.00506 -0.00197
F3 -0.00007 -0.00160 0.00045
F4 -0.00008 0.00081 0.00009
F5 -0.00109 -0.00031 -0.00119
F6 0.00123 0.00031 -0.00056
F7 -0.00004 -0.00324 0.00092
F8 0.00279 0.00518 -0.00084
F9 0.00009 0.00380 0.00629
F10 0.00077 0.00454 0.00163
F11 0.00623 0.00871 0.00082
F12 0.00086 0.00065 -0.00155
F13 -0.00789 -0.01530 -0.00561
F14 0.00018 -0.00101 -0.00158
F15 0.00100 0.00087 0.00014
F16 -0.00075 0.00015 0.00033
F17 -0.00099 0.00342 -0.00078
F18 -0.00081 -0.00005 -0.00045
F19 0.00442 -0.00105 -0.01625
F20 -0.00442 0.00647 -0.00274
F21 0.00240 -0.00564 0.00093
F22 0.00154 -0.00040 0.00221
F23 0.01790 -0.01155 -0.01205
F24 0.00084 -0.00071 0.00033
F25 -0.00073 0.00037 0.00051
F26 -0.00100 -0.00338 0.00013
F27 -0.00460 0.00174 0.00589
F28 0.00373 0.00190 0.00234
F29 0.00037 -0.00110 -0.00169
F30 -0.00404 -0.01227 -0.00158
F31 -0.00301 -0.00504 0.00158
F32 0.01240 -0.01394 0.01786
F33 0.00197 -0.01159 0.00500
F34 -0.00041 -0.00024 0.00059
F35 -0.00035 -0.00135 0.00049
F36 0.00093 -0.00016 0.00324
F37 0.00188 -0.00039 -0.00114
F38 -0.00179 -0.00110 0.00123
F39 -0.00081 -0.00302 0.00170
F40 -0.00022 -0.00116 -0.00730
V1 -0.00033 -0.00147 -0.00151
V2 -0.00028 -0.00379 0.00140
Co1 -0.00064 0.01345 -0.00264
Co2 -0.00045 0.00130 0.00567
Co3 -0.00462 -0.00854 -0.00691
Co4 0.01437 -0.04107 -0.01298
Co5 -0.00077 -0.00131 -0.00242
Co6 0.01041 -0.03256 0.00153
Co7 0.00042 0.00167 -0.00295
Co8 0.00402 -0.01236 0.01242
Co9 0.00287 0.01386 -0.00478
Co10 0.00045 0.00236 0.00229

F1 moved by 0.00154 0.00263 0.01469
F1 -0.00657 -0.02857 -0.08552
F2 -0.00453 0.00445 -0.00076
F3 0.00101 -0.00361 -0.00507
F4 0.00137 -0.00068 0.00141
F5 -0.00001 0.00135 0.00071
F6 0.00009 -0.00067 0.00232
F7 -0.00023 -0.00275 0.00157
F8 0.00247 0.00450 0.00010
F9 0.00609 -0.00263 0.00987
F10 -0.01394 -0.01213 0.00898
F11 0.00125 -0.00012 -0.00611
F12 -0.00017 -0.00149 -0.00252
F13 0.00432 0.01139 -0.00049
F14 -0.00108 0.00079 0.00034
F15 -0.00069 -0.00088 0.00210
F16 -0.00003 0.00079 0.00271
F17 -0.00100 0.00351 0.00013
F18 0.00039 -0.00096 0.00366
F19 -0.00614 0.00300 0.01153
F20 0.01296 -0.00621 0.00592
F21 -0.00119 0.00129 -0.00061
F22 0.00158 -0.00454 -0.00355
F23 -0.01836 0.00960 -0.00855
F24 -0.00003 0.00057 0.00107
F25 -0.00124 -0.00087 0.00047
F26 -0.00121 -0.00385 0.00158
F27 -0.00606 0.00177 0.00813
F28 0.00539 0.00299 0.00458
F29 -0.00014 0.00184 0.00057
F30 0.00676 0.01980 -0.00677
F31 0.00207 0.00251 0.00019
F32 0.00159 -0.00400 -0.00779
F33 -0.00071 -0.00600 -0.00243
F34 0.00011 -0.00124 0.00051
F35 0.00049 -0.00028 0.00102
F36 0.00277 -0.00136 0.00630
F37 -0.00018 0.00114 0.00437
F38 -0.00247 -0.00110 0.00220
F39 -0.00055 -0.00161 -0.00171
F40 -0.00168 0.00237 0.00138
V1 -0.00090 -0.00340 -0.00890
V2 0.00044 -0.00103 -0.01076
Co1 -0.00066 -0.00573 0.00737
Co2 0.00060 -0.00166 -0.00938
Co3 0.00439 0.01056 0.00967
Co4 -0.00182 0.01361 0.02601
Co5 -0.00022 0.00366 -0.00619
Co6 0.01219 0.00472 0.03238
Co7 0.00045 0.00117 -0.00325
Co8 0.00392 -0.00558 0.00303
Co9 -0.00135 -0.00299 0.01234
Co10 0.00041 -0.00143 -0.00413

F1 moved by -0.00154 -0.00263 -0.01469
F1 0.00625 0.02817 0.08395
F2 0.00534 -0.00427 0.00109
F3 -0.00142 0.00181 0.00401
F4 0.00136 -0.00071 -0.00092
F5 -0.00105 -0.00031 -0.00117
F6 0.00235 0.00105 -0.00342
F7 -0.00013 -0.00281 0.00038
F8 0.00291 0.00551 -0.00147
F9 -0.00647 0.00256 -0.01267
F10 0.01267 0.00966 -0.01408
F11 -0.00142 0.00074 0.00682
F12 0.00087 0.00190 -0.00319
F13 -0.00443 -0.01286 -0.00004
F14 0.00025 -0.00136 -0.00160
F15 -0.00042 -0.00055 -0.00058
F16 -0.00135 -0.00027 -0.00204
F17 -0.00094 0.00336 -0.00138
F18 -0.00151 0.00057 -0.00257
F19 0.00592 -0.00478 -0.01176
F20 -0.01249 0.00611 -0.01098
F21 0.00020 -0.00153 0.00194
F22 -0.00173 0.00659 0.00164
F23 0.01751 -0.00980 0.00602
F24 0.00017 0.00027 -0.00010
F25 -0.00009 0.00129 -0.00085
F26 -0.00116 -0.00384 -0.00065
F27 -0.00349 0.00138 0.00426
F28 0.00299 0.00156 0.00124
F29 0.00017 0.00019 -0.00050
F30 -0.00485 -0.01403 0.00722
F31 -0.00184 -0.00182 0.00210
F32 -0.00002 0.00425 0.00678
F33 0.00196 0.00718 0.00124
F34 -0.00101 0.00054 -0.00072
F35 0.00037 -0.00024 -0.00014
F36 -0.00008 0.00022 0.00159
F37 0.00268 -0.00111 -0.00319
F38 -0.00103 -0.00080 0.00026
F39 -0.00014 -0.00104 -0.00019
F40 0.00097 -0.00400 -0.00943
V1 -0.00049 -0.00188 0.00392
V2 -0.00040 -0.00378 0.00838
Co1 0.00016 0.00552 -0.00712
Co2 -0.00035 0.00354 0.00644
Co3 -0.00250 -0.01177 -0.00820
Co4 0.00226 -0.01407 -0.02566
Co5 -0.00172 -0.00192 0.00718
Co6 -0.01168 -0.00373 -0.02734
Co7 0.00025 -0.00103 0.00173
Co8 -0.00361 0.00857 0.00294
Co9 -0.00021 0.00094 -0.01252
Co10 0.00039 0.00083 0.00334

F2 moved by 0.01500 0.00000 -0.00002
F1 0.00163 -0.00625 -0.00366
F2 -0.15621 0.09529 -0.00321
F3 -0.00346 0.01292 0.02337
F4 0.00203 -0.00125 0.00083
F5 0.00282 0.00261 0.00246
F6 0.00100 -0.00018 -0.00008
F7 -0.00014 -0.00300 0.00092
F8 0.00269 0.00531 -0.00075
F9 0.00004 -0.00082 -0.00063
F10 0.00055 -0.00015 -0.00308
F11 -0.00430 0.00163 -0.00047
F12 -0.00070 0.00079 -0.00254
F13 0.03538 0.00847 -0.00136
F14 -0.00199 0.00309 -0.00434
F15 -0.00140 -0.00124 0.00159
F16 -0.00078 -0.00008 0.00006
F17 -0.00091 0.00311 -0.00051
F18 -0.00092 0.00058 -0.00108
F19 -0.00122 -0.00938 0.01442
F20 -0.00083 0.00016 -0.00334
F21 0.00259 0.00021 -0.00341
F22 0.00067 -0.00102 -0.00123
F23 0.00005 -0.00108 -0.00183
F24 0.00137 -0.00043 -0.00062
F25 -0.00119 -0.00108 0.00004
F26 -0.00123 -0.00358 0.00050
F27 -0.00482 0.00165 0.00606
F28 0.00416 0.00221 0.00295
F29 0.01475 -0.01176 -0.02309
F30 -0.00001 0.00104 0.00120
F31 -0.00595 -0.00784 0.00401
F32 0.00102 -0.00426 -0.02084
F33 -0.00010 -0.00122 -0.00022
F34 0.00009 -0.00164 -0.00023
F35 -0.00053 -0.00091 -0.00011
F36 0.00116 -0.00045 0.00382
F37 0.00060 0.00057 0.00171
F38 -0.00194 -0.00104 0.00139
F39 -0.00052 -0.00040 -0.00100
F40 -0.00029 -0.00119 -0.00453
V1 -0.00029 -0.00175 -0.00285
V2 0.00111 -0.00353 -0.00068
Co1 0.06812 -0.03671 0.02289
Co2 0.00274 -0.00205 -0.00926
Co3 0.01087 -0.00729 0.00170
Co4 0.03370 -0.03740 -0.01001
Co5 -0.00109 0.00359 -0.00053
Co6 -0.00109 0.00455 0.00199
Co7 0.00046 0.00292 -0.00056
Co8 0.00022 0.00317 0.00462
Co9 0.00415 0.00104 0.00017
Co10 -0.00205 -0.00591 0.00934

F2 moved by -0.01500 0.00000 0.00002
F1 -0.00205 0.00593 0.00463
F2 0.15306 -0.09484 0.00024
F3 0.00211 -0.01346 -0.02288
F4 0.00068 -0.00013 -0.00033
F5 -0.00379 -0.00151 -0.00294
F6 0.00145 0.00056 -0.00102
F7 -0.00021 -0.00259 0.00102
F8 0.00269 0.00471 -0.00062
F9 -0.00022 0.00079 -0.00183
F10 -0.00133 -0.00183 -0.00236
F11 0.00397 -0.00115 0.00110
F12 0.00136 -0.00033 -0.00308
F13 -0.03544 -0.00954 0.00086
F14 0.00101 -0.00352 0.00312
F15 0.00032 -0.00018 -0.00007
F16 -0.00060 0.00059 0.00059
F17 -0.00103 0.00375 -0.00074
F18 -0.00023 -0.00092 0.00207
F19 0.00112 0.00747 -0.01480
F20 0.00081 0.00002 -0.00204
F21 -0.00485 0.00018 0.00430
F22 -0.00093 0.00317 -0.00077
F23 -0.00055 0.00068 -0.00054
F24 -0.00114 0.00119 0.00153
F25 -0.00014 0.00150 -0.00041
F26 -0.00115 -0.00408 0.00042
F27 -0.00472 0.00151 0.00631
F28 0.00421 0.00233 0.00285
F29 -0.01414 0.01282 0.02140
F30 0.00183 0.00459 -0.00074
F31 0.00587 0.00858 -0.00166
F32 0.00061 0.00459 0.02016
F33 0.00140 0.00250 -0.00097
F34 -0.00099 0.00090 0.00002
F35 0.00131 0.00034 0.00098
F36 0.00152 -0.00067 0.00404
F37 0.00190 -0.00055 -0.00056
F38 -0.00157 -0.00087 0.00107
F39 -0.00019 -0.00220 -0.00066
F40 -0.00037 -0.00052 -0.00372
V1 -0.00108 -0.00345 -0.00209
V2 -0.00103 -0.00137 -0.00160
Co1 -0.06160 0.03253 -0.02036
Co2 -0.00252 0.00397 0.00623
Co3 -0.00875 0.00532 -0.00044
Co4 -0.03590 0.04185 0.01212
Co5 -0.00084 -0.00181 0.00144
Co6 0.00218 -0.00399 0.00289
Co7 0.00023 -0.00271 -0.00109
Co8 0.00014 -0.00133 -0.00075
Co9 -0.00531 -0.00377 -0.00077
Co10 0.00289 0.00496 -0.00956

F2 moved by 0.00000 0.01500 0.00000
F1 -0.00577 0.00495 0.00462
F2 0.09722 -0.16049 -0.02808
F3 0.00362 -0.01345 -0.01160
F4 0.00047 -0.00001 -0.00059
F5 -0.00296 -0.00337 -0.00019
F6 0.00150 0.00067 -0.00102
F7 -0.00017 -0.00264 0.00111
F8 0.00268 0.00460 -0.00051
F9 -0.00006 0.00171 -0.00243
F10 -0.00053 -0.00105 -0.00198
F11 0.00622 0.01302 0.00891
F12 0.00114 -0.00047 -0.00230
F13 -0.01058 -0.01056 0.00077
F14 0.00271 -0.00443 -0.00234
F15 0.00059 0.00007 -0.00042
F16 -0.00037 0.00092 0.00137
F17 -0.00104 0.00387 -0.00072
F18 0.00002 -0.00114 0.00229
F19 -0.00364 0.01245 -0.02501
F20 -0.00005 0.00087 -0.00177
F21 -0.00052 0.00142 0.00120
F22 -0.00212 0.00547 -0.00084
F23 -0.00030 0.00189 -0.00004
F24 -0.00052 0.00071 0.00168
F25 0.00050 0.00264 -0.00023
F26 -0.00113 -0.00407 0.00045
F27 -0.00485 0.00156 0.00649
F28 0.00426 0.00235 0.00288
F29 -0.01300 0.00821 0.01716
F30 0.00247 0.00662 -0.00228
F31 0.00058 0.01736 -0.00538
F32 -0.00149 0.00082 0.01991
F33 0.00255 0.00446 -0.00102
F34 -0.00158 0.00173 0.00018
F35 0.00075 -0.00002 0.00137
F36 0.00164 -0.00070 0.00418
F37 0.00183 -0.00068 -0.00062
F38 -0.00165 -0.00091 0.00121
F39 0.00071 0.00414 0.00323
F40 -0.00034 -0.00019 -0.00369
V1 -0.00131 -0.00357 -0.00265
V2 -0.00113 -0.00125 -0.00227
Co1 -0.01522 0.03408 -0.00657
Co2 -0.00090 0.00771 0.00835
Co3 -0.00697 0.00434 -0.00434
Co4 -0.04707 0.09085 0.02974
Co5 -0.00103 -0.00364 0.00202
Co6 0.00022 -0.01034 0.00411
Co7 0.00034 -0.00491 -0.00490
Co8 -0.00047 -0.00378 -0.00043
Co9 -0.00677 -0.01471 0.00074
Co10 0.00147 0.00690 -0.00975

F2 moved by 0.00000 -0.01500 0.00000
F1 0.00549 -0.00563 -0.00356
F2 -0.09281 0.15590 0.02487
F3 -0.00437 0.01192 0.01059
F4 0.00220 -0.00136 0.00104
F5 0.00187 0.00429 -0.00022
F6 0.00097 -0.00027 -0.00012
F7 -0.00019 -0.00293 0.00084
F8 0.00270 0.00541 -0.00087
F9 -0.00012 -0.00171 -0.00002
F10 -0.00029 -0.00102 -0.00346
F11 -0.00645 -0.01213 -0.00778
F12 -0.00041 0.00091 -0.00338
F13 0.01018 0.00917 -0.00134
F14 -0.00355 0.00380 0.00117
F15 -0.00163 -0.00146 0.00189
F16 -0.00101 -0.00040 -0.00073
F17 -0.00090 0.00300 -0.00054
F18 -0.00115 0.00076 -0.00123
F19 0.00338 -0.01403 0.02307
F20 0.00007 -0.00074 -0.00359
F21 -0.00091 -0.00139 -0.00003
F22 0.00188 -0.00332 -0.00114
F23 -0.00016 -0.00231 -0.00228
F24 0.00068 0.00012 -0.00072
F25 -0.00181 -0.00217 -0.00016
F26 -0.00125 -0.00361 0.00045
F27 -0.00468 0.00159 0.00587
F28 0.00410 0.00219 0.00291
F29 0.01333 -0.00640 -0.01755
F30 -0.00068 -0.00111 0.00282
F31 -0.00025 -0.01709 0.00793
F32 0.00297 -0.00047 -0.01978
F33 -0.00125 -0.00321 -0.00019
F34 0.00067 -0.00240 -0.00039
F35 0.00011 -0.00049 -0.00048
F36 0.00104 -0.00043 0.00367
F37 0.00071 0.00066 0.00170
F38 -0.00185 -0.00099 0.00124
F39 -0.00146 -0.00688 -0.00511
F40 -0.00033 -0.00153 -0.00456
V1 -0.00008 -0.00168 -0.00223
V2 0.00115 -0.00359 0.00002
Co1 0.01684 -0.03506 0.00756
Co2 0.00107 -0.00543 -0.01095
Co3 0.00855 -0.00590 0.00559
Co4 0.04189 -0.08430 -0.02592
Co5 -0.00090 0.00529 -0.00103
Co6 0.00068 0.01091 0.00062
Co7 0.00034 0.00497 0.00336
Co8 0.00083 0.00578 0.00430
Co9 0.00541 0.01233 -0.00117
Co10 -0.00063 -0.00759 0.00901

F2 moved by 0.00154 0.00263 0.01469
F1 -0.00369 0.00223 -0.00027
F2 -0.00047 -0.04423 -0.07947
F3 0.00585 0.00417 0.01733
F4 0.00204 -0.00169 0.00039
F5 0.00190 -0.00014 0.00328
F6 0.00085 -0.00016 0.00042
F7 -0.00018 -0.00281 0.00133
F8 0.00275 0.00517 -0.00022
F9 0.00014 -0.00042 -0.00378
F10 0.00042 0.00047 -0.00212
F11 0.00278 0.00834 0.00062
F12 0.00009 0.00022 -0.00105
F13 0.00307 -0.00184 -0.00565
F14 -0.00481 -0.00102 0.00769
F15 -0.00120 -0.00180 0.00112
F16 -0.00031 0.00066 0.00155
F17 -0.00087 0.00316 -0.00025
F18 -0.00004 -0.00039 0.00264
F19 0.00159 -0.00743 -0.00039
F20 -0.00080 0.00156 -0.00226
F21 -0.00410 0.00066 -0.00303
F22 -0.00068 0.00162 -0.00187
F23 -0.00048 0.00033 -0.00173
F24 -0.00023 0.00118 0.00070
F25 -0.00049 0.00045 -0.00025
F26 -0.00116 -0.00374 0.00096
F27 -0.00555 0.00187 0.00731
F28 0.00464 0.00243 0.00362
F29 -0.00491 0.00220 -0.00653
F30 0.00090 0.00362 -0.00079
F31 -0.00112 -0.00460 -0.00012
F32 -0.00502 0.00753 0.01118
F33 0.00123 0.00149 -0.00122
F34 -0.00065 -0.00022 -0.00022
F35 0.00074 0.00070 0.00066
F36 0.00202 -0.00079 0.00498
F37 0.00055 0.00038 0.00262
F38 -0.00235 -0.00119 0.00202
F39 0.00052 0.00289 -0.00207
F40 -0.00046 -0.00038 -0.00340
V1 -0.00068 -0.00224 -0.00592
V2 0.00005 -0.00275 -0.00631
Co1 0.03285 -0.01236 0.02715
Co2 -0.00074 0.00594 -0.00711
Co3 0.00189 -0.00642 -0.00439
Co4 -0.02888 0.05105 0.03207
Co5 -0.00097 0.00195 0.00091
Co6 0.00027 -0.00210 0.00788
Co7 0.00030 -0.00201 -0.00181
Co8 0.00042 -0.00192 0.00122
Co9 0.00100 -0.00429 0.00475
Co10 0.00194 -0.00534 -0.00218

F2 moved by -0.00154 -0.00263 -0.01469
F1 0.00308 -0.00238 0.00118
F2 0.00155 0.04349 0.08043
F3 -0.00583 -0.00599 -0.01762
F4 0.00068 0.00031 0.00010
F5 -0.00304 0.00121 -0.00388
F6 0.00160 0.00055 -0.00154
F7 -0.00018 -0.00276 0.00062
F8 0.00263 0.00484 -0.00116
F9 -0.00032 0.00038 0.00123
F10 -0.00129 -0.00259 -0.00330
F11 -0.00291 -0.00764 0.00015
F12 0.00061 0.00023 -0.00464
F13 -0.00318 0.00044 0.00492
F14 0.00415 0.00054 -0.00926
F15 0.00009 0.00038 0.00040
F16 -0.00108 -0.00015 -0.00092
F17 -0.00107 0.00370 -0.00100
F18 -0.00109 0.00001 -0.00161
F19 -0.00207 0.00583 0.00046
F20 0.00085 -0.00149 -0.00308
F21 0.00310 -0.00075 0.00448
F22 0.00044 0.00049 -0.00015
F23 0.00000 -0.00074 -0.00057
F24 0.00037 -0.00036 0.00027
F25 -0.00084 -0.00003 -0.00014
F26 -0.00122 -0.00394 -0.00004
F27 -0.00398 0.00128 0.00506
F28 0.00372 0.00211 0.00219
F29 0.00498 -0.00017 0.00656
F30 0.00091 0.00188 0.00135
F31 0.00133 0.00531 0.00241
F32 0.00648 -0.00707 -0.01161
F33 0.00003 -0.00028 -0.00002
F34 -0.00025 -0.00048 0.00000
F35 0.00011 -0.00123 0.00021
F36 0.00065 -0.00034 0.00288
F37 0.00195 -0.00036 -0.00148
F38 -0.00115 -0.00071 0.00043
F39 -0.00124 -0.00561 0.00021
F40 -0.00021 -0.00134 -0.00482
V1 -0.00070 -0.00300 0.00101
V2 0.00000 -0.00211 0.00404
Co1 -0.03323 0.01187 -0.02755
Co2 0.00100 -0.00416 0.00422
Co3 -0.00001 0.00493 0.00563
Co4 0.02800 -0.04956 -0.03229
Co5 -0.00095 -0.00020 0.00007
Co6 0.00084 0.00267 -0.00292
Co7 0.00040 0.00218 0.00031
Co8 -0.00005 0.00390 0.00246
Co9 -0.00254 0.00212 -0.00510
Co10 -0.00116 0.00479 0.00143

F3 moved by 0.01500 0.00000 -0.00002
F1 0.00004 -0.00023 0.00171
F2 -0.00224 0.00395 0.00552
F3 -0.06308 0.03408 0.02552
F4 0.00136 -0.00070 0.00003
F5 -0.00053 0.00051 -0.00076
F6 0.00145 0.00038 -0.00119
F7 -0.00025 -0.00247 0.00078
F8 0.00261 0.00487 -0.00097
F9 -0.00017 0.00006 -0.00129
F10 -0.00502 -0.00049 -0.00187
F11 0.00016 -0.00464 0.00543
F12 -0.00021 -0.00200 -0.01133
F13 0.00769 0.00726 -0.01021
F14 -0.00035 -0.00048 -0.00095
F15 -0.00054 -0.00071 0.00054
F16 -0.00091 0.00007 -0.00047
F17 -0.00099 0.00351 -0.00080
F18 -0.00082 0.00002 -0.00040
F19 0.00031 -0.00052 -0.00031
F20 0.00182 -0.00601 -0.00249
F21 0.01595 -0.01473 0.00047
F22 0.00088 -0.00033 -0.00104
F23 0.00003 -0.00079 -0.00009
F24 -0.00013 0.00056 0.00032
F25 -0.00075 0.00011 -0.00046
F26 -0.00129 -0.00413 0.00019
F27 -0.00427 0.00135 0.00555
F28 0.00417 0.00229 0.00282
F29 -0.00312 0.00269 0.00284
F30 0.00053 -0.00001 0.00251
F31 -0.00039 0.00137 0.00053
F32 0.02148 -0.00536 0.00641
F33 -0.00032 -0.00101 -0.00083
F34 -0.00035 -0.00044 -0.00034
F35 0.00059 -0.00010 0.00016
F36 0.00098 -0.00055 0.00341
F37 0.00163 -0.00028 -0.00039
F38 -0.00144 -0.00073 0.00082
F39 0.00026 -0.00155 -0.00301
F40 -0.00012 -0.00151 -0.00412
V1 -0.00093 -0.00335 -0.00097
V2 0.00007 -0.00173 0.00144
Co1 0.00752 -0.00287 -0.00334
Co2 -0.00016 0.00086 0.00014
Co3 0.03026 -0.01882 -0.01630
Co4 -0.00571 -0.00330 -0.00780
Co5 -0.00096 0.00090 0.00154
Co6 0.00152 0.00252 0.00037
Co7 0.00021 0.00029 0.00110
Co8 -0.00108 0.00521 -0.00091
Co9 -0.00582 0.00697 0.00229
Co10 0.00039 0.00003 0.00017

F3 moved by -0.01500 0.00000 0.00002
F1 -0.00064 0.00004 -0.00076
F2 0.00331 -0.00405 -0.00550
F3 0.06363 -0.03779 -0.02808
F4 0.00137 -0.00069 0.00045
F5 -0.00050 0.00054 0.00028
F6 0.00100 0.00001 0.00007
F7 -0.00011 -0.00311 0.00116
F8 0.00277 0.00515 -0.00041
F9 0.00000 -0.00009 -0.00126
F10 0.00412 -0.00165 -0.00353
F11 -0.00028 0.00522 -0.00466
F12 0.00100 0.00244 0.00577
F13 -0.00790 -0.00853 0.00958
F14 -0.00050 -0.00006 -0.00032
F15 -0.00057 -0.00071 0.00097
F16 -0.00048 0.00044 0.00111
F17 -0.00096 0.00335 -0.00045
F18 -0.00031 -0.00039 0.00142
F19 -0.00065 -0.00123 0.00024
F20 -0.00177 0.00613 -0.00288
F21 -0.01705 0.01444 0.00091
F22 -0.00112 0.00245 -0.00097
F23 -0.00051 0.00038 -0.00221
F24 0.00028 0.00026 0.00063
F25 -0.00058 0.00032 0.00007
F26 -0.00109 -0.00355 0.00072
F27 -0.00526 0.00180 0.00682
F28 0.00420 0.00225 0.00299
F29 0.00304 -0.00080 -0.00320
F30 0.00129 0.00553 -0.00197
F31 0.00072 -0.00062 0.00153
F32 -0.02034 0.00603 -0.00731
F33 0.00159 0.00223 -0.00040
F34 -0.00055 -0.00027 0.00012
F35 0.00025 -0.00044 0.00071
F36 0.00170 -0.00058 0.00444
F37 0.00088 0.00030 0.00153
F38 -0.00206 -0.00118 0.00164
F39 -0.00096 -0.00111 0.00119
F40 -0.00055 -0.00022 -0.00410
V1 -0.00046 -0.00189 -0.00395
V2 -0.00001 -0.00313 -0.00371
Co1 -0.00838 0.00339 0.00503
Co2 0.00041 0.00101 -0.00305
Co3 -0.02866 0.01855 0.01829
Co4 0.00547 0.00413 0.00849
Co5 -0.00097 0.00086 -0.00054
Co6 -0.00042 -0.00197 0.00456
Co7 0.00048 -0.00014 -0.00262
Co8 0.00146 -0.00322 0.00459
Co9 0.00424 -0.00917 -0.00266
Co10 0.00039 -0.00070 -0.00077

F3 moved by 0.00000 0.01500 0.00000
F1 -0.00061 0.00057 -0.00242
F2 0.01392 -0.01282 0.00633
F3 0.03669 -0.11490 -0.08502
F4 0.00140 -0.00063 0.00055
F5 -0.00090 -0.00036 0.00060
F6 0.00080 -0.00009 0.00072
F7 0.00002 -0.00350 0.00146
F8 0.00279 0.00507 0.00010
F9 0.00013 0.00041 -0.00246
F10 0.00961 0.01329 0.00201
F11 -0.00529 0.01547 -0.01378
F12 -0.00359 -0.00090 0.00786
F13 -0.00238 -0.00927 -0.00378
F14 -0.00005 -0.00106 0.00015
F15 -0.00055 -0.00072 0.00110
F16 -0.00013 0.00088 0.00237
F17 -0.00096 0.00346 -0.00025
F18 0.00041 -0.00116 0.00368
F19 -0.00032 -0.00169 -0.00045
F20 -0.00669 0.00844 -0.00333
F21 -0.02196 0.01492 0.00047
F22 -0.00249 0.00531 -0.00115
F23 -0.00124 0.00197 -0.00366
F24 -0.00006 0.00055 0.00130
F25 -0.00013 0.00104 0.00030
F26 -0.00092 -0.00319 0.00119
F27 -0.00610 0.00216 0.00809
F28 0.00437 0.00230 0.00317
F29 0.00174 -0.00428 0.00371
F30 0.00357 0.01032 -0.00584
F31 0.01084 0.01798 0.00888
F32 -0.00865 -0.00142 -0.01060
F33 0.00259 0.00459 -0.00091
F34 -0.00103 0.00051 0.00042
F35 0.00045 -0.00036 0.00140
F36 0.00246 -0.00076 0.00557
F37 0.00038 0.00064 0.00291
F38 -0.00227 -0.00137 0.00195
F39 -0.00112 -0.00074 0.00404
F40 -0.00062 0.00144 -0.00347
V1 -0.00071 -0.00147 -0.00568
V2 -0.00037 -0.00354 -0.00892
Co1 -0.00356 0.04124 0.03994
Co2 0.00026 0.00205 -0.00418
Co3 -0.01800 0.03906 0.02915
Co4 0.00072 0.01109 0.01532
Co5 -0.00097 -0.00034 -0.00089
Co6 -0.00114 -0.00871 0.00864
Co7 0.00062 -0.00202 -0.00551
Co8 0.00003 -0.01309 0.00793
Co9 -0.00170 -0.01826 -0.00407
Co10 0.00069 0.00183 -0.00495

F3 moved by 0.00000 -0.01500 0.00000
F1 0.00005 -0.00084 0.00331
F2 -0.01238 0.01253 -0.00583
F3 -0.03504 0.11029 0.08463
F4 0.00134 -0.00077 -0.00006
F5 -0.00010 0.00145 -0.00106
F6 0.00165 0.00047 -0.00183
F7 -0.00037 -0.00209 0.00048
F8 0.00259 0.00495 -0.00147
F9 -0.00029 -0.00047 -0.00008
F10 -0.01027 -0.01517 -0.00727
F11 0.00490 -0.01448 0.01416
F12 0.00416 0.00130 -0.01338
F13 0.00208 0.00760 0.00322
F14 -0.00084 0.00057 -0.00140
F15 -0.00056 -0.00071 0.00043
F16 -0.00126 -0.00037 -0.00173
F17 -0.00098 0.00340 -0.00100
F18 -0.00154 0.00080 -0.00266
F19 -0.00003 -0.00011 0.00045
F20 0.00659 -0.00829 -0.00201
F21 0.02058 -0.01467 0.00077
F22 0.00224 -0.00318 -0.00087
F23 0.00074 -0.00236 0.00132
F24 0.00024 0.00025 -0.00036
F25 -0.00120 -0.00064 -0.00069
F26 -0.00145 -0.00448 -0.00027
F27 -0.00344 0.00100 0.00429
F28 0.00399 0.00223 0.00263
F29 -0.00159 0.00612 -0.00449
F30 -0.00178 -0.00477 0.00639
F31 -0.01106 -0.01759 -0.00666
F32 0.01020 0.00145 0.00961
F33 -0.00128 -0.00335 -0.00030
F34 0.00014 -0.00124 -0.00064
F35 0.00038 -0.00017 -0.00054
F36 0.00023 -0.00037 0.00231
F37 0.00211 -0.00061 -0.00174
F38 -0.00123 -0.00053 0.00050
F39 0.00041 -0.00189 -0.00587
F40 -0.00005 -0.00314 -0.00474
V1 -0.00067 -0.00375 0.00077
V2 0.00044 -0.00135 0.00659
Co1 0.00352 -0.04175 -0.04261
Co2 -0.00001 -0.00019 0.00116
Co3 0.01761 -0.03706 -0.02499
Co4 -0.00091 -0.00979 -0.01456
Co5 -0.00096 0.00213 0.00186
Co6 0.00217 0.00925 -0.00365
Co7 0.00007 0.00220 0.00400
Co8 0.00036 0.01499 -0.00417
Co9 0.00041 0.01584 0.00360
Co10 0.00011 -0.00263 0.00442

F3 moved by 0.00154 0.00263 0.01469
F1 -0.00023 -0.00097 -0.00429
F2 0.02527 -0.01280 0.01886
F3 0.02522 -0.09731 -0.19031
F4 0.00175 -0.00115 0.00103
F5 -0.00118 -0.00065 0.00171
F6 0.00001 -0.00074 0.00270
F7 -0.00002 -0.00346 0.00206
F8 0.00294 0.00558 0.00057
F9 -0.00002 -0.00044 -0.00194
F10 0.00864 0.01483 -0.00129
F11 -0.00073 0.00017 -0.00870
F12 -0.00923 0.00332 0.01347
F13 -0.01754 -0.01638 0.01114
F14 0.00011 -0.00123 0.00116
F15 -0.00093 -0.00131 0.00167
F16 0.00046 0.00143 0.00439
F17 -0.00076 0.00278 0.00037
F18 0.00101 -0.00165 0.00590
F19 -0.00068 -0.00233 0.00147
F20 -0.00727 0.00970 -0.00432
F21 -0.02003 0.01527 -0.00429
F22 -0.00186 0.00399 -0.00145
F23 -0.00177 0.00110 -0.00566
F24 -0.00078 0.00141 0.00204
F25 -0.00023 0.00090 0.00055
F26 -0.00085 -0.00305 0.00165
F27 -0.00680 0.00256 0.00904
F28 0.00503 0.00242 0.00432
F29 0.00222 -0.00086 0.00783
F30 0.00349 0.00998 -0.00689
F31 0.00958 0.01704 0.00480
F32 -0.00569 -0.00041 -0.01772
F33 0.00196 0.00379 -0.00130
F34 -0.00100 0.00053 0.00073
F35 0.00112 0.00038 0.00194
F36 0.00301 -0.00085 0.00632
F37 -0.00029 0.00113 0.00483
F38 -0.00367 -0.00187 0.00362
F39 -0.00101 -0.00021 0.00292
F40 -0.00062 0.00102 -0.00391
V1 -0.00002 -0.00029 -0.01203
V2 -0.00056 -0.00458 -0.01342
Co1 -0.00994 0.05871 0.11696
Co2 0.00043 0.00312 -0.00814
Co3 0.00016 0.00861 0.03000
Co4 0.00044 0.01589 0.02131
Co5 -0.00073 0.00090 -0.00312
Co6 0.00048 -0.00351 0.00956
Co7 0.00068 -0.00318 -0.00691
Co8 0.00064 -0.01227 0.01112
Co9 -0.00129 -0.01642 0.00005
Co10 0.00105 0.00136 -0.01041

F3 moved by -0.00154 -0.00263 -0.01469
F1 -0.00033 0.00072 0.00522
F2 -0.02405 0.01257 -0.01853
F3 -0.02652 0.10102 0.20135
F4 0.00097 -0.00023 -0.00053
F5 0.00023 0.00179 -0.00218
F6 0.00244 0.00112 -0.00383
F7 -0.00033 -0.00214 -0.00012
F8 0.00244 0.00444 -0.00196
F9 -0.00017 0.00039 -0.00050
F10 -0.00944 -0.01673 -0.00418
F11 0.00060 0.00023 0.00953
F12 0.00959 -0.00286 -0.01872
F13 0.01777 0.01534 -0.01187
F14 -0.00105 0.00081 -0.00243
F15 -0.00017 -0.00010 -0.00014
F16 -0.00186 -0.00094 -0.00377
F17 -0.00118 0.00408 -0.00163
F18 -0.00217 0.00132 -0.00496
F19 0.00036 0.00055 -0.00141
F20 0.00722 -0.00955 -0.00107
F21 0.01799 -0.01490 0.00533
F22 0.00160 -0.00188 -0.00053
F23 0.00128 -0.00150 0.00332
F24 0.00102 -0.00066 -0.00114
F25 -0.00111 -0.00051 -0.00092
F26 -0.00152 -0.00461 -0.00074
F27 -0.00273 0.00060 0.00332
F28 0.00332 0.00211 0.00146
F29 -0.00183 0.00225 -0.00934
F30 -0.00169 -0.00439 0.00742
F31 -0.00968 -0.01658 -0.00244
F32 0.00740 0.00046 0.01685
F33 -0.00066 -0.00252 0.00014
F34 0.00012 -0.00128 -0.00095
F35 -0.00034 -0.00096 -0.00109
F36 -0.00034 -0.00027 0.00152
F37 0.00279 -0.00110 -0.00369
F38 0.00018 -0.00003 -0.00118
F39 0.00027 -0.00244 -0.00461
F40 -0.00005 -0.00273 -0.00434
V1 -0.00135 -0.00490 0.00718
V2 0.00064 -0.00034 0.01123
Co1 0.01174 -0.06611 -0.12882
Co2 -0.00016 -0.00137 0.00512
Co3 0.00066 -0.00775 -0.02736
Co4 -0.00098 -0.01468 -0.02090
Co5 -0.00120 0.00090 0.00403
Co6 0.00064 0.00412 -0.00472
Co7 0.00002 0.00347 0.00533
Co8 -0.00026 0.01420 -0.00731
Co9 0.00019 0.01384 -0.00075
Co10 -0.00027 -0.00226 0.01029

F4 moved by 0.01500 0.00000 -0.00002
F1 -0.00169 0.00134 0.00037
F2 0.00105 -0.00076 0.00090
F3 -0.00022 -0.00086 -0.00012
F4 -0.15678 0.10689 -0.00644
F5 -0.00485 -0.01220 0.00362
F6 -0.00092 -0.01173 0.01243
F7 -0.00060 -0.00386 0.00166
F8 0.00294 0.00401 -0.00127
F9 0.00317 -0.00098 -0.01876
F10 -0.00031 -0.00072 -0.00288
F11 0.00137 0.00185 0.00030
F12 0.00039 0.00010 -0.00280
F13 -0.00071 -0.00096 0.00043
F14 0.00996 -0.00381 -0.00089
F15 0.05034 0.01873 0.00054
F16 -0.00078 -0.00011 0.00096
F17 -0.00184 0.00744 -0.00301
F18 -0.00068 -0.00005 -0.00038
F19 0.00214 -0.00097 0.01424
F20 -0.00016 0.00039 -0.00282
F21 0.00018 -0.00108 0.00075
F22 0.00076 0.00054 -0.00172
F23 -0.00072 -0.00032 -0.00244
F24 0.00214 -0.00347 0.00014
F25 -0.00509 0.00023 0.00012
F26 0.00102 -0.00114 0.00216
F27 -0.00367 0.00121 0.00531
F28 0.00408 0.00245 0.00378
F29 -0.00031 -0.00017 0.00151
F30 0.00095 0.00286 -0.00013
F31 -0.00050 -0.00059 0.00117
F32 0.00118 0.00002 0.00066
F33 -0.00021 -0.00047 -0.00139
F34 0.00587 -0.00897 -0.00005
F35 -0.00161 -0.00434 0.00071
F36 0.00127 -0.00036 0.00304
F37 0.00907 -0.00603 -0.00925
F38 -0.00288 -0.00118 0.00193
F39 0.00006 -0.00246 -0.00192
F40 -0.00036 -0.00063 -0.00432
V1 0.00657 -0.00355 -0.00896
V2 -0.00569 -0.00293 0.00497
Co1 -0.00058 0.00166 -0.00183
Co2 0.05107 -0.03828 0.01756
Co3 0.00051 -0.00128 0.00048
Co4 0.00056 0.00079 -0.00584
Co5 0.03432 -0.05492 -0.01549
Co6 0.00012 0.00120 0.00956
Co7 -0.00354 0.00810 -0.00250
Co8 0.00069 -0.00010 0.00264
Co9 -0.00048 0.00091 0.00141
Co10 0.00334 0.00853 0.00183

F4 moved by -0.01500 0.00000 0.00002
F1 0.00108 -0.00153 0.00058
F2 -0.00030 0.00096 -0.00065
F3 -0.00021 -0.00092 -0.00090
F4 0.15517 -0.10838 0.00359
F5 0.00366 0.01314 -0.00409
F6 0.00351 0.01192 -0.01339
F7 0.00023 -0.00175 0.00030
F8 0.00245 0.00600 -0.00011
F9 -0.00329 0.00104 0.01616
F10 -0.00057 -0.00141 -0.00254
F11 -0.00152 -0.00126 0.00050
F12 0.00032 0.00033 -0.00290
F13 0.00057 -0.00042 -0.00100
F14 -0.01068 0.00304 -0.00032
F15 -0.05137 -0.01963 0.00101
F16 -0.00065 0.00059 -0.00037
F17 -0.00012 -0.00060 0.00175
F18 -0.00044 -0.00030 0.00140
F19 -0.00254 -0.00073 -0.01416
F20 0.00022 -0.00033 -0.00252
F21 -0.00115 0.00081 0.00058
F22 -0.00099 0.00156 -0.00029
F23 0.00024 -0.00009 0.00015
F24 -0.00198 0.00427 0.00080
F25 0.00356 -0.00008 -0.00058
F26 -0.00338 -0.00650 -0.00128
F27 -0.00585 0.00193 0.00705
F28 0.00429 0.00209 0.00204
F29 0.00035 0.00219 -0.00143
F30 0.00084 0.00261 0.00071
F31 0.00072 0.00127 0.00113
F32 0.00045 0.00024 -0.00142
F33 0.00147 0.00167 0.00015
F34 -0.00714 0.00852 0.00002
F35 0.00244 0.00380 0.00015
F36 0.00141 -0.00076 0.00481
F37 -0.00649 0.00588 0.01018
F38 -0.00064 -0.00073 0.00053
F39 -0.00077 -0.00019 0.00003
F40 -0.00031 -0.00109 -0.00388
V1 -0.00784 -0.00159 0.00394
V2 0.00564 -0.00195 -0.00718
Co1 0.00010 -0.00182 0.00203
Co2 -0.04468 0.03605 -0.01851
Co3 0.00129 -0.00012 0.00074
Co4 -0.00069 -0.00005 0.00634
Co5 -0.03786 0.06077 0.01752
Co6 0.00095 -0.00061 -0.00454
Co7 0.00441 -0.00788 0.00107
Co8 -0.00030 0.00211 0.00100
Co9 -0.00104 -0.00300 -0.00173
Co10 -0.00257 -0.00909 -0.00249

F4 moved by 0.00000 0.01500 0.00000
F1 0.00098 -0.00160 0.00062
F2 -0.00020 0.00078 -0.00096
F3 -0.00022 -0.00082 -0.00099
F4 0.11151 -0.18447 -0.02279
F5 -0.00073 0.02442 -0.00940
F6 0.00073 0.01719 -0.02016
F7 0.00009 -0.00032 -0.00015
F8 0.00337 0.00741 0.00004
F9 -0.00319 -0.00286 0.01227
F10 -0.00057 -0.00144 -0.00238
F11 -0.00139 -0.00130 0.00060
F12 0.00034 0.00050 -0.00284
F13 0.00036 -0.00048 -0.00149
F14 -0.00337 0.00598 -0.00313
F15 -0.01974 -0.01699 0.00183
F16 -0.00061 0.00097 -0.00156
F17 0.00096 0.00119 -0.00242
F18 0.00121 0.00285 0.00290
F19 -0.00104 -0.00344 -0.00854
F20 0.00026 -0.00038 -0.00238
F21 -0.00148 0.00119 0.00056
F22 -0.00055 0.00120 0.00011
F23 0.00022 -0.00027 0.00020
F24 -0.00366 0.00755 0.00072
F25 0.01164 0.02320 0.00700
F26 -0.00091 -0.00470 0.00213
F27 -0.00624 0.00221 0.00772
F28 0.00387 0.00195 0.00128
F29 0.00045 0.00287 -0.00218
F30 0.00080 0.00244 0.00102
F31 0.00109 0.00164 0.00124
F32 0.00047 0.00015 -0.00134
F33 0.00113 0.00130 0.00060
F34 -0.00944 0.00898 0.00032
F35 0.00434 0.00702 -0.00025
F36 0.00223 -0.00081 0.00557
F37 -0.00758 0.00399 0.00952
F38 -0.00006 -0.00036 -0.00016
F39 -0.00082 0.00069 0.00174
F40 -0.00036 -0.00126 -0.00369
V1 -0.00871 -0.00426 0.00871
V2 0.00201 -0.00535 -0.01125
Co1 -0.00004 -0.00269 0.00294
Co2 -0.00979 0.02794 -0.00456
Co3 0.00120 -0.00031 0.00048
Co4 -0.00005 0.00129 0.00596
Co5 -0.06488 0.11432 0.03163
Co6 0.00087 0.00099 -0.00406
Co7 0.00104 -0.01769 0.00336
Co8 -0.00025 0.00253 0.00047
Co9 -0.00109 -0.00330 -0.00330
Co10 -0.00426 -0.01966 -0.00157

F4 moved by 0.00000 -0.01500 0.00000
F1 -0.00158 0.00139 0.00032
F2 0.00093 -0.00056 0.00120
F3 -0.00021 -0.00096 -0.00003
F4 -0.10370 0.17552 0.01966
F5 -0.00033 -0.02415 0.00925
F6 0.00166 -0.01657 0.01866
F7 -0.00044 -0.00527 0.00209
F8 0.00202 0.00263 -0.00143
F9 0.00301 0.00279 -0.01492
F10 -0.00031 -0.00069 -0.00304
F11 0.00123 0.00189 0.00020
F12 0.00037 -0.00006 -0.00286
F13 -0.00049 -0.00087 0.00092
F14 0.00247 -0.00641 0.00194
F15 0.01868 0.01548 -0.00031
F16 -0.00081 -0.00049 0.00211
F17 -0.00289 0.00555 0.00121
F18 -0.00239 -0.00327 -0.00194
F19 0.00064 0.00183 0.00825
F20 -0.00020 0.00043 -0.00296
F21 0.00050 -0.00145 0.00078
F22 0.00034 0.00088 -0.00212
F23 -0.00070 -0.00015 -0.00250
F24 0.00377 -0.00669 0.00022
F25 -0.01269 -0.02215 -0.00711
F26 -0.00141 -0.00289 -0.00117
F27 -0.00330 0.00095 0.00465
F28 0.00449 0.00258 0.00452
F29 -0.00042 -0.00083 0.00226
F30 0.00099 0.00302 -0.00042
F31 -0.00086 -0.00094 0.00106
F32 0.00116 0.00012 0.00056
F33 0.00012 -0.00011 -0.00184
F34 0.00833 -0.00943 -0.00031
F35 -0.00346 -0.00749 0.00110
F36 0.00045 -0.00031 0.00228
F37 0.01023 -0.00400 -0.00850
F38 -0.00343 -0.00154 0.00260
F39 0.00012 -0.00333 -0.00357
F40 -0.00032 -0.00047 -0.00451
V1 0.00728 -0.00082 -0.01358
V2 -0.00201 0.00035 0.00901
Co1 -0.00044 0.00249 -0.00274
Co2 0.01190 -0.02689 0.00202
Co3 0.00061 -0.00108 0.00076
Co4 -0.00009 -0.00062 -0.00536
Co5 0.05589 -0.10448 -0.02775
Co6 0.00020 -0.00036 0.00907
Co7 -0.00031 0.01774 -0.00473
Co8 0.00063 -0.00051 0.00317
Co9 -0.00044 0.00123 0.00293
Co10 0.00517 0.01898 0.00087

F4 moved by 0.00154 0.00263 0.01469
F1 0.00006 -0.00007 0.00159
F2 0.00091 -0.00067 0.00024
F3 -0.00042 -0.00058 0.00019
F4 -0.00044 -0.04229 -0.06748
F5 -0.00034 -0.00296 -0.00195
F6 0.00298 -0.00412 -0.00213
F7 0.00000 -0.00382 0.00074
F8 0.00335 0.00642 -0.00063
F9 -0.00663 0.00317 0.01446
F10 -0.00042 -0.00116 -0.00202
F11 -0.00027 -0.00038 0.00163
F12 0.00029 -0.00006 -0.00175
F13 -0.00047 -0.00147 -0.00012
F14 0.00003 -0.00225 -0.00445
F15 0.00147 -0.00250 -0.00348
F16 -0.00128 -0.00056 -0.00249
F17 -0.00181 -0.00185 0.00358
F18 -0.00022 0.00231 -0.00082
F19 0.00588 -0.00410 0.00855
F20 0.00008 0.00002 -0.00202
F21 -0.00079 0.00017 0.00073
F22 -0.00088 0.00202 -0.00054
F23 0.00031 0.00010 0.00062
F24 -0.00056 0.00135 -0.00031
F25 0.00482 0.01208 0.00048
F26 0.00197 -0.00079 0.00401
F27 -0.00563 0.00208 0.00710
F28 0.00449 0.00218 0.00320
F29 0.00012 0.00117 -0.00123
F30 0.00068 0.00237 0.00123
F31 0.00016 0.00053 0.00124
F32 0.00114 -0.00017 0.00076
F33 0.00143 0.00173 -0.00004
F34 -0.00103 0.00042 -0.00328
F35 0.00121 0.00105 -0.00047
F36 0.00203 -0.00052 0.00490
F37 -0.00288 0.00286 0.00084
F38 -0.00227 -0.00153 0.00170
F39 -0.00023 -0.00085 -0.00140
F40 -0.00042 -0.00059 -0.00280
V1 -0.00109 0.00403 -0.00302
V2 -0.00107 -0.00778 -0.00507
Co1 -0.00016 0.00035 -0.00001
Co2 0.02899 -0.00913 0.02534
Co3 0.00069 -0.00052 -0.00231
Co4 0.00029 0.00280 -0.00302
Co5 -0.03308 0.05177 0.02791
Co6 0.00094 -0.00209 -0.00386
Co7 -0.00103 -0.00367 0.00419
Co8 -0.00017 0.00112 -0.00148
Co9 -0.00095 -0.00239 -0.00135
Co10 0.00022 -0.00324 0.00429

F4 moved by -0.00154 -0.00263 -0.01469
F1 -0.00066 -0.00013 -0.00065
F2 -0.00017 0.00086 0.00000
F3 -0.00001 -0.00121 -0.00122
F4 0.00380 0.04023 0.06905
F5 -0.00073 0.00407 0.00143
F6 -0.00063 0.00445 0.00135
F7 -0.00036 -0.00175 0.00122
F8 0.00201 0.00358 -0.00075
F9 0.00623 -0.00301 -0.01684
F10 -0.00046 -0.00097 -0.00340
F11 0.00012 0.00097 -0.00083
F12 0.00042 0.00049 -0.00395
F13 0.00032 0.00009 -0.00046
F14 -0.00083 0.00168 0.00317
F15 -0.00256 0.00108 0.00501
F16 -0.00014 0.00106 0.00310
F17 -0.00009 0.00885 -0.00496
F18 -0.00092 -0.00273 0.00187
F19 -0.00597 0.00228 -0.00836
F20 -0.00001 0.00004 -0.00332
F21 -0.00019 -0.00043 0.00059
F22 0.00065 0.00008 -0.00148
F23 -0.00079 -0.00052 -0.00292
F24 0.00069 -0.00050 0.00127
F25 -0.00614 -0.01150 -0.00090
F26 -0.00447 -0.00695 -0.00324
F27 -0.00390 0.00107 0.00526
F28 0.00387 0.00236 0.00262
F29 -0.00008 0.00087 0.00128
F30 0.00112 0.00310 -0.00065
F31 0.00006 0.00016 0.00105
F32 0.00049 0.00043 -0.00154
F33 -0.00017 -0.00053 -0.00120
F34 -0.00005 -0.00089 0.00314
F35 -0.00034 -0.00155 0.00134
F36 0.00064 -0.00061 0.00296
F37 0.00546 -0.00288 0.00032
F38 -0.00125 -0.00037 0.00075
F39 -0.00047 -0.00180 -0.00049
F40 -0.00025 -0.00113 -0.00542
V1 -0.00013 -0.00932 -0.00200
V2 0.00117 0.00300 0.00281
Co1 -0.00032 -0.00051 0.00025
Co2 -0.02891 0.01091 -0.02881
Co3 0.00111 -0.00086 0.00355
Co4 -0.00041 -0.00206 0.00355
Co5 0.03073 -0.04976 -0.02797
Co6 0.00013 0.00268 0.00885
Co7 0.00180 0.00379 -0.00561
Co8 0.00055 0.00090 0.00514
Co9 -0.00058 0.00029 0.00104
Co10 0.00057 0.00259 -0.00506

F5 moved by 0.01500 0.00000 -0.00002
F1 -0.00078 0.00045 0.00095
F2 0.00366 -0.00230 0.00273
F3 -0.00023 -0.00129 -0.00116
F4 -0.00281 -0.00103 0.00096
F5 -0.15465 -0.10479 0.00690
F6 0.00217 0.00149 -0.00168
F7 -0.00043 -0.00175 0.00133
F8 0.00338 0.00377 -0.00052
F9 0.00001 0.00044 0.00022
F10 -0.00046 -0.00109 -0.00269
F11 0.00043 0.00032 0.00091
F12 0.00040 0.00014 -0.00287
F13 -0.00120 -0.00334 -0.00366
F14 0.04924 -0.01727 -0.00011
F15 0.00619 0.00837 0.00076
F16 -0.00042 0.00173 0.00201
F17 -0.00130 0.00468 -0.00098
F18 0.00713 -0.00333 0.01456
F19 0.00022 0.00673 0.01440
F20 0.00002 0.00008 -0.00264
F21 -0.00172 0.00055 -0.00032
F22 -0.00053 0.00214 -0.00080
F23 -0.00022 0.00009 -0.00104
F24 -0.00376 0.01322 0.00372
F25 0.00115 0.00358 -0.00035
F26 -0.00029 -0.00495 -0.00008
F27 -0.00337 0.00095 0.00601
F28 0.00433 0.00248 0.00291
F29 0.00564 0.00423 -0.01127
F30 0.00101 0.00337 -0.00023
F31 0.00058 0.00073 0.00063
F32 0.00091 -0.00041 0.00021
F33 0.00117 0.00174 -0.00068
F34 -0.00224 0.00323 0.00031
F35 0.01034 0.00236 0.00040
F36 0.00252 -0.00107 0.00375
F37 0.00883 -0.00266 -0.01815
F38 -0.00160 -0.00078 0.00125
F39 -0.00045 -0.00085 -0.00230
F40 -0.00031 -0.00080 -0.00423
V1 -0.00148 -0.00595 -0.00276
V2 -0.01187 0.00475 -0.00010
Co1 -0.00235 0.00313 0.00602
Co2 0.04069 0.05997 -0.02312
Co3 0.00052 -0.00015 0.00049
Co4 0.00244 0.00494 -0.00618
Co5 -0.00519 -0.00620 -0.00188
Co6 0.00039 -0.00168 0.00150
Co7 0.00341 -0.00791 0.00107
Co8 0.00006 0.00038 0.00183
Co9 -0.00048 -0.00357 0.00093
Co10 0.04126 0.03313 0.01303

F5 moved by -0.01500 0.00000 0.00002
F1 0.00018 -0.00065 -0.00001
F2 -0.00294 0.00252 -0.00248
F3 -0.00020 -0.00049 0.00014
F4 0.00571 -0.00065 -0.00041
F5 0.15754 0.10560 -0.00408
F6 0.00029 -0.00112 0.00055
F7 0.00007 -0.00382 0.00061
F8 0.00200 0.00624 -0.00086
F9 -0.00018 -0.00048 -0.00277
F10 -0.00042 -0.00104 -0.00273
F11 -0.00059 0.00026 -0.00011
F12 0.00031 0.00030 -0.00283
F13 0.00110 0.00198 0.00307
F14 -0.05017 0.01716 -0.00113
F15 -0.00702 -0.00962 0.00065
F16 -0.00097 -0.00123 -0.00140
F17 -0.00065 0.00218 -0.00027
F18 -0.00823 0.00298 -0.01370
F19 -0.00070 -0.00853 -0.01454
F20 0.00004 -0.00002 -0.00270
F21 0.00074 -0.00080 0.00166
F22 0.00031 -0.00004 -0.00123
F23 -0.00026 -0.00050 -0.00126
F24 0.00403 -0.01247 -0.00279
F25 -0.00249 -0.00318 -0.00004
F26 -0.00208 -0.00273 0.00100
F27 -0.00616 0.00220 0.00635
F28 0.00403 0.00206 0.00289
F29 -0.00563 -0.00230 0.01156
F30 0.00079 0.00210 0.00081
F31 -0.00036 -0.00004 0.00166
F32 0.00071 0.00067 -0.00100
F33 0.00009 -0.00053 -0.00056
F34 0.00136 -0.00395 -0.00053
F35 -0.00957 -0.00305 0.00042
F36 0.00015 -0.00006 0.00410
F37 -0.00637 0.00274 0.01917
F38 -0.00190 -0.00112 0.00120
F39 -0.00025 -0.00178 0.00042
F40 -0.00036 -0.00092 -0.00399
V1 0.00011 0.00072 -0.00213
V2 0.01196 -0.00960 -0.00216
Co1 0.00187 -0.00337 -0.00582
Co2 -0.03863 -0.05390 0.01884
Co3 0.00129 -0.00124 0.00077
Co4 -0.00255 -0.00417 0.00684
Co5 0.00312 0.00802 0.00289
Co6 0.00070 0.00226 0.00344
Co7 -0.00271 0.00807 -0.00260
Co8 0.00032 0.00165 0.00183
Co9 -0.00105 0.00146 -0.00124
Co10 -0.04638 -0.03774 -0.01552

F5 moved by 0.00000 0.01500 0.00000
F1 -0.00083 0.00070 0.00123
F2 0.00241 -0.00373 -0.00013
F3 -0.00023 -0.00180 -0.00161
F4 -0.01148 0.02392 -0.00652
F5 -0.10798 -0.17394 0.02825
F6 0.00264 0.00303 -0.00323
F7 -0.00056 -0.00094 0.00147
F8 0.00298 0.00317 -0.00042
F9 -0.00026 0.00100 0.00212
F10 -0.00049 -0.00113 -0.00263
F11 0.00053 0.00017 0.00123
F12 0.00042 0.00012 -0.00286
F13 -0.00229 -0.00424 0.00045
F14 0.01651 -0.01435 -0.00072
F15 0.00837 0.00866 0.00037
F16 -0.00012 0.00264 0.00282
F17 -0.00135 0.00539 -0.00137
F18 0.00443 -0.00503 0.01027
F19 0.00485 0.01165 0.02164
F20 0.00003 0.00007 -0.00259
F21 -0.00154 0.00051 -0.00055
F22 -0.00103 0.00310 -0.00064
F23 -0.00016 0.00030 -0.00083
F24 0.00074 0.02387 0.00788
F25 0.00272 0.00650 -0.00014
F26 -0.00088 -0.00584 -0.00015
F27 -0.00368 0.00094 0.00606
F28 0.00439 0.00259 0.00280
F29 0.00710 0.00271 -0.01113
F30 0.00101 0.00368 -0.00056
F31 0.00023 0.00069 0.00024
F32 0.00114 -0.00079 0.00048
F33 0.00187 0.00265 -0.00053
F34 -0.00404 0.00622 0.00058
F35 0.00330 0.00670 0.00268
F36 0.00231 -0.00111 0.00379
F37 0.00829 -0.00574 -0.01331
F38 -0.00137 -0.00060 0.00114
F39 -0.00070 0.00226 -0.00454
F40 -0.00029 -0.00080 -0.00424
V1 -0.00243 -0.00840 -0.00209
V2 -0.00896 0.00545 -0.00084
Co1 -0.00119 0.00458 0.00728
Co2 0.06171 0.10353 -0.03499
Co3 0.00033 0.00025 0.00033
Co4 0.00107 0.00844 -0.00846
Co5 -0.00153 -0.01565 -0.00458
Co6 0.00054 -0.00333 -0.00003
Co7 0.00468 -0.01810 0.00092
Co8 -0.00007 0.00008 0.00165
Co9 -0.00072 -0.00560 0.00322
Co10 0.00956 0.02557 0.00076

F5 moved by 0.00000 -0.01500 0.00000
F1 0.00023 -0.00091 -0.00028
F2 -0.00170 0.00392 0.00030
F3 -0.00019 0.00001 0.00057
F4 0.01388 -0.02465 0.00670
F5 0.10239 0.16848 -0.02507
F6 -0.00017 -0.00262 0.00206
F7 0.00020 -0.00462 0.00047
F8 0.00240 0.00686 -0.00095
F9 0.00009 -0.00105 -0.00463
F10 -0.00039 -0.00100 -0.00278
F11 -0.00069 0.00040 -0.00042
F12 0.00029 0.00032 -0.00284
F13 0.00216 0.00284 -0.00113
F14 -0.01737 0.01362 -0.00053
F15 -0.00935 -0.00989 0.00105
F16 -0.00127 -0.00212 -0.00220
F17 -0.00060 0.00147 0.00011
F18 -0.00550 0.00471 -0.00912
F19 -0.00504 -0.01309 -0.02125
F20 0.00003 -0.00002 -0.00275
F21 0.00055 -0.00075 0.00188
F22 0.00080 -0.00099 -0.00137
F23 -0.00032 -0.00071 -0.00147
F24 -0.00061 -0.02377 -0.00723
F25 -0.00403 -0.00605 -0.00025
F26 -0.00151 -0.00187 0.00106
F27 -0.00586 0.00221 0.00632
F28 0.00397 0.00195 0.00299
F29 -0.00721 -0.00069 0.01127
F30 0.00079 0.00180 0.00115
F31 0.00000 0.00002 0.00205
F32 0.00048 0.00104 -0.00126
F33 -0.00060 -0.00143 -0.00071
F34 0.00312 -0.00688 -0.00079
F35 -0.00236 -0.00710 -0.00187
F36 0.00038 -0.00002 0.00408
F37 -0.00581 0.00565 0.01448
F38 -0.00212 -0.00129 0.00130
F39 0.00003 -0.00493 0.00271
F40 -0.00038 -0.00093 -0.00397
V1 0.00102 0.00314 -0.00275
V2 0.00901 -0.01026 -0.00155
Co1 0.00071 -0.00482 -0.00699
Co2 -0.05486 -0.09458 0.02893
Co3 0.00147 -0.00163 0.00091
Co4 -0.00114 -0.00753 0.00903
Co5 -0.00041 0.01733 0.00551
Co6 0.00055 0.00390 0.00493
Co7 -0.00409 0.01816 -0.00242
Co8 0.00045 0.00195 0.00199
Co9 -0.00081 0.00347 -0.00355
Co10 -0.01064 -0.02704 -0.00174

F5 moved by 0.00154 0.00263 0.01469
F1 -0.00082 0.00103 0.00147
F2 0.00377 -0.00081 0.00371
F3 -0.00073 -0.00028 0.00109
F4 0.00252 -0.00564 -0.00126
F5 -0.02898 -0.01371 -0.06298
F6 0.00163 0.00058 -0.00137
F7 -0.00037 -0.00208 0.00113
F8 0.00296 0.00573 0.00000
F9 0.00009 0.00073 -0.00247
F10 -0.00025 -0.00082 -0.00197
F11 0.00056 0.00099 0.00133
F12 0.00030 0.00005 -0.00156
F13 -0.00326 -0.00004 0.00706
F14 0.00660 -0.00405 -0.00461
F15 0.00152 0.00139 -0.00247
F16 -0.00074 0.00061 0.00021
F17 -0.00084 0.00304 -0.00063
F18 0.00705 -0.00011 0.00823
F19 0.00436 0.00948 0.00625
F20 -0.00007 0.00033 -0.00202
F21 -0.00043 -0.00084 0.00063
F22 -0.00015 0.00141 -0.00102
F23 -0.00008 -0.00003 -0.00050
F24 0.00048 0.01136 0.00081
F25 -0.00024 0.00141 -0.00099
F26 -0.00190 -0.00501 0.00094
F27 -0.00599 0.00189 0.00767
F28 0.00446 0.00240 0.00327
F29 -0.00202 -0.00149 -0.00348
F30 0.00068 0.00236 0.00087
F31 -0.00049 -0.00048 0.00120
F32 0.00148 0.00018 0.00151
F33 0.00077 0.00079 -0.00076
F34 -0.00086 0.00051 -0.00069
F35 0.00187 0.00331 -0.00283
F36 0.00256 -0.00105 0.00553
F37 -0.00655 -0.00190 0.01249
F38 -0.00196 -0.00100 0.00156
F39 -0.00003 -0.00232 -0.00303
F40 -0.00047 -0.00065 -0.00298
V1 -0.00097 -0.00323 -0.00328
V2 0.00078 -0.00178 -0.00937
Co1 0.00012 0.00401 -0.00159
Co2 -0.01360 -0.01538 0.01823
Co3 0.00053 -0.00166 -0.00291
Co4 -0.00156 -0.00199 -0.00730
Co5 -0.00247 -0.00077 0.00347
Co6 0.00042 -0.00129 0.00227
Co7 0.00154 -0.00324 0.00396
Co8 0.00024 0.00060 -0.00093
Co9 -0.00048 -0.00024 0.00016
Co10 0.02901 0.01768 0.02791

F5 moved by -0.00154 -0.00263 -0.01469
F1 0.00022 -0.00122 -0.00052
F2 -0.00293 0.00100 -0.00334
F3 0.00029 -0.00150 -0.00210
F4 0.00030 0.00413 0.00182
F5 0.02937 0.01585 0.06130
F6 0.00082 -0.00020 0.00025
F7 0.00002 -0.00349 0.00082
F8 0.00241 0.00429 -0.00138
F9 -0.00026 -0.00077 -0.00011
F10 -0.00063 -0.00132 -0.00344
F11 -0.00072 -0.00040 -0.00053
F12 0.00041 0.00039 -0.00413
F13 0.00298 -0.00127 -0.00736
F14 -0.00746 0.00349 0.00332
F15 -0.00251 -0.00264 0.00399
F16 -0.00065 -0.00010 0.00042
F17 -0.00111 0.00382 -0.00062
F18 -0.00845 -0.00028 -0.00746
F19 -0.00451 -0.01087 -0.00646
F20 0.00013 -0.00027 -0.00332
F21 -0.00055 0.00058 0.00070
F22 -0.00008 0.00069 -0.00101
F23 -0.00040 -0.00038 -0.00180
F24 -0.00034 -0.01068 0.00016
F25 -0.00109 -0.00099 0.00059
F26 -0.00047 -0.00267 -0.00003
F27 -0.00355 0.00127 0.00470
F28 0.00391 0.00214 0.00254
F29 0.00204 0.00351 0.00348
F30 0.00111 0.00311 -0.00029
F31 0.00071 0.00116 0.00109
F32 0.00015 0.00008 -0.00229
F33 0.00050 0.00043 -0.00048
F34 -0.00003 -0.00122 0.00047
F35 -0.00103 -0.00383 0.00375
F36 0.00010 -0.00008 0.00234
F37 0.00920 0.00210 -0.01137
F38 -0.00154 -0.00090 0.00089
F39 -0.00065 -0.00033 0.00113
F40 -0.00020 -0.00107 -0.00523
V1 -0.00041 -0.00202 -0.00164
V2 -0.00061 -0.00311 0.00704
Co1 -0.00060 -0.00411 0.00183
Co2 0.01306 0.01614 -0.02034
Co3 0.00128 0.00026 0.00413
Co4 0.00139 0.00265 0.00784
Co5 0.00047 0.00255 -0.00244
Co6 0.00067 0.00185 0.00268
Co7 -0.00087 0.00336 -0.00542
Co8 0.00014 0.00141 0.00457
Co9 -0.00104 -0.00185 -0.00046
Co10 -0.02901 -0.01871 -0.02827

F6 moved by 0.01500 0.00000 -0.00002
F1 -0.00068 -0.00011 -0.00065
F2 0.00015 0.00037 -0.00029
F3 0.00001 -0.00132 -0.00171
F4 -0.00095 -0.00105 0.00243
F5 0.00041 0.00193 -0.00017
F6 -0.09255 -0.00538 0.05026
F7 -0.00255 0.00821 -0.00307
F8 0.00319 0.00678 -0.00042
F9 -0.00151 -0.00036 -0.00855
F10 -0.00033 -0.00089 -0.00312
F11 0.00016 0.00093 -0.00070
F12 0.00050 0.00118 -0.00423
F13 0.00006 -0.00033 -0.00074
F14 -0.00132 0.00106 -0.00055
F15 0.00706 0.00779 -0.00247
F16 0.02845 0.01150 0.01080
F17 0.02180 -0.01225 -0.01626
F18 -0.00025 -0.00015 0.00210
F19 0.00001 -0.00047 -0.00187
F20 -0.00003 0.00009 -0.00311
F21 -0.00038 -0.00032 0.00023
F22 0.00045 0.00050 -0.00188
F23 -0.00070 -0.00049 -0.00281
F24 -0.00048 0.00085 0.00147
F25 -0.00182 -0.00217 0.00581
F26 -0.00067 -0.00202 0.00155
F27 -0.00538 0.00203 0.00684
F28 -0.00048 0.00113 -0.00174
F29 0.00002 0.00090 -0.00041
F30 0.00113 0.00316 -0.00100
F31 0.00009 0.00021 0.00072
F32 0.00048 0.00038 -0.00167
F33 -0.00007 -0.00006 -0.00132
F34 0.00710 -0.00739 -0.00968
F35 0.00108 -0.00012 0.00151
F36 0.00202 -0.00082 0.00465
F37 0.00055 0.00122 0.00333
F38 0.01176 0.00272 -0.00338
F39 -0.00005 -0.00138 -0.00103
F40 -0.00030 -0.00165 -0.00529
V1 0.01741 -0.00537 -0.02481
V2 -0.00056 -0.00568 -0.00527
Co1 -0.00035 -0.00001 0.00221
Co2 -0.00160 -0.00469 -0.00183
Co3 0.00093 -0.00160 0.00365
Co4 -0.00010 -0.00075 0.00298
Co5 0.01245 0.00153 0.00770
Co6 0.00039 0.00148 0.00770
Co7 -0.00483 0.00109 -0.01072
Co8 0.00047 0.00143 0.00484
Co9 -0.00078 -0.00022 0.00219
Co10 0.00059 -0.00141 -0.00225

F6 moved by -0.01500 0.00000 0.00002
F1 0.00008 -0.00009 0.00158
F2 0.00060 -0.00016 0.00052
F3 -0.00044 -0.00047 0.00067
F4 0.00350 -0.00016 -0.00188
F5 -0.00147 -0.00088 -0.00030
F6 0.09223 0.00513 -0.04800
F7 0.00202 -0.01372 0.00508
F8 0.00220 0.00326 -0.00096
F9 0.00142 0.00029 0.00596
F10 -0.00055 -0.00124 -0.00230
F11 -0.00031 -0.00033 0.00149
F12 0.00022 -0.00073 -0.00149
F13 -0.00020 -0.00105 0.00017
F14 0.00049 -0.00162 -0.00072
F15 -0.00822 -0.00934 0.00408
F16 -0.02916 -0.01052 -0.00996
F17 -0.02308 0.01849 0.01442
F18 -0.00087 -0.00023 -0.00102
F19 -0.00036 -0.00125 0.00174
F20 0.00009 -0.00003 -0.00224
F21 -0.00060 0.00006 0.00109
F22 -0.00068 0.00160 -0.00016
F23 0.00022 0.00007 0.00048
F24 0.00061 -0.00004 -0.00051
F25 0.00041 0.00251 -0.00615
F26 -0.00169 -0.00566 -0.00062
F27 -0.00416 0.00113 0.00554
F28 0.00872 0.00338 0.00764
F29 0.00002 0.00113 0.00045
F30 0.00067 0.00232 0.00156
F31 0.00013 0.00048 0.00156
F32 0.00114 -0.00011 0.00087
F33 0.00132 0.00127 0.00007
F34 -0.00792 0.00668 0.00949
F35 -0.00020 -0.00038 -0.00061
F36 0.00067 -0.00031 0.00322
F37 0.00193 -0.00119 -0.00216
F38 -0.01499 -0.00459 0.00579
F39 -0.00063 -0.00127 -0.00088
F40 -0.00037 -0.00008 -0.00294
V1 -0.01722 0.00080 0.01719
V2 0.00059 0.00081 0.00292
Co1 -0.00013 -0.00015 -0.00193
Co2 0.00195 0.00653 -0.00106
Co3 0.00087 0.00021 -0.00238
Co4 -0.00003 0.00148 -0.00240
Co5 -0.01452 0.00032 -0.00718
Co6 0.00071 -0.00091 -0.00270
Co7 0.00560 -0.00092 0.00905
Co8 -0.00009 0.00059 -0.00115
Co9 -0.00075 -0.00188 -0.00246
Co10 0.00019 0.00079 0.00150

F6 moved by 0.00000 0.01500 0.00000
F1 -0.00052 -0.00021 -0.00035
F2 0.00001 0.00057 -0.00028
F3 -0.00003 -0.00117 -0.00142
F4 -0.01020 0.01582 -0.00585
F5 0.00077 0.00332 -0.00048
F6 -0.00421 -0.07978 0.05584
F7 0.01283 0.01670 -0.01959
F8 0.00357 0.00806 -0.00069
F9 0.00008 -0.00167 -0.00633
F10 -0.00027 -0.00084 -0.00300
F11 0.00004 0.00075 -0.00051
F12 0.00051 0.00111 -0.00412
F13 0.00016 -0.00020 -0.00076
F14 -0.00190 0.00210 -0.00058
F15 0.00502 0.00277 -0.00193
F16 0.01009 0.00285 0.00643
F17 -0.01514 0.00001 0.01221
F18 -0.00056 0.00073 0.00123
F19 -0.00023 -0.00048 -0.00247
F20 -0.00008 0.00018 -0.00295
F21 -0.00041 -0.00021 0.00043
F22 0.00034 0.00043 -0.00144
F23 -0.00056 -0.00048 -0.00230
F24 0.00005 0.00409 0.00292
F25 -0.00329 -0.00518 0.00090
F26 0.00005 -0.00001 0.00197
F27 -0.00555 0.00227 0.00692
F28 0.00318 -0.00193 0.00043
F29 -0.00006 0.00129 0.00017
F30 0.00102 0.00290 -0.00043
F31 0.00016 0.00033 0.00091
F32 0.00050 0.00038 -0.00151
F33 0.00007 -0.00010 -0.00097
F34 0.00235 -0.00589 0.00036
F35 0.00082 0.00047 0.00158
F36 0.00164 -0.00041 0.00443
F37 0.00006 0.00154 0.00315
F38 0.00525 0.00210 -0.00193
F39 -0.00022 -0.00142 -0.00049
F40 -0.00034 -0.00139 -0.00476
V1 -0.01542 0.02588 -0.00228
V2 -0.00027 -0.00973 -0.00463
Co1 -0.00030 -0.00056 0.00149
Co2 0.00400 -0.00641 0.00017
Co3 0.00094 -0.00168 0.00314
Co4 -0.00010 -0.00083 0.00312
Co5 0.00650 0.02594 -0.03251
Co6 0.00038 0.00186 0.00590
Co7 -0.00154 0.00147 -0.01075
Co8 0.00043 0.00129 0.00371
Co9 -0.00076 -0.00031 0.00094
Co10 0.00109 -0.00633 -0.00304

F6 moved by 0.00000 -0.01500 0.00000
F1 -0.00009 0.00003 0.00131
F2 0.00074 -0.00037 0.00054
F3 -0.00040 -0.00061 0.00041
F4 0.01347 -0.01794 0.00647
F5 -0.00184 -0.00233 0.00001
F6 0.00619 0.07934 -0.05714
F7 -0.01278 -0.02160 0.02080
F8 0.00180 0.00192 -0.00069
F9 -0.00023 0.00176 0.00363
F10 -0.00060 -0.00129 -0.00242
F11 -0.00018 -0.00015 0.00132
F12 0.00020 -0.00068 -0.00156
F13 -0.00031 -0.00118 0.00020
F14 0.00110 -0.00271 -0.00069
F15 -0.00621 -0.00419 0.00354
F16 -0.01151 -0.00247 -0.00590
F17 0.01330 0.00695 -0.01351
F18 -0.00058 -0.00112 -0.00022
F19 -0.00011 -0.00125 0.00244
F20 0.00014 -0.00011 -0.00239
F21 -0.00056 -0.00006 0.00091
F22 -0.00056 0.00166 -0.00058
F23 0.00008 0.00007 0.00000
F24 0.00012 -0.00318 -0.00192
F25 0.00190 0.00560 -0.00135
F26 -0.00245 -0.00773 -0.00110
F27 -0.00397 0.00087 0.00544
F28 0.00513 0.00642 0.00555
F29 0.00010 0.00073 -0.00009
F30 0.00077 0.00256 0.00103
F31 0.00005 0.00036 0.00138
F32 0.00113 -0.00012 0.00075
F33 0.00118 0.00129 -0.00027
F34 -0.00342 0.00535 -0.00046
F35 0.00003 -0.00100 -0.00072
F36 0.00102 -0.00071 0.00341
F37 0.00248 -0.00155 -0.00208
F38 -0.00884 -0.00395 0.00442
F39 -0.00048 -0.00123 -0.00139
F40 -0.00033 -0.00032 -0.00344
V1 0.01436 -0.03098 -0.00286
V2 0.00032 0.00489 0.00245
Co1 -0.00018 0.00041 -0.00130
Co2 -0.00394 0.00842 -0.00310
Co3 0.00086 0.00029 -0.00192
Co4 -0.00004 0.00157 -0.00265
Co5 -0.00878 -0.02382 0.03427
Co6 0.00069 -0.00127 -0.00090
Co7 0.00231 -0.00129 0.00940
Co8 -0.00005 0.00071 -0.00009
Co9 -0.00076 -0.00177 -0.00128
Co10 -0.00027 0.00578 0.00233

F6 moved by 0.00154 0.00263 0.01469
F1 0.00049 -0.00012 0.00299
F2 0.00075 -0.00023 0.00102
F3 -0.00077 0.00026 0.00231
F4 0.01178 -0.01688 -0.00042
F5 -0.00130 -0.00144 -0.00051
F6 0.03831 0.04263 -0.19141
F7 -0.00562 -0.02204 0.00439
F8 0.00224 0.00310 -0.00189
F9 -0.00335 -0.00181 0.01132
F10 -0.00057 -0.00136 -0.00161
F11 -0.00064 -0.00116 0.00297
F12 0.00005 -0.00170 0.00023
F13 -0.00023 -0.00131 0.00071
F14 0.00066 -0.00193 -0.00104
F15 -0.00792 -0.00730 -0.00050
F16 -0.00316 -0.00334 -0.02041
F17 -0.02156 0.01635 0.00192
F18 -0.00197 0.00069 -0.00471
F19 -0.00017 -0.00191 0.00290
F20 0.00009 -0.00003 -0.00155
F21 -0.00088 0.00044 0.00175
F22 -0.00086 0.00193 0.00104
F23 0.00088 0.00031 0.00278
F24 -0.00043 0.00349 -0.00079
F25 0.01338 0.00835 0.00973
F26 -0.00031 -0.00073 -0.00057
F27 -0.00394 0.00113 0.00531
F28 -0.00254 0.00070 0.02621
F29 -0.00002 0.00150 0.00119
F30 0.00032 0.00150 0.00360
F31 0.00041 0.00080 0.00228
F32 0.00155 -0.00034 0.00249
F33 0.00165 0.00171 0.00124
F34 -0.01720 0.01141 0.01475
F35 0.00113 0.00161 -0.00171
F36 0.00056 -0.00006 0.00299
F37 0.00361 -0.00214 -0.00589
F38 -0.01942 -0.00604 0.01205
F39 -0.00079 -0.00053 0.00134
F40 -0.00049 0.00093 -0.00096
V1 0.02609 0.00836 0.02978
V2 -0.00086 -0.00284 0.00782
Co1 0.00004 -0.00083 -0.00469
Co2 -0.00341 0.00936 0.00145
Co3 0.00081 0.00087 -0.00647
Co4 0.00003 0.00254 -0.00556
Co5 -0.00780 -0.02802 0.09572
Co6 0.00079 -0.00161 -0.00893
Co7 0.00100 -0.01115 0.01395
Co8 -0.00035 0.00023 -0.00580
Co9 -0.00076 -0.00247 -0.00713
Co10 0.00068 -0.00088 0.00432

F6 moved by -0.00154 -0.00263 -0.01469
F1 -0.00109 -0.00008 -0.00204
F2 0.00000 0.00043 -0.00078
F3 0.00034 -0.00205 -0.00334
F4 -0.00889 0.01530 0.00063
F5 0.00024 0.00246 0.00003
F6 -0.03671 -0.03915 0.18472
F7 0.00530 0.01671 -0.00222
F8 0.00313 0.00691 0.00051
F9 0.00309 0.00181 -0.01383
F10 -0.00031 -0.00078 -0.00380
F11 0.00048 0.00174 -0.00216
F12 0.00066 0.00213 -0.00592
F13 0.00008 -0.00007 -0.00129
F14 -0.00148 0.00135 -0.00024
F15 0.00683 0.00594 0.00194
F16 0.00156 0.00370 0.02099
F17 0.01992 -0.00968 -0.00296
F18 0.00084 -0.00107 0.00573
F19 -0.00017 0.00017 -0.00302
F20 -0.00002 0.00009 -0.00378
F21 -0.00011 -0.00070 -0.00043
F22 0.00063 0.00017 -0.00305
F23 -0.00136 -0.00072 -0.00506
F24 0.00056 -0.00263 0.00173
F25 -0.01439 -0.00782 -0.00981
F26 -0.00205 -0.00690 0.00149
F27 -0.00560 0.00203 0.00707
F28 0.01114 0.00390 -0.02155
F29 0.00006 0.00053 -0.00116
F30 0.00148 0.00397 -0.00302
F31 -0.00019 -0.00011 0.00001
F32 0.00007 0.00061 -0.00326
F33 -0.00039 -0.00049 -0.00248
F34 0.01581 -0.01181 -0.01448
F35 -0.00025 -0.00211 0.00256
F36 0.00213 -0.00107 0.00489
F37 -0.00108 0.00215 0.00700
F38 0.01609 0.00415 -0.00994
F39 0.00010 -0.00210 -0.00325
F40 -0.00018 -0.00265 -0.00724
V1 -0.02561 -0.01286 -0.03695
V2 0.00089 -0.00206 -0.01012
Co1 -0.00052 0.00067 0.00494
Co2 0.00358 -0.00749 -0.00431
Co3 0.00099 -0.00226 0.00769
Co4 -0.00017 -0.00179 0.00610
Co5 0.00441 0.02562 -0.08660
Co6 0.00029 0.00217 0.01387
Co7 -0.00024 0.01124 -0.01511
Co8 0.00073 0.00180 0.00943
Co9 -0.00076 0.00036 0.00682
Co10 0.00011 0.00031 -0.00500

F7 moved by 0.01500 0.00000 -0.00002
F1 -0.00025 -0.00024 0.00045
F2 0.00040 0.00011 0.00012
F3 -0.00028 -0.00070 -0.00038
F4 0.00095 -0.00043 0.00041
F5 -0.00078 0.00014 -0.00034
F6 -0.00099 0.01304 -0.00823
F7 -0.09549 0.12665 0.01590
F8 0.00382 0.00297 -0.00054
F9 -0.00005 -0.00010 -0.00140
F10 -0.00062 -0.00141 -0.00254
F11 -0.00012 0.00016 0.00053
F12 0.00017 0.00014 -0.00228
F13 -0.00008 -0.00071 -0.00030
F14 -0.00015 -0.00063 -0.00082
F15 -0.00031 -0.00144 0.00135
F16 0.01760 -0.01193 0.02306
F17 0.01109 -0.00639 0.00674
F18 -0.00005 -0.00124 -0.00017
F19 -0.00019 -0.00100 0.00000
F20 0.00026 -0.00032 -0.00259
F21 -0.00064 0.00003 0.00060
F22 -0.00007 0.00101 -0.00099
F23 -0.00025 -0.00031 -0.00124
F24 -0.00144 0.00072 -0.00077
F25 -0.00142 -0.00029 0.00018
F26 -0.00156 -0.00591 0.00016
F27 -0.00380 0.00061 0.00567
F28 -0.00513 0.01230 0.00502
F29 0.00012 0.00102 -0.00045
F30 0.00090 0.00272 0.00016
F31 0.00023 0.00050 0.00110
F32 0.00087 0.00010 -0.00019
F33 0.00058 0.00059 -0.00060
F34 0.00029 -0.00066 0.00005
F35 0.00139 0.00110 0.00041
F36 0.00204 -0.00127 0.00447
F37 0.00176 -0.00093 -0.00009
F38 0.01172 -0.01559 -0.00969
F39 -0.00032 -0.00100 -0.00058
F40 -0.00029 -0.00139 -0.00450
V1 0.06196 -0.11632 -0.02820
V2 -0.00210 0.00514 -0.00077
Co1 -0.00023 -0.00033 0.00037
Co2 0.00043 0.00271 -0.00187
Co3 0.00098 -0.00034 -0.00031
Co4 -0.00009 0.00058 0.00011
Co5 -0.00139 0.00064 0.00199
Co6 0.00057 0.00056 0.00244
Co7 0.00101 -0.00411 -0.00569
Co8 0.00011 0.00197 0.00212
Co9 -0.00075 -0.00120 -0.00014
Co10 -0.00044 0.00067 0.00224

F7 moved by -0.01500 0.00000 0.00002
F1 -0.00035 0.00004 0.00050
F2 0.00034 0.00009 0.00013
F3 -0.00015 -0.00109 -0.00065
F4 0.00178 -0.00096 0.00005
F5 -0.00028 0.00090 -0.00013
F6 0.00359 -0.01260 0.00705
F7 0.09545 -0.12893 -0.01376
F8 0.00157 0.00714 -0.00084
F9 -0.00012 0.00006 -0.00117
F10 -0.00026 -0.00072 -0.00288
F11 -0.00003 0.00043 0.00028
F12 0.00054 0.00030 -0.00342
F13 -0.00007 -0.00067 -0.00028
F14 -0.00068 0.00006 -0.00045
F15 -0.00080 0.00002 0.00015
F16 -0.01864 0.01204 -0.02191
F17 -0.01289 0.01352 -0.00812
F18 -0.00107 0.00087 0.00122
F19 -0.00016 -0.00074 -0.00011
F20 -0.00020 0.00038 -0.00275
F21 -0.00034 -0.00030 0.00073
F22 -0.00015 0.00110 -0.00103
F23 -0.00024 -0.00010 -0.00106
F24 0.00159 0.00010 0.00169
F25 0.00008 0.00071 -0.00058
F26 -0.00081 -0.00174 0.00076
F27 -0.00574 0.00255 0.00671
F28 0.01357 -0.00767 0.00078
F29 -0.00008 0.00101 0.00050
F30 0.00089 0.00275 0.00042
F31 -0.00001 0.00019 0.00119
F32 0.00076 0.00017 -0.00059
F33 0.00068 0.00063 -0.00064
F34 -0.00118 -0.00005 -0.00027
F35 -0.00054 -0.00161 0.00047
F36 0.00063 0.00014 0.00338
F37 0.00074 0.00096 0.00124
F38 -0.01486 0.01319 0.01174
F39 -0.00037 -0.00164 -0.00132
F40 -0.00038 -0.00033 -0.00371
V1 -0.06476 0.10825 0.02317
V2 0.00217 -0.01010 -0.00153
Co1 -0.00025 0.00017 -0.00013
Co2 -0.00018 -0.00084 -0.00100
Co3 0.00082 -0.00105 0.00154
Co4 -0.00004 0.00016 0.00043
Co5 -0.00055 0.00111 -0.00092
Co6 0.00053 0.00000 0.00251
Co7 -0.00030 0.00425 0.00423
Co8 0.00026 0.00004 0.00152
Co9 -0.00078 -0.00091 -0.00017
Co10 0.00122 -0.00129 -0.00300

F7 moved by 0.00000 0.01500 0.00000
F1 -0.00054 0.00036 0.00044
F2 0.00017 0.00024 0.00009
F3 0.00010 -0.00160 -0.00110
F4 0.00030 0.00179 -0.00114
F5 0.00050 0.00234 0.00004
F6 0.01201 0.01917 -0.02468
F7 0.12156 -0.35324 -0.04014
F8 0.00528 0.01297 -0.00114
F9 0.00015 0.00014 -0.00305
F10 0.00038 0.00015 -0.00322
F11 0.00013 0.00090 -0.00028
F12 0.00126 0.00093 -0.00577
F13 0.00001 -0.00047 -0.00033
F14 -0.00160 0.00141 -0.00007
F15 0.00045 0.00169 -0.00047
F16 -0.01211 -0.00481 -0.01466
F17 -0.00760 0.03290 -0.01646
F18 -0.00207 0.00285 0.00281
F19 -0.00019 -0.00037 -0.00063
F20 -0.00090 0.00132 -0.00298
F21 -0.00001 -0.00064 0.00095
F22 -0.00003 0.00095 -0.00116
F23 -0.00027 0.00003 -0.00107
F24 0.00099 0.00022 0.00650
F25 -0.00142 -0.00131 -0.00087
F26 0.00081 0.00306 0.00178
F27 -0.00718 0.00433 0.00726
F28 0.01059 0.02133 0.01868
F29 -0.00028 0.00106 0.00171
F30 0.00088 0.00273 0.00079
F31 -0.00019 -0.00012 0.00134
F32 0.00049 0.00024 -0.00121
F33 0.00053 0.00036 -0.00071
F34 0.00073 -0.00212 -0.00135
F35 -0.00114 -0.00259 0.00124
F36 -0.00056 0.00150 0.00247
F37 -0.00047 0.00305 0.00313
F38 -0.01581 -0.00509 0.01035
F39 -0.00027 -0.00203 -0.00081
F40 -0.00032 0.00094 -0.00277
V1 -0.10763 0.28677 0.05911
V2 0.00340 -0.02572 -0.00275
Co1 -0.00033 0.00048 -0.00060
Co2 0.00082 -0.00593 -0.00039
Co3 0.00059 -0.00222 0.00431
Co4 0.00005 -0.00062 0.00122
Co5 -0.00219 -0.00054 0.00985
Co6 0.00042 -0.00006 0.00351
Co7 -0.00216 0.00957 -0.00018
Co8 0.00053 -0.00222 0.00092
Co9 -0.00074 -0.00009 -0.00074
Co10 0.00286 -0.00399 -0.00780

F7 moved by 0.00000 -0.01500 0.00000
F1 -0.00006 -0.00056 0.00049
F2 0.00058 -0.00005 0.00015
F3 -0.00053 -0.00019 0.00007
F4 0.00241 -0.00316 0.00164
F5 -0.00157 -0.00133 -0.00051
F6 -0.00986 -0.01912 0.02407
F7 -0.13425 0.37390 0.04605
F8 0.00010 -0.00302 -0.00022
F9 -0.00032 -0.00017 0.00048
F10 -0.00127 -0.00230 -0.00220
F11 -0.00029 -0.00031 0.00108
F12 -0.00055 -0.00052 0.00009
F13 -0.00016 -0.00091 -0.00024
F14 0.00078 -0.00200 -0.00120
F15 -0.00154 -0.00310 0.00200
F16 0.01066 0.00565 0.01529
F17 0.00580 -0.02708 0.01575
F18 0.00093 -0.00321 -0.00169
F19 -0.00016 -0.00137 0.00053
F20 0.00098 -0.00127 -0.00236
F21 -0.00097 0.00038 0.00037
F22 -0.00020 0.00116 -0.00087
F23 -0.00022 -0.00044 -0.00125
F24 -0.00084 0.00052 -0.00561
F25 0.00011 0.00177 0.00045
F26 -0.00319 -0.01078 -0.00087
F27 -0.00237 -0.00116 0.00510
F28 -0.00259 -0.01727 -0.01353
F29 0.00033 0.00096 -0.00168
F30 0.00092 0.00275 -0.00023
F31 0.00041 0.00081 0.00094
F32 0.00113 0.00002 0.00043
F33 0.00074 0.00086 -0.00054
F34 -0.00164 0.00144 0.00112
F35 0.00199 0.00205 -0.00038
F36 0.00325 -0.00265 0.00540
F37 0.00297 -0.00305 -0.00197
F38 0.01255 0.00362 -0.00810
F39 -0.00042 -0.00061 -0.00112
F40 -0.00035 -0.00268 -0.00547
V1 0.11893 -0.31715 -0.06828
V2 -0.00334 0.02104 0.00043
Co1 -0.00015 -0.00064 0.00086
Co2 -0.00058 0.00785 -0.00257
Co3 0.00121 0.00087 -0.00308
Co4 -0.00019 0.00137 -0.00068
Co5 0.00026 0.00215 -0.00882
Co6 0.00067 0.00061 0.00147
Co7 0.00290 -0.00942 -0.00112
Co8 -0.00015 0.00426 0.00279
Co9 -0.00080 -0.00203 0.00047
Co10 -0.00209 0.00351 0.00706

F7 moved by 0.00154 0.00263 0.01469
F1 -0.00025 0.00002 0.00104
F2 0.00029 0.00026 0.00045
F3 -0.00035 -0.00052 0.00042
F4 0.00180 -0.00132 -0.00011
F5 -0.00001 0.00130 -0.00017
F6 -0.00108 -0.01493 0.00155
F7 0.02673 -0.09552 -0.06569
F8 0.00347 0.00666 -0.00133
F9 -0.00015 -0.00005 -0.00026
F10 -0.00048 -0.00108 -0.00258
F11 -0.00007 0.00014 0.00095
F12 0.00004 -0.00055 -0.00195
F13 0.00000 -0.00060 0.00004
F14 -0.00095 0.00050 -0.00044
F15 -0.00091 -0.00110 0.00058
F16 0.01595 -0.01529 0.00678
F17 -0.00525 0.02087 -0.00279
F18 -0.00162 0.00134 -0.00066
F19 -0.00022 -0.00087 0.00073
F20 0.00000 0.00008 -0.00249
F21 -0.00042 -0.00012 0.00115
F22 -0.00006 0.00097 -0.00064
F23 -0.00002 -0.00013 -0.00032
F24 -0.00034 0.00386 0.01007
F25 -0.00105 -0.00050 0.00014
F26 -0.00078 -0.00222 0.00030
F27 -0.00449 0.00162 0.00567
F28 0.00435 0.02539 0.00865
F29 -0.00023 0.00128 0.00179
F30 0.00076 0.00234 0.00128
F31 0.00017 0.00035 0.00162
F32 0.00102 0.00004 0.00042
F33 0.00058 0.00047 -0.00023
F34 0.00000 -0.00093 0.00032
F35 0.00049 0.00007 0.00083
F36 0.00047 0.00011 0.00310
F37 0.00128 0.00042 -0.00033
F38 -0.01318 0.00756 0.00275
F39 -0.00034 -0.00141 0.00073
F40 -0.00032 -0.00014 -0.00326
V1 -0.02608 0.06964 0.04519
V2 0.00061 -0.00743 0.00240
Co1 -0.00018 -0.00060 -0.00218
Co2 0.00014 0.00002 -0.00057
Co3 0.00094 -0.00020 -0.00104
Co4 -0.00004 0.00036 -0.00140
Co5 -0.00110 0.00308 -0.00068
Co6 0.00057 0.00034 0.00068
Co7 -0.00131 0.00096 -0.00545
Co8 0.00015 0.00048 0.00003
Co9 -0.00071 -0.00060 -0.00254
Co10 0.00216 -0.00445 -0.00259

F7 moved by -0.00154 -0.00263 -0.01469
F1 -0.00035 -0.00022 -0.00009
F2 0.00045 -0.00006 -0.00021
F3 -0.00008 -0.00127 -0.00144
F4 0.00092 -0.00006 0.00057
F5 -0.00103 -0.00024 -0.00031
F6 0.00352 0.01524 -0.00286
F7 -0.02737 0.08997 0.06556
F8 0.00192 0.00338 -0.00005
F9 -0.00002 0.00001 -0.00231
F10 -0.00040 -0.00105 -0.00284
F11 -0.00008 0.00045 -0.00015
F12 0.00068 0.00099 -0.00376
F13 -0.00015 -0.00078 -0.00061
F14 0.00010 -0.00105 -0.00084
F15 -0.00019 -0.00031 0.00092
F16 -0.01700 0.01552 -0.00616
F17 0.00322 -0.01390 0.00114
F18 0.00048 -0.00170 0.00170
F19 -0.00012 -0.00086 -0.00085
F20 0.00007 -0.00002 -0.00285
F21 -0.00056 -0.00014 0.00019
F22 -0.00017 0.00113 -0.00139
F23 -0.00046 -0.00028 -0.00198
F24 0.00048 -0.00287 -0.00858
F25 -0.00029 0.00091 -0.00055
F26 -0.00159 -0.00543 0.00062
F27 -0.00506 0.00155 0.00670
F28 0.00391 -0.02163 -0.00298
F29 0.00027 0.00075 -0.00172
F30 0.00104 0.00313 -0.00069
F31 0.00005 0.00034 0.00068
F32 0.00061 0.00022 -0.00119
F33 0.00068 0.00074 -0.00101
F34 -0.00088 0.00021 -0.00055
F35 0.00036 -0.00060 0.00005
F36 0.00220 -0.00124 0.00476
F37 0.00122 -0.00039 0.00147
F38 0.00992 -0.00959 -0.00023
F39 -0.00035 -0.00124 -0.00263
F40 -0.00035 -0.00157 -0.00495
V1 0.02462 -0.07390 -0.04792
V2 -0.00054 0.00247 -0.00468
Co1 -0.00030 0.00044 0.00240
Co2 0.00011 0.00181 -0.00228
Co3 0.00086 -0.00118 0.00227
Co4 -0.00009 0.00038 0.00194
Co5 -0.00084 -0.00133 0.00176
Co6 0.00053 0.00022 0.00427
Co7 0.00196 -0.00075 0.00398
Co8 0.00023 0.00153 0.00362
Co9 -0.00082 -0.00150 0.00223
Co10 -0.00132 0.00376 0.00183

F8 moved by 0.01500 0.00000 -0.00002
F1 -0.00029 -0.00020 0.00026
F2 0.00037 0.00009 0.00018
F3 -0.00029 -0.00080 -0.00027
F4 0.00161 -0.00003 0.00077
F5 0.00017 0.00081 -0.00009
F6 0.00171 0.00107 -0.00122
F7 0.00094 -0.00025 0.00118
F8 -0.09222 -0.12298 0.01597
F9 -0.00010 0.00006 -0.00140
F10 -0.00106 -0.00161 -0.00304
F11 -0.00010 0.00017 0.00048
F12 0.00083 -0.00046 -0.00079
F13 -0.00007 -0.00071 -0.00023
F14 -0.00112 0.00016 -0.00024
F15 -0.00094 -0.00096 0.00088
F16 -0.00022 0.00133 -0.00037
F17 -0.00131 0.00547 -0.00089
F18 0.01859 0.01253 0.02275
F19 -0.00013 -0.00084 -0.00021
F20 0.00046 -0.00049 -0.00308
F21 -0.00048 -0.00011 0.00068
F22 -0.00015 0.00110 -0.00109
F23 -0.00035 -0.00019 -0.00146
F24 0.00102 -0.00087 0.00040
F25 -0.00041 0.00054 -0.00041
F26 0.01132 0.00468 0.00717
F27 0.00893 0.01663 -0.00628
F28 0.00478 0.00292 0.00343
F29 0.00003 0.00072 0.00047
F30 0.00099 0.00299 -0.00003
F31 0.00009 0.00037 0.00114
F32 0.00094 0.00007 -0.00023
F33 0.00067 0.00067 -0.00070
F34 -0.00069 0.00002 -0.00024
F35 -0.00119 -0.00060 -0.00062
F36 -0.00750 -0.01086 0.00645
F37 -0.00124 -0.01267 -0.00686
F38 -0.00093 -0.00017 0.00086
F39 -0.00025 -0.00130 -0.00149
F40 -0.00036 -0.00072 -0.00504
V1 -0.00247 -0.00991 -0.00232
V2 0.06016 0.10970 -0.02769
Co1 -0.00020 -0.00015 -0.00027
Co2 -0.00028 0.00119 0.00005
Co3 0.00106 0.00099 -0.00043
Co4 -0.00013 0.00048 0.00018
Co5 -0.00068 -0.00081 0.00028
Co6 0.00061 0.00029 0.00286
Co7 -0.00043 -0.00095 0.00196
Co8 0.00020 0.00108 0.00351
Co9 -0.00081 -0.00131 0.00033
Co10 0.00089 0.00379 -0.00527

F8 moved by -0.01500 0.00000 0.00002
F1 -0.00031 0.00001 0.00068
F2 0.00037 0.00011 0.00006
F3 -0.00013 -0.00099 -0.00076
F4 0.00112 -0.00137 -0.00030
F5 -0.00122 0.00024 -0.00039
F6 0.00073 -0.00070 0.00010
F7 -0.00131 -0.00542 0.00076
F8 0.09797 0.12988 -0.01707
F9 -0.00008 -0.00010 -0.00116
F10 0.00018 -0.00052 -0.00238
F11 -0.00005 0.00042 0.00032
F12 -0.00012 0.00090 -0.00495
F13 -0.00008 -0.00067 -0.00034
F14 0.00028 -0.00073 -0.00104
F15 -0.00016 -0.00047 0.00062
F16 -0.00117 -0.00083 0.00101
F17 -0.00062 0.00136 -0.00035
F18 -0.01933 -0.01248 -0.02119
F19 -0.00021 -0.00089 0.00009
F20 -0.00040 0.00056 -0.00226
F21 -0.00050 -0.00015 0.00065
F22 -0.00007 0.00100 -0.00093
F23 -0.00013 -0.00022 -0.00084
F24 -0.00089 0.00171 0.00057
F25 -0.00092 -0.00012 0.00001
F26 -0.01358 -0.01266 -0.00640
F27 -0.01812 -0.01300 0.01821
F28 0.00358 0.00161 0.00237
F29 0.00001 0.00130 -0.00042
F30 0.00081 0.00248 0.00061
F31 0.00013 0.00032 0.00115
F32 0.00069 0.00019 -0.00056
F33 0.00059 0.00055 -0.00054
F34 -0.00020 -0.00073 0.00002
F35 0.00206 0.00010 0.00146
F36 0.01025 0.00967 0.00139
F37 0.00389 0.01261 0.00793
F38 -0.00258 -0.00173 0.00159
F39 -0.00044 -0.00135 -0.00041
F40 -0.00032 -0.00100 -0.00317
V1 0.00110 0.00478 -0.00260
V2 -0.06154 -0.11190 0.02533
Co1 -0.00028 -0.00001 0.00051
Co2 0.00051 0.00070 -0.00288
Co3 0.00073 -0.00239 0.00168
Co4 0.00000 0.00026 0.00037
Co5 -0.00124 0.00258 0.00075
Co6 0.00048 0.00027 0.00209
Co7 0.00110 0.00109 -0.00345
Co8 0.00019 0.00093 0.00014
Co9 -0.00072 -0.00080 -0.00064
Co10 -0.00007 -0.00440 0.00455

F8 moved by 0.00000 0.01500 0.00000
F1 -0.00033 -0.00027 -0.00001
F2 0.00067 -0.00031 0.00033
F3 -0.00036 -0.00083 0.00007
F4 0.00038 0.00169 0.00137
F5 -0.00177 -0.00134 0.00095
F6 0.00299 0.00327 -0.00323
F7 -0.00227 0.00524 0.00144
F8 -0.12992 -0.37079 0.04944
F9 -0.00005 0.00035 -0.00133
F10 -0.00170 -0.00259 -0.00348
F11 -0.00007 -0.00002 0.00063
F12 0.00103 -0.00188 0.00080
F13 -0.00030 -0.00104 -0.00005
F14 0.00045 -0.00196 -0.00001
F15 0.00045 0.00173 0.00209
F16 0.00086 0.00350 -0.00207
F17 -0.00291 0.01062 -0.00192
F18 0.01113 -0.00546 0.01492
F19 -0.00037 -0.00086 0.00162
F20 0.00082 -0.00128 -0.00370
F21 -0.00055 -0.00004 0.00061
F22 -0.00033 0.00140 -0.00122
F23 -0.00053 -0.00013 -0.00201
F24 0.00164 -0.00184 -0.00046
F25 0.00058 0.00200 -0.00088
F26 0.00710 0.02668 0.01717
F27 0.00950 -0.00339 -0.00436
F28 0.00581 0.00426 0.00428
F29 -0.00004 0.00033 -0.00011
F30 0.00118 0.00358 -0.00068
F31 0.00006 0.00042 0.00108
F32 0.00109 -0.00019 0.00019
F33 0.00089 0.00100 -0.00085
F34 -0.00154 0.00156 -0.00050
F35 -0.00057 -0.00036 -0.00604
F36 -0.00620 0.01833 -0.01198
F37 -0.00954 0.02037 0.02570
F38 0.00076 0.00167 0.00023
F39 -0.00002 -0.00116 -0.00300
F40 0.00019 -0.00059 -0.00668
V1 -0.00397 -0.02618 -0.00089
V2 0.11492 0.31094 -0.07170
Co1 -0.00020 0.00035 -0.00044
Co2 0.00131 -0.00027 -0.01072
Co3 0.00113 0.00400 -0.00156
Co4 -0.00019 0.00136 -0.00083
Co5 -0.00169 -0.00616 0.00003
Co6 0.00071 -0.00013 0.00338
Co7 -0.00223 -0.00403 0.00735
Co8 0.00000 0.00136 0.00606
Co9 -0.00089 -0.00219 0.00149
Co10 0.00287 0.00928 -0.00053

F8 moved by 0.00000 -0.01500 0.00000
F1 -0.00026 0.00007 0.00095
F2 0.00007 0.00050 -0.00009
F3 -0.00007 -0.00096 -0.00110
F4 0.00237 -0.00310 -0.00088
F5 0.00070 0.00235 -0.00144
F6 -0.00053 -0.00287 0.00214
F7 0.00190 -0.01074 0.00052
F8 0.12322 0.35459 -0.04640
F9 -0.00013 -0.00039 -0.00123
F10 0.00080 0.00042 -0.00194
F11 -0.00009 0.00060 0.00017
F12 -0.00030 0.00230 -0.00643
F13 0.00015 -0.00034 -0.00052
F14 -0.00127 0.00136 -0.00128
F15 -0.00157 -0.00318 -0.00056
F16 -0.00226 -0.00302 0.00278
F17 0.00096 -0.00372 0.00067
F18 -0.01231 0.00475 -0.01388
F19 0.00002 -0.00088 -0.00173
F20 -0.00074 0.00132 -0.00165
F21 -0.00044 -0.00022 0.00071
F22 0.00010 0.00070 -0.00080
F23 0.00004 -0.00028 -0.00031
F24 -0.00151 0.00271 0.00141
F25 -0.00190 -0.00155 0.00048
F26 -0.00928 -0.03330 -0.01570
F27 -0.01884 0.00610 0.01654
F28 0.00257 0.00029 0.00153
F29 0.00008 0.00170 0.00013
F30 0.00062 0.00190 0.00124
F31 0.00016 0.00027 0.00121
F32 0.00054 0.00045 -0.00097
F33 0.00038 0.00022 -0.00040
F34 0.00063 -0.00224 0.00028
F35 0.00145 -0.00005 0.00684
F36 0.00850 -0.01900 0.01923
F37 0.01174 -0.01998 -0.02401
F38 -0.00428 -0.00359 0.00221
F39 -0.00066 -0.00148 0.00108
F40 -0.00085 -0.00115 -0.00158
V1 0.00262 0.02077 -0.00406
V2 -0.10245 -0.29067 0.06459
Co1 -0.00028 -0.00051 0.00071
Co2 -0.00106 0.00229 0.00784
Co3 0.00067 -0.00533 0.00274
Co4 0.00005 -0.00060 0.00138
Co5 -0.00024 0.00788 0.00092
Co6 0.00039 0.00070 0.00159
Co7 0.00289 0.00403 -0.00883
Co8 0.00037 0.00070 -0.00234
Co9 -0.00064 0.00006 -0.00177
Co10 -0.00203 -0.00990 -0.00003

F8 moved by 0.00154 0.00263 0.01469
F1 -0.00029 0.00001 0.00113
F2 0.00036 0.00020 0.00061
F3 -0.00052 -0.00011 0.00077
F4 0.00065 0.00051 0.00048
F5 -0.00050 0.00049 0.00061
F6 0.00184 0.00081 -0.00233
F7 -0.00028 -0.00158 0.00051
F8 -0.01281 -0.02380 -0.05380
F9 -0.00014 0.00010 -0.00033
F10 -0.00080 -0.00159 -0.00214
F11 -0.00001 0.00008 0.00126
F12 0.00124 -0.00012 0.00024
F13 -0.00002 -0.00063 0.00020
F14 -0.00048 -0.00014 -0.00004
F15 0.00022 0.00074 0.00089
F16 -0.00121 -0.00026 -0.00167
F17 -0.00124 0.00419 -0.00126
F18 0.02011 0.01341 0.01120
F19 -0.00031 -0.00083 0.00173
F20 0.00038 -0.00040 -0.00229
F21 -0.00046 -0.00011 0.00102
F22 -0.00005 0.00098 -0.00072
F23 -0.00002 -0.00024 -0.00039
F24 0.00062 -0.00063 0.00057
F25 -0.00079 0.00000 -0.00018
F26 -0.00380 -0.01126 0.00396
F27 -0.01300 -0.00994 0.00550
F28 0.00396 0.00230 0.00254
F29 -0.00001 0.00090 0.00174
F30 0.00073 0.00224 0.00106
F31 0.00013 0.00035 0.00149
F32 0.00123 0.00010 0.00088
F33 0.00058 0.00048 -0.00033
F34 -0.00027 -0.00053 -0.00016
F35 -0.00006 -0.00394 0.00884
F36 -0.00030 -0.01611 0.00450
F37 -0.00468 0.02279 0.01148
F38 -0.00065 -0.00016 0.00043
F39 -0.00051 -0.00157 0.00021
F40 -0.00038 -0.00098 -0.00376
V1 -0.00117 -0.00553 0.00157
V2 0.01212 0.02571 0.02349
Co1 -0.00014 -0.00068 -0.00235
Co2 0.00041 -0.00174 -0.00607
Co3 0.00065 -0.00012 -0.00333
Co4 -0.00009 0.00044 -0.00232
Co5 -0.00119 -0.00052 0.00106
Co6 0.00061 0.00034 0.00068
Co7 0.00132 0.00302 -0.00038
Co8 0.00014 0.00203 0.00012
Co9 -0.00070 -0.00058 -0.00183
Co10 -0.00046 0.00191 -0.00507

F8 moved by -0.00154 -0.00263 -0.01469
F1 -0.00031 -0.00020 -0.00018
F2 0.00038 0.00000 -0.00037
F3 0.00009 -0.00169 -0.00180
F4 0.00208 -0.00191 -0.00001
F5 -0.00055 0.00055 -0.00109
F6 0.00060 -0.00044 0.00121
F7 -0.00007 -0.00402 0.00145
F8 0.01890 0.03570 0.05133
F9 -0.00003 -0.00014 -0.00224
F10 -0.00007 -0.00053 -0.00327
F11 -0.00015 0.00050 -0.00046
F12 -0.00057 0.00056 -0.00604
F13 -0.00012 -0.00075 -0.00078
F14 -0.00035 -0.00042 -0.00124
F15 -0.00132 -0.00217 0.00060
F16 -0.00018 0.00077 0.00231
F17 -0.00070 0.00263 0.00002
F18 -0.02063 -0.01343 -0.01002
F19 -0.00003 -0.00091 -0.00185
F20 -0.00033 0.00047 -0.00304
F21 -0.00052 -0.00016 0.00031
F22 -0.00018 0.00112 -0.00131
F23 -0.00046 -0.00017 -0.00191
F24 -0.00049 0.00148 0.00039
F25 -0.00054 0.00042 -0.00022
F26 0.00128 0.00321 -0.00343
F27 0.00359 0.01321 0.00699
F28 0.00440 0.00223 0.00327
F29 0.00005 0.00113 -0.00170
F30 0.00106 0.00323 -0.00047
F31 0.00009 0.00034 0.00080
F32 0.00040 0.00017 -0.00167
F33 0.00068 0.00073 -0.00091
F34 -0.00062 -0.00019 -0.00007
F35 0.00093 0.00328 -0.00751
F36 0.00295 0.01522 0.00345
F37 0.00700 -0.02221 -0.01025
F38 -0.00288 -0.00177 0.00204
F39 -0.00018 -0.00107 -0.00210
F40 -0.00029 -0.00074 -0.00443
V1 -0.00019 0.00043 -0.00654
V2 -0.01312 -0.03322 -0.02514
Co1 -0.00034 0.00053 0.00260
Co2 -0.00019 0.00364 0.00322
Co3 0.00115 -0.00130 0.00460
Co4 -0.00004 0.00029 0.00288
Co5 -0.00073 0.00230 -0.00002
Co6 0.00049 0.00022 0.00427
Co7 -0.00060 -0.00285 -0.00109
Co8 0.00024 -0.00002 0.00349
Co9 -0.00083 -0.00151 0.00152
Co10 0.00124 -0.00255 0.00436

F9 moved by 0.01500 0.00000 -0.00002
F1 0.00143 -0.00024 0.00676
F2 0.00051 0.00013 0.00034
F3 -0.00030 -0.00068 -0.00046
F4 0.00459 -0.00382 -0.00615
F5 -0.00044 0.00034 -0.00004
F6 -0.00025 0.00036 -0.00374
F7 -0.00014 -0.00255 0.00086
F8 0.00268 0.00505 -0.00075
F9 -0.04993 0.00720 0.02663
F10 -0.00075 -0.00110 -0.00288
F11 0.00305 0.00481 -0.00512
F12 0.00041 0.00042 -0.00329
F13 -0.00009 -0.00200 0.00063
F14 -0.00049 0.00037 -0.00016
F15 0.00184 0.00016 0.00678
F16 -0.00048 0.00037 0.00004
F17 -0.00082 0.00348 -0.00083
F18 -0.00065 -0.00021 0.00046
F19 0.01252 -0.00121 0.00070
F20 0.00040 -0.00008 -0.00288
F21 -0.00005 -0.00061 0.00074
F22 0.00941 -0.00855 -0.00491
F23 -0.00343 -0.00020 -0.00151
F24 -0.00026 0.00086 0.00058
F25 0.00583 0.00772 -0.00460
F26 -0.00132 -0.00406 0.00034
F27 -0.00462 0.00152 0.00597
F28 0.00411 0.00221 0.00244
F29 -0.00010 0.00098 0.00072
F30 0.00135 0.00284 -0.00024
F31 -0.00020 -0.00026 0.00117
F32 0.00133 0.00031 -0.00031
F33 -0.00054 0.00418 0.00204
F34 -0.00004 -0.00535 0.00355
F35 0.00096 0.00021 0.00053
F36 0.00119 -0.00052 0.00371
F37 0.00146 0.00005 0.00050
F38 -0.00148 -0.00085 0.00088
F39 -0.00012 -0.00153 0.00065
F40 -0.00037 -0.00091 -0.00442
V1 -0.00175 -0.00328 -0.00056
V2 0.00014 -0.00223 -0.00033
Co1 0.00023 0.00032 -0.00080
Co2 -0.00387 0.00055 -0.00232
Co3 0.00083 -0.00163 0.00270
Co4 -0.00442 0.00095 -0.00191
Co5 0.01303 0.00437 -0.00240
Co6 0.01454 -0.00767 -0.01772
Co7 -0.00259 -0.00234 -0.00158
Co8 0.00052 0.00024 0.00124
Co9 -0.00366 0.00220 0.00003
Co10 0.00077 -0.00034 -0.00111

F9 moved by -0.01500 0.00000 0.00002
F1 -0.00211 0.00011 -0.00572
F2 0.00024 0.00006 -0.00009
F3 -0.00013 -0.00111 -0.00056
F4 -0.00189 0.00242 0.00658
F5 -0.00062 0.00069 -0.00044
F6 0.00267 0.00004 0.00261
F7 -0.00021 -0.00302 0.00108
F8 0.00270 0.00497 -0.00063
F9 0.04942 -0.00659 -0.02869
F10 -0.00013 -0.00103 -0.00254
F11 -0.00318 -0.00425 0.00596
F12 0.00030 0.00001 -0.00241
F13 -0.00007 0.00061 -0.00119
F14 -0.00034 -0.00095 -0.00112
F15 -0.00295 -0.00159 -0.00541
F16 -0.00091 0.00014 0.00059
F17 -0.00113 0.00338 -0.00042
F18 -0.00048 -0.00017 0.00058
F19 -0.01285 -0.00080 -0.00078
F20 -0.00034 0.00014 -0.00246
F21 -0.00092 0.00034 0.00059
F22 -0.00972 0.01083 0.00302
F23 0.00295 -0.00018 -0.00073
F24 0.00040 -0.00003 0.00038
F25 -0.00704 -0.00714 0.00406
F26 -0.00105 -0.00363 0.00058
F27 -0.00492 0.00163 0.00640
F28 0.00426 0.00233 0.00337
F29 0.00014 0.00103 -0.00068
F30 0.00045 0.00264 0.00081
F31 0.00042 0.00094 0.00112
F32 0.00030 -0.00004 -0.00046
F33 0.00169 -0.00301 -0.00322
F34 -0.00078 0.00463 -0.00382
F35 -0.00009 -0.00072 0.00034
F36 0.00149 -0.00061 0.00415
F37 0.00104 -0.00003 0.00063
F38 -0.00202 -0.00106 0.00157
F39 -0.00057 -0.00112 -0.00254
F40 -0.00031 -0.00081 -0.00380
V1 0.00037 -0.00197 -0.00436
V2 -0.00010 -0.00262 -0.00194
Co1 -0.00071 -0.00046 0.00103
Co2 0.00411 0.00136 -0.00050
Co3 0.00097 0.00025 -0.00147
Co4 0.00430 -0.00019 0.00234
Co5 -0.01512 -0.00288 0.00402
Co6 -0.01287 0.00774 0.02154
Co7 0.00324 0.00247 0.00010
Co8 -0.00013 0.00177 0.00243
Co9 0.00217 -0.00430 -0.00032
Co10 0.00002 -0.00025 0.00039

F9 moved by 0.00000 0.01500 0.00000
F1 -0.00006 -0.00391 -0.00158
F2 -0.00043 0.00181 -0.00050
F3 -0.00014 -0.00045 -0.00102
F4 0.00038 -0.00354 0.00397
F5 -0.00006 0.00155 0.00029
F6 0.00088 -0.00154 -0.00201
F7 -0.00026 -0.00264 0.00093
F8 0.00277 0.00538 -0.00064
F9 0.00686 -0.09614 -0.03966
F10 -0.00094 -0.00212 -0.00292
F11 0.00190 0.00045 -0.00368
F12 0.00033 0.00027 -0.00319
F13 -0.00093 0.00513 -0.00362
F14 -0.00040 0.00415 0.00165
F15 -0.00034 -0.00325 0.00367
F16 -0.00118 0.00005 -0.00093
F17 -0.00081 0.00285 -0.00052
F18 -0.00051 0.00005 0.00109
F19 0.00002 0.00116 -0.00074
F20 0.00069 -0.00110 -0.00295
F21 -0.00162 0.00224 0.00079
F22 -0.00808 0.00426 0.00232
F23 0.00212 -0.00200 0.00354
F24 -0.00117 0.00237 0.00054
F25 0.00339 0.00324 -0.00360
F26 -0.00120 -0.00378 0.00070
F27 -0.00494 0.00163 0.00642
F28 0.00417 0.00225 0.00278
F29 -0.00001 0.00232 0.00006
F30 0.00056 0.00192 0.00164
F31 0.00111 0.00236 0.00096
F32 0.00042 0.00044 -0.00184
F33 0.00919 0.01405 0.00777
F34 -0.00837 0.01250 -0.00773
F35 0.00157 0.00196 0.00015
F36 0.00152 -0.00066 0.00425
F37 0.00088 0.00040 0.00175
F38 -0.00166 -0.00094 0.00105
F39 -0.00011 -0.00024 -0.00171
F40 -0.00008 -0.00117 -0.00363
V1 -0.00079 -0.00221 -0.00153
V2 0.00019 -0.00294 -0.00271
Co1 -0.00054 -0.00628 0.00189
Co2 -0.00106 -0.00053 -0.00692
Co3 0.00135 -0.00013 0.00318
Co4 0.00097 -0.00138 0.00690
Co5 0.00563 0.02963 -0.03221
Co6 -0.01019 0.04376 0.06878
Co7 0.00283 -0.00412 0.00185
Co8 -0.00210 0.00505 0.00125
Co9 -0.00290 -0.00575 -0.00225
Co10 0.00113 -0.00638 -0.00212

F9 moved by 0.00000 -0.01500 0.00000
F1 -0.00061 0.00375 0.00241
F2 0.00118 -0.00161 0.00075
F3 -0.00029 -0.00133 0.00000
F4 0.00239 0.00211 -0.00356
F5 -0.00098 -0.00050 -0.00077
F6 0.00154 0.00188 0.00101
F7 -0.00010 -0.00294 0.00102
F8 0.00261 0.00464 -0.00074
F9 -0.00685 0.09635 0.03586
F10 0.00006 -0.00001 -0.00250
F11 -0.00201 0.00022 0.00444
F12 0.00038 0.00017 -0.00251
F13 0.00085 -0.00667 0.00316
F14 -0.00047 -0.00484 -0.00299
F15 -0.00070 0.00189 -0.00212
F16 -0.00023 0.00044 0.00153
F17 -0.00115 0.00402 -0.00073
F18 -0.00062 -0.00043 -0.00007
F19 -0.00036 -0.00285 0.00065
F20 -0.00063 0.00116 -0.00240
F21 0.00065 -0.00250 0.00055
F22 0.00779 -0.00217 -0.00425
F23 -0.00258 0.00173 -0.00576
F24 0.00131 -0.00153 0.00041
F25 -0.00465 -0.00279 0.00314
F26 -0.00117 -0.00389 0.00021
F27 -0.00459 0.00152 0.00595
F28 0.00419 0.00229 0.00303
F29 0.00005 -0.00031 0.00000
F30 0.00123 0.00354 -0.00105
F31 -0.00090 -0.00168 0.00133
F32 0.00121 -0.00017 0.00107
F33 -0.00773 -0.01248 -0.00865
F34 0.00718 -0.01273 0.00727
F35 -0.00072 -0.00248 0.00072
F36 0.00116 -0.00047 0.00361
F37 0.00163 -0.00038 -0.00063
F38 -0.00185 -0.00096 0.00140
F39 -0.00059 -0.00241 -0.00017
F40 -0.00059 -0.00056 -0.00458
V1 -0.00052 -0.00302 -0.00342
V2 -0.00014 -0.00192 0.00045
Co1 0.00008 0.00615 -0.00168
Co2 0.00127 0.00237 0.00406
Co3 0.00046 -0.00127 -0.00193
Co4 -0.00114 0.00204 -0.00642
Co5 -0.00743 -0.02830 0.03242
Co6 0.01098 -0.04384 -0.06200
Co7 -0.00206 0.00426 -0.00331
Co8 0.00244 -0.00300 0.00241
Co9 0.00134 0.00370 0.00196
Co10 -0.00036 0.00581 0.00141

F9 moved by 0.00154 0.00263 0.01469
F1 0.01558 -0.00815 0.01190
F2 0.00082 -0.00076 -0.00233
F3 -0.00022 -0.00197 -0.00114
F4 -0.01527 0.01160 0.01504
F5 0.00101 0.00397 -0.00202
F6 -0.00599 -0.00496 0.01300
F7 -0.00030 -0.00445 0.00230
F8 0.00258 0.00502 0.00029
F9 0.02379 -0.05763 -0.24723
F10 -0.00126 -0.00335 -0.00018
F11 -0.01255 -0.01448 0.00925
F12 -0.00008 -0.00161 0.00069
F13 -0.00041 -0.00302 -0.00270
F14 -0.00181 0.00509 -0.00121
F15 0.01359 0.00721 0.01030
F16 -0.00023 -0.00044 0.00192
F17 -0.00128 0.00258 0.00137
F18 0.00015 -0.00009 0.00232
F19 0.00185 0.00014 -0.01536
F20 0.00093 -0.00169 -0.00028
F21 -0.00272 0.00339 -0.00032
F22 -0.01547 0.01557 -0.00049
F23 0.00583 0.00410 0.01134
F24 0.00096 -0.00105 -0.00044
F25 -0.01052 -0.00979 -0.00185
F26 -0.00060 -0.00194 0.00227
F27 -0.00687 0.00225 0.00904
F28 0.00591 0.00305 0.00649
F29 0.00064 0.00118 -0.00860
F30 0.00075 0.00335 0.00167
F31 0.00054 0.00291 -0.00055
F32 -0.00006 -0.00148 -0.00043
F33 0.01567 0.02590 0.00293
F34 0.01239 -0.01972 -0.00007
F35 -0.00018 -0.00217 -0.00021
F36 0.00324 -0.00130 0.00703
F37 -0.00076 0.00260 0.00481
F38 -0.00466 -0.00197 0.00422
F39 0.00177 0.00059 -0.01448
F40 0.00003 0.00022 0.00102
V1 0.00497 0.00129 -0.01832
V2 0.00085 -0.00468 -0.01383
Co1 0.00089 -0.00068 0.00833
Co2 0.00046 -0.01403 0.00759
Co3 0.00176 0.00634 -0.00837
Co4 0.00096 0.00893 0.01799
Co5 -0.00132 -0.00290 0.04309
Co6 -0.02090 0.05224 0.13896
Co7 -0.00338 0.01193 0.00684
Co8 -0.00637 0.00323 -0.01234
Co9 -0.00553 -0.01600 0.00530
Co10 0.00078 -0.00437 0.00543

F9 moved by -0.00154 -0.00263 -0.01469
F1 -0.01599 0.00787 -0.01059
F2 -0.00009 0.00100 0.00255
F3 -0.00020 0.00016 0.00006
F4 0.01859 -0.01339 -0.01510
F5 -0.00209 -0.00297 0.00160
F6 0.00861 0.00536 -0.01421
F7 -0.00006 -0.00110 -0.00035
F8 0.00279 0.00498 -0.00166
F9 -0.02221 0.04878 0.23670
F10 0.00036 0.00113 -0.00525
F11 0.01248 0.01526 -0.00822
F12 0.00079 0.00204 -0.00640
F13 0.00026 0.00171 0.00207
F14 0.00100 -0.00571 -0.00003
F15 -0.01507 -0.00872 -0.00909
F16 -0.00116 0.00096 -0.00123
F17 -0.00066 0.00430 -0.00263
F18 -0.00127 -0.00031 -0.00124
F19 -0.00220 -0.00176 0.01532
F20 -0.00082 0.00168 -0.00508
F21 0.00175 -0.00368 0.00162
F22 0.01516 -0.01373 -0.00183
F23 -0.00606 -0.00465 -0.01250
F24 -0.00083 0.00189 0.00142
F25 0.00917 0.01017 0.00163
F26 -0.00178 -0.00575 -0.00135
F27 -0.00266 0.00089 0.00333
F28 0.00245 0.00149 -0.00069
F29 -0.00060 0.00082 0.00870
F30 0.00109 0.00222 -0.00125
F31 -0.00032 -0.00220 0.00281
F32 0.00168 0.00176 -0.00040
F33 -0.01469 -0.02521 -0.00450
F34 -0.01349 0.01925 0.00017
F35 0.00104 0.00166 0.00111
F36 -0.00055 0.00016 0.00083
F37 0.00328 -0.00260 -0.00367
F38 0.00118 0.00009 -0.00178
F39 -0.00248 -0.00328 0.01267
F40 -0.00066 -0.00194 -0.00919
V1 -0.00640 -0.00661 0.01340
V2 -0.00082 -0.00011 0.01153
Co1 -0.00140 0.00046 -0.00803
Co2 -0.00031 0.01605 -0.01081
Co3 0.00005 -0.00765 0.00979
Co4 -0.00118 -0.00829 -0.01726
Co5 0.00009 0.00703 -0.04853
Co6 0.01948 -0.04454 -0.12037
Co7 0.00414 -0.01179 -0.00845
Co8 0.00635 -0.00106 0.01597
Co9 0.00422 0.01407 -0.00532
Co10 0.00003 0.00379 -0.00628

F10 moved by 0.01500 0.00000 -0.00002
F1 0.00257 -0.00125 -0.01325
F2 0.00132 -0.00003 0.00092
F3 -0.00467 0.00900 0.00743
F4 0.00150 -0.00082 0.00027
F5 -0.00055 0.00047 -0.00004
F6 0.00134 0.00036 -0.00074
F7 -0.00036 -0.00196 0.00081
F8 0.00207 0.00377 -0.00078
F9 -0.00040 -0.00051 -0.00198
F10 -0.16783 -0.09630 -0.00843
F11 0.00318 -0.00378 0.01149
F12 0.01089 0.01129 -0.01170
F13 -0.00037 -0.00128 0.00050
F14 -0.00041 -0.00031 -0.00043
F15 -0.00069 -0.00086 0.00082
F16 -0.00071 0.00034 0.00018
F17 -0.00112 0.00408 -0.00067
F18 -0.00044 -0.00047 0.00108
F19 0.00018 -0.00152 0.00070
F20 0.03646 -0.01402 -0.00315
F21 -0.00261 0.00244 0.00034
F22 0.00022 0.00062 -0.00162
F23 -0.00609 -0.00377 -0.00268
F24 -0.00006 0.00056 0.00051
F25 -0.00063 0.00026 -0.00033
F26 -0.00157 -0.00454 0.00070
F27 -0.00564 0.00159 0.00967
F28 0.00483 0.00289 0.00356
F29 0.00007 0.00119 0.00099
F30 0.00254 0.00917 -0.00595
F31 0.00208 0.00280 0.00158
F32 0.01166 -0.00191 0.00384
F33 -0.00012 0.00071 -0.00132
F34 -0.00048 -0.00031 -0.00023
F35 0.00056 -0.00011 0.00045
F36 0.00063 -0.00118 0.00216
F37 0.00105 0.00001 0.00093
F38 -0.00112 -0.00036 0.00050
F39 -0.00041 -0.00107 -0.00157
F40 -0.00020 0.00916 0.00174
V1 -0.00179 -0.00573 -0.00195
V2 0.00426 0.00016 -0.00309
Co1 0.00084 -0.00485 -0.00537
Co2 0.00018 0.00119 -0.00228
Co3 0.08743 0.04826 0.00849
Co4 -0.00478 0.00562 -0.00221
Co5 -0.00099 0.00096 0.00094
Co6 0.00519 0.00421 0.00481
Co7 0.00032 -0.00024 -0.00030
Co8 0.02383 0.03218 0.00206
Co9 -0.00160 -0.00575 0.00378
Co10 0.00043 -0.00036 -0.00117

F10 moved by -0.01500 0.00000 0.00002
F1 -0.00327 0.00105 0.01415
F2 -0.00056 0.00022 -0.00068
F3 0.00446 -0.01087 -0.00842
F4 0.00123 -0.00057 0.00021
F5 -0.00050 0.00057 -0.00044
F6 0.00111 0.00003 -0.00038
F7 0.00000 -0.00361 0.00114
F8 0.00331 0.00626 -0.00061
F9 0.00023 0.00048 -0.00056
F10 0.17483 0.09732 0.00502
F11 -0.00329 0.00447 -0.01087
F12 -0.01050 -0.01130 0.00628
F13 0.00022 -0.00009 -0.00107
F14 -0.00042 -0.00027 -0.00085
F15 -0.00041 -0.00057 0.00069
F16 -0.00068 0.00017 0.00046
F17 -0.00082 0.00277 -0.00058
F18 -0.00070 0.00010 -0.00005
F19 -0.00053 -0.00021 -0.00083
F20 -0.03637 0.01448 -0.00208
F21 0.00164 -0.00271 0.00098
F22 -0.00043 0.00148 -0.00040
F23 0.00560 0.00321 0.00054
F24 0.00019 0.00028 0.00045
F25 -0.00070 0.00017 -0.00006
F26 -0.00081 -0.00315 0.00021
F27 -0.00390 0.00155 0.00270
F28 0.00353 0.00164 0.00225
F29 -0.00003 0.00083 -0.00096
F30 -0.00081 -0.00367 0.00652
F31 -0.00186 -0.00212 0.00072
F32 -0.01009 0.00201 -0.00483
F33 0.00137 0.00050 0.00009
F34 -0.00042 -0.00039 0.00001
F35 0.00030 -0.00040 0.00043
F36 0.00204 0.00006 0.00567
F37 0.00146 0.00000 0.00019
F38 -0.00238 -0.00155 0.00196
F39 -0.00028 -0.00158 -0.00033
F40 -0.00061 -0.01079 -0.00990
V1 0.00041 0.00051 -0.00300
V2 -0.00420 -0.00502 0.00092
Co1 -0.00133 0.00471 0.00562
Co2 0.00006 0.00071 -0.00058
Co3 -0.09467 -0.05505 -0.00897
Co4 0.00470 -0.00493 0.00283
Co5 -0.00093 0.00079 0.00007
Co6 -0.00413 -0.00367 -0.00001
Co7 0.00037 0.00037 -0.00117
Co8 -0.02192 -0.02761 0.00113
Co9 0.00007 0.00367 -0.00408
Co10 0.00036 -0.00025 0.00046

F10 moved by 0.00000 0.01500 0.00000
F1 0.00363 -0.00570 -0.01007
F2 0.00121 0.00009 0.00160
F3 0.00031 0.01322 0.01289
F4 0.00171 -0.00108 0.00018
F5 -0.00055 0.00046 0.00003
F6 0.00140 0.00042 -0.00092
F7 -0.00053 -0.00155 0.00077
F8 0.00215 0.00351 -0.00091
F9 -0.00013 -0.00108 -0.00338
F10 -0.09859 -0.16363 0.01127
F11 -0.00093 -0.00588 0.00531
F12 0.01194 0.00407 -0.01104
F13 -0.00034 -0.00135 0.00116
F14 -0.00041 -0.00035 -0.00038
F15 -0.00090 -0.00110 0.00080
F16 -0.00073 0.00038 0.00006
F17 -0.00118 0.00426 -0.00067
F18 -0.00050 -0.00043 0.00075
F19 -0.00005 -0.00200 0.00146
F20 0.01427 -0.01627 -0.00299
F21 -0.00367 0.00398 0.00025
F22 -0.00046 0.00097 -0.00231
F23 -0.00731 0.01042 -0.01781
F24 -0.00021 0.00077 0.00047
F25 -0.00056 0.00033 -0.00051
F26 -0.00163 -0.00519 0.00068
F27 -0.00435 0.00033 0.00558
F28 0.00497 0.00311 0.00373
F29 0.00013 0.00140 0.00134
F30 0.00703 0.01109 -0.00841
F31 0.00309 0.00460 0.00168
F32 0.00198 -0.00073 0.00983
F33 0.00063 0.00145 -0.00199
F34 -0.00053 -0.00025 -0.00040
F35 0.00072 0.00012 0.00037
F36 0.00180 -0.00163 0.00552
F37 0.00120 -0.00017 0.00074
F38 -0.00101 -0.00028 0.00044
F39 -0.00041 -0.00076 -0.00209
F40 0.00586 0.01323 0.00645
V1 -0.00181 -0.00679 -0.00194
V2 -0.00006 0.00367 -0.00181
Co1 0.00117 -0.00811 -0.00819
Co2 0.00020 0.00160 -0.00250
Co3 0.02857 0.04374 0.00314
Co4 -0.00140 0.00861 -0.00701
Co5 -0.00106 0.00112 0.00186
Co6 0.00279 0.00721 0.01168
Co7 0.00030 -0.00068 0.00030
Co8 0.03358 0.09059 -0.00937
Co9 -0.00179 -0.00907 0.00550
Co10 0.00043 -0.00071 -0.00115

F10 moved by 0.00000 -0.01500 0.00000
F1 -0.00424 0.00536 0.01102
F2 -0.00047 0.00013 -0.00136
F3 -0.00087 -0.01525 -0.01411
F4 0.00102 -0.00032 0.00030
F5 -0.00050 0.00058 -0.00051
F6 0.00105 -0.00004 -0.00020
F7 0.00017 -0.00401 0.00118
F8 0.00324 0.00652 -0.00048
F9 -0.00005 0.00103 0.00082
F10 0.09501 0.15478 -0.01465
F11 0.00086 0.00647 -0.00438
F12 -0.01142 -0.00366 0.00557
F13 0.00021 -0.00001 -0.00173
F14 -0.00042 -0.00022 -0.00090
F15 -0.00021 -0.00033 0.00072
F16 -0.00066 0.00013 0.00058
F17 -0.00076 0.00260 -0.00058
F18 -0.00064 0.00006 0.00026
F19 -0.00029 0.00026 -0.00156
F20 -0.01407 0.01605 -0.00228
F21 0.00268 -0.00422 0.00107
F22 0.00024 0.00111 0.00028
F23 0.00659 -0.01050 0.01516
F24 0.00035 0.00007 0.00049
F25 -0.00077 0.00009 0.00011
F26 -0.00075 -0.00252 0.00023
F27 -0.00517 0.00280 0.00673
F28 0.00341 0.00144 0.00209
F29 -0.00008 0.00062 -0.00133
F30 -0.00515 -0.00551 0.00890
F31 -0.00286 -0.00390 0.00061
F32 -0.00034 0.00103 -0.01064
F33 0.00062 -0.00024 0.00073
F34 -0.00037 -0.00045 0.00018
F35 0.00014 -0.00063 0.00050
F36 0.00085 0.00050 0.00230
F37 0.00132 0.00018 0.00037
F38 -0.00249 -0.00162 0.00201
F39 -0.00027 -0.00188 0.00015
F40 -0.00635 -0.01448 -0.01431
V1 0.00041 0.00153 -0.00301
V2 0.00012 -0.00850 -0.00035
Co1 -0.00165 0.00791 0.00847
Co2 0.00004 0.00030 -0.00037
Co3 -0.02896 -0.04574 -0.00238
Co4 0.00125 -0.00790 0.00748
Co5 -0.00087 0.00064 -0.00085
Co6 -0.00170 -0.00652 -0.00674
Co7 0.00038 0.00081 -0.00176
Co8 -0.02820 -0.08157 0.01142
Co9 0.00025 0.00694 -0.00573
Co10 0.00036 0.00007 0.00045

F10 moved by 0.00154 0.00263 0.01469
F1 -0.00536 -0.00541 0.01003
F2 0.00026 0.00081 0.00096
F3 0.00022 0.00708 0.00321
F4 0.00127 -0.00045 0.00088
F5 -0.00051 0.00058 0.00055
F6 0.00087 -0.00003 0.00054
F7 -0.00009 -0.00299 0.00112
F8 0.00221 0.00386 0.00000
F9 -0.00029 -0.00046 0.00087
F10 -0.04139 -0.02593 -0.04902
F11 0.00651 -0.00111 0.00981
F12 0.00106 -0.00154 -0.00682
F13 0.00025 0.00007 0.00051
F14 -0.00053 -0.00006 0.00016
F15 -0.00051 -0.00057 0.00141
F16 -0.00043 0.00050 0.00141
F17 -0.00112 0.00395 -0.00042
F18 0.00047 -0.00114 0.00381
F19 -0.00037 -0.00079 0.00308
F20 0.00523 -0.00371 -0.00949
F21 -0.00133 0.00098 0.00059
F22 0.00039 0.00005 -0.00088
F23 -0.00065 -0.00576 -0.00223
F24 0.00014 0.00028 0.00101
F25 -0.00074 0.00002 0.00027
F26 -0.00084 -0.00282 0.00129
F27 -0.00558 0.00238 0.01206
F28 0.00447 0.00249 0.00324
F29 -0.00010 0.00120 0.00209
F30 0.00199 0.00519 -0.00297
F31 0.00114 0.00151 0.00143
F32 -0.00053 0.00151 0.00062
F33 -0.00005 -0.00013 -0.00057
F34 -0.00040 -0.00042 0.00033
F35 0.00030 -0.00054 0.00102
F36 0.00242 -0.00068 0.00856
F37 -0.00002 0.00098 0.00382
F38 -0.00175 -0.00086 0.00119
F39 -0.00052 -0.00140 0.00020
F40 0.00046 0.00812 -0.00346
V1 -0.00093 -0.00337 -0.00390
V2 0.00069 -0.00214 -0.01258
Co1 0.00026 -0.00397 -0.00344
Co2 0.00052 -0.00024 -0.00596
Co3 0.03116 0.02341 0.02105
Co4 -0.00069 -0.00175 -0.00470
Co5 -0.00081 0.00110 -0.00237
Co6 0.00021 0.00563 -0.00061
Co7 0.00049 0.00035 -0.00307
Co8 0.00316 -0.00239 0.01869
Co9 -0.00109 -0.00170 0.00098
Co10 0.00050 0.00030 -0.00433

F10 moved by -0.00154 -0.00263 -0.01469
F1 0.00497 0.00537 -0.00935
F2 0.00048 -0.00062 -0.00072
F3 -0.00068 -0.00905 -0.00425
F4 0.00145 -0.00094 -0.00040
F5 -0.00054 0.00046 -0.00102
F6 0.00159 0.00042 -0.00167
F7 -0.00026 -0.00259 0.00082
F8 0.00317 0.00614 -0.00137
F9 0.00012 0.00043 -0.00342
F10 0.04101 0.02446 0.04310
F11 -0.00692 0.00173 -0.00930
F12 -0.00038 0.00195 0.00114
F13 -0.00040 -0.00145 -0.00107
F14 -0.00030 -0.00051 -0.00143
F15 -0.00059 -0.00085 0.00011
F16 -0.00095 0.00001 -0.00077
F17 -0.00083 0.00292 -0.00084
F18 -0.00158 0.00075 -0.00273
F19 0.00002 -0.00095 -0.00319
F20 -0.00517 0.00380 0.00414
F21 0.00036 -0.00126 0.00075
F22 -0.00062 0.00206 -0.00113
F23 0.00020 0.00541 0.00004
F24 0.00000 0.00056 -0.00004
F25 -0.00059 0.00041 -0.00067
F26 -0.00152 -0.00485 -0.00037
F27 -0.00392 0.00078 0.00049
F28 0.00389 0.00204 0.00256
F29 0.00014 0.00082 -0.00203
F30 -0.00026 0.00022 0.00362
F31 -0.00094 -0.00083 0.00086
F32 0.00221 -0.00128 -0.00132
F33 0.00131 0.00135 -0.00066
F34 -0.00050 -0.00028 -0.00055
F35 0.00056 0.00002 -0.00014
F36 0.00025 -0.00043 -0.00058
F37 0.00252 -0.00095 -0.00266
F38 -0.00175 -0.00104 0.00125
F39 -0.00016 -0.00125 -0.00208
F40 -0.00111 -0.00971 -0.00475
V1 -0.00045 -0.00187 -0.00100
V2 -0.00064 -0.00273 0.01024
Co1 -0.00075 0.00384 0.00367
Co2 -0.00027 0.00212 0.00305
Co3 -0.02949 -0.02484 -0.01930
Co4 0.00060 0.00253 0.00519
Co5 -0.00111 0.00063 0.00337
Co6 0.00087 -0.00515 0.00549
Co7 0.00020 -0.00021 0.00158
Co8 -0.00310 0.00363 -0.01489
Co9 -0.00044 -0.00037 -0.00135
Co10 0.00030 -0.00089 0.00357

F11 moved by 0.01500 0.00000 -0.00002
F1 0.02811 -0.00623 0.00003
F2 -0.00371 0.00650 0.00233
F3 -0.00004 -0.00591 -0.00028
F4 0.00281 -0.00201 0.00012
F5 -0.00003 0.00112 0.00025
F6 0.00147 0.00031 -0.00120
F7 -0.00023 -0.00257 0.00095
F8 0.00266 0.00501 -0.00062
F9 0.00303 0.00199 -0.01488
F10 0.00277 -0.00199 0.00402
F11 -0.13071 -0.05951 -0.00307
F12 -0.00039 -0.00020 -0.00333
F13 0.01190 0.00128 -0.00080
F14 -0.00085 0.00000 -0.00016
F15 -0.00194 -0.00198 0.00105
F16 -0.00071 0.00030 0.00016
F17 -0.00094 0.00341 -0.00063
F18 -0.00045 -0.00024 0.00097
F19 0.00170 -0.00114 0.01617
F20 0.00307 -0.00400 -0.00900
F21 -0.00129 0.00218 0.00091
F22 -0.00458 -0.00028 -0.00083
F23 0.00437 0.00798 0.00812
F24 -0.00037 0.00110 0.00058
F25 -0.00020 0.00050 -0.00063
F26 -0.00126 -0.00399 0.00056
F27 -0.00484 0.00156 0.00637
F28 0.00424 0.00234 0.00293
F29 -0.00040 0.00214 0.00107
F30 0.00123 0.00303 0.00040
F31 0.00112 0.00263 0.00079
F32 0.01460 0.01591 -0.01779
F33 0.00260 0.00650 -0.00323
F34 -0.00094 0.00020 -0.00050
F35 0.00088 0.00042 0.00041
F36 0.00150 -0.00070 0.00424
F37 0.00086 0.00024 0.00153
F38 -0.00167 -0.00088 0.00115
F39 0.00006 -0.00043 -0.00185
F40 0.00035 -0.00093 -0.00340
V1 -0.00094 -0.00305 -0.00219
V2 0.00019 -0.00211 -0.00235
Co1 0.00126 -0.00434 0.00304
Co2 0.00086 0.00060 -0.00657
Co3 0.01642 0.00679 0.00058
Co4 0.03897 0.02025 0.01149
Co5 -0.00132 0.00089 0.00507
Co6 0.02023 0.01290 0.00092
Co7 0.00041 -0.00127 0.00028
Co8 -0.00745 0.00334 -0.00074
Co9 -0.00274 -0.00599 -0.00068
Co10 0.00029 -0.00165 -0.00180

F11 moved by -0.01500 0.00000 0.00002
F1 -0.02866 0.00635 0.00100
F2 0.00454 -0.00617 -0.00208
F3 -0.00048 0.00424 -0.00072
F4 -0.00009 0.00062 0.00035
F5 -0.00105 -0.00011 -0.00073
F6 0.00100 0.00009 0.00004
F7 -0.00013 -0.00299 0.00100
F8 0.00271 0.00500 -0.00077
F9 -0.00319 -0.00194 0.01204
F10 -0.00368 -0.00018 -0.00932
F11 0.13477 0.06192 0.00626
F12 0.00112 0.00066 -0.00241
F13 -0.01211 -0.00287 0.00011
F14 0.00003 -0.00059 -0.00112
F15 0.00084 0.00056 0.00045
F16 -0.00068 0.00021 0.00047
F17 -0.00101 0.00346 -0.00063
F18 -0.00068 -0.00014 0.00006
F19 -0.00203 -0.00066 -0.01668
F20 -0.00286 0.00401 0.00366
F21 0.00031 -0.00246 0.00041
F22 0.00437 0.00227 -0.00119
F23 -0.00494 -0.00838 -0.01019
F24 0.00051 -0.00027 0.00038
F25 -0.00111 -0.00005 0.00023
F26 -0.00111 -0.00370 0.00034
F27 -0.00468 0.00158 0.00598
F28 0.00412 0.00220 0.00287
F29 0.00043 -0.00013 -0.00100
F30 0.00057 0.00244 0.00017
F31 -0.00090 -0.00193 0.00150
F32 -0.01315 -0.01611 0.01765
F33 -0.00141 -0.00533 0.00191
F34 0.00003 -0.00088 0.00028
F35 -0.00002 -0.00094 0.00046
F36 0.00117 -0.00043 0.00361
F37 0.00166 -0.00024 -0.00044
F38 -0.00182 -0.00101 0.00129
F39 -0.00075 -0.00222 -0.00003
F40 -0.00101 -0.00080 -0.00481
V1 -0.00045 -0.00223 -0.00268
V2 -0.00015 -0.00271 0.00013
Co1 -0.00165 0.00415 -0.00288
Co2 -0.00063 0.00137 0.00377
Co3 -0.01470 -0.00839 0.00094
Co4 -0.04380 -0.02222 -0.01313
Co5 -0.00061 0.00079 -0.00400
Co6 -0.01839 -0.01096 0.00345
Co7 0.00027 0.00139 -0.00176
Co8 0.00772 -0.00128 0.00430
Co9 0.00121 0.00393 0.00040
Co10 0.00051 0.00108 0.00107

F11 moved by 0.00000 0.01500 0.00000
F1 0.00601 -0.00852 0.00087
F2 0.00171 0.01250 0.00580
F3 -0.00506 0.01389 -0.00261
F4 0.00294 -0.00231 -0.00034
F5 -0.00049 0.00040 0.00049
F6 0.00186 0.00065 -0.00221
F7 -0.00031 -0.00217 0.00072
F8 0.00256 0.00470 -0.00084
F9 0.00450 0.00012 -0.01723
F10 -0.00461 -0.00728 -0.00267
F11 -0.06135 -0.13013 0.01080
F12 0.00045 0.00066 -0.00585
F13 0.00169 0.00088 0.00301
F14 -0.00049 -0.00044 0.00009
F15 -0.00200 -0.00223 0.00065
F16 -0.00091 0.00022 -0.00063
F17 -0.00099 0.00368 -0.00086
F18 -0.00059 -0.00020 0.00061
F19 0.00006 -0.00469 0.00780
F20 0.00124 -0.00568 0.00175
F21 -0.00363 0.00529 0.00111
F22 -0.00786 0.01547 -0.00625
F23 0.01147 0.01419 0.01698
F24 -0.00071 0.00151 0.00053
F25 -0.00007 0.00094 -0.00114
F26 -0.00138 -0.00439 0.00036
F27 -0.00446 0.00128 0.00586
F28 0.00417 0.00241 0.00272
F29 -0.00046 0.00273 0.00267
F30 0.00105 0.00344 0.00125
F31 0.00302 0.00589 0.00141
F32 0.01829 0.01109 -0.01154
F33 0.00683 0.00602 -0.00266
F34 -0.00101 0.00047 -0.00104
F35 0.00122 0.00089 0.00027
F36 0.00136 -0.00080 0.00396
F37 0.00126 -0.00018 0.00063
F38 -0.00119 -0.00058 0.00056
F39 0.00001 0.00081 -0.00268
F40 0.00016 -0.00136 -0.00276
V1 -0.00133 -0.00425 -0.00013
V2 0.00001 -0.00084 -0.00049
Co1 0.00343 -0.01518 -0.00429
Co2 0.00033 0.00314 -0.00459
Co3 0.00441 0.01150 0.01315
Co4 0.01107 0.03406 -0.00013
Co5 -0.00153 0.00058 0.00744
Co6 0.01513 0.04215 -0.01128
Co7 0.00039 -0.00266 0.00197
Co8 -0.00539 0.00887 -0.00575
Co9 -0.00127 -0.01466 -0.00294
Co10 0.00047 -0.00190 -0.00258

F11 moved by 0.00000 -0.01500 0.00000
F1 -0.00656 0.00815 0.00009
F2 -0.00108 -0.01265 -0.00572
F3 0.00480 -0.01606 0.00180
F4 -0.00017 0.00088 0.00080
F5 -0.00056 0.00064 -0.00096
F6 0.00060 -0.00025 0.00105
F7 -0.00005 -0.00338 0.00122
F8 0.00282 0.00532 -0.00054
F9 -0.00454 -0.00011 0.01414
F10 0.00364 0.00507 -0.00285
F11 0.06007 0.12816 -0.00814
F12 0.00026 -0.00022 0.00014
F13 -0.00176 -0.00214 -0.00365
F14 -0.00034 -0.00014 -0.00136
F15 0.00087 0.00078 0.00086
F16 -0.00049 0.00029 0.00126
F17 -0.00095 0.00319 -0.00040
F18 -0.00054 -0.00018 0.00043
F19 -0.00040 0.00299 -0.00773
F20 -0.00106 0.00559 -0.00719
F21 0.00264 -0.00553 0.00021
F22 0.00744 -0.01309 0.00400
F23 -0.01161 -0.01416 -0.01843
F24 0.00084 -0.00066 0.00043
F25 -0.00125 -0.00050 0.00074
F26 -0.00100 -0.00330 0.00055
F27 -0.00506 0.00187 0.00650
F28 0.00420 0.00213 0.00308
F29 0.00050 -0.00069 -0.00261
F30 0.00077 0.00203 -0.00068
F31 -0.00278 -0.00516 0.00088
F32 -0.01700 -0.01092 0.01098
F33 -0.00561 -0.00506 0.00131
F34 0.00010 -0.00115 0.00082
F35 -0.00035 -0.00140 0.00060
F36 0.00131 -0.00033 0.00390
F37 0.00125 0.00019 0.00050
F38 -0.00230 -0.00132 0.00188
F39 -0.00070 -0.00346 0.00078
F40 -0.00081 -0.00038 -0.00544
V1 -0.00007 -0.00102 -0.00476
V2 0.00004 -0.00399 -0.00176
Co1 -0.00395 0.01492 0.00456
Co2 -0.00008 -0.00124 0.00164
Co3 -0.00265 -0.01319 -0.01133
Co4 -0.01257 -0.03389 0.00004
Co5 -0.00041 0.00111 -0.00630
Co6 -0.01145 -0.03770 0.01423
Co7 0.00030 0.00276 -0.00343
Co8 0.00552 -0.00658 0.00931
Co9 -0.00017 0.01252 0.00268
Co10 0.00032 0.00129 0.00184

F11 moved by 0.00154 0.00263 0.01469
F1 0.00321 -0.00261 -0.00590
F2 -0.00058 0.01103 0.00022
F3 0.00389 -0.01249 -0.00811
F4 0.00168 -0.00091 0.00133
F5 0.00003 0.00136 0.00067
F6 0.00029 -0.00061 0.00194
F7 -0.00008 -0.00333 0.00159
F8 0.00274 0.00518 0.00011
F9 -0.00436 -0.00375 0.00458
F10 0.01030 0.00254 0.00569
F11 -0.02816 -0.01878 -0.07767
F12 -0.00084 -0.00294 0.00122
F13 0.00205 0.00539 -0.00190
F14 -0.00101 0.00072 0.00032
F15 -0.00095 -0.00106 0.00183
F16 -0.00011 0.00068 0.00244
F17 -0.00090 0.00312 0.00005
F18 0.00030 -0.00079 0.00342
F19 0.00624 0.00033 0.01385
F20 -0.01325 0.00917 0.01084
F21 0.00047 -0.00049 -0.00010
F22 0.00161 -0.00586 -0.00298
F23 0.00470 0.00917 -0.00210
F24 -0.00005 0.00065 0.00105
F25 -0.00113 -0.00062 0.00036
F26 -0.00099 -0.00320 0.00135
F27 -0.00622 0.00213 0.00822
F28 0.00477 0.00247 0.00389
F29 -0.00037 0.00191 0.00038
F30 0.00212 0.00562 -0.00376
F31 0.00038 0.00083 -0.00005
F32 -0.01046 -0.00549 -0.01120
F33 -0.00201 -0.00177 -0.00220
F34 -0.00010 -0.00091 0.00041
F35 0.00051 -0.00019 0.00099
F36 0.00255 -0.00089 0.00578
F37 -0.00012 0.00112 0.00404
F38 -0.00270 -0.00144 0.00245
F39 -0.00035 -0.00140 -0.00119
F40 -0.00076 0.00063 -0.00331
V1 -0.00027 -0.00133 -0.00812
V2 0.00023 -0.00359 -0.00975
Co1 0.00044 -0.00322 0.01079
Co2 0.00097 -0.00148 -0.00938
Co3 0.00611 0.01264 0.00037
Co4 0.01698 0.00843 0.03051
Co5 -0.00074 0.00300 -0.00445
Co6 0.00241 -0.00059 0.02437
Co7 0.00040 0.00065 -0.00312
Co8 0.00201 -0.00728 0.00809
Co9 -0.00137 -0.00015 0.00613
Co10 0.00048 -0.00162 -0.00398

F11 moved by -0.00154 -0.00263 -0.01469
F1 -0.00382 0.00242 0.00674
F2 0.00130 -0.01101 0.00004
F3 -0.00429 0.01066 0.00698
F4 0.00104 -0.00047 -0.00085
F5 -0.00109 -0.00033 -0.00115
F6 0.00216 0.00099 -0.00305
F7 -0.00027 -0.00225 0.00036
F8 0.00264 0.00484 -0.00148
F9 0.00425 0.00376 -0.00718
F10 -0.01083 -0.00459 -0.01082
F11 0.02970 0.02052 0.07663
F12 0.00153 0.00332 -0.00681
F13 -0.00214 -0.00678 0.00146
F14 0.00018 -0.00130 -0.00158
F15 -0.00014 -0.00036 -0.00032
F16 -0.00127 -0.00017 -0.00178
F17 -0.00104 0.00374 -0.00129
F18 -0.00142 0.00040 -0.00234
F19 -0.00679 -0.00199 -0.01431
F20 0.01286 -0.00880 -0.01570
F21 -0.00144 0.00022 0.00142
F22 -0.00175 0.00789 0.00102
F23 -0.00509 -0.00929 -0.00033
F24 0.00020 0.00018 -0.00009
F25 -0.00020 0.00105 -0.00074
F26 -0.00138 -0.00447 -0.00043
F27 -0.00334 0.00103 0.00417
F28 0.00360 0.00207 0.00192
F29 0.00042 0.00011 -0.00033
F30 -0.00031 -0.00012 0.00429
F31 -0.00018 -0.00016 0.00233
F32 0.01198 0.00568 0.01027
F33 0.00325 0.00293 0.00105
F34 -0.00079 0.00021 -0.00062
F35 0.00035 -0.00033 -0.00011
F36 0.00014 -0.00024 0.00210
F37 0.00262 -0.00110 -0.00288
F38 -0.00081 -0.00047 0.00001
F39 -0.00034 -0.00126 -0.00067
F40 0.00008 -0.00233 -0.00490
V1 -0.00111 -0.00390 0.00316
V2 -0.00019 -0.00128 0.00739
Co1 -0.00096 0.00305 -0.01053
Co2 -0.00074 0.00337 0.00652
Co3 -0.00433 -0.01458 0.00225
Co4 -0.01850 -0.00848 -0.03016
Co5 -0.00118 -0.00126 0.00541
Co6 -0.00145 0.00110 -0.01924
Co7 0.00029 -0.00050 0.00159
Co8 -0.00155 0.00914 -0.00424
Co9 -0.00016 -0.00186 -0.00640
Co10 0.00031 0.00103 0.00321

F12 moved by 0.01500 0.00000 -0.00002
F1 0.00037 -0.00059 -0.00003
F2 -0.00066 0.00088 -0.00017
F3 -0.00085 -0.00479 -0.00936
F4 0.00140 -0.00071 0.00018
F5 -0.00048 0.00058 -0.00031
F6 0.00137 0.00035 -0.00091
F7 -0.00036 -0.00189 0.00051
F8 0.00316 0.00568 0.00007
F9 -0.00004 -0.00004 -0.00172
F10 0.01022 0.01064 -0.00525
F11 -0.00084 0.00039 -0.00074
F12 -0.02170 -0.02494 0.04771
F13 0.00076 -0.00014 -0.00038
F14 -0.00045 -0.00025 -0.00070
F15 -0.00059 -0.00072 0.00071
F16 -0.00085 0.00018 -0.00007
F17 -0.00108 0.00368 -0.00073
F18 -0.00051 -0.00015 0.00036
F19 -0.00020 -0.00113 0.00031
F20 0.00016 -0.00627 -0.00284
F21 0.00015 -0.00039 0.00092
F22 -0.00015 0.00104 -0.00113
F23 -0.00044 0.00001 -0.00160
F24 0.00009 0.00039 0.00037
F25 -0.00067 0.00020 -0.00030
F26 -0.00112 -0.00386 0.00046
F27 -0.00275 0.00045 0.00471
F28 0.00409 0.00237 0.00273
F29 -0.00004 0.00111 -0.00048
F30 0.00109 0.00296 0.00009
F31 -0.00016 0.00004 0.00099
F32 0.00283 0.00071 0.00743
F33 0.00067 0.00061 -0.00072
F34 -0.00043 -0.00038 -0.00022
F35 0.00042 -0.00027 0.00036
F36 0.00191 -0.00018 0.00494
F37 0.00136 -0.00005 0.00034
F38 -0.00215 -0.00155 0.00173
F39 -0.00030 -0.00130 -0.00134
F40 0.00001 -0.00031 -0.00355
V1 0.00033 -0.00424 -0.00147
V2 -0.00247 -0.00271 -0.00134
Co1 -0.00053 0.00088 0.00287
Co2 0.00014 0.00087 -0.00127
Co3 0.01408 0.02344 -0.04537
Co4 0.00010 0.00128 -0.00262
Co5 -0.00101 0.00082 0.00107
Co6 0.00041 0.00021 0.00337
Co7 0.00035 0.00020 -0.00015
Co8 -0.00425 -0.00171 0.00221
Co9 -0.00078 -0.00100 0.00022
Co10 0.00034 -0.00040 0.00008

F12 moved by -0.01500 0.00000 0.00002
F1 -0.00097 0.00039 0.00099
F2 0.00140 -0.00068 0.00042
F3 0.00037 0.00298 0.00837
F4 0.00133 -0.00068 0.00031
F5 -0.00057 0.00046 -0.00016
F6 0.00108 0.00003 -0.00020
F7 0.00001 -0.00370 0.00145
F8 0.00222 0.00436 -0.00143
F9 -0.00014 0.00001 -0.00082
F10 -0.01117 -0.01274 -0.00029
F11 0.00068 0.00019 0.00156
F12 0.02362 0.02625 -0.05520
F13 -0.00091 -0.00124 -0.00018
F14 -0.00038 -0.00033 -0.00057
F15 -0.00052 -0.00071 0.00081
F16 -0.00053 0.00033 0.00072
F17 -0.00086 0.00317 -0.00052
F18 -0.00061 -0.00024 0.00070
F19 -0.00014 -0.00061 -0.00041
F20 -0.00005 0.00623 -0.00244
F21 -0.00114 0.00014 0.00041
F22 -0.00008 0.00106 -0.00089
F23 -0.00004 -0.00042 -0.00069
F24 0.00005 0.00045 0.00059
F25 -0.00066 0.00023 -0.00009
F26 -0.00126 -0.00381 0.00046
F27 -0.00685 0.00275 0.00772
F28 0.00428 0.00217 0.00308
F29 0.00008 0.00091 0.00054
F30 0.00071 0.00250 0.00050
F31 0.00038 0.00066 0.00130
F32 -0.00112 -0.00044 -0.00815
F33 0.00060 0.00061 -0.00052
F34 -0.00046 -0.00032 0.00000
F35 0.00044 -0.00025 0.00052
F36 0.00075 -0.00094 0.00290
F37 0.00114 0.00008 0.00082
F38 -0.00136 -0.00035 0.00073
F39 -0.00039 -0.00134 -0.00054
F40 -0.00068 -0.00143 -0.00468
V1 -0.00172 -0.00096 -0.00349
V2 0.00256 -0.00220 -0.00098
Co1 0.00005 -0.00106 -0.00267
Co2 0.00011 0.00102 -0.00165
Co3 -0.01346 -0.02569 0.04839
Co4 -0.00023 -0.00051 0.00310
Co5 -0.00091 0.00093 -0.00008
Co6 0.00068 0.00035 0.00155
Co7 0.00034 -0.00007 -0.00135
Co8 0.00461 0.00379 0.00144
Co9 -0.00075 -0.00110 -0.00054
Co10 0.00046 -0.00020 -0.00085

F12 moved by 0.00000 0.01500 0.00000
F1 -0.00031 -0.00053 -0.00118
F2 0.00094 -0.00059 0.00019
F3 -0.00247 -0.00195 0.00315
F4 0.00125 -0.00042 -0.00008
F5 -0.00061 0.00041 -0.00038
F6 0.00217 0.00109 -0.00277
F7 -0.00026 -0.00205 0.00007
F8 0.00201 0.00291 -0.00060
F9 0.00012 0.00003 -0.00317
F10 0.01090 0.00281 -0.00636
F11 -0.00052 0.00075 -0.00285
F12 -0.02561 -0.10520 0.16133
F13 -0.00061 -0.00144 -0.00034
F14 -0.00034 -0.00045 -0.00081
F15 -0.00041 -0.00040 0.00043
F16 -0.00134 -0.00024 -0.00188
F17 -0.00143 0.00532 -0.00135
F18 -0.00038 -0.00049 0.00079
F19 -0.00016 -0.00107 -0.00109
F20 -0.01025 0.01380 -0.00832
F21 -0.00087 0.00045 0.00092
F22 -0.00054 0.00170 -0.00149
F23 -0.00083 0.00045 -0.00277
F24 0.00025 0.00006 0.00014
F25 -0.00055 0.00041 -0.00067
F26 -0.00101 -0.00356 0.00067
F27 -0.00561 0.00167 0.00718
F28 0.00426 0.00275 0.00257
F29 0.00011 0.00091 -0.00037
F30 0.00154 0.00504 -0.00127
F31 0.00052 0.00102 0.00157
F32 0.00075 -0.00405 -0.00327
F33 0.00099 0.00129 -0.00108
F34 -0.00049 -0.00025 -0.00058
F35 0.00028 -0.00053 0.00018
F36 0.00353 0.00012 0.00693
F37 0.00111 0.00001 0.00078
F38 0.00013 0.00263 -0.00328
F39 -0.00028 -0.00119 -0.00193
F40 -0.00098 0.00095 -0.00238
V1 -0.00312 -0.00793 0.00517
V2 -0.00100 0.00109 -0.00487
Co1 0.00006 -0.00022 -0.00198
Co2 0.00012 0.00077 -0.00038
Co3 0.02648 0.09136 -0.15287
Co4 0.00048 0.00302 0.00259
Co5 -0.00123 -0.00025 0.00319
Co6 0.00012 -0.00101 0.00621
Co7 0.00029 0.00058 0.00166
Co8 0.00350 -0.00627 0.00332
Co9 -0.00109 -0.00372 0.00092
Co10 0.00032 0.00041 0.00039

F12 moved by 0.00000 -0.01500 0.00000
F1 -0.00028 0.00032 0.00213
F2 -0.00018 0.00079 0.00007
F3 0.00197 0.00025 -0.00402
F4 0.00148 -0.00098 0.00056
F5 -0.00045 0.00062 -0.00009
F6 0.00027 -0.00071 0.00166
F7 -0.00010 -0.00350 0.00189
F8 0.00336 0.00710 -0.00080
F9 -0.00029 -0.00006 0.00061
F10 -0.01167 -0.00492 0.00097
F11 0.00035 -0.00013 0.00360
F12 0.02527 0.10524 -0.16106
F13 0.00046 0.00005 -0.00022
F14 -0.00049 -0.00013 -0.00046
F15 -0.00069 -0.00103 0.00109
F16 -0.00004 0.00076 0.00254
F17 -0.00051 0.00152 0.00010
F18 -0.00075 0.00011 0.00025
F19 -0.00019 -0.00067 0.00098
F20 0.01022 -0.01355 0.00281
F21 -0.00013 -0.00070 0.00041
F22 0.00031 0.00041 -0.00053
F23 0.00035 -0.00086 0.00048
F24 -0.00012 0.00078 0.00082
F25 -0.00078 0.00002 0.00027
F26 -0.00137 -0.00413 0.00024
F27 -0.00392 0.00148 0.00518
F28 0.00411 0.00179 0.00324
F29 -0.00007 0.00112 0.00043
F30 0.00025 0.00044 0.00185
F31 -0.00029 -0.00032 0.00072
F32 0.00085 0.00425 0.00265
F33 0.00028 -0.00007 -0.00016
F34 -0.00041 -0.00045 0.00036
F35 0.00058 0.00002 0.00070
F36 -0.00083 -0.00120 0.00097
F37 0.00140 0.00000 0.00035
F38 -0.00363 -0.00465 0.00586
F39 -0.00041 -0.00146 0.00003
F40 0.00031 -0.00268 -0.00584
V1 0.00176 0.00269 -0.01016
V2 0.00105 -0.00589 0.00264
Co1 -0.00053 0.00003 0.00217
Co2 0.00012 0.00114 -0.00251
Co3 -0.02364 -0.09262 0.14794
Co4 -0.00058 -0.00224 -0.00207
Co5 -0.00069 0.00200 -0.00219
Co6 0.00095 0.00155 -0.00126
Co7 0.00039 -0.00046 -0.00314
Co8 -0.00311 0.00833 0.00031
Co9 -0.00043 0.00160 -0.00123
Co10 0.00047 -0.00103 -0.00112

F12 moved by 0.00154 0.00263 0.01469
F1 0.00044 -0.00148 0.00062
F2 0.00063 0.00058 0.00177
F3 -0.00894 0.00881 0.01417
F4 0.00140 -0.00064 0.00127
F5 -0.00055 0.00050 0.00102
F6 0.00007 -0.00088 0.00244
F7 0.00035 -0.00544 0.00213
F8 0.00468 0.00827 0.00173
F9 -0.00047 -0.00034 0.00198
F10 -0.00611 -0.00734 -0.00510
F11 -0.00068 -0.00252 0.00423
F12 0.04175 0.13131 -0.27324
F13 0.00008 -0.00068 0.00134
F14 -0.00051 -0.00006 0.00062
F15 -0.00065 -0.00080 0.00181
F16 0.00011 0.00081 0.00340
F17 -0.00068 0.00222 0.00017
F18 0.00073 -0.00089 0.00461
F19 -0.00045 -0.00133 0.00471
F20 0.00381 -0.00846 -0.00505
F21 -0.00185 0.00150 0.00081
F22 0.00013 0.00060 -0.00041
F23 -0.00018 -0.00068 -0.00143
F24 -0.00004 0.00057 0.00159
F25 -0.00073 0.00001 0.00077
F26 -0.00031 -0.00166 0.00148
F27 -0.00676 0.00326 0.00782
F28 0.00373 0.00165 0.00257
F29 -0.00022 0.00133 0.00417
F30 0.00100 0.00250 0.00013
F31 0.00113 0.00179 0.00175
F32 0.01027 -0.00121 0.01264
F33 0.00033 0.00030 -0.00006
F34 -0.00048 -0.00032 0.00084
F35 0.00040 -0.00042 0.00155
F36 0.00299 0.00128 0.00577
F37 -0.00026 0.00149 0.00460
F38 -0.00325 -0.00336 0.00368
F39 -0.00065 -0.00131 0.00211
F40 0.00025 -0.00211 -0.00704
V1 0.00092 0.00417 -0.00844
V2 -0.00292 -0.01089 -0.00969
Co1 0.00069 -0.00566 -0.00786
Co2 0.00059 -0.00010 -0.00819
Co3 -0.03833 -0.12520 0.25041
Co4 -0.00125 0.00319 -0.00888
Co5 -0.00061 0.00169 -0.00479
Co6 0.00158 0.00307 -0.00084
Co7 0.00060 -0.00031 -0.00618
Co8 -0.00164 0.00481 0.00598
Co9 -0.00083 -0.00181 -0.00248
Co10 0.00066 0.00019 -0.00702

F12 moved by -0.00154 -0.00263 -0.01469
F1 -0.00104 0.00129 0.00034
F2 0.00011 -0.00039 -0.00154
F3 0.00868 -0.01080 -0.01549
F4 0.00133 -0.00075 -0.00079
F5 -0.00050 0.00054 -0.00150
F6 0.00239 0.00128 -0.00359
F7 -0.00071 -0.00014 -0.00018
F8 0.00075 0.00178 -0.00304
F9 0.00030 0.00031 -0.00456
F10 0.00533 0.00515 -0.00012
F11 0.00052 0.00317 -0.00357
F12 -0.04493 -0.14243 0.28307
F13 -0.00023 -0.00070 -0.00192
F14 -0.00032 -0.00052 -0.00190
F15 -0.00046 -0.00062 -0.00030
F16 -0.00151 -0.00031 -0.00279
F17 -0.00127 0.00466 -0.00144
F18 -0.00186 0.00051 -0.00356
F19 0.00011 -0.00040 -0.00484
F20 -0.00387 0.00854 -0.00014
F21 0.00089 -0.00178 0.00054
F22 -0.00037 0.00151 -0.00161
F23 -0.00029 0.00027 -0.00086
F24 0.00018 0.00026 -0.00063
F25 -0.00060 0.00042 -0.00117
F26 -0.00205 -0.00600 -0.00057
F27 -0.00278 -0.00010 0.00453
F28 0.00462 0.00289 0.00321
F29 0.00026 0.00069 -0.00413
F30 0.00080 0.00298 0.00046
F31 -0.00092 -0.00111 0.00055
F32 -0.00885 0.00144 -0.01367
F33 0.00094 0.00092 -0.00118
F34 -0.00042 -0.00038 -0.00107
F35 0.00046 -0.00010 -0.00068
F36 -0.00029 -0.00238 0.00211
F37 0.00277 -0.00147 -0.00346
F38 -0.00021 0.00146 -0.00127
F39 -0.00004 -0.00134 -0.00402
F40 -0.00092 0.00040 -0.00115
V1 -0.00233 -0.00945 0.00365
V2 0.00293 0.00602 0.00745
Co1 -0.00117 0.00554 0.00811
Co2 -0.00035 0.00199 0.00532
Co3 0.04405 0.13554 -0.26454
Co4 0.00114 -0.00244 0.00944
Co5 -0.00132 0.00004 0.00584
Co6 -0.00051 -0.00255 0.00581
Co7 0.00008 0.00046 0.00473
Co8 0.00201 -0.00280 -0.00235
Co9 -0.00070 -0.00030 0.00216
Co10 0.00013 -0.00078 0.00630

F13 moved by 0.01500 0.00000 -0.00002
F1 -0.00481 0.00760 0.00401
F2 0.03573 -0.01046 0.00146
F3 0.00760 -0.00311 -0.01887
F4 0.00072 -0.00027 -0.00018
F5 -0.00171 -0.00172 -0.00288
F6 0.00136 0.00043 -0.00077
F7 -0.00018 -0.00270 0.00103
F8 0.00269 0.00479 -0.00060
F9 -0.00009 -0.00092 -0.00146
F10 -0.00073 -0.00134 -0.00230
F11 0.01195 0.00213 0.00104
F12 0.00119 -0.00031 -0.00267
F13 -0.20058 -0.10305 -0.02076
F14 0.00239 -0.00175 0.00181
F15 0.00032 -0.00024 -0.00003
F16 -0.00058 0.00055 0.00069
F17 -0.00102 0.00367 -0.00068
F18 -0.00032 -0.00070 0.00177
F19 0.00953 0.00729 -0.01530
F20 0.00036 0.00038 -0.00212
F21 -0.00549 0.00022 0.00073
F22 -0.00108 0.00328 -0.00084
F23 -0.00057 0.00097 -0.00058
F24 -0.00056 0.00087 0.00110
F25 -0.00026 0.00127 -0.00030
F26 -0.00114 -0.00398 0.00047
F27 -0.00481 0.00156 0.00638
F28 0.00421 0.00231 0.00288
F29 0.00067 0.00953 0.01066
F30 0.00187 0.00511 -0.00114
F31 0.00445 0.00816 -0.00135
F32 0.01063 -0.00095 0.01684
F33 0.00150 0.00267 -0.00090
F34 -0.00085 0.00055 0.00005
F35 0.00094 0.00015 0.00089
F36 0.00153 -0.00065 0.00410
F37 0.00174 -0.00041 -0.00019
F38 -0.00166 -0.00091 0.00116
F39 -0.00040 -0.00096 0.00035
F40 -0.00038 -0.00044 -0.00376
V1 -0.00098 -0.00315 -0.00241
V2 -0.00076 -0.00171 -0.00192
Co1 0.02043 0.02167 -0.00493
Co2 -0.00223 0.00485 0.00504
Co3 -0.00746 0.00391 -0.00048
Co4 0.11649 0.05969 0.02991
Co5 -0.00089 -0.00107 0.00066
Co6 0.00186 -0.00334 0.00485
Co7 0.00024 -0.00211 -0.00173
Co8 0.00013 -0.00210 -0.00055
Co9 -0.00335 -0.00687 -0.00151
Co10 0.00229 0.00163 -0.00668

F13 moved by -0.01500 0.00000 0.00002
F1 0.00405 -0.00781 -0.00309
F2 -0.03508 0.01029 -0.00121
F3 -0.00798 0.00134 0.01805
F4 0.00200 -0.00113 0.00066
F5 0.00059 0.00274 0.00245
F6 0.00110 -0.00004 -0.00035
F7 -0.00017 -0.00287 0.00092
F8 0.00269 0.00523 -0.00078
F9 -0.00006 0.00085 -0.00110
F10 -0.00014 -0.00078 -0.00312
F11 -0.01207 -0.00130 -0.00011
F12 -0.00047 0.00075 -0.00301
F13 0.19128 0.09796 0.01604
F14 -0.00321 0.00117 -0.00312
F15 -0.00141 -0.00118 0.00153
F16 -0.00081 -0.00003 -0.00005
F17 -0.00092 0.00319 -0.00057
F18 -0.00080 0.00032 -0.00071
F19 -0.00971 -0.00878 0.01480
F20 -0.00031 -0.00030 -0.00322
F21 0.00442 -0.00031 0.00054
F22 0.00084 -0.00116 -0.00118
F23 0.00009 -0.00137 -0.00172
F24 0.00070 -0.00003 -0.00013
F25 -0.00107 -0.00084 -0.00010
F26 -0.00123 -0.00370 0.00045
F27 -0.00473 0.00160 0.00599
F28 0.00416 0.00223 0.00293
F29 -0.00047 -0.00750 -0.01068
F30 -0.00008 0.00037 0.00171
F31 -0.00423 -0.00758 0.00373
F32 -0.00897 0.00117 -0.01729
F33 -0.00023 -0.00144 -0.00034
F34 -0.00004 -0.00125 -0.00027
F35 -0.00007 -0.00066 -0.00001
F36 0.00115 -0.00048 0.00377
F37 0.00077 0.00042 0.00133
F38 -0.00184 -0.00099 0.00129
F39 -0.00029 -0.00168 -0.00225
F40 -0.00030 -0.00128 -0.00445
V1 -0.00041 -0.00210 -0.00252
V2 0.00080 -0.00314 -0.00039
Co1 -0.02226 -0.02412 0.00584
Co2 0.00252 -0.00286 -0.00786
Co3 0.00920 -0.00532 0.00167
Co4 -0.10618 -0.05306 -0.02612
Co5 -0.00104 0.00282 0.00033
Co6 -0.00084 0.00391 0.00017
Co7 0.00045 0.00224 0.00025
Co8 0.00025 0.00410 0.00421
Co9 0.00190 0.00469 0.00120
Co10 -0.00153 -0.00228 0.00589

F13 moved by 0.00000 0.01500 0.00000
F1 0.00115 0.01456 0.01028
F2 0.00935 -0.00967 -0.00020
F3 0.00763 -0.00927 -0.01597
F4 0.00109 -0.00051 -0.00057
F5 -0.00320 -0.00302 0.00134
F6 0.00159 0.00068 -0.00133
F7 -0.00020 -0.00256 0.00103
F8 0.00267 0.00466 -0.00057
F9 -0.00142 0.00595 -0.00467
F10 -0.00104 -0.00175 -0.00175
F11 0.00196 0.00173 0.00622
F12 0.00091 -0.00053 -0.00277
F13 -0.09943 -0.13970 0.00763
F14 0.00160 -0.00361 -0.00045
F15 -0.00002 -0.00050 -0.00024
F16 -0.00051 0.00074 0.00084
F17 -0.00103 0.00382 -0.00076
F18 -0.00007 -0.00103 0.00212
F19 0.00948 0.00232 -0.01567
F20 0.00051 -0.00008 -0.00167
F21 -0.00710 0.01444 -0.00392
F22 -0.00232 0.00547 -0.00057
F23 -0.00058 0.00172 0.00012
F24 -0.00076 0.00110 0.00142
F25 0.00035 0.00216 -0.00036
F26 -0.00118 -0.00414 0.00044
F27 -0.00479 0.00152 0.00640
F28 0.00419 0.00234 0.00279
F29 0.00577 0.01646 0.01982
F30 0.00225 0.00699 -0.00206
F31 0.00791 0.00792 0.00023
F32 0.00564 -0.00270 0.00894
F33 0.00276 0.00501 -0.00063
F34 -0.00153 0.00168 -0.00001
F35 0.00111 0.00027 0.00118
F36 0.00159 -0.00071 0.00415
F37 0.00169 -0.00057 -0.00030
F38 -0.00155 -0.00086 0.00106
F39 -0.00053 -0.00003 0.00131
F40 -0.00033 -0.00024 -0.00350
V1 -0.00126 -0.00362 -0.00198
V2 -0.00095 -0.00124 -0.00205
Co1 0.02443 0.06130 -0.01882
Co2 -0.00090 0.00721 0.00540
Co3 -0.00390 0.00656 -0.00222
Co4 0.03779 0.04208 0.01217
Co5 -0.00112 -0.00317 0.00375
Co6 0.00364 -0.01298 0.00208
Co7 0.00039 -0.00414 -0.00274
Co8 -0.00058 -0.00361 -0.00291
Co9 -0.00197 -0.01371 -0.00244
Co10 0.00074 0.00526 -0.00961

F13 moved by 0.00000 -0.01500 0.00000
F1 -0.00159 -0.01439 -0.00901
F2 -0.00868 0.01009 0.00048
F3 -0.00813 0.00760 0.01506
F4 0.00163 -0.00090 0.00104
F5 0.00211 0.00406 -0.00174
F6 0.00087 -0.00030 0.00019
F7 -0.00016 -0.00300 0.00092
F8 0.00271 0.00536 -0.00081
F9 0.00120 -0.00585 0.00201
F10 0.00015 -0.00041 -0.00367
F11 -0.00220 -0.00128 -0.00524
F12 -0.00020 0.00096 -0.00294
F13 0.10151 0.14344 -0.01126
F14 -0.00241 0.00306 -0.00079
F15 -0.00108 -0.00093 0.00174
F16 -0.00088 -0.00023 -0.00022
F17 -0.00091 0.00305 -0.00049
F18 -0.00106 0.00066 -0.00108
F19 -0.00979 -0.00411 0.01516
F20 -0.00044 0.00013 -0.00367
F21 0.00627 -0.01500 0.00547
F22 0.00210 -0.00338 -0.00145
F23 0.00010 -0.00214 -0.00242
F24 0.00090 -0.00026 -0.00046
F25 -0.00167 -0.00173 -0.00004
F26 -0.00120 -0.00355 0.00047
F27 -0.00475 0.00163 0.00597
F28 0.00417 0.00220 0.00302
F29 -0.00593 -0.01482 -0.02033
F30 -0.00046 -0.00153 0.00266
F31 -0.00776 -0.00723 0.00214
F32 -0.00391 0.00296 -0.00981
F33 -0.00151 -0.00381 -0.00061
F34 0.00063 -0.00238 -0.00022
F35 -0.00025 -0.00077 -0.00031
F36 0.00109 -0.00042 0.00371
F37 0.00082 0.00058 0.00144
F38 -0.00195 -0.00104 0.00139
F39 -0.00016 -0.00260 -0.00323
F40 -0.00035 -0.00149 -0.00470
V1 -0.00013 -0.00163 -0.00292
V2 0.00100 -0.00361 -0.00023
Co1 -0.02885 -0.06681 0.02144
Co2 0.00117 -0.00519 -0.00827
Co3 0.00575 -0.00792 0.00355
Co4 -0.03616 -0.04113 -0.01093
Co5 -0.00081 0.00493 -0.00271
Co6 -0.00253 0.01359 0.00284
Co7 0.00030 0.00426 0.00130
Co8 0.00096 0.00566 0.00651
Co9 0.00044 0.01163 0.00215
Co10 0.00003 -0.00599 0.00888

F13 moved by 0.00154 0.00263 0.01469
F1 -0.00033 0.00844 0.00132
F2 0.00444 -0.00165 -0.00521
F3 -0.00776 -0.00620 0.00811
F4 0.00195 -0.00179 0.00037
F5 -0.00433 0.00042 0.00704
F6 0.00086 -0.00017 0.00041
F7 -0.00019 -0.00278 0.00133
F8 0.00274 0.00515 -0.00022
F9 0.00057 -0.00239 -0.00375
F10 0.00019 0.00021 -0.00204
F11 0.00104 0.00400 -0.00084
F12 0.00045 -0.00003 -0.00116
F13 -0.05654 -0.02701 -0.06691
F14 0.00207 -0.00004 0.00264
F15 -0.00106 -0.00168 0.00087
F16 -0.00037 0.00060 0.00135
F17 -0.00089 0.00319 -0.00027
F18 0.00009 -0.00058 0.00282
F19 -0.00120 -0.00246 -0.00356
F20 -0.00048 0.00138 -0.00207
F21 -0.00119 -0.00310 -0.00146
F22 -0.00044 0.00161 -0.00186
F23 -0.00069 0.00035 -0.00174
F24 -0.00064 0.00156 0.00100
F25 -0.00068 0.00034 -0.00040
F26 -0.00116 -0.00377 0.00096
F27 -0.00557 0.00187 0.00734
F28 0.00463 0.00244 0.00360
F29 0.00540 0.01214 0.00288
F30 0.00122 0.00391 -0.00075
F31 -0.00114 0.00103 -0.00216
F32 0.01002 0.00012 0.01383
F33 0.00086 0.00145 -0.00151
F34 -0.00047 -0.00026 -0.00017
F35 0.00116 0.00076 0.00073
F36 0.00206 -0.00082 0.00502
F37 0.00049 0.00036 0.00269
F38 -0.00230 -0.00116 0.00194
F39 -0.00013 -0.00054 -0.00287
F40 -0.00049 -0.00029 -0.00324
V1 -0.00064 -0.00232 -0.00572
V2 -0.00001 -0.00264 -0.00646
Co1 -0.00637 -0.01243 0.02547
Co2 0.00152 0.00602 -0.00360
Co3 -0.00182 -0.00379 -0.00452
Co4 0.05547 0.03203 0.02527
Co5 -0.00098 0.00225 0.00056
Co6 0.00136 -0.00225 0.00899
Co7 0.00032 -0.00163 -0.00058
Co8 0.00064 -0.00247 0.00007
Co9 -0.00102 -0.00294 0.00353
Co10 -0.00070 -0.00444 -0.00710

F13 moved by -0.00154 -0.00263 -0.01469
F1 -0.00028 -0.00842 -0.00047
F2 -0.00383 0.00188 0.00534
F3 0.00723 0.00408 -0.00891
F4 0.00077 0.00041 0.00012
F5 0.00342 0.00057 -0.00779
F6 0.00159 0.00055 -0.00154
F7 -0.00017 -0.00279 0.00062
F8 0.00264 0.00486 -0.00116
F9 -0.00075 0.00235 0.00122
F10 -0.00108 -0.00233 -0.00338
F11 -0.00126 -0.00340 0.00147
F12 0.00028 0.00046 -0.00453
F13 0.05505 0.02486 0.06758
F14 -0.00299 -0.00055 -0.00403
F15 -0.00004 0.00026 0.00064
F16 -0.00102 -0.00009 -0.00071
F17 -0.00106 0.00368 -0.00098
F18 -0.00122 0.00020 -0.00177
F19 0.00096 0.00090 0.00361
F20 0.00054 -0.00130 -0.00327
F21 0.00042 0.00280 0.00290
F22 0.00021 0.00049 -0.00016
F23 0.00020 -0.00076 -0.00057
F24 0.00078 -0.00073 -0.00002
F25 -0.00065 0.00009 0.00000
F26 -0.00121 -0.00391 -0.00005
F27 -0.00397 0.00129 0.00503
F28 0.00374 0.00210 0.00221
F29 -0.00553 -0.01032 -0.00272
F30 0.00059 0.00159 0.00131
F31 0.00147 -0.00020 0.00442
F32 -0.00811 0.00001 -0.01404
F33 0.00040 -0.00024 0.00026
F34 -0.00043 -0.00044 -0.00005
F35 -0.00030 -0.00129 0.00015
F36 0.00062 -0.00031 0.00284
F37 0.00202 -0.00035 -0.00156
F38 -0.00120 -0.00074 0.00051
F39 -0.00055 -0.00211 0.00099
F40 -0.00019 -0.00143 -0.00497
V1 -0.00074 -0.00293 0.00079
V2 0.00005 -0.00220 0.00417
Co1 0.00597 0.01265 -0.02571
Co2 -0.00129 -0.00421 0.00073
Co3 0.00345 0.00235 0.00574
Co4 -0.05444 -0.03073 -0.02582
Co5 -0.00094 -0.00052 0.00043
Co6 -0.00019 0.00287 -0.00404
Co7 0.00036 0.00176 -0.00092
Co8 -0.00024 0.00444 0.00358
Co9 -0.00063 0.00085 -0.00382
Co10 0.00151 0.00392 0.00633

F14 moved by 0.01500 0.00000 -0.00002
F1 0.00015 -0.00069 -0.00015
F2 -0.00109 0.00321 -0.00488
F3 -0.00014 -0.00050 0.00000
F4 0.01163 -0.00353 0.00010
F5 0.04915 0.01721 -0.00133
F6 0.00033 -0.00130 0.00088
F7 0.00009 -0.00397 0.00062
F8 0.00199 0.00587 -0.00083
F9 -0.00017 0.00000 -0.00271
F10 -0.00044 -0.00106 -0.00282
F11 -0.00052 0.00021 -0.00015
F12 0.00032 0.00029 -0.00296
F13 0.00272 0.00131 0.00165
F14 -0.15489 0.10536 -0.00231
F15 -0.00482 -0.01270 0.00463
F16 -0.00072 -0.00114 -0.00110
F17 -0.00069 0.00227 -0.00020
F18 -0.00129 -0.00058 -0.01936
F19 0.00609 -0.00477 -0.01138
F20 0.00005 -0.00004 -0.00278
F21 0.00085 -0.00075 0.00172
F22 0.00030 0.00004 -0.00124
F23 -0.00029 -0.00050 -0.00135
F24 0.00741 -0.00865 -0.00139
F25 -0.00240 -0.00325 -0.00007
F26 -0.00174 -0.00249 0.00081
F27 -0.00582 0.00211 0.00581
F28 0.00407 0.00207 0.00294
F29 0.00025 -0.00547 0.01438
F30 0.00081 0.00218 0.00070
F31 -0.00038 -0.00001 0.00159
F32 0.00069 0.00054 -0.00124
F33 0.00012 -0.00055 -0.00058
F34 0.00136 -0.00370 -0.00047
F35 -0.00283 0.00012 0.00102
F36 0.00006 -0.00002 0.00406
F37 0.00046 0.00275 0.01542
F38 -0.00193 -0.00113 0.00124
F39 -0.00018 -0.00191 0.00023
F40 -0.00035 -0.00091 -0.00412
V1 0.00012 0.00079 -0.00254
V2 0.01182 -0.00901 -0.00032
Co1 0.00180 -0.00395 -0.00604
Co2 0.04837 -0.03560 0.01874
Co3 0.00133 -0.00110 0.00114
Co4 -0.00254 -0.00319 0.00638
Co5 0.00194 0.00858 0.00299
Co6 0.00067 0.00233 0.00364
Co7 -0.00390 0.00708 -0.00244
Co8 0.00032 0.00159 0.00215
Co9 -0.00110 0.00130 -0.00099
Co10 0.03295 -0.05476 -0.01709

F14 moved by -0.01500 0.00000 0.00002
F1 -0.00075 0.00049 0.00110
F2 0.00189 -0.00304 0.00510
F3 -0.00029 -0.00129 -0.00103
F4 -0.00900 0.00231 0.00034
F5 -0.05027 -0.01666 0.00082
F6 0.00213 0.00170 -0.00203
F7 -0.00044 -0.00160 0.00132
F8 0.00339 0.00415 -0.00054
F9 -0.00001 -0.00006 0.00016
F10 -0.00044 -0.00107 -0.00259
F11 0.00037 0.00037 0.00095
F12 0.00039 0.00015 -0.00274
F13 -0.00288 -0.00270 -0.00219
F14 0.15872 -0.10624 0.00466
F15 0.00385 0.01137 -0.00315
F16 -0.00066 0.00166 0.00173
F17 -0.00125 0.00459 -0.00105
F18 -0.00002 0.00024 0.02043
F19 -0.00650 0.00315 0.01152
F20 0.00002 0.00010 -0.00256
F21 -0.00184 0.00050 -0.00040
F22 -0.00052 0.00207 -0.00078
F23 -0.00020 0.00009 -0.00095
F24 -0.00703 0.00929 0.00245
F25 0.00110 0.00369 -0.00032
F26 -0.00064 -0.00519 0.00010
F27 -0.00371 0.00104 0.00656
F28 0.00430 0.00246 0.00286
F29 -0.00029 0.00741 -0.01434
F30 0.00099 0.00330 -0.00012
F31 0.00060 0.00070 0.00070
F32 0.00094 -0.00028 0.00046
F33 0.00115 0.00176 -0.00066
F34 -0.00228 0.00303 0.00025
F35 0.00384 -0.00039 -0.00009
F36 0.00262 -0.00111 0.00381
F37 0.00214 -0.00279 -0.01443
F38 -0.00156 -0.00076 0.00121
F39 -0.00050 -0.00073 -0.00212
F40 -0.00032 -0.00081 -0.00409
V1 -0.00152 -0.00604 -0.00235
V2 -0.01182 0.00420 -0.00202
Co1 -0.00225 0.00376 0.00633
Co2 -0.05429 0.04165 -0.02414
Co3 0.00047 -0.00028 0.00011
Co4 0.00237 0.00401 -0.00588
Co5 -0.00384 -0.00687 -0.00204
Co6 0.00042 -0.00176 0.00131
Co7 0.00446 -0.00703 0.00097
Co8 0.00006 0.00042 0.00150
Co9 -0.00043 -0.00342 0.00068
Co10 -0.03069 0.05046 0.01516

F14 moved by 0.00000 0.01500 0.00000
F1 -0.00056 0.00060 0.00148
F2 0.00369 -0.00400 -0.00034
F3 -0.00043 -0.00170 -0.00138
F4 -0.00202 0.00543 -0.00255
F5 -0.01773 -0.01336 0.00018
F6 0.00257 0.00259 -0.00282
F7 -0.00052 -0.00108 0.00149
F8 0.00315 0.00337 -0.00029
F9 0.00059 0.00451 0.00340
F10 -0.00046 -0.00113 -0.00246
F11 0.00021 0.00013 0.00143
F12 0.00040 0.00006 -0.00259
F13 -0.00155 -0.00403 0.00070
F14 0.10298 -0.16939 -0.02302
F15 -0.00048 0.02243 -0.00756
F16 -0.00010 0.00293 0.00332
F17 -0.00139 0.00532 -0.00131
F18 -0.00095 -0.00411 0.01956
F19 -0.00758 0.00211 0.01147
F20 0.00003 0.00009 -0.00243
F21 -0.00224 0.00064 -0.00081
F22 -0.00117 0.00300 -0.00068
F23 -0.00003 0.00039 -0.00041
F24 -0.00875 0.00890 0.00340
F25 0.00278 0.00643 -0.00063
F26 -0.00099 -0.00634 -0.00015
F27 -0.00388 0.00099 0.00671
F28 0.00447 0.00262 0.00294
F29 -0.00318 0.01062 -0.02179
F30 0.00101 0.00362 -0.00035
F31 0.00058 0.00084 0.00036
F32 0.00118 -0.00059 0.00075
F33 0.00189 0.00298 -0.00058
F34 -0.00382 0.00592 0.00016
F35 0.01186 0.02099 0.00561
F36 0.00250 -0.00121 0.00411
F37 0.00351 -0.00545 -0.00867
F38 -0.00146 -0.00065 0.00128
F39 -0.00011 0.00007 -0.00403
F40 -0.00031 -0.00076 -0.00397
V1 -0.00246 -0.00817 -0.00277
V2 -0.00979 0.00635 -0.00268
Co1 -0.00112 0.00682 0.00854
Co2 -0.01433 0.02825 -0.00395
Co3 0.00033 0.00019 -0.00044
Co4 0.00092 0.00584 -0.00750
Co5 -0.00561 -0.01698 -0.00136
Co6 0.00074 -0.00431 -0.00172
Co7 0.00093 -0.01612 0.00333
Co8 -0.00018 0.00015 0.00098
Co9 -0.00059 -0.00528 0.00199
Co10 -0.05253 0.09944 0.02604

F14 moved by 0.00000 -0.01500 0.00000
F1 -0.00003 -0.00082 -0.00052
F2 -0.00291 0.00422 0.00047
F3 -0.00001 -0.00007 0.00037
F4 0.00482 -0.00696 0.00296
F5 0.01668 0.01460 -0.00073
F6 -0.00010 -0.00222 0.00167
F7 0.00016 -0.00448 0.00044
F8 0.00226 0.00669 -0.00108
F9 -0.00073 -0.00447 -0.00588
F10 -0.00042 -0.00100 -0.00295
F11 -0.00038 0.00043 -0.00062
F12 0.00032 0.00038 -0.00311
F13 0.00137 0.00265 -0.00132
F14 -0.10854 0.17615 0.02511
F15 -0.00059 -0.02316 0.00877
F16 -0.00131 -0.00244 -0.00275
F17 -0.00056 0.00152 0.00005
F18 -0.00034 0.00397 -0.01815
F19 0.00710 -0.00378 -0.01144
F20 0.00004 -0.00003 -0.00290
F21 0.00125 -0.00088 0.00215
F22 0.00095 -0.00090 -0.00134
F23 -0.00045 -0.00080 -0.00187
F24 0.00911 -0.00852 -0.00215
F25 -0.00413 -0.00606 0.00024
F26 -0.00138 -0.00137 0.00107
F27 -0.00566 0.00217 0.00570
F28 0.00389 0.00192 0.00285
F29 0.00355 -0.00915 0.02216
F30 0.00078 0.00185 0.00094
F31 -0.00035 -0.00013 0.00194
F32 0.00045 0.00085 -0.00153
F33 -0.00063 -0.00177 -0.00065
F34 0.00294 -0.00665 -0.00037
F35 -0.01129 -0.02214 -0.00499
F36 0.00020 0.00007 0.00378
F37 -0.00090 0.00536 0.00990
F38 -0.00203 -0.00125 0.00115
F39 -0.00058 -0.00270 0.00221
F40 -0.00036 -0.00097 -0.00424
V1 0.00109 0.00294 -0.00205
V2 0.00973 -0.01116 0.00017
Co1 0.00070 -0.00712 -0.00832
Co2 0.01268 -0.02570 0.00077
Co3 0.00147 -0.00158 0.00168
Co4 -0.00107 -0.00501 0.00806
Co5 0.00357 0.01883 0.00237
Co6 0.00036 0.00490 0.00662
Co7 -0.00031 0.01638 -0.00490
Co8 0.00055 0.00188 0.00265
Co9 -0.00094 0.00316 -0.00235
Co10 0.05994 -0.10762 -0.03006

F14 moved by 0.00154 0.00263 0.01469
F1 -0.00071 0.00089 0.00143
F2 -0.00291 -0.00209 0.00886
F3 -0.00055 -0.00024 0.00107
F4 0.00153 -0.00239 -0.00358
F5 0.00205 -0.00030 -0.00426
F6 0.00145 0.00051 -0.00123
F7 -0.00039 -0.00206 0.00114
F8 0.00309 0.00543 -0.00018
F9 0.00050 0.00308 -0.00165
F10 -0.00024 -0.00082 -0.00194
F11 0.00040 0.00097 0.00130
F12 0.00030 0.00003 -0.00151
F13 0.00242 -0.00092 0.00321
F14 -0.00168 -0.04284 -0.08262
F15 -0.00062 -0.00486 -0.00078
F16 -0.00057 0.00067 0.00047
F17 -0.00085 0.00319 -0.00060
F18 -0.00540 0.00341 0.01739
F19 -0.00505 0.00253 0.00022
F20 -0.00008 0.00033 -0.00199
F21 -0.00005 -0.00098 0.00078
F22 -0.00035 0.00145 -0.00112
F23 -0.00003 0.00001 -0.00035
F24 -0.00204 0.00323 -0.00333
F25 -0.00011 0.00136 -0.00108
F26 -0.00132 -0.00491 0.00090
F27 -0.00554 0.00173 0.00799
F28 0.00451 0.00243 0.00334
F29 0.00182 -0.00406 0.00075
F30 0.00064 0.00230 0.00089
F31 -0.00069 -0.00069 0.00120
F32 0.00123 0.00031 0.00157
F33 0.00100 0.00094 -0.00067
F34 -0.00101 0.00035 -0.00087
F35 0.00499 0.01012 0.00043
F36 0.00240 -0.00105 0.00575
F37 0.00737 -0.00167 0.00917
F38 -0.00200 -0.00100 0.00163
F39 -0.00004 -0.00151 -0.00375
F40 -0.00047 -0.00064 -0.00293
V1 -0.00099 -0.00340 -0.00367
V2 -0.00180 -0.00100 -0.01038
Co1 -0.00160 0.00382 -0.00406
Co2 0.03235 -0.01047 0.02955
Co3 0.00052 -0.00163 -0.00310
Co4 0.00082 -0.00264 -0.00394
Co5 -0.00108 -0.00139 0.00480
Co6 0.00060 -0.00186 0.00140
Co7 -0.00015 -0.00351 0.00404
Co8 0.00020 0.00065 -0.00102
Co9 -0.00059 -0.00031 0.00075
Co10 -0.03127 0.04951 0.03057

F14 moved by -0.00154 -0.00263 -0.01469
F1 0.00011 -0.00108 -0.00048
F2 0.00353 0.00216 -0.00831
F3 0.00012 -0.00155 -0.00211
F4 0.00117 0.00099 0.00409
F5 -0.00312 0.00132 0.00379
F6 0.00100 -0.00013 0.00009
F7 0.00004 -0.00352 0.00079
F8 0.00229 0.00459 -0.00118
F9 -0.00066 -0.00305 -0.00089
F10 -0.00064 -0.00131 -0.00347
F11 -0.00056 -0.00038 -0.00049
F12 0.00042 0.00041 -0.00418
F13 -0.00248 -0.00049 -0.00365
F14 0.00040 0.04305 0.08055
F15 -0.00047 0.00336 0.00233
F16 -0.00082 -0.00017 0.00015
F17 -0.00110 0.00367 -0.00065
F18 0.00475 -0.00425 -0.01672
F19 0.00461 -0.00421 -0.00033
F20 0.00014 -0.00027 -0.00335
F21 -0.00096 0.00073 0.00052
F22 0.00012 0.00066 -0.00089
F23 -0.00045 -0.00042 -0.00194
F24 0.00244 -0.00269 0.00403
F25 -0.00122 -0.00095 0.00068
F26 -0.00105 -0.00279 0.00003
F27 -0.00400 0.00142 0.00437
F28 0.00385 0.00211 0.00246
F29 -0.00178 0.00617 -0.00111
F30 0.00116 0.00318 -0.00031
F31 0.00093 0.00139 0.00108
F32 0.00040 -0.00005 -0.00233
F33 0.00027 0.00029 -0.00057
F34 0.00012 -0.00107 0.00065
F35 -0.00410 -0.01071 0.00048
F36 0.00030 -0.00008 0.00211
F37 -0.00512 0.00175 -0.00836
F38 -0.00150 -0.00090 0.00082
F39 -0.00064 -0.00112 0.00187
F40 -0.00020 -0.00108 -0.00528
V1 -0.00039 -0.00183 -0.00122
V2 0.00177 -0.00384 0.00807
Co1 0.00108 -0.00386 0.00445
Co2 -0.03227 0.01264 -0.03194
Co3 0.00127 0.00025 0.00432
Co4 -0.00094 0.00337 0.00446
Co5 -0.00083 0.00318 -0.00376
Co6 0.00049 0.00239 0.00352
Co7 0.00071 0.00368 -0.00556
Co8 0.00018 0.00136 0.00466
Co9 -0.00093 -0.00184 -0.00107
Co10 0.03252 -0.05051 -0.03023

F15 moved by 0.01500 0.00000 -0.00002
F1 0.00112 -0.00164 0.00046
F2 -0.00049 0.00121 -0.00065
F3 -0.00020 -0.00089 -0.00090
F4 0.05226 -0.02018 0.00043
F5 0.00589 0.00927 -0.00037
F6 0.00889 0.00589 -0.01001
F7 0.00007 -0.00178 0.00040
F8 0.00230 0.00603 -0.00004
F9 0.00229 0.00014 0.01316
F10 -0.00058 -0.00141 -0.00259
F11 -0.00147 -0.00114 0.00039
F12 0.00032 0.00036 -0.00297
F13 0.00079 -0.00016 -0.00099
F14 -0.00486 -0.00008 -0.00030
F15 -0.15825 -0.10724 -0.00524
F16 -0.00080 0.00009 -0.00053
F17 0.00131 0.00068 0.00136
F18 -0.00057 0.00013 0.00129
F19 0.00299 0.00020 -0.01713
F20 0.00023 -0.00034 -0.00257
F21 -0.00112 0.00080 0.00064
F22 -0.00074 0.00129 -0.00028
F23 0.00016 -0.00016 -0.00002
F24 -0.00198 0.00451 0.00079
F25 0.00968 0.00383 -0.00045
F26 -0.00213 -0.00775 -0.00174
F27 -0.00583 0.00184 0.00694
F28 0.00421 0.00210 0.00213
F29 0.00045 0.00217 -0.00099
F30 0.00086 0.00257 0.00072
F31 0.00076 0.00129 0.00118
F32 0.00037 0.00031 -0.00156
F33 0.00128 0.00141 0.00016
F34 -0.00474 0.01237 0.00382
F35 0.00251 0.00363 0.00012
F36 0.00134 -0.00079 0.00487
F37 -0.00068 0.01162 0.01309
F38 -0.00065 -0.00063 0.00044
F39 -0.00068 -0.00015 0.00053
F40 -0.00031 -0.00112 -0.00399
V1 -0.00640 -0.00208 0.00322
V2 0.00689 -0.00151 -0.00783
Co1 0.00006 -0.00212 0.00178
Co2 0.03544 0.05610 -0.01792
Co3 0.00133 -0.00017 0.00095
Co4 -0.00041 -0.00061 0.00708
Co5 0.04938 0.03984 0.01864
Co6 0.00124 -0.00004 -0.00375
Co7 0.00330 -0.00876 0.00133
Co8 -0.00026 0.00219 0.00124
Co9 -0.00108 -0.00270 -0.00202
Co10 -0.00354 -0.00840 -0.00235

F15 moved by -0.01500 0.00000 0.00002
F1 -0.00172 0.00144 0.00049
F2 0.00123 -0.00100 0.00089
F3 -0.00023 -0.00090 -0.00012
F4 -0.04945 0.01825 0.00010
F5 -0.00730 -0.00845 0.00006
F6 -0.00637 -0.00534 0.00868
F7 -0.00042 -0.00378 0.00154
F8 0.00307 0.00401 -0.00133
F9 -0.00252 -0.00021 -0.01553
F10 -0.00030 -0.00073 -0.00282
F11 0.00131 0.00172 0.00042
F12 0.00039 0.00008 -0.00273
F13 -0.00094 -0.00121 0.00042
F14 0.00382 -0.00020 -0.00104
F15 0.15285 0.10587 0.00345
F16 -0.00057 0.00039 0.00113
F17 -0.00323 0.00615 -0.00265
F18 -0.00059 -0.00048 -0.00027
F19 -0.00328 -0.00201 0.01701
F20 -0.00016 0.00040 -0.00277
F21 0.00013 -0.00106 0.00070
F22 0.00051 0.00081 -0.00173
F23 -0.00063 -0.00025 -0.00226
F24 0.00209 -0.00365 0.00016
F25 -0.01089 -0.00321 0.00011
F26 -0.00026 0.00010 0.00266
F27 -0.00372 0.00133 0.00544
F28 0.00416 0.00244 0.00367
F29 -0.00042 -0.00013 0.00104
F30 0.00094 0.00289 -0.00012
F31 -0.00054 -0.00059 0.00111
F32 0.00126 -0.00004 0.00079
F33 -0.00001 -0.00020 -0.00139
F34 0.00371 -0.01298 -0.00404
F35 -0.00163 -0.00411 0.00074
F36 0.00134 -0.00035 0.00301
F37 0.00334 -0.01145 -0.01185
F38 -0.00283 -0.00127 0.00200
F39 -0.00001 -0.00249 -0.00240
F40 -0.00036 -0.00060 -0.00422
V1 0.00491 -0.00313 -0.00807
V2 -0.00677 -0.00344 0.00544
Co1 -0.00053 0.00194 -0.00154
Co2 -0.03684 -0.05830 0.01616
Co3 0.00047 -0.00122 0.00027
Co4 0.00025 0.00133 -0.00648
Co5 -0.04519 -0.03396 -0.01577
Co6 -0.00014 0.00060 0.00866
Co7 -0.00263 0.00885 -0.00273
Co8 0.00064 -0.00016 0.00238
Co9 -0.00046 0.00060 0.00168
Co10 0.00451 0.00770 0.00165

F15 moved by 0.00000 0.01500 0.00000
F1 0.00099 -0.00167 0.00045
F2 -0.00017 0.00087 -0.00107
F3 -0.00021 -0.00089 -0.00112
F4 0.02056 -0.01688 -0.00069
F5 0.00838 0.00968 -0.00070
F6 0.00985 0.00368 -0.00890
F7 -0.00091 -0.00040 0.00021
F8 0.00245 0.00747 0.00038
F9 0.00077 -0.00265 0.00713
F10 -0.00058 -0.00145 -0.00248
F11 -0.00135 -0.00120 0.00044
F12 0.00035 0.00053 -0.00300
F13 0.00040 -0.00046 -0.00136
F14 -0.01231 0.02220 -0.00751
F15 -0.10465 -0.17501 0.02178
F16 -0.00262 0.00359 -0.00222
F17 -0.00125 0.00245 -0.00229
F18 -0.00058 0.00052 0.00240
F19 0.00292 -0.00347 -0.01316
F20 0.00028 -0.00040 -0.00248
F21 -0.00149 0.00117 0.00050
F22 -0.00049 0.00117 0.00023
F23 0.00017 -0.00032 -0.00005
F24 -0.00383 0.00768 0.00117
F25 0.00223 0.00641 0.00242
F26 -0.00305 -0.00579 0.00233
F27 -0.00638 0.00222 0.00767
F28 0.00339 0.00209 0.00137
F29 0.00049 0.00305 -0.00259
F30 0.00082 0.00253 0.00085
F31 0.00107 0.00165 0.00117
F32 0.00043 0.00019 -0.00154
F33 0.00114 0.00118 0.00047
F34 -0.00027 0.02414 0.00942
F35 0.00416 0.00685 0.00021
F36 0.00180 -0.00094 0.00565
F37 0.00182 0.01629 0.01930
F38 -0.00031 -0.00039 -0.00015
F39 -0.00079 0.00050 0.00129
F40 -0.00034 -0.00132 -0.00394
V1 -0.00251 -0.00541 0.00719
V2 0.00754 -0.00435 -0.01259
Co1 0.00012 -0.00254 0.00330
Co2 0.05614 0.10454 -0.03055
Co3 0.00124 -0.00028 0.00093
Co4 -0.00034 0.00090 0.00638
Co5 0.01074 0.02885 0.00332
Co6 0.00055 0.00143 -0.00341
Co7 0.00511 -0.01919 0.00031
Co8 -0.00020 0.00256 0.00103
Co9 -0.00092 -0.00342 -0.00289
Co10 -0.00037 -0.01797 -0.00461

F15 moved by 0.00000 -0.01500 0.00000
F1 -0.00159 0.00147 0.00049
F2 0.00090 -0.00065 0.00132
F3 -0.00022 -0.00089 0.00011
F4 -0.01781 0.01560 0.00117
F5 -0.00961 -0.00887 0.00039
F6 -0.00727 -0.00328 0.00767
F7 0.00056 -0.00519 0.00172
F8 0.00294 0.00256 -0.00177
F9 -0.00100 0.00249 -0.00987
F10 -0.00030 -0.00068 -0.00294
F11 0.00120 0.00180 0.00035
F12 0.00036 -0.00010 -0.00270
F13 -0.00053 -0.00089 0.00080
F14 0.01178 -0.02339 0.00653
F15 0.10848 0.18088 -0.02393
F16 0.00118 -0.00303 0.00276
F17 -0.00064 0.00433 0.00109
F18 -0.00057 -0.00087 -0.00142
F19 -0.00327 0.00179 0.01300
F20 -0.00021 0.00046 -0.00286
F21 0.00052 -0.00144 0.00084
F22 0.00027 0.00091 -0.00225
F23 -0.00065 -0.00010 -0.00226
F24 0.00399 -0.00687 -0.00022
F25 -0.00362 -0.00611 -0.00273
F26 0.00070 -0.00177 -0.00138
F27 -0.00315 0.00093 0.00469
F28 0.00498 0.00244 0.00443
F29 -0.00045 -0.00102 0.00270
F30 0.00098 0.00294 -0.00026
F31 -0.00085 -0.00096 0.00112
F32 0.00120 0.00008 0.00076
F33 0.00011 0.00000 -0.00171
F34 -0.00062 -0.02409 -0.00932
F35 -0.00332 -0.00739 0.00065
F36 0.00088 -0.00018 0.00220
F37 0.00064 -0.01657 -0.01859
F38 -0.00319 -0.00152 0.00260
F39 0.00009 -0.00316 -0.00316
F40 -0.00033 -0.00040 -0.00427
V1 0.00108 0.00031 -0.01208
V2 -0.00758 -0.00066 0.01038
Co1 -0.00059 0.00235 -0.00311
Co2 -0.06286 -0.11054 0.03068
Co3 0.00057 -0.00112 0.00031
Co4 0.00020 -0.00022 -0.00579
Co5 -0.01076 -0.02624 -0.00199
Co6 0.00054 -0.00080 0.00842
Co7 -0.00432 0.01940 -0.00175
Co8 0.00059 -0.00054 0.00262
Co9 -0.00061 0.00136 0.00256
Co10 0.00119 0.01744 0.00396

F15 moved by 0.00154 0.00263 0.01469
F1 -0.00004 0.00006 0.00171
F2 0.00100 -0.00078 0.00031
F3 -0.00042 -0.00057 0.00020
F4 0.00976 -0.00448 -0.00432
F5 0.00172 0.00265 -0.00354
F6 0.00032 -0.00131 -0.00336
F7 0.00030 -0.00347 0.00077
F8 0.00273 0.00683 -0.00053
F9 0.00644 0.00242 0.01044
F10 -0.00041 -0.00113 -0.00202
F11 -0.00016 -0.00022 0.00147
F12 0.00030 -0.00004 -0.00177
F13 -0.00066 -0.00156 -0.00018
F14 0.00080 -0.00422 -0.00238
F15 -0.04039 -0.02123 -0.05959
F16 -0.00097 -0.00134 -0.00204
F17 0.00235 -0.00009 0.00274
F18 -0.00120 0.00084 -0.00154
F19 -0.00536 -0.00476 0.01069
F20 0.00007 0.00004 -0.00203
F21 -0.00078 0.00013 0.00071
F22 -0.00066 0.00189 -0.00041
F23 0.00023 0.00008 0.00040
F24 -0.00047 0.00154 -0.00019
F25 0.00078 0.00446 -0.00307
F26 -0.00247 0.00069 0.00514
F27 -0.00592 0.00237 0.00734
F28 0.00457 0.00212 0.00329
F29 0.00030 0.00121 -0.00134
F30 0.00068 0.00238 0.00120
F31 0.00015 0.00050 0.00125
F32 0.00121 -0.00017 0.00092
F33 0.00134 0.00156 -0.00014
F34 -0.00019 0.01157 0.00151
F35 0.00105 0.00121 -0.00046
F36 0.00182 -0.00062 0.00491
F37 0.00297 0.00977 0.00584
F38 -0.00205 -0.00125 0.00148
F39 -0.00040 -0.00087 -0.00139
F40 -0.00044 -0.00060 -0.00282
V1 -0.00256 0.00205 -0.00263
V2 0.00239 -0.00960 -0.00612
Co1 -0.00030 0.00045 -0.00002
Co2 -0.01074 -0.01190 0.01580
Co3 0.00064 -0.00062 -0.00228
Co4 0.00020 0.00289 -0.00386
Co5 0.03168 0.02035 0.02793
Co6 0.00090 -0.00180 -0.00288
Co7 0.00177 -0.00360 0.00442
Co8 -0.00009 0.00106 -0.00143
Co9 -0.00074 -0.00230 -0.00129
Co10 -0.00106 -0.00255 0.00314

F15 moved by -0.00154 -0.00263 -0.01469
F1 -0.00055 -0.00027 -0.00076
F2 -0.00026 0.00099 -0.00007
F3 -0.00001 -0.00122 -0.00123
F4 -0.00697 0.00307 0.00480
F5 -0.00289 -0.00177 0.00306
F6 0.00215 0.00166 0.00229
F7 -0.00067 -0.00209 0.00118
F8 0.00265 0.00317 -0.00085
F9 -0.00632 -0.00239 -0.01262
F10 -0.00047 -0.00100 -0.00340
F11 -0.00001 0.00080 -0.00067
F12 0.00041 0.00047 -0.00393
F13 0.00052 0.00019 -0.00039
F14 -0.00170 0.00375 0.00105
F15 0.03757 0.01842 0.06205
F16 -0.00042 0.00186 0.00268
F17 -0.00441 0.00702 -0.00412
F18 0.00007 -0.00121 0.00260
F19 0.00488 0.00288 -0.01075
F20 0.00000 0.00002 -0.00331
F21 -0.00020 -0.00038 0.00061
F22 0.00043 0.00021 -0.00161
F23 -0.00071 -0.00049 -0.00269
F24 0.00059 -0.00069 0.00116
F25 -0.00210 -0.00401 0.00265
F26 0.00017 -0.00851 -0.00440
F27 -0.00363 0.00077 0.00503
F28 0.00379 0.00242 0.00252
F29 -0.00026 0.00082 0.00138
F30 0.00112 0.00309 -0.00062
F31 0.00007 0.00020 0.00104
F32 0.00042 0.00043 -0.00170
F33 -0.00007 -0.00034 -0.00111
F34 -0.00073 -0.01205 -0.00171
F35 -0.00018 -0.00171 0.00133
F36 0.00086 -0.00051 0.00296
F37 -0.00063 -0.00999 -0.00456
F38 -0.00145 -0.00065 0.00097
F39 -0.00029 -0.00177 -0.00051
F40 -0.00023 -0.00112 -0.00539
V1 0.00122 -0.00735 -0.00230
V2 -0.00228 0.00481 0.00379
Co1 -0.00017 -0.00062 0.00027
Co2 0.01183 0.01503 -0.01946
Co3 0.00117 -0.00076 0.00352
Co4 -0.00035 -0.00217 0.00446
Co5 -0.03272 -0.01817 -0.02732
Co6 0.00020 0.00236 0.00779
Co7 -0.00106 0.00374 -0.00589
Co8 0.00046 0.00097 0.00508
Co9 -0.00079 0.00019 0.00099
Co10 0.00192 0.00191 -0.00387

F16 moved by 0.01500 0.00000 -0.00002
F1 -0.00022 -0.00004 0.00112
F2 0.00028 0.00041 0.00047
F3 -0.00042 -0.00034 0.00058
F4 0.00131 -0.00060 -0.00035
F5 -0.00026 0.00108 -0.00041
F6 0.02968 0.01075 -0.00786
F7 0.01770 -0.01394 0.01764
F8 0.00316 0.00657 -0.00154
F9 0.00013 -0.00048 -0.00074
F10 -0.00046 -0.00110 -0.00244
F11 -0.00009 0.00008 0.00103
F12 0.00020 -0.00043 -0.00190
F13 0.00004 -0.00051 0.00000
F14 -0.00044 0.00031 -0.00061
F15 -0.00068 -0.00262 0.00084
F16 -0.09100 -0.00389 -0.03078
F17 -0.00380 0.01332 0.00218
F18 -0.00073 0.00046 -0.00134
F19 -0.00025 -0.00091 0.00047
F20 0.00001 0.00006 -0.00237
F21 -0.00072 0.00015 0.00124
F22 0.00004 0.00066 -0.00051
F23 0.00004 -0.00020 -0.00014
F24 0.00265 -0.00345 -0.00382
F25 -0.00066 0.00104 -0.00603
F26 -0.00076 -0.00243 0.00031
F27 -0.00419 0.00142 0.00559
F28 0.01493 0.00563 0.00683
F29 0.00015 0.00147 0.00102
F30 0.00075 0.00211 0.00164
F31 0.00049 0.00059 0.00181
F32 0.00104 0.00008 0.00049
F33 0.00039 0.00015 -0.00021
F34 0.00756 -0.00519 0.00681
F35 0.00404 0.00856 0.00310
F36 0.00078 -0.00011 0.00333
F37 0.00152 -0.00001 -0.00083
F38 -0.00778 -0.00218 0.00225
F39 -0.00377 -0.00039 0.00367
F40 -0.00038 -0.00010 -0.00302
V1 0.02361 -0.00133 0.02388
V2 -0.00077 -0.00548 0.00220
Co1 -0.00018 -0.00111 -0.00207
Co2 0.00117 0.00076 -0.00018
Co3 0.00095 -0.00037 -0.00149
Co4 -0.00003 0.00024 -0.00128
Co5 -0.00759 0.00453 0.00797
Co6 0.00049 0.00093 0.00033
Co7 0.01602 -0.01211 -0.02250
Co8 0.00017 0.00071 -0.00054
Co9 -0.00063 0.00008 -0.00404
Co10 -0.00351 -0.00281 0.00017

F16 moved by -0.01500 0.00000 0.00002
F1 -0.00039 -0.00015 -0.00018
F2 0.00046 -0.00022 -0.00023
F3 0.00000 -0.00146 -0.00162
F4 0.00144 -0.00081 0.00084
F5 -0.00080 -0.00006 -0.00006
F6 -0.02790 -0.01084 0.00682
F7 -0.01852 0.00882 -0.01628
F8 0.00221 0.00344 0.00017
F9 -0.00031 0.00046 -0.00181
F10 -0.00042 -0.00103 -0.00298
F11 -0.00006 0.00050 -0.00023
F12 0.00052 0.00087 -0.00381
F13 -0.00019 -0.00087 -0.00057
F14 -0.00038 -0.00090 -0.00066
F15 -0.00045 0.00118 0.00069
F16 0.09127 0.00548 0.03472
F17 0.00202 -0.00643 -0.00334
F18 -0.00038 -0.00085 0.00241
F19 -0.00010 -0.00082 -0.00057
F20 0.00005 0.00001 -0.00297
F21 -0.00025 -0.00042 0.00008
F22 -0.00028 0.00146 -0.00152
F23 -0.00052 -0.00021 -0.00217
F24 -0.00250 0.00430 0.00486
F25 -0.00057 -0.00054 0.00575
F26 -0.00162 -0.00527 0.00060
F27 -0.00535 0.00174 0.00679
F28 -0.00673 -0.00111 -0.00103
F29 -0.00011 0.00055 -0.00098
F30 0.00105 0.00337 -0.00109
F31 -0.00029 0.00009 0.00047
F32 0.00058 0.00018 -0.00128
F33 0.00088 0.00108 -0.00104
F34 -0.00845 0.00455 -0.00681
F35 -0.00320 -0.00909 -0.00232
F36 0.00190 -0.00102 0.00454
F37 0.00098 0.00002 0.00198
F38 0.00435 0.00031 0.00030
F39 0.00300 -0.00232 -0.00568
F40 -0.00030 -0.00162 -0.00521
V1 -0.02605 -0.00470 -0.03130
V2 0.00083 0.00065 -0.00452
Co1 -0.00030 0.00098 0.00233
Co2 -0.00092 0.00115 -0.00273
Co3 0.00086 -0.00102 0.00276
Co4 -0.00011 0.00051 0.00184
Co5 0.00558 -0.00276 -0.00715
Co6 0.00061 -0.00040 0.00463
Co7 -0.01478 0.01187 0.02044
Co8 0.00021 0.00131 0.00422
Co9 -0.00091 -0.00221 0.00383
Co10 0.00428 0.00227 -0.00092

F16 moved by 0.00000 0.01500 0.00000
F1 -0.00029 0.00001 0.00100
F2 0.00004 0.00076 0.00045
F3 -0.00040 -0.00027 0.00061
F4 0.00101 0.00005 -0.00068
F5 0.00096 0.00291 -0.00045
F6 0.01221 0.00289 -0.00580
F7 -0.01221 -0.00805 -0.01258
F8 0.00377 0.00830 -0.00193
F9 0.00003 -0.00021 -0.00197
F10 -0.00036 -0.00094 -0.00249
F11 -0.00004 0.00026 0.00084
F12 0.00028 -0.00029 -0.00217
F13 0.00022 -0.00020 -0.00005
F14 -0.00182 0.00241 -0.00054
F15 -0.00068 0.00256 -0.00143
F16 -0.00511 -0.08378 -0.06248
F17 0.01057 0.02613 0.01935
F18 -0.00127 0.00136 -0.00221
F19 -0.00014 -0.00061 -0.00035
F20 -0.00008 0.00020 -0.00240
F21 -0.00066 0.00009 0.00135
F22 0.00036 0.00026 -0.00081
F23 -0.00002 -0.00025 -0.00031
F24 -0.00756 0.00682 0.00449
F25 -0.00023 -0.00402 -0.00525
F26 -0.00035 -0.00091 0.00063
F27 -0.00449 0.00177 0.00573
F28 0.01140 0.00650 0.00723
F29 -0.00002 0.00159 0.00222
F30 0.00072 0.00192 0.00183
F31 0.00067 0.00058 0.00204
F32 0.00099 0.00019 0.00032
F33 -0.00005 -0.00028 -0.00049
F34 0.00285 -0.00550 -0.00161
F35 0.00894 0.01177 0.00636
F36 0.00046 0.00023 0.00317
F37 0.00120 0.00094 -0.00019
F38 -0.00296 -0.00495 0.00560
F39 -0.00022 -0.00283 0.00670
F40 -0.00039 0.00001 -0.00285
V1 -0.01034 0.02688 0.00237
V2 -0.00008 -0.00982 0.00220
Co1 -0.00021 -0.00160 -0.00254
Co2 -0.00018 -0.00493 0.00162
Co3 0.00095 -0.00079 -0.00106
Co4 -0.00004 -0.00052 -0.00069
Co5 -0.00187 0.00211 0.00957
Co6 0.00048 0.00123 0.00156
Co7 -0.00431 0.02627 0.03283
Co8 0.00030 0.00055 -0.00059
Co9 -0.00041 0.00119 -0.00465
Co10 -0.00164 -0.00802 -0.00151

F16 moved by 0.00000 -0.01500 0.00000
F1 -0.00031 -0.00020 -0.00005
F2 0.00070 -0.00056 -0.00020
F3 -0.00003 -0.00152 -0.00163
F4 0.00171 -0.00141 0.00116
F5 -0.00201 -0.00185 -0.00002
F6 -0.00980 -0.00242 0.00466
F7 0.01178 0.00240 0.01449
F8 0.00162 0.00178 0.00052
F9 -0.00020 0.00018 -0.00059
F10 -0.00052 -0.00119 -0.00293
F11 -0.00012 0.00033 -0.00003
F12 0.00043 0.00072 -0.00352
F13 -0.00036 -0.00118 -0.00052
F14 0.00098 -0.00296 -0.00073
F15 -0.00038 -0.00406 0.00299
F16 0.00440 0.08527 0.06255
F17 -0.01293 -0.02019 -0.02141
F18 0.00015 -0.00174 0.00323
F19 -0.00021 -0.00111 0.00025
F20 0.00015 -0.00014 -0.00294
F21 -0.00032 -0.00036 -0.00002
F22 -0.00059 0.00184 -0.00122
F23 -0.00046 -0.00016 -0.00199
F24 0.00757 -0.00595 -0.00344
F25 -0.00101 0.00463 0.00504
F26 -0.00202 -0.00676 0.00029
F27 -0.00504 0.00138 0.00663
F28 -0.00295 -0.00205 -0.00139
F29 0.00006 0.00044 -0.00215
F30 0.00108 0.00355 -0.00124
F31 -0.00045 0.00011 0.00026
F32 0.00064 0.00007 -0.00109
F33 0.00131 0.00148 -0.00076
F34 -0.00378 0.00480 0.00135
F35 -0.00786 -0.01205 -0.00552
F36 0.00222 -0.00136 0.00469
F37 0.00130 -0.00092 0.00132
F38 -0.00051 0.00312 -0.00304
F39 -0.00056 0.00002 -0.00847
F40 -0.00028 -0.00173 -0.00536
V1 0.00880 -0.03210 -0.00748
V2 0.00012 0.00496 -0.00445
Co1 -0.00027 0.00143 0.00275
Co2 0.00044 0.00678 -0.00450
Co3 0.00085 -0.00059 0.00229
Co4 -0.00009 0.00125 0.00122
Co5 -0.00009 -0.00044 -0.00856
Co6 0.00062 -0.00068 0.00340
Co7 0.00486 -0.02643 -0.03320
Co8 0.00008 0.00146 0.00424
Co9 -0.00112 -0.00326 0.00435
Co10 0.00239 0.00738 0.00078

F16 moved by 0.00154 0.00263 0.01469
F1 0.00010 -0.00009 0.00298
F2 0.00005 0.00127 0.00129
F3 -0.00104 0.00128 0.00359
F4 0.00196 -0.00239 -0.00256
F5 0.00144 0.00346 -0.00101
F6 0.01638 0.00792 -0.02509
F7 0.02143 -0.01933 0.00722
F8 0.00223 0.00331 -0.00248
F9 -0.00032 -0.00131 0.00048
F10 -0.00056 -0.00131 -0.00149
F11 -0.00022 -0.00067 0.00285
F12 -0.00006 -0.00210 0.00090
F13 0.00036 -0.00007 0.00069
F14 -0.00206 0.00325 -0.00085
F15 -0.00142 -0.00272 -0.00150
F16 -0.04091 -0.07778 -0.22884
F17 0.00654 0.03357 0.00706
F18 -0.00269 0.00281 -0.00810
F19 -0.00020 -0.00144 0.00122
F20 0.00008 -0.00001 -0.00141
F21 -0.00149 0.00108 0.00272
F22 0.00101 -0.00038 0.00094
F23 0.00082 -0.00025 0.00282
F24 -0.01153 0.01215 0.00080
F25 -0.02162 -0.02050 0.01368
F26 -0.00037 -0.00060 -0.00072
F27 -0.00381 0.00115 0.00487
F28 0.02616 0.01110 0.01919
F29 -0.00001 0.00247 0.00392
F30 0.00021 0.00032 0.00550
F31 0.00181 0.00147 0.00372
F32 0.00168 -0.00005 0.00291
F33 -0.00078 -0.00095 0.00147
F34 0.01564 -0.01153 0.00564
F35 0.01484 0.02287 0.00776
F36 -0.00012 0.00038 0.00254
F37 0.00276 -0.00055 -0.00534
F38 0.00050 0.00143 0.03035
F39 -0.00110 0.00233 0.01529
F40 -0.00055 0.00160 -0.00003
V1 -0.02413 -0.00378 0.03825
V2 0.00108 -0.00567 0.01054
Co1 0.00002 -0.00411 -0.00744
Co2 0.00053 -0.00121 0.00577
Co3 0.00098 0.00045 -0.00776
Co4 0.00004 0.00025 -0.00532
Co5 -0.00006 0.01325 0.02323
Co6 0.00053 0.00320 -0.00552
Co7 0.00020 0.03761 0.09600
Co8 0.00010 0.00053 -0.00739
Co9 -0.00024 0.00209 -0.01540
Co10 -0.00423 -0.01378 0.00203

F16 moved by -0.00154 -0.00263 -0.01469
F1 -0.00070 -0.00011 -0.00202
F2 0.00070 -0.00108 -0.00105
F3 0.00061 -0.00307 -0.00462
F4 0.00079 0.00094 0.00297
F5 -0.00247 -0.00241 0.00054
F6 -0.01370 -0.00732 0.02398
F7 -0.02214 0.01418 -0.00509
F8 0.00311 0.00660 0.00111
F9 0.00014 0.00126 -0.00303
F10 -0.00032 -0.00083 -0.00392
F11 0.00006 0.00124 -0.00203
F12 0.00077 0.00254 -0.00658
F13 -0.00050 -0.00132 -0.00126
F14 0.00121 -0.00376 -0.00043
F15 0.00029 0.00138 0.00293
F16 0.04418 0.07544 0.22489
F17 -0.00865 -0.02751 -0.00828
F18 0.00154 -0.00317 0.00909
F19 -0.00014 -0.00031 -0.00134
F20 -0.00001 0.00007 -0.00393
F21 0.00053 -0.00135 -0.00140
F22 -0.00124 0.00251 -0.00294
F23 -0.00130 -0.00016 -0.00511
F24 0.01165 -0.01122 0.00007
F25 0.01934 0.01964 -0.01442
F26 -0.00201 -0.00707 0.00162
F27 -0.00574 0.00200 0.00751
F28 -0.01815 -0.00676 -0.01392
F29 0.00006 -0.00046 -0.00385
F30 0.00158 0.00516 -0.00492
F31 -0.00162 -0.00080 -0.00145
F32 -0.00005 0.00031 -0.00368
F33 0.00206 0.00220 -0.00268
F34 -0.01627 0.01065 -0.00576
F35 -0.01347 -0.02234 -0.00616
F36 0.00281 -0.00152 0.00534
F37 -0.00025 0.00057 0.00645
F38 -0.00394 -0.00336 -0.02928
F39 0.00077 -0.00445 -0.01769
F40 -0.00012 -0.00333 -0.00817
V1 0.01858 -0.00353 -0.04887
V2 -0.00099 0.00092 -0.01280
Co1 -0.00050 0.00398 0.00768
Co2 -0.00033 0.00302 -0.00858
Co3 0.00082 -0.00183 0.00897
Co4 -0.00017 0.00052 0.00585
Co5 -0.00157 -0.01144 -0.02163
Co6 0.00055 -0.00263 0.01041
Co7 0.00043 -0.03226 -0.08591
Co8 0.00027 0.00150 0.01103
Co9 -0.00130 -0.00430 0.01512
Co10 0.00478 0.01309 -0.00280

F17 moved by 0.01500 0.00000 -0.00002
F1 -0.00033 -0.00008 0.00044
F2 0.00043 0.00003 0.00023
F3 -0.00023 -0.00088 -0.00030
F4 0.00051 0.00123 -0.00089
F5 -0.00086 0.00014 0.00000
F6 0.02340 -0.01378 -0.02130
F7 0.01178 -0.00963 -0.00348
F8 0.00234 0.00305 -0.00058
F9 0.00007 0.00015 -0.00164
F10 -0.00059 -0.00128 -0.00280
F11 -0.00004 0.00027 0.00048
F12 0.00024 -0.00024 -0.00245
F13 -0.00012 -0.00075 -0.00019
F14 -0.00013 -0.00071 -0.00047
F15 0.00173 -0.00103 0.00406
F16 -0.00367 0.01193 0.00622
F17 -0.08885 0.11221 -0.02614
F18 -0.00011 -0.00100 0.00121
F19 -0.00030 -0.00089 0.00056
F20 0.00013 -0.00019 -0.00280
F21 -0.00048 -0.00012 0.00076
F22 -0.00011 0.00108 -0.00105
F23 -0.00027 -0.00020 -0.00127
F24 -0.00007 -0.00009 0.00008
F25 -0.00122 0.00000 -0.00036
F26 0.00032 -0.00613 0.00013
F27 -0.00411 0.00098 0.00561
F28 0.01466 -0.01100 0.01609
F29 0.00003 0.00089 0.00021
F30 0.00093 0.00286 0.00026
F31 0.00012 0.00035 0.00123
F32 0.00086 0.00004 -0.00017
F33 0.00061 0.00062 -0.00065
F34 0.00046 -0.00068 -0.00100
F35 0.00048 -0.00036 0.00047
F36 0.00224 -0.00152 0.00428
F37 0.00172 -0.00126 0.00120
F38 -0.01017 0.01050 -0.00284
F39 -0.00028 -0.00136 -0.00069
F40 -0.00019 -0.00074 -0.00444
V1 0.05150 -0.09775 0.02963
V2 -0.00205 0.00458 -0.00083
Co1 -0.00026 -0.00001 -0.00034
Co2 0.00137 0.00254 -0.00460
Co3 0.00096 0.00007 0.00025
Co4 -0.00006 0.00055 -0.00027
Co5 -0.00248 -0.00412 0.00584
Co6 0.00057 0.00024 0.00266
Co7 0.00003 0.00029 -0.00204
Co8 0.00014 0.00101 0.00236
Co9 -0.00075 -0.00110 -0.00029
Co10 0.00008 0.00126 -0.00040

F17 moved by -0.01500 0.00000 0.00002
F1 -0.00026 -0.00012 0.00050
F2 0.00031 0.00017 0.00001
F3 -0.00020 -0.00091 -0.00073
F4 0.00223 -0.00263 0.00139
F5 -0.00021 0.00089 -0.00047
F6 -0.02146 0.01470 0.02069
F7 -0.01217 0.00373 0.00528
F8 0.00303 0.00692 -0.00079
F9 -0.00024 -0.00019 -0.00091
F10 -0.00029 -0.00086 -0.00261
F11 -0.00012 0.00031 0.00033
F12 0.00047 0.00067 -0.00324
F13 -0.00003 -0.00063 -0.00038
F14 -0.00069 0.00012 -0.00081
F15 -0.00281 -0.00042 -0.00246
F16 0.00214 -0.01152 -0.00568
F17 0.08639 -0.10740 0.02500
F18 -0.00101 0.00060 -0.00015
F19 -0.00004 -0.00085 -0.00066
F20 -0.00006 0.00025 -0.00254
F21 -0.00049 -0.00014 0.00057
F22 -0.00012 0.00103 -0.00098
F23 -0.00021 -0.00021 -0.00103
F24 0.00021 0.00091 0.00086
F25 -0.00010 0.00044 -0.00005
F26 -0.00267 -0.00167 0.00078
F27 -0.00541 0.00216 0.00675
F28 -0.00651 0.01594 -0.01072
F29 0.00001 0.00113 -0.00017
F30 0.00086 0.00261 0.00032
F31 0.00010 0.00034 0.00106
F32 0.00076 0.00022 -0.00060
F33 0.00065 0.00060 -0.00059
F34 -0.00137 0.00000 0.00078
F35 0.00037 -0.00017 0.00040
F36 0.00045 0.00038 0.00358
F37 0.00079 0.00126 -0.00006
F38 0.00659 -0.01239 0.00524
F39 -0.00041 -0.00128 -0.00122
F40 -0.00048 -0.00099 -0.00378
V1 -0.05140 0.09411 -0.03459
V2 0.00208 -0.00930 -0.00146
Co1 -0.00022 -0.00015 0.00058
Co2 -0.00110 -0.00061 0.00169
Co3 0.00084 -0.00145 0.00098
Co4 -0.00007 0.00020 0.00081
Co5 0.00051 0.00586 -0.00483
Co6 0.00053 0.00032 0.00229
Co7 0.00066 -0.00015 0.00064
Co8 0.00024 0.00101 0.00130
Co9 -0.00078 -0.00102 -0.00001
Co10 0.00070 -0.00184 -0.00032

F17 moved by 0.00000 0.01500 0.00000
F1 -0.00028 -0.00008 0.00055
F2 0.00005 0.00053 -0.00020
F3 -0.00014 -0.00087 -0.00120
F4 0.00537 -0.00285 -0.00525
F5 0.00072 0.00249 -0.00112
F6 -0.01412 -0.00342 0.01498
F7 -0.01025 0.02772 0.01464
F8 0.00475 0.01220 -0.00139
F9 -0.00004 -0.00060 -0.00207
F10 0.00022 -0.00023 -0.00241
F11 -0.00011 0.00054 0.00004
F12 0.00061 0.00213 -0.00448
F13 0.00017 -0.00030 -0.00064
F14 -0.00158 0.00163 -0.00110
F15 -0.00329 -0.00161 -0.00244
F16 0.00937 0.02367 0.02663
F17 0.11428 -0.36055 0.08053
F18 -0.00208 0.00276 -0.00215
F19 0.00003 -0.00068 -0.00212
F20 -0.00044 0.00094 -0.00219
F21 -0.00050 -0.00016 0.00051
F22 0.00014 0.00064 -0.00098
F23 -0.00014 -0.00033 -0.00086
F24 -0.00145 0.00319 0.00229
F25 -0.00209 -0.00235 0.00059
F26 0.00081 0.00405 0.00157
F27 -0.00668 0.00353 0.00778
F28 -0.00826 -0.00330 -0.00766
F29 -0.00001 0.00150 -0.00012
F30 0.00076 0.00215 0.00069
F31 0.00018 0.00033 0.00104
F32 0.00062 0.00048 -0.00112
F33 0.00033 0.00018 -0.00057
F34 0.00069 -0.00237 0.00071
F35 0.00184 0.00220 0.00118
F36 -0.00129 0.00243 0.00311
F37 -0.00069 0.00412 -0.00169
F38 0.00706 0.01442 -0.01414
F39 -0.00040 -0.00119 0.00060
F40 -0.00059 -0.00111 -0.00279
V1 -0.09720 0.29655 -0.10159
V2 0.00391 -0.02611 -0.00163
Co1 -0.00024 -0.00064 0.00132
Co2 0.00063 -0.00384 0.00842
Co3 0.00074 -0.00367 0.00213
Co4 -0.00003 -0.00064 0.00211
Co5 -0.00223 0.01311 0.00035
Co6 0.00041 0.00101 0.00275
Co7 0.00013 -0.00099 -0.01117
Co8 0.00026 0.00076 -0.00034
Co9 -0.00068 -0.00008 -0.00073
Co10 0.00072 -0.00727 -0.00034

F17 moved by 0.00000 -0.01500 0.00000
F1 -0.00032 -0.00011 0.00039
F2 0.00069 -0.00033 0.00044
F3 -0.00029 -0.00093 0.00015
F4 -0.00267 0.00151 0.00574
F5 -0.00177 -0.00143 0.00065
F6 0.01658 0.00352 -0.01607
F7 0.00964 -0.03226 -0.01222
F8 0.00064 -0.00214 0.00002
F9 -0.00013 0.00057 -0.00052
F10 -0.00109 -0.00189 -0.00302
F11 -0.00005 0.00005 0.00075
F12 0.00010 -0.00167 -0.00126
F13 -0.00031 -0.00107 0.00006
F14 0.00074 -0.00217 -0.00017
F15 0.00219 0.00026 0.00391
F16 -0.01044 -0.02264 -0.02537
F17 -0.10576 0.34240 -0.07459
F18 0.00096 -0.00313 0.00323
F19 -0.00038 -0.00104 0.00198
F20 0.00050 -0.00086 -0.00315
F21 -0.00047 -0.00011 0.00082
F22 -0.00036 0.00146 -0.00105
F23 -0.00035 -0.00008 -0.00145
F24 0.00159 -0.00236 -0.00130
F25 0.00075 0.00274 -0.00101
F26 -0.00316 -0.01165 -0.00064
F27 -0.00287 -0.00036 0.00460
F28 0.01648 0.00739 0.01333
F29 0.00005 0.00052 0.00016
F30 0.00104 0.00332 -0.00012
F31 0.00003 0.00036 0.00125
F32 0.00100 -0.00021 0.00032
F33 0.00093 0.00104 -0.00068
F34 -0.00157 0.00164 -0.00095
F35 -0.00098 -0.00273 -0.00030
F36 0.00399 -0.00358 0.00474
F37 0.00323 -0.00418 0.00291
F38 -0.01014 -0.01602 0.01605
F39 -0.00029 -0.00146 -0.00251
F40 -0.00008 -0.00061 -0.00541
V1 0.08503 -0.27780 0.08889
V2 -0.00390 0.02108 -0.00069
Co1 -0.00024 0.00048 -0.00105
Co2 -0.00039 0.00559 -0.01132
Co3 0.00106 0.00225 -0.00083
Co4 -0.00010 0.00136 -0.00153
Co5 0.00025 -0.01138 0.00086
Co6 0.00068 -0.00045 0.00224
Co7 0.00057 0.00126 0.00970
Co8 0.00013 0.00123 0.00400
Co9 -0.00085 -0.00201 0.00045
Co10 0.00008 0.00664 -0.00045

F17 moved by 0.00154 0.00263 0.01469
F1 -0.00023 0.00006 0.00120
F2 0.00044 0.00008 0.00046
F3 -0.00037 -0.00052 0.00034
F4 -0.00039 -0.00269 0.00406
F5 -0.00069 0.00009 -0.00021
F6 -0.01428 0.01078 0.00168
F7 0.00664 -0.01414 0.00279
F8 0.00274 0.00477 -0.00119
F9 -0.00026 0.00000 0.00055
F10 -0.00039 -0.00099 -0.00244
F11 -0.00008 0.00010 0.00106
F12 0.00029 -0.00021 -0.00214
F13 -0.00009 -0.00076 0.00005
F14 -0.00017 -0.00067 -0.00060
F15 0.00122 -0.00259 0.00413
F16 0.00353 0.02580 0.00934
F17 -0.01611 0.02960 -0.06222
F18 -0.00098 0.00012 -0.00118
F19 -0.00026 -0.00108 0.00124
F20 -0.00005 0.00021 -0.00234
F21 -0.00053 -0.00007 0.00106
F22 -0.00013 0.00110 -0.00053
F23 0.00004 -0.00008 -0.00006
F24 -0.00064 0.00135 0.00050
F25 -0.00058 0.00042 0.00036
F26 -0.00098 -0.00371 -0.00017
F27 -0.00428 0.00133 0.00562
F28 0.01634 -0.01299 0.00810
F29 -0.00003 0.00113 0.00087
F30 0.00073 0.00226 0.00141
F31 0.00020 0.00038 0.00157
F32 0.00105 0.00005 0.00047
F33 0.00068 0.00063 -0.00014
F34 -0.00071 -0.00010 0.00051
F35 0.00117 0.00103 0.00054
F36 0.00036 0.00024 0.00315
F37 0.00211 -0.00107 -0.00135
F38 -0.00313 -0.01469 0.00242
F39 -0.00041 -0.00120 0.00078
F40 -0.00040 -0.00024 -0.00313
V1 0.00733 -0.02254 0.03850
V2 0.00006 -0.00251 0.00327
Co1 -0.00019 -0.00034 -0.00165
Co2 -0.00013 0.00463 -0.00231
Co3 0.00087 -0.00064 -0.00120
Co4 -0.00002 0.00068 -0.00174
Co5 0.00024 0.00113 -0.00327
Co6 0.00059 0.00005 -0.00010
Co7 0.00030 -0.00287 -0.00518
Co8 0.00006 0.00042 -0.00063
Co9 -0.00071 -0.00081 -0.00262
Co10 0.00022 -0.00095 0.00037

F17 moved by -0.00154 -0.00263 -0.01469
F1 -0.00037 -0.00026 -0.00025
F2 0.00031 0.00011 -0.00021
F3 -0.00006 -0.00127 -0.00136
F4 0.00302 0.00124 -0.00344
F5 -0.00037 0.00093 -0.00027
F6 0.01653 -0.01027 -0.00297
F7 -0.00688 0.00824 -0.00122
F8 0.00263 0.00520 -0.00019
F9 0.00009 -0.00003 -0.00311
F10 -0.00050 -0.00115 -0.00298
F11 -0.00008 0.00048 -0.00025
F12 0.00042 0.00063 -0.00354
F13 -0.00005 -0.00062 -0.00062
F14 -0.00065 0.00008 -0.00068
F15 -0.00221 0.00112 -0.00247
F16 -0.00477 -0.02465 -0.00863
F17 0.01356 -0.02138 0.05929
F18 -0.00014 -0.00051 0.00223
F19 -0.00009 -0.00066 -0.00133
F20 0.00012 -0.00016 -0.00300
F21 -0.00045 -0.00019 0.00027
F22 -0.00010 0.00101 -0.00149
F23 -0.00052 -0.00033 -0.00224
F24 0.00078 -0.00053 0.00044
F25 -0.00075 0.00002 -0.00076
F26 -0.00141 -0.00400 0.00108
F27 -0.00524 0.00181 0.00674
F28 -0.00838 0.01791 -0.00238
F29 0.00007 0.00089 -0.00082
F30 0.00107 0.00321 -0.00083
F31 0.00002 0.00031 0.00072
F32 0.00058 0.00022 -0.00124
F33 0.00058 0.00059 -0.00110
F34 -0.00019 -0.00060 -0.00074
F35 -0.00030 -0.00155 0.00033
F36 0.00235 -0.00141 0.00472
F37 0.00040 0.00108 0.00248
F38 -0.00032 0.01297 0.00013
F39 -0.00027 -0.00144 -0.00268
F40 -0.00027 -0.00148 -0.00508
V1 -0.00784 0.01509 -0.04158
V2 -0.00005 -0.00220 -0.00557
Co1 -0.00029 0.00018 0.00189
Co2 0.00038 -0.00269 -0.00059
Co3 0.00093 -0.00073 0.00242
Co4 -0.00012 0.00007 0.00227
Co5 -0.00216 0.00052 0.00432
Co6 0.00051 0.00051 0.00504
Co7 0.00039 0.00299 0.00373
Co8 0.00032 0.00160 0.00429
Co9 -0.00082 -0.00131 0.00231
Co10 0.00056 0.00039 -0.00108

F18 moved by 0.01500 0.00000 -0.00002
F1 -0.00030 0.00014 0.00139
F2 0.00004 0.00067 0.00058
F3 -0.00046 0.00007 0.00094
F4 0.00124 0.00111 0.00030
F5 0.00715 0.00544 0.00607
F6 0.00153 0.00021 -0.00202
F7 0.00033 -0.00428 0.00012
F8 0.02139 0.01648 0.01572
F9 -0.00017 0.00003 -0.00055
F10 -0.00031 -0.00099 -0.00170
F11 0.00003 0.00026 0.00126
F12 0.00041 0.00040 -0.00158
F13 0.00016 -0.00020 0.00026
F14 -0.00101 -0.00063 -0.00566
F15 -0.00053 -0.00071 0.00011
F16 -0.00087 -0.00045 -0.00167
F17 -0.00053 0.00193 -0.00083
F18 -0.09103 0.00395 -0.03007
F19 0.00001 -0.00041 0.00066
F20 0.00013 0.00010 -0.00177
F21 -0.00008 -0.00041 0.00126
F22 0.00006 0.00078 -0.00067
F23 0.00010 -0.00028 0.00002
F24 0.00422 -0.00905 0.00311
F25 -0.00070 -0.00045 -0.00015
F26 -0.00409 -0.01426 0.00370
F27 -0.01052 0.00277 0.00841
F28 0.00368 0.00183 0.00227
F29 -0.00347 0.00030 0.00477
F30 0.00057 0.00178 0.00158
F31 -0.00015 0.00003 0.00164
F32 0.00118 0.00027 0.00087
F33 0.00048 0.00019 -0.00023
F34 -0.00013 -0.00099 -0.00028
F35 0.00301 0.00373 -0.00411
F36 0.01260 -0.00430 0.00788
F37 0.02949 -0.01059 -0.00696
F38 -0.00113 -0.00083 0.00061
F39 -0.00021 -0.00182 0.00019
F40 -0.00057 -0.00101 -0.00273
V1 -0.00161 0.00055 0.00106
V2 0.02341 -0.00266 0.02302
Co1 -0.00011 -0.00146 -0.00373
Co2 -0.00603 -0.00276 0.00602
Co3 0.00066 -0.00194 -0.00293
Co4 -0.00011 -0.00051 -0.00233
Co5 0.00003 0.00112 0.00169
Co6 0.00057 0.00056 0.00041
Co7 -0.00379 0.00279 -0.00029
Co8 0.00019 0.00193 -0.00172
Co9 -0.00067 0.00034 -0.00241
Co10 0.01588 0.01123 -0.02158

F18 moved by -0.01500 0.00000 0.00002
F1 -0.00030 -0.00034 -0.00045
F2 0.00072 -0.00049 -0.00034
F3 0.00004 -0.00188 -0.00200
F4 0.00147 -0.00249 0.00020
F5 -0.00821 -0.00447 -0.00635
F6 0.00092 0.00018 0.00090
F7 -0.00069 -0.00129 0.00183
F8 -0.01651 -0.00693 -0.01769
F9 0.00000 -0.00007 -0.00200
F10 -0.00057 -0.00114 -0.00373
F11 -0.00019 0.00032 -0.00047
F12 0.00030 0.00003 -0.00414
F13 -0.00032 -0.00120 -0.00084
F14 0.00024 0.00001 0.00450
F15 -0.00055 -0.00070 0.00141
F16 -0.00051 0.00097 0.00233
F17 -0.00142 0.00496 -0.00042
F18 0.09180 -0.00540 0.03454
F19 -0.00035 -0.00133 -0.00074
F20 -0.00007 -0.00005 -0.00358
F21 -0.00092 0.00016 0.00005
F22 -0.00030 0.00133 -0.00135
F23 -0.00058 -0.00013 -0.00233
F24 -0.00407 0.00987 -0.00226
F25 -0.00061 0.00089 -0.00025
F26 0.00189 0.00656 -0.00269
F27 0.00107 0.00035 0.00406
F28 0.00469 0.00271 0.00354
F29 0.00341 0.00180 -0.00488
F30 0.00123 0.00371 -0.00102
F31 0.00039 0.00067 0.00064
F32 0.00044 -0.00001 -0.00166
F33 0.00078 0.00104 -0.00102
F34 -0.00077 0.00030 0.00006
F35 -0.00212 -0.00426 0.00507
F36 -0.01009 0.00319 -0.00003
F37 -0.02765 0.01108 0.00820
F38 -0.00237 -0.00107 0.00184
F39 -0.00048 -0.00082 -0.00209
F40 -0.00010 -0.00071 -0.00549
V1 0.00023 -0.00582 -0.00600
V2 -0.02461 -0.00139 -0.02788
Co1 -0.00039 0.00134 0.00409
Co2 0.00621 0.00462 -0.00909
Co3 0.00115 0.00057 0.00422
Co4 -0.00003 0.00129 0.00289
Co5 -0.00195 0.00061 -0.00070
Co6 0.00053 -0.00001 0.00454
Co7 0.00445 -0.00273 -0.00120
Co8 0.00019 0.00008 0.00541
Co9 -0.00086 -0.00248 0.00212
Co10 -0.01454 -0.01146 0.02027

F18 moved by 0.00000 0.01500 0.00000
F1 -0.00033 -0.00024 -0.00027
F2 0.00112 -0.00085 0.00001
F3 -0.00001 -0.00187 -0.00187
F4 0.00151 0.00239 0.00228
F5 -0.00370 -0.00436 0.00104
F6 0.00126 0.00112 0.00016
F7 -0.00123 0.00023 0.00208
F8 0.01518 -0.00005 0.01260
F9 -0.00011 0.00022 -0.00120
F10 -0.00073 -0.00132 -0.00360
F11 -0.00013 0.00028 -0.00020
F12 0.00040 -0.00008 -0.00351
F13 -0.00058 -0.00154 -0.00048
F14 -0.00080 -0.00440 0.00417
F15 -0.00025 -0.00003 0.00164
F16 -0.00004 0.00180 0.00300
F17 -0.00177 0.00637 -0.00075
F18 0.00453 -0.08545 0.06124
F19 -0.00027 -0.00106 0.00050
F20 0.00009 -0.00020 -0.00347
F21 -0.00110 0.00019 -0.00012
F22 -0.00045 0.00160 -0.00130
F23 -0.00056 -0.00006 -0.00221
F24 -0.00837 0.01204 -0.00508
F25 0.00071 0.00284 -0.00034
F26 -0.01394 0.02077 -0.02138
F27 -0.00348 -0.00244 0.00225
F28 0.00491 0.00299 0.00363
F29 -0.00009 -0.00072 -0.00734
F30 0.00123 0.00380 -0.00110
F31 0.00034 0.00065 0.00059
F32 0.00058 -0.00008 -0.00125
F33 0.00099 0.00134 -0.00099
F34 -0.00191 0.00200 0.00008
F35 0.00812 0.00619 -0.00380
F36 -0.00586 0.00360 -0.00008
F37 -0.00961 0.00260 0.00555
F38 -0.00203 -0.00073 0.00167
F39 -0.00029 -0.00073 -0.00322
F40 -0.00009 -0.00083 -0.00573
V1 -0.00047 -0.00990 -0.00571
V2 0.00978 0.02772 -0.00513
Co1 -0.00057 0.00215 0.00415
Co2 0.00103 0.00215 -0.00999
Co3 0.00104 0.00089 0.00325
Co4 -0.00005 0.00160 0.00139
Co5 -0.00068 -0.00487 -0.00225
Co6 0.00058 -0.00062 0.00392
Co7 0.00231 -0.00758 0.00052
Co8 0.00010 0.00032 0.00537
Co9 -0.00084 -0.00296 0.00252
Co10 0.00448 0.02512 -0.03123

F18 moved by 0.00000 -0.01500 0.00000
F1 -0.00027 0.00004 0.00123
F2 -0.00037 0.00105 0.00023
F3 -0.00042 0.00009 0.00085
F4 0.00126 -0.00373 -0.00176
F5 0.00260 0.00538 -0.00154
F6 0.00119 -0.00073 -0.00130
F7 0.00089 -0.00584 -0.00016
F8 -0.00987 0.01015 -0.01401
F9 -0.00007 -0.00026 -0.00135
F10 -0.00016 -0.00082 -0.00181
F11 -0.00003 0.00030 0.00101
F12 0.00031 0.00052 -0.00218
F13 0.00044 0.00016 -0.00009
F14 0.00000 0.00369 -0.00516
F15 -0.00086 -0.00142 -0.00013
F16 -0.00135 -0.00130 -0.00240
F17 -0.00017 0.00048 -0.00050
F18 -0.00490 0.08386 -0.06052
F19 -0.00008 -0.00068 -0.00060
F20 -0.00002 0.00026 -0.00186
F21 0.00011 -0.00045 0.00145
F22 0.00023 0.00050 -0.00071
F23 0.00008 -0.00035 -0.00008
F24 0.00879 -0.01148 0.00592
F25 -0.00205 -0.00244 -0.00005
F26 0.01113 -0.02749 0.02145
F27 -0.00603 0.00553 0.01023
F28 0.00345 0.00154 0.00217
F29 0.00001 0.00298 0.00744
F30 0.00056 0.00167 0.00169
F31 -0.00011 0.00005 0.00171
F32 0.00105 0.00034 0.00048
F33 0.00026 -0.00012 -0.00024
F34 0.00103 -0.00272 -0.00030
F35 -0.00739 -0.00672 0.00479
F36 0.00862 -0.00465 0.00798
F37 0.01207 -0.00267 -0.00443
F38 -0.00146 -0.00117 0.00077
F39 -0.00039 -0.00192 0.00136
F40 -0.00059 -0.00090 -0.00247
V1 -0.00092 0.00467 0.00085
V2 -0.00993 -0.03255 0.00261
Co1 0.00008 -0.00234 -0.00387
Co2 -0.00080 -0.00019 0.00711
Co3 0.00076 -0.00228 -0.00204
Co4 -0.00008 -0.00084 -0.00085
Co5 -0.00123 0.00665 0.00327
Co6 0.00051 0.00119 0.00100
Co7 -0.00169 0.00777 -0.00200
Co8 0.00028 0.00172 -0.00175
Co9 -0.00069 0.00086 -0.00287
Co10 -0.00381 -0.02537 0.03145

F18 moved by 0.00154 0.00263 0.01469
F1 -0.00040 0.00086 0.00340
F2 -0.00106 0.00170 0.00215
F3 -0.00109 0.00213 0.00437
F4 0.00049 0.00239 -0.00111
F5 0.01369 0.00973 0.00538
F6 0.00279 0.00107 -0.00611
F7 -0.00100 -0.00017 -0.00042
F8 0.02800 0.01921 0.00916
F9 -0.00016 0.00061 0.00049
F10 0.00008 -0.00086 0.00041
F11 0.00037 0.00037 0.00321
F12 0.00021 0.00045 0.00123
F13 0.00107 0.00076 0.00164
F14 -0.02053 0.01803 0.01537
F15 0.00028 0.00131 -0.00167
F16 -0.00245 -0.00222 -0.00735
F17 -0.00040 0.00115 -0.00197
F18 -0.03921 0.04648 -0.20013
F19 -0.00046 0.00033 0.00227
F20 0.00024 0.00025 0.00009
F21 0.00112 -0.00125 0.00271
F22 0.00038 0.00036 -0.00006
F23 0.00080 -0.00038 0.00244
F24 0.01132 -0.01786 0.00544
F25 -0.00181 -0.00237 -0.00036
F26 0.00267 -0.02646 0.00177
F27 -0.00163 -0.00153 0.03283
F28 0.00316 0.00168 0.00170
F29 -0.00093 -0.00278 0.01464
F30 -0.00013 -0.00017 0.00427
F31 -0.00091 -0.00084 0.00268
F32 0.00202 0.00055 0.00388
F33 0.00026 -0.00061 0.00048
F34 0.00102 -0.00249 -0.00080
F35 -0.00886 -0.01013 -0.00049
F36 0.02143 -0.00838 0.01813
F37 0.01180 -0.00649 -0.02146
F38 -0.00081 -0.00061 0.00003
F39 -0.00041 -0.00268 0.00225
F40 -0.00090 -0.00120 0.00010
V1 0.00012 -0.00166 0.00816
V2 -0.02087 0.01032 0.03564
Co1 0.00027 -0.00332 -0.01337
Co2 0.00140 -0.01091 0.01676
Co3 0.00025 -0.00426 -0.01079
Co4 -0.00006 -0.00278 -0.00830
Co5 -0.00051 0.00094 0.00624
Co6 0.00059 0.00059 -0.00372
Co7 -0.00335 0.01091 0.00196
Co8 0.00012 0.00364 -0.00930
Co9 -0.00047 0.00332 -0.00644
Co10 0.00243 -0.02673 0.08255

F18 moved by -0.00154 -0.00263 -0.01469
F1 -0.00020 -0.00105 -0.00244
F2 0.00183 -0.00153 -0.00188
F3 0.00066 -0.00393 -0.00540
F4 0.00222 -0.00379 0.00154
F5 -0.01447 -0.00857 -0.00572
F6 -0.00033 -0.00068 0.00496
F7 0.00062 -0.00534 0.00237
F8 -0.02335 -0.00961 -0.01060
F9 -0.00001 -0.00062 -0.00307
F10 -0.00096 -0.00127 -0.00583
F11 -0.00053 0.00021 -0.00240
F12 0.00050 -0.00002 -0.00691
F13 -0.00122 -0.00217 -0.00218
F14 0.01876 -0.01750 -0.01673
F15 -0.00136 -0.00268 0.00312
F16 0.00105 0.00271 0.00795
F17 -0.00154 0.00570 0.00072
F18 0.04169 -0.04418 0.19791
F19 0.00011 -0.00204 -0.00237
F20 -0.00018 -0.00019 -0.00543
F21 -0.00212 0.00100 -0.00139
F22 -0.00061 0.00176 -0.00197
F23 -0.00128 -0.00003 -0.00475
F24 -0.01089 0.01799 -0.00384
F25 0.00048 0.00276 -0.00004
F26 -0.00499 0.01900 -0.00053
F27 -0.00791 0.00482 -0.02169
F28 0.00521 0.00286 0.00412
F29 0.00128 0.00427 -0.01501
F30 0.00193 0.00566 -0.00370
F31 0.00115 0.00154 -0.00039
F32 -0.00039 -0.00028 -0.00464
F33 0.00101 0.00184 -0.00173
F34 -0.00191 0.00179 0.00058
F35 0.00978 0.00956 0.00123
F36 -0.01904 0.00732 -0.01070
F37 -0.00902 0.00630 0.02256
F38 -0.00270 -0.00129 0.00243
F39 -0.00027 0.00005 -0.00414
F40 0.00023 -0.00051 -0.00830
V1 -0.00148 -0.00364 -0.01306
V2 0.01776 -0.01355 -0.04203
Co1 -0.00075 0.00326 0.01360
Co2 -0.00093 0.01270 -0.01914
Co3 0.00155 0.00289 0.01202
Co4 -0.00008 0.00351 0.00879
Co5 -0.00145 0.00083 -0.00516
Co6 0.00050 -0.00006 0.00867
Co7 0.00386 -0.01074 -0.00346
Co8 0.00026 -0.00166 0.01296
Co9 -0.00105 -0.00545 0.00614
Co10 -0.00141 0.02204 -0.07503

F19 moved by 0.01500 0.00000 -0.00002
F1 0.00282 -0.00462 -0.00519
F2 -0.00086 -0.00338 0.00278
F3 0.00026 -0.00104 -0.00108
F4 0.00369 -0.00153 0.00611
F5 -0.00004 0.00545 0.00333
F6 0.00141 0.00013 -0.00058
F7 -0.00019 -0.00280 0.00093
F8 0.00273 0.00481 -0.00080
F9 0.01261 0.00031 -0.00055
F10 -0.00009 -0.00095 -0.00297
F11 0.00174 0.00048 0.00686
F12 0.00032 0.00023 -0.00314
F13 0.00953 0.00887 -0.00407
F14 0.00594 -0.00772 -0.00499
F15 0.00258 0.00240 -0.00540
F16 -0.00077 0.00029 0.00029
F17 -0.00110 0.00364 -0.00074
F18 -0.00038 -0.00028 0.00022
F19 -0.04954 -0.00745 0.02708
F20 -0.00031 0.00009 -0.00285
F21 -0.00081 0.00048 0.00069
F22 -0.00015 0.00242 -0.00008
F23 0.00027 -0.00037 -0.00108
F24 0.00058 -0.00003 0.00060
F25 -0.00073 -0.00042 0.00028
F26 -0.00105 -0.00390 0.00023
F27 -0.00449 0.00147 0.00579
F28 0.00405 0.00223 0.00271
F29 0.00025 0.00121 0.00162
F30 0.00082 0.00254 0.00034
F31 0.00055 0.00083 0.00121
F32 -0.00246 0.00003 -0.00057
F33 0.00078 0.00059 -0.00040
F34 -0.00036 -0.00017 0.00009
F35 0.00011 -0.00069 0.00053
F36 0.00123 -0.00050 0.00342
F37 -0.00031 -0.00021 -0.00255
F38 -0.00163 -0.00090 0.00107
F39 -0.00046 -0.00129 -0.00026
F40 -0.00027 -0.00102 -0.00458
V1 -0.00055 -0.00284 -0.00180
V2 -0.00099 -0.00181 0.00091
Co1 -0.00316 -0.00335 0.00037
Co2 0.01403 -0.00281 -0.00474
Co3 0.00117 0.00009 0.00004
Co4 0.01386 0.00799 -0.01934
Co5 -0.00488 0.00127 -0.00038
Co6 -0.00380 -0.00035 0.00031
Co7 0.00072 0.00007 -0.00150
Co8 0.00013 0.00190 0.00404
Co9 -0.00030 -0.00149 -0.00107
Co10 -0.00251 0.00207 -0.00120

F19 moved by -0.01500 0.00000 0.00002
F1 -0.00340 0.00446 0.00618
F2 0.00150 0.00361 -0.00246
F3 -0.00069 -0.00076 0.00004
F4 -0.00097 0.00013 -0.00577
F5 -0.00093 -0.00440 -0.00385
F6 0.00104 0.00025 -0.00055
F7 -0.00016 -0.00277 0.00102
F8 0.00265 0.00521 -0.00058
F9 -0.01277 -0.00006 -0.00199
F10 -0.00079 -0.00119 -0.00245
F11 -0.00197 0.00004 -0.00596
F12 0.00039 0.00021 -0.00256
F13 -0.00974 -0.01043 0.00363
F14 -0.00666 0.00699 0.00357
F15 -0.00371 -0.00382 0.00686
F16 -0.00062 0.00022 0.00034
F17 -0.00084 0.00323 -0.00052
F18 -0.00074 -0.00010 0.00082
F19 0.04889 0.00506 -0.02672
F20 0.00037 -0.00003 -0.00249
F21 -0.00017 -0.00074 0.00064
F22 -0.00009 -0.00030 -0.00193
F23 -0.00075 -0.00004 -0.00121
F24 -0.00044 0.00087 0.00036
F25 -0.00059 0.00086 -0.00068
F26 -0.00133 -0.00378 0.00068
F27 -0.00505 0.00168 0.00658
F28 0.00432 0.00231 0.00310
F29 -0.00021 0.00083 -0.00156
F30 0.00098 0.00293 0.00025
F31 -0.00032 -0.00013 0.00108
F32 0.00410 0.00020 -0.00014
F33 0.00049 0.00063 -0.00083
F34 -0.00054 -0.00053 -0.00032
F35 0.00075 0.00017 0.00034
F36 0.00145 -0.00063 0.00444
F37 0.00278 0.00020 0.00369
F38 -0.00187 -0.00099 0.00138
F39 -0.00022 -0.00135 -0.00164
F40 -0.00040 -0.00070 -0.00363
V1 -0.00084 -0.00242 -0.00311
V2 0.00106 -0.00305 -0.00321
Co1 0.00272 0.00317 -0.00012
Co2 -0.01396 0.00496 0.00250
Co3 0.00064 -0.00147 0.00121
Co4 -0.01345 -0.00674 0.01874
Co5 0.00295 0.00045 0.00146
Co6 0.00491 0.00090 0.00452
Co7 -0.00003 0.00005 0.00003
Co8 0.00024 0.00012 -0.00040
Co9 -0.00124 -0.00064 0.00076
Co10 0.00326 -0.00266 0.00046

F19 moved by 0.00000 0.01500 0.00000
F1 -0.00225 0.00003 0.00460
F2 -0.00796 0.01317 -0.00796
F3 0.00014 -0.00168 -0.00187
F4 0.00128 -0.00336 -0.00251
F5 0.00697 0.01265 0.00702
F6 0.00162 0.00058 -0.00174
F7 -0.00031 -0.00228 0.00089
F8 0.00271 0.00502 -0.00065
F9 -0.00029 0.00197 -0.00064
F10 -0.00110 -0.00219 -0.00236
F11 -0.00036 -0.00356 0.00224
F12 0.00010 0.00002 -0.00326
F13 0.00794 0.00253 -0.00338
F14 -0.00434 0.00265 0.00266
F15 0.00057 -0.00332 -0.00282
F16 -0.00074 0.00050 -0.00031
F17 -0.00099 0.00360 -0.00087
F18 -0.00011 -0.00037 0.00171
F19 -0.00631 -0.09752 0.03518
F20 0.00058 -0.00107 -0.00236
F21 -0.00145 0.00187 0.00086
F22 0.00086 0.00719 0.00249
F23 0.00017 0.00007 0.00033
F24 -0.00108 0.00263 0.00076
F25 -0.00070 0.00473 -0.00252
F26 -0.00140 -0.00452 0.00039
F27 -0.00484 0.00152 0.00634
F28 0.00407 0.00228 0.00266
F29 -0.00022 0.00212 0.00085
F30 0.00081 0.00314 0.00081
F31 0.00126 0.00272 0.00102
F32 -0.00167 -0.00188 -0.00499
F33 0.00140 0.00228 0.00000
F34 -0.00090 0.00068 -0.00063
F35 0.00167 0.00168 0.00035
F36 0.00146 -0.00070 0.00424
F37 0.00148 -0.00161 0.00246
F38 -0.00148 -0.00081 0.00091
F39 -0.00033 -0.00002 -0.00099
F40 -0.00031 -0.00092 -0.00373
V1 -0.00093 -0.00365 -0.00083
V2 0.00025 -0.00156 -0.00239
Co1 0.00177 -0.00487 0.00224
Co2 -0.00663 0.03044 0.03175
Co3 0.00309 0.00314 0.00107
Co4 0.01001 0.04456 -0.06395
Co5 0.00008 -0.00054 0.00592
Co6 -0.00053 -0.00134 -0.00427
Co7 -0.00042 -0.00603 0.00107
Co8 -0.00027 0.00173 -0.00094
Co9 -0.00043 -0.00724 -0.00193
Co10 -0.00197 -0.00447 -0.00294

F19 moved by 0.00000 -0.01500 0.00000
F1 0.00169 -0.00030 -0.00369
F2 0.00891 -0.01333 0.00857
F3 -0.00057 -0.00010 0.00085
F4 0.00152 0.00191 0.00303
F5 -0.00832 -0.01209 -0.00772
F6 0.00084 -0.00020 0.00061
F7 -0.00005 -0.00328 0.00105
F8 0.00266 0.00501 -0.00072
F9 0.00012 -0.00204 -0.00190
F10 0.00022 0.00007 -0.00306
F11 0.00012 0.00412 -0.00157
F12 0.00062 0.00042 -0.00243
F13 -0.00813 -0.00390 0.00290
F14 0.00357 -0.00324 -0.00400
F15 -0.00163 0.00193 0.00426
F16 -0.00065 0.00000 0.00092
F17 -0.00095 0.00325 -0.00038
F18 -0.00104 0.00001 -0.00069
F19 0.00614 0.09552 -0.03653
F20 -0.00051 0.00113 -0.00298
F21 0.00046 -0.00211 0.00047
F22 -0.00102 -0.00492 -0.00440
F23 -0.00064 -0.00049 -0.00263
F24 0.00121 -0.00179 0.00020
F25 -0.00066 -0.00420 0.00205
F26 -0.00098 -0.00316 0.00053
F27 -0.00471 0.00164 0.00603
F28 0.00429 0.00225 0.00315
F29 0.00026 -0.00009 -0.00079
F30 0.00098 0.00232 -0.00022
F31 -0.00103 -0.00203 0.00127
F32 0.00331 0.00199 0.00431
F33 -0.00015 -0.00107 -0.00123
F34 0.00001 -0.00139 0.00041
F35 -0.00081 -0.00219 0.00051
F36 0.00121 -0.00043 0.00364
F37 0.00098 0.00168 -0.00120
F38 -0.00202 -0.00109 0.00154
F39 -0.00036 -0.00262 -0.00090
F40 -0.00036 -0.00081 -0.00449
V1 -0.00046 -0.00159 -0.00407
V2 -0.00012 -0.00331 0.00006
Co1 -0.00228 0.00465 -0.00198
Co2 0.00701 -0.02811 -0.03546
Co3 -0.00133 -0.00456 0.00017
Co4 -0.01046 -0.04319 0.06631
Co5 -0.00203 0.00233 -0.00488
Co6 0.00159 0.00198 0.00915
Co7 0.00108 0.00614 -0.00252
Co8 0.00066 0.00030 0.00461
Co9 -0.00108 0.00511 0.00160
Co10 0.00284 0.00386 0.00222

F19 moved by 0.00154 0.00263 0.01469
F1 -0.01343 0.01486 0.01101
F2 0.01274 -0.02085 0.00101
F3 -0.00034 -0.00156 0.00061
F4 0.01532 -0.00940 0.00871
F5 0.01479 0.02387 0.00266
F6 -0.00044 -0.00214 0.00280
F7 -0.00014 -0.00327 0.00184
F8 0.00255 0.00662 0.00082
F9 0.00189 -0.00038 -0.01633
F10 0.00026 0.00026 0.00010
F11 0.01621 0.00723 0.01264
F12 0.00069 -0.00084 0.00198
F13 -0.01235 -0.01399 -0.00075
F14 -0.01163 0.01066 -0.00098
F15 -0.01643 -0.01344 0.01401
F16 -0.00020 0.00001 0.00150
F17 -0.00039 0.00148 0.00090
F18 0.00022 0.00031 0.00287
F19 0.02013 0.02073 -0.23141
F20 -0.00063 0.00198 -0.00006
F21 -0.00056 -0.00186 -0.00104
F22 -0.00008 0.00553 -0.00223
F23 -0.00095 0.00152 -0.00068
F24 -0.00087 0.00298 -0.00014
F25 -0.00208 -0.00362 -0.00164
F26 -0.00144 -0.00286 0.00258
F27 -0.00818 0.00287 0.01016
F28 0.00561 0.00274 0.00528
F29 0.00203 -0.00053 -0.01332
F30 0.00087 0.00395 -0.00021
F31 -0.00170 -0.00233 0.00014
F32 0.00612 -0.00504 0.01044
F33 0.00132 0.00204 -0.00285
F34 0.00093 -0.00343 -0.00209
F35 0.00168 0.00175 -0.00045
F36 0.00330 -0.00127 0.00796
F37 -0.00603 0.00529 0.01568
F38 -0.00356 -0.00171 0.00343
F39 0.00030 -0.00105 -0.00950
F40 -0.00088 0.00070 -0.00021
V1 0.00007 0.00067 -0.01257
V2 0.00613 -0.00685 -0.01968
Co1 -0.00432 0.01307 0.00622
Co2 -0.00282 0.01532 0.05452
Co3 -0.00492 -0.00196 -0.01353
Co4 -0.01744 -0.03486 0.10977
Co5 -0.00034 0.01506 0.01138
Co6 0.00102 -0.00888 0.01798
Co7 0.00050 0.00229 0.00589
Co8 0.00108 -0.00575 -0.00869
Co9 0.00051 -0.00262 0.00743
Co10 -0.00411 -0.01335 0.00602

F19 moved by -0.00154 -0.00263 -0.01469
F1 0.01302 -0.01544 -0.00978
F2 -0.01269 0.02225 -0.00119
F3 -0.00001 -0.00039 -0.00190
F4 -0.01295 0.00814 -0.00847
F5 -0.01635 -0.02350 -0.00284
F6 0.00292 0.00255 -0.00394
F7 -0.00021 -0.00230 0.00011
F8 0.00282 0.00338 -0.00219
F9 -0.00205 0.00024 0.01389
F10 -0.00108 -0.00232 -0.00555
F11 -0.01628 -0.00666 -0.01142
F12 0.00007 0.00127 -0.00765
F13 0.01233 0.01308 -0.00017
F14 0.01089 -0.01129 -0.00014
F15 0.01595 0.01248 -0.01305
F16 -0.00118 0.00052 -0.00084
F17 -0.00156 0.00540 -0.00216
F18 -0.00135 -0.00069 -0.00179
F19 -0.01986 -0.01439 0.22966
F20 0.00067 -0.00182 -0.00531
F21 -0.00041 0.00161 0.00236
F22 -0.00012 -0.00341 0.00021
F23 0.00047 -0.00196 -0.00169
F24 0.00101 -0.00218 0.00113
F25 0.00079 0.00406 0.00132
F26 -0.00093 -0.00483 -0.00168
F27 -0.00134 0.00027 0.00219
F28 0.00275 0.00179 0.00052
F29 -0.00206 0.00264 0.01362
F30 0.00094 0.00153 0.00074
F31 0.00195 0.00310 0.00212
F32 -0.00417 0.00543 -0.00985
F33 -0.00007 -0.00087 0.00160
F34 -0.00186 0.00279 0.00193
F35 -0.00083 -0.00229 0.00135
F36 -0.00063 0.00014 -0.00012
F37 0.00874 -0.00521 -0.01467
F38 0.00007 -0.00019 -0.00098
F39 -0.00098 -0.00157 0.00770
F40 0.00021 -0.00242 -0.00804
V1 -0.00147 -0.00594 0.00769
V2 -0.00612 0.00204 0.01746
Co1 0.00420 -0.01358 -0.00560
Co2 0.00414 -0.01645 -0.06608
Co3 0.00621 0.00042 0.01478
Co4 0.01569 0.02957 -0.09996
Co5 -0.00171 -0.01350 -0.01075
Co6 -0.00008 0.00959 -0.01297
Co7 0.00021 -0.00218 -0.00753
Co8 -0.00070 0.00770 0.01262
Co9 -0.00209 0.00052 -0.00771
Co10 0.00506 0.01287 -0.00697

F20 moved by 0.01500 0.00000 -0.00002
F1 0.00313 0.00424 0.01221
F2 -0.00045 0.00005 -0.00062
F3 0.00154 -0.00755 -0.00690
F4 0.00118 -0.00047 0.00026
F5 -0.00054 0.00052 -0.00034
F6 0.00116 0.00008 -0.00048
F7 0.00005 -0.00372 0.00108
F8 0.00313 0.00580 -0.00051
F9 0.00028 0.00064 -0.00056
F10 0.03600 0.01290 -0.00368
F11 0.00283 0.00144 -0.01348
F12 0.00040 -0.01006 0.00292
F13 0.00027 -0.00021 -0.00092
F14 -0.00040 -0.00029 -0.00075
F15 -0.00036 -0.00047 0.00073
F16 -0.00071 0.00014 0.00039
F17 -0.00088 0.00296 -0.00064
F18 -0.00046 -0.00013 0.00071
F19 -0.00051 -0.00033 -0.00078
F20 -0.16868 0.09716 -0.01038
F21 0.00159 -0.00267 0.00109
F22 -0.00039 0.00161 -0.00023
F23 0.01068 0.00167 0.00294
F24 0.00026 0.00018 0.00052
F25 -0.00067 0.00021 -0.00002
F26 -0.00065 -0.00262 0.00031
F27 -0.00380 0.00206 0.00484
F28 0.00338 0.00158 0.00204
F29 -0.00006 0.00077 -0.00053
F30 -0.00360 -0.00722 0.00789
F31 -0.00195 -0.00222 0.00082
F32 -0.00547 0.00398 -0.00207
F33 0.00151 0.00066 0.00014
F34 -0.00044 -0.00034 0.00005
F35 0.00023 -0.00052 0.00052
F36 0.00320 -0.00040 0.00599
F37 0.00123 0.00019 0.00071
F38 -0.00225 -0.00149 0.00179
F39 -0.00030 -0.00157 0.00005
F40 0.01089 -0.01206 -0.01300
V1 0.00043 0.00040 -0.00231
V2 -0.00342 -0.00534 -0.00153
Co1 -0.00117 0.00467 0.00421
Co2 0.00011 0.00054 -0.00103
Co3 0.02556 -0.03291 0.00176
Co4 0.00476 -0.00385 0.00276
Co5 -0.00094 0.00055 -0.00004
Co6 -0.00431 -0.00492 -0.00007
Co7 0.00039 0.00044 -0.00144
Co8 0.08761 -0.04804 0.01134
Co9 0.00025 0.00388 -0.00556
Co10 0.00038 0.00009 -0.00020

F20 moved by -0.01500 0.00000 0.00002
F1 -0.00368 -0.00456 -0.01147
F2 0.00119 0.00016 0.00087
F3 -0.00204 0.00573 0.00588
F4 0.00155 -0.00093 0.00022
F5 -0.00052 0.00052 -0.00014
F6 0.00129 0.00030 -0.00064
F7 -0.00041 -0.00184 0.00087
F8 0.00226 0.00423 -0.00087
F9 -0.00046 -0.00068 -0.00202
F10 -0.03684 -0.01544 -0.00158
F11 -0.00309 -0.00085 0.01424
F12 0.00017 0.01040 -0.00857
F13 -0.00040 -0.00116 0.00036
F14 -0.00043 -0.00028 -0.00053
F15 -0.00075 -0.00096 0.00078
F16 -0.00067 0.00037 0.00025
F17 -0.00107 0.00390 -0.00061
F18 -0.00067 -0.00025 0.00033
F19 0.00017 -0.00142 0.00068
F20 0.17667 -0.10023 0.00712
F21 -0.00258 0.00242 0.00025
F22 0.00016 0.00049 -0.00179
F23 -0.01121 -0.00191 -0.00543
F24 -0.00012 0.00066 0.00044
F25 -0.00065 0.00022 -0.00038
F26 -0.00173 -0.00508 0.00061
F27 -0.00571 0.00108 0.00752
F28 0.00500 0.00297 0.00378
F29 0.00010 0.00126 0.00057
F30 0.00563 0.01279 -0.00725
F31 0.00217 0.00292 0.00147
F32 0.00709 -0.00356 0.00146
F33 -0.00024 0.00056 -0.00138
F34 -0.00045 -0.00036 -0.00027
F35 0.00063 0.00001 0.00036
F36 -0.00053 -0.00073 0.00189
F37 0.00128 -0.00018 0.00042
F38 -0.00125 -0.00041 0.00066
F39 -0.00038 -0.00106 -0.00196
F40 -0.01195 0.01083 0.00509
V1 -0.00183 -0.00566 -0.00263
V2 0.00346 0.00053 -0.00072
Co1 0.00070 -0.00485 -0.00397
Co2 0.00013 0.00136 -0.00186
Co3 -0.02223 0.02893 -0.00095
Co4 -0.00494 0.00462 -0.00237
Co5 -0.00098 0.00120 0.00106
Co6 0.00548 0.00554 0.00508
Co7 0.00030 -0.00031 -0.00003
Co8 -0.09627 0.05543 -0.00957
Co9 -0.00178 -0.00600 0.00526
Co10 0.00042 -0.00071 -0.00052

F20 moved by 0.00000 0.01500 0.00000
F1 0.00059 -0.00650 -0.00469
F2 0.00044 0.00090 0.00152
F3 -0.00624 0.00742 0.00841
F4 0.00172 -0.00110 0.00026
F5 -0.00048 0.00056 0.00006
F6 0.00128 0.00034 -0.00065
F7 -0.00053 -0.00149 0.00083
F8 0.00217 0.00372 -0.00085
F9 -0.00020 -0.00115 -0.00278
F10 -0.01462 -0.01708 -0.00211
F11 -0.00408 -0.00527 0.01101
F12 -0.00582 0.01366 -0.01315
F13 0.00027 -0.00078 0.00106
F14 -0.00048 -0.00023 -0.00034
F15 -0.00092 -0.00114 0.00088
F16 -0.00067 0.00043 0.00025
F17 -0.00119 0.00433 -0.00057
F18 -0.00049 -0.00041 0.00077
F19 -0.00011 -0.00196 0.00208
F20 0.09724 -0.15978 -0.01344
F21 -0.00361 0.00423 0.00014
F22 0.00015 0.00040 -0.00245
F23 -0.00161 -0.00102 -0.01132
F24 -0.00023 0.00081 0.00048
F25 -0.00064 0.00020 -0.00046
F26 -0.00168 -0.00519 0.00066
F27 -0.00405 0.00070 0.00541
F28 0.00503 0.00311 0.00389
F29 0.00010 0.00153 0.00105
F30 0.00031 0.01723 -0.01311
F31 0.00319 0.00442 0.00155
F32 0.00804 0.01102 0.01647
F33 -0.00012 0.00067 -0.00208
F34 -0.00046 -0.00036 -0.00036
F35 0.00075 0.00016 0.00037
F36 0.00181 -0.00164 0.00466
F37 0.00119 -0.00014 0.00076
F38 -0.00111 -0.00020 0.00053
F39 -0.00043 -0.00085 -0.00243
F40 -0.01256 0.00313 0.00433
V1 -0.00178 -0.00709 -0.00268
V2 0.00018 0.00285 -0.00164
Co1 0.00090 -0.00811 -0.00560
Co2 0.00022 0.00143 -0.00294
Co3 -0.02930 0.08605 0.00898
Co4 -0.00239 0.00746 -0.00917
Co5 -0.00101 0.00143 0.00135
Co6 0.00196 0.00853 0.00979
Co7 0.00030 -0.00054 0.00023
Co8 -0.02942 0.04553 -0.00203
Co9 -0.00208 -0.00925 0.00820
Co10 0.00043 -0.00097 -0.00116

F20 moved by 0.00000 -0.01500 0.00000
F1 -0.00109 0.00630 0.00576
F2 0.00030 -0.00069 -0.00129
F3 0.00589 -0.00931 -0.00953
F4 0.00101 -0.00029 0.00022
F5 -0.00057 0.00048 -0.00054
F6 0.00116 0.00005 -0.00047
F7 0.00017 -0.00408 0.00112
F8 0.00322 0.00632 -0.00054
F9 0.00003 0.00111 0.00024
F10 0.01387 0.01523 -0.00322
F11 0.00391 0.00599 -0.01020
F12 0.00671 -0.01369 0.00780
F13 -0.00041 -0.00057 -0.00164
F14 -0.00035 -0.00034 -0.00094
F15 -0.00018 -0.00028 0.00063
F16 -0.00072 0.00009 0.00039
F17 -0.00075 0.00253 -0.00068
F18 -0.00064 0.00004 0.00025
F19 -0.00024 0.00024 -0.00219
F20 -0.10006 0.16693 0.01003
F21 0.00264 -0.00450 0.00119
F22 -0.00036 0.00167 0.00043
F23 0.00114 0.00057 0.00900
F24 0.00037 0.00003 0.00048
F25 -0.00069 0.00022 0.00006
F26 -0.00070 -0.00251 0.00024
F27 -0.00545 0.00245 0.00692
F28 0.00334 0.00143 0.00192
F29 -0.00006 0.00049 -0.00104
F30 0.00136 -0.01151 0.01350
F31 -0.00298 -0.00375 0.00073
F32 -0.00668 -0.01110 -0.01762
F33 0.00137 0.00052 0.00084
F34 -0.00043 -0.00035 0.00014
F35 0.00012 -0.00067 0.00050
F36 0.00084 0.00052 0.00316
F37 0.00132 0.00015 0.00035
F38 -0.00240 -0.00170 0.00194
F39 -0.00025 -0.00179 0.00050
F40 0.01169 -0.00482 -0.01233
V1 0.00041 0.00187 -0.00227
V2 -0.00015 -0.00773 -0.00054
Co1 -0.00138 0.00797 0.00592
Co2 0.00002 0.00046 0.00007
Co3 0.03631 -0.09481 -0.00923
Co4 0.00224 -0.00686 0.00970
Co5 -0.00091 0.00032 -0.00034
Co6 -0.00089 -0.00793 -0.00493
Co7 0.00038 0.00068 -0.00169
Co8 0.02763 -0.04290 0.00518
Co9 0.00054 0.00719 -0.00847
Co10 0.00036 0.00034 0.00046

F20 moved by 0.00154 0.00263 0.01469
F1 0.00678 -0.00074 0.00839
F2 -0.00033 0.00112 0.00061
F3 -0.00093 -0.00073 -0.00110
F4 0.00126 -0.00045 0.00086
F5 -0.00049 0.00061 0.00044
F6 0.00081 -0.00007 0.00064
F7 -0.00013 -0.00296 0.00118
F8 0.00224 0.00385 -0.00010
F9 -0.00028 -0.00041 0.00100
F10 0.00027 -0.00278 -0.00942
F11 -0.00652 0.00373 0.01374
F12 -0.00092 -0.00390 -0.00555
F13 0.00056 0.00031 0.00026
F14 -0.00053 -0.00005 0.00005
F15 -0.00050 -0.00057 0.00137
F16 -0.00040 0.00054 0.00149
F17 -0.00113 0.00402 -0.00036
F18 0.00036 -0.00102 0.00341
F19 -0.00037 -0.00070 0.00284
F20 -0.00937 -0.02976 -0.05197
F21 -0.00039 0.00008 0.00075
F22 0.00030 0.00008 -0.00078
F23 -0.00201 -0.00185 -0.00383
F24 0.00016 0.00027 0.00097
F25 -0.00075 0.00001 0.00029
F26 -0.00091 -0.00303 0.00121
F27 -0.00694 0.00158 0.00911
F28 0.00440 0.00249 0.00323
F29 -0.00014 0.00119 0.00158
F30 0.00110 -0.00039 -0.00075
F31 0.00028 0.00056 0.00116
F32 0.00281 0.00967 0.00395
F33 0.00025 -0.00011 -0.00037
F34 -0.00040 -0.00043 0.00036
F35 0.00029 -0.00053 0.00097
F36 0.00429 -0.00140 0.00780
F37 0.00016 0.00083 0.00339
F38 -0.00182 -0.00089 0.00134
F39 -0.00048 -0.00146 0.00029
F40 -0.00334 0.00192 -0.00541
V1 -0.00072 -0.00350 -0.00432
V2 -0.00011 -0.00139 -0.00980
Co1 -0.00024 -0.00200 -0.00048
Co2 0.00045 -0.00020 -0.00553
Co3 -0.00717 0.03267 0.02061
Co4 -0.00123 -0.00283 -0.00579
Co5 -0.00078 0.00112 -0.00246
Co6 0.00032 0.00522 0.00038
Co7 0.00047 0.00037 -0.00309
Co8 0.02197 -0.00838 0.02170
Co9 -0.00074 0.00012 -0.00051
Co10 0.00051 0.00019 -0.00378

F20 moved by -0.00154 -0.00263 -0.01469
F1 -0.00763 0.00057 -0.00770
F2 0.00108 -0.00093 -0.00036
F3 0.00044 -0.00101 0.00013
F4 0.00147 -0.00094 -0.00038
F5 -0.00057 0.00043 -0.00091
F6 0.00164 0.00046 -0.00176
F7 -0.00022 -0.00261 0.00077
F8 0.00313 0.00615 -0.00127
F9 0.00010 0.00039 -0.00356
F10 -0.00116 0.00067 0.00400
F11 0.00665 -0.00329 -0.01341
F12 0.00164 0.00431 -0.00015
F13 -0.00071 -0.00171 -0.00082
F14 -0.00030 -0.00053 -0.00132
F15 -0.00060 -0.00085 0.00014
F16 -0.00099 -0.00003 -0.00085
F17 -0.00082 0.00286 -0.00090
F18 -0.00147 0.00063 -0.00233
F19 0.00002 -0.00103 -0.00294
F20 0.00871 0.03022 0.04620
F21 -0.00060 -0.00033 0.00058
F22 -0.00053 0.00203 -0.00123
F23 0.00156 0.00145 0.00164
F24 -0.00002 0.00056 0.00000
F25 -0.00058 0.00042 -0.00069
F26 -0.00146 -0.00464 -0.00029
F27 -0.00264 0.00156 0.00331
F28 0.00396 0.00205 0.00257
F29 0.00018 0.00083 -0.00152
F30 0.00067 0.00585 0.00138
F31 -0.00006 0.00013 0.00114
F32 -0.00124 -0.00970 -0.00475
F33 0.00101 0.00133 -0.00087
F34 -0.00050 -0.00027 -0.00058
F35 0.00057 0.00001 -0.00009
F36 -0.00154 0.00026 0.00016
F37 0.00233 -0.00081 -0.00223
F38 -0.00167 -0.00101 0.00111
F39 -0.00021 -0.00119 -0.00217
F40 0.00265 -0.00361 -0.00280
V1 -0.00067 -0.00176 -0.00059
V2 0.00015 -0.00344 0.00744
Co1 -0.00024 0.00183 0.00066
Co2 -0.00020 0.00209 0.00262
Co3 0.00898 -0.03378 -0.01888
Co4 0.00112 0.00362 0.00631
Co5 -0.00114 0.00061 0.00346
Co6 0.00079 -0.00476 0.00450
Co7 0.00022 -0.00023 0.00160
Co8 -0.02083 0.01014 -0.01759
Co9 -0.00079 -0.00222 0.00016
Co10 0.00028 -0.00079 0.00302

F21 moved by 0.01500 0.00000 -0.00002
F1 0.00067 -0.00298 0.00014
F2 0.00486 -0.00012 -0.00370
F3 0.01562 -0.02131 -0.01677
F4 0.00202 -0.00168 0.00005
F5 -0.00169 -0.00045 0.00016
F6 0.00133 0.00026 -0.00097
F7 -0.00033 -0.00232 0.00097
F8 0.00270 0.00496 -0.00065
F9 0.00034 -0.00115 -0.00334
F10 -0.00250 -0.00415 -0.00278
F11 -0.00091 -0.00281 0.00193
F12 0.00096 -0.00014 -0.00420
F13 -0.00495 -0.00745 0.00066
F14 0.00086 -0.00193 0.00001
F15 -0.00117 -0.00171 0.00072
F16 -0.00094 0.00008 -0.00067
F17 -0.00097 0.00342 -0.00066
F18 -0.00016 -0.00077 0.00219
F19 -0.00049 -0.00185 0.00019
F20 0.00206 -0.00302 -0.00225
F21 -0.15575 0.09415 -0.00676
F22 0.00414 -0.00686 -0.00416
F23 0.00015 -0.00118 -0.00014
F24 -0.00231 0.00268 0.00114
F25 -0.00118 -0.00030 -0.00109
F26 -0.00127 -0.00426 0.00055
F27 -0.00475 0.00147 0.00631
F28 0.00433 0.00242 0.00311
F29 -0.00044 0.00671 0.02867
F30 0.00028 -0.00863 0.00840
F31 0.04167 0.01215 0.00032
F32 0.00155 0.00103 0.00042
F33 -0.00508 0.00031 -0.00121
F34 0.00003 -0.00047 -0.00078
F35 0.00279 0.00200 0.00044
F36 0.00159 -0.00079 0.00422
F37 0.00126 -0.00011 0.00082
F38 -0.00156 -0.00080 0.00101
F39 0.00362 -0.00337 -0.01798
F40 -0.00064 -0.00136 -0.00304
V1 -0.00079 -0.00347 -0.00208
V2 -0.00056 -0.00139 -0.00230
Co1 0.06778 -0.04230 0.01915
Co2 -0.00031 0.00345 -0.00207
Co3 -0.00360 0.00870 0.00357
Co4 0.00397 0.00226 0.00058
Co5 -0.00082 0.00226 0.00271
Co6 -0.00189 0.00728 0.00136
Co7 0.00008 -0.00115 0.00617
Co8 0.00232 0.00841 -0.00204
Co9 0.02672 -0.03526 -0.00592
Co10 0.00134 0.00153 -0.01040

F21 moved by -0.01500 0.00000 0.00002
F1 -0.00124 0.00278 0.00073
F2 -0.00258 -0.00058 0.00453
F3 -0.01739 0.02130 0.01797
F4 0.00069 0.00031 0.00045
F5 0.00078 0.00163 -0.00061
F6 0.00111 0.00011 -0.00013
F7 -0.00002 -0.00329 0.00097
F8 0.00268 0.00507 -0.00073
F9 -0.00052 0.00112 0.00092
F10 0.00176 0.00222 -0.00264
F11 0.00069 0.00346 -0.00133
F12 -0.00033 0.00061 -0.00139
F13 0.00495 0.00591 -0.00114
F14 -0.00185 0.00157 -0.00126
F15 0.00008 0.00030 0.00082
F16 -0.00046 0.00041 0.00130
F17 -0.00098 0.00344 -0.00059
F18 -0.00101 0.00045 -0.00127
F19 0.00014 0.00005 -0.00005
F20 -0.00212 0.00325 -0.00314
F21 0.15802 -0.09463 0.01063
F22 -0.00451 0.00898 0.00213
F23 -0.00065 0.00083 -0.00223
F24 0.00259 -0.00197 -0.00025
F25 -0.00016 0.00067 0.00074
F26 -0.00110 -0.00339 0.00036
F27 -0.00479 0.00169 0.00606
F28 0.00401 0.00211 0.00267
F29 0.00106 -0.00562 -0.03116
F30 0.00143 0.01434 -0.00794
F31 -0.04192 -0.01178 0.00236
F32 -0.00007 -0.00084 -0.00155
F33 0.00651 0.00122 0.00014
F34 -0.00090 -0.00030 0.00058
F35 -0.00205 -0.00262 0.00041
F36 0.00108 -0.00032 0.00363
F37 0.00122 0.00015 0.00034
F38 -0.00194 -0.00111 0.00144
F39 -0.00443 0.00076 0.01631
F40 -0.00003 -0.00033 -0.00522
V1 -0.00056 -0.00169 -0.00280
V2 0.00067 -0.00356 0.00008
Co1 -0.07421 0.04667 -0.02147
Co2 0.00060 -0.00173 -0.00104
Co3 0.00598 -0.01087 -0.00242
Co4 -0.00450 -0.00067 0.00035
Co5 -0.00112 -0.00045 -0.00186
Co6 0.00290 -0.00693 0.00359
Co7 0.00062 0.00148 -0.00785
Co8 -0.00197 -0.00673 0.00596
Co9 -0.02561 0.02905 0.00411
Co10 -0.00057 -0.00255 0.01047

F21 moved by 0.00000 0.01500 0.00000
F1 -0.00251 0.00538 0.00115
F2 0.00064 0.00130 0.00072
F3 -0.01505 0.01424 0.01411
F4 0.00042 0.00063 0.00041
F5 0.00017 0.00116 -0.00114
F6 0.00104 0.00012 0.00005
F7 -0.00001 -0.00330 0.00106
F8 0.00271 0.00510 -0.00068
F9 -0.00056 0.00235 0.00194
F10 0.00215 0.00305 -0.00257
F11 0.00223 0.00570 -0.00120
F12 0.00008 0.00079 -0.00123
F13 0.00013 0.01424 -0.00601
F14 -0.00107 0.00050 -0.00158
F15 0.00038 0.00059 0.00069
F16 -0.00040 0.00048 0.00150
F17 -0.00096 0.00341 -0.00056
F18 -0.00085 0.00014 -0.00067
F19 0.00044 0.00110 -0.00220
F20 -0.00252 0.00441 -0.00298
F21 0.09201 -0.14860 -0.02021
F22 -0.00803 0.00862 0.00057
F23 -0.00067 0.00178 -0.00263
F24 0.00211 -0.00174 0.00010
F25 -0.00030 0.00070 0.00096
F26 -0.00106 -0.00337 0.00037
F27 -0.00485 0.00175 0.00618
F28 0.00408 0.00209 0.00278
F29 0.00144 -0.00546 -0.01608
F30 -0.00015 0.02064 -0.01338
F31 -0.01186 -0.01220 0.00325
F32 0.00283 0.00481 0.00056
F33 0.00869 0.01744 0.00643
F34 -0.00082 -0.00006 0.00083
F35 -0.00165 -0.00246 0.00064
F36 0.00113 -0.00031 0.00364
F37 0.00135 0.00007 0.00011
F38 -0.00204 -0.00117 0.00158
F39 -0.00473 -0.00217 0.01384
F40 0.00000 -0.00007 -0.00556
V1 -0.00058 -0.00155 -0.00341
V2 0.00036 -0.00362 -0.00024
Co1 -0.02401 0.04110 -0.01079
Co2 0.00013 -0.00176 0.00088
Co3 0.00259 -0.01223 -0.00419
Co4 -0.00557 -0.01317 0.00200
Co5 -0.00103 -0.00137 -0.00260
Co6 0.00071 -0.01371 0.00433
Co7 0.00062 0.00146 -0.00746
Co8 -0.00217 -0.01064 0.00707
Co9 -0.03514 0.07349 0.02245
Co10 0.00012 0.00032 0.00714

F21 moved by 0.00000 -0.01500 0.00000
F1 0.00193 -0.00560 -0.00023
F2 0.00066 -0.00150 -0.00023
F3 0.01411 -0.01538 -0.01445
F4 0.00231 -0.00202 0.00008
F5 -0.00118 -0.00010 0.00068
F6 0.00141 0.00027 -0.00118
F7 -0.00034 -0.00228 0.00089
F8 0.00267 0.00492 -0.00070
F9 0.00039 -0.00239 -0.00452
F10 -0.00300 -0.00515 -0.00285
F11 -0.00242 -0.00513 0.00195
F12 0.00061 -0.00036 -0.00443
F13 -0.00039 -0.01520 0.00535
F14 0.00019 -0.00102 0.00031
F15 -0.00148 -0.00202 0.00083
F16 -0.00099 0.00003 -0.00085
F17 -0.00098 0.00346 -0.00070
F18 -0.00028 -0.00050 0.00170
F19 -0.00078 -0.00287 0.00217
F20 0.00257 -0.00433 -0.00237
F21 -0.09674 0.15397 0.02454
F22 0.00784 -0.00650 -0.00270
F23 0.00018 -0.00218 0.00031
F24 -0.00193 0.00255 0.00084
F25 -0.00103 -0.00028 -0.00135
F26 -0.00132 -0.00430 0.00054
F27 -0.00469 0.00140 0.00620
F28 0.00429 0.00244 0.00301
F29 -0.00115 0.00695 0.01556
F30 0.00194 -0.01542 0.01442
F31 0.01218 0.01305 -0.00092
F32 -0.00119 -0.00450 -0.00139
F33 -0.00759 -0.01658 -0.00795
F34 -0.00008 -0.00065 -0.00105
F35 0.00248 0.00192 0.00023
F36 0.00155 -0.00082 0.00422
F37 0.00115 -0.00005 0.00104
F38 -0.00146 -0.00074 0.00087
F39 0.00408 -0.00058 -0.01563
F40 -0.00068 -0.00164 -0.00263
V1 -0.00081 -0.00368 -0.00150
V2 -0.00030 -0.00124 -0.00205
Co1 0.02182 -0.04045 0.01046
Co2 0.00013 0.00362 -0.00384
Co3 -0.00062 0.01069 0.00541
Co4 0.00519 0.01426 -0.00132
Co5 -0.00090 0.00312 0.00360
Co6 0.00040 0.01428 0.00063
Co7 0.00008 -0.00130 0.00586
Co8 0.00259 0.01267 -0.00342
Co9 0.03892 -0.08183 -0.02582
Co10 0.00066 -0.00102 -0.00765

F21 moved by 0.00154 0.00263 0.01469
F1 -0.00095 0.00030 -0.00062
F2 -0.00302 0.00091 -0.00379
F3 -0.00122 -0.00071 -0.00451
F4 0.00135 -0.00068 0.00033
F5 -0.00151 -0.00067 -0.00008
F6 0.00078 -0.00005 0.00068
F7 -0.00023 -0.00254 0.00143
F8 0.00271 0.00497 -0.00032
F9 -0.00006 0.00040 -0.00194
F10 -0.00052 -0.00107 -0.00267
F11 0.00049 0.00136 -0.00057
F12 0.00063 0.00054 -0.00266
F13 -0.00045 -0.00340 -0.00259
F14 0.00065 -0.00178 -0.00045
F15 -0.00048 -0.00076 0.00082
F16 -0.00009 0.00095 0.00230
F17 -0.00088 0.00327 -0.00021
F18 0.00003 -0.00097 0.00262
F19 -0.00008 -0.00043 -0.00217
F20 0.00021 -0.00004 -0.00254
F21 -0.00884 -0.03847 -0.06264
F22 -0.00353 0.00258 -0.00382
F23 -0.00064 -0.00072 -0.00333
F24 -0.00044 0.00081 0.00137
F25 -0.00021 0.00104 0.00009
F26 -0.00117 -0.00397 0.00079
F27 -0.00523 0.00172 0.00693
F28 0.00500 0.00259 0.00410
F29 0.00687 0.00060 0.02105
F30 0.00027 -0.00271 0.00087
F31 0.00163 -0.00251 -0.00590
F32 0.00202 0.00360 -0.00134
F33 0.00405 0.00984 0.00012
F34 -0.00099 0.00060 0.00029
F35 0.00087 0.00000 0.00128
F36 0.00187 -0.00081 0.00465
F37 0.00098 0.00014 0.00148
F38 -0.00241 -0.00112 0.00218
F39 -0.00450 0.00179 0.00710
F40 -0.00047 -0.00123 -0.00370
V1 -0.00113 -0.00302 -0.00720
V2 -0.00042 -0.00199 -0.00468
Co1 0.02832 -0.01410 0.02490
Co2 -0.00008 0.00240 -0.00127
Co3 -0.00050 -0.00220 0.00020
Co4 0.00100 -0.00346 0.00526
Co5 -0.00093 -0.00030 -0.00042
Co6 -0.00016 -0.00235 0.00749
Co7 0.00039 -0.00236 -0.00445
Co8 0.00142 0.00331 0.00170
Co9 -0.02153 0.04726 0.03106
Co10 0.00108 0.00338 -0.00725

F21 moved by -0.00154 -0.00263 -0.01469
F1 0.00036 -0.00051 0.00158
F2 0.00374 -0.00081 0.00384
F3 0.00095 -0.00123 0.00353
F4 0.00138 -0.00072 0.00015
F5 0.00045 0.00170 -0.00040
F6 0.00167 0.00043 -0.00180
F7 -0.00013 -0.00303 0.00052
F8 0.00267 0.00505 -0.00106
F9 -0.00012 -0.00044 -0.00063
F10 -0.00036 -0.00105 -0.00275
F11 -0.00065 -0.00077 0.00138
F12 0.00009 -0.00009 -0.00305
F13 0.00029 0.00200 0.00196
F14 -0.00148 0.00121 -0.00082
F15 -0.00062 -0.00067 0.00069
F16 -0.00129 -0.00043 -0.00166
F17 -0.00107 0.00359 -0.00104
F18 -0.00115 0.00059 -0.00158
F19 -0.00027 -0.00131 0.00205
F20 -0.00015 0.00011 -0.00280
F21 0.00749 0.03890 0.06350
F22 0.00323 -0.00044 0.00189
F23 0.00016 0.00030 0.00105
F24 0.00057 0.00003 -0.00041
F25 -0.00111 -0.00061 -0.00050
F26 -0.00121 -0.00371 0.00012
F27 -0.00431 0.00143 0.00544
F28 0.00337 0.00195 0.00171
F29 -0.00734 0.00175 -0.02146
F30 0.00187 0.00824 -0.00051
F31 -0.00119 0.00339 0.00839
F32 -0.00037 -0.00327 0.00054
F33 -0.00300 -0.00887 -0.00150
F34 0.00009 -0.00130 -0.00051
F35 -0.00002 -0.00051 -0.00040
F36 0.00081 -0.00032 0.00321
F37 0.00152 -0.00012 -0.00034
F38 -0.00110 -0.00078 0.00028
F39 0.00388 -0.00454 -0.00922
F40 -0.00019 -0.00050 -0.00453
V1 -0.00026 -0.00223 0.00226
V2 0.00047 -0.00287 0.00240
Co1 -0.02872 0.01390 -0.02411
Co2 0.00032 -0.00050 -0.00162
Co3 0.00228 0.00078 0.00103
Co4 -0.00108 0.00420 -0.00468
Co5 -0.00099 0.00205 0.00144
Co6 0.00135 0.00298 -0.00259
Co7 0.00030 0.00248 0.00299
Co8 -0.00109 -0.00134 0.00198
Co9 0.02024 -0.05007 -0.03046
Co10 -0.00030 -0.00400 0.00647

F22 moved by 0.01500 0.00000 -0.00002
F1 0.01135 -0.00183 0.00131
F2 0.00118 -0.00191 -0.00018
F3 0.00078 -0.00327 -0.00196
F4 0.00225 -0.00114 -0.00056
F5 -0.00095 -0.00040 -0.00007
F6 0.00179 0.00065 -0.00147
F7 -0.00014 -0.00270 0.00101
F8 0.00265 0.00479 -0.00058
F9 0.00954 -0.00807 -0.01671
F10 -0.00012 -0.00143 -0.00216
F11 -0.00462 -0.00734 0.00395
F12 0.00032 -0.00021 -0.00251
F13 -0.00104 -0.00291 -0.00012
F14 -0.00001 -0.00135 -0.00073
F15 -0.00119 -0.00109 0.00033
F16 -0.00053 0.00073 0.00137
F17 -0.00096 0.00368 -0.00069
F18 -0.00038 -0.00053 0.00107
F19 -0.00019 0.00009 -0.00020
F20 -0.00024 0.00028 -0.00227
F21 0.00383 -0.00801 -0.00177
F22 -0.20037 0.10344 -0.02189
F23 0.00974 0.00072 0.01590
F24 0.00061 -0.00004 0.00093
F25 0.00222 0.00171 0.00234
F26 -0.00120 -0.00397 0.00046
F27 -0.00484 0.00157 0.00635
F28 0.00421 0.00231 0.00282
F29 -0.00004 0.00066 0.00138
F30 0.00860 0.00495 -0.01808
F31 -0.00477 0.00002 0.00122
F32 0.00050 -0.00101 0.00020
F33 0.03592 0.01097 0.00071
F34 -0.00161 0.00191 -0.00280
F35 -0.00024 -0.00078 0.00105
F36 0.00151 -0.00064 0.00412
F37 0.00131 -0.00018 0.00051
F38 -0.00165 -0.00091 0.00122
F39 0.00030 -0.01002 0.00974
F40 0.00051 -0.00033 -0.00394
V1 -0.00144 -0.00326 -0.00245
V2 -0.00023 -0.00186 -0.00185
Co1 -0.00287 0.00567 -0.00122
Co2 0.00022 0.00283 -0.00137
Co3 0.00081 0.00236 -0.00167
Co4 0.00135 0.00391 0.00257
Co5 -0.00338 -0.00313 0.00708
Co6 0.11721 -0.05927 0.03254
Co7 0.00228 -0.00179 -0.00702
Co8 -0.00816 -0.00358 0.00079
Co9 0.01985 -0.02231 -0.00525
Co10 0.00029 0.00200 -0.00146

F22 moved by -0.01500 0.00000 0.00002
F1 -0.01192 0.00140 -0.00022
F2 -0.00042 0.00209 0.00042
F3 -0.00122 0.00146 0.00092
F4 0.00050 -0.00025 0.00103
F5 -0.00011 0.00143 -0.00041
F6 0.00066 -0.00026 0.00034
F7 -0.00022 -0.00287 0.00094
F8 0.00273 0.00522 -0.00080
F9 -0.00957 0.00780 0.01373
F10 -0.00077 -0.00072 -0.00325
F11 0.00432 0.00794 -0.00316
F12 0.00039 0.00064 -0.00318
F13 0.00088 0.00151 -0.00045
F14 -0.00083 0.00077 -0.00054
F15 0.00007 -0.00033 0.00118
F16 -0.00085 -0.00022 -0.00073
F17 -0.00098 0.00318 -0.00056
F18 -0.00074 0.00015 -0.00002
F19 -0.00013 -0.00178 0.00009
F20 0.00032 -0.00024 -0.00307
F21 -0.00481 0.00786 0.00319
F22 0.19102 -0.09761 0.01567
F23 -0.01015 -0.00110 -0.01789
F24 -0.00047 0.00088 0.00003
F25 -0.00354 -0.00128 -0.00278
F26 -0.00117 -0.00372 0.00046
F27 -0.00470 0.00158 0.00603
F28 0.00416 0.00224 0.00299
F29 0.00007 0.00135 -0.00133
F30 -0.00675 0.00050 0.01886
F31 0.00490 0.00051 0.00101
F32 0.00114 0.00127 -0.00098
F33 -0.03476 -0.00938 -0.00193
F34 0.00065 -0.00258 0.00262
F35 0.00111 0.00026 -0.00017
F36 0.00118 -0.00049 0.00375
F37 0.00119 0.00020 0.00063
F38 -0.00185 -0.00099 0.00123
F39 -0.00082 0.00737 -0.01170
F40 -0.00118 -0.00139 -0.00425
V1 0.00004 -0.00200 -0.00248
V2 0.00028 -0.00298 -0.00045
Co1 0.00247 -0.00576 0.00145
Co2 0.00002 -0.00094 -0.00153
Co3 0.00099 -0.00373 0.00293
Co4 -0.00155 -0.00317 -0.00196
Co5 0.00149 0.00477 -0.00600
Co6 -0.10572 0.05394 -0.02429
Co7 -0.00164 0.00196 0.00548
Co8 0.00848 0.00561 0.00282
Co9 -0.02272 0.02246 0.00562
Co10 0.00050 -0.00259 0.00072

F22 moved by 0.00000 0.01500 0.00000
F1 -0.00239 0.00136 -0.00518
F2 -0.00173 0.00450 0.00014
F3 -0.00161 0.00336 0.00188
F4 0.00086 -0.00053 0.00125
F5 0.00056 0.00256 -0.00035
F6 0.00068 -0.00042 0.00050
F7 -0.00022 -0.00289 0.00092
F8 0.00274 0.00536 -0.00083
F9 -0.00974 0.00322 0.01392
F10 -0.00087 -0.00113 -0.00368
F11 -0.00129 0.01440 -0.00889
F12 0.00035 0.00086 -0.00342
F13 0.00215 0.00374 -0.00074
F14 -0.00143 0.00166 -0.00048
F15 -0.00031 -0.00057 0.00156
F16 -0.00110 -0.00054 -0.00098
F17 -0.00095 0.00302 -0.00051
F18 -0.00084 0.00037 -0.00027
F19 0.00117 0.00512 0.00323
F20 0.00059 -0.00060 -0.00361
F21 -0.00844 0.00742 0.00173
F22 0.10142 -0.14260 -0.01207
F23 -0.00498 -0.00304 -0.01049
F24 -0.00066 0.00102 -0.00027
F25 -0.00269 -0.00319 -0.00039
F26 -0.00119 -0.00366 0.00050
F27 -0.00472 0.00159 0.00601
F28 0.00417 0.00223 0.00306
F29 0.00019 0.00229 -0.00232
F30 -0.00704 -0.00576 0.01595
F31 0.00680 0.01493 0.00587
F32 0.00114 0.00206 -0.00169
F33 -0.00851 -0.00947 -0.00025
F34 0.00220 -0.00391 -0.00163
F35 0.00134 0.00055 -0.00047
F36 0.00116 -0.00049 0.00377
F37 0.00099 0.00043 0.00112
F38 -0.00190 -0.00100 0.00128
F39 -0.00633 0.01478 -0.02124
F40 -0.00092 -0.00161 -0.00418
V1 0.00021 -0.00174 -0.00268
V2 0.00055 -0.00329 -0.00053
Co1 0.00103 -0.01273 0.00241
Co2 0.00024 -0.00303 -0.00462
Co3 0.00167 -0.00529 0.00513
Co4 -0.00326 -0.01285 0.00078
Co5 0.00013 0.00712 -0.00639
Co6 -0.03580 0.04197 -0.00899
Co7 -0.00003 0.00564 0.00841
Co8 0.00505 0.00827 0.00483
Co9 -0.02882 0.06517 0.02104
Co10 0.00035 -0.00466 0.00182

F22 moved by 0.00000 -0.01500 0.00000
F1 0.00170 -0.00144 0.00628
F2 0.00246 -0.00429 0.00011
F3 0.00117 -0.00514 -0.00288
F4 0.00187 -0.00086 -0.00078
F5 -0.00162 -0.00152 -0.00013
F6 0.00177 0.00081 -0.00163
F7 -0.00013 -0.00268 0.00103
F8 0.00264 0.00466 -0.00055
F9 0.00961 -0.00321 -0.01688
F10 0.00000 -0.00099 -0.00174
F11 0.00129 -0.01416 0.01001
F12 0.00037 -0.00042 -0.00227
F13 -0.00229 -0.00511 0.00017
F14 0.00060 -0.00224 -0.00080
F15 -0.00079 -0.00084 -0.00005
F16 -0.00029 0.00104 0.00162
F17 -0.00100 0.00384 -0.00075
F18 -0.00029 -0.00074 0.00131
F19 -0.00156 -0.00699 -0.00344
F20 -0.00054 0.00068 -0.00173
F21 0.00739 -0.00769 -0.00031
F22 -0.09946 0.13962 0.00699
F23 0.00459 0.00264 0.00810
F24 0.00079 -0.00019 0.00123
F25 0.00137 0.00360 0.00003
F26 -0.00118 -0.00402 0.00041
F27 -0.00482 0.00156 0.00635
F28 0.00420 0.00231 0.00274
F29 -0.00015 -0.00028 0.00235
F30 0.00877 0.01110 -0.01525
F31 -0.00643 -0.01396 -0.00337
F32 0.00048 -0.00178 0.00092
F33 0.00970 0.01047 -0.00095
F34 -0.00313 0.00321 0.00149
F35 -0.00047 -0.00106 0.00134
F36 0.00152 -0.00064 0.00409
F37 0.00152 -0.00042 0.00001
F38 -0.00159 -0.00090 0.00117
F39 0.00544 -0.01703 0.01878
F40 0.00024 -0.00011 -0.00403
V1 -0.00159 -0.00350 -0.00224
V2 -0.00050 -0.00157 -0.00174
Co1 -0.00150 0.01255 -0.00216
Co2 0.00000 0.00491 0.00176
Co3 0.00014 0.00388 -0.00394
Co4 0.00315 0.01354 -0.00026
Co5 -0.00203 -0.00549 0.00742
Co6 0.03868 -0.04163 0.01463
Co7 0.00070 -0.00538 -0.00988
Co8 -0.00462 -0.00627 -0.00108
Co9 0.02338 -0.06195 -0.01896
Co10 0.00045 0.00406 -0.00253

F22 moved by 0.00154 0.00263 0.01469
F1 0.00009 -0.00317 -0.00250
F2 -0.00014 0.00081 -0.00077
F3 -0.00039 -0.00053 -0.00068
F4 0.00067 0.00037 0.00068
F5 -0.00017 0.00113 -0.00033
F6 0.00035 -0.00028 0.00173
F7 -0.00016 -0.00294 0.00136
F8 0.00261 0.00484 -0.00036
F9 -0.00462 0.00284 0.00038
F10 -0.00108 -0.00239 -0.00241
F11 -0.00060 -0.00302 -0.00206
F12 0.00023 -0.00018 -0.00223
F13 0.00038 0.00030 -0.00129
F14 -0.00078 0.00026 -0.00077
F15 0.00013 0.00048 0.00116
F16 -0.00025 0.00037 0.00205
F17 -0.00100 0.00342 -0.00013
F18 -0.00026 -0.00042 0.00141
F19 0.00095 0.00362 -0.00139
F20 0.00087 -0.00147 -0.00241
F21 -0.00450 0.00193 -0.00229
F22 -0.02037 -0.02327 -0.07187
F23 0.00746 -0.00139 0.00950
F24 0.00058 -0.00045 0.00048
F25 0.00121 -0.00121 0.00311
F26 -0.00112 -0.00361 0.00091
F27 -0.00532 0.00171 0.00698
F28 0.00487 0.00260 0.00400
F29 0.00030 0.00067 -0.00275
F30 -0.00951 0.00507 0.01463
F31 0.00181 0.00856 0.00069
F32 0.00049 0.00026 -0.00142
F33 0.00153 -0.00117 -0.00582
F34 -0.00342 -0.00145 0.00668
F35 0.00001 -0.00117 0.00062
F36 0.00192 -0.00085 0.00484
F37 0.00074 0.00054 0.00188
F38 -0.00239 -0.00112 0.00207
F39 0.00304 -0.00701 -0.00520
F40 -0.00049 -0.00087 -0.00242
V1 -0.00054 -0.00261 -0.00718
V2 0.00018 -0.00232 -0.00486
Co1 -0.00005 -0.00270 0.00462
Co2 0.00016 -0.00191 -0.00254
Co3 0.00154 0.00111 0.00055
Co4 -0.00038 -0.00168 0.00691
Co5 0.00078 -0.00216 -0.00396
Co6 0.04250 -0.01671 0.02382
Co7 -0.00088 0.00630 -0.00423
Co8 -0.00066 0.00654 -0.00216
Co9 -0.01670 0.03433 0.03242
Co10 0.00034 -0.00003 0.00051

F22 moved by -0.00154 -0.00263 -0.01469
F1 -0.00077 0.00304 0.00330
F2 0.00088 -0.00061 0.00101
F3 -0.00003 -0.00126 -0.00036
F4 0.00207 -0.00178 -0.00020
F5 -0.00089 -0.00011 -0.00014
F6 0.00211 0.00067 -0.00287
F7 -0.00020 -0.00263 0.00058
F8 0.00276 0.00517 -0.00102
F9 0.00458 -0.00308 -0.00290
F10 0.00020 0.00024 -0.00301
F11 0.00042 0.00357 0.00276
F12 0.00048 0.00062 -0.00348
F13 -0.00053 -0.00167 0.00072
F14 -0.00005 -0.00085 -0.00050
F15 -0.00124 -0.00192 0.00035
F16 -0.00114 0.00015 -0.00141
F17 -0.00094 0.00345 -0.00112
F18 -0.00087 0.00004 -0.00036
F19 -0.00133 -0.00544 0.00130
F20 -0.00080 0.00152 -0.00295
F21 0.00356 -0.00228 0.00350
F22 0.02142 0.02422 0.07075
F23 -0.00758 0.00103 -0.01136
F24 -0.00044 0.00130 0.00048
F25 -0.00262 0.00167 -0.00363
F26 -0.00125 -0.00408 0.00001
F27 -0.00421 0.00144 0.00539
F28 0.00349 0.00194 0.00180
F29 -0.00025 0.00135 0.00282
F30 0.01111 0.00061 -0.01364
F31 -0.00144 -0.00770 0.00169
F32 0.00113 0.00001 0.00063
F33 -0.00031 0.00240 0.00454
F34 0.00264 0.00081 -0.00714
F35 0.00085 0.00066 0.00026
F36 0.00076 -0.00028 0.00302
F37 0.00177 -0.00053 -0.00075
F38 -0.00110 -0.00078 0.00037
F39 -0.00379 0.00439 0.00348
F40 -0.00017 -0.00086 -0.00579
V1 -0.00086 -0.00264 0.00229
V2 -0.00014 -0.00252 0.00258
Co1 -0.00051 0.00252 -0.00437
Co2 0.00009 0.00383 -0.00035
Co3 0.00028 -0.00248 0.00072
Co4 0.00029 0.00236 -0.00643
Co5 -0.00273 0.00396 0.00502
Co6 -0.04200 0.01726 -0.01998
Co7 0.00157 -0.00627 0.00271
Co8 0.00092 -0.00444 0.00584
Co9 0.01433 -0.03546 -0.03292
Co10 0.00045 -0.00057 -0.00128

F23 moved by 0.01500 0.00000 -0.00002
F1 0.01423 -0.01864 -0.01631
F2 0.00067 0.00003 -0.00014
F3 0.00006 -0.00189 -0.00193
F4 0.00089 -0.00024 0.00077
F5 -0.00051 0.00060 -0.00009
F6 0.00077 -0.00013 0.00069
F7 -0.00018 -0.00281 0.00120
F8 0.00258 0.00472 -0.00040
F9 -0.00331 0.00232 0.00463
F10 -0.00636 -0.00797 -0.00132
F11 0.00464 0.01180 0.00282
F12 0.00016 -0.00037 -0.00267
F13 -0.00040 -0.00103 -0.00064
F14 -0.00046 -0.00008 -0.00045
F15 -0.00016 -0.00030 0.00112
F16 -0.00041 0.00048 0.00133
F17 -0.00101 0.00354 -0.00035
F18 -0.00022 -0.00051 0.00161
F19 0.00034 -0.00046 -0.00090
F20 0.01097 -0.00145 -0.00533
F21 -0.00009 -0.00056 0.00029
F22 0.00991 -0.00382 0.00628
F23 -0.12172 0.03350 -0.01750
F24 0.00022 0.00020 0.00069
F25 -0.00078 -0.00014 0.00016
F26 -0.00124 -0.00395 0.00091
F27 -0.00521 0.00157 0.00689
F28 0.00470 0.00259 0.00357
F29 -0.00005 0.00085 0.00010
F30 0.02150 0.01189 -0.00675
F31 0.00082 -0.00174 0.00187
F32 0.00097 0.00005 -0.00157
F33 0.00091 0.00293 -0.00633
F34 -0.00036 -0.00067 0.00048
F35 0.00027 -0.00055 0.00071
F36 0.00175 -0.00088 0.00473
F37 0.00081 0.00036 0.00167
F38 -0.00196 -0.00099 0.00151
F39 -0.00023 -0.00189 -0.00051
F40 0.00167 -0.00067 0.00586
V1 -0.00091 -0.00301 -0.00487
V2 0.00030 -0.00154 -0.00452
Co1 0.00036 0.00132 0.00099
Co2 0.00017 -0.00002 -0.00246
Co3 0.00221 -0.00013 0.00556
Co4 -0.00524 0.00218 0.00306
Co5 -0.00044 0.00144 -0.00314
Co6 0.01366 -0.01267 -0.02027
Co7 0.00015 0.00089 -0.00252
Co8 0.06154 -0.01566 0.03790
Co9 -0.00648 0.00155 0.00494
Co10 0.00048 0.00000 -0.00138

F23 moved by -0.01500 0.00000 0.00002
F1 -0.01469 0.01801 0.01678
F2 0.00007 0.00017 0.00038
F3 -0.00048 0.00009 0.00088
F4 0.00184 -0.00116 -0.00028
F5 -0.00055 0.00044 -0.00038
F6 0.00168 0.00051 -0.00180
F7 -0.00017 -0.00276 0.00075
F8 0.00280 0.00529 -0.00097
F9 0.00306 -0.00236 -0.00732
F10 0.00533 0.00589 -0.00417
F11 -0.00465 -0.01123 -0.00207
F12 0.00056 0.00080 -0.00303
F13 0.00026 -0.00035 0.00007
F14 -0.00037 -0.00050 -0.00082
F15 -0.00095 -0.00112 0.00039
F16 -0.00097 0.00004 -0.00068
F17 -0.00094 0.00333 -0.00090
F18 -0.00090 0.00013 -0.00055
F19 -0.00068 -0.00127 0.00080
F20 -0.01090 0.00128 0.00012
F21 -0.00088 0.00029 0.00103
F22 -0.00996 0.00572 -0.00867
F23 0.11658 -0.03200 0.01086
F24 -0.00008 0.00063 0.00027
F25 -0.00055 0.00057 -0.00055
F26 -0.00114 -0.00373 0.00001
F27 -0.00433 0.00158 0.00549
F28 0.00368 0.00196 0.00225
F29 0.00009 0.00117 -0.00004
F30 -0.01935 -0.00602 0.00716
F31 -0.00058 0.00244 0.00041
F32 0.00065 0.00021 0.00076
F33 0.00022 -0.00181 0.00512
F34 -0.00054 -0.00003 -0.00069
F35 0.00059 0.00003 0.00017
F36 0.00094 -0.00025 0.00315
F37 0.00169 -0.00034 -0.00052
F38 -0.00154 -0.00091 0.00094
F39 -0.00047 -0.00077 -0.00136
F40 -0.00231 -0.00109 -0.01381
V1 -0.00049 -0.00225 -0.00008
V2 -0.00025 -0.00328 0.00219
Co1 -0.00085 -0.00146 -0.00073
Co2 0.00007 0.00191 -0.00044
Co3 -0.00047 -0.00120 -0.00424
Co4 0.00508 -0.00147 -0.00251
Co5 -0.00148 0.00029 0.00414
Co6 -0.01316 0.01382 0.02664
Co7 0.00054 -0.00076 0.00101
Co8 -0.05637 0.01570 -0.03072
Co9 0.00501 -0.00360 -0.00505
Co10 0.00031 -0.00059 0.00063

F23 moved by 0.00000 0.01500 0.00000
F1 -0.01666 0.01123 0.00992
F2 -0.00051 0.00219 0.00038
F3 -0.00080 0.00128 0.00049
F4 0.00125 -0.00075 0.00058
F5 -0.00023 0.00102 -0.00018
F6 0.00095 -0.00009 0.00004
F7 -0.00028 -0.00255 0.00102
F8 0.00270 0.00508 -0.00074
F9 -0.00008 -0.00196 0.00354
F10 -0.00385 0.00921 -0.00976
F11 0.00795 0.01421 0.00624
F12 0.00057 0.00088 -0.00348
F13 0.00109 0.00125 -0.00019
F14 -0.00071 0.00031 -0.00050
F15 -0.00051 -0.00082 0.00106
F16 -0.00069 0.00021 0.00028
F17 -0.00096 0.00331 -0.00047
F18 -0.00064 -0.00004 0.00032
F19 -0.00034 -0.00058 0.00168
F20 0.00178 -0.00076 -0.00439
F21 -0.00149 0.00185 -0.00011
F22 0.00086 -0.00178 -0.00176
F23 0.03212 -0.08852 -0.04851
F24 -0.00012 0.00069 0.00035
F25 -0.00107 -0.00050 -0.00045
F26 -0.00124 -0.00400 0.00046
F27 -0.00458 0.00145 0.00588
F28 0.00440 0.00238 0.00331
F29 0.00011 0.00163 -0.00076
F30 0.00621 0.00133 -0.00012
F31 -0.00084 0.00514 -0.00145
F32 0.00089 0.00102 -0.00107
F33 0.00503 0.00109 -0.00868
F34 0.00007 -0.00125 -0.00035
F35 0.00065 0.00001 0.00025
F36 0.00137 -0.00068 0.00394
F37 0.00118 0.00010 0.00076
F38 -0.00197 -0.00092 0.00149
F39 -0.00004 -0.00083 -0.00321
F40 -0.00084 -0.00493 -0.00328
V1 -0.00040 -0.00293 -0.00372
V2 -0.00006 -0.00211 -0.00072
Co1 -0.00020 -0.00681 0.00148
Co2 0.00019 0.00012 -0.00259
Co3 -0.00090 -0.00472 0.00299
Co4 -0.00103 -0.00484 -0.00231
Co5 -0.00069 0.00333 -0.00127
Co6 -0.00365 0.03539 0.06181
Co7 0.00018 0.00062 0.00079
Co8 -0.02292 0.03150 -0.01501
Co9 -0.00168 -0.00372 0.00586
Co10 0.00041 -0.00174 0.00011

F23 moved by 0.00000 -0.01500 0.00000
F1 0.01645 -0.01155 -0.00929
F2 0.00126 -0.00201 -0.00014
F3 0.00037 -0.00305 -0.00151
F4 0.00147 -0.00063 -0.00010
F5 -0.00082 0.00001 -0.00030
F6 0.00150 0.00047 -0.00116
F7 -0.00008 -0.00302 0.00093
F8 0.00268 0.00494 -0.00064
F9 -0.00007 0.00177 -0.00607
F10 0.00316 -0.01171 0.00466
F11 -0.00843 -0.01413 -0.00581
F12 0.00014 -0.00044 -0.00222
F13 -0.00125 -0.00262 -0.00038
F14 -0.00012 -0.00088 -0.00078
F15 -0.00059 -0.00060 0.00045
F16 -0.00070 0.00030 0.00036
F17 -0.00098 0.00355 -0.00078
F18 -0.00049 -0.00034 0.00072
F19 -0.00001 -0.00114 -0.00181
F20 -0.00180 0.00083 -0.00092
F21 0.00051 -0.00211 0.00143
F22 -0.00096 0.00390 -0.00012
F23 -0.03320 0.08810 0.04717
F24 0.00026 0.00015 0.00061
F25 -0.00026 0.00092 0.00006
F26 -0.00113 -0.00368 0.00045
F27 -0.00496 0.00170 0.00649
F28 0.00397 0.00216 0.00250
F29 -0.00006 0.00039 0.00080
F30 -0.00439 0.00405 0.00073
F31 0.00099 -0.00435 0.00366
F32 0.00074 -0.00075 0.00031
F33 -0.00379 0.00007 0.00746
F34 -0.00097 0.00054 0.00013
F35 0.00021 -0.00053 0.00062
F36 0.00131 -0.00045 0.00392
F37 0.00133 -0.00008 0.00037
F38 -0.00153 -0.00098 0.00097
F39 -0.00065 -0.00182 0.00131
F40 0.00016 0.00323 -0.00497
V1 -0.00098 -0.00231 -0.00121
V2 0.00011 -0.00274 -0.00156
Co1 -0.00029 0.00664 -0.00122
Co2 0.00005 0.00176 -0.00029
Co3 0.00273 0.00328 -0.00178
Co4 0.00097 0.00558 0.00286
Co5 -0.00124 -0.00157 0.00229
Co6 0.00472 -0.03404 -0.05785
Co7 0.00051 -0.00048 -0.00226
Co8 0.02361 -0.02913 0.01888
Co9 0.00016 0.00170 -0.00611
Co10 0.00038 0.00113 -0.00083

F23 moved by 0.00154 0.00263 0.01469
F1 -0.01891 0.01077 -0.00679
F2 -0.00038 0.00155 -0.00056
F3 0.00074 -0.00304 -0.00463
F4 0.00006 0.00064 0.00200
F5 -0.00037 0.00092 0.00037
F6 -0.00046 -0.00100 0.00392
F7 -0.00028 -0.00265 0.00182
F8 0.00237 0.00416 0.00027
F9 -0.00068 0.00444 0.01093
F10 -0.00323 -0.01607 -0.00197
F11 0.01080 0.02126 -0.00314
F12 -0.00007 -0.00131 -0.00290
F13 0.00065 0.00085 -0.00115
F14 -0.00066 0.00054 0.00009
F15 0.00058 0.00038 0.00207
F16 0.00033 0.00109 0.00411
F17 -0.00109 0.00371 0.00047
F18 0.00061 -0.00124 0.00425
F19 -0.00009 0.00065 0.00044
F20 0.00558 -0.01019 -0.00468
F21 0.00039 -0.00127 -0.00153
F22 0.01732 -0.00896 0.00979
F23 -0.02219 -0.05574 -0.22512
F24 0.00051 -0.00024 0.00125
F25 -0.00157 -0.00105 0.00155
F26 -0.00117 -0.00381 0.00179
F27 -0.00618 0.00167 0.00839
F28 0.00585 0.00325 0.00534
F29 0.00006 0.00052 -0.00021
F30 0.01039 0.01296 -0.01603
F31 0.00070 -0.00017 -0.00049
F32 -0.00029 0.00092 -0.00617
F33 -0.01827 -0.01812 0.00775
F34 0.00026 -0.00138 0.00151
F35 -0.00009 -0.00113 0.00138
F36 0.00328 -0.00170 0.00686
F37 -0.00027 0.00124 0.00450
F38 -0.00291 -0.00112 0.00278
F39 -0.00127 -0.00332 0.00016
F40 0.00754 0.00147 0.01076
V1 -0.00071 -0.00411 -0.01216
V2 0.00000 -0.00011 -0.01271
Co1 -0.00109 -0.00062 0.00588
Co2 0.00048 -0.00225 -0.00590
Co3 0.00446 0.00932 0.01316
Co4 -0.00314 -0.00655 0.00418
Co5 -0.00004 0.00275 -0.01132
Co6 0.00204 0.05042 0.15790
Co7 0.00046 0.00274 -0.00675
Co8 0.00829 0.00206 0.03198
Co9 0.00101 0.00649 0.02047
Co10 0.00060 0.00038 -0.00394

F23 moved by -0.00154 -0.00263 -0.01469
F1 0.01842 -0.01102 0.00806
F2 0.00113 -0.00136 0.00083
F3 -0.00118 0.00127 0.00363
F4 0.00272 -0.00208 -0.00155
F5 -0.00069 0.00010 -0.00084
F6 0.00294 0.00142 -0.00512
F7 -0.00008 -0.00290 0.00012
F8 0.00300 0.00586 -0.00166
F9 0.00072 -0.00450 -0.01432
F10 0.00236 0.01397 -0.00357
F11 -0.01095 -0.02074 0.00411
F12 0.00079 0.00176 -0.00282
F13 -0.00080 -0.00225 0.00061
F14 -0.00016 -0.00114 -0.00137
F15 -0.00172 -0.00184 -0.00058
F16 -0.00173 -0.00058 -0.00350
F17 -0.00086 0.00316 -0.00173
F18 -0.00174 0.00086 -0.00322
F19 -0.00026 -0.00242 -0.00046
F20 -0.00549 0.01026 -0.00074
F21 -0.00138 0.00100 0.00289
F22 -0.01815 0.01123 -0.01209
F23 0.01897 0.06237 0.23871
F24 -0.00038 0.00109 -0.00028
F25 0.00028 0.00152 -0.00196
F26 -0.00121 -0.00388 -0.00088
F27 -0.00334 0.00147 0.00395
F28 0.00251 0.00128 0.00044
F29 -0.00003 0.00150 0.00032
F30 -0.00874 -0.00764 0.01672
F31 -0.00048 0.00080 0.00283
F32 0.00193 -0.00065 0.00543
F33 0.01980 0.01945 -0.00931
F34 -0.00120 0.00074 -0.00174
F35 0.00096 0.00064 -0.00051
F36 -0.00062 0.00057 0.00097
F37 0.00279 -0.00124 -0.00340
F38 -0.00057 -0.00077 -0.00035
F39 0.00059 0.00071 -0.00205
F40 -0.00801 -0.00310 -0.01858
V1 -0.00069 -0.00116 0.00736
V2 0.00004 -0.00472 0.01052
Co1 0.00064 0.00051 -0.00575
Co2 -0.00024 0.00423 0.00301
Co3 -0.00271 -0.01087 -0.01189
Co4 0.00296 0.00727 -0.00384
Co5 -0.00191 -0.00113 0.01260
Co6 -0.00040 -0.05585 -0.16898
Co7 0.00024 -0.00268 0.00530
Co8 -0.00582 -0.00096 -0.02738
Co9 -0.00248 -0.00860 -0.02111
Co10 0.00019 -0.00097 0.00319

F24 moved by 0.01500 0.00000 -0.00002
F1 0.00014 -0.00087 0.00046
F2 0.00162 -0.00050 -0.00021
F3 -0.00042 -0.00104 -0.00138
F4 0.00343 -0.00443 0.00005
F5 -0.00451 0.00105 0.00044
F6 0.00069 0.00018 -0.00101
F7 -0.00170 -0.00183 0.00058
F8 0.00364 0.00658 -0.00050
F9 -0.00042 -0.00126 -0.00010
F10 -0.00057 -0.00135 -0.00257
F11 -0.00052 -0.00048 0.00046
F12 0.00038 0.00040 -0.00300
F13 -0.00070 -0.00152 -0.00080
F14 0.00669 -0.00915 -0.00209
F15 -0.00259 -0.00463 0.00113
F16 0.00189 -0.00738 -0.01054
F17 -0.00112 0.00192 -0.00107
F18 0.00362 -0.00873 0.01291
F19 0.00033 -0.00202 -0.00087
F20 0.00022 -0.00027 -0.00254
F21 -0.00295 0.00190 0.00004
F22 0.00042 0.00033 -0.00041
F23 -0.00009 -0.00039 -0.00068
F24 -0.16231 0.11472 -0.00055
F25 -0.00404 -0.01133 0.00270
F26 -0.00111 -0.00523 0.00099
F27 -0.00491 0.00167 0.00721
F28 0.00313 0.00170 0.00186
F29 0.00368 -0.00175 -0.01891
F30 0.00098 0.00248 0.00114
F31 0.00238 0.00231 0.00166
F32 0.00069 -0.00002 -0.00086
F33 -0.00025 0.00029 -0.00022
F34 0.00958 -0.00318 -0.00013
F35 0.05150 0.01795 0.00006
F36 0.00259 -0.00112 0.00491
F37 0.00187 -0.00034 0.00123
F38 -0.00155 -0.00084 0.00015
F39 0.00217 -0.00212 0.01450
F40 -0.00036 -0.00114 -0.00397
V1 0.00426 -0.00012 0.00473
V2 -0.00565 -0.00118 -0.00795
Co1 -0.00040 0.00002 0.00709
Co2 -0.00422 0.00855 -0.00401
Co3 0.00092 -0.00028 0.00093
Co4 -0.00016 0.00231 0.00182
Co5 0.00194 0.00926 0.00266
Co6 0.00049 0.00205 0.00070
Co7 0.05080 -0.04113 0.01564
Co8 0.00013 0.00206 0.00123
Co9 -0.00003 -0.00124 -0.00669
Co10 0.04035 -0.06084 -0.01624

F24 moved by -0.01500 0.00000 0.00002
F1 -0.00074 0.00067 0.00049
F2 -0.00088 0.00070 0.00045
F3 -0.00001 -0.00074 0.00037
F4 -0.00068 0.00300 0.00042
F5 0.00329 -0.00028 -0.00097
F6 0.00177 0.00024 -0.00013
F7 0.00132 -0.00365 0.00144
F8 0.00173 0.00343 -0.00088
F9 0.00024 0.00122 -0.00244
F10 -0.00032 -0.00079 -0.00284
F11 0.00036 0.00106 0.00035
F12 0.00034 0.00003 -0.00270
F13 0.00056 0.00014 0.00022
F14 -0.00775 0.00873 0.00080
F15 0.00147 0.00319 0.00038
F16 -0.00325 0.00775 0.01096
F17 -0.00083 0.00496 -0.00019
F18 -0.00468 0.00840 -0.01191
F19 -0.00068 0.00027 0.00075
F20 -0.00016 0.00033 -0.00279
F21 0.00196 -0.00215 0.00128
F22 -0.00065 0.00178 -0.00161
F23 -0.00039 -0.00002 -0.00162
F24 0.15829 -0.11401 -0.00180
F25 0.00263 0.01165 -0.00307
F26 -0.00127 -0.00245 -0.00008
F27 -0.00463 0.00148 0.00516
F28 0.00523 0.00284 0.00395
F29 -0.00355 0.00374 0.01902
F30 0.00082 0.00298 -0.00055
F31 -0.00216 -0.00162 0.00063
F32 0.00094 0.00028 0.00009
F33 0.00151 0.00093 -0.00102
F34 -0.01038 0.00229 -0.00005
F35 -0.05057 -0.01797 0.00083
F36 0.00009 -0.00001 0.00296
F37 0.00063 0.00035 -0.00010
F38 -0.00196 -0.00105 0.00230
F39 -0.00291 -0.00051 -0.01622
F40 -0.00031 -0.00058 -0.00424
V1 -0.00555 -0.00523 -0.00962
V2 0.00570 -0.00365 0.00567
Co1 -0.00008 -0.00018 -0.00684
Co2 0.00458 -0.00657 0.00111
Co3 0.00088 -0.00111 0.00030
Co4 0.00002 -0.00156 -0.00127
Co5 -0.00389 -0.00750 -0.00157
Co6 0.00060 -0.00149 0.00423
Co7 -0.04414 0.03698 -0.01526
Co8 0.00025 -0.00004 0.00241
Co9 -0.00149 -0.00086 0.00637
Co10 -0.04134 0.06458 0.01683

F24 moved by 0.00000 0.01500 0.00000
F1 -0.00098 0.00103 0.00050
F2 -0.00042 0.00037 0.00095
F3 -0.00007 -0.00075 0.00051
F4 -0.00252 0.00643 0.00030
F5 0.01249 0.02470 0.00554
F6 0.00167 0.00380 0.00182
F7 0.00012 -0.00288 0.00443
F8 0.00140 0.00271 -0.00121
F9 0.00035 0.00194 -0.00316
F10 -0.00030 -0.00072 -0.00293
F11 0.00061 0.00138 0.00038
F12 0.00032 -0.00014 -0.00262
F13 0.00037 -0.00002 0.00073
F14 -0.00949 0.00867 0.00166
F15 0.00354 0.00659 0.00015
F16 -0.00451 0.00662 0.01141
F17 -0.00148 0.00622 -0.00012
F18 -0.01019 0.01175 -0.01892
F19 -0.00062 0.00135 0.00227
F20 -0.00021 0.00042 -0.00286
F21 0.00182 -0.00227 0.00120
F22 -0.00058 0.00167 -0.00196
F23 -0.00046 0.00007 -0.00185
F24 0.11688 -0.18253 -0.03155
F25 -0.00101 0.02127 -0.00672
F26 -0.00112 -0.00145 -0.00049
F27 -0.00427 0.00139 0.00451
F28 0.00553 0.00309 0.00461
F29 -0.00507 0.00034 0.01581
F30 0.00085 0.00299 -0.00056
F31 -0.00206 -0.00175 0.00081
F32 0.00104 0.00027 0.00038
F33 0.00126 0.00092 -0.00167
F34 -0.00315 0.00672 -0.00218
F35 -0.01737 -0.01503 0.00106
F36 -0.00053 0.00026 0.00229
F37 0.00121 0.00064 -0.00145
F38 -0.00265 -0.00109 0.00290
F39 -0.00111 -0.00358 -0.01087
F40 -0.00030 -0.00040 -0.00427
V1 -0.00276 -0.00798 -0.01379
V2 0.00702 -0.00442 0.01005
Co1 -0.00022 0.00101 -0.00648
Co2 0.00073 -0.01660 0.00380
Co3 0.00082 -0.00105 0.00018
Co4 -0.00009 -0.00200 -0.00291
Co5 -0.00541 -0.01865 -0.00115
Co6 0.00045 -0.00240 0.00529
Co7 -0.01282 0.02729 -0.00401
Co8 0.00035 -0.00048 0.00260
Co9 -0.00082 0.00034 0.00609
Co10 -0.06629 0.11393 0.03148

F24 moved by 0.00000 -0.01500 0.00000
F1 0.00038 -0.00122 0.00046
F2 0.00119 -0.00021 -0.00068
F3 -0.00037 -0.00105 -0.00153
F4 0.00522 -0.00781 0.00016
F5 -0.01322 -0.02293 -0.00573
F6 0.00078 -0.00346 -0.00304
F7 -0.00051 -0.00258 -0.00243
F8 0.00398 0.00726 -0.00015
F9 -0.00054 -0.00196 0.00064
F10 -0.00058 -0.00142 -0.00249
F11 -0.00076 -0.00079 0.00044
F12 0.00039 0.00058 -0.00307
F13 -0.00053 -0.00139 -0.00128
F14 0.00844 -0.00876 -0.00318
F15 -0.00462 -0.00796 0.00134
F16 0.00322 -0.00616 -0.01097
F17 -0.00048 0.00067 -0.00115
F18 0.00875 -0.01177 0.01985
F19 0.00027 -0.00307 -0.00230
F20 0.00027 -0.00036 -0.00248
F21 -0.00282 0.00202 0.00011
F22 0.00034 0.00046 -0.00006
F23 -0.00002 -0.00047 -0.00044
F24 -0.11176 0.17587 0.02920
F25 -0.00033 -0.02150 0.00659
F26 -0.00126 -0.00623 0.00139
F27 -0.00525 0.00175 0.00786
F28 0.00284 0.00146 0.00119
F29 0.00532 0.00132 -0.01600
F30 0.00094 0.00249 0.00113
F31 0.00228 0.00244 0.00146
F32 0.00059 -0.00001 -0.00114
F33 0.00002 0.00033 0.00043
F34 0.00217 -0.00731 0.00202
F35 0.01825 0.01427 -0.00020
F36 0.00320 -0.00139 0.00557
F37 0.00132 -0.00066 0.00250
F38 -0.00085 -0.00080 -0.00046
F39 0.00032 0.00105 0.00880
F40 -0.00037 -0.00132 -0.00394
V1 0.00142 0.00258 0.00892
V2 -0.00700 -0.00031 -0.01230
Co1 -0.00026 -0.00108 0.00676
Co2 -0.00042 0.01838 -0.00655
Co3 0.00097 -0.00033 0.00104
Co4 -0.00005 0.00277 0.00337
Co5 0.00358 0.02032 0.00219
Co6 0.00064 0.00291 -0.00039
Co7 0.01567 -0.02798 0.00296
Co8 0.00002 0.00248 0.00105
Co9 -0.00072 -0.00252 -0.00633
Co10 0.05992 -0.10659 -0.02918

F24 moved by 0.00154 0.00263 0.01469
F1 -0.00040 0.00017 0.00104
F2 -0.00068 0.00125 0.00035
F3 -0.00036 -0.00007 0.00103
F4 0.00057 0.00042 -0.00057
F5 0.00449 0.01222 -0.00054
F6 0.00221 0.00317 -0.00197
F7 -0.00146 0.00312 0.00969
F8 0.00249 0.00387 -0.00050
F9 0.00005 0.00027 -0.00244
F10 -0.00040 -0.00104 -0.00221
F11 0.00009 0.00045 0.00096
F12 0.00024 -0.00016 -0.00165
F13 0.00054 0.00025 0.00012
F14 -0.00326 0.00319 -0.00419
F15 0.00027 0.00085 -0.00014
F16 -0.00531 0.00445 0.00130
F17 -0.00145 0.00550 -0.00082
F18 0.00091 -0.00453 0.00384
F19 -0.00009 -0.00032 -0.00042
F20 0.00005 0.00007 -0.00221
F21 0.00033 -0.00065 0.00157
F22 0.00030 0.00035 -0.00103
F23 -0.00006 -0.00030 -0.00046
F24 0.00457 -0.04922 -0.06833
F25 -0.00056 -0.00239 -0.00217
F26 -0.00117 -0.00428 0.00036
F27 -0.00480 0.00142 0.00670
F28 0.00502 0.00315 0.00396
F29 -0.00678 0.00460 0.01574
F30 0.00064 0.00183 0.00158
F31 -0.00004 -0.00003 0.00194
F32 0.00111 0.00031 0.00067
F33 0.00013 -0.00028 -0.00065
F34 0.00007 -0.00153 -0.00424
F35 0.00220 -0.00158 -0.00348
F36 0.00194 -0.00091 0.00439
F37 0.00230 -0.00103 -0.00208
F38 -0.00254 -0.00091 0.00211
F39 0.00619 -0.00476 0.00715
F40 -0.00044 -0.00055 -0.00305
V1 0.00073 -0.01110 -0.00629
V2 -0.00226 0.00097 -0.00291
Co1 -0.00011 -0.00209 -0.00591
Co2 -0.00021 -0.00299 0.00433
Co3 0.00089 -0.00114 -0.00214
Co4 -0.00020 -0.00136 -0.00121
Co5 -0.00143 -0.00256 0.00532
Co6 0.00051 0.00096 0.00227
Co7 0.02588 -0.01012 0.02544
Co8 0.00030 0.00127 -0.00061
Co9 -0.00039 0.00164 -0.00322
Co10 -0.03066 0.05017 0.02359

F24 moved by -0.00154 -0.00263 -0.01469
F1 -0.00020 -0.00037 -0.00008
F2 0.00144 -0.00107 -0.00010
F3 -0.00007 -0.00173 -0.00207
F4 0.00215 -0.00180 0.00105
F5 -0.00558 -0.01108 0.00001
F6 0.00023 -0.00284 0.00084
F7 0.00113 -0.00887 -0.00821
F8 0.00292 0.00617 -0.00087
F9 -0.00023 -0.00029 -0.00010
F10 -0.00048 -0.00109 -0.00321
F11 -0.00025 0.00013 -0.00015
F12 0.00047 0.00060 -0.00405
F13 -0.00069 -0.00165 -0.00069
F14 0.00215 -0.00343 0.00319
F15 -0.00137 -0.00226 0.00165
F16 0.00402 -0.00401 -0.00065
F17 -0.00048 0.00132 -0.00043
F18 -0.00189 0.00390 -0.00247
F19 -0.00027 -0.00141 0.00034
F20 0.00002 -0.00001 -0.00313
F21 -0.00133 0.00040 -0.00026
F22 -0.00053 0.00176 -0.00099
F23 -0.00042 -0.00011 -0.00184
F24 -0.00368 0.04953 0.07040
F25 -0.00077 0.00288 0.00174
F26 -0.00119 -0.00344 0.00056
F27 -0.00474 0.00173 0.00569
F28 0.00333 0.00138 0.00182
F29 0.00648 -0.00218 -0.01561
F30 0.00116 0.00364 -0.00100
F31 0.00028 0.00074 0.00034
F32 0.00052 -0.00005 -0.00144
F33 0.00113 0.00150 -0.00059
F34 -0.00093 0.00084 0.00401
F35 -0.00133 0.00108 0.00435
F36 0.00078 -0.00023 0.00349
F37 0.00022 0.00103 0.00318
F38 -0.00094 -0.00098 0.00033
F39 -0.00660 0.00203 -0.00875
F40 -0.00023 -0.00117 -0.00516
V1 -0.00217 0.00597 0.00141
V2 0.00214 -0.00575 0.00051
Co1 -0.00041 0.00199 0.00628
Co2 0.00060 0.00484 -0.00715
Co3 0.00090 -0.00024 0.00338
Co4 0.00008 0.00213 0.00173
Co5 -0.00050 0.00428 -0.00435
Co6 0.00058 -0.00042 0.00266
Co7 -0.02546 0.01020 -0.02745
Co8 0.00007 0.00076 0.00426
Co9 -0.00112 -0.00376 0.00289
Co10 0.03106 -0.05058 -0.02531

F25 moved by 0.01500 0.00000 -0.00002
F1 -0.00073 -0.00003 -0.00008
F2 -0.00015 0.00125 0.00015
F3 -0.00030 -0.00036 -0.00015
F4 -0.00289 0.01140 0.00409
F5 0.00129 0.00388 -0.00059
F6 0.00017 -0.00237 0.01412
F7 -0.00093 -0.00355 0.00081
F8 0.00295 0.00625 -0.00107
F9 0.00630 0.00395 -0.01261
F10 -0.00040 -0.00096 -0.00281
F11 0.00037 0.00088 -0.00023
F12 0.00035 0.00033 -0.00294
F13 0.00033 0.00032 -0.00052
F14 -0.00215 0.00316 -0.00050
F15 0.00969 0.00212 0.00061
F16 -0.00085 0.00063 -0.02058
F17 -0.00153 0.00202 -0.00023
F18 -0.00061 0.00119 -0.00089
F19 -0.00025 -0.00087 -0.00150
F20 0.00002 0.00005 -0.00276
F21 -0.00100 0.00023 0.00112
F22 0.00276 -0.00097 0.00102
F23 -0.00036 -0.00061 -0.00201
F24 -0.00319 -0.00003 0.00103
F25 -0.15527 -0.10595 -0.00111
F26 -0.00090 -0.00271 0.00085
F27 -0.00492 0.00177 0.00618
F28 0.00291 0.00173 0.00293
F29 0.00018 0.00160 0.00116
F30 0.00093 0.00225 0.00092
F31 0.00136 0.00091 0.00216
F32 0.00076 0.00043 -0.00061
F33 -0.00075 -0.00244 -0.00558
F34 0.04917 -0.01715 -0.00150
F35 0.00773 0.00845 -0.00177
F36 0.00119 -0.00036 0.00393
F37 0.00036 0.00150 0.00202
F38 -0.00286 -0.00149 0.00076
F39 -0.00041 0.00480 0.01346
F40 -0.00038 -0.00093 -0.00415
V1 0.01124 0.00400 -0.00115
V2 0.00086 -0.00587 -0.00116
Co1 -0.00053 -0.00237 -0.00067
Co2 0.00306 -0.00674 0.00110
Co3 0.00102 -0.00137 0.00101
Co4 0.00006 -0.00169 0.00147
Co5 0.04666 0.03702 0.02097
Co6 -0.00200 0.00379 0.00861
Co7 0.03346 0.05588 -0.01720
Co8 0.00066 0.00142 0.00226
Co9 0.00131 0.00287 -0.00633
Co10 -0.00377 -0.00724 -0.00204

F25 moved by -0.01500 0.00000 0.00002
F1 0.00013 -0.00017 0.00103
F2 0.00090 -0.00106 0.00009
F3 -0.00013 -0.00143 -0.00088
F4 0.00575 -0.01290 -0.00365
F5 -0.00236 -0.00287 0.00013
F6 0.00238 0.00282 -0.01539
F7 0.00058 -0.00202 0.00115
F8 0.00243 0.00377 -0.00031
F9 -0.00655 -0.00410 0.01029
F10 -0.00048 -0.00117 -0.00261
F11 -0.00053 -0.00030 0.00103
F12 0.00036 0.00010 -0.00276
F13 -0.00048 -0.00170 -0.00004
F14 0.00135 -0.00375 -0.00077
F15 -0.01089 -0.00372 0.00087
F16 -0.00073 -0.00016 0.02132
F17 -0.00041 0.00485 -0.00103
F18 -0.00052 -0.00157 0.00194
F19 -0.00010 -0.00084 0.00141
F20 0.00004 0.00000 -0.00258
F21 0.00002 -0.00050 0.00021
F22 -0.00300 0.00309 -0.00300
F23 -0.00012 0.00020 -0.00029
F24 0.00348 0.00064 -0.00002
F25 0.15851 0.10653 0.00437
F26 -0.00147 -0.00497 0.00006
F27 -0.00461 0.00138 0.00618
F28 0.00546 0.00281 0.00289
F29 -0.00013 0.00042 -0.00109
F30 0.00087 0.00322 -0.00034
F31 -0.00115 -0.00023 0.00012
F32 0.00087 -0.00017 -0.00017
F33 0.00207 0.00368 0.00433
F34 -0.05016 0.01694 0.00124
F35 -0.00659 -0.00869 0.00279
F36 0.00149 -0.00076 0.00393
F37 0.00216 -0.00150 -0.00091
F38 -0.00063 -0.00041 0.00170
F39 -0.00032 -0.00732 -0.01543
F40 -0.00029 -0.00079 -0.00406
V1 -0.01270 -0.00930 -0.00385
V2 -0.00083 0.00102 -0.00109
Co1 0.00006 0.00224 0.00090
Co2 -0.00280 0.00865 -0.00404
Co3 0.00078 -0.00001 0.00023
Co4 -0.00019 0.00243 -0.00094
Co5 -0.05466 -0.03939 -0.02251
Co6 0.00306 -0.00331 -0.00371
Co7 -0.03127 -0.05202 0.01448
Co8 -0.00028 0.00059 0.00140
Co9 -0.00281 -0.00496 0.00608
Co10 0.00442 0.00670 0.00130

F25 moved by 0.00000 0.01500 0.00000
F1 -0.00060 -0.00025 -0.00056
F2 -0.00092 0.00250 0.00007
F3 -0.00032 -0.00005 0.00007
F4 0.00153 0.02164 0.00806
F5 0.00286 0.00681 -0.00048
F6 -0.00105 -0.00514 0.00894
F7 -0.00066 -0.00435 0.00059
F8 0.00302 0.00678 -0.00126
F9 0.00727 0.00296 -0.01272
F10 -0.00039 -0.00095 -0.00294
F11 0.00020 0.00102 -0.00061
F12 0.00034 0.00041 -0.00309
F13 0.00098 0.00126 -0.00062
F14 -0.00390 0.00599 -0.00021
F15 0.00300 0.00561 0.00355
F16 -0.00001 -0.00417 -0.01916
F17 -0.00119 0.00091 0.00006
F18 -0.00125 0.00246 -0.00253
F19 -0.00080 0.00356 -0.00467
F20 0.00002 0.00002 -0.00288
F21 -0.00097 0.00035 0.00148
F22 0.00136 -0.00234 -0.00206
F23 -0.00060 -0.00091 -0.00231
F24 -0.01158 0.02212 -0.00496
F25 -0.10934 -0.17642 0.02598
F26 -0.00076 -0.00198 0.00108
F27 -0.00499 0.00188 0.00607
F28 0.00309 0.00164 0.00274
F29 -0.00021 0.00240 0.00311
F30 0.00105 0.00178 0.00133
F31 0.00173 0.00101 0.00260
F32 0.00059 0.00074 -0.00113
F33 -0.00257 -0.00345 -0.00022
F34 0.01646 -0.01433 -0.00071
F35 0.00929 0.00822 -0.00261
F36 0.00097 -0.00020 0.00382
F37 -0.00004 0.00241 0.00277
F38 -0.00275 -0.00155 0.00070
F39 0.00282 0.00845 0.02141
F40 -0.00039 -0.00100 -0.00425
V1 0.00929 0.00617 -0.00098
V2 0.00183 -0.00802 -0.00054
Co1 -0.00037 -0.00421 -0.00201
Co2 0.00462 -0.01702 0.00052
Co3 0.00124 -0.00170 0.00153
Co4 -0.00023 -0.00428 0.00443
Co5 0.01120 0.02749 0.00265
Co6 -0.00053 0.00561 0.01033
Co7 0.06070 0.10862 -0.02996
Co8 0.00081 0.00189 0.00275
Co9 0.00023 0.00614 -0.00870
Co10 -0.00011 -0.01651 -0.00449

F25 moved by 0.00000 -0.01500 0.00000
F1 -0.00001 0.00007 0.00152
F2 0.00166 -0.00230 0.00018
F3 -0.00011 -0.00174 -0.00109
F4 0.00120 -0.02372 -0.00787
F5 -0.00389 -0.00574 0.00003
F6 0.00362 0.00564 -0.01001
F7 0.00035 -0.00127 0.00137
F8 0.00236 0.00323 -0.00013
F9 -0.00757 -0.00307 0.01031
F10 -0.00049 -0.00118 -0.00248
F11 -0.00035 -0.00042 0.00141
F12 0.00037 0.00002 -0.00260
F13 -0.00113 -0.00264 0.00006
F14 0.00304 -0.00650 -0.00105
F15 -0.00404 -0.00691 -0.00211
F16 -0.00155 0.00448 0.02035
F17 -0.00076 0.00600 -0.00130
F18 0.00010 -0.00281 0.00350
F19 0.00049 -0.00537 0.00465
F20 0.00004 0.00004 -0.00246
F21 0.00000 -0.00063 -0.00014
F22 -0.00163 0.00446 -0.00001
F23 0.00012 0.00051 0.00000
F24 0.01142 -0.02065 0.00567
F25 0.10314 0.16938 -0.02303
F26 -0.00161 -0.00568 -0.00018
F27 -0.00453 0.00127 0.00628
F28 0.00531 0.00291 0.00310
F29 0.00025 -0.00039 -0.00297
F30 0.00074 0.00368 -0.00075
F31 -0.00154 -0.00035 -0.00031
F32 0.00104 -0.00047 0.00037
F33 0.00388 0.00465 -0.00112
F34 -0.01733 0.01341 0.00040
F35 -0.00810 -0.00812 0.00381
F36 0.00169 -0.00092 0.00403
F37 0.00257 -0.00238 -0.00167
F38 -0.00075 -0.00035 0.00179
F39 -0.00313 -0.01053 -0.02315
F40 -0.00028 -0.00071 -0.00396
V1 -0.01086 -0.01149 -0.00421
V2 -0.00176 0.00314 -0.00162
Co1 -0.00011 0.00408 0.00218
Co2 -0.00447 0.01881 -0.00341
Co3 0.00055 0.00031 -0.00031
Co4 0.00010 0.00500 -0.00395
Co5 -0.01497 -0.02639 -0.00190
Co6 0.00161 -0.00515 -0.00538
Co7 -0.05334 -0.10092 0.02517
Co8 -0.00043 0.00011 0.00090
Co9 -0.00170 -0.00815 0.00841
Co10 0.00079 0.01574 0.00363

F25 moved by 0.00154 0.00263 0.01469
F1 0.00007 -0.00082 0.00097
F2 0.00031 0.00060 0.00005
F3 -0.00050 -0.00021 0.00030
F4 0.00130 0.01133 0.00145
F5 0.00010 0.00202 -0.00110
F6 0.00645 0.00009 0.01135
F7 0.00004 -0.00379 0.00132
F8 0.00257 0.00478 -0.00068
F9 -0.00236 -0.00237 -0.00520
F10 -0.00056 -0.00134 -0.00222
F11 -0.00041 -0.00045 0.00092
F12 0.00025 -0.00020 -0.00183
F13 0.00006 -0.00040 -0.00053
F14 -0.00108 0.00074 -0.00136
F15 0.00085 0.00321 -0.00202
F16 -0.00614 -0.00527 0.01037
F17 -0.00121 0.00365 -0.00003
F18 -0.00064 0.00028 -0.00030
F19 0.00018 -0.00233 -0.00214
F20 0.00020 -0.00022 -0.00220
F21 -0.00151 0.00111 0.00104
F22 0.00300 0.00006 0.00222
F23 0.00003 -0.00062 0.00033
F24 0.00059 -0.00244 -0.00146
F25 -0.03712 -0.01645 -0.07453
F26 -0.00093 -0.00298 0.00076
F27 -0.00516 0.00171 0.00666
F28 0.00472 0.00253 0.00456
F29 0.00022 0.00169 -0.00178
F30 0.00066 0.00185 0.00221
F31 0.00119 0.00148 0.00184
F32 0.00092 0.00010 0.00009
F33 -0.00385 0.00134 0.00826
F34 0.00829 -0.00457 -0.00441
F35 0.00116 -0.00042 -0.00398
F36 0.00161 -0.00063 0.00444
F37 0.00097 0.00055 0.00077
F38 -0.00279 -0.00124 0.00265
F39 0.00259 0.00746 0.00809
F40 -0.00044 -0.00054 -0.00287
V1 0.00119 -0.00104 -0.01064
V2 0.00039 -0.00335 -0.00256
Co1 -0.00012 -0.00229 0.00029
Co2 0.00158 -0.00312 0.00358
Co3 0.00101 -0.00036 -0.00157
Co4 -0.00006 0.00088 0.00082
Co5 0.03535 0.02159 0.03244
Co6 0.00101 0.00523 0.00122
Co7 -0.01226 -0.01402 0.02022
Co8 0.00011 0.00192 -0.00127
Co9 -0.00174 -0.00243 -0.00760
Co10 -0.00015 -0.00231 0.00305

F25 moved by -0.00154 -0.00263 -0.01469
F1 -0.00067 0.00062 -0.00002
F2 0.00043 -0.00041 0.00020
F3 0.00007 -0.00159 -0.00133
F4 0.00145 -0.01295 -0.00098
F5 -0.00115 -0.00098 0.00063
F6 -0.00423 0.00031 -0.01293
F7 -0.00037 -0.00179 0.00065
F8 0.00281 0.00524 -0.00071
F9 0.00218 0.00234 0.00262
F10 -0.00032 -0.00079 -0.00320
F11 0.00025 0.00103 -0.00011
F12 0.00046 0.00063 -0.00386
F13 -0.00021 -0.00098 -0.00004
F14 0.00025 -0.00131 0.00009
F15 -0.00195 -0.00464 0.00358
F16 0.00512 0.00626 -0.00960
F17 -0.00072 0.00326 -0.00121
F18 -0.00049 -0.00065 0.00133
F19 -0.00052 0.00058 0.00205
F20 -0.00014 0.00028 -0.00314
F21 0.00056 -0.00139 0.00029
F22 -0.00315 0.00208 -0.00412
F23 -0.00051 0.00021 -0.00261
F24 -0.00033 0.00315 0.00247
F25 0.03790 0.01816 0.07344
F26 -0.00145 -0.00469 0.00015
F27 -0.00438 0.00144 0.00570
F28 0.00368 0.00202 0.00125
F29 -0.00017 0.00032 0.00186
F30 0.00114 0.00363 -0.00164
F31 -0.00101 -0.00081 0.00042
F32 0.00071 0.00016 -0.00086
F33 0.00496 -0.00001 -0.00914
F34 -0.00925 0.00388 0.00417
F35 0.00005 0.00035 0.00477
F36 0.00107 -0.00050 0.00341
F37 0.00155 -0.00053 0.00034
F38 -0.00070 -0.00065 -0.00020
F39 -0.00308 -0.00985 -0.01040
F40 -0.00023 -0.00118 -0.00534
V1 -0.00283 -0.00433 0.00562
V2 -0.00034 -0.00151 0.00033
Co1 -0.00035 0.00217 -0.00008
Co2 -0.00137 0.00498 -0.00646
Co3 0.00079 -0.00102 0.00281
Co4 -0.00008 -0.00011 -0.00031
Co5 -0.03875 -0.02054 -0.03124
Co6 0.00009 -0.00465 0.00371
Co7 0.01203 0.01281 -0.02087
Co8 0.00026 0.00009 0.00491
Co9 0.00017 0.00020 0.00743
Co10 0.00076 0.00169 -0.00384

F26 moved by 0.01500 0.00000 -0.00002
F1 -0.00021 -0.00029 0.00047
F2 0.00033 0.00016 0.00014
F3 -0.00031 -0.00063 -0.00021
F4 0.00358 -0.00043 0.00329
F5 0.00036 0.00083 -0.00112
F6 0.00173 0.00145 0.00004
F7 -0.00056 -0.00077 0.00107
F8 0.01509 0.01333 -0.00612
F9 -0.00022 -0.00003 -0.00066
F10 -0.00082 -0.00151 -0.00224
F11 -0.00015 0.00010 0.00064
F12 0.00043 0.00039 -0.00200
F13 -0.00003 -0.00068 -0.00027
F14 -0.00096 -0.00010 -0.00076
F15 -0.00148 -0.00259 -0.00015
F16 -0.00025 0.00110 0.00097
F17 0.00053 0.00547 -0.00092
F18 -0.00363 -0.01265 0.00695
F19 -0.00003 -0.00108 -0.00029
F20 0.00058 -0.00046 -0.00236
F21 -0.00057 0.00000 0.00067
F22 -0.00013 0.00105 -0.00094
F23 -0.00029 -0.00026 -0.00112
F24 0.00014 0.00050 0.00047
F25 -0.00037 0.00064 -0.00004
F26 -0.09465 -0.12092 -0.02606
F27 -0.01336 -0.00849 0.00287
F28 0.00499 0.00310 0.00327
F29 0.00009 0.00108 0.00033
F30 0.00094 0.00275 0.00021
F31 0.00019 0.00047 0.00117
F32 0.00091 0.00013 -0.00009
F33 0.00064 0.00064 -0.00056
F34 -0.00079 0.00005 0.00012
F35 0.00026 0.00025 -0.00002
F36 0.01274 0.01201 0.01663
F37 0.02307 0.01338 -0.02049
F38 -0.00113 -0.00038 0.00075
F39 -0.00033 -0.00119 -0.00085
F40 -0.00061 -0.00152 -0.00548
V1 -0.00268 -0.00967 -0.00222
V2 0.05750 0.10037 0.03329
Co1 -0.00018 -0.00045 -0.00012
Co2 -0.00119 0.00603 0.00372
Co3 0.00081 -0.00065 -0.00106
Co4 -0.00011 0.00054 0.00003
Co5 0.00018 -0.00080 -0.00269
Co6 0.00062 0.00043 0.00198
Co7 0.00001 -0.00157 -0.00063
Co8 0.00010 0.00256 0.00233
Co9 -0.00080 -0.00124 -0.00022
Co10 0.00002 -0.00044 -0.00171

F26 moved by -0.01500 0.00000 0.00002
F1 -0.00039 0.00009 0.00048
F2 0.00041 0.00004 0.00010
F3 -0.00011 -0.00116 -0.00082
F4 -0.00083 -0.00093 -0.00273
F5 -0.00143 0.00020 0.00065
F6 0.00072 -0.00105 -0.00117
F7 0.00019 -0.00477 0.00088
F8 -0.00979 -0.00300 0.00461
F9 0.00005 0.00000 -0.00189
F10 -0.00006 -0.00063 -0.00317
F11 0.00000 0.00048 0.00016
F12 0.00029 0.00004 -0.00369
F13 -0.00012 -0.00070 -0.00030
F14 0.00014 -0.00049 -0.00053
F15 0.00038 0.00117 0.00168
F16 -0.00112 -0.00057 -0.00032
F17 -0.00247 0.00150 -0.00033
F18 0.00235 0.01237 -0.00599
F19 -0.00031 -0.00066 0.00019
F20 -0.00051 0.00052 -0.00298
F21 -0.00041 -0.00026 0.00066
F22 -0.00010 0.00106 -0.00108
F23 -0.00019 -0.00015 -0.00118
F24 -0.00001 0.00035 0.00049
F25 -0.00094 -0.00020 -0.00036
F26 0.09190 0.11592 0.02722
F27 0.00375 0.01167 0.00947
F28 0.00339 0.00145 0.00254
F29 -0.00005 0.00095 -0.00029
F30 0.00086 0.00272 0.00037
F31 0.00003 0.00023 0.00112
F32 0.00072 0.00013 -0.00068
F33 0.00062 0.00058 -0.00069
F34 -0.00012 -0.00075 -0.00034
F35 0.00061 -0.00076 0.00087
F36 -0.01033 -0.01355 -0.00919
F37 -0.02107 -0.01387 0.02215
F38 -0.00236 -0.00151 0.00169
F39 -0.00035 -0.00145 -0.00106
F40 -0.00007 -0.00021 -0.00272
V1 0.00128 0.00429 -0.00270
V2 -0.05600 -0.10747 -0.03582
Co1 -0.00030 0.00029 0.00037
Co2 0.00139 -0.00414 -0.00660
Co3 0.00100 -0.00073 0.00229
Co4 -0.00002 0.00021 0.00051
Co5 -0.00208 0.00251 0.00369
Co6 0.00048 0.00013 0.00297
Co7 0.00067 0.00167 -0.00083
Co8 0.00028 -0.00054 0.00132
Co9 -0.00073 -0.00087 -0.00008
Co10 0.00078 -0.00017 0.00105

F26 moved by 0.00000 0.01500 0.00000
F1 -0.00009 -0.00056 0.00052
F2 0.00062 -0.00013 0.00023
F3 -0.00050 -0.00026 0.00019
F4 0.00405 -0.00164 0.00325
F5 -0.00163 -0.00145 -0.00097
F6 0.00307 0.00408 0.00174
F7 -0.00226 0.00412 0.00159
F8 0.01125 0.03449 -0.01413
F9 -0.00030 0.00004 0.00067
F10 -0.00112 -0.00239 -0.00137
F11 -0.00023 -0.00025 0.00116
F12 0.00034 0.00051 -0.00070
F13 -0.00021 -0.00098 -0.00016
F14 0.00092 -0.00276 -0.00142
F15 -0.00449 -0.00275 0.00623
F16 0.00073 0.00318 0.00296
F17 -0.00320 0.01125 -0.00164
F18 -0.01083 0.02366 -0.02560
F19 -0.00023 -0.00155 0.00106
F20 0.00125 -0.00130 -0.00174
F21 -0.00093 0.00033 0.00050
F22 -0.00024 0.00123 -0.00079
F23 -0.00035 -0.00036 -0.00108
F24 -0.00133 0.00282 -0.00022
F25 0.00046 0.00205 0.00023
F26 -0.11423 -0.34316 -0.06723
F27 -0.01207 0.01652 0.02119
F28 0.00620 0.00467 0.00362
F29 0.00011 0.00117 -0.00151
F30 0.00101 0.00288 -0.00006
F31 0.00039 0.00076 0.00109
F32 0.00111 0.00003 0.00058
F33 0.00078 0.00090 -0.00046
F34 -0.00168 0.00159 0.00074
F35 0.00195 0.00251 -0.00140
F36 0.01401 -0.00611 0.01371
F37 0.01577 -0.00375 -0.01452
F38 -0.00004 0.00084 0.00001
F39 -0.00031 -0.00081 -0.00108
F40 -0.00026 -0.00304 -0.00775
V1 -0.00373 -0.02542 -0.00219
V2 0.09556 0.27358 0.08726
Co1 -0.00015 -0.00047 0.00035
Co2 0.00144 0.01281 -0.00165
Co3 0.00073 -0.00038 -0.00367
Co4 -0.00017 0.00152 -0.00126
Co5 -0.00153 -0.00377 -0.00913
Co6 0.00072 0.00039 0.00096
Co7 0.00002 -0.00684 -0.00058
Co8 -0.00037 0.00545 0.00263
Co9 -0.00082 -0.00204 -0.00001
Co10 0.00076 -0.00123 0.00983

F26 moved by 0.00000 -0.01500 0.00000
F1 -0.00051 0.00036 0.00042
F2 0.00012 0.00033 0.00000
F3 0.00008 -0.00154 -0.00124
F4 -0.00132 0.00017 -0.00281
F5 0.00059 0.00251 0.00048
F6 -0.00058 -0.00364 -0.00279
F7 0.00191 -0.00972 0.00036
F8 -0.00607 -0.02549 0.01323
F9 0.00013 -0.00008 -0.00325
F10 0.00026 0.00028 -0.00406
F11 0.00007 0.00084 -0.00037
F12 0.00038 -0.00006 -0.00504
F13 0.00007 -0.00039 -0.00043
F14 -0.00177 0.00221 0.00013
F15 0.00335 0.00127 -0.00471
F16 -0.00212 -0.00267 -0.00229
F17 0.00127 -0.00446 0.00041
F18 0.01005 -0.02459 0.02729
F19 -0.00011 -0.00019 -0.00120
F20 -0.00121 0.00138 -0.00361
F21 -0.00005 -0.00060 0.00083
F22 0.00001 0.00087 -0.00123
F23 -0.00013 -0.00005 -0.00123
F24 0.00146 -0.00196 0.00119
F25 -0.00180 -0.00165 -0.00062
F26 0.12312 0.36029 0.07489
F27 0.00290 -0.01368 -0.00936
F28 0.00219 -0.00012 0.00218
F29 -0.00007 0.00086 0.00155
F30 0.00078 0.00259 0.00064
F31 -0.00018 -0.00007 0.00120
F32 0.00051 0.00023 -0.00138
F33 0.00048 0.00031 -0.00078
F34 0.00080 -0.00231 -0.00096
F35 -0.00108 -0.00302 0.00231
F36 -0.01149 0.00541 -0.00599
F37 -0.01324 0.00406 0.01568
F38 -0.00347 -0.00275 0.00245
F39 -0.00038 -0.00183 -0.00082
F40 -0.00042 0.00133 -0.00037
V1 0.00231 0.02033 -0.00277
V2 -0.10711 -0.30213 -0.09696
Co1 -0.00033 0.00031 -0.00008
Co2 -0.00125 -0.01090 -0.00105
Co3 0.00107 -0.00103 0.00499
Co4 0.00003 -0.00079 0.00185
Co5 -0.00040 0.00565 0.01012
Co6 0.00037 0.00017 0.00401
Co7 0.00068 0.00699 -0.00095
Co8 0.00076 -0.00350 0.00098
Co9 -0.00071 -0.00006 -0.00029
Co10 0.00004 0.00049 -0.01055

F26 moved by 0.00154 0.00263 0.01469
F1 -0.00025 0.00012 0.00155
F2 0.00045 0.00006 0.00064
F3 -0.00053 -0.00004 0.00074
F4 0.00381 0.00081 0.00432
F5 -0.00116 -0.00040 0.00019
F6 0.00267 0.00252 -0.00152
F7 -0.00088 -0.00006 0.00073
F8 0.01211 0.02714 -0.00368
F9 -0.00025 0.00023 0.00092
F10 -0.00036 -0.00113 -0.00165
F11 0.00000 0.00009 0.00146
F12 0.00036 0.00050 -0.00139
F13 -0.00009 -0.00076 0.00025
F14 0.00012 -0.00132 -0.00029
F15 -0.00356 0.00060 0.00641
F16 -0.00054 0.00103 -0.00034
F17 -0.00153 0.00609 -0.00163
F18 0.00044 -0.01823 0.00103
F19 -0.00039 -0.00108 0.00230
F20 0.00015 -0.00005 -0.00174
F21 -0.00048 -0.00012 0.00098
F22 -0.00013 0.00113 -0.00052
F23 0.00018 -0.00023 0.00016
F24 0.00035 -0.00007 0.00036
F25 -0.00004 0.00121 0.00005
F26 -0.05699 -0.14520 -0.08586
F27 -0.00824 0.01981 0.01343
F28 0.00420 0.00265 0.00244
F29 -0.00004 0.00096 0.00132
F30 0.00058 0.00191 0.00143
F31 0.00008 0.00031 0.00144
F32 0.00123 0.00013 0.00103
F33 0.00072 0.00064 -0.00016
F34 -0.00102 0.00072 0.00026
F35 0.00021 -0.00027 -0.00014
F36 0.01680 0.01070 0.01193
F37 -0.00929 -0.01183 -0.00193
F38 -0.00061 -0.00009 0.00022
F39 -0.00039 -0.00131 0.00000
F40 -0.00063 -0.00171 -0.00046
V1 -0.00196 -0.01079 0.00173
V2 0.04352 0.11435 0.06841
Co1 -0.00015 -0.00048 -0.00208
Co2 0.00185 0.00462 -0.00560
Co3 0.00059 -0.00168 -0.00339
Co4 -0.00001 0.00066 -0.00302
Co5 -0.00143 -0.00432 -0.00394
Co6 0.00058 -0.00003 -0.00063
Co7 0.00004 -0.00163 -0.00018
Co8 0.00015 0.00219 -0.00193
Co9 -0.00068 -0.00066 -0.00210
Co10 0.00043 0.00233 -0.00153

F26 moved by -0.00154 -0.00263 -0.01469
F1 -0.00035 -0.00031 -0.00059
F2 0.00029 0.00013 -0.00039
F3 0.00010 -0.00174 -0.00176
F4 -0.00095 -0.00215 -0.00368
F5 0.00010 0.00141 -0.00067
F6 -0.00020 -0.00210 0.00038
F7 0.00052 -0.00549 0.00121
F8 -0.00679 -0.01724 0.00198
F9 0.00008 -0.00026 -0.00345
F10 -0.00052 -0.00100 -0.00376
F11 -0.00015 0.00050 -0.00064
F12 0.00035 -0.00006 -0.00431
F13 -0.00006 -0.00063 -0.00082
F14 -0.00094 0.00072 -0.00099
F15 0.00231 -0.00194 -0.00467
F16 -0.00084 -0.00051 0.00097
F17 -0.00041 0.00077 0.00037
F18 -0.00155 0.01780 -0.00018
F19 0.00004 -0.00066 -0.00239
F20 -0.00010 0.00011 -0.00359
F21 -0.00049 -0.00014 0.00035
F22 -0.00009 0.00098 -0.00150
F23 -0.00065 -0.00018 -0.00245
F24 -0.00022 0.00092 0.00059
F25 -0.00127 -0.00076 -0.00045
F26 0.05612 0.14150 0.08538
F27 -0.00111 -0.01721 -0.00121
F28 0.00417 0.00189 0.00336
F29 0.00008 0.00106 -0.00127
F30 0.00122 0.00355 -0.00083
F31 0.00014 0.00038 0.00085
F32 0.00040 0.00013 -0.00180
F33 0.00055 0.00058 -0.00108
F34 0.00012 -0.00140 -0.00048
F35 0.00066 -0.00023 0.00100
F36 -0.01467 -0.01216 -0.00426
F37 0.01181 0.01183 0.00284
F38 -0.00288 -0.00181 0.00222
F39 -0.00030 -0.00133 -0.00189
F40 -0.00004 0.00002 -0.00782
V1 0.00056 0.00552 -0.00660
V2 -0.04459 -0.12231 -0.06854
Co1 -0.00033 0.00033 0.00231
Co2 -0.00159 -0.00260 0.00274
Co3 0.00120 0.00028 0.00462
Co4 -0.00012 0.00008 0.00354
Co5 -0.00050 0.00598 0.00491
Co6 0.00051 0.00058 0.00554
Co7 0.00064 0.00172 -0.00128
Co8 0.00023 -0.00019 0.00552
Co9 -0.00085 -0.00144 0.00178
Co10 0.00037 -0.00292 0.00086

F27 moved by 0.01500 0.00000 -0.00002
F1 -0.00040 -0.00026 -0.00079
F2 0.00032 0.00002 -0.00066
F3 0.00028 -0.00222 -0.00240
F4 0.00245 -0.00216 -0.00049
F5 0.00086 0.00160 -0.00182
F6 0.00061 -0.00060 0.00049
F7 0.00079 -0.00518 0.00160
F8 0.01610 0.01895 -0.01296
F9 0.00006 -0.00019 -0.00340
F10 -0.00129 -0.00066 -0.00351
F11 -0.00016 0.00059 -0.00111
F12 0.00244 -0.00064 -0.00497
F13 -0.00011 -0.00071 -0.00109
F14 -0.00146 0.00059 -0.00147
F15 -0.00160 -0.00232 -0.00001
F16 -0.00012 0.00053 0.00119
F17 -0.00032 0.00154 0.00014
F18 -0.00634 0.00109 0.00396
F19 0.00011 -0.00093 -0.00355
F20 0.00098 0.00074 -0.00511
F21 -0.00047 -0.00021 0.00021
F22 -0.00018 0.00110 -0.00158
F23 -0.00068 -0.00002 -0.00258
F24 -0.00007 0.00091 0.00038
F25 -0.00082 -0.00001 -0.00054
F26 -0.00961 -0.01135 -0.00104
F27 -0.26492 0.07760 0.19898
F28 0.00465 0.00218 0.00370
F29 0.00021 0.00103 -0.00189
F30 0.00121 0.00375 -0.00105
F31 0.00008 0.00032 0.00070
F32 0.00026 0.00018 -0.00259
F33 0.00065 0.00073 -0.00116
F34 -0.00033 -0.00067 -0.00043
F35 0.00061 0.00066 -0.00032
F36 0.02980 -0.01195 0.00706
F37 0.01400 -0.00695 -0.01982
F38 -0.00204 -0.00125 0.00191
F39 -0.00018 -0.00114 -0.00264
F40 -0.00142 0.00049 -0.00447
V1 -0.00244 0.00194 -0.00664
V2 0.21817 -0.06856 -0.17329
Co1 -0.00037 0.00077 0.00345
Co2 -0.00015 0.00499 0.00899
Co3 -0.00004 0.00046 0.00567
Co4 -0.00009 0.00005 0.00504
Co5 -0.00060 0.00305 0.00234
Co6 0.00047 0.00023 0.00590
Co7 -0.00018 -0.00088 0.00064
Co8 0.00185 -0.00308 0.00737
Co9 -0.00089 -0.00172 0.00246
Co10 0.00033 -0.00245 0.00118

F27 moved by -0.01500 0.00000 0.00002
F1 -0.00021 0.00007 0.00176
F2 0.00043 0.00018 0.00091
F3 -0.00071 0.00044 0.00139
F4 0.00026 0.00078 0.00098
F5 -0.00193 -0.00058 0.00136
F6 0.00184 0.00099 -0.00162
F7 -0.00115 -0.00037 0.00035
F8 -0.01096 -0.00941 0.01191
F9 -0.00024 0.00016 0.00087
F10 0.00045 -0.00148 -0.00184
F11 0.00000 -0.00001 0.00193
F12 -0.00167 0.00105 -0.00077
F13 -0.00004 -0.00067 0.00053
F14 0.00065 -0.00118 0.00020
F15 0.00052 0.00091 0.00153
F16 -0.00128 -0.00002 -0.00056
F17 -0.00163 0.00535 -0.00139
F18 0.00525 -0.00147 -0.00316
F19 -0.00045 -0.00080 0.00348
F20 -0.00092 -0.00067 -0.00026
F21 -0.00051 -0.00005 0.00113
F22 -0.00004 0.00100 -0.00044
F23 0.00021 -0.00040 0.00030
F24 0.00021 -0.00007 0.00059
F25 -0.00050 0.00044 0.00014
F26 0.00751 0.00364 0.00177
F27 0.26704 -0.08003 -0.20077
F28 0.00371 0.00236 0.00209
F29 -0.00017 0.00100 0.00196
F30 0.00058 0.00171 0.00165
F31 0.00014 0.00037 0.00160
F32 0.00137 0.00008 0.00184
F33 0.00061 0.00048 -0.00008
F34 -0.00057 -0.00003 0.00021
F35 0.00026 -0.00118 0.00120
F36 -0.02796 0.01132 0.00076
F37 -0.01179 0.00706 0.02127
F38 -0.00145 -0.00064 0.00052
F39 -0.00051 -0.00151 0.00076
F40 0.00075 -0.00226 -0.00369
V1 0.00107 -0.00723 0.00177
V2 -0.22878 0.06930 0.18511
Co1 -0.00011 -0.00094 -0.00325
Co2 0.00038 -0.00315 -0.01202
Co3 0.00176 -0.00187 -0.00446
Co4 -0.00004 0.00070 -0.00455
Co5 -0.00133 -0.00133 -0.00135
Co6 0.00062 0.00033 -0.00100
Co7 0.00087 0.00102 -0.00213
Co8 -0.00141 0.00516 -0.00383
Co9 -0.00064 -0.00038 -0.00280
Co10 0.00047 0.00184 -0.00190

F27 moved by 0.00000 0.01500 0.00000
F1 -0.00024 -0.00026 0.00069
F2 0.00044 0.00008 0.00042
F3 -0.00044 -0.00032 0.00039
F4 0.00101 -0.00008 0.00068
F5 -0.00114 -0.00011 0.00024
F6 0.00167 0.00089 -0.00118
F7 -0.00114 -0.00008 0.00063
F8 0.01736 0.00028 -0.01313
F9 -0.00014 0.00004 -0.00060
F10 -0.00041 -0.00229 -0.00168
F11 -0.00009 0.00000 0.00101
F12 -0.00077 0.00031 -0.00106
F13 -0.00009 -0.00075 0.00002
F14 0.00012 -0.00087 -0.00044
F15 -0.00031 -0.00008 0.00143
F16 -0.00085 0.00045 -0.00012
F17 -0.00156 0.00536 -0.00115
F18 0.00064 -0.00415 -0.00221
F19 -0.00028 -0.00093 0.00128
F20 0.00051 -0.00084 -0.00256
F21 -0.00060 0.00004 0.00079
F22 -0.00012 0.00107 -0.00088
F23 -0.00025 -0.00033 -0.00103
F24 0.00016 0.00025 0.00034
F25 -0.00047 0.00052 -0.00014
F26 -0.01141 0.01156 0.01806
F27 0.07398 -0.07200 -0.06402
F28 0.00432 0.00272 0.00288
F29 -0.00002 0.00099 0.00056
F30 0.00094 0.00272 0.00031
F31 0.00022 0.00050 0.00129
F32 0.00106 0.00000 0.00060
F33 0.00064 0.00063 -0.00051
F34 -0.00062 -0.00001 -0.00002
F35 0.00032 -0.00043 0.00037
F36 -0.00950 -0.00105 0.00359
F37 -0.00262 0.00352 0.00749
F38 -0.00141 -0.00052 0.00082
F39 -0.00038 -0.00133 -0.00063
F40 -0.00063 0.00087 -0.00723
V1 -0.00002 -0.00855 -0.00068
V2 -0.06815 0.05830 0.06380
Co1 -0.00017 -0.00054 -0.00114
Co2 0.00043 0.00046 -0.00567
Co3 0.00088 0.00026 -0.00244
Co4 -0.00011 0.00084 -0.00156
Co5 -0.00122 -0.00069 -0.00044
Co6 0.00063 0.00045 0.00162
Co7 0.00040 -0.00025 -0.00050
Co8 -0.00026 0.00381 0.00241
Co9 -0.00077 -0.00125 -0.00062
Co10 0.00041 0.00076 -0.00011

F27 moved by 0.00000 -0.01500 0.00000
F1 -0.00036 0.00006 0.00025
F2 0.00030 0.00012 -0.00018
F3 0.00001 -0.00148 -0.00145
F4 0.00174 -0.00134 -0.00020
F5 0.00010 0.00116 -0.00074
F6 0.00077 -0.00051 0.00008
F7 0.00081 -0.00557 0.00134
F8 -0.01224 0.00977 0.01193
F9 -0.00004 -0.00008 -0.00198
F10 -0.00046 0.00018 -0.00375
F11 -0.00007 0.00059 -0.00022
F12 0.00152 0.00012 -0.00469
F13 -0.00005 -0.00063 -0.00060
F14 -0.00096 0.00030 -0.00085
F15 -0.00082 -0.00137 0.00008
F16 -0.00053 0.00006 0.00079
F17 -0.00038 0.00147 -0.00009
F18 -0.00177 0.00383 0.00308
F19 -0.00006 -0.00081 -0.00143
F20 -0.00046 0.00091 -0.00279
F21 -0.00038 -0.00031 0.00053
F22 -0.00011 0.00104 -0.00115
F23 -0.00024 -0.00008 -0.00128
F24 -0.00003 0.00061 0.00062
F25 -0.00086 -0.00009 -0.00026
F26 0.00873 -0.01866 -0.01645
F27 -0.08336 0.07652 0.07610
F28 0.00405 0.00182 0.00293
F29 0.00006 0.00103 -0.00054
F30 0.00086 0.00276 0.00026
F31 0.00000 0.00019 0.00099
F32 0.00056 0.00027 -0.00141
F33 0.00062 0.00058 -0.00074
F34 -0.00027 -0.00070 -0.00020
F35 0.00056 -0.00007 0.00051
F36 0.01214 -0.00018 0.00431
F37 0.00529 -0.00358 -0.00670
F38 -0.00209 -0.00138 0.00164
F39 -0.00031 -0.00131 -0.00129
F40 -0.00007 -0.00249 -0.00103
V1 -0.00139 0.00340 -0.00429
V2 0.06846 -0.06510 -0.06623
Co1 -0.00031 0.00039 0.00143
Co2 -0.00018 0.00152 0.00292
Co3 0.00092 -0.00167 0.00375
Co4 -0.00003 -0.00011 0.00216
Co5 -0.00071 0.00246 0.00145
Co6 0.00046 0.00011 0.00335
Co7 0.00028 0.00036 -0.00098
Co8 0.00065 -0.00183 0.00122
Co9 -0.00076 -0.00086 0.00034
Co10 0.00038 -0.00142 -0.00056

F27 moved by 0.00154 0.00263 0.01469
F1 -0.00023 0.00014 0.00225
F2 0.00026 0.00039 0.00117
F3 -0.00082 0.00093 0.00204
F4 0.00057 0.00076 0.00097
F5 -0.00065 0.00040 0.00120
F6 0.00188 0.00096 -0.00165
F7 -0.00077 -0.00147 0.00033
F8 -0.00528 -0.00465 -0.00190
F9 -0.00029 0.00020 0.00145
F10 0.00283 -0.00180 0.00281
F11 0.00010 -0.00004 0.00240
F12 -0.00109 0.00112 -0.00112
F13 0.00011 -0.00049 0.00078
F14 -0.00080 0.00020 0.00107
F15 0.00012 0.00069 0.00161
F16 -0.00125 -0.00013 -0.00085
F17 -0.00157 0.00513 -0.00142
F18 0.00124 -0.00474 0.02864
F19 -0.00055 -0.00073 0.00380
F20 -0.00107 -0.00078 0.00024
F21 -0.00038 -0.00012 0.00137
F22 0.00003 0.00089 -0.00024
F23 0.00040 -0.00050 0.00092
F24 0.00108 -0.00120 0.00114
F25 -0.00065 0.00014 0.00027
F26 -0.00713 0.01322 0.00837
F27 0.18242 -0.07357 -0.20423
F28 0.00352 0.00223 0.00177
F29 -0.00019 0.00078 0.00375
F30 0.00039 0.00123 0.00224
F31 0.00008 0.00029 0.00179
F32 0.00153 0.00015 0.00241
F33 0.00055 0.00032 0.00013
F34 -0.00042 -0.00028 0.00029
F35 -0.00065 -0.00195 0.00117
F36 0.00002 -0.00131 -0.01260
F37 -0.00328 0.00366 0.01379
F38 -0.00099 -0.00051 0.00010
F39 -0.00055 -0.00163 0.00148
F40 0.00069 -0.00420 -0.00254
V1 0.00030 -0.00633 0.00292
V2 -0.16974 0.06762 0.18299
Co1 -0.00004 -0.00147 -0.00488
Co2 0.00120 -0.00318 -0.00899
Co3 0.00030 -0.00311 -0.00594
Co4 -0.00003 0.00036 -0.00579
Co5 -0.00117 -0.00113 -0.00182
Co6 0.00062 0.00046 -0.00225
Co7 0.00050 0.00198 -0.00262
Co8 -0.00059 0.00649 -0.00579
Co9 -0.00059 0.00016 -0.00385
Co10 -0.00002 0.00440 -0.00918

F27 moved by -0.00154 -0.00263 -0.01469
F1 -0.00037 -0.00034 -0.00131
F2 0.00049 -0.00020 -0.00093
F3 0.00040 -0.00273 -0.00308
F4 0.00217 -0.00216 -0.00051
F5 -0.00039 0.00065 -0.00169
F6 0.00058 -0.00057 0.00051
F7 0.00040 -0.00406 0.00162
F8 0.01071 0.01457 0.00036
F9 0.00011 -0.00024 -0.00404
F10 -0.00384 -0.00033 -0.00845
F11 -0.00026 0.00063 -0.00162
F12 0.00183 -0.00071 -0.00457
F13 -0.00026 -0.00089 -0.00136
F14 -0.00005 -0.00076 -0.00235
F15 -0.00123 -0.00213 -0.00010
F16 -0.00014 0.00064 0.00148
F17 -0.00038 0.00173 0.00017
F18 -0.00231 0.00422 -0.02663
F19 0.00020 -0.00100 -0.00395
F20 0.00118 0.00087 -0.00565
F21 -0.00059 -0.00014 -0.00004
F22 -0.00026 0.00121 -0.00179
F23 -0.00088 0.00010 -0.00323
F24 -0.00094 0.00203 -0.00018
F25 -0.00068 0.00029 -0.00068
F26 0.00462 -0.02045 -0.00736
F27 -0.18137 0.07355 0.21108
F28 0.00486 0.00231 0.00404
F29 0.00024 0.00124 -0.00372
F30 0.00141 0.00425 -0.00167
F31 0.00014 0.00040 0.00049
F32 0.00009 0.00011 -0.00321
F33 0.00071 0.00090 -0.00138
F34 -0.00048 -0.00043 -0.00052
F35 0.00150 0.00143 -0.00031
F36 0.00272 0.00017 0.02024
F37 0.00586 -0.00368 -0.01271
F38 -0.00252 -0.00139 0.00236
F39 -0.00014 -0.00101 -0.00340
F40 -0.00137 0.00254 -0.00565
V1 -0.00167 0.00104 -0.00785
V2 0.15915 -0.06954 -0.18020
Co1 -0.00044 0.00132 0.00515
Co2 -0.00094 0.00510 0.00623
Co3 0.00152 0.00177 0.00721
Co4 -0.00011 0.00038 0.00639
Co5 -0.00076 0.00288 0.00287
Co6 0.00047 0.00010 0.00724
Co7 0.00018 -0.00185 0.00119
Co8 0.00098 -0.00458 0.00949
Co9 -0.00094 -0.00227 0.00357
Co10 0.00080 -0.00499 0.00844

F28 moved by 0.01500 0.00000 -0.00002
F1 -0.00027 0.00035 0.00162
F2 0.00035 0.00018 0.00058
F3 -0.00023 -0.00071 0.00033
F4 0.00126 -0.00101 0.00062
F5 -0.00038 0.00073 -0.00001
F6 -0.00336 -0.00078 -0.00701
F7 -0.00965 0.00374 0.00089
F8 0.00329 0.00664 -0.00127
F9 -0.00016 -0.00003 0.00050
F10 0.00021 -0.00029 -0.00262
F11 -0.00002 0.00027 0.00100
F12 0.00026 0.00029 -0.00331
F13 -0.00004 -0.00068 0.00017
F14 -0.00053 0.00000 -0.00034
F15 -0.00053 -0.00151 0.00130
F16 0.01027 0.00746 0.02061
F17 0.00967 -0.00912 0.01325
F18 -0.00107 0.00054 -0.00060
F19 -0.00030 -0.00098 0.00144
F20 -0.00078 0.00088 -0.00251
F21 -0.00033 -0.00024 0.00150
F22 -0.00008 0.00104 -0.00030
F23 0.00027 0.00001 0.00046
F24 -0.00098 0.00177 0.00121
F25 -0.00195 -0.00090 0.00067
F26 -0.00038 -0.00184 0.00003
F27 -0.00430 0.00171 0.00542
F28 -0.24207 -0.08737 -0.20671
F29 -0.00012 0.00123 0.00186
F30 0.00054 0.00202 0.00242
F31 0.00013 0.00023 0.00186
F32 0.00093 -0.00002 0.00048
F33 0.00064 0.00051 0.00011
F34 0.00077 -0.00129 0.00078
F35 0.00160 0.00150 0.00123
F36 0.00094 -0.00017 0.00307
F37 0.00187 -0.00032 -0.00031
F38 0.02885 0.01063 0.00090
F39 -0.00065 -0.00107 0.00218
F40 0.00016 0.00297 -0.00077
V1 0.20584 0.07519 0.18436
V2 -0.00152 -0.00668 0.00280
Co1 -0.00033 -0.00022 -0.00267
Co2 0.00024 0.00187 -0.00270
Co3 0.00073 -0.00130 0.00005
Co4 0.00010 0.00038 -0.00214
Co5 -0.00121 0.00243 -0.00019
Co6 0.00048 -0.00005 -0.00079
Co7 0.00173 -0.00362 -0.01071
Co8 0.00030 -0.00178 -0.00230
Co9 -0.00053 -0.00023 -0.00464
Co10 0.00033 -0.00237 -0.00181

F28 moved by -0.01500 0.00000 0.00002
F1 -0.00033 -0.00055 -0.00066
F2 0.00040 0.00002 -0.00033
F3 -0.00020 -0.00108 -0.00135
F4 0.00147 -0.00039 -0.00014
F5 -0.00068 0.00031 -0.00047
F6 0.00584 0.00116 0.00569
F7 0.00905 -0.00940 0.00084
F8 0.00210 0.00340 -0.00011
F9 -0.00001 -0.00001 -0.00305
F10 -0.00109 -0.00184 -0.00280
F11 -0.00014 0.00031 -0.00019
F12 0.00045 0.00014 -0.00239
F13 -0.00010 -0.00070 -0.00073
F14 -0.00030 -0.00058 -0.00093
F15 -0.00058 0.00008 0.00022
F16 -0.01141 -0.00687 -0.01975
F17 -0.01149 0.01560 -0.01419
F18 -0.00006 -0.00092 0.00164
F19 -0.00004 -0.00076 -0.00154
F20 0.00084 -0.00082 -0.00283
F21 -0.00065 -0.00003 -0.00016
F22 -0.00014 0.00107 -0.00171
F23 -0.00075 -0.00042 -0.00275
F24 0.00111 -0.00092 -0.00025
F25 0.00061 0.00132 -0.00106
F26 -0.00199 -0.00585 0.00089
F27 -0.00523 0.00144 0.00694
F28 0.24153 0.08633 0.19944
F29 0.00016 0.00080 -0.00180
F30 0.00126 0.00345 -0.00182
F31 0.00009 0.00046 0.00044
F32 0.00069 0.00028 -0.00124
F33 0.00062 0.00070 -0.00135
F34 -0.00165 0.00058 -0.00100
F35 -0.00072 -0.00200 -0.00035
F36 0.00173 -0.00096 0.00478
F37 0.00064 0.00034 0.00144
F38 -0.03146 -0.01201 0.00159
F39 -0.00004 -0.00157 -0.00406
F40 -0.00081 -0.00469 -0.00743
V1 -0.19937 -0.07490 -0.17632
V2 0.00155 0.00181 -0.00505
Co1 -0.00015 0.00006 0.00289
Co2 0.00001 0.00003 -0.00020
Co3 0.00108 -0.00009 0.00118
Co4 -0.00024 0.00037 0.00266
Co5 -0.00072 -0.00069 0.00122
Co6 0.00062 0.00060 0.00571
Co7 -0.00102 0.00372 0.00915
Co8 0.00007 0.00377 0.00592
Co9 -0.00100 -0.00187 0.00430
Co10 0.00046 0.00174 0.00106

F28 moved by 0.00000 0.01500 0.00000
F1 -0.00032 0.00026 0.00114
F2 0.00031 0.00018 0.00027
F3 -0.00019 -0.00086 -0.00037
F4 0.00154 -0.00100 0.00019
F5 -0.00032 0.00084 -0.00018
F6 0.00011 -0.00397 -0.00142
F7 0.00998 0.01691 0.02088
F8 0.00334 0.00698 -0.00107
F9 -0.00014 -0.00003 -0.00049
F10 0.00018 -0.00024 -0.00269
F11 -0.00001 0.00043 0.00057
F12 0.00045 0.00069 -0.00357
F13 -0.00003 -0.00062 -0.00013
F14 -0.00061 0.00006 -0.00052
F15 -0.00072 -0.00088 0.00065
F16 0.00262 0.00450 0.00814
F17 -0.01435 -0.00189 -0.01393
F18 -0.00100 0.00053 -0.00015
F19 -0.00021 -0.00085 0.00043
F20 -0.00066 0.00086 -0.00253
F21 -0.00034 -0.00030 0.00100
F22 -0.00008 0.00102 -0.00068
F23 0.00007 -0.00009 -0.00021
F24 -0.00049 0.00123 0.00130
F25 -0.00119 -0.00041 0.00022
F26 -0.00037 -0.00148 0.00034
F27 -0.00486 0.00202 0.00608
F28 -0.08309 -0.08311 -0.08799
F29 -0.00007 0.00114 0.00090
F30 0.00066 0.00218 0.00150
F31 0.00004 0.00017 0.00144
F32 0.00083 0.00018 -0.00023
F33 0.00062 0.00051 -0.00027
F34 0.00005 -0.00088 0.00024
F35 0.00092 0.00048 0.00088
F36 0.00082 -0.00001 0.00329
F37 0.00144 0.00018 0.00013
F38 0.00978 -0.00216 0.00091
F39 -0.00046 -0.00129 0.00051
F40 0.00120 0.00359 -0.00022
V1 0.07404 0.06645 0.07562
V2 -0.00048 -0.00839 0.00071
Co1 -0.00027 -0.00003 -0.00087
Co2 0.00010 0.00065 -0.00131
Co3 0.00072 -0.00200 0.00107
Co4 0.00004 0.00006 -0.00053
Co5 -0.00092 0.00232 0.00022
Co6 0.00047 0.00003 0.00088
Co7 0.00060 -0.00072 -0.00546
Co8 0.00029 -0.00094 -0.00101
Co9 -0.00065 -0.00032 -0.00232
Co10 0.00059 -0.00195 -0.00138

F28 moved by 0.00000 -0.01500 0.00000
F1 -0.00028 -0.00047 -0.00021
F2 0.00043 0.00002 -0.00004
F3 -0.00024 -0.00093 -0.00067
F4 0.00118 -0.00037 0.00029
F5 -0.00074 0.00020 -0.00030
F6 0.00236 0.00439 0.00011
F7 -0.01003 -0.02169 -0.01814
F8 0.00203 0.00301 -0.00030
F9 -0.00003 0.00000 -0.00211
F10 -0.00107 -0.00191 -0.00272
F11 -0.00015 0.00015 0.00022
F12 0.00026 -0.00027 -0.00212
F13 -0.00012 -0.00076 -0.00044
F14 -0.00022 -0.00064 -0.00076
F15 -0.00038 -0.00053 0.00086
F16 -0.00414 -0.00405 -0.00784
F17 0.01261 0.00880 0.01288
F18 -0.00012 -0.00092 0.00122
F19 -0.00013 -0.00088 -0.00055
F20 0.00074 -0.00082 -0.00282
F21 -0.00064 0.00005 0.00032
F22 -0.00015 0.00109 -0.00136
F23 -0.00056 -0.00032 -0.00212
F24 0.00065 -0.00041 -0.00033
F25 -0.00012 0.00085 -0.00064
F26 -0.00202 -0.00626 0.00060
F27 -0.00469 0.00113 0.00630
F28 0.09075 0.08910 0.09280
F29 0.00011 0.00088 -0.00087
F30 0.00115 0.00331 -0.00095
F31 0.00019 0.00053 0.00085
F32 0.00079 0.00008 -0.00056
F33 0.00064 0.00071 -0.00098
F34 -0.00095 0.00019 -0.00048
F35 -0.00008 -0.00103 -0.00002
F36 0.00186 -0.00112 0.00458
F37 0.00106 -0.00016 0.00103
F38 -0.01325 0.00014 0.00156
F39 -0.00022 -0.00136 -0.00245
F40 -0.00196 -0.00548 -0.00816
V1 -0.07503 -0.07368 -0.08004
V2 0.00055 0.00362 -0.00306
Co1 -0.00020 -0.00013 0.00113
Co2 0.00015 0.00122 -0.00158
Co3 0.00108 0.00064 0.00017
Co4 -0.00018 0.00068 0.00110
Co5 -0.00102 -0.00064 0.00085
Co6 0.00063 0.00053 0.00412
Co7 0.00006 0.00094 0.00412
Co8 0.00009 0.00300 0.00473
Co9 -0.00089 -0.00180 0.00208
Co10 0.00021 0.00137 0.00064

F28 moved by 0.00154 0.00263 0.01469
F1 -0.00020 0.00056 0.00227
F2 0.00041 0.00011 0.00091
F3 -0.00029 -0.00061 0.00099
F4 0.00224 -0.00238 0.00075
F5 -0.00046 0.00050 0.00018
F6 -0.00412 -0.00319 0.02383
F7 0.00268 0.01732 0.00718
F8 0.00339 0.00688 -0.00148
F9 -0.00055 -0.00014 0.00270
F10 0.00037 -0.00004 -0.00257
F11 -0.00003 0.00014 0.00150
F12 0.00019 -0.00002 -0.00326
F13 -0.00008 -0.00079 0.00050
F14 -0.00043 -0.00015 -0.00015
F15 -0.00134 -0.00233 0.00152
F16 0.00492 0.00600 0.01934
F17 0.01096 -0.00923 0.00410
F18 -0.00132 0.00073 -0.00099
F19 -0.00038 -0.00111 0.00262
F20 -0.00102 0.00122 -0.00238
F21 -0.00023 -0.00028 0.00200
F22 -0.00019 0.00120 0.00020
F23 0.00052 0.00024 0.00149
F24 -0.00116 0.00238 0.00158
F25 -0.00087 -0.00020 0.00165
F26 -0.00059 -0.00247 -0.00024
F27 -0.00395 0.00165 0.00488
F28 -0.24387 -0.11379 -0.27605
F29 -0.00022 0.00131 0.00296
F30 0.00042 0.00173 0.00357
F31 0.00011 0.00017 0.00235
F32 0.00107 -0.00017 0.00116
F33 0.00081 0.00065 0.00062
F34 -0.00033 -0.00041 0.00164
F35 0.00158 0.00166 0.00122
F36 0.00029 0.00016 0.00228
F37 0.00209 -0.00055 -0.00088
F38 0.00746 0.00005 -0.01704
F39 -0.00070 -0.00102 0.00346
F40 0.00123 0.00547 0.00075
V1 0.21957 0.09870 0.24782
V2 -0.00106 -0.00694 0.00543
Co1 -0.00031 -0.00016 -0.00461
Co2 -0.00004 0.00308 -0.00349
Co3 0.00073 -0.00107 -0.00078
Co4 0.00018 0.00070 -0.00394
Co5 0.00072 0.00619 -0.00714
Co6 0.00051 -0.00057 -0.00332
Co7 0.00100 -0.00496 -0.01075
Co8 0.00011 -0.00327 -0.00439
Co9 -0.00050 -0.00013 -0.00732
Co10 0.00065 -0.00281 -0.00269

F28 moved by -0.00154 -0.00263 -0.01469
F1 -0.00040 -0.00076 -0.00132
F2 0.00033 0.00009 -0.00067
F3 -0.00014 -0.00118 -0.00202
F4 0.00049 0.00098 -0.00028
F5 -0.00059 0.00054 -0.00066
F6 0.00636 0.00349 -0.02421
F7 -0.00307 -0.02234 -0.00522
F8 0.00200 0.00315 0.00010
F9 0.00038 0.00011 -0.00527
F10 -0.00126 -0.00210 -0.00284
F11 -0.00013 0.00045 -0.00070
F12 0.00052 0.00045 -0.00243
F13 -0.00006 -0.00059 -0.00108
F14 -0.00041 -0.00042 -0.00112
F15 0.00023 0.00090 -0.00002
F16 -0.00623 -0.00541 -0.01840
F17 -0.01274 0.01575 -0.00542
F18 0.00018 -0.00110 0.00202
F19 0.00004 -0.00062 -0.00274
F20 0.00109 -0.00117 -0.00296
F21 -0.00075 0.00002 -0.00068
F22 -0.00004 0.00090 -0.00222
F23 -0.00100 -0.00065 -0.00379
F24 0.00129 -0.00153 -0.00062
F25 -0.00046 0.00061 -0.00205
F26 -0.00176 -0.00514 0.00115
F27 -0.00559 0.00151 0.00750
F28 0.23471 0.11139 0.26852
F29 0.00026 0.00072 -0.00293
F30 0.00138 0.00374 -0.00299
F31 0.00011 0.00052 -0.00007
F32 0.00056 0.00044 -0.00193
F33 0.00045 0.00056 -0.00187
F34 -0.00056 -0.00030 -0.00187
F35 -0.00071 -0.00216 -0.00035
F36 0.00240 -0.00128 0.00559
F37 0.00043 0.00056 0.00200
F38 -0.01097 -0.00201 0.01902
F39 0.00001 -0.00162 -0.00537
F40 -0.00195 -0.00730 -0.00898
V1 -0.20340 -0.09704 -0.23990
V2 0.00108 0.00199 -0.00770
Co1 -0.00017 -0.00001 0.00486
Co2 0.00028 -0.00118 0.00064
Co3 0.00107 -0.00032 0.00200
Co4 -0.00032 0.00004 0.00449
Co5 -0.00263 -0.00441 0.00819
Co6 0.00058 0.00114 0.00827
Co7 -0.00032 0.00507 0.00926
Co8 0.00028 0.00531 0.00802
Co9 -0.00103 -0.00198 0.00704
Co10 0.00014 0.00218 0.00199

F29 moved by 0.01500 0.00000 -0.00002
F1 0.00010 -0.00046 0.00034
F2 0.01474 -0.01296 -0.00399
F3 -0.00324 0.00076 0.00158
F4 0.00103 -0.00026 0.00030
F5 0.00515 0.00775 -0.00425
F6 0.00122 0.00011 -0.00060
F7 -0.00008 -0.00309 0.00076
F8 0.00271 0.00495 -0.00071
F9 -0.00021 -0.00005 -0.00062
F10 -0.00039 -0.00097 -0.00286
F11 -0.00050 -0.00019 0.00013
F12 0.00030 0.00031 -0.00311
F13 0.00042 0.00513 0.00421
F14 -0.00018 -0.00357 0.00174
F15 -0.00012 -0.00024 0.00091
F16 -0.00057 0.00021 0.00026
F17 -0.00097 0.00340 -0.00067
F18 -0.00402 -0.00025 -0.00019
F19 0.00006 -0.00111 0.00207
F20 -0.00004 0.00010 -0.00284
F21 -0.00129 0.00119 0.00786
F22 -0.00017 0.00123 -0.00075
F23 -0.00031 -0.00012 -0.00111
F24 0.00374 -0.00486 -0.00578
F25 -0.00051 -0.00003 0.00003
F26 -0.00112 -0.00376 0.00038
F27 -0.00458 0.00153 0.00596
F28 0.00404 0.00218 0.00268
F29 -0.04897 0.00543 0.01858
F30 0.00149 0.00349 -0.00025
F31 0.00402 0.00464 -0.00282
F32 0.00091 -0.00018 -0.00146
F33 0.00050 -0.00045 0.00012
F34 -0.00055 0.00000 0.00027
F35 0.00304 0.00043 0.00675
F36 0.00100 -0.00042 0.00360
F37 0.00155 -0.00011 0.00007
F38 -0.00161 -0.00093 0.00105
F39 0.01008 -0.00194 0.00083
F40 -0.00028 -0.00090 -0.00444
V1 -0.00082 -0.00213 -0.00163
V2 0.00023 -0.00260 -0.00002
Co1 0.01420 -0.00690 -0.01772
Co2 -0.00242 -0.00162 -0.00208
Co3 0.00158 -0.00107 0.00147
Co4 -0.00466 0.00470 0.00048
Co5 -0.00064 0.00094 -0.00027
Co6 0.00118 0.00041 0.00159
Co7 -0.00425 0.00001 -0.00214
Co8 0.00001 0.00067 0.00258
Co9 -0.00449 -0.00222 -0.00298
Co10 0.01365 0.00379 -0.00330

F29 moved by -0.01500 0.00000 0.00002
F1 -0.00070 0.00026 0.00062
F2 -0.01418 0.01340 0.00440
F3 0.00291 -0.00256 -0.00259
F4 0.00169 -0.00113 0.00018
F5 -0.00614 -0.00658 0.00365
F6 0.00123 0.00027 -0.00054
F7 -0.00028 -0.00247 0.00118
F8 0.00268 0.00507 -0.00066
F9 0.00003 0.00001 -0.00193
F10 -0.00049 -0.00117 -0.00256
F11 0.00034 0.00077 0.00068
F12 0.00041 0.00013 -0.00260
F13 -0.00070 -0.00653 -0.00474
F14 -0.00069 0.00312 -0.00307
F15 -0.00098 -0.00118 0.00059
F16 -0.00083 0.00029 0.00036
F17 -0.00098 0.00346 -0.00058
F18 0.00287 -0.00016 0.00140
F19 -0.00041 -0.00063 -0.00217
F20 0.00011 -0.00005 -0.00250
F21 0.00025 -0.00143 -0.00630
F22 -0.00006 0.00087 -0.00127
F23 -0.00017 -0.00029 -0.00118
F24 -0.00352 0.00554 0.00669
F25 -0.00082 0.00044 -0.00043
F26 -0.00126 -0.00394 0.00054
F27 -0.00495 0.00162 0.00642
F28 0.00433 0.00236 0.00312
F29 0.04897 -0.00282 -0.01886
F30 0.00030 0.00198 0.00084
F31 -0.00378 -0.00399 0.00512
F32 0.00071 0.00044 0.00070
F33 0.00075 0.00166 -0.00135
F34 -0.00034 -0.00071 -0.00049
F35 -0.00218 -0.00095 -0.00603
F36 0.00169 -0.00071 0.00427
F37 0.00098 0.00011 0.00104
F38 -0.00189 -0.00097 0.00140
F39 -0.01074 -0.00095 -0.00269
F40 -0.00039 -0.00082 -0.00377
V1 -0.00056 -0.00311 -0.00325
V2 -0.00027 -0.00221 -0.00232
Co1 -0.01430 0.00649 0.01716
Co2 0.00267 0.00349 -0.00076
Co3 0.00021 -0.00030 -0.00023
Co4 0.00458 -0.00396 0.00003
Co5 -0.00129 0.00081 0.00129
Co6 -0.00009 0.00016 0.00333
Co7 0.00487 0.00017 0.00070
Co8 0.00036 0.00136 0.00106
Co9 0.00297 0.00012 0.00258
Co10 -0.01297 -0.00475 0.00351

F29 moved by 0.00000 0.01500 0.00000
F1 -0.00118 0.00201 0.00103
F2 -0.01190 0.00734 0.00129
F3 0.00152 -0.00604 -0.00104
F4 0.00018 0.00115 0.00019
F5 0.00274 0.00221 -0.00346
F6 0.00111 0.00047 -0.00011
F7 -0.00017 -0.00273 0.00123
F8 0.00241 0.00432 -0.00065
F9 -0.00011 0.00130 -0.00132
F10 -0.00024 -0.00066 -0.00260
F11 0.00105 0.00201 0.00088
F12 0.00045 0.00012 -0.00250
F13 0.00852 0.01508 0.00763
F14 -0.00704 0.00988 -0.00701
F15 0.00059 0.00132 0.00046
F16 -0.00023 0.00083 0.00166
F17 -0.00109 0.00392 -0.00058
F18 -0.00126 -0.00213 -0.00256
F19 0.00001 0.00023 -0.00187
F20 -0.00022 0.00057 -0.00256
F21 0.00560 -0.00617 0.00059
F22 -0.00047 0.00236 -0.00154
F23 -0.00041 0.00042 -0.00174
F24 -0.00259 -0.00014 0.00420
F25 -0.00007 0.00161 0.00019
F26 -0.00112 -0.00370 0.00037
F27 -0.00475 0.00156 0.00596
F28 0.00440 0.00239 0.00316
F29 0.00414 -0.08062 -0.00292
F30 0.00116 0.00335 -0.00078
F31 0.00248 -0.00019 -0.00246
F32 0.00137 0.00061 0.00177
F33 -0.00027 0.00603 -0.00385
F34 -0.00093 0.00317 0.00156
F35 0.00133 -0.00242 0.00346
F36 0.00113 -0.00050 0.00370
F37 0.00132 -0.00013 -0.00034
F38 -0.00190 -0.00098 0.00148
F39 0.00000 0.00077 -0.00238
F40 -0.00035 -0.00061 -0.00414
V1 -0.00095 -0.00348 -0.00406
V2 0.00085 -0.00220 0.00039
Co1 -0.01015 0.03178 0.04667
Co2 0.00194 -0.00236 0.00150
Co3 -0.00024 -0.00112 -0.00098
Co4 -0.00135 -0.00634 -0.00240
Co5 -0.00041 -0.00500 -0.00092
Co6 -0.00014 -0.00554 0.00423
Co7 -0.00024 -0.00282 -0.00527
Co8 0.00034 -0.00081 0.00199
Co9 -0.00185 -0.00055 0.00741
Co10 0.00696 0.03043 -0.04299

F29 moved by 0.00000 -0.01500 0.00000
F1 0.00059 -0.00222 -0.00008
F2 0.01262 -0.00725 -0.00109
F3 -0.00197 0.00435 0.00056
F4 0.00255 -0.00255 0.00029
F5 -0.00378 -0.00119 0.00293
F6 0.00135 -0.00008 -0.00103
F7 -0.00019 -0.00284 0.00071
F8 0.00298 0.00570 -0.00072
F9 -0.00006 -0.00133 -0.00122
F10 -0.00061 -0.00144 -0.00281
F11 -0.00122 -0.00141 -0.00010
F12 0.00025 0.00033 -0.00317
F13 -0.00852 -0.01619 -0.00792
F14 0.00587 -0.00993 0.00565
F15 -0.00170 -0.00275 0.00104
F16 -0.00116 -0.00032 -0.00103
F17 -0.00085 0.00294 -0.00068
F18 0.00024 0.00155 0.00375
F19 -0.00037 -0.00198 0.00179
F20 0.00026 -0.00048 -0.00279
F21 -0.00668 0.00621 0.00083
F22 0.00022 -0.00021 -0.00046
F23 -0.00008 -0.00082 -0.00055
F24 0.00287 0.00087 -0.00348
F25 -0.00125 -0.00118 -0.00059
F26 -0.00125 -0.00400 0.00055
F27 -0.00479 0.00160 0.00643
F28 0.00397 0.00214 0.00264
F29 -0.00411 0.08340 0.00237
F30 0.00067 0.00219 0.00132
F31 -0.00208 0.00130 0.00491
F32 0.00022 -0.00034 -0.00260
F33 0.00160 -0.00498 0.00272
F34 0.00001 -0.00395 -0.00183
F35 -0.00041 0.00197 -0.00256
F36 0.00157 -0.00063 0.00417
F37 0.00119 0.00013 0.00145
F38 -0.00160 -0.00092 0.00097
F39 -0.00069 -0.00340 0.00059
F40 -0.00032 -0.00110 -0.00407
V1 -0.00044 -0.00176 -0.00082
V2 -0.00091 -0.00262 -0.00274
Co1 0.00940 -0.03296 -0.04597
Co2 -0.00158 0.00424 -0.00439
Co3 0.00213 -0.00043 0.00214
Co4 0.00126 0.00720 0.00304
Co5 -0.00154 0.00678 0.00194
Co6 0.00126 0.00609 0.00068
Co7 0.00086 0.00293 0.00376
Co8 0.00002 0.00276 0.00169
Co9 0.00018 -0.00176 -0.00788
Co10 -0.00604 -0.03169 0.04164

F29 moved by 0.00154 0.00263 0.01469
F1 -0.00127 0.00192 0.00084
F2 -0.02146 0.01660 -0.00724
F3 0.00231 0.00309 0.00799
F4 0.00256 -0.00250 -0.00077
F5 -0.01052 -0.00938 -0.00146
F6 0.00077 0.00035 0.00074
F7 -0.00063 -0.00117 0.00250
F8 0.00309 0.00478 0.00101
F9 0.00057 0.00025 -0.00990
F10 0.00061 0.00041 -0.00098
F11 0.00107 0.00316 0.00015
F12 -0.00016 -0.00017 0.00151
F13 0.01207 0.02243 -0.00027
F14 0.01242 -0.02017 0.00173
F15 -0.00130 -0.00288 -0.00006
F16 0.00038 0.00248 0.00395
F17 -0.00080 0.00336 0.00023
F18 0.00361 -0.00761 0.01561
F19 0.00143 0.00007 -0.01385
F20 -0.00061 0.00122 -0.00126
F21 0.02921 -0.01614 0.02233
F22 0.00111 -0.00095 -0.00359
F23 -0.00022 -0.00083 -0.00144
F24 -0.01824 0.01501 0.01528
F25 0.00055 0.00338 -0.00255
F26 -0.00086 -0.00528 0.00196
F27 -0.00663 0.00211 0.00997
F28 0.00600 0.00314 0.00552
F29 0.01450 -0.01983 -0.24801
F30 -0.00098 -0.00199 0.00301
F31 -0.01565 -0.01368 0.00741
F32 0.00139 0.00247 0.00159
F33 0.00008 -0.00271 -0.00309
F34 -0.00187 0.00385 -0.00103
F35 0.01579 0.00905 0.00974
F36 0.00441 -0.00189 0.00761
F37 0.00119 -0.00044 0.00267
F38 -0.00343 -0.00140 0.00363
F39 0.00251 0.00051 -0.01938
F40 -0.00083 -0.00021 -0.00075
V1 -0.00134 -0.00533 -0.01336
V2 -0.00629 0.00159 -0.01907
Co1 -0.01890 0.03407 0.10793
Co2 -0.00389 0.01306 0.00481
Co3 0.00232 -0.00761 -0.00885
Co4 -0.00170 -0.01590 0.00663
Co5 -0.00062 -0.00224 0.00665
Co6 -0.00009 0.00099 0.01098
Co7 0.00093 -0.01530 0.01159
Co8 0.00144 0.00156 -0.00441
Co9 -0.00238 0.01606 0.01923
Co10 -0.00164 -0.01137 0.06651

F29 moved by -0.00154 -0.00263 -0.01469
F1 0.00069 -0.00212 0.00003
F2 0.02338 -0.01725 0.00782
F3 -0.00362 -0.00343 -0.00725
F4 0.00016 0.00110 0.00127
F5 0.00952 0.01049 0.00115
F6 0.00166 0.00001 -0.00181
F7 0.00028 -0.00444 -0.00056
F8 0.00231 0.00527 -0.00238
F9 -0.00075 -0.00027 0.00743
F10 -0.00137 -0.00235 -0.00444
F11 -0.00128 -0.00251 0.00046
F12 0.00081 0.00064 -0.00710
F13 -0.01194 -0.02358 -0.00028
F14 -0.01352 0.02010 -0.00323
F15 0.00020 0.00149 0.00159
F16 -0.00177 -0.00199 -0.00330
F17 -0.00114 0.00347 -0.00147
F18 -0.00493 0.00755 -0.01441
F19 -0.00177 -0.00187 0.01389
F20 0.00056 -0.00101 -0.00411
F21 -0.03133 0.01677 -0.02100
F22 -0.00141 0.00314 0.00157
F23 -0.00029 0.00047 -0.00096
F24 0.01912 -0.01493 -0.01438
F25 -0.00190 -0.00302 0.00222
F26 -0.00151 -0.00236 -0.00105
F27 -0.00291 0.00105 0.00242
F28 0.00236 0.00139 0.00027
F29 -0.01312 0.01321 0.24311
F30 0.00277 0.00763 -0.00257
F31 0.01529 0.01408 -0.00479
F32 0.00014 -0.00222 -0.00268
F33 0.00127 0.00414 0.00185
F34 0.00100 -0.00460 0.00087
F35 -0.01539 -0.00977 -0.00913
F36 -0.00173 0.00077 0.00026
F37 0.00131 0.00047 -0.00150
F38 -0.00009 -0.00052 -0.00117
F39 -0.00327 -0.00297 0.01774
F40 0.00016 -0.00149 -0.00750
V1 -0.00002 0.00019 0.00842
V2 0.00632 -0.00650 0.01670
Co1 0.01728 -0.03024 -0.09657
Co2 0.00425 -0.01122 -0.00786
Co3 -0.00002 0.00551 0.01000
Co4 0.00114 0.01732 -0.00563
Co5 -0.00130 0.00403 -0.00581
Co6 0.00114 -0.00065 -0.00594
Co7 -0.00036 0.01564 -0.01358
Co8 -0.00106 0.00021 0.00829
Co9 0.00148 -0.01892 -0.01959
Co10 0.00317 0.01409 -0.07534

F30 moved by 0.01500 0.00000 -0.00002
F1 -0.00002 0.00492 0.00546
F2 -0.00054 0.00167 -0.00007
F3 -0.00058 0.00176 0.00168
F4 0.00142 -0.00079 0.00003
F5 -0.00041 0.00063 -0.00049
F6 0.00145 0.00032 -0.00120
F7 -0.00017 -0.00281 0.00083
F8 0.00278 0.00529 -0.00092
F9 0.00037 -0.00035 -0.00142
F10 0.00123 0.00500 -0.00284
F11 0.00026 0.00043 0.00158
F12 0.00055 0.00086 -0.00289
F13 0.00090 0.00066 -0.00031
F14 -0.00050 -0.00017 -0.00091
F15 -0.00060 -0.00079 0.00055
F16 -0.00085 0.00007 -0.00035
F17 -0.00094 0.00329 -0.00078
F18 -0.00090 0.00015 -0.00055
F19 -0.00025 -0.00095 -0.00006
F20 -0.00459 -0.00048 -0.00186
F21 -0.00101 -0.00120 -0.00002
F22 0.00753 -0.00691 -0.01097
F23 0.01998 0.00490 0.00547
F24 0.00013 0.00039 0.00021
F25 -0.00065 0.00035 -0.00048
F26 -0.00115 -0.00373 0.00011
F27 -0.00445 0.00161 0.00562
F28 0.00382 0.00202 0.00249
F29 0.00061 0.00126 -0.00195
F30 -0.06203 -0.03304 0.02645
F31 0.01602 0.01467 0.00091
F32 0.00107 0.00069 0.00066
F33 -0.00130 -0.00276 0.00486
F34 -0.00040 -0.00039 -0.00060
F35 0.00032 -0.00028 0.00026
F36 0.00094 -0.00026 0.00319
F37 0.00160 -0.00023 -0.00034
F38 -0.00170 -0.00096 0.00114
F39 -0.00354 -0.00283 0.00130
F40 -0.00060 0.00154 -0.01277
V1 -0.00040 -0.00217 -0.00116
V2 -0.00001 -0.00333 0.00174
Co1 -0.00518 -0.00784 0.00239
Co2 0.00009 0.00106 -0.00028
Co3 -0.00028 -0.00482 -0.00201
Co4 0.00092 -0.00183 -0.00182
Co5 -0.00122 0.00121 0.00187
Co6 -0.00521 0.00367 -0.00531
Co7 0.00033 -0.00032 -0.00020
Co8 0.02999 0.02006 -0.01494
Co9 0.00685 0.00149 -0.00291
Co10 0.00029 -0.00076 0.00154

F30 moved by -0.01500 0.00000 0.00002
F1 -0.00055 -0.00512 -0.00455
F2 0.00129 -0.00149 0.00032
F3 0.00018 -0.00361 -0.00275
F4 0.00131 -0.00060 0.00045
F5 -0.00064 0.00041 0.00001
F6 0.00100 0.00007 0.00008
F7 -0.00018 -0.00276 0.00112
F8 0.00260 0.00473 -0.00046
F9 -0.00054 0.00032 -0.00110
F10 -0.00213 -0.00720 -0.00260
F11 -0.00041 0.00015 -0.00079
F12 0.00016 -0.00043 -0.00282
F13 -0.00106 -0.00206 -0.00026
F14 -0.00033 -0.00040 -0.00036
F15 -0.00051 -0.00064 0.00097
F16 -0.00054 0.00043 0.00096
F17 -0.00101 0.00358 -0.00047
F18 -0.00023 -0.00053 0.00160
F19 -0.00010 -0.00078 -0.00003
F20 0.00465 0.00054 -0.00346
F21 0.00015 0.00087 0.00112
F22 -0.00783 0.00892 0.00889
F23 -0.02090 -0.00570 -0.00790
F24 -0.00002 0.00048 0.00074
F25 -0.00070 0.00004 0.00008
F26 -0.00122 -0.00396 0.00081
F27 -0.00508 0.00154 0.00675
F28 0.00455 0.00252 0.00331
F29 -0.00058 0.00078 0.00209
F30 0.06474 0.04044 -0.02742
F31 -0.01597 -0.01397 0.00140
F32 0.00055 -0.00043 -0.00144
F33 0.00292 0.00430 -0.00630
F34 -0.00047 -0.00033 0.00037
F35 0.00057 -0.00021 0.00060
F36 0.00174 -0.00088 0.00467
F37 0.00091 0.00025 0.00148
F38 -0.00180 -0.00094 0.00130
F39 0.00275 0.00035 -0.00367
F40 0.00000 -0.00328 0.00469
V1 -0.00098 -0.00308 -0.00374
V2 0.00005 -0.00151 -0.00403
Co1 0.00466 0.00780 -0.00223
Co2 0.00015 0.00082 -0.00263
Co3 0.00208 0.00347 0.00327
Co4 -0.00104 0.00258 0.00234
Co5 -0.00070 0.00057 -0.00088
Co6 0.00620 -0.00322 0.01042
Co7 0.00034 0.00053 -0.00111
Co8 -0.02981 -0.01917 0.01935
Co9 -0.00873 -0.00430 0.00412
Co10 0.00051 0.00012 -0.00232

F30 moved by 0.00000 0.01500 0.00000
F1 0.00483 0.01489 0.01426
F2 -0.00139 0.00395 0.00052
F3 -0.00299 0.00662 0.00574
F4 0.00149 -0.00099 -0.00009
F5 0.00012 0.00147 -0.00085
F6 0.00164 0.00036 -0.00189
F7 -0.00019 -0.00280 0.00057
F8 0.00294 0.00585 -0.00137
F9 0.00001 -0.00079 -0.00051
F10 0.00590 0.00719 -0.00233
F11 0.00024 0.00103 0.00315
F12 0.00058 0.00251 -0.00353
F13 0.00228 0.00356 -0.00011
F14 -0.00098 0.00061 -0.00118
F15 -0.00071 -0.00091 0.00045
F16 -0.00133 -0.00057 -0.00196
F17 -0.00085 0.00285 -0.00102
F18 -0.00153 0.00088 -0.00254
F19 -0.00036 -0.00045 0.00114
F20 -0.00987 0.01427 -0.00731
F21 -0.01219 0.01805 -0.00699
F22 0.00203 -0.00723 0.00256
F23 0.00869 -0.00145 0.00857
F24 -0.00020 0.00068 -0.00047
F25 -0.00118 -0.00078 -0.00087
F26 -0.00118 -0.00370 -0.00041
F27 -0.00375 0.00155 0.00455
F28 0.00347 0.00171 0.00205
F29 0.00076 0.00158 -0.00503
F30 -0.03472 -0.11068 0.08787
F31 0.02054 0.01452 0.00108
F32 0.00177 0.00227 0.00207
F33 -0.01136 -0.01123 -0.00631
F34 0.00004 -0.00137 -0.00083
F35 0.00083 0.00026 -0.00045
F36 0.00008 0.00023 0.00190
F37 0.00208 -0.00050 -0.00164
F38 -0.00156 -0.00095 0.00089
F39 -0.00187 -0.00611 -0.00630
F40 0.00357 -0.00180 -0.01490
V1 -0.00002 -0.00123 0.00092
V2 0.00020 -0.00461 0.00678
Co1 0.00130 -0.01675 0.00366
Co2 0.00003 0.00015 0.00040
Co3 0.00133 -0.01467 -0.00519
Co4 0.00154 -0.00858 -0.00582
Co5 -0.00099 0.00272 0.00252
Co6 -0.00047 0.01006 -0.01220
Co7 0.00001 0.00210 0.00376
Co8 0.01795 0.03820 -0.02338
Co9 0.00325 0.04121 -0.04481
Co10 0.00016 -0.00316 0.00487

F30 moved by 0.00000 -0.01500 0.00000
F1 -0.00567 -0.01551 -0.01375
F2 0.00218 -0.00379 -0.00025
F3 0.00255 -0.00848 -0.00680
F4 0.00123 -0.00040 0.00058
F5 -0.00116 -0.00041 0.00038
F6 0.00080 0.00002 0.00078
F7 -0.00016 -0.00278 0.00137
F8 0.00243 0.00417 -0.00001
F9 -0.00019 0.00082 -0.00194
F10 -0.00694 -0.00940 -0.00308
F11 -0.00036 -0.00038 -0.00240
F12 0.00012 -0.00209 -0.00217
F13 -0.00246 -0.00496 -0.00045
F14 0.00014 -0.00116 -0.00008
F15 -0.00039 -0.00050 0.00107
F16 -0.00007 0.00106 0.00257
F17 -0.00110 0.00402 -0.00023
F18 0.00041 -0.00126 0.00360
F19 0.00002 -0.00127 -0.00123
F20 0.01015 -0.01447 0.00212
F21 0.01077 -0.01801 0.00826
F22 -0.00242 0.00963 -0.00455
F23 -0.00924 0.00127 -0.01107
F24 0.00030 0.00018 0.00142
F25 -0.00021 0.00113 0.00050
F26 -0.00120 -0.00398 0.00133
F27 -0.00579 0.00160 0.00783
F28 0.00490 0.00283 0.00375
F29 -0.00074 0.00042 0.00515
F30 0.03864 0.11902 -0.08655
F31 -0.02074 -0.01433 0.00107
F32 -0.00016 -0.00202 -0.00288
F33 0.01342 0.01293 0.00537
F34 -0.00088 0.00062 0.00064
F35 0.00007 -0.00075 0.00130
F36 0.00261 -0.00136 0.00597
F37 0.00042 0.00052 0.00280
F38 -0.00193 -0.00095 0.00155
F39 0.00133 0.00369 0.00354
F40 -0.00438 0.00012 0.00687
V1 -0.00135 -0.00401 -0.00582
V2 -0.00014 -0.00023 -0.00911
Co1 -0.00152 0.01692 -0.00359
Co2 0.00022 0.00169 -0.00333
Co3 0.00048 0.01340 0.00654
Co4 -0.00174 0.00934 0.00641
Co5 -0.00093 -0.00095 -0.00164
Co6 0.00150 -0.01007 0.01736
Co7 0.00067 -0.00176 -0.00501
Co8 -0.01983 -0.03967 0.02995
Co9 -0.00434 -0.04297 0.04152
Co10 0.00063 0.00251 -0.00565

F30 moved by 0.00154 0.00263 0.01469
F1 0.00087 0.00500 -0.00390
F2 0.00092 -0.00156 -0.00054
F3 0.00145 -0.00530 -0.00550
F4 0.00099 -0.00006 0.00102
F5 -0.00091 -0.00013 0.00041
F6 0.00007 -0.00048 0.00270
F7 -0.00031 -0.00228 0.00180
F8 0.00243 0.00425 0.00013
F9 -0.00053 0.00113 0.00013
F10 -0.00526 -0.00745 -0.00381
F11 0.00013 0.00139 -0.00318
F12 0.00022 -0.00084 -0.00286
F13 -0.00095 -0.00211 -0.00071
F14 -0.00012 -0.00075 -0.00008
F15 -0.00018 -0.00022 0.00145
F16 0.00051 0.00159 0.00463
F17 -0.00097 0.00371 0.00034
F18 0.00051 -0.00133 0.00397
F19 -0.00017 -0.00030 -0.00038
F20 0.00519 -0.01055 -0.00296
F21 0.00544 -0.01071 0.00161
F22 -0.01681 0.01391 0.01168
F23 -0.00335 -0.00027 -0.01429
F24 0.00084 -0.00035 0.00163
F25 -0.00015 0.00105 0.00132
F26 -0.00126 -0.00415 0.00147
F27 -0.00587 0.00160 0.00792
F28 0.00610 0.00334 0.00556
F29 -0.00033 0.00012 0.00200
F30 0.01355 0.06171 -0.16428
F31 -0.01064 -0.00910 -0.00336
F32 -0.00032 -0.00038 -0.00395
F33 0.01975 0.00836 0.01519
F34 -0.00108 0.00063 0.00153
F35 -0.00049 -0.00132 0.00172
F36 0.00275 -0.00153 0.00617
F37 0.00018 0.00074 0.00348
F38 -0.00261 -0.00100 0.00261
F39 0.00099 -0.00201 0.00674
F40 -0.00910 -0.00450 0.00880
V1 -0.00197 -0.00496 -0.01204
V2 -0.00004 0.00007 -0.01024
Co1 -0.00088 0.00868 0.00203
Co2 0.00037 0.00056 -0.00459
Co3 0.00127 0.00739 0.00743
Co4 0.00037 0.00102 0.00519
Co5 -0.00072 -0.00117 -0.00506
Co6 0.00132 -0.01094 0.01796
Co7 0.00096 -0.00112 -0.00955
Co8 0.00678 0.00595 0.02033
Co9 -0.00954 -0.04776 0.10708
Co10 0.00060 0.00247 -0.00475

F30 moved by -0.00154 -0.00263 -0.01469
F1 -0.00148 -0.00523 0.00489
F2 -0.00017 0.00175 0.00081
F3 -0.00187 0.00348 0.00446
F4 0.00175 -0.00135 -0.00053
F5 -0.00014 0.00119 -0.00088
F6 0.00238 0.00086 -0.00383
F7 -0.00005 -0.00328 0.00015
F8 0.00295 0.00577 -0.00151
F9 0.00037 -0.00116 -0.00264
F10 0.00435 0.00533 -0.00164
F11 -0.00027 -0.00078 0.00401
F12 0.00050 0.00128 -0.00287
F13 0.00080 0.00073 0.00016
F14 -0.00071 0.00019 -0.00118
F15 -0.00094 -0.00122 0.00007
F16 -0.00192 -0.00110 -0.00404
F17 -0.00097 0.00315 -0.00159
F18 -0.00164 0.00096 -0.00293
F19 -0.00018 -0.00144 0.00034
F20 -0.00517 0.01057 -0.00245
F21 -0.00640 0.01036 -0.00016
F22 0.01699 -0.01205 -0.01413
F23 0.00295 -0.00004 0.01205
F24 -0.00074 0.00122 -0.00068
F25 -0.00122 -0.00068 -0.00173
F26 -0.00112 -0.00354 -0.00056
F27 -0.00366 0.00155 0.00444
F28 0.00227 0.00119 0.00024
F29 0.00035 0.00192 -0.00185
F30 -0.01295 -0.06127 0.17329
F31 0.01053 0.00961 0.00561
F32 0.00195 0.00064 0.00317
F33 -0.01867 -0.00706 -0.01670
F34 0.00022 -0.00137 -0.00176
F35 0.00140 0.00085 -0.00087
F36 -0.00008 0.00040 0.00168
F37 0.00233 -0.00072 -0.00234
F38 -0.00088 -0.00089 -0.00018
F39 -0.00148 -0.00045 -0.00931
F40 0.00818 0.00272 -0.01672
V1 0.00059 -0.00029 0.00716
V2 0.00009 -0.00491 0.00799
Co1 0.00049 -0.00868 -0.00197
Co2 -0.00013 0.00132 0.00166
Co3 0.00053 -0.00880 -0.00614
Co4 -0.00049 -0.00031 -0.00473
Co5 -0.00119 0.00298 0.00604
Co6 -0.00037 0.01142 -0.01322
Co7 -0.00028 0.00136 0.00833
Co8 -0.00635 -0.00431 -0.01645
Co9 0.00934 0.05125 -0.11495
Co10 0.00020 -0.00315 0.00397

F31 moved by 0.01500 0.00000 -0.00002
F1 -0.00114 0.00300 0.00191
F2 -0.00545 0.00037 -0.00051
F3 -0.00082 0.00995 0.00738
F4 0.00076 0.00027 0.00020
F5 -0.00005 0.00067 -0.00091
F6 0.00120 0.00024 -0.00026
F7 -0.00006 -0.00308 0.00107
F8 0.00267 0.00496 -0.00066
F9 -0.00040 0.00102 -0.00088
F10 0.00148 0.00184 -0.00241
F11 0.00094 0.00319 0.00003
F12 0.00009 0.00061 -0.00187
F13 0.00421 0.00715 -0.00349
F14 -0.00092 0.00020 -0.00148
F15 0.00009 0.00024 0.00057
F16 -0.00032 0.00079 0.00187
F17 -0.00096 0.00350 -0.00055
F18 -0.00084 0.00004 -0.00054
F19 0.00026 0.00027 -0.00210
F20 -0.00197 0.00303 -0.00283
F21 0.04110 -0.01199 0.00006
F22 -0.00488 0.00774 0.00002
F23 0.00040 -0.00108 -0.00060
F24 0.00229 -0.00171 0.00045
F25 0.00052 0.00175 0.00050
F26 -0.00111 -0.00356 0.00037
F27 -0.00480 0.00168 0.00614
F28 0.00420 0.00219 0.00291
F29 0.00385 0.00327 -0.01652
F30 0.01625 0.02256 -0.01497
F31 -0.15617 -0.09492 -0.00659
F32 0.00119 0.00108 0.00061
F33 0.00611 0.00155 -0.00402
F34 -0.00149 0.00053 0.00030
F35 -0.00187 -0.00246 0.00101
F36 0.00120 -0.00040 0.00372
F37 0.00137 -0.00003 0.00011
F38 -0.00203 -0.00110 0.00162
F39 -0.00058 -0.00647 0.02616
F40 0.00027 -0.00044 -0.00546
V1 -0.00088 -0.00220 -0.00365
V2 0.00028 -0.00304 -0.00038
Co1 0.02792 0.03543 -0.00603
Co2 0.00024 -0.00045 0.00078
Co3 0.00297 -0.00772 -0.00301
Co4 -0.00248 -0.00665 -0.00085
Co5 -0.00138 -0.00147 -0.00024
Co6 0.00422 -0.00218 0.00309
Co7 0.00131 -0.00155 -0.01022
Co8 -0.00399 -0.00810 0.00480
Co9 0.06700 0.04066 0.01901
Co10 0.00019 0.00080 0.00633

F31 moved by -0.01500 0.00000 0.00002
F1 0.00048 -0.00325 -0.00115
F2 0.00636 -0.00049 0.00091
F3 0.00029 -0.01195 -0.00850
F4 0.00198 -0.00168 0.00031
F5 -0.00099 0.00043 0.00046
F6 0.00124 0.00013 -0.00085
F7 -0.00030 -0.00249 0.00087
F8 0.00271 0.00506 -0.00073
F9 0.00022 -0.00098 -0.00145
F10 -0.00247 -0.00412 -0.00305
F11 -0.00108 -0.00261 0.00070
F12 0.00063 -0.00020 -0.00387
F13 -0.00449 -0.00853 0.00290
F14 0.00006 -0.00073 0.00024
F15 -0.00121 -0.00168 0.00097
F16 -0.00111 -0.00034 -0.00136
F17 -0.00099 0.00335 -0.00070
F18 -0.00029 -0.00040 0.00159
F19 -0.00061 -0.00201 0.00213
F20 0.00216 -0.00315 -0.00251
F21 -0.04249 0.01204 0.00164
F22 0.00479 -0.00547 -0.00194
F23 -0.00101 0.00074 -0.00201
F24 -0.00226 0.00264 0.00049
F25 -0.00200 -0.00153 -0.00089
F26 -0.00127 -0.00413 0.00055
F27 -0.00474 0.00147 0.00623
F28 0.00416 0.00235 0.00289
F29 -0.00393 -0.00127 0.01676
F30 -0.01578 -0.01881 0.01755
F31 0.15983 0.09597 0.01141
F32 0.00042 -0.00087 -0.00146
F33 -0.00347 0.00042 0.00339
F34 0.00073 -0.00136 -0.00050
F35 0.00287 0.00207 -0.00020
F36 0.00149 -0.00074 0.00415
F37 0.00113 0.00006 0.00105
F38 -0.00145 -0.00080 0.00080
F39 0.00051 0.00476 -0.03040
F40 -0.00101 -0.00131 -0.00265
V1 -0.00048 -0.00305 -0.00117
V2 -0.00022 -0.00181 -0.00191
Co1 -0.02581 -0.03155 0.00482
Co2 0.00000 0.00227 -0.00382
Co3 -0.00119 0.00663 0.00448
Co4 0.00226 0.00760 0.00140
Co5 -0.00050 0.00337 0.00105
Co6 -0.00349 0.00196 0.00220
Co7 -0.00065 0.00208 0.00950
Co8 0.00491 0.01084 -0.00122
Co9 -0.07461 -0.04732 -0.02187
Co10 0.00062 -0.00160 -0.00726

F31 moved by 0.00000 0.01500 0.00000
F1 -0.00262 0.00528 0.00194
F2 -0.00793 0.01751 -0.00732
F3 0.00079 0.01703 0.01360
F4 0.00043 0.00060 0.00030
F5 -0.00014 0.00085 -0.00118
F6 0.00109 0.00018 -0.00008
F7 -0.00003 -0.00325 0.00105
F8 0.00271 0.00508 -0.00070
F9 -0.00068 0.00202 0.00106
F10 0.00202 0.00318 -0.00254
F11 0.00221 0.00583 -0.00033
F12 0.00004 0.00088 -0.00145
F13 0.00782 0.00688 -0.00190
F14 -0.00077 0.00020 -0.00174
F15 0.00039 0.00059 0.00058
F16 -0.00044 0.00049 0.00140
F17 -0.00097 0.00342 -0.00059
F18 -0.00088 0.00011 -0.00070
F19 0.00030 0.00151 -0.00332
F20 -0.00253 0.00410 -0.00291
F21 0.01155 -0.01285 -0.00131
F22 -0.00041 0.01530 0.00468
F23 -0.00232 0.00452 -0.00229
F24 0.00202 -0.00166 0.00026
F25 -0.00011 0.00088 0.00079
F26 -0.00107 -0.00342 0.00033
F27 -0.00479 0.00173 0.00611
F28 0.00407 0.00209 0.00277
F29 0.00434 0.00032 -0.01442
F30 0.01497 0.01688 -0.01308
F31 -0.09719 -0.15488 0.02480
F32 0.00121 0.00208 0.00107
F33 0.00163 0.00266 -0.00067
F34 -0.00103 0.00020 0.00081
F35 -0.00153 -0.00236 0.00075
F36 0.00109 -0.00030 0.00357
F37 0.00143 0.00000 -0.00007
F38 -0.00201 -0.00115 0.00155
F39 -0.00135 -0.00683 0.01359
F40 -0.00008 -0.00019 -0.00571
V1 -0.00061 -0.00165 -0.00324
V2 0.00030 -0.00352 0.00005
Co1 0.04044 0.08182 -0.02573
Co2 0.00016 -0.00134 0.00169
Co3 0.00330 -0.01205 -0.00445
Co4 -0.00021 -0.01366 -0.00155
Co5 -0.00094 -0.00169 -0.00192
Co6 0.00548 -0.01399 0.00105
Co7 0.00062 0.00096 -0.00768
Co8 -0.00112 -0.01030 0.00669
Co9 0.02115 0.03894 0.01031
Co10 0.00018 0.00098 0.00610

F31 moved by 0.00000 -0.01500 0.00000
F1 0.00199 -0.00547 -0.00104
F2 0.00851 -0.01694 0.00727
F3 -0.00122 -0.01855 -0.01418
F4 0.00229 -0.00199 0.00019
F5 -0.00092 0.00019 0.00070
F6 0.00136 0.00021 -0.00104
F7 -0.00033 -0.00232 0.00090
F8 0.00267 0.00493 -0.00067
F9 0.00052 -0.00202 -0.00356
F10 -0.00291 -0.00533 -0.00289
F11 -0.00235 -0.00522 0.00112
F12 0.00066 -0.00046 -0.00423
F13 -0.00792 -0.00827 0.00122
F14 -0.00006 -0.00077 0.00048
F15 -0.00149 -0.00202 0.00094
F16 -0.00095 0.00001 -0.00079
F17 -0.00098 0.00345 -0.00066
F18 -0.00024 -0.00049 0.00176
F19 -0.00065 -0.00324 0.00318
F20 0.00261 -0.00407 -0.00243
F21 -0.01240 0.01241 0.00269
F22 0.00007 -0.01359 -0.00679
F23 0.00186 -0.00498 -0.00004
F24 -0.00191 0.00252 0.00071
F25 -0.00125 -0.00049 -0.00118
F26 -0.00131 -0.00426 0.00058
F27 -0.00475 0.00142 0.00627
F28 0.00430 0.00245 0.00304
F29 -0.00427 0.00181 0.01456
F30 -0.01367 -0.01200 0.01424
F31 0.09374 0.14995 -0.01951
F32 0.00041 -0.00183 -0.00185
F33 0.00009 -0.00112 -0.00034
F34 0.00016 -0.00092 -0.00102
F35 0.00243 0.00188 0.00011
F36 0.00160 -0.00084 0.00430
F37 0.00107 0.00002 0.00121
F38 -0.00148 -0.00075 0.00089
F39 0.00091 0.00467 -0.01595
F40 -0.00062 -0.00152 -0.00246
V1 -0.00077 -0.00359 -0.00165
V2 -0.00025 -0.00133 -0.00236
Co1 -0.03560 -0.07575 0.02297
Co2 0.00008 0.00323 -0.00459
Co3 -0.00146 0.01065 0.00568
Co4 0.00010 0.01438 0.00211
Co5 -0.00097 0.00345 0.00288
Co6 -0.00460 0.01425 0.00402
Co7 0.00006 -0.00075 0.00639
Co8 0.00164 0.01244 -0.00305
Co9 -0.02445 -0.04187 -0.01118
Co10 0.00063 -0.00159 -0.00695

F31 moved by 0.00154 0.00263 0.01469
F1 -0.00058 0.00072 -0.00003
F2 0.00101 -0.00332 -0.00169
F3 -0.00041 0.01093 0.00499
F4 0.00116 -0.00029 0.00032
F5 -0.00092 -0.00029 -0.00020
F6 0.00079 -0.00004 0.00077
F7 -0.00018 -0.00270 0.00144
F8 0.00269 0.00495 -0.00033
F9 -0.00020 0.00027 -0.00247
F10 0.00060 0.00049 -0.00250
F11 0.00008 0.00183 -0.00097
F12 0.00013 0.00079 -0.00197
F13 -0.00083 0.00045 -0.00375
F14 -0.00008 -0.00093 -0.00076
F15 -0.00029 -0.00037 0.00080
F16 0.00005 0.00122 0.00302
F17 -0.00089 0.00333 -0.00017
F18 -0.00015 -0.00067 0.00179
F19 0.00002 -0.00045 -0.00181
F20 -0.00093 0.00144 -0.00276
F21 0.00503 -0.00163 -0.00705
F22 -0.00056 0.00870 -0.00123
F23 0.00016 -0.00196 -0.00262
F24 0.00112 -0.00047 0.00124
F25 0.00054 0.00189 0.00040
F26 -0.00114 -0.00380 0.00073
F27 -0.00521 0.00176 0.00684
F28 0.00486 0.00252 0.00397
F29 -0.00271 -0.00235 0.00300
F30 0.00477 0.00728 -0.00795
F31 -0.04106 -0.01403 -0.05421
F32 0.00054 0.00133 -0.00211
F33 -0.00195 0.00086 -0.00452
F34 -0.00159 0.00099 0.00041
F35 -0.00070 -0.00131 0.00138
F36 0.00179 -0.00072 0.00454
F37 0.00099 0.00016 0.00134
F38 -0.00260 -0.00120 0.00243
F39 0.00597 -0.00278 0.02444
F40 0.00000 -0.00097 -0.00447
V1 -0.00095 -0.00277 -0.00763
V2 -0.00019 -0.00236 -0.00410
Co1 -0.00798 -0.02128 0.02277
Co2 0.00013 0.00146 -0.00116
Co3 0.00296 -0.00697 -0.00127
Co4 -0.00083 -0.00190 0.00468
Co5 -0.00112 -0.00126 -0.00040
Co6 0.00327 -0.00114 0.00700
Co7 0.00115 -0.00334 -0.00998
Co8 -0.00151 -0.00133 0.00316
Co9 0.03538 0.02689 0.02834
Co10 0.00036 0.00235 -0.00169

F31 moved by -0.00154 -0.00263 -0.01469
F1 -0.00004 -0.00094 0.00094
F2 -0.00043 0.00357 0.00179
F3 0.00031 -0.01277 -0.00615
F4 0.00158 -0.00111 0.00016
F5 -0.00014 0.00134 -0.00027
F6 0.00166 0.00042 -0.00189
F7 -0.00018 -0.00286 0.00051
F8 0.00269 0.00507 -0.00105
F9 0.00003 -0.00029 -0.00004
F10 -0.00151 -0.00266 -0.00292
F11 -0.00023 -0.00123 0.00176
F12 0.00059 -0.00036 -0.00375
F13 0.00049 -0.00197 0.00317
F14 -0.00074 0.00035 -0.00050
F15 -0.00082 -0.00107 0.00072
F16 -0.00144 -0.00073 -0.00241
F17 -0.00106 0.00353 -0.00108
F18 -0.00097 0.00028 -0.00072
F19 -0.00037 -0.00128 0.00172
F20 0.00103 -0.00143 -0.00258
F21 -0.00577 0.00119 0.00862
F22 0.00031 -0.00677 -0.00081
F23 -0.00067 0.00156 0.00022
F24 -0.00104 0.00135 -0.00028
F25 -0.00192 -0.00153 -0.00080
F26 -0.00124 -0.00389 0.00018
F27 -0.00432 0.00139 0.00554
F28 0.00351 0.00202 0.00184
F29 0.00275 0.00466 -0.00283
F30 -0.00304 -0.00203 0.00908
F31 0.04272 0.01580 0.05606
F32 0.00107 -0.00106 0.00132
F33 0.00363 0.00069 0.00329
F34 0.00073 -0.00172 -0.00063
F35 0.00161 0.00084 -0.00052
F36 0.00089 -0.00042 0.00333
F37 0.00152 -0.00014 -0.00019
F38 -0.00090 -0.00070 0.00002
F39 -0.00709 0.00016 -0.02754
F40 -0.00069 -0.00078 -0.00373
V1 -0.00043 -0.00248 0.00271
V2 0.00023 -0.00249 0.00180
Co1 0.00689 0.02051 -0.02192
Co2 0.00010 0.00043 -0.00176
Co3 -0.00119 0.00566 0.00257
Co4 0.00083 0.00261 -0.00413
Co5 -0.00079 0.00305 0.00136
Co6 -0.00228 0.00150 -0.00196
Co7 -0.00048 0.00359 0.00873
Co8 0.00202 0.00355 0.00048
Co9 -0.03789 -0.02944 -0.02827
Co10 0.00045 -0.00298 0.00080

F32 moved by 0.01500 0.00000 -0.00002
F1 0.00429 -0.01149 0.00285
F2 0.00053 -0.00211 -0.00536
F3 0.02088 -0.01053 -0.00777
F4 0.00173 -0.00104 0.00060
F5 -0.00044 0.00084 0.00038
F6 0.00089 -0.00012 0.00029
F7 -0.00013 -0.00311 0.00123
F8 0.00282 0.00529 -0.00033
F9 0.00043 -0.00042 -0.00214
F10 0.01043 0.00019 -0.00540
F11 0.01385 0.01815 -0.01591
F12 0.00235 0.00019 0.00684
F13 0.00982 0.00418 0.00688
F14 -0.00054 0.00007 -0.00026
F15 -0.00099 -0.00109 0.00128
F16 -0.00046 0.00043 0.00115
F17 -0.00092 0.00324 -0.00036
F18 -0.00019 -0.00043 0.00177
F19 -0.00350 -0.00335 0.00590
F20 -0.00632 0.00734 -0.00130
F21 0.00033 0.00188 0.00144
F22 -0.00043 0.00138 -0.00136
F23 -0.00008 -0.00013 -0.00232
F24 -0.00006 0.00064 0.00076
F25 -0.00072 -0.00001 -0.00004
F26 -0.00109 -0.00354 0.00082
F27 -0.00533 0.00183 0.00694
F28 0.00430 0.00229 0.00315
F29 0.00011 0.00160 0.00056
F30 0.00116 0.00370 -0.00107
F31 0.00049 0.00075 0.00076
F32 -0.12031 -0.03298 -0.01724
F33 0.00094 0.00069 -0.00088
F34 -0.00042 -0.00044 0.00001
F35 0.00054 -0.00012 0.00067
F36 0.00184 -0.00063 0.00464
F37 0.00068 0.00049 0.00209
F38 -0.00218 -0.00122 0.00177
F39 -0.00040 -0.00116 -0.00094
F40 -0.00058 -0.00029 -0.00394
V1 -0.00039 -0.00174 -0.00459
V2 -0.00008 -0.00329 -0.00455
Co1 -0.00593 -0.00262 0.00524
Co2 0.00066 0.00018 -0.00525
Co3 0.06257 0.01543 0.03741
Co4 0.01320 0.01362 -0.02301
Co5 -0.00094 0.00171 -0.00035
Co6 -0.00455 -0.00149 0.00524
Co7 0.00044 -0.00006 -0.00161
Co8 0.00168 0.00068 0.00690
Co9 -0.00019 -0.00239 0.00074
Co10 0.00019 -0.00100 -0.00233

F32 moved by -0.01500 0.00000 0.00002
F1 -0.00475 0.01131 -0.00195
F2 0.00010 0.00239 0.00565
F3 -0.02091 0.00832 0.00657
F4 0.00100 -0.00035 -0.00011
F5 -0.00062 0.00019 -0.00084
F6 0.00155 0.00050 -0.00140
F7 -0.00023 -0.00247 0.00072
F8 0.00257 0.00473 -0.00104
F9 -0.00060 0.00038 -0.00041
F10 -0.01131 -0.00211 0.00011
F11 -0.01391 -0.01716 0.01625
F12 -0.00161 0.00028 -0.01227
F13 -0.00977 -0.00533 -0.00784
F14 -0.00029 -0.00065 -0.00101
F15 -0.00011 -0.00033 0.00024
F16 -0.00092 0.00008 -0.00050
F17 -0.00102 0.00362 -0.00089
F18 -0.00093 0.00004 -0.00070
F19 0.00306 0.00162 -0.00616
F20 0.00623 -0.00733 -0.00412
F21 -0.00128 -0.00214 -0.00012
F22 0.00021 0.00072 -0.00066
F23 -0.00041 -0.00029 -0.00001
F24 0.00019 0.00020 0.00021
F25 -0.00061 0.00044 -0.00035
F26 -0.00128 -0.00414 0.00010
F27 -0.00422 0.00133 0.00544
F28 0.00407 0.00225 0.00266
F29 -0.00009 0.00045 -0.00048
F30 0.00064 0.00178 0.00164
F31 -0.00026 -0.00004 0.00152
F32 0.11737 0.03141 0.01210
F33 0.00032 0.00053 -0.00036
F34 -0.00048 -0.00026 -0.00023
F35 0.00033 -0.00039 0.00021
F36 0.00084 -0.00050 0.00323
F37 0.00182 -0.00047 -0.00094
F38 -0.00132 -0.00069 0.00069
F39 -0.00028 -0.00148 -0.00096
F40 -0.00009 -0.00142 -0.00428
V1 -0.00099 -0.00349 -0.00036
V2 0.00013 -0.00158 0.00221
Co1 0.00551 0.00240 -0.00481
Co2 -0.00041 0.00173 0.00235
Co3 -0.05601 -0.01486 -0.03258
Co4 -0.01397 -0.01345 0.02496
Co5 -0.00099 0.00003 0.00134
Co6 0.00562 0.00209 -0.00030
Co7 0.00025 0.00018 0.00011
Co8 -0.00137 0.00129 -0.00317
Co9 -0.00135 0.00027 -0.00103
Co10 0.00061 0.00039 0.00155

F32 moved by 0.00000 0.01500 0.00000
F1 -0.00843 0.01401 -0.00558
F2 -0.00406 0.00076 0.00794
F3 -0.00590 -0.00228 -0.00009
F4 0.00126 -0.00069 -0.00006
F5 -0.00106 -0.00039 0.00003
F6 0.00147 0.00045 -0.00112
F7 -0.00021 -0.00268 0.00087
F8 0.00263 0.00469 -0.00066
F9 0.00009 0.00028 -0.00301
F10 -0.00244 -0.00196 -0.00091
F11 0.01611 0.01136 -0.00913
F12 0.00092 -0.00394 -0.00353
F13 -0.00106 -0.00352 0.00048
F14 0.00000 -0.00100 -0.00036
F15 -0.00038 -0.00066 0.00042
F16 -0.00075 0.00032 0.00013
F17 -0.00107 0.00377 -0.00076
F18 -0.00043 -0.00040 0.00097
F19 -0.00024 -0.00272 -0.00503
F20 0.00391 0.01129 0.00501
F21 0.00041 0.00447 0.00320
F22 -0.00126 0.00297 -0.00111
F23 -0.00032 0.00068 -0.00049
F24 -0.00008 0.00057 0.00065
F25 -0.00036 0.00082 -0.00037
F26 -0.00119 -0.00394 0.00048
F27 -0.00472 0.00144 0.00622
F28 0.00404 0.00232 0.00260
F29 -0.00029 0.00149 0.00236
F30 0.00146 0.00487 -0.00067
F31 0.00108 0.00230 0.00191
F32 -0.03161 -0.08766 0.04657
F33 0.00153 0.00271 -0.00087
F34 -0.00074 0.00016 -0.00020
F35 0.00056 -0.00010 0.00057
F36 0.00161 -0.00073 0.00425
F37 0.00138 -0.00019 0.00031
F38 -0.00146 -0.00084 0.00087
F39 -0.00043 -0.00071 -0.00024
F40 -0.00057 -0.00024 -0.00348
V1 -0.00082 -0.00339 -0.00107
V2 -0.00044 -0.00154 -0.00169
Co1 0.00073 -0.00276 -0.00591
Co2 -0.00012 0.00322 0.00016
Co3 0.02409 0.02965 0.01783
Co4 0.00450 0.03418 -0.05919
Co5 -0.00107 -0.00019 0.00181
Co6 0.00144 -0.00490 0.00505
Co7 0.00033 -0.00116 -0.00096
Co8 0.00217 -0.00299 -0.00061
Co9 -0.00082 -0.00770 -0.00148
Co10 0.00056 0.00050 -0.00210

F32 moved by 0.00000 -0.01500 0.00000
F1 0.00749 -0.01370 0.00614
F2 0.00478 -0.00052 -0.00766
F3 0.00549 0.00059 -0.00091
F4 0.00148 -0.00071 0.00054
F5 0.00001 0.00143 -0.00051
F6 0.00098 -0.00006 -0.00001
F7 -0.00015 -0.00289 0.00108
F8 0.00275 0.00533 -0.00072
F9 -0.00026 -0.00033 0.00044
F10 0.00148 -0.00019 -0.00449
F11 -0.01589 -0.01065 0.00959
F12 -0.00023 0.00436 -0.00220
F13 0.00106 0.00213 -0.00088
F14 -0.00083 0.00043 -0.00091
F15 -0.00073 -0.00077 0.00109
F16 -0.00064 0.00019 0.00051
F17 -0.00088 0.00309 -0.00049
F18 -0.00070 0.00002 0.00007
F19 -0.00006 0.00116 0.00497
F20 -0.00365 -0.01084 -0.01002
F21 -0.00146 -0.00483 -0.00195
F22 0.00102 -0.00087 -0.00092
F23 -0.00016 -0.00110 -0.00179
F24 0.00022 0.00028 0.00031
F25 -0.00097 -0.00039 -0.00003
F26 -0.00119 -0.00374 0.00044
F27 -0.00482 0.00171 0.00615
F28 0.00433 0.00222 0.00321
F29 0.00033 0.00054 -0.00232
F30 0.00034 0.00059 0.00126
F31 -0.00086 -0.00161 0.00037
F32 0.03265 0.08789 -0.04643
F33 -0.00027 -0.00149 -0.00038
F34 -0.00016 -0.00086 -0.00002
F35 0.00031 -0.00041 0.00031
F36 0.00107 -0.00040 0.00361
F37 0.00113 0.00021 0.00083
F38 -0.00204 -0.00106 0.00158
F39 -0.00026 -0.00193 -0.00167
F40 -0.00010 -0.00150 -0.00473
V1 -0.00057 -0.00185 -0.00385
V2 0.00049 -0.00331 -0.00059
Co1 -0.00122 0.00252 0.00621
Co2 0.00036 -0.00135 -0.00303
Co3 -0.02199 -0.03139 -0.01639
Co4 -0.00467 -0.03421 0.05876
Co5 -0.00086 0.00194 -0.00079
Co6 -0.00027 0.00547 -0.00009
Co7 0.00036 0.00130 -0.00050
Co8 -0.00176 0.00506 0.00423
Co9 -0.00073 0.00561 0.00120
Co10 0.00024 -0.00111 0.00137

F32 moved by 0.00154 0.00263 0.01469
F1 0.00781 -0.01643 -0.00534
F2 -0.02030 0.01941 0.01069
F3 0.00753 -0.01195 -0.01735
F4 0.00238 -0.00164 0.00142
F5 -0.00004 0.00121 0.00156
F6 0.00000 -0.00090 0.00262
F7 0.00002 -0.00361 0.00191
F8 0.00286 0.00555 0.00050
F9 0.00006 -0.00141 -0.00138
F10 0.00461 0.00895 -0.00398
F11 -0.01328 -0.00702 -0.00969
F12 0.00842 -0.00349 0.01108
F13 0.01717 0.00845 0.01094
F14 -0.00117 0.00072 0.00128
F15 -0.00169 -0.00185 0.00237
F16 0.00019 0.00098 0.00345
F17 -0.00077 0.00277 0.00033
F18 0.00074 -0.00110 0.00500
F19 -0.00062 -0.00603 0.01026
F20 -0.00165 0.01955 0.00032
F21 0.00069 0.00186 0.00000
F22 0.00023 0.00015 -0.00190
F23 -0.00138 -0.00072 -0.00672
F24 -0.00043 0.00120 0.00151
F25 -0.00083 -0.00042 0.00042
F26 -0.00089 -0.00287 0.00170
F27 -0.00698 0.00256 0.00912
F28 0.00501 0.00244 0.00429
F29 -0.00107 0.00328 0.00236
F30 0.00205 0.00563 -0.00412
F31 0.00132 0.00216 -0.00082
F32 -0.03341 0.02385 -0.20830
F33 0.00019 -0.00013 -0.00139
F34 -0.00037 -0.00059 0.00042
F35 0.00083 0.00029 0.00132
F36 0.00294 -0.00086 0.00636
F37 -0.00066 0.00156 0.00565
F38 -0.00319 -0.00171 0.00310
F39 -0.00032 -0.00062 -0.00102
F40 -0.00092 0.00088 -0.00396
V1 -0.00031 -0.00024 -0.01077
V2 0.00039 -0.00490 -0.01350
Co1 0.00180 -0.00868 0.01879
Co2 0.00097 -0.00050 -0.01297
Co3 0.01783 0.00900 0.03777
Co4 0.00281 -0.03755 0.13504
Co5 -0.00069 0.00340 -0.00318
Co6 -0.00206 0.00560 0.00718
Co7 0.00058 -0.00068 -0.00418
Co8 0.00472 -0.01042 0.01411
Co9 -0.00170 -0.00274 0.00525
Co10 0.00053 -0.00238 -0.00758

F32 moved by -0.00154 -0.00263 -0.01469
F1 -0.00817 0.01591 0.00644
F2 0.02132 -0.01917 -0.01097
F3 -0.00817 0.01028 0.01641
F4 0.00030 0.00028 -0.00096
F5 -0.00106 -0.00024 -0.00204
F6 0.00246 0.00130 -0.00377
F7 -0.00038 -0.00197 0.00003
F8 0.00252 0.00447 -0.00189
F9 -0.00024 0.00141 -0.00106
F10 -0.00544 -0.01102 -0.00150
F11 0.01296 0.00752 0.01078
F12 -0.00747 0.00378 -0.01640
F13 -0.01792 -0.00989 -0.01187
F14 0.00037 -0.00134 -0.00257
F15 0.00064 0.00046 -0.00089
F16 -0.00158 -0.00047 -0.00282
F17 -0.00118 0.00410 -0.00159
F18 -0.00187 0.00072 -0.00397
F19 0.00048 0.00427 -0.01126
F20 0.00177 -0.01922 -0.00568
F21 -0.00170 -0.00210 0.00136
F22 -0.00045 0.00196 -0.00009
F23 0.00091 0.00030 0.00441
F24 0.00058 -0.00038 -0.00055
F25 -0.00049 0.00087 -0.00081
F26 -0.00149 -0.00481 -0.00080
F27 -0.00255 0.00059 0.00323
F28 0.00335 0.00210 0.00150
F29 0.00112 -0.00128 -0.00229
F30 -0.00026 -0.00016 0.00470
F31 -0.00111 -0.00146 0.00314
F32 0.03142 -0.02997 0.21856
F33 0.00108 0.00134 0.00018
F34 -0.00054 -0.00009 -0.00063
F35 0.00002 -0.00082 -0.00045
F36 -0.00027 -0.00026 0.00148
F37 0.00320 -0.00157 -0.00457
F38 -0.00030 -0.00019 -0.00066
F39 -0.00038 -0.00202 -0.00080
F40 0.00025 -0.00260 -0.00427
V1 -0.00108 -0.00500 0.00591
V2 -0.00037 0.00005 0.01130
Co1 -0.00216 0.00850 -0.01882
Co2 -0.00076 0.00253 0.01034
Co3 -0.01301 -0.00919 -0.03500
Co4 -0.00240 0.04345 -0.14605
Co5 -0.00124 -0.00174 0.00416
Co6 0.00306 -0.00497 -0.00246
Co7 0.00010 0.00079 0.00265
Co8 -0.00436 0.01251 -0.01030
Co9 0.00020 0.00060 -0.00565
Co10 0.00027 0.00185 0.00684

F33 moved by 0.01500 0.00000 -0.00002
F1 -0.00448 -0.00145 -0.00030
F2 -0.00037 0.00197 0.00050
F3 -0.00116 0.00097 0.00052
F4 0.00053 -0.00020 0.00106
F5 0.00001 0.00177 -0.00037
F6 0.00053 -0.00036 0.00066
F7 -0.00023 -0.00289 0.00095
F8 0.00273 0.00527 -0.00079
F9 -0.00107 0.00851 0.01271
F10 -0.00122 -0.00111 -0.00335
F11 0.00201 0.00656 -0.00360
F12 0.00039 0.00057 -0.00325
F13 0.00077 0.00142 -0.00051
F14 -0.00093 0.00098 -0.00042
F15 0.00009 -0.00020 0.00132
F16 -0.00095 -0.00044 -0.00101
F17 -0.00099 0.00313 -0.00052
F18 -0.00071 0.00018 0.00010
F19 -0.00003 -0.00009 0.00055
F20 0.00095 -0.00078 -0.00303
F21 -0.00642 0.00797 0.00345
F22 0.03527 -0.00819 -0.00211
F23 0.00010 0.00420 -0.02139
F24 -0.00085 0.00107 -0.00005
F25 -0.00215 -0.00308 -0.00396
F26 -0.00118 -0.00369 0.00052
F27 -0.00475 0.00159 0.00610
F28 0.00420 0.00226 0.00309
F29 -0.00012 0.00006 -0.00028
F30 -0.00166 -0.01027 0.02305
F31 0.00434 0.00083 -0.00260
F32 0.00111 0.00103 -0.00107
F33 -0.15692 -0.09503 -0.00455
F34 0.00277 -0.00232 0.00258
F35 0.00172 0.00061 -0.00060
F36 0.00122 -0.00052 0.00384
F37 0.00110 0.00032 0.00089
F38 -0.00189 -0.00100 0.00125
F39 0.01424 0.01103 -0.02284
F40 -0.00137 -0.00143 -0.00382
V1 0.00024 -0.00190 -0.00274
V2 0.00034 -0.00304 -0.00083
Co1 0.00434 -0.00267 0.00076
Co2 -0.00002 -0.00163 -0.00235
Co3 0.00096 -0.00300 0.00328
Co4 -0.00185 -0.00392 -0.00024
Co5 0.00166 0.00376 -0.00711
Co6 0.03443 0.03826 -0.00755
Co7 -0.00215 0.00538 0.00843
Co8 0.00982 0.00726 0.00291
Co9 0.06710 0.03542 0.02272
Co10 0.00049 -0.00314 0.00001

F33 moved by -0.01500 0.00000 0.00002
F1 0.00373 0.00134 0.00107
F2 0.00114 -0.00183 -0.00021
F3 0.00075 -0.00289 -0.00166
F4 0.00221 -0.00120 -0.00057
F5 -0.00106 -0.00070 -0.00009
F6 0.00192 0.00074 -0.00177
F7 -0.00013 -0.00268 0.00100
F8 0.00265 0.00475 -0.00059
F9 0.00113 -0.00839 -0.01548
F10 0.00027 -0.00113 -0.00211
F11 -0.00200 -0.00590 0.00443
F12 0.00032 -0.00014 -0.00248
F13 -0.00095 -0.00284 -0.00004
F14 0.00010 -0.00154 -0.00082
F15 -0.00120 -0.00123 0.00021
F16 -0.00046 0.00092 0.00160
F17 -0.00096 0.00373 -0.00073
F18 -0.00041 -0.00056 0.00097
F19 -0.00032 -0.00164 -0.00057
F20 -0.00080 0.00071 -0.00233
F21 0.00518 -0.00829 -0.00205
F22 -0.03542 0.01001 0.00016
F23 -0.00056 -0.00466 0.01918
F24 0.00092 -0.00018 0.00101
F25 0.00068 0.00337 0.00360
F26 -0.00120 -0.00399 0.00040
F27 -0.00479 0.00156 0.00628
F28 0.00417 0.00228 0.00273
F29 0.00014 0.00192 0.00055
F30 0.00258 0.01458 -0.02113
F31 -0.00525 -0.00066 0.00444
F32 0.00050 -0.00078 0.00023
F33 0.15414 0.09594 0.00010
F34 -0.00359 0.00156 -0.00282
F35 -0.00077 -0.00106 0.00143
F36 0.00146 -0.00062 0.00403
F37 0.00140 -0.00029 0.00027
F38 -0.00161 -0.00090 0.00120
F39 -0.01435 -0.01273 0.01936
F40 0.00066 -0.00032 -0.00431
V1 -0.00161 -0.00336 -0.00217
V2 -0.00029 -0.00180 -0.00149
Co1 -0.00450 0.00307 -0.00077
Co2 0.00026 0.00349 -0.00063
Co3 0.00083 0.00177 -0.00185
Co4 0.00171 0.00467 0.00073
Co5 -0.00361 -0.00205 0.00797
Co6 -0.03541 -0.04139 0.01397
Co7 0.00288 -0.00493 -0.00943
Co8 -0.00916 -0.00473 0.00077
Co9 -0.06165 -0.03350 -0.02069
Co10 0.00030 0.00247 -0.00090

F33 moved by 0.00000 0.01500 0.00000
F1 -0.00667 0.01211 -0.00766
F2 -0.00148 0.00392 0.00055
F3 -0.00183 0.00306 0.00215
F4 0.00032 0.00000 0.00136
F5 0.00060 0.00255 -0.00053
F6 0.00058 -0.00049 0.00073
F7 -0.00020 -0.00303 0.00088
F8 0.00275 0.00540 -0.00090
F9 0.00356 0.01315 0.02127
F10 -0.00035 -0.00025 -0.00364
F11 0.00595 0.00602 -0.00356
F12 0.00036 0.00090 -0.00329
F13 0.00198 0.00370 -0.00042
F14 -0.00156 0.00207 -0.00061
F15 0.00023 -0.00013 0.00153
F16 -0.00116 -0.00063 -0.00108
F17 -0.00097 0.00301 -0.00053
F18 -0.00099 0.00054 -0.00082
F19 -0.00019 0.00080 0.00118
F20 0.00010 0.00008 -0.00344
F21 -0.00087 0.01709 0.00734
F22 0.00996 -0.00890 -0.00210
F23 0.00203 0.00028 -0.02029
F24 -0.00026 0.00071 -0.00044
F25 -0.00373 -0.00381 0.00159
F26 -0.00116 -0.00355 0.00043
F27 -0.00464 0.00160 0.00587
F28 0.00409 0.00217 0.00297
F29 -0.00107 0.00657 -0.00435
F30 -0.00277 -0.00947 0.01069
F31 0.00053 0.00213 0.00074
F32 0.00090 0.00223 -0.00153
F33 -0.09301 -0.15475 0.02287
F34 0.00186 -0.00404 -0.00010
F35 0.00106 0.00011 -0.00070
F36 0.00101 -0.00039 0.00356
F37 0.00111 0.00039 0.00075
F38 -0.00191 -0.00103 0.00126
F39 0.01286 0.00577 -0.01769
F40 -0.00109 -0.00152 -0.00467
V1 0.00038 -0.00142 -0.00247
V2 0.00064 -0.00361 0.00033
Co1 0.00569 -0.01379 -0.00071
Co2 0.00016 -0.00331 -0.00281
Co3 0.00159 -0.00555 0.00303
Co4 -0.00015 -0.01024 -0.00159
Co5 0.00000 0.00718 -0.00883
Co6 0.04238 0.08461 -0.02284
Co7 -0.00071 0.00708 0.00814
Co8 0.00758 0.00600 0.00693
Co9 0.01608 0.03397 0.00750
Co10 0.00039 -0.00529 0.00398

F33 moved by 0.00000 -0.01500 0.00000
F1 0.00604 -0.01261 0.00891
F2 0.00225 -0.00375 -0.00027
F3 0.00140 -0.00488 -0.00320
F4 0.00247 -0.00142 -0.00092
F5 -0.00167 -0.00154 0.00007
F6 0.00190 0.00090 -0.00191
F7 -0.00016 -0.00253 0.00106
F8 0.00263 0.00461 -0.00048
F9 -0.00366 -0.01336 -0.02548
F10 -0.00056 -0.00194 -0.00180
F11 -0.00584 -0.00503 0.00448
F12 0.00036 -0.00046 -0.00243
F13 -0.00213 -0.00512 -0.00012
F14 0.00075 -0.00268 -0.00066
F15 -0.00139 -0.00131 -0.00004
F16 -0.00023 0.00114 0.00173
F17 -0.00098 0.00387 -0.00073
F18 -0.00014 -0.00093 0.00187
F19 -0.00016 -0.00256 -0.00119
F20 0.00000 -0.00007 -0.00192
F21 0.00001 -0.01694 -0.00577
F22 -0.01041 0.01102 0.00010
F23 -0.00267 -0.00075 0.01881
F24 0.00039 0.00012 0.00141
F25 0.00240 0.00429 -0.00189
F26 -0.00122 -0.00414 0.00048
F27 -0.00489 0.00155 0.00649
F28 0.00428 0.00237 0.00283
F29 0.00105 -0.00444 0.00440
F30 0.00428 0.01471 -0.01015
F31 -0.00067 -0.00167 0.00140
F32 0.00075 -0.00196 0.00074
F33 0.09794 0.16082 -0.02749
F34 -0.00278 0.00345 -0.00005
F35 -0.00018 -0.00062 0.00158
F36 0.00167 -0.00074 0.00430
F37 0.00140 -0.00039 0.00037
F38 -0.00158 -0.00087 0.00118
F39 -0.01326 -0.00821 0.01541
F40 0.00044 -0.00020 -0.00352
V1 -0.00179 -0.00386 -0.00241
V2 -0.00060 -0.00121 -0.00259
Co1 -0.00602 0.01386 0.00085
Co2 0.00008 0.00528 -0.00009
Co3 0.00020 0.00418 -0.00162
Co4 -0.00016 0.01098 0.00196
Co5 -0.00199 -0.00579 0.01009
Co6 -0.04639 -0.08993 0.03093
Co7 0.00143 -0.00687 -0.00963
Co8 -0.00741 -0.00386 -0.00326
Co9 -0.01558 -0.03525 -0.00705
Co10 0.00039 0.00476 -0.00477

F33 moved by 0.00154 0.00263 0.01469
F1 0.00020 -0.00363 -0.00216
F2 0.00034 0.00055 -0.00032
F3 -0.00080 -0.00033 -0.00060
F4 0.00035 0.00066 0.00097
F5 -0.00033 0.00109 -0.00045
F6 0.00036 -0.00033 0.00178
F7 -0.00017 -0.00292 0.00136
F8 0.00263 0.00488 -0.00040
F9 0.00292 0.01105 0.00616
F10 -0.00121 -0.00228 -0.00258
F11 -0.00128 0.00002 -0.00177
F12 0.00026 -0.00008 -0.00233
F13 0.00010 0.00029 -0.00118
F14 -0.00063 0.00029 -0.00067
F15 0.00040 0.00050 0.00117
F16 -0.00040 0.00016 0.00192
F17 -0.00100 0.00338 -0.00013
F18 -0.00026 -0.00039 0.00138
F19 0.00005 0.00011 -0.00210
F20 0.00090 -0.00150 -0.00242
F21 -0.00185 0.01083 0.00176
F22 0.00660 -0.00127 -0.00677
F23 -0.00546 -0.00766 0.00401
F24 0.00030 -0.00047 0.00038
F25 -0.00610 -0.00043 0.00867
F26 -0.00112 -0.00362 0.00088
F27 -0.00527 0.00170 0.00691
F28 0.00488 0.00260 0.00404
F29 0.00053 -0.00134 -0.00269
F30 0.00564 -0.00658 0.02137
F31 -0.00313 0.00040 -0.00281
F32 0.00060 0.00035 -0.00139
F33 -0.03546 -0.01288 -0.07093
F34 0.00275 -0.00094 0.00341
F35 0.00033 -0.00091 0.00028
F36 0.00187 -0.00083 0.00476
F37 0.00079 0.00050 0.00171
F38 -0.00239 -0.00112 0.00207
F39 -0.00061 -0.00007 -0.01313
F40 -0.00091 -0.00108 -0.00248
V1 -0.00048 -0.00258 -0.00723
V2 0.00013 -0.00236 -0.00455
Co1 0.00359 -0.00178 0.00477
Co2 0.00014 -0.00165 -0.00155
Co3 0.00133 0.00050 0.00094
Co4 -0.00037 -0.00098 0.00497
Co5 -0.00146 -0.00199 -0.00823
Co6 -0.01139 -0.01763 0.02438
Co7 0.00155 0.00754 0.00056
Co8 0.00373 0.00841 -0.00134
Co9 0.03847 0.02369 0.02956
Co10 0.00032 0.00011 0.00006

F33 moved by -0.00154 -0.00263 -0.01469
F1 -0.00090 0.00348 0.00299
F2 0.00042 -0.00037 0.00059
F3 0.00038 -0.00152 -0.00047
F4 0.00240 -0.00208 -0.00049
F5 -0.00072 -0.00005 -0.00002
F6 0.00209 0.00072 -0.00292
F7 -0.00019 -0.00264 0.00059
F8 0.00275 0.00514 -0.00098
F9 -0.00328 -0.01142 -0.00892
F10 0.00029 0.00009 -0.00285
F11 0.00127 0.00068 0.00249
F12 0.00045 0.00051 -0.00340
F13 -0.00026 -0.00169 0.00063
F14 -0.00020 -0.00087 -0.00059
F15 -0.00153 -0.00195 0.00035
F16 -0.00100 0.00034 -0.00132
F17 -0.00095 0.00349 -0.00113
F18 -0.00086 0.00001 -0.00032
F19 -0.00039 -0.00184 0.00207
F20 -0.00079 0.00148 -0.00293
F21 0.00082 -0.01089 -0.00034
F22 -0.00682 0.00341 0.00461
F23 0.00484 0.00706 -0.00605
F24 -0.00020 0.00135 0.00059
F25 0.00496 0.00076 -0.00942
F26 -0.00126 -0.00407 0.00003
F27 -0.00426 0.00145 0.00546
F28 0.00348 0.00194 0.00177
F29 -0.00051 0.00335 0.00287
F30 -0.00368 0.01165 -0.01961
F31 0.00289 -0.00012 0.00502
F32 0.00102 -0.00008 0.00057
F33 0.03478 0.01293 0.07045
F34 -0.00372 0.00022 -0.00374
F35 0.00057 0.00044 0.00059
F36 0.00082 -0.00031 0.00310
F37 0.00171 -0.00049 -0.00056
F38 -0.00110 -0.00078 0.00037
F39 -0.00004 -0.00246 0.01083
F40 0.00021 -0.00066 -0.00570
V1 -0.00091 -0.00268 0.00234
V2 -0.00008 -0.00248 0.00226
Co1 -0.00392 0.00187 -0.00464
Co2 0.00011 0.00356 -0.00140
Co3 0.00047 -0.00182 0.00044
Co4 0.00020 0.00169 -0.00449
Co5 -0.00046 0.00378 0.00929
Co6 0.01298 0.01900 -0.01995
Co7 -0.00086 -0.00742 -0.00194
Co8 -0.00319 -0.00607 0.00500
Co9 -0.03833 -0.02490 -0.03027
Co10 0.00047 -0.00075 -0.00089

F34 moved by 0.01500 0.00000 -0.00002
F1 0.00020 -0.00013 0.00099
F2 0.00091 -0.00103 0.00006
F3 -0.00012 -0.00148 -0.00099
F4 0.00801 -0.00968 0.00059
F5 -0.00232 -0.00306 0.00017
F6 0.00870 0.00304 -0.01878
F7 0.00056 -0.00160 0.00114
F8 0.00244 0.00393 -0.00029
F9 0.00022 -0.00775 0.01325
F10 -0.00047 -0.00114 -0.00265
F11 -0.00056 -0.00025 0.00090
F12 0.00037 0.00018 -0.00288
F13 -0.00048 -0.00176 -0.00007
F14 0.00140 -0.00365 -0.00079
F15 -0.00470 -0.00041 0.00148
F16 0.00733 0.00355 0.01507
F17 -0.00006 0.00456 -0.00119
F18 -0.00024 -0.00165 0.00224
F19 -0.00008 -0.00132 0.00145
F20 0.00003 0.00002 -0.00262
F21 -0.00003 -0.00051 0.00014
F22 -0.00122 0.00371 -0.00448
F23 -0.00015 0.00031 -0.00052
F24 0.01000 -0.00216 0.00040
F25 0.04897 0.01688 0.00053
F26 -0.00152 -0.00508 0.00013
F27 -0.00465 0.00140 0.00623
F28 0.00539 0.00277 0.00280
F29 -0.00009 0.00053 -0.00133
F30 0.00093 0.00319 -0.00046
F31 -0.00100 -0.00025 0.00019
F32 0.00085 -0.00016 -0.00025
F33 0.00379 0.00291 0.00194
F34 -0.15463 0.10483 0.00627
F35 -0.00341 -0.01321 0.00357
F36 0.00154 -0.00079 0.00398
F37 0.00218 -0.00129 -0.00053
F38 -0.00031 -0.00036 0.00114
F39 0.00510 -0.00449 -0.01192
F40 -0.00028 -0.00086 -0.00418
V1 -0.01276 -0.00971 -0.00178
V2 -0.00079 0.00096 -0.00158
Co1 0.00001 0.00234 0.00122
Co2 -0.00406 0.00795 -0.00385
Co3 0.00078 -0.00009 0.00048
Co4 -0.00022 0.00232 -0.00072
Co5 0.03969 -0.05811 -0.02177
Co6 0.00318 -0.00425 -0.00402
Co7 0.04120 -0.03317 0.01238
Co8 -0.00025 0.00058 0.00170
Co9 -0.00293 -0.00423 0.00576
Co10 0.00350 0.00765 0.00144

F34 moved by -0.01500 0.00000 0.00002
F1 -0.00081 -0.00006 -0.00005
F2 -0.00017 0.00123 0.00018
F3 -0.00031 -0.00031 -0.00004
F4 -0.00501 0.00809 -0.00023
F5 0.00128 0.00411 -0.00064
F6 -0.00629 -0.00272 0.01757
F7 -0.00092 -0.00397 0.00082
F8 0.00293 0.00609 -0.00109
F9 -0.00054 0.00779 -0.01587
F10 -0.00041 -0.00099 -0.00278
F11 0.00041 0.00085 -0.00010
F12 0.00034 0.00026 -0.00283
F13 0.00033 0.00039 -0.00050
F14 -0.00224 0.00311 -0.00047
F15 0.00376 -0.00074 0.00010
F16 -0.00869 -0.00308 -0.01464
F17 -0.00189 0.00231 -0.00006
F18 -0.00089 0.00129 -0.00122
F19 -0.00026 -0.00041 -0.00154
F20 0.00003 0.00004 -0.00273
F21 -0.00096 0.00024 0.00120
F22 0.00104 -0.00162 0.00244
F23 -0.00034 -0.00072 -0.00180
F24 -0.00996 0.00317 0.00051
F25 -0.05036 -0.01689 -0.00090
F26 -0.00085 -0.00260 0.00078
F27 -0.00489 0.00175 0.00613
F28 0.00297 0.00177 0.00300
F29 0.00012 0.00147 0.00140
F30 0.00087 0.00227 0.00104
F31 0.00122 0.00094 0.00211
F32 0.00078 0.00042 -0.00053
F33 -0.00256 -0.00172 -0.00317
F34 0.15771 -0.10530 -0.00319
F35 0.00442 0.01280 -0.00273
F36 0.00114 -0.00034 0.00387
F37 0.00033 0.00132 0.00167
F38 -0.00319 -0.00154 0.00130
F39 -0.00582 0.00193 0.01026
F40 -0.00039 -0.00087 -0.00404
V1 0.01143 0.00447 -0.00312
V2 0.00085 -0.00583 -0.00067
Co1 -0.00049 -0.00250 -0.00098
Co2 0.00416 -0.00613 0.00096
Co3 0.00102 -0.00130 0.00077
Co4 0.00009 -0.00160 0.00126
Co5 -0.03983 0.05569 0.02134
Co6 -0.00206 0.00478 0.00910
Co7 -0.04647 0.03730 -0.01555
Co8 0.00063 0.00144 0.00198
Co9 0.00140 0.00220 -0.00611
Co10 -0.00269 -0.00828 -0.00224

F34 moved by 0.00000 0.01500 0.00000
F1 -0.00090 -0.00021 -0.00035
F2 -0.00089 0.00216 0.00002
F3 -0.00030 -0.00002 0.00027
F4 -0.00731 0.00840 0.00012
F5 0.00305 0.00705 -0.00090
F6 -0.00580 -0.00538 0.01305
F7 -0.00049 -0.00457 0.00075
F8 0.00306 0.00691 -0.00125
F9 -0.00502 0.01245 -0.02268
F10 -0.00040 -0.00096 -0.00281
F11 0.00046 0.00111 -0.00037
F12 0.00033 0.00031 -0.00283
F13 0.00083 0.00134 -0.00065
F14 -0.00377 0.00599 -0.00068
F15 0.01197 0.02307 0.00703
F16 -0.00554 -0.00492 -0.00952
F17 -0.00132 0.00144 0.00002
F18 -0.00121 0.00217 -0.00203
F19 0.00001 0.00018 -0.00341
F20 0.00004 0.00003 -0.00276
F21 -0.00057 0.00016 0.00159
F22 0.00214 -0.00249 -0.00182
F23 -0.00056 -0.00109 -0.00204
F24 -0.00262 0.00738 -0.00173
F25 -0.01773 -0.01358 -0.00022
F26 -0.00079 -0.00189 0.00115
F27 -0.00508 0.00192 0.00623
F28 0.00326 0.00174 0.00304
F29 0.00038 0.00459 0.00370
F30 0.00087 0.00175 0.00149
F31 0.00104 0.00089 0.00233
F32 0.00072 0.00064 -0.00072
F33 -0.00132 -0.00313 -0.00037
F34 0.10229 -0.16846 -0.02501
F35 -0.00044 0.02413 -0.00722
F36 0.00106 -0.00023 0.00396
F37 -0.00011 0.00281 0.00315
F38 -0.00291 -0.00156 0.00133
F39 -0.00736 0.00035 0.01013
F40 -0.00042 -0.00091 -0.00399
V1 0.00842 0.00511 -0.00277
V2 0.00175 -0.00828 -0.00124
Co1 -0.00027 -0.00450 -0.00325
Co2 0.00062 -0.01542 0.00365
Co3 0.00113 -0.00169 0.00092
Co4 -0.00004 -0.00327 0.00273
Co5 -0.05605 0.09681 0.03206
Co6 -0.00067 0.00816 0.01131
Co7 -0.01053 0.02637 -0.00205
Co8 0.00081 0.00184 0.00203
Co9 0.00021 0.00374 -0.00732
Co10 -0.00405 -0.01841 -0.00207

F34 moved by 0.00000 -0.01500 0.00000
F1 0.00030 0.00003 0.00131
F2 0.00164 -0.00197 0.00023
F3 -0.00013 -0.00177 -0.00129
F4 0.01019 -0.01002 0.00025
F5 -0.00412 -0.00605 0.00044
F6 0.00824 0.00585 -0.01414
F7 0.00013 -0.00101 0.00121
F8 0.00232 0.00310 -0.00014
F9 0.00500 -0.01277 0.02059
F10 -0.00048 -0.00117 -0.00261
F11 -0.00061 -0.00051 0.00118
F12 0.00038 0.00012 -0.00287
F13 -0.00097 -0.00272 0.00008
F14 0.00296 -0.00658 -0.00058
F15 -0.01339 -0.02515 -0.00579
F16 0.00422 0.00538 0.01025
F17 -0.00064 0.00545 -0.00128
F18 0.00008 -0.00255 0.00305
F19 -0.00035 -0.00190 0.00335
F20 0.00002 0.00004 -0.00259
F21 -0.00040 -0.00044 -0.00026
F22 -0.00235 0.00462 -0.00031
F23 0.00008 0.00069 -0.00026
F24 0.00284 -0.00665 0.00262
F25 0.01636 0.01416 -0.00015
F26 -0.00159 -0.00579 -0.00024
F27 -0.00445 0.00123 0.00613
F28 0.00512 0.00281 0.00277
F29 -0.00033 -0.00253 -0.00358
F30 0.00093 0.00373 -0.00092
F31 -0.00083 -0.00022 -0.00004
F32 0.00091 -0.00038 -0.00005
F33 0.00255 0.00435 -0.00093
F34 -0.10776 0.17429 0.02850
F35 0.00128 -0.02390 0.00779
F36 0.00161 -0.00089 0.00389
F37 0.00264 -0.00281 -0.00206
F38 -0.00059 -0.00034 0.00113
F39 0.00653 -0.00299 -0.01194
F40 -0.00025 -0.00081 -0.00423
V1 -0.00980 -0.01040 -0.00224
V2 -0.00172 0.00343 -0.00096
Co1 -0.00021 0.00437 0.00346
Co2 -0.00040 0.01738 -0.00662
Co3 0.00067 0.00030 0.00032
Co4 -0.00010 0.00400 -0.00223
Co5 0.06073 -0.10213 -0.03430
Co6 0.00182 -0.00777 -0.00631
Co7 0.00936 -0.02540 0.00036
Co8 -0.00044 0.00016 0.00163
Co9 -0.00174 -0.00576 0.00707
Co10 0.00474 0.01788 0.00131

F34 moved by 0.00154 0.00263 0.01469
F1 0.00010 -0.00081 0.00107
F2 0.00008 0.00063 -0.00005
F3 -0.00044 -0.00028 0.00035
F4 0.00055 0.00019 -0.00303
F5 0.00033 0.00196 -0.00106
F6 -0.00849 -0.00018 0.01540
F7 0.00000 -0.00419 0.00159
F8 0.00260 0.00484 -0.00071
F9 0.00271 -0.00596 -0.00291
F10 -0.00055 -0.00134 -0.00221
F11 -0.00041 -0.00053 0.00104
F12 0.00025 -0.00023 -0.00180
F13 0.00020 -0.00034 -0.00042
F14 -0.00117 0.00072 -0.00143
F15 0.00508 0.01264 0.00154
F16 0.00582 -0.00173 0.00527
F17 -0.00181 0.00401 0.00000
F18 -0.00081 0.00025 -0.00045
F19 0.00007 -0.00124 -0.00243
F20 0.00019 -0.00022 -0.00218
F21 -0.00112 0.00081 0.00108
F22 -0.00254 -0.00087 0.00608
F23 0.00028 -0.00055 0.00036
F24 0.00055 -0.00069 -0.00366
F25 0.00011 -0.00105 -0.00419
F26 -0.00093 -0.00279 0.00074
F27 -0.00513 0.00171 0.00662
F28 0.00502 0.00258 0.00452
F29 0.00045 0.00327 -0.00076
F30 0.00042 0.00188 0.00226
F31 0.00055 0.00128 0.00158
F32 0.00092 0.00011 0.00010
F33 0.00331 0.00015 0.00305
F34 0.00598 -0.04521 -0.07227
F35 0.00059 -0.00280 -0.00190
F36 0.00157 -0.00061 0.00440
F37 0.00115 0.00061 0.00070
F38 -0.00329 -0.00141 0.00251
F39 -0.00477 0.00170 -0.00048
F40 -0.00044 -0.00050 -0.00283
V1 0.00323 -0.00078 -0.01037
V2 0.00039 -0.00361 -0.00226
Co1 0.00002 -0.00242 -0.00081
Co2 -0.00130 -0.00320 0.00331
Co3 0.00102 -0.00030 -0.00168
Co4 -0.00015 0.00067 0.00102
Co5 -0.03474 0.05200 0.03188
Co6 -0.00136 0.00551 -0.00179
Co7 0.02584 -0.00870 0.02725
Co8 0.00011 0.00189 -0.00131
Co9 -0.00008 -0.00351 -0.00447
Co10 0.00002 -0.00337 0.00374

F34 moved by -0.00154 -0.00263 -0.01469
F1 -0.00070 0.00061 -0.00012
F2 0.00066 -0.00042 0.00030
F3 0.00001 -0.00150 -0.00137
F4 0.00237 -0.00184 0.00342
F5 -0.00139 -0.00094 0.00058
F6 0.01118 0.00039 -0.01668
F7 -0.00036 -0.00138 0.00037
F8 0.00278 0.00516 -0.00067
F9 -0.00282 0.00589 0.00006
F10 -0.00033 -0.00079 -0.00321
F11 0.00026 0.00112 -0.00024
F12 0.00047 0.00066 -0.00390
F13 -0.00034 -0.00103 -0.00015
F14 0.00035 -0.00131 0.00015
F15 -0.00619 -0.01421 0.00003
F16 -0.00747 0.00230 -0.00484
F17 -0.00013 0.00286 -0.00126
F18 -0.00032 -0.00064 0.00149
F19 -0.00041 -0.00049 0.00233
F20 -0.00013 0.00028 -0.00316
F21 0.00014 -0.00106 0.00025
F22 0.00220 0.00289 -0.00787
F23 -0.00077 0.00013 -0.00267
F24 -0.00045 0.00151 0.00463
F25 -0.00144 0.00145 0.00378
F26 -0.00145 -0.00489 0.00017
F27 -0.00441 0.00144 0.00575
F28 0.00334 0.00196 0.00129
F29 -0.00040 -0.00120 0.00081
F30 0.00137 0.00358 -0.00166
F31 -0.00033 -0.00058 0.00071
F32 0.00071 0.00016 -0.00087
F33 -0.00195 0.00104 -0.00417
F34 -0.00790 0.04564 0.07094
F35 0.00028 0.00219 0.00282
F36 0.00111 -0.00053 0.00347
F37 0.00137 -0.00060 0.00042
F38 -0.00021 -0.00049 -0.00006
F39 0.00400 -0.00428 -0.00145
F40 -0.00023 -0.00122 -0.00538
V1 -0.00455 -0.00449 0.00541
V2 -0.00034 -0.00122 -0.00001
Co1 -0.00049 0.00224 0.00104
Co2 0.00144 0.00512 -0.00623
Co3 0.00079 -0.00109 0.00292
Co4 0.00002 0.00006 -0.00047
Co5 0.03357 -0.05087 -0.03003
Co6 0.00241 -0.00483 0.00681
Co7 -0.02493 0.00891 -0.02818
Co8 0.00028 0.00014 0.00495
Co9 -0.00145 0.00137 0.00415
Co10 0.00078 0.00281 -0.00443

F35 moved by 0.01500 0.00000 -0.00002
F1 -0.00075 0.00068 0.00044
F2 -0.00055 0.00042 0.00048
F3 -0.00005 -0.00086 0.00022
F4 -0.00067 0.00321 0.00054
F5 0.00947 0.00344 -0.00028
F6 0.00187 0.00059 0.00000
F7 0.00078 -0.00435 0.00122
F8 0.00105 0.00396 -0.00081
F9 0.00043 0.00113 -0.00216
F10 -0.00031 -0.00078 -0.00290
F11 0.00037 0.00107 0.00030
F12 0.00035 0.00007 -0.00285
F13 0.00043 -0.00001 0.00029
F14 -0.00379 0.01133 0.00229
F15 0.00153 0.00304 0.00050
F16 0.00296 0.00862 0.01285
F17 -0.00092 0.00484 -0.00014
F18 0.00200 0.00764 -0.01076
F19 -0.00049 0.00038 0.00105
F20 -0.00017 0.00034 -0.00285
F21 0.00193 -0.00219 0.00123
F22 -0.00079 0.00196 -0.00153
F23 -0.00040 0.00002 -0.00171
F24 0.05112 -0.01764 0.00013
F25 0.00638 0.00882 -0.00197
F26 -0.00137 -0.00233 -0.00002
F27 -0.00460 0.00146 0.00509
F28 0.00535 0.00277 0.00386
F29 0.00262 0.00187 0.01560
F30 0.00077 0.00311 -0.00072
F31 -0.00227 -0.00164 0.00056
F32 0.00092 0.00025 -0.00001
F33 0.00187 0.00123 -0.00098
F34 -0.00445 -0.00107 0.00059
F35 -0.16366 -0.11605 -0.00015
F36 0.00018 0.00006 0.00285
F37 0.00074 -0.00003 0.00007
F38 -0.00190 -0.00102 0.00227
F39 0.00369 0.00182 -0.02054
F40 -0.00029 -0.00060 -0.00437
V1 -0.00620 -0.00390 -0.00931
V2 0.00531 -0.00495 0.00617
Co1 0.00040 0.00026 -0.00644
Co2 0.00302 -0.00746 0.00086
Co3 0.00088 -0.00106 0.00063
Co4 -0.00010 -0.00133 -0.00135
Co5 -0.00526 -0.00674 -0.00187
Co6 0.00047 -0.00174 0.00417
Co7 0.04051 0.06121 -0.01645
Co8 0.00024 -0.00013 0.00271
Co9 -0.00101 -0.00134 0.00692
Co10 0.05233 0.04164 0.01627

F35 moved by -0.01500 0.00000 0.00002
F1 0.00014 -0.00087 0.00051
F2 0.00129 -0.00022 -0.00024
F3 -0.00038 -0.00092 -0.00123
F4 0.00338 -0.00459 -0.00007
F5 -0.01043 -0.00222 -0.00014
F6 0.00058 -0.00020 -0.00114
F7 -0.00114 -0.00122 0.00073
F8 0.00431 0.00597 -0.00048
F9 -0.00061 -0.00116 -0.00040
F10 -0.00057 -0.00136 -0.00251
F11 -0.00052 -0.00049 0.00051
F12 0.00036 0.00037 -0.00284
F13 -0.00058 -0.00137 -0.00086
F14 0.00287 -0.01180 -0.00354
F15 -0.00261 -0.00443 0.00101
F16 -0.00429 -0.00816 -0.01222
F17 -0.00103 0.00203 -0.00112
F18 -0.00311 -0.00787 0.01159
F19 0.00015 -0.00210 -0.00114
F20 0.00023 -0.00028 -0.00249
F21 -0.00290 0.00193 0.00010
F22 0.00057 0.00015 -0.00049
F23 -0.00008 -0.00042 -0.00059
F24 -0.05095 0.01799 0.00085
F25 -0.00795 -0.00860 0.00151
F26 -0.00102 -0.00536 0.00093
F27 -0.00495 0.00169 0.00728
F28 0.00303 0.00177 0.00194
F29 -0.00262 0.00014 -0.01536
F30 0.00102 0.00235 0.00132
F31 0.00247 0.00232 0.00172
F32 0.00071 0.00001 -0.00076
F33 -0.00061 -0.00001 -0.00026
F34 0.00339 0.00063 -0.00086
F35 0.16026 0.11562 -0.00223
F36 0.00250 -0.00119 0.00501
F37 0.00177 0.00002 0.00105
F38 -0.00159 -0.00087 0.00019
F39 -0.00426 -0.00439 0.01866
F40 -0.00038 -0.00112 -0.00384
V1 0.00480 -0.00137 0.00439
V2 -0.00517 0.00020 -0.00843
Co1 -0.00087 -0.00042 0.00666
Co2 -0.00280 0.00933 -0.00367
Co3 0.00092 -0.00033 0.00059
Co4 -0.00003 0.00208 0.00187
Co5 0.00347 0.00840 0.00288
Co6 0.00062 0.00229 0.00078
Co7 -0.04159 -0.06543 0.01627
Co8 0.00014 0.00215 0.00093
Co9 -0.00051 -0.00078 -0.00720
Co10 -0.04545 -0.03789 -0.01517

F35 moved by 0.00000 0.01500 0.00000
F1 -0.00099 0.00099 0.00034
F2 -0.00024 0.00032 0.00113
F3 -0.00004 -0.00099 0.00017
F4 -0.00269 0.00652 0.00069
F5 0.00214 0.00736 0.00192
F6 0.00138 0.00096 0.00114
F7 0.00118 -0.00508 0.00160
F8 0.00232 0.00479 -0.00428
F9 0.00037 0.00220 -0.00364
F10 -0.00029 -0.00069 -0.00308
F11 0.00060 0.00143 0.00021
F12 0.00034 -0.00006 -0.00296
F13 0.00033 -0.00018 0.00063
F14 -0.00017 0.02163 0.00625
F15 0.00330 0.00640 0.00055
F16 0.00799 0.01200 0.02032
F17 -0.00107 0.00591 0.00025
F18 0.00346 0.00629 -0.01121
F19 -0.00060 0.00106 0.00173
F20 -0.00024 0.00044 -0.00299
F21 0.00182 -0.00232 0.00106
F22 -0.00064 0.00188 -0.00202
F23 -0.00053 0.00007 -0.00206
F24 0.01804 -0.01412 -0.00012
F25 0.00773 0.00808 -0.00311
F26 -0.00069 -0.00109 -0.00012
F27 -0.00385 0.00140 0.00439
F28 0.00594 0.00302 0.00453
F29 0.00067 -0.00124 0.00987
F30 0.00086 0.00325 -0.00091
F31 -0.00216 -0.00178 0.00065
F32 0.00095 0.00028 0.00014
F33 0.00149 0.00100 -0.00145
F34 -0.01330 0.02329 -0.00546
F35 -0.11284 -0.17764 0.03007
F36 -0.00018 0.00032 0.00213
F37 0.00083 0.00364 -0.00212
F38 -0.00223 -0.00107 0.00290
F39 0.00530 -0.00144 -0.01788
F40 -0.00027 -0.00044 -0.00453
V1 -0.00778 -0.00490 -0.01376
V2 0.00234 -0.00775 0.01067
Co1 -0.00029 0.00167 -0.00610
Co2 0.00468 -0.01842 0.00051
Co3 0.00083 -0.00100 0.00093
Co4 0.00004 -0.00210 -0.00229
Co5 -0.00132 -0.01653 -0.00421
Co6 0.00057 -0.00231 0.00584
Co7 0.06117 0.10833 -0.02951
Co8 0.00033 -0.00062 0.00326
Co9 -0.00090 -0.00042 0.00663
Co10 0.01630 0.02768 0.00330

F35 moved by 0.00000 -0.01500 0.00000
F1 0.00039 -0.00118 0.00062
F2 0.00101 -0.00016 -0.00088
F3 -0.00038 -0.00081 -0.00120
F4 0.00545 -0.00798 -0.00023
F5 -0.00327 -0.00644 -0.00232
F6 0.00111 -0.00052 -0.00237
F7 -0.00153 -0.00045 0.00037
F8 0.00302 0.00511 0.00296
F9 -0.00055 -0.00225 0.00117
F10 -0.00059 -0.00144 -0.00234
F11 -0.00076 -0.00086 0.00061
F12 0.00037 0.00049 -0.00274
F13 -0.00048 -0.00123 -0.00119
F14 -0.00069 -0.02151 -0.00725
F15 -0.00444 -0.00784 0.00094
F16 -0.00969 -0.01182 -0.01966
F17 -0.00088 0.00097 -0.00152
F18 -0.00450 -0.00662 0.01206
F19 0.00025 -0.00281 -0.00179
F20 0.00030 -0.00038 -0.00234
F21 -0.00280 0.00206 0.00025
F22 0.00040 0.00027 0.00003
F23 0.00005 -0.00047 -0.00022
F24 -0.01789 0.01518 0.00110
F25 -0.00939 -0.00826 0.00244
F26 -0.00170 -0.00662 0.00102
F27 -0.00569 0.00175 0.00797
F28 0.00243 0.00152 0.00127
F29 -0.00074 0.00315 -0.00998
F30 0.00093 0.00223 0.00148
F31 0.00236 0.00246 0.00161
F32 0.00068 -0.00003 -0.00091
F33 -0.00018 0.00026 0.00024
F34 0.01273 -0.02473 0.00552
F35 0.11881 0.18487 -0.03248
F36 0.00287 -0.00146 0.00573
F37 0.00168 -0.00358 0.00315
F38 -0.00124 -0.00082 -0.00044
F39 -0.00574 -0.00082 0.01560
F40 -0.00040 -0.00128 -0.00368
V1 0.00631 -0.00050 0.00885
V2 -0.00225 0.00305 -0.01290
Co1 -0.00019 -0.00174 0.00640
Co2 -0.00433 0.02040 -0.00337
Co3 0.00097 -0.00037 0.00030
Co4 -0.00018 0.00291 0.00278
Co5 -0.00049 0.01841 0.00541
Co6 0.00052 0.00282 -0.00099
Co7 -0.06770 -0.11624 0.03106
Co8 0.00004 0.00263 0.00038
Co9 -0.00063 -0.00181 -0.00685
Co10 -0.01336 -0.02749 -0.00366

F35 moved by 0.00154 0.00263 0.01469
F1 -0.00037 0.00012 0.00103
F2 -0.00037 0.00107 0.00046
F3 -0.00044 0.00004 0.00106
F4 0.00072 0.00031 -0.00046
F5 0.00097 0.00425 -0.00358
F6 0.00236 0.00150 -0.00267
F7 0.00015 -0.00257 0.00136
F8 0.00146 -0.00134 0.00786
F9 0.00014 0.00021 -0.00239
F10 -0.00039 -0.00103 -0.00221
F11 0.00006 0.00041 0.00094
F12 0.00027 -0.00010 -0.00170
F13 0.00049 0.00020 0.00004
F14 -0.00017 0.00996 -0.00017
F15 0.00003 0.00070 -0.00013
F16 0.00388 0.00905 0.01091
F17 -0.00095 0.00475 -0.00044
F18 -0.00409 -0.00246 -0.00230
F19 -0.00019 -0.00048 -0.00051
F20 0.00004 0.00008 -0.00222
F21 0.00020 -0.00054 0.00160
F22 0.00031 0.00042 -0.00097
F23 -0.00004 -0.00031 -0.00042
F24 0.00810 -0.00336 -0.00364
F25 -0.00083 -0.00082 -0.00440
F26 -0.00155 -0.00500 0.00011
F27 -0.00532 0.00146 0.00658
F28 0.00540 0.00290 0.00393
F29 0.00683 0.00370 0.01183
F30 0.00072 0.00201 0.00143
F31 0.00004 0.00006 0.00182
F32 0.00107 0.00030 0.00058
F33 -0.00007 -0.00036 -0.00065
F34 -0.00011 -0.00351 -0.00240
F35 -0.03634 -0.01412 -0.05858
F36 0.00175 -0.00114 0.00443
F37 0.00207 -0.00171 -0.00170
F38 -0.00188 -0.00085 0.00225
F39 -0.00548 -0.00547 0.00858
F40 -0.00044 -0.00058 -0.00308
V1 -0.00571 -0.00669 -0.00811
V2 0.00229 0.00448 -0.00117
Co1 0.00015 -0.00217 -0.00524
Co2 0.00126 -0.00255 0.00394
Co3 0.00091 -0.00119 -0.00206
Co4 -0.00005 -0.00120 -0.00099
Co5 -0.00125 -0.00135 0.00466
Co6 0.00043 0.00109 0.00211
Co7 -0.00719 -0.01008 0.01219
Co8 0.00026 0.00126 -0.00055
Co9 -0.00072 0.00116 -0.00357
Co10 0.03156 0.01950 0.02661

F35 moved by -0.00154 -0.00263 -0.01469
F1 -0.00023 -0.00031 -0.00007
F2 0.00111 -0.00089 -0.00021
F3 0.00001 -0.00183 -0.00208
F4 0.00201 -0.00172 0.00093
F5 -0.00200 -0.00320 0.00306
F6 0.00011 -0.00109 0.00148
F7 -0.00047 -0.00302 0.00060
F8 0.00393 0.01154 -0.00967
F9 -0.00032 -0.00024 -0.00013
F10 -0.00049 -0.00110 -0.00321
F11 -0.00022 0.00018 -0.00013
F12 0.00044 0.00053 -0.00400
F13 -0.00064 -0.00158 -0.00061
F14 -0.00066 -0.01037 -0.00111
F15 -0.00114 -0.00213 0.00163
F16 -0.00530 -0.00852 -0.00985
F17 -0.00099 0.00215 -0.00081
F18 0.00297 0.00209 0.00335
F19 -0.00016 -0.00126 0.00043
F20 0.00002 -0.00001 -0.00313
F21 -0.00114 0.00025 -0.00027
F22 -0.00056 0.00173 -0.00105
F23 -0.00044 -0.00009 -0.00188
F24 -0.00794 0.00421 0.00462
F25 -0.00086 0.00077 0.00409
F26 -0.00082 -0.00265 0.00080
F27 -0.00420 0.00169 0.00578
F28 0.00300 0.00165 0.00190
F29 -0.00649 -0.00160 -0.01135
F30 0.00108 0.00347 -0.00088
F31 0.00013 0.00059 0.00044
F32 0.00055 -0.00004 -0.00135
F33 0.00136 0.00161 -0.00057
F34 -0.00091 0.00293 0.00212
F35 0.03566 0.01214 0.06035
F36 0.00091 0.00002 0.00342
F37 0.00044 0.00174 0.00283
F38 -0.00161 -0.00105 0.00022
F39 0.00464 0.00254 -0.01078
F40 -0.00023 -0.00113 -0.00513
V1 0.00412 0.00135 0.00307
V2 -0.00228 -0.00943 -0.00107
Co1 -0.00061 0.00204 0.00540
Co2 -0.00100 0.00445 -0.00683
Co3 0.00089 -0.00019 0.00330
Co4 -0.00008 0.00195 0.00150
Co5 -0.00048 0.00312 -0.00356
Co6 0.00068 -0.00058 0.00280
Co7 0.00891 0.01165 -0.01437
Co8 0.00011 0.00074 0.00421
Co9 -0.00085 -0.00336 0.00346
Co10 -0.02999 -0.01975 -0.02771

F36 moved by 0.01500 0.00000 -0.00002
F1 -0.00029 0.00031 0.00187
F2 0.00019 0.00040 0.00079
F3 -0.00058 0.00022 0.00104
F4 0.00130 0.00020 0.00080
F5 0.00067 0.00149 0.00072
F6 0.00190 0.00050 -0.00149
F7 0.00053 -0.00470 0.00036
F8 -0.00633 -0.00229 -0.00020
F9 -0.00024 0.00016 0.00065
F10 -0.00114 -0.00058 -0.00159
F11 0.00009 0.00032 0.00162
F12 0.00095 0.00240 -0.00164
F13 0.00012 -0.00043 0.00039
F14 -0.00171 0.00087 0.00036
F15 -0.00056 -0.00025 0.00116
F16 -0.00126 -0.00062 -0.00096
F17 -0.00008 0.00079 -0.00126
F18 0.01093 -0.00748 0.02143
F19 -0.00028 -0.00074 0.00195
F20 0.00188 0.00052 0.00000
F21 -0.00023 -0.00035 0.00123
F22 0.00005 0.00087 -0.00040
F23 0.00017 -0.00017 0.00080
F24 0.00133 -0.00145 0.00128
F25 -0.00082 -0.00015 0.00016
F26 0.01043 0.00910 0.01318
F27 0.02453 -0.00951 0.00373
F28 0.00378 0.00175 0.00196
F29 -0.00032 0.00079 0.00325
F30 0.00050 0.00146 0.00202
F31 -0.00004 0.00009 0.00167
F32 0.00131 0.00040 0.00116
F33 0.00051 0.00028 -0.00001
F34 -0.00025 -0.00063 0.00015
F35 -0.00073 -0.00179 0.00126
F36 -0.25370 0.08828 -0.19526
F37 -0.00419 0.00133 -0.00471
F38 -0.00135 -0.00119 0.00053
F39 -0.00050 -0.00165 0.00103
F40 0.00046 0.00056 -0.00515
V1 -0.00232 0.00287 0.00174
V2 0.21386 -0.08361 0.18026
Co1 -0.00010 -0.00089 -0.00344
Co2 0.00002 -0.00109 -0.00267
Co3 0.00032 -0.00492 -0.00527
Co4 -0.00004 -0.00024 -0.00335
Co5 -0.00089 -0.00006 -0.00095
Co6 0.00058 0.00014 -0.00130
Co7 0.00031 0.00250 -0.00234
Co8 0.00014 0.00231 -0.00239
Co9 -0.00063 0.00037 -0.00327
Co10 0.00163 0.00349 -0.01086

F36 moved by -0.01500 0.00000 0.00002
F1 -0.00031 -0.00050 -0.00089
F2 0.00055 -0.00020 -0.00054
F3 0.00015 -0.00200 -0.00205
F4 0.00143 -0.00158 -0.00031
F5 -0.00171 -0.00044 -0.00119
F6 0.00056 -0.00012 0.00036
F7 -0.00088 -0.00089 0.00158
F8 0.01143 0.01237 -0.00138
F9 0.00006 -0.00020 -0.00318
F10 0.00027 -0.00153 -0.00377
F11 -0.00024 0.00027 -0.00080
F12 -0.00021 -0.00196 -0.00408
F13 -0.00026 -0.00094 -0.00095
F14 0.00086 -0.00142 -0.00163
F15 -0.00055 -0.00117 0.00035
F16 -0.00013 0.00113 0.00160
F17 -0.00186 0.00608 0.00001
F18 -0.01179 0.00700 -0.02008
F19 -0.00007 -0.00099 -0.00203
F20 -0.00185 -0.00044 -0.00538
F21 -0.00074 0.00008 0.00011
F22 -0.00028 0.00123 -0.00161
F23 -0.00064 -0.00024 -0.00307
F24 -0.00118 0.00227 -0.00031
F25 -0.00051 0.00057 -0.00055
F26 -0.01264 -0.01638 -0.01195
F27 -0.03322 0.01215 0.00864
F28 0.00458 0.00279 0.00384
F29 0.00036 0.00123 -0.00317
F30 0.00129 0.00399 -0.00141
F31 0.00025 0.00060 0.00063
F32 0.00032 -0.00013 -0.00192
F33 0.00075 0.00094 -0.00122
F34 -0.00065 -0.00008 -0.00037
F35 0.00158 0.00126 -0.00038
F36 0.24620 -0.08346 0.18995
F37 0.00670 -0.00130 0.00562
F38 -0.00214 -0.00071 0.00191
F39 -0.00019 -0.00100 -0.00290
F40 -0.00116 -0.00226 -0.00300
V1 0.00092 -0.00810 -0.00662
V2 -0.20467 0.07289 -0.16940
Co1 -0.00038 0.00072 0.00364
Co2 0.00022 0.00297 -0.00021
Co3 0.00141 0.00349 0.00649
Co4 -0.00009 0.00097 0.00385
Co5 -0.00103 0.00180 0.00194
Co6 0.00051 0.00042 0.00620
Co7 0.00037 -0.00234 0.00085
Co8 0.00033 -0.00031 0.00590
Co9 -0.00090 -0.00245 0.00292
Co10 -0.00081 -0.00406 0.00999

F36 moved by 0.00000 0.01500 0.00000
F1 -0.00023 -0.00051 -0.00028
F2 0.00048 -0.00003 -0.00010
F3 -0.00020 -0.00109 -0.00078
F4 0.00157 -0.00096 0.00031
F5 -0.00104 -0.00003 -0.00059
F6 0.00097 0.00034 -0.00004
F7 -0.00089 -0.00069 0.00137
F8 -0.00743 0.02329 -0.01858
F9 -0.00004 -0.00011 -0.00202
F10 -0.00106 -0.00214 -0.00258
F11 -0.00021 0.00006 0.00012
F12 0.00073 0.00084 -0.00115
F13 -0.00016 -0.00083 -0.00051
F14 0.00013 -0.00093 -0.00109
F15 -0.00078 -0.00110 0.00079
F16 -0.00023 0.00106 0.00112
F17 -0.00194 0.00648 -0.00021
F18 -0.00438 0.00396 -0.00800
F19 -0.00011 -0.00100 -0.00077
F20 0.00020 -0.00106 -0.00334
F21 -0.00073 0.00013 0.00039
F22 -0.00019 0.00113 -0.00131
F23 -0.00056 -0.00032 -0.00227
F24 -0.00050 0.00126 0.00004
F25 -0.00046 0.00057 -0.00035
F26 0.01170 -0.00962 0.01191
F27 -0.01637 0.00120 0.00674
F28 0.00458 0.00283 0.00350
F29 0.00017 0.00108 -0.00138
F30 0.00121 0.00354 -0.00088
F31 0.00028 0.00062 0.00092
F32 0.00075 -0.00003 -0.00066
F33 0.00068 0.00079 -0.00092
F34 -0.00067 -0.00002 -0.00019
F35 0.00107 0.00064 -0.00038
F36 0.08672 -0.08666 0.08741
F37 0.00255 -0.00453 0.00127
F38 -0.00164 -0.00049 0.00134
F39 -0.00026 -0.00112 -0.00195
F40 0.00299 0.00020 -0.00813
V1 0.00011 -0.00925 -0.00444
V2 -0.07650 0.06825 -0.07327
Co1 -0.00025 -0.00004 0.00140
Co2 0.00004 0.00256 -0.00115
Co3 0.00112 0.00204 0.00051
Co4 -0.00016 0.00094 0.00142
Co5 -0.00092 0.00070 0.00049
Co6 0.00061 0.00059 0.00422
Co7 0.00015 -0.00176 0.00031
Co8 -0.00021 0.00254 0.00568
Co9 -0.00087 -0.00202 0.00153
Co10 0.00014 -0.00128 0.00452

F36 moved by 0.00000 -0.01500 0.00000
F1 -0.00037 0.00030 0.00121
F2 0.00026 0.00023 0.00034
F3 -0.00023 -0.00071 -0.00026
F4 0.00117 -0.00046 0.00017
F5 -0.00003 0.00106 0.00010
F6 0.00147 0.00004 -0.00106
F7 0.00052 -0.00484 0.00059
F8 0.01314 -0.01404 0.01796
F9 -0.00013 0.00008 -0.00056
F10 0.00017 -0.00001 -0.00284
F11 0.00005 0.00052 0.00068
F12 -0.00004 -0.00047 -0.00458
F13 0.00002 -0.00055 -0.00007
F14 -0.00095 0.00035 -0.00021
F15 -0.00034 -0.00035 0.00072
F16 -0.00115 -0.00053 -0.00045
F17 -0.00004 0.00047 -0.00101
F18 0.00313 -0.00428 0.00872
F19 -0.00023 -0.00074 0.00063
F20 -0.00013 0.00110 -0.00200
F21 -0.00026 -0.00039 0.00093
F22 -0.00004 0.00098 -0.00072
F23 0.00007 -0.00009 -0.00006
F24 0.00061 -0.00039 0.00092
F25 -0.00086 -0.00014 -0.00005
F26 -0.01387 0.00190 -0.01082
F27 0.00688 0.00206 0.00565
F28 0.00379 0.00172 0.00231
F29 -0.00012 0.00095 0.00139
F30 0.00059 0.00195 0.00144
F31 -0.00006 0.00008 0.00136
F32 0.00087 0.00030 -0.00012
F33 0.00058 0.00043 -0.00032
F34 -0.00023 -0.00068 -0.00003
F35 -0.00018 -0.00114 0.00126
F36 -0.08497 0.08428 -0.08052
F37 -0.00002 0.00452 -0.00033
F38 -0.00186 -0.00140 0.00112
F39 -0.00043 -0.00152 0.00003
F40 -0.00357 -0.00191 -0.00017
V1 -0.00147 0.00391 -0.00053
V2 0.07698 -0.07117 0.07150
Co1 -0.00023 -0.00013 -0.00112
Co2 0.00019 -0.00060 -0.00169
Co3 0.00068 -0.00340 0.00071
Co4 0.00002 -0.00018 -0.00085
Co5 -0.00100 0.00107 0.00052
Co6 0.00048 -0.00002 0.00077
Co7 0.00054 0.00186 -0.00179
Co8 0.00059 -0.00049 -0.00197
Co9 -0.00066 -0.00011 -0.00180
Co10 0.00062 0.00059 -0.00513

F36 moved by 0.00154 0.00263 0.01469
F1 -0.00034 0.00054 0.00272
F2 0.00027 0.00035 0.00116
F3 -0.00075 0.00077 0.00176
F4 0.00053 0.00096 0.00108
F5 -0.00067 0.00037 0.00144
F6 0.00195 0.00075 -0.00169
F7 0.00030 -0.00406 0.00035
F8 0.00239 -0.00778 -0.00092
F9 -0.00031 0.00030 0.00184
F10 -0.00229 0.00035 0.00181
F11 0.00023 0.00028 0.00227
F12 0.00147 0.00343 -0.00123
F13 0.00009 -0.00048 0.00077
F14 -0.00032 -0.00012 0.00117
F15 0.00032 0.00096 0.00138
F16 -0.00127 -0.00044 -0.00089
F17 -0.00069 0.00285 -0.00130
F18 0.00382 -0.00414 0.01592
F19 -0.00067 -0.00058 0.00406
F20 0.00222 0.00063 0.00091
F21 -0.00021 -0.00039 0.00141
F22 0.00007 0.00089 -0.00008
F23 0.00052 -0.00021 0.00171
F24 0.00105 -0.00123 0.00112
F25 -0.00064 0.00014 0.00034
F26 0.01510 0.00626 0.00885
F27 -0.00081 0.00006 -0.01079
F28 0.00338 0.00168 0.00146
F29 -0.00031 0.00077 0.00385
F30 0.00019 0.00076 0.00294
F31 -0.00008 0.00001 0.00185
F32 0.00155 0.00044 0.00203
F33 0.00053 0.00024 0.00029
F34 -0.00041 -0.00028 0.00035
F35 -0.00064 -0.00202 0.00130
F36 -0.20406 0.07847 -0.22592
F37 -0.00330 0.00215 0.02899
F38 -0.00098 -0.00094 0.00009
F39 -0.00056 -0.00170 0.00179
F40 -0.00363 -0.00283 -0.00102
V1 -0.00156 0.00027 0.00326
V2 0.18623 -0.07462 0.19884
Co1 -0.00007 -0.00103 -0.00479
Co2 0.00195 -0.00439 -0.00982
Co3 -0.00084 -0.00652 -0.00762
Co4 0.00005 -0.00015 -0.00568
Co5 -0.00112 -0.00130 -0.00204
Co6 0.00055 -0.00007 -0.00329
Co7 0.00058 0.00222 -0.00299
Co8 0.00093 0.00322 -0.00575
Co9 -0.00053 0.00082 -0.00464
Co10 0.00079 0.00433 -0.00865

F36 moved by -0.00154 -0.00263 -0.01469
F1 -0.00026 -0.00074 -0.00178
F2 0.00048 -0.00016 -0.00092
F3 0.00032 -0.00258 -0.00280
F4 0.00220 -0.00235 -0.00061
F5 -0.00040 0.00065 -0.00192
F6 0.00051 -0.00036 0.00054
F7 -0.00066 -0.00152 0.00160
F8 0.00287 0.01773 -0.00063
F9 0.00014 -0.00033 -0.00443
F10 0.00150 -0.00253 -0.00739
F11 -0.00038 0.00030 -0.00148
F12 -0.00079 -0.00308 -0.00449
F13 -0.00024 -0.00091 -0.00135
F14 -0.00050 -0.00046 -0.00244
F15 -0.00142 -0.00238 0.00012
F16 -0.00013 0.00094 0.00151
F17 -0.00123 0.00395 0.00005
F18 -0.00497 0.00380 -0.01483
F19 0.00032 -0.00115 -0.00418
F20 -0.00225 -0.00056 -0.00636
F21 -0.00077 0.00013 -0.00009
F22 -0.00030 0.00122 -0.00195
F23 -0.00101 -0.00020 -0.00402
F24 -0.00092 0.00207 -0.00017
F25 -0.00068 0.00029 -0.00075
F26 -0.01704 -0.01363 -0.00781
F27 -0.00880 0.00315 0.02288
F28 0.00500 0.00285 0.00436
F29 0.00035 0.00125 -0.00383
F30 0.00161 0.00473 -0.00237
F31 0.00030 0.00068 0.00044
F32 0.00008 -0.00018 -0.00282
F33 0.00073 0.00098 -0.00154
F34 -0.00048 -0.00042 -0.00058
F35 0.00150 0.00151 -0.00044
F36 0.19479 -0.07381 0.22618
F37 0.00563 -0.00214 -0.02689
F38 -0.00253 -0.00097 0.00237
F39 -0.00012 -0.00094 -0.00371
F40 0.00298 0.00116 -0.00715
V1 0.00014 -0.00543 -0.00818
V2 -0.17431 0.06374 -0.19405
Co1 -0.00041 0.00088 0.00506
Co2 -0.00169 0.00625 0.00696
Co3 0.00267 0.00521 0.00894
Co4 -0.00018 0.00090 0.00626
Co5 -0.00081 0.00304 0.00309
Co6 0.00054 0.00062 0.00828
Co7 0.00011 -0.00209 0.00156
Co8 -0.00055 -0.00128 0.00940
Co9 -0.00100 -0.00294 0.00436
Co10 -0.00001 -0.00493 0.00800

F37 moved by 0.01500 0.00000 -0.00002
F1 -0.00010 -0.00073 -0.00091
F2 -0.00028 0.00066 -0.00063
F3 0.00016 -0.00176 -0.00198
F4 0.00912 -0.00954 -0.00319
F5 0.00712 0.00758 -0.01034
F6 0.00053 -0.00103 0.00215
F7 0.00034 -0.00452 0.00126
F8 0.00004 -0.00567 -0.00444
F9 0.00012 -0.00040 -0.00331
F10 -0.00065 -0.00113 -0.00398
F11 -0.00048 0.00030 -0.00097
F12 0.00047 0.00007 -0.00439
F13 0.00041 -0.00025 -0.00121
F14 -0.00130 0.00197 0.00545
F15 -0.00265 -0.00022 0.00274
F16 -0.00042 0.00021 0.00185
F17 -0.00050 0.00147 0.00056
F18 0.02837 -0.01128 0.01020
F19 -0.00168 -0.00060 -0.00752
F20 0.00001 -0.00004 -0.00377
F21 -0.00047 -0.00003 0.00037
F22 -0.00005 0.00079 -0.00150
F23 -0.00068 -0.00028 -0.00267
F24 0.00069 0.00036 0.00150
F25 -0.00157 -0.00110 -0.00016
F26 0.02122 0.01098 -0.01555
F27 0.00827 -0.00240 0.00083
F28 0.00480 0.00246 0.00366
F29 0.00031 0.00108 -0.00008
F30 0.00124 0.00357 -0.00100
F31 0.00023 0.00053 0.00083
F32 0.00024 0.00026 -0.00234
F33 0.00048 0.00046 -0.00105
F34 0.00048 -0.00173 -0.00007
F35 -0.00009 -0.00067 0.00140
F36 -0.00417 0.00073 -0.00025
F37 -0.09348 0.00671 0.05373
F38 -0.00245 -0.00136 0.00191
F39 -0.00034 -0.00116 -0.00146
F40 -0.00015 -0.00069 -0.00583
V1 -0.00111 0.00067 -0.00666
V2 0.02167 -0.00055 -0.02584
Co1 -0.00030 -0.00056 0.00239
Co2 0.01278 0.00099 0.00753
Co3 0.00134 0.00043 0.00513
Co4 -0.00019 -0.00062 0.00599
Co5 -0.00279 0.00656 0.00031
Co6 0.00053 0.00118 0.00564
Co7 0.00057 0.00108 -0.00246
Co8 0.00028 0.00017 0.00631
Co9 -0.00091 -0.00144 0.00181
Co10 -0.00503 -0.00153 -0.00998

F37 moved by -0.01500 0.00000 0.00002
F1 -0.00050 0.00052 0.00184
F2 0.00102 -0.00046 0.00087
F3 -0.00059 -0.00004 0.00094
F4 -0.00645 0.00828 0.00377
F5 -0.00811 -0.00656 0.00990
F6 0.00191 0.00140 -0.00324
F7 -0.00069 -0.00107 0.00069
F8 0.00517 0.01565 0.00314
F9 -0.00030 0.00035 0.00073
F10 -0.00024 -0.00101 -0.00145
F11 0.00032 0.00029 0.00176
F12 0.00024 0.00036 -0.00132
F13 -0.00056 -0.00113 0.00063
F14 0.00039 -0.00246 -0.00666
F15 0.00139 -0.00135 -0.00114
F16 -0.00096 0.00031 -0.00119
F17 -0.00143 0.00539 -0.00180
F18 -0.02881 0.01043 -0.00898
F19 0.00142 -0.00110 0.00737
F20 0.00005 0.00009 -0.00158
F21 -0.00051 -0.00024 0.00096
F22 -0.00018 0.00131 -0.00052
F23 0.00020 -0.00013 0.00035
F24 -0.00054 0.00047 -0.00051
F25 0.00024 0.00151 -0.00023
F26 -0.02294 -0.01807 0.01586
F27 -0.01755 0.00552 0.01149
F28 0.00358 0.00208 0.00215
F29 -0.00026 0.00095 0.00012
F30 0.00056 0.00191 0.00157
F31 -0.00001 0.00017 0.00146
F32 0.00138 0.00001 0.00154
F33 0.00078 0.00075 -0.00019
F34 -0.00137 0.00102 -0.00015
F35 0.00094 0.00018 -0.00053
F36 0.00672 -0.00183 0.00824
F37 0.09330 -0.00597 -0.04904
F38 -0.00106 -0.00054 0.00055
F39 -0.00035 -0.00148 -0.00045
F40 -0.00052 -0.00104 -0.00241
V1 -0.00029 -0.00590 0.00168
V2 -0.02008 -0.00503 0.02077
Co1 -0.00018 0.00040 -0.00212
Co2 -0.01269 0.00074 -0.01100
Co3 0.00046 -0.00180 -0.00384
Co4 0.00006 0.00134 -0.00540
Co5 0.00096 -0.00476 0.00070
Co6 0.00056 -0.00060 -0.00065
Co7 0.00009 -0.00094 0.00097
Co8 0.00010 0.00184 -0.00260
Co9 -0.00062 -0.00067 -0.00209
Co10 0.00591 0.00088 0.00906

F37 moved by 0.00000 0.01500 0.00000
F1 -0.00039 0.00029 0.00157
F2 0.00093 -0.00056 0.00056
F3 -0.00051 -0.00026 0.00055
F4 -0.00464 0.00330 0.00313
F5 -0.00331 -0.00524 -0.00091
F6 0.00245 0.00175 -0.00319
F7 -0.00113 0.00028 0.00094
F8 -0.00973 0.02482 0.01962
F9 -0.00004 0.00037 0.00134
F10 -0.00043 -0.00124 -0.00168
F11 0.00016 0.00010 0.00155
F12 0.00029 0.00022 -0.00133
F13 -0.00049 -0.00126 0.00023
F14 0.00233 -0.00569 -0.00174
F15 0.01126 0.01607 0.00675
F16 -0.00072 0.00119 -0.00044
F17 -0.00225 0.00762 -0.00236
F18 -0.01141 0.00251 -0.00538
F19 -0.00036 -0.00258 0.00557
F20 0.00021 -0.00012 -0.00182
F21 -0.00062 -0.00007 0.00080
F22 -0.00030 0.00147 -0.00051
F23 0.00011 -0.00012 0.00008
F24 -0.00029 0.00108 -0.00066
F25 0.00085 0.00262 -0.00023
F26 0.01246 -0.00779 -0.01238
F27 -0.01182 0.00510 0.01006
F28 0.00385 0.00244 0.00233
F29 -0.00009 0.00089 -0.00039
F30 0.00066 0.00222 0.00116
F31 0.00006 0.00034 0.00131
F32 0.00129 -0.00007 0.00120
F33 0.00094 0.00100 -0.00021
F34 -0.00176 0.00248 0.00014
F35 0.00042 0.00332 -0.00195
F36 0.00263 -0.00506 0.00690
F37 0.00731 -0.08050 -0.05950
F38 -0.00087 -0.00029 0.00048
F39 -0.00027 -0.00107 -0.00106
F40 -0.00050 -0.00115 -0.00318
V1 -0.00042 -0.00998 0.00125
V2 0.01382 0.02541 -0.00139
Co1 -0.00020 0.00028 -0.00111
Co2 -0.00720 0.02647 0.03403
Co3 0.00055 -0.00112 -0.00327
Co4 0.00005 0.00198 -0.00387
Co5 -0.00478 -0.00671 -0.00113
Co6 0.00060 -0.00068 -0.00074
Co7 -0.00035 -0.00594 0.00192
Co8 0.00003 0.00200 -0.00134
Co9 -0.00069 -0.00143 -0.00137
Co10 0.00229 0.00133 0.00967

F37 moved by 0.00000 -0.01500 0.00000
F1 -0.00020 -0.00050 -0.00061
F2 -0.00019 0.00078 -0.00032
F3 0.00007 -0.00152 -0.00156
F4 0.00727 -0.00469 -0.00256
F5 0.00210 0.00615 0.00056
F6 0.00004 -0.00134 0.00200
F7 0.00076 -0.00582 0.00100
F8 0.01551 -0.01553 -0.02177
F9 -0.00013 -0.00041 -0.00383
F10 -0.00044 -0.00089 -0.00372
F11 -0.00032 0.00047 -0.00073
F12 0.00042 0.00022 -0.00436
F13 0.00035 -0.00011 -0.00079
F14 -0.00322 0.00512 0.00040
F15 -0.01184 -0.01680 -0.00512
F16 -0.00069 -0.00067 0.00104
F17 0.00028 -0.00068 0.00106
F18 0.01027 -0.00276 0.00633
F19 0.00003 0.00072 -0.00579
F20 -0.00015 0.00018 -0.00350
F21 -0.00036 -0.00019 0.00053
F22 0.00007 0.00063 -0.00150
F23 -0.00059 -0.00030 -0.00236
F24 0.00041 -0.00022 0.00161
F25 -0.00215 -0.00216 -0.00016
F26 -0.01475 0.00002 0.01325
F27 0.00218 -0.00201 0.00236
F28 0.00451 0.00210 0.00346
F29 0.00012 0.00114 0.00047
F30 0.00113 0.00324 -0.00056
F31 0.00016 0.00036 0.00099
F32 0.00034 0.00034 -0.00197
F33 0.00033 0.00022 -0.00102
F34 0.00085 -0.00314 -0.00036
F35 0.00048 -0.00391 0.00286
F36 -0.00001 0.00399 0.00116
F37 -0.00521 0.08130 0.06029
F38 -0.00261 -0.00161 0.00196
F39 -0.00042 -0.00158 -0.00081
F40 -0.00018 -0.00058 -0.00501
V1 -0.00096 0.00471 -0.00606
V2 -0.01347 -0.03037 -0.00112
Co1 -0.00027 -0.00047 0.00132
Co2 0.00708 -0.02490 -0.03600
Co3 0.00125 -0.00028 0.00446
Co4 -0.00020 -0.00126 0.00445
Co5 0.00268 0.00834 0.00211
Co6 0.00049 0.00125 0.00561
Co7 0.00105 0.00603 -0.00338
Co8 0.00035 0.00005 0.00493
Co9 -0.00084 -0.00067 0.00101
Co10 -0.00142 -0.00198 -0.01029

F37 moved by 0.00154 0.00263 0.01469
F1 -0.00087 0.00156 0.00407
F2 0.00152 -0.00109 0.00226
F3 -0.00117 0.00141 0.00347
F4 -0.00842 0.00786 0.00002
F5 -0.01875 -0.01356 0.01517
F6 0.00407 0.00290 -0.00796
F7 -0.00094 0.00007 -0.00029
F8 -0.00689 0.03141 0.00978
F9 -0.00011 0.00118 0.00300
F10 -0.00009 -0.00092 0.00051
F11 0.00089 0.00032 0.00381
F12 0.00013 0.00041 0.00128
F13 -0.00084 -0.00160 0.00207
F14 0.01475 -0.01018 0.00878
F15 0.01370 0.02105 0.00241
F16 -0.00205 -0.00033 -0.00529
F17 -0.00052 0.00166 -0.00237
F18 -0.00710 0.00414 -0.02162
F19 -0.00346 0.00059 0.01537
F20 0.00020 0.00020 0.00012
F21 -0.00027 -0.00056 0.00162
F22 -0.00020 0.00165 0.00025
F23 0.00086 -0.00001 0.00272
F24 0.00072 -0.00141 -0.00199
F25 0.00096 0.00269 -0.00053
F26 -0.01741 -0.01774 -0.00076
F27 -0.02467 0.00868 0.02022
F28 0.00334 0.00188 0.00162
F29 -0.00045 0.00011 0.00222
F30 0.00001 0.00056 0.00371
F31 -0.00035 -0.00026 0.00207
F32 0.00233 -0.00015 0.00470
F33 0.00098 0.00085 0.00048
F34 -0.00167 0.00257 -0.00027
F35 -0.00012 -0.00222 -0.00167
F36 -0.00393 -0.00042 0.03168
F37 0.04230 -0.07398 -0.22011
F38 -0.00047 -0.00038 -0.00003
F39 -0.00038 -0.00182 0.00031
F40 -0.00092 -0.00116 0.00005
V1 -0.00171 -0.00456 0.00827
V2 0.02837 -0.00347 0.03107
Co1 -0.00016 0.00091 -0.00715
Co2 -0.00809 0.04071 0.10737
Co3 -0.00021 -0.00350 -0.01126
Co4 0.00019 0.00248 -0.01384
Co5 -0.00561 -0.01042 0.00260
Co6 0.00062 -0.00190 -0.00547
Co7 0.00030 -0.00125 0.00474
Co8 -0.00002 0.00297 -0.00955
Co9 -0.00038 0.00025 -0.00523
Co10 0.00199 0.01185 0.01756

F37 moved by -0.00154 -0.00263 -0.01469
F1 0.00026 -0.00175 -0.00312
F2 -0.00077 0.00129 -0.00202
F3 0.00074 -0.00320 -0.00450
F4 0.01110 -0.00934 0.00039
F5 0.01716 0.01420 -0.01510
F6 -0.00158 -0.00251 0.00678
F7 0.00059 -0.00564 0.00223
F8 0.01255 -0.02215 -0.01123
F9 -0.00005 -0.00121 -0.00556
F10 -0.00078 -0.00121 -0.00593
F11 -0.00105 0.00026 -0.00300
F12 0.00058 0.00002 -0.00697
F13 0.00069 0.00022 -0.00263
F14 -0.01529 0.00945 -0.00981
F15 -0.01438 -0.02195 -0.00122
F16 0.00065 0.00084 0.00589
F17 -0.00140 0.00510 0.00114
F18 0.00572 -0.00433 0.02266
F19 0.00301 -0.00245 -0.01544
F20 -0.00014 -0.00014 -0.00546
F21 -0.00071 0.00030 -0.00029
F22 -0.00003 0.00046 -0.00227
F23 -0.00134 -0.00040 -0.00501
F24 -0.00058 0.00224 0.00291
F25 -0.00226 -0.00223 0.00013
F26 0.01502 0.01021 0.00205
F27 0.01533 -0.00566 -0.00827
F28 0.00504 0.00266 0.00420
F29 0.00048 0.00190 -0.00219
F30 0.00179 0.00492 -0.00312
F31 0.00056 0.00095 0.00022
F32 -0.00070 0.00041 -0.00546
F33 0.00029 0.00037 -0.00172
F34 0.00075 -0.00323 0.00005
F35 0.00097 0.00176 0.00248
F36 0.00678 -0.00065 -0.02512
F37 -0.04099 0.07053 0.21354
F38 -0.00303 -0.00153 0.00249
F39 -0.00030 -0.00082 -0.00223
F40 0.00025 -0.00055 -0.00824
V1 0.00029 -0.00058 -0.01317
V2 -0.02557 -0.00241 -0.03667
Co1 -0.00031 -0.00106 0.00738
Co2 0.00641 -0.03357 -0.09859
Co3 0.00201 0.00213 0.01249
Co4 -0.00034 -0.00173 0.01439
Co5 0.00352 0.01213 -0.00156
Co6 0.00048 0.00245 0.01040
Co7 0.00037 0.00128 -0.00613
Co8 0.00040 -0.00097 0.01319
Co9 -0.00115 -0.00236 0.00493
Co10 -0.00107 -0.01245 -0.01789

F38 moved by 0.01500 0.00000 -0.00002
F1 -0.00047 -0.00006 -0.00025
F2 0.00019 0.00020 -0.00049
F3 0.00009 -0.00141 -0.00241
F4 0.00025 0.00098 -0.00046
F5 -0.00038 0.00089 -0.00053
F6 0.01442 0.00718 -0.02119
F7 0.01299 -0.01675 -0.00954
F8 0.00351 0.00753 -0.00009
F9 0.00018 0.00008 -0.00429
F10 0.00018 -0.00033 -0.00291
F11 0.00000 0.00084 -0.00067
F12 -0.00005 0.00207 -0.00467
F13 0.00002 -0.00049 -0.00089
F14 -0.00060 0.00000 -0.00092
F15 0.00053 0.00072 0.00008
F16 -0.00673 -0.00097 0.00327
F17 -0.00919 0.01205 -0.00282
F18 0.00006 -0.00047 0.00147
F19 -0.00006 -0.00060 -0.00196
F20 -0.00047 0.00067 -0.00281
F21 -0.00030 -0.00042 0.00003
F22 -0.00002 0.00090 -0.00165
F23 -0.00045 -0.00042 -0.00228
F24 0.00028 -0.00048 -0.00020
F25 -0.00177 -0.00077 -0.00097
F26 -0.00058 -0.00213 0.00124
F27 -0.00506 0.00192 0.00693
F28 0.03391 0.01354 0.00704
F29 0.00016 0.00086 -0.00166
F30 0.00095 0.00292 -0.00063
F31 -0.00018 0.00008 0.00036
F32 0.00038 0.00043 -0.00186
F33 0.00049 0.00045 -0.00123
F34 0.00098 -0.00150 -0.00162
F35 0.00027 -0.00076 0.00041
F36 0.00173 -0.00046 0.00465
F37 0.00056 0.00087 0.00179
F38 -0.28186 -0.07580 0.19685
F39 -0.00016 -0.00141 -0.00271
F40 -0.00002 -0.00096 -0.00394
V1 0.23770 0.06230 -0.17802
V2 -0.00149 -0.00700 -0.00538
Co1 -0.00044 0.00052 0.00373
Co2 0.00055 -0.00138 0.00017
Co3 0.00102 -0.00341 0.00434
Co4 -0.00005 -0.00051 0.00332
Co5 -0.00130 -0.00298 0.01054
Co6 0.00038 0.00054 0.00585
Co7 0.00032 0.00235 0.00043
Co8 0.00027 0.00068 0.00286
Co9 -0.00067 -0.00064 0.00285
Co10 -0.00013 0.00052 0.00079

F38 moved by -0.01500 0.00000 0.00002
F1 -0.00013 -0.00014 0.00120
F2 0.00055 0.00000 0.00074
F3 -0.00053 -0.00037 0.00140
F4 0.00250 -0.00240 0.00095
F5 -0.00068 0.00014 0.00006
F6 -0.01229 -0.00691 0.02043
F7 -0.01358 0.01164 0.01176
F8 0.00186 0.00248 -0.00129
F9 -0.00036 -0.00011 0.00177
F10 -0.00108 -0.00182 -0.00251
F11 -0.00016 -0.00027 0.00149
F12 0.00075 -0.00170 -0.00097
F13 -0.00017 -0.00089 0.00032
F14 -0.00023 -0.00058 -0.00035
F15 -0.00165 -0.00217 0.00144
F16 0.00539 0.00148 -0.00292
F17 0.00756 -0.00517 0.00138
F18 -0.00119 0.00009 -0.00043
F19 -0.00029 -0.00114 0.00188
F20 0.00054 -0.00063 -0.00253
F21 -0.00068 0.00016 0.00131
F22 -0.00021 0.00121 -0.00037
F23 -0.00003 0.00001 -0.00001
F24 -0.00014 0.00132 0.00117
F25 0.00046 0.00122 0.00058
F26 -0.00181 -0.00557 -0.00033
F27 -0.00447 0.00123 0.00543
F28 -0.02641 -0.00950 -0.00136
F29 -0.00012 0.00116 0.00173
F30 0.00085 0.00255 0.00122
F31 0.00040 0.00061 0.00194
F32 0.00125 -0.00017 0.00111
F33 0.00077 0.00077 0.00000
F34 -0.00190 0.00082 0.00142
F35 0.00059 0.00024 0.00047
F36 0.00094 -0.00067 0.00319
F37 0.00195 -0.00086 -0.00066
F38 0.29227 0.07970 -0.20952
F39 -0.00053 -0.00123 0.00083
F40 -0.00065 -0.00077 -0.00428
V1 -0.25192 -0.07322 0.18824
V2 0.00156 0.00218 0.00314
Co1 -0.00003 -0.00069 -0.00354
Co2 -0.00031 0.00330 -0.00307
Co3 0.00079 0.00207 -0.00318
Co4 -0.00009 0.00126 -0.00282
Co5 -0.00063 0.00478 -0.00968
Co6 0.00072 0.00001 -0.00095
Co7 0.00037 -0.00222 -0.00187
Co8 0.00010 0.00135 0.00079
Co9 -0.00086 -0.00148 -0.00319
Co10 0.00093 -0.00113 -0.00154

F38 moved by 0.00000 0.01500 0.00000
F1 -0.00041 0.00005 0.00030
F2 0.00028 0.00014 -0.00012
F3 0.00001 -0.00132 -0.00142
F4 0.00113 -0.00009 -0.00043
F5 -0.00035 0.00086 -0.00037
F6 0.00496 0.00325 -0.00687
F7 -0.01469 -0.00715 0.01211
F8 0.00348 0.00767 -0.00041
F9 0.00002 0.00000 -0.00237
F10 0.00016 -0.00039 -0.00280
F11 -0.00001 0.00067 -0.00018
F12 -0.00027 0.00393 -0.00596
F13 -0.00004 -0.00060 -0.00053
F14 -0.00060 0.00002 -0.00072
F15 -0.00022 -0.00014 0.00032
F16 -0.00194 -0.00381 0.00353
F17 0.01028 0.01837 -0.01834
F18 -0.00044 0.00003 0.00083
F19 -0.00013 -0.00072 -0.00087
F20 -0.00052 0.00079 -0.00269
F21 -0.00033 -0.00035 0.00051
F22 -0.00007 0.00100 -0.00119
F23 -0.00029 -0.00018 -0.00133
F24 0.00018 0.00027 0.00053
F25 -0.00121 -0.00039 -0.00034
F26 -0.00062 -0.00203 0.00096
F27 -0.00508 0.00201 0.00660
F28 0.01549 0.00118 0.00299
F29 0.00004 0.00098 -0.00043
F30 0.00089 0.00274 0.00023
F31 -0.00004 0.00014 0.00094
F32 0.00054 0.00025 -0.00117
F33 0.00058 0.00053 -0.00078
F34 0.00015 -0.00097 -0.00054
F35 0.00035 -0.00039 0.00057
F36 0.00110 -0.00011 0.00390
F37 0.00084 0.00067 0.00109
F38 -0.07943 -0.07264 0.06871
F39 -0.00029 -0.00138 -0.00138
F40 -0.00033 -0.00050 -0.00358
V1 0.06701 0.05818 -0.06067
V2 -0.00047 -0.00816 -0.00265
Co1 -0.00034 0.00036 0.00139
Co2 0.00036 -0.00058 -0.00032
Co3 0.00075 -0.00241 0.00302
Co4 0.00000 -0.00013 0.00161
Co5 -0.00127 0.00054 0.00442
Co6 0.00044 0.00019 0.00350
Co7 0.00035 0.00102 -0.00116
Co8 0.00035 -0.00009 0.00149
Co9 -0.00073 -0.00069 0.00049
Co10 0.00032 -0.00064 -0.00043

F38 moved by 0.00000 -0.01500 0.00000
F1 -0.00020 -0.00025 0.00064
F2 0.00046 0.00006 0.00036
F3 -0.00044 -0.00048 0.00036
F4 0.00158 -0.00127 0.00092
F5 -0.00070 0.00018 -0.00011
F6 -0.00233 -0.00279 0.00539
F7 0.01406 0.00156 -0.00998
F8 0.00192 0.00242 -0.00095
F9 -0.00019 -0.00003 -0.00024
F10 -0.00103 -0.00173 -0.00262
F11 -0.00014 -0.00007 0.00096
F12 0.00094 -0.00335 0.00014
F13 -0.00011 -0.00078 -0.00005
F14 -0.00023 -0.00059 -0.00055
F15 -0.00086 -0.00126 0.00119
F16 0.00055 0.00426 -0.00307
F17 -0.01258 -0.01208 0.01779
F18 -0.00067 -0.00041 0.00024
F19 -0.00022 -0.00101 0.00074
F20 0.00057 -0.00071 -0.00266
F21 -0.00064 0.00008 0.00081
F22 -0.00015 0.00110 -0.00084
F23 -0.00020 -0.00023 -0.00098
F24 -0.00003 0.00055 0.00043
F25 -0.00013 0.00081 -0.00007
F26 -0.00175 -0.00562 -0.00003
F27 -0.00447 0.00115 0.00578
F28 -0.00715 0.00348 0.00286
F29 0.00000 0.00104 0.00046
F30 0.00091 0.00274 0.00034
F31 0.00026 0.00054 0.00134
F32 0.00108 0.00002 0.00037
F33 0.00068 0.00069 -0.00047
F34 -0.00103 0.00026 0.00030
F35 0.00050 -0.00014 0.00030
F36 0.00158 -0.00102 0.00397
F37 0.00166 -0.00065 0.00007
F38 0.07580 0.06911 -0.06624
F39 -0.00039 -0.00127 -0.00055
F40 -0.00034 -0.00122 -0.00463
V1 -0.06776 -0.06148 0.05531
V2 0.00049 0.00324 0.00031
Co1 -0.00014 -0.00050 -0.00111
Co2 -0.00012 0.00244 -0.00257
Co3 0.00105 0.00099 -0.00172
Co4 -0.00013 0.00086 -0.00102
Co5 -0.00065 0.00111 -0.00327
Co6 0.00065 0.00036 0.00149
Co7 0.00033 -0.00083 -0.00026
Co8 0.00003 0.00208 0.00217
Co9 -0.00080 -0.00141 -0.00075
Co10 0.00047 0.00006 -0.00030

F38 moved by 0.00154 0.00263 0.01469
F1 -0.00015 -0.00008 0.00132
F2 0.00049 0.00010 0.00079
F3 -0.00054 -0.00032 0.00144
F4 0.00189 -0.00176 0.00069
F5 -0.00045 0.00055 0.00005
F6 -0.00117 -0.00161 0.00813
F7 -0.01190 0.00407 0.00276
F8 0.00255 0.00474 -0.00117
F9 -0.00037 -0.00018 0.00126
F10 -0.00099 -0.00164 -0.00256
F11 -0.00013 -0.00023 0.00153
F12 0.00070 -0.00340 -0.00035
F13 -0.00012 -0.00081 0.00036
F14 -0.00046 -0.00014 -0.00029
F15 -0.00114 -0.00181 0.00118
F16 -0.00056 0.00369 0.03074
F17 -0.00377 -0.00782 0.00014
F18 -0.00108 0.00026 -0.00055
F19 -0.00030 -0.00112 0.00187
F20 0.00044 -0.00046 -0.00251
F21 -0.00065 0.00015 0.00147
F22 -0.00010 0.00108 -0.00027
F23 0.00001 0.00003 0.00018
F24 -0.00095 0.00195 0.00112
F25 -0.00135 -0.00054 0.00126
F26 -0.00148 -0.00454 -0.00011
F27 -0.00418 0.00128 0.00521
F28 0.00892 0.00294 -0.01462
F29 -0.00013 0.00124 0.00213
F30 0.00083 0.00243 0.00164
F31 0.00046 0.00061 0.00213
F32 0.00125 -0.00017 0.00120
F33 0.00063 0.00061 0.00012
F34 -0.00025 -0.00050 0.00093
F35 0.00143 0.00131 0.00107
F36 0.00067 -0.00037 0.00292
F37 0.00178 -0.00051 -0.00042
F38 0.15702 0.04591 -0.17235
F39 -0.00050 -0.00101 0.00221
F40 -0.00054 -0.00041 -0.00396
V1 -0.14755 -0.04466 0.15312
V2 0.00058 -0.00125 0.00340
Co1 -0.00004 -0.00081 -0.00396
Co2 -0.00001 0.00233 -0.00284
Co3 0.00097 0.00184 -0.00306
Co4 -0.00007 0.00110 -0.00302
Co5 -0.00003 0.00432 -0.00405
Co6 0.00069 0.00022 -0.00113
Co7 -0.00004 -0.00422 -0.00906
Co8 0.00003 0.00081 0.00023
Co9 -0.00082 -0.00110 -0.00439
Co10 0.00048 -0.00215 -0.00193

F38 moved by -0.00154 -0.00263 -0.01469
F1 -0.00045 -0.00012 -0.00038
F2 0.00025 0.00010 -0.00056
F3 0.00011 -0.00147 -0.00248
F4 0.00083 0.00039 -0.00022
F5 -0.00060 0.00050 -0.00054
F6 0.00376 0.00210 -0.00947
F7 0.01140 -0.00955 -0.00088
F8 0.00282 0.00525 -0.00020
F9 0.00020 0.00014 -0.00387
F10 0.00011 -0.00049 -0.00285
F11 -0.00003 0.00082 -0.00074
F12 0.00001 0.00388 -0.00534
F13 -0.00002 -0.00056 -0.00094
F14 -0.00038 -0.00043 -0.00099
F15 0.00005 0.00040 0.00032
F16 -0.00085 -0.00311 -0.02896
F17 0.00184 0.01462 -0.00151
F18 -0.00005 -0.00064 0.00159
F19 -0.00004 -0.00061 -0.00201
F20 -0.00038 0.00052 -0.00283
F21 -0.00033 -0.00041 -0.00016
F22 -0.00013 0.00102 -0.00176
F23 -0.00049 -0.00045 -0.00250
F24 0.00108 -0.00110 -0.00017
F25 -0.00001 0.00094 -0.00167
F26 -0.00089 -0.00314 0.00103
F27 -0.00537 0.00187 0.00717
F28 -0.00054 0.00161 0.02037
F29 0.00017 0.00078 -0.00211
F30 0.00097 0.00304 -0.00107
F31 -0.00024 0.00009 0.00015
F32 0.00037 0.00043 -0.00199
F33 0.00063 0.00060 -0.00137
F34 -0.00061 -0.00023 -0.00117
F35 -0.00055 -0.00181 -0.00020
F36 0.00202 -0.00077 0.00496
F37 0.00073 0.00053 0.00155
F38 -0.15394 -0.04541 0.17231
F39 -0.00018 -0.00163 -0.00413
F40 -0.00013 -0.00132 -0.00425
V1 0.13958 0.03681 -0.15631
V2 -0.00052 -0.00356 -0.00572
Co1 -0.00044 0.00064 0.00426
Co2 0.00025 -0.00046 0.00000
Co3 0.00084 -0.00326 0.00431
Co4 -0.00007 -0.00037 0.00360
Co5 -0.00188 -0.00261 0.00523
Co6 0.00040 0.00035 0.00613
Co7 0.00071 0.00433 0.00757
Co8 0.00035 0.00123 0.00343
Co9 -0.00071 -0.00100 0.00413
Co10 0.00031 0.00154 0.00123

F39 moved by 0.01500 0.00000 -0.00002
F1 -0.00071 0.00038 0.00023
F2 0.00020 0.00118 0.00085
F3 0.00040 -0.00166 -0.00109
F4 0.00178 -0.00117 0.00040
F5 -0.00062 0.00016 0.00015
F6 0.00152 0.00033 -0.00109
F7 -0.00015 -0.00272 0.00096
F8 0.00279 0.00533 -0.00093
F9 0.00013 0.00022 0.00085
F10 -0.00050 -0.00113 -0.00287
F11 0.00033 0.00065 0.00029
F12 0.00040 0.00028 -0.00318
F13 -0.00013 -0.00087 -0.00003
F14 -0.00026 -0.00004 -0.00039
F15 -0.00089 -0.00116 0.00081
F16 -0.00409 0.00044 -0.00028
F17 -0.00090 0.00339 -0.00070
F18 -0.00043 -0.00013 0.00042
F19 -0.00029 -0.00085 0.00062
F20 0.00007 -0.00005 -0.00280
F21 0.00355 -0.00453 -0.00325
F22 0.00037 -0.00480 0.00350
F23 -0.00012 0.00011 -0.00216
F24 0.00260 -0.00029 0.00679
F25 -0.00074 0.00311 0.00214
F26 -0.00118 -0.00380 0.00040
F27 -0.00460 0.00154 0.00596
F28 0.00388 0.00215 0.00259
F29 0.01044 0.00148 0.00186
F30 -0.00220 0.00114 0.00217
F31 -0.00049 -0.00081 0.00815
F32 0.00075 0.00005 -0.00033
F33 0.01485 0.01357 -0.00466
F34 0.00505 -0.00737 -0.00398
F35 0.00446 0.00535 -0.00619
F36 0.00118 -0.00048 0.00370
F37 0.00126 0.00009 0.00050
F38 -0.00156 -0.00090 0.00103
F39 -0.04895 -0.00569 0.01814
F40 -0.00038 -0.00095 -0.00437
V1 -0.00061 -0.00259 -0.00146
V2 -0.00012 -0.00294 -0.00019
Co1 -0.00404 0.00108 -0.00264
Co2 0.00045 0.00089 -0.00221
Co3 0.00073 -0.00038 0.00135
Co4 0.00057 0.00024 -0.00065
Co5 -0.00333 0.00346 -0.00003
Co6 -0.00402 -0.00400 0.00259
Co7 0.01364 -0.00408 -0.00393
Co8 0.00080 0.00133 0.00268
Co9 0.01338 0.00575 -0.01784
Co10 -0.00432 -0.00031 -0.00188

F39 moved by -0.01500 0.00000 0.00002
F1 0.00010 -0.00057 0.00073
F2 0.00053 -0.00097 -0.00060
F3 -0.00083 -0.00013 0.00007
F4 0.00095 -0.00023 0.00007
F5 -0.00043 0.00088 -0.00063
F6 0.00095 0.00007 -0.00007
F7 -0.00020 -0.00286 0.00099
F8 0.00259 0.00469 -0.00045
F9 -0.00031 -0.00026 -0.00339
F10 -0.00037 -0.00100 -0.00254
F11 -0.00049 -0.00007 0.00052
F12 0.00031 0.00016 -0.00252
F13 -0.00002 -0.00050 -0.00054
F14 -0.00057 -0.00052 -0.00089
F15 -0.00022 -0.00027 0.00070
F16 0.00269 0.00010 0.00107
F17 -0.00104 0.00349 -0.00056
F18 -0.00070 -0.00024 0.00061
F19 -0.00005 -0.00088 -0.00072
F20 -0.00001 0.00012 -0.00254
F21 -0.00452 0.00431 0.00459
F22 -0.00074 0.00693 -0.00547
F23 -0.00037 -0.00052 -0.00013
F24 -0.00246 0.00113 -0.00598
F25 -0.00063 -0.00281 -0.00259
F26 -0.00120 -0.00388 0.00051
F27 -0.00493 0.00161 0.00640
F28 0.00450 0.00240 0.00322
F29 -0.01039 0.00080 -0.00176
F30 0.00410 0.00433 -0.00157
F31 0.00063 0.00146 -0.00564
F32 0.00087 0.00022 -0.00044
F33 -0.01376 -0.01258 0.00358
F34 -0.00589 0.00654 0.00363
F35 -0.00351 -0.00571 0.00699
F36 0.00149 -0.00065 0.00416
F37 0.00125 -0.00007 0.00062
F38 -0.00194 -0.00100 0.00143
F39 0.04823 0.00243 -0.02036
F40 -0.00029 -0.00077 -0.00385
V1 -0.00086 -0.00270 -0.00350
V2 0.00017 -0.00192 -0.00206
Co1 0.00356 -0.00124 0.00278
Co2 -0.00021 0.00099 -0.00067
Co3 0.00107 -0.00101 -0.00012
Co4 -0.00071 0.00050 0.00117
Co5 0.00142 -0.00168 0.00109
Co6 0.00516 0.00455 0.00234
Co7 -0.01309 0.00459 0.00341
Co8 -0.00043 0.00067 0.00097
Co9 -0.01452 -0.00759 0.01671
Co10 0.00505 -0.00034 0.00118

F39 moved by 0.00000 0.01500 0.00000
F1 -0.00141 0.00159 -0.00002
F2 0.00131 0.00568 0.00344
F3 -0.00042 -0.00036 0.00053
F4 0.00023 0.00131 0.00048
F5 -0.00007 0.00415 -0.00197
F6 0.00117 0.00010 0.00026
F7 0.00015 -0.00349 0.00099
F8 0.00271 0.00516 -0.00098
F9 -0.00029 0.00108 0.00053
F10 -0.00020 -0.00053 -0.00291
F11 0.00082 0.00243 -0.00015
F12 0.00038 0.00035 -0.00286
F13 0.00027 0.00058 0.00025
F14 -0.00100 0.00109 -0.00102
F15 0.00062 0.00112 0.00077
F16 0.00031 -0.00108 0.00393
F17 -0.00101 0.00358 -0.00052
F18 -0.00106 0.00040 -0.00093
F19 -0.00014 0.00044 -0.00002
F20 -0.00021 0.00048 -0.00287
F21 -0.00247 -0.00114 0.00434
F22 -0.00873 0.01681 -0.00863
F23 -0.00082 0.00028 -0.00326
F24 -0.00071 -0.00193 -0.00247
F25 0.00527 0.00949 0.00626
F26 -0.00106 -0.00333 0.00036
F27 -0.00458 0.00157 0.00585
F28 0.00444 0.00231 0.00318
F29 -0.00048 0.00309 0.00153
F30 -0.00071 -0.00224 0.00081
F31 -0.00555 -0.00555 0.00129
F32 0.00097 0.00073 0.00021
F33 0.01248 0.00765 -0.00190
F34 -0.00365 0.00133 0.00296
F35 0.00357 -0.00056 -0.00403
F36 0.00102 -0.00037 0.00354
F37 0.00141 0.00026 -0.00001
F38 -0.00184 -0.00100 0.00156
F39 -0.00441 -0.08503 0.00221
F40 -0.00041 -0.00082 -0.00448
V1 -0.00174 -0.00233 -0.00434
V2 0.00031 -0.00354 0.00088
Co1 0.00055 0.00049 -0.00748
Co2 -0.00048 -0.00493 0.00008
Co3 0.00076 -0.00232 0.00060
Co4 0.00063 -0.00543 -0.00150
Co5 -0.00254 -0.00237 -0.00229
Co6 0.00204 -0.00641 0.00512
Co7 -0.00623 0.03197 0.04196
Co8 0.00128 0.00033 0.00356
Co9 0.00867 0.03207 -0.04703
Co10 0.00082 -0.00318 0.00418

F39 moved by 0.00000 -0.01500 0.00000
F1 0.00079 -0.00180 0.00094
F2 -0.00049 -0.00533 -0.00308
F3 0.00002 -0.00151 -0.00160
F4 0.00250 -0.00271 0.00000
F5 -0.00100 -0.00304 0.00145
F6 0.00128 0.00030 -0.00140
F7 -0.00050 -0.00207 0.00096
F8 0.00266 0.00484 -0.00040
F9 0.00011 -0.00109 -0.00307
F10 -0.00071 -0.00164 -0.00251
F11 -0.00096 -0.00184 0.00095
F12 0.00034 0.00008 -0.00284
F13 -0.00045 -0.00200 -0.00081
F14 0.00018 -0.00167 -0.00025
F15 -0.00172 -0.00254 0.00074
F16 -0.00161 0.00176 -0.00324
F17 -0.00093 0.00331 -0.00072
F18 -0.00006 -0.00079 0.00197
F19 -0.00020 -0.00216 -0.00008
F20 0.00030 -0.00046 -0.00247
F21 0.00166 0.00046 -0.00286
F22 0.00866 -0.01499 0.00690
F23 0.00030 -0.00070 0.00091
F24 0.00090 0.00271 0.00345
F25 -0.00689 -0.00952 -0.00674
F26 -0.00132 -0.00435 0.00055
F27 -0.00495 0.00158 0.00652
F28 0.00394 0.00224 0.00263
F29 0.00051 -0.00108 -0.00137
F30 0.00247 0.00756 0.00036
F31 0.00561 0.00592 0.00107
F32 0.00065 -0.00049 -0.00097
F33 -0.01122 -0.00631 0.00065
F34 0.00278 -0.00202 -0.00323
F35 -0.00261 0.00009 0.00468
F36 0.00166 -0.00076 0.00432
F37 0.00110 -0.00025 0.00114
F38 -0.00166 -0.00090 0.00089
F39 0.00371 0.08168 -0.00466
F40 -0.00027 -0.00091 -0.00370
V1 0.00029 -0.00296 -0.00061
V2 -0.00026 -0.00129 -0.00315
Co1 -0.00116 -0.00043 0.00756
Co2 0.00070 0.00678 -0.00296
Co3 0.00102 0.00102 0.00067
Co4 -0.00074 0.00618 0.00201
Co5 0.00071 0.00411 0.00328
Co6 -0.00092 0.00684 -0.00005
Co7 0.00705 -0.03118 -0.04409
Co8 -0.00080 0.00186 0.00002
Co9 -0.01045 -0.03316 0.04720
Co10 -0.00006 0.00261 -0.00494

F39 moved by 0.00154 0.00263 0.01469
F1 0.00040 -0.00236 -0.00010
F2 0.00038 0.00519 -0.00108
F3 -0.00226 0.00394 0.00269
F4 0.00026 0.00218 -0.00052
F5 -0.00177 -0.00244 -0.00177
F6 0.00117 0.00063 0.00175
F7 0.00024 -0.00275 0.00259
F8 0.00218 0.00308 0.00080
F9 0.00145 -0.00053 -0.01426
F10 -0.00104 -0.00212 -0.00137
F11 -0.00076 -0.00099 0.00040
F12 -0.00002 -0.00071 0.00038
F13 0.00123 0.00171 -0.00263
F14 0.00063 -0.00305 -0.00303
F15 0.00104 0.00173 -0.00020
F16 0.00366 0.00734 0.01562
F17 -0.00071 0.00496 0.00081
F18 0.00048 -0.00231 0.00373
F19 0.00049 -0.00068 -0.00859
F20 0.00101 -0.00139 -0.00134
F21 -0.01749 0.01387 0.00840
F22 0.00893 -0.01629 -0.00389
F23 0.00006 -0.00229 -0.00027
F24 0.01503 -0.00959 0.00862
F25 0.01433 0.02362 0.00493
F26 -0.00106 -0.00387 0.00139
F27 -0.00638 0.00189 0.00866
F28 0.00725 0.00371 0.00675
F29 0.00269 -0.00013 -0.01794
F30 0.00239 -0.00363 0.00969
F31 0.02642 0.01340 0.02241
F32 0.00083 0.00092 -0.00056
F33 -0.01599 -0.01272 -0.00805
F34 -0.01125 0.00998 -0.00021
F35 -0.01748 -0.01578 0.01357
F36 0.00320 -0.00149 0.00656
F37 0.00078 -0.00005 0.00183
F38 -0.00346 -0.00136 0.00468
F39 0.01283 -0.00877 -0.24788
F40 -0.00102 -0.00040 0.00012
V1 -0.00705 -0.00678 -0.02030
V2 -0.00050 0.00095 -0.01190
Co1 -0.00094 -0.01648 0.01640
Co2 0.00026 0.00198 0.00514
Co3 0.00197 -0.00142 -0.00522
Co4 -0.00046 -0.00225 0.00823
Co5 -0.00568 -0.01231 0.00547
Co6 -0.00085 0.01360 0.01018
Co7 -0.00401 0.02291 0.08072
Co8 0.00245 0.00771 -0.00664
Co9 -0.01522 -0.02454 0.09163
Co10 0.00132 0.01414 0.01357

F39 moved by -0.00154 -0.00263 -0.01469
F1 -0.00104 0.00213 0.00090
F2 0.00045 -0.00512 0.00133
F3 0.00181 -0.00582 -0.00378
F4 0.00249 -0.00363 0.00101
F5 0.00074 0.00348 0.00136
F6 0.00127 -0.00025 -0.00287
F7 -0.00059 -0.00283 -0.00064
F8 0.00320 0.00696 -0.00219
F9 -0.00163 0.00055 0.01188
F10 0.00009 -0.00011 -0.00407
F11 0.00062 0.00158 0.00034
F12 0.00074 0.00114 -0.00611
F13 -0.00143 -0.00315 0.00206
F14 -0.00149 0.00253 0.00182
F15 -0.00217 -0.00317 0.00174
F16 -0.00520 -0.00706 -0.01493
F17 -0.00123 0.00189 -0.00207
F18 -0.00161 0.00195 -0.00268
F19 -0.00084 -0.00106 0.00859
F20 -0.00087 0.00133 -0.00401
F21 0.01594 -0.01379 -0.00672
F22 -0.00912 0.01851 0.00179
F23 -0.00061 0.00190 -0.00226
F24 -0.01531 0.01065 -0.00785
F25 -0.01610 -0.02395 -0.00558
F26 -0.00131 -0.00380 -0.00047
F27 -0.00315 0.00126 0.00371
F28 0.00111 0.00083 -0.00095
F29 -0.00268 0.00198 0.01813
F30 -0.00133 0.00802 -0.00799
F31 -0.02686 -0.01328 -0.02008
F32 0.00077 -0.00068 -0.00030
F33 0.01819 0.01456 0.00709
F34 0.01047 -0.01080 0.00012
F35 0.01899 0.01599 -0.01276
F36 -0.00052 0.00036 0.00130
F37 0.00171 0.00009 -0.00065
F38 -0.00002 -0.00053 -0.00224
F39 -0.01302 0.01466 0.24700
F40 0.00030 -0.00134 -0.00828
V1 0.00566 0.00153 0.01540
V2 0.00056 -0.00584 0.00962
Co1 0.00097 0.01683 -0.01613
Co2 0.00001 -0.00007 -0.00819
Co3 -0.00017 0.00018 0.00663
Co4 0.00028 0.00314 -0.00763
Co5 0.00391 0.01417 -0.00458
Co6 0.00168 -0.01360 -0.00494
Co7 0.00583 -0.02684 -0.09305
Co8 -0.00175 -0.00525 0.01029
Co9 0.01288 0.01872 -0.08336
Co10 -0.00066 -0.01493 -0.01477

F40 moved by 0.01500 0.00000 -0.00002
F1 -0.00107 -0.00022 -0.00078
F2 0.00041 0.00009 0.00000
F3 -0.00001 -0.00117 -0.00077
F4 0.00134 -0.00072 0.00016
F5 -0.00050 0.00056 -0.00039
F6 0.00126 0.00018 -0.00072
F7 -0.00013 -0.00277 0.00098
F8 0.00267 0.00552 -0.00083
F9 -0.00012 0.00024 -0.00097
F10 -0.00022 0.00507 -0.00300
F11 0.00060 0.00078 -0.00018
F12 0.00071 -0.00042 -0.00218
F13 -0.00011 -0.00068 -0.00044
F14 -0.00043 -0.00026 -0.00078
F15 -0.00053 -0.00072 0.00065
F16 -0.00073 0.00020 0.00012
F17 -0.00083 0.00318 -0.00066
F18 -0.00079 0.00006 -0.00007
F19 -0.00011 -0.00085 -0.00061
F20 0.01142 -0.01212 -0.00481
F21 -0.00079 0.00021 0.00049
F22 0.00073 0.00047 -0.00116
F23 0.00179 -0.00072 0.00668
F24 0.00004 0.00046 0.00037
F25 -0.00071 0.00016 -0.00029
F26 -0.00146 -0.00376 0.00016
F27 -0.00585 0.00130 0.00739
F28 0.00466 0.00385 0.00420
F29 0.00007 0.00100 -0.00047
F30 0.00057 0.00674 -0.00922
F31 0.00074 0.00061 0.00138
F32 0.00057 -0.00010 -0.00091
F33 -0.00038 -0.00015 -0.00094
F34 -0.00039 -0.00043 -0.00021
F35 0.00047 -0.00019 0.00031
F36 0.00213 0.00266 -0.00007
F37 0.00144 -0.00015 -0.00001
F38 -0.00143 -0.00094 0.00098
F39 -0.00039 -0.00139 -0.00160
F40 -0.02477 0.02450 0.05017
V1 -0.00169 -0.00252 -0.00251
V2 0.00326 -0.00480 0.00127
Co1 -0.00024 -0.00011 0.00061
Co2 0.00003 0.00104 -0.00064
Co3 -0.00361 0.00245 0.00096
Co4 -0.00019 0.00044 0.00136
Co5 -0.00094 0.00102 0.00081
Co6 0.00063 -0.00058 -0.00021
Co7 0.00029 0.00018 -0.00017
Co8 0.01318 -0.02459 -0.04671
Co9 -0.00102 -0.00212 0.00282
Co10 0.00038 -0.00053 0.00040

F40 moved by -0.01500 0.00000 0.00002
F1 0.00047 0.00003 0.00173
F2 0.00033 0.00011 0.00025
F3 -0.00043 -0.00060 -0.00025
F4 0.00139 -0.00068 0.00033
F5 -0.00056 0.00047 -0.00009
F6 0.00119 0.00020 -0.00039
F7 -0.00023 -0.00279 0.00097
F8 0.00271 0.00448 -0.00055
F9 -0.00006 -0.00027 -0.00158
F10 -0.00061 -0.00710 -0.00238
F11 -0.00075 -0.00019 0.00100
F12 0.00001 0.00087 -0.00354
F13 -0.00003 -0.00070 -0.00013
F14 -0.00040 -0.00031 -0.00049
F15 -0.00058 -0.00071 0.00087
F16 -0.00065 0.00032 0.00053
F17 -0.00112 0.00369 -0.00059
F18 -0.00033 -0.00045 0.00113
F19 -0.00023 -0.00089 0.00052
F20 -0.01143 0.01215 -0.00065
F21 -0.00018 -0.00048 0.00084
F22 -0.00096 0.00163 -0.00086
F23 -0.00218 0.00029 -0.00892
F24 0.00010 0.00039 0.00060
F25 -0.00061 0.00027 -0.00010
F26 -0.00092 -0.00392 0.00074
F27 -0.00368 0.00185 0.00495
F28 0.00370 0.00071 0.00163
F29 -0.00003 0.00103 0.00054
F30 0.00117 -0.00123 0.00982
F31 -0.00053 0.00007 0.00091
F32 0.00107 0.00037 0.00015
F33 0.00164 0.00137 -0.00028
F34 -0.00050 -0.00027 -0.00001
F35 0.00039 -0.00032 0.00057
F36 0.00052 -0.00390 0.00805
F37 0.00106 0.00017 0.00117
F38 -0.00207 -0.00095 0.00147
F39 -0.00030 -0.00125 -0.00028
F40 0.02544 -0.02701 -0.06003
V1 0.00030 -0.00277 -0.00245
V2 -0.00328 0.00000 -0.00358
Co1 -0.00024 -0.00005 -0.00039
Co2 0.00022 0.00085 -0.00227
Co3 0.00539 -0.00389 0.00027
Co4 0.00004 0.00031 -0.00085
Co5 -0.00098 0.00072 0.00017
Co6 0.00048 0.00110 0.00508
Co7 0.00040 -0.00005 -0.00133
Co8 -0.01408 0.02741 0.05200
Co9 -0.00050 0.00004 -0.00317
Co10 0.00041 -0.00007 -0.00116

F40 moved by 0.00000 0.01500 0.00000
F1 0.00020 0.00017 0.00358
F2 0.00004 0.00076 0.00053
F3 -0.00086 0.00139 0.00106
F4 0.00159 -0.00109 0.00056
F5 -0.00047 0.00058 -0.00004
F6 0.00044 -0.00035 0.00145
F7 -0.00071 -0.00096 0.00144
F8 0.00283 0.00529 -0.00088
F9 -0.00013 -0.00032 -0.00012
F10 0.00948 0.01267 0.00278
F11 -0.00014 -0.00019 0.00201
F12 0.00092 0.00204 -0.00452
F13 0.00035 -0.00007 0.00014
F14 -0.00047 -0.00018 -0.00042
F15 -0.00081 -0.00118 0.00113
F16 0.00007 0.00113 0.00261
F17 -0.00084 0.00317 0.00004
F18 -0.00071 -0.00015 0.00017
F19 -0.00033 -0.00092 0.00156
F20 -0.01135 0.00400 0.00066
F21 -0.00100 0.00065 0.00020
F22 0.00041 0.00030 -0.00093
F23 -0.00003 -0.00425 0.00198
F24 -0.00021 0.00089 0.00075
F25 -0.00073 0.00007 0.00016
F26 -0.00184 -0.00602 0.00003
F27 -0.00339 0.00321 0.00233
F28 0.00806 0.00688 0.00828
F29 -0.00002 0.00125 0.00064
F30 0.00327 0.00173 -0.00340
F31 0.00053 0.00100 0.00088
F32 0.00138 0.00076 0.00122
F33 0.00008 -0.00005 -0.00066
F34 -0.00044 -0.00040 0.00026
F35 0.00069 0.00017 0.00061
F36 0.00271 0.00048 0.00157
F37 0.00143 -0.00028 0.00028
F38 -0.00184 -0.00059 0.00164
F39 -0.00043 -0.00128 -0.00047
F40 0.02469 -0.11247 -0.16236
V1 -0.00291 -0.00688 -0.00978
V2 -0.00089 0.00141 0.00309
Co1 0.00012 -0.00283 -0.00069
Co2 0.00015 0.00144 -0.00283
Co3 -0.00214 -0.00786 -0.00083
Co4 0.00033 -0.00077 -0.00323
Co5 -0.00072 0.00201 -0.00184
Co6 0.00009 0.00295 0.00013
Co7 0.00040 -0.00075 -0.00258
Co8 -0.02629 0.09591 0.15095
Co9 -0.00107 -0.00141 0.00194
Co10 0.00047 -0.00110 -0.00107

F40 moved by 0.00000 -0.01500 0.00000
F1 -0.00080 -0.00042 -0.00271
F2 0.00071 -0.00057 -0.00029
F3 0.00043 -0.00318 -0.00209
F4 0.00114 -0.00030 -0.00008
F5 -0.00058 0.00045 -0.00044
F6 0.00201 0.00073 -0.00256
F7 0.00034 -0.00459 0.00052
F8 0.00255 0.00474 -0.00050
F9 -0.00004 0.00029 -0.00244
F10 -0.01049 -0.01503 -0.00837
F11 -0.00002 0.00079 -0.00120
F12 -0.00021 -0.00160 -0.00118
F13 -0.00050 -0.00132 -0.00071
F14 -0.00036 -0.00039 -0.00085
F15 -0.00030 -0.00025 0.00038
F16 -0.00145 -0.00061 -0.00195
F17 -0.00110 0.00367 -0.00129
F18 -0.00042 -0.00022 0.00086
F19 -0.00002 -0.00081 -0.00168
F20 0.01152 -0.00395 -0.00597
F21 0.00003 -0.00092 0.00112
F22 -0.00064 0.00181 -0.00108
F23 -0.00046 0.00391 -0.00411
F24 0.00034 -0.00004 0.00022
F25 -0.00059 0.00036 -0.00056
F26 -0.00053 -0.00165 0.00086
F27 -0.00613 -0.00015 0.01011
F28 0.00039 -0.00220 -0.00234
F29 0.00006 0.00077 -0.00060
F30 -0.00154 0.00365 0.00413
F31 -0.00033 -0.00033 0.00140
F32 0.00025 -0.00050 -0.00199
F33 0.00119 0.00127 -0.00057
F34 -0.00045 -0.00030 -0.00048
F35 0.00017 -0.00068 0.00026
F36 -0.00010 -0.00162 0.00632
F37 0.00108 0.00029 0.00084
F38 -0.00166 -0.00131 0.00081
F39 -0.00025 -0.00137 -0.00143
F40 -0.02652 0.11140 0.16032
V1 0.00150 0.00162 0.00480
V2 0.00094 -0.00634 -0.00526
Co1 -0.00059 0.00268 0.00094
Co2 0.00009 0.00046 -0.00004
Co3 0.00396 0.00644 0.00204
Co4 -0.00048 0.00153 0.00378
Co5 -0.00120 -0.00026 0.00284
Co6 0.00104 -0.00244 0.00479
Co7 0.00029 0.00088 0.00110
Co8 0.02785 -0.09419 -0.15377
Co9 -0.00045 -0.00067 -0.00229
Co10 0.00033 0.00049 0.00034

F40 moved by 0.00154 0.00263 0.01469
F1 -0.00073 0.00301 0.00565
F2 -0.00007 0.00064 0.00085
F3 -0.00031 0.00009 -0.00016
F4 0.00119 -0.00037 0.00154
F5 -0.00063 0.00040 0.00094
F6 -0.00005 -0.00054 0.00313
F7 -0.00065 -0.00114 0.00170
F8 0.00180 0.00261 0.00014
F9 -0.00040 0.00042 0.00399
F10 0.00693 0.01205 -0.00346
F11 0.00067 0.00156 0.00111
F12 0.00104 0.00215 -0.00636
F13 0.00033 0.00000 0.00049
F14 -0.00044 -0.00013 0.00054
F15 -0.00048 -0.00063 0.00205
F16 0.00050 0.00163 0.00442
F17 -0.00126 0.00464 0.00026
F18 0.00074 -0.00175 0.00473
F19 -0.00065 -0.00051 0.00405
F20 -0.00953 0.00761 -0.00403
F21 0.00045 -0.00139 0.00113
F22 0.00022 0.00079 0.00066
F23 0.00947 -0.00011 0.01354
F24 0.00015 0.00035 0.00158
F25 -0.00072 0.00004 0.00112
F26 -0.00269 -0.00785 0.00490
F27 -0.00500 -0.00120 0.00775
F28 0.00817 0.00716 0.00779
F29 -0.00030 0.00102 0.00349
F30 -0.00715 -0.00753 0.01412
F31 -0.00111 -0.00109 0.00119
F32 0.00105 0.00083 -0.00013
F33 0.00067 -0.00014 0.00101
F34 -0.00051 -0.00025 0.00120
F35 0.00022 -0.00060 0.00158
F36 0.00059 -0.00394 0.00695
F37 -0.00036 0.00083 0.00460
F38 -0.00156 -0.00038 0.00130
F39 -0.00062 -0.00170 0.00335
F40 0.05228 -0.16818 -0.32397
V1 -0.00341 -0.00943 -0.01116
V2 0.00245 0.00927 -0.01110
Co1 -0.00022 -0.00022 -0.00258
Co2 0.00064 -0.00016 -0.00830
Co3 -0.00181 -0.00694 0.00441
Co4 0.00118 -0.00298 -0.00446
Co5 -0.00047 0.00134 -0.00689
Co6 -0.00085 -0.00166 -0.00760
Co7 0.00068 -0.00034 -0.00730
Co8 -0.05011 0.15737 0.29431
Co9 0.00002 0.00457 -0.00747
Co10 0.00063 0.00078 -0.00661

F40 moved by -0.00154 -0.00263 -0.01469
F1 0.00012 -0.00332 -0.00496
F2 0.00083 -0.00045 -0.00062
F3 -0.00011 -0.00190 -0.00086
F4 0.00154 -0.00103 -0.00107
F5 -0.00043 0.00064 -0.00143
F6 0.00251 0.00094 -0.00429
F7 0.00029 -0.00443 0.00024
F8 0.00358 0.00741 -0.00153
F9 0.00022 -0.00046 -0.00659
F10 -0.00800 -0.01438 -0.00180
F11 -0.00083 -0.00099 -0.00031
F12 -0.00033 -0.00174 0.00070
F13 -0.00049 -0.00140 -0.00107
F14 -0.00039 -0.00044 -0.00182
F15 -0.00062 -0.00079 -0.00055
F16 -0.00190 -0.00113 -0.00382
F17 -0.00069 0.00221 -0.00152
F18 -0.00187 0.00138 -0.00371
F19 0.00031 -0.00123 -0.00420
F20 0.00984 -0.00760 -0.00109
F21 -0.00144 0.00114 0.00021
F22 -0.00045 0.00132 -0.00269
F23 -0.01029 -0.00022 -0.01615
F24 -0.00002 0.00049 -0.00063
F25 -0.00060 0.00039 -0.00153
F26 0.00030 0.00012 -0.00383
F27 -0.00451 0.00433 0.00458
F28 0.00020 -0.00253 -0.00199
F29 0.00035 0.00100 -0.00346
F30 0.00913 0.01330 -0.01373
F31 0.00135 0.00180 0.00112
F32 0.00057 -0.00057 -0.00064
F33 0.00059 0.00137 -0.00227
F34 -0.00039 -0.00045 -0.00144
F35 0.00064 0.00008 -0.00071
F36 0.00203 0.00281 0.00086
F37 0.00288 -0.00083 -0.00350
F38 -0.00193 -0.00153 0.00113
F39 -0.00007 -0.00094 -0.00528
F40 -0.05903 0.18211 0.34043
V1 0.00203 0.00422 0.00637
V2 -0.00238 -0.01414 0.00899
Co1 -0.00026 0.00008 0.00281
Co2 -0.00040 0.00206 0.00548
Co3 0.00363 0.00562 -0.00322
Co4 -0.00135 0.00380 0.00505
Co5 -0.00146 0.00039 0.00797
Co6 0.00199 0.00220 0.01264
Co7 0.00000 0.00048 0.00588
Co8 0.05666 -0.17108 -0.31525
Co9 -0.00156 -0.00673 0.00718
Co10 0.00016 -0.00139 0.00593

V1 moved by 0.01500 0.00000 -0.00002
F1 -0.00004 -0.00046 0.00032
F2 0.00077 -0.00052 0.00021
F3 -0.00045 -0.00091 0.00021
F4 0.00864 -0.00875 0.00035
F5 -0.00132 -0.00121 -0.00013
F6 0.01756 -0.01506 0.02763
F7 0.06393 -0.11488 -0.01163
F8 0.00090 0.00168 -0.00042
F9 -0.00115 -0.00013 0.00470
F10 -0.00154 -0.00217 -0.00264
F11 -0.00032 -0.00034 0.00098
F12 0.00139 -0.00224 -0.00084
F13 -0.00036 -0.00125 -0.00010
F14 0.00040 -0.00206 -0.00071
F15 -0.00622 -0.00249 -0.00027
F16 0.02484 -0.00898 -0.02154
F17 0.04992 -0.08786 0.01766
F18 -0.00149 0.00004 0.00136
F19 -0.00002 -0.00110 0.00078
F20 0.00116 -0.00106 -0.00261
F21 -0.00061 -0.00002 0.00022
F22 -0.00085 0.00195 -0.00092
F23 -0.00045 0.00009 -0.00117
F24 0.00496 -0.00166 0.00180
F25 0.01124 0.01020 -0.00126
F26 -0.00316 -0.00683 -0.00009
F27 -0.00652 0.00226 0.00725
F28 0.20275 0.07410 0.17748
F29 -0.00011 0.00076 -0.00057
F30 0.00119 0.00340 -0.00115
F31 -0.00009 0.00043 0.00089
F32 0.00112 0.00001 0.00001
F33 0.00156 0.00169 -0.00068
F34 -0.01257 0.00879 0.00353
F35 -0.00502 -0.00721 -0.00271
F36 -0.00027 0.00023 0.00309
F37 0.00086 0.00027 -0.00049
F38 0.24969 0.06935 -0.19112
F39 -0.00020 -0.00229 -0.00725
F40 -0.00134 -0.00304 -0.00635
V1 -0.60991 0.06111 0.00345
V2 0.00855 -0.00045 -0.00118
Co1 0.00014 0.00051 -0.00021
Co2 -0.00312 0.00360 0.00031
Co3 0.00078 0.00207 -0.00189
Co4 -0.00026 0.00176 -0.00048
Co5 0.00455 0.01616 -0.04614
Co6 0.00086 -0.00138 0.00047
Co7 -0.00311 0.01135 0.04550
Co8 -0.00001 0.00339 0.00432
Co9 -0.00131 -0.00352 0.00340
Co10 0.00407 0.00269 -0.00138

V1 moved by -0.01500 0.00000 0.00002
F1 -0.00056 0.00027 0.00064
F2 -0.00002 0.00071 0.00004
F3 0.00002 -0.00087 -0.00122
F4 -0.00579 0.00726 -0.00002
F5 0.00027 0.00224 -0.00035
F6 -0.01719 0.01471 -0.02677
F7 -0.06283 0.11145 0.01301
F8 0.00448 0.00827 -0.00096
F9 0.00096 0.00014 -0.00722
F10 0.00066 0.00004 -0.00277
F11 0.00017 0.00092 -0.00017
F12 -0.00067 0.00265 -0.00484
F13 0.00021 -0.00013 -0.00047
F14 -0.00123 0.00149 -0.00056
F15 0.00510 0.00112 0.00175
F16 -0.02474 0.01014 0.02397
F17 -0.05297 0.09388 -0.01953
F18 0.00035 -0.00042 -0.00036
F19 -0.00032 -0.00063 -0.00087
F20 -0.00110 0.00113 -0.00273
F21 -0.00037 -0.00025 0.00112
F22 0.00063 0.00015 -0.00109
F23 -0.00003 -0.00049 -0.00111
F24 -0.00484 0.00249 -0.00089
F25 -0.01269 -0.00992 0.00072
F26 0.00080 -0.00080 0.00100
F27 -0.00302 0.00089 0.00512
F28 -0.20247 -0.07486 -0.18460
F29 0.00015 0.00127 0.00064
F30 0.00061 0.00207 0.00174
F31 0.00031 0.00026 0.00140
F32 0.00051 0.00025 -0.00077
F33 -0.00030 -0.00047 -0.00055
F34 0.01161 -0.00943 -0.00370
F35 0.00597 0.00684 0.00365
F36 0.00297 -0.00136 0.00478
F37 0.00167 -0.00026 0.00158
F38 -0.23994 -0.06567 0.17834
F39 -0.00044 -0.00026 0.00536
F40 0.00066 0.00136 -0.00181
V1 0.60366 -0.06799 0.01685
V2 -0.00852 -0.00436 -0.00108
Co1 -0.00062 -0.00067 0.00041
Co2 0.00330 -0.00171 -0.00318
Co3 0.00101 -0.00345 0.00309
Co4 0.00013 -0.00101 0.00098
Co5 -0.00654 -0.01449 0.04753
Co6 0.00022 0.00194 0.00445
Co7 0.00389 -0.01114 -0.04679
Co8 0.00040 -0.00139 -0.00073
Co9 -0.00022 0.00142 -0.00375
Co10 -0.00330 -0.00330 0.00067

V1 moved by 0.00000 0.01500 0.00000
F1 0.00014 -0.00125 -0.00014
F2 0.00122 -0.00084 0.00058
F3 -0.00094 0.00026 0.00171
F4 0.00042 -0.00246 0.00743
F5 -0.00386 -0.00525 0.00052
F6 -0.00160 0.02876 0.00518
F7 -0.11905 0.31242 0.03402
F8 -0.00469 -0.01855 0.00125
F9 -0.00074 0.00038 0.00276
F10 -0.00356 -0.00523 -0.00239
F11 -0.00049 -0.00133 0.00205
F12 -0.00129 -0.00509 0.00527
F13 -0.00060 -0.00169 0.00026
F14 0.00300 -0.00584 -0.00081
F15 -0.00005 -0.00360 0.00599
F16 0.00082 0.02956 -0.00550
F17 -0.09166 0.27793 -0.05757
F18 0.00262 -0.00748 0.00245
F19 -0.00038 -0.00190 0.00351
F20 0.00307 -0.00445 -0.00306
F21 -0.00138 0.00094 0.00016
F22 -0.00074 0.00193 -0.00109
F23 -0.00062 -0.00052 -0.00256
F24 0.00260 -0.00484 -0.00760
F25 0.00598 0.00902 -0.00081
F26 -0.00815 -0.02665 -0.00304
F27 -0.00017 -0.00442 0.00301
F28 0.07915 0.07323 0.08232
F29 0.00051 0.00015 -0.00271
F30 0.00135 0.00412 -0.00240
F31 0.00054 0.00132 0.00077
F32 0.00169 -0.00063 0.00209
F33 0.00136 0.00182 -0.00086
F34 -0.00755 0.00742 0.00114
F35 -0.00082 -0.00241 -0.00315
F36 0.00681 -0.00712 0.00745
F37 0.00454 -0.00734 -0.00055
F38 0.06553 0.05801 -0.05784
F39 -0.00028 -0.00099 -0.00527
F40 -0.00021 -0.00512 -0.01031
V1 0.06569 -0.78280 -0.00177
V2 -0.00336 0.06657 -0.00009
Co1 0.00004 -0.00039 -0.00026
Co2 -0.00192 0.01800 -0.01464
Co3 0.00185 0.00832 -0.00885
Co4 -0.00044 0.00383 -0.00350
Co5 0.00529 -0.00899 -0.02646
Co6 0.00108 -0.00014 0.00147
Co7 0.00357 -0.00699 0.02933
Co8 -0.00053 0.00884 0.00946
Co9 -0.00114 -0.00497 0.00395
Co10 -0.00267 0.01646 0.00912

V1 moved by 0.00000 -0.01500 0.00000
F1 -0.00074 0.00105 0.00109
F2 -0.00048 0.00105 -0.00035
F3 0.00051 -0.00203 -0.00274
F4 0.00237 0.00099 -0.00703
F5 0.00280 0.00628 -0.00102
F6 0.00457 -0.02811 -0.00698
F7 0.10583 -0.29153 -0.02815
F8 0.01000 0.02840 -0.00263
F9 0.00056 -0.00043 -0.00529
F10 0.00268 0.00309 -0.00301
F11 0.00033 0.00191 -0.00124
F12 0.00197 0.00553 -0.01089
F13 0.00045 0.00031 -0.00084
F14 -0.00383 0.00527 -0.00048
F15 -0.00111 0.00213 -0.00452
F16 -0.00253 -0.02943 0.00568
F17 0.10064 -0.29645 0.06379
F18 -0.00375 0.00710 -0.00151
F19 0.00004 0.00016 -0.00365
F20 -0.00300 0.00450 -0.00226
F21 0.00039 -0.00119 0.00116
F22 0.00052 0.00017 -0.00094
F23 0.00014 0.00010 0.00026
F24 -0.00249 0.00572 0.00848
F25 -0.00732 -0.00863 0.00039
F26 0.00582 0.01911 0.00395
F27 -0.00934 0.00753 0.00936
F28 -0.07105 -0.06692 -0.07663
F29 -0.00047 0.00187 0.00272
F30 0.00044 0.00134 0.00297
F31 -0.00031 -0.00062 0.00150
F32 -0.00006 0.00091 -0.00287
F33 -0.00010 -0.00061 -0.00038
F34 0.00663 -0.00810 -0.00136
F35 0.00172 0.00198 0.00402
F36 -0.00417 0.00604 0.00042
F37 -0.00203 0.00735 0.00158
F38 -0.06974 -0.06167 0.06100
F39 -0.00038 -0.00161 0.00335
F40 -0.00046 0.00337 0.00213
V1 -0.06433 0.77656 -0.01403
V2 0.00342 -0.07140 -0.00215
Co1 -0.00052 0.00021 0.00056
Co2 0.00216 -0.01605 0.01191
Co3 -0.00004 -0.00973 0.01002
Co4 0.00030 -0.00309 0.00407
Co5 -0.00719 0.01091 0.02752
Co6 0.00001 0.00071 0.00347
Co7 -0.00287 0.00696 -0.03075
Co8 0.00090 -0.00677 -0.00585
Co9 -0.00039 0.00286 -0.00422
Co10 0.00343 -0.01710 -0.00970

V1 moved by 0.00154 0.00263 0.01469
F1 -0.00105 -0.00126 -0.00581
F2 0.00019 -0.00035 -0.00318
F3 0.00109 -0.00387 -0.00925
F4 -0.00438 0.00910 -0.00028
F5 -0.00151 -0.00036 -0.00092
F6 -0.01922 0.00353 0.03969
F7 -0.03856 0.10022 0.04170
F8 0.00136 0.00210 0.00346
F9 0.00154 0.00097 -0.01620
F10 -0.00059 -0.00138 -0.00425
F11 0.00006 0.00221 -0.00533
F12 0.00115 0.00652 -0.00873
F13 -0.00014 -0.00047 -0.00352
F14 0.00017 -0.00180 -0.00182
F15 0.00449 0.00807 -0.00087
F16 0.03158 0.01032 0.03968
F17 0.01835 -0.04768 0.04277
F18 0.00338 -0.00468 0.01183
F19 0.00044 0.00052 -0.00982
F20 0.00083 -0.00106 -0.00459
F21 -0.00030 -0.00087 -0.00407
F22 -0.00029 0.00109 -0.00572
F23 -0.00269 -0.00145 -0.01070
F24 0.00808 -0.01190 -0.00341
F25 0.00302 0.00432 -0.00903
F26 -0.00238 -0.00789 0.00388
F27 -0.00826 0.00237 0.01124
F28 0.20595 0.09481 0.24007
F29 0.00088 -0.00076 -0.01121
F30 0.00227 0.00636 -0.01065
F31 -0.00106 -0.00026 -0.00385
F32 -0.00108 0.00134 -0.00829
F33 0.00058 0.00091 -0.00543
F34 -0.00230 0.00171 -0.00744
F35 -0.00706 -0.01242 -0.00340
F36 0.00624 -0.00355 0.01009
F37 -0.00229 0.00234 0.01082
F38 -0.14028 -0.03898 0.15415
F39 0.00067 -0.00318 -0.02004
F40 -0.00044 -0.00892 -0.01290
V1 -0.05401 -0.12559 -0.61296
V2 0.00029 0.00861 -0.03016
Co1 -0.00070 0.00336 0.02001
Co2 0.00110 -0.00853 -0.00107
Co3 0.00090 -0.00518 0.01611
Co4 -0.00053 -0.00194 0.01774
Co5 -0.00899 -0.02871 0.03421
Co6 0.00025 0.00099 0.02487
Co7 0.00377 0.03054 0.06070
Co8 0.00096 0.00823 0.02146
Co9 -0.00128 -0.00346 0.02657
Co10 -0.00020 0.01593 0.00386

V1 moved by -0.00154 -0.00263 -0.01469
F1 0.00045 0.00107 0.00675
F2 0.00056 0.00053 0.00342
F3 -0.00151 0.00205 0.00820
F4 0.00711 -0.01046 0.00075
F5 0.00044 0.00137 0.00047
F6 0.01933 -0.00392 -0.03900
F7 0.03800 -0.10695 -0.04271
F8 0.00402 0.00792 -0.00480
F9 -0.00170 -0.00099 0.01361
F10 -0.00029 -0.00074 -0.00118
F11 -0.00021 -0.00162 0.00612
F12 -0.00045 -0.00612 0.00300
F13 -0.00001 -0.00092 0.00294
F14 -0.00100 0.00123 0.00056
F15 -0.00558 -0.00941 0.00237
F16 -0.02832 -0.00775 -0.03345
F17 -0.02152 0.05655 -0.04665
F18 -0.00448 0.00426 -0.01067
F19 -0.00078 -0.00224 0.00971
F20 -0.00078 0.00114 -0.00077
F21 -0.00066 0.00060 0.00540
F22 0.00006 0.00103 0.00369
F23 0.00220 0.00105 0.00839
F24 -0.00787 0.01262 0.00433
F25 -0.00441 -0.00399 0.00849
F26 0.00000 0.00019 -0.00295
F27 -0.00129 0.00079 0.00113
F28 -0.21587 -0.09761 -0.24841
F29 -0.00083 0.00276 0.01125
F30 -0.00046 -0.00086 0.01124
F31 0.00127 0.00094 0.00614
F32 0.00270 -0.00109 0.00749
F33 0.00069 0.00032 0.00417
F34 0.00138 -0.00237 0.00720
F35 0.00793 0.01192 0.00432
F36 -0.00355 0.00241 -0.00224
F37 0.00478 -0.00230 -0.00959
F38 0.14366 0.03976 -0.15449
F39 -0.00133 0.00057 0.01804
F40 -0.00021 0.00729 0.00471
V1 0.06302 0.12274 0.62251
V2 -0.00026 -0.01341 0.02774
Co1 0.00022 -0.00348 -0.01974
Co2 -0.00087 0.01037 -0.00192
Co3 0.00091 0.00380 -0.01479
Co4 0.00039 0.00268 -0.01717
Co5 0.00695 0.03014 -0.03295
Co6 0.00083 -0.00046 -0.01987
Co7 -0.00280 -0.03004 -0.06154
Co8 -0.00058 -0.00630 -0.01778
Co9 -0.00026 0.00134 -0.02681
Co10 0.00096 -0.01638 -0.00465

V2 moved by 0.01500 0.00000 -0.00002
F1 -0.00042 0.00020 0.00088
F2 0.00144 -0.00103 0.00025
F3 -0.00018 -0.00128 -0.00103
F4 -0.00432 0.00130 -0.00068
F5 -0.01246 -0.00849 0.00336
F6 0.00066 -0.00010 -0.00137
F7 -0.00232 0.00062 0.00118
F8 0.06423 0.11264 -0.01397
F9 0.00004 0.00015 -0.00045
F10 0.00379 -0.00116 -0.00245
F11 0.00009 0.00027 0.00062
F12 -0.00217 -0.00079 -0.00535
F13 -0.00085 -0.00166 -0.00005
F14 0.01136 -0.00999 -0.00200
F15 0.00632 0.00689 0.00101
F16 -0.00150 0.00015 0.00145
F17 -0.00304 0.00731 -0.00106
F18 0.02425 0.00931 -0.02257
F19 -0.00120 -0.00070 0.00632
F20 -0.00340 0.00019 -0.00244
F21 -0.00110 0.00020 0.00022
F22 -0.00036 0.00158 -0.00091
F23 0.00003 -0.00029 -0.00116
F24 -0.00558 0.00736 -0.00240
F25 0.00018 0.00201 -0.00023
F26 0.05496 0.09798 0.02105
F27 0.22425 -0.06957 -0.18032
F28 0.00265 0.00176 0.00206
F29 0.00028 0.00185 -0.00657
F30 0.00087 0.00289 0.00021
F31 0.00036 0.00062 0.00086
F32 0.00072 -0.00033 0.00012
F33 0.00094 0.00122 -0.00065
F34 -0.00126 0.00139 0.00004
F35 0.00565 0.00203 0.00179
F36 0.20588 -0.07448 0.17303
F37 0.02119 0.01401 0.02444
F38 -0.00328 -0.00143 0.00203
F39 -0.00049 -0.00104 -0.00151
F40 0.00294 -0.00179 -0.00180
V1 0.00784 -0.00602 -0.00243
V2 -0.60004 -0.06712 0.00710
Co1 -0.00050 0.00173 0.00283
Co2 0.00492 -0.01442 -0.04779
Co3 0.00224 0.00054 0.00509
Co4 0.00014 0.00260 -0.00248
Co5 -0.00383 -0.00171 0.00206
Co6 0.00045 -0.00058 0.00207
Co7 0.00391 -0.00306 -0.00212
Co8 -0.00159 0.00221 -0.00298
Co9 -0.00065 -0.00232 0.00027
Co10 -0.00206 -0.01166 0.04647

V2 moved by -0.01500 0.00000 0.00002
F1 -0.00017 -0.00039 0.00008
F2 -0.00070 0.00124 0.00000
F3 -0.00026 -0.00049 0.00003
F4 0.00703 -0.00274 0.00112
F5 0.01136 0.00948 -0.00380
F6 0.00181 0.00049 0.00021
F7 0.00196 -0.00613 0.00076
F8 -0.05753 -0.10447 0.01201
F9 -0.00021 -0.00018 -0.00210
F10 -0.00468 -0.00098 -0.00298
F11 -0.00025 0.00031 0.00020
F12 0.00286 0.00125 -0.00029
F13 0.00071 0.00028 -0.00051
F14 -0.01227 0.00951 0.00059
F15 -0.00734 -0.00825 0.00038
F16 0.00010 0.00036 -0.00085
F17 0.00109 -0.00051 -0.00020
F18 -0.02370 -0.01037 0.02550
F19 0.00084 -0.00107 -0.00638
F20 0.00348 -0.00014 -0.00286
F21 0.00012 -0.00046 0.00112
F22 0.00014 0.00053 -0.00111
F23 -0.00052 -0.00012 -0.00112
F24 0.00577 -0.00662 0.00342
F25 -0.00151 -0.00159 -0.00016
F26 -0.05853 -0.10414 -0.02063
F27 -0.22271 0.06733 0.17853
F28 0.00573 0.00279 0.00375
F29 -0.00021 0.00009 0.00666
F30 0.00093 0.00257 0.00038
F31 -0.00014 0.00007 0.00144
F32 0.00092 0.00060 -0.00087
F33 0.00032 -0.00001 -0.00058
F34 0.00037 -0.00209 -0.00026
F35 -0.00481 -0.00254 -0.00096
F36 -0.21266 0.07907 -0.17841
F37 -0.02068 -0.01323 -0.02129
F38 -0.00023 -0.00048 0.00043
F39 -0.00020 -0.00161 -0.00037
F40 -0.00359 0.00005 -0.00640
V1 -0.00923 0.00077 -0.00247
V2 0.59869 0.06230 0.01481
Co1 0.00003 -0.00190 -0.00264
Co2 -0.00472 0.01641 0.04528
Co3 -0.00040 -0.00194 -0.00394
Co4 -0.00028 -0.00186 0.00298
Co5 0.00185 0.00346 -0.00103
Co6 0.00065 0.00114 0.00285
Co7 -0.00324 0.00320 0.00067
Co8 0.00193 -0.00018 0.00660
Co9 -0.00088 0.00022 -0.00060
Co10 0.00294 0.01098 -0.04700

V2 moved by 0.00000 0.01500 0.00000
F1 -0.00062 0.00126 0.00166
F2 -0.00070 0.00126 -0.00031
F3 0.00049 -0.00200 -0.00256
F4 0.00085 -0.00352 -0.00472
F5 0.00663 0.00836 -0.00172
F6 -0.00201 -0.00711 0.00063
F7 0.00741 -0.02608 -0.00069
F8 0.10733 0.29260 -0.03395
F9 0.00011 -0.00053 -0.00356
F10 0.00215 0.00502 -0.00380
F11 0.00022 0.00187 -0.00110
F12 0.00010 0.00367 -0.01205
F13 0.00064 0.00049 -0.00080
F14 -0.00702 0.00848 -0.00008
F15 0.00044 -0.00252 -0.00640
F16 -0.00376 -0.00713 -0.00145
F17 0.00600 -0.02023 0.00271
F18 -0.00134 0.03012 0.00715
F19 0.00044 0.00002 -0.00481
F20 -0.00291 0.00532 -0.00229
F21 0.00060 -0.00132 0.00121
F22 0.00044 0.00019 -0.00082
F23 0.00063 0.00012 0.00104
F24 0.00132 -0.00167 0.00415
F25 -0.00411 -0.00537 0.00021
F26 0.10884 0.29657 0.06251
F27 -0.07372 0.06411 0.07259
F28 -0.00008 -0.00375 -0.00013
F29 -0.00016 0.00120 0.00414
F30 -0.00001 0.00056 0.00332
F31 -0.00051 -0.00075 0.00147
F32 -0.00005 0.00101 -0.00299
F33 0.00001 -0.00058 -0.00029
F34 0.00294 -0.00620 -0.00065
F35 -0.00215 -0.00567 0.00873
F36 -0.07711 0.06828 -0.07100
F37 0.00376 0.02775 -0.00555
F38 -0.00632 -0.00663 0.00391
F39 -0.00084 -0.00245 0.00275
F40 -0.00274 0.00306 0.00749
V1 0.00125 0.06635 -0.00376
V2 -0.06457 -0.78263 -0.02165
Co1 -0.00040 -0.00010 -0.00031
Co2 -0.00611 -0.00837 0.02663
Co3 0.00064 -0.01078 0.01134
Co4 0.00031 -0.00372 0.00434
Co5 0.00118 0.01787 0.01242
Co6 -0.00003 0.00034 0.00211
Co7 0.00357 0.01732 -0.01133
Co8 0.00242 -0.00950 -0.00968
Co9 -0.00042 0.00307 -0.00396
Co10 -0.00308 -0.00766 -0.03013

V2 moved by 0.00000 -0.01500 0.00000
F1 0.00002 -0.00145 -0.00073
F2 0.00145 -0.00107 0.00055
F3 -0.00091 0.00019 0.00152
F4 0.00183 0.00218 0.00516
F5 -0.00771 -0.00735 0.00125
F6 0.00448 0.00751 -0.00187
F7 -0.00783 0.02068 0.00263
F8 -0.11460 -0.30903 0.03699
F9 -0.00027 0.00050 0.00096
F10 -0.00303 -0.00715 -0.00168
F11 -0.00038 -0.00128 0.00188
F12 0.00063 -0.00331 0.00641
F13 -0.00079 -0.00188 0.00023
F14 0.00618 -0.00902 -0.00122
F15 -0.00148 0.00117 0.00785
F16 0.00237 0.00764 0.00198
F17 -0.00789 0.02696 -0.00397
F18 -0.00011 -0.03017 -0.00657
F19 -0.00079 -0.00173 0.00472
F20 0.00296 -0.00526 -0.00309
F21 -0.00157 0.00105 0.00011
F22 -0.00067 0.00192 -0.00121
F23 -0.00112 -0.00052 -0.00336
F24 -0.00115 0.00243 -0.00319
F25 0.00278 0.00579 -0.00064
F26 -0.09951 -0.27917 -0.05446
F27 0.06386 -0.05931 -0.05979
F28 0.00842 0.00826 0.00594
F29 0.00022 0.00078 -0.00409
F30 0.00181 0.00494 -0.00275
F31 0.00072 0.00143 0.00082
F32 0.00167 -0.00076 0.00220
F33 0.00125 0.00180 -0.00097
F34 -0.00384 0.00551 0.00040
F35 0.00298 0.00512 -0.00795
F36 0.07935 -0.07116 0.07867
F37 -0.00074 -0.02804 0.00601
F38 0.00286 0.00477 -0.00146
F39 0.00016 -0.00019 -0.00469
F40 0.00204 -0.00470 -0.01553
V1 -0.00266 -0.07162 -0.00110
V2 0.06609 0.77925 0.00855
Co1 -0.00008 -0.00003 0.00056
Co2 0.00638 0.01010 -0.02947
Co3 0.00119 0.00951 -0.01004
Co4 -0.00045 0.00447 -0.00377
Co5 -0.00311 -0.01619 -0.01124
Co6 0.00113 0.00020 0.00290
Co7 -0.00292 -0.01715 0.01002
Co8 -0.00203 0.01134 0.01337
Co9 -0.00111 -0.00519 0.00369
Co10 0.00389 0.00722 0.02945

V2 moved by 0.00154 0.00263 0.01469
F1 -0.00024 -0.00229 -0.00842
F2 0.00074 -0.00094 -0.00497
F3 0.00243 -0.00872 -0.01216
F4 0.00664 -0.01096 -0.00353
F5 0.00050 0.00132 -0.00851
F6 -0.00343 -0.00462 0.00964
F7 0.00132 -0.00813 0.00449
F8 0.00295 0.00350 0.03006
F9 0.00073 -0.00165 -0.01409
F10 -0.00152 -0.00073 -0.01391
F11 -0.00123 0.00119 -0.00839
F12 -0.00011 -0.00292 -0.01263
F13 -0.00078 -0.00148 -0.00544
F14 0.00044 -0.00110 -0.00979
F15 -0.00617 -0.01152 -0.00275
F16 0.00199 0.00221 0.01092
F17 0.00035 -0.00078 0.00441
F18 0.02855 0.00154 0.03806
F19 0.00183 -0.00190 -0.01883
F20 -0.00124 0.00044 -0.01106
F21 -0.00153 0.00058 -0.00286
F22 -0.00073 0.00154 -0.00472
F23 -0.00336 0.00025 -0.01210
F24 -0.00698 0.01173 -0.00213
F25 -0.00122 -0.00007 -0.00166
F26 0.05736 0.14874 0.06022
F27 -0.16354 0.06751 0.18493
F28 0.00713 0.00301 0.00811
F29 0.00112 0.00267 -0.01824
F30 0.00355 0.01015 -0.00999
F31 0.00078 0.00137 -0.00207
F32 -0.00267 -0.00030 -0.01275
F33 0.00087 0.00189 -0.00426
F34 -0.00038 -0.00134 -0.00123
F35 0.00769 0.01061 -0.00082
F36 0.17430 -0.06405 0.19598
F37 -0.02058 0.00673 0.03970
F38 -0.00689 -0.00345 0.00704
F39 0.00046 0.00049 -0.01156
F40 0.00192 0.00377 -0.01284
V1 0.00046 0.01022 -0.03190
V2 -0.07800 -0.16488 -0.60217
Co1 -0.00110 0.00474 0.02420
Co2 -0.01055 0.02911 0.04670
Co3 0.00564 0.01130 0.03531
Co4 -0.00038 0.00134 0.02830
Co5 0.00079 0.01635 0.00692
Co6 0.00031 0.00126 0.02550
Co7 0.00065 -0.01099 0.00100
Co8 -0.00065 -0.01209 0.03526
Co9 -0.00165 -0.00772 0.01798
Co10 0.00340 -0.03295 0.05107

V2 moved by -0.00154 -0.00263 -0.01469
F1 -0.00035 0.00209 0.00937
F2 0.00000 0.00113 0.00519
F3 -0.00285 0.00693 0.01113
F4 -0.00391 0.00946 0.00396
F5 -0.00156 -0.00029 0.00802
F6 0.00583 0.00493 -0.01065
F7 -0.00167 0.00250 -0.00253
F8 0.00337 0.00897 -0.03280
F9 -0.00091 0.00160 0.01151
F10 0.00065 -0.00142 0.00857
F11 0.00107 -0.00061 0.00919
F12 0.00086 0.00341 0.00692
F13 0.00063 0.00010 0.00485
F14 -0.00133 0.00061 0.00841
F15 0.00508 0.01005 0.00420
F16 -0.00337 -0.00169 -0.01017
F17 -0.00229 0.00761 -0.00561
F18 -0.02612 -0.00342 -0.03325
F19 -0.00217 0.00016 0.01868
F20 0.00131 -0.00038 0.00572
F21 0.00055 -0.00084 0.00419
F22 0.00050 0.00055 0.00269
F23 0.00288 -0.00067 0.00981
F24 0.00710 -0.01086 0.00312
F25 -0.00012 0.00046 0.00127
F26 -0.05860 -0.15314 -0.06210
F27 0.16512 -0.06747 -0.17865
F28 0.00124 0.00153 -0.00231
F29 -0.00108 -0.00065 0.01825
F30 -0.00175 -0.00468 0.01058
F31 -0.00055 -0.00067 0.00436
F32 0.00429 0.00056 0.01198
F33 0.00039 -0.00068 0.00301
F34 -0.00052 0.00063 0.00103
F35 -0.00678 -0.01103 0.00172
F36 -0.18401 0.06923 -0.19625
F37 0.01992 -0.00562 -0.03558
F38 0.00337 0.00154 -0.00459
F39 -0.00114 -0.00312 0.00967
F40 -0.00264 -0.00558 0.00471
V1 -0.00182 -0.01532 0.02682
V2 0.07692 0.15167 0.61083
Co1 0.00061 -0.00492 -0.02390
Co2 0.01057 -0.02699 -0.04917
Co3 -0.00391 -0.01272 -0.03408
Co4 0.00024 -0.00060 -0.02771
Co5 -0.00270 -0.01444 -0.00594
Co6 0.00078 -0.00068 -0.02054
Co7 0.00004 0.01107 -0.00260
Co8 0.00110 0.01415 -0.03165
Co9 0.00011 0.00561 -0.01828
Co10 -0.00242 0.03190 -0.05138

Co1 moved by 0.01500 0.00000 -0.00002
F1 -0.00217 0.00034 0.00015
F2 0.06206 -0.01421 0.02861
F3 0.00756 -0.00425 -0.01210
F4 0.00102 -0.00049 0.00033
F5 -0.00258 -0.00039 0.00054
F6 0.00111 0.00013 -0.00025
F7 -0.00017 -0.00289 0.00105
F8 0.00273 0.00505 -0.00060
F9 0.00038 -0.00033 -0.00005
F10 0.00069 0.00040 -0.00256
F11 0.00135 0.00398 0.00022
F12 0.00004 0.00052 -0.00189
F13 0.02170 0.02716 -0.01390
F14 0.00154 -0.00112 -0.00203
F15 -0.00026 -0.00035 0.00060
F16 -0.00063 0.00028 0.00057
F17 -0.00099 0.00343 -0.00057
F18 -0.00044 -0.00049 0.00104
F19 -0.00308 0.00112 -0.00443
F20 -0.00094 0.00122 -0.00279
F21 0.07370 -0.02522 0.02739
F22 -0.00280 0.00234 -0.00072
F23 0.00035 -0.00014 -0.00215
F24 -0.00003 0.00039 0.00061
F25 -0.00096 0.00007 -0.00001
F26 -0.00113 -0.00374 0.00053
F27 -0.00490 0.00165 0.00639
F28 0.00409 0.00223 0.00284
F29 0.01427 -0.00901 -0.01866
F30 -0.00408 0.00416 -0.00010
F31 0.02594 0.03674 -0.01559
F32 -0.00498 0.00103 0.00197
F33 0.00513 0.00657 0.00177
F34 -0.00019 -0.00041 0.00013
F35 0.00102 -0.00034 0.00076
F36 0.00148 -0.00057 0.00409
F37 0.00119 0.00005 0.00066
F38 -0.00196 -0.00105 0.00147
F39 -0.00415 -0.00038 -0.00162
F40 -0.00034 -0.00050 -0.00416
V1 -0.00030 -0.00232 -0.00301
V2 -0.00022 -0.00262 -0.00194
Co1 -0.29730 0.01253 0.01476
Co2 0.00196 0.00095 0.00111
Co3 0.00357 -0.00843 -0.00482
Co4 0.05087 -0.01341 -0.00146
Co5 -0.00101 0.00064 -0.00101
Co6 -0.00435 -0.00263 0.00587
Co7 0.00064 0.00085 -0.00004
Co8 -0.00006 -0.00137 0.00366
Co9 0.05755 -0.01922 -0.00594
Co10 -0.00192 0.00200 -0.00472

Co1 moved by -0.01500 0.00000 0.00002
F1 0.00161 -0.00056 0.00077
F2 -0.06772 0.01803 -0.03105
F3 -0.00829 0.00287 0.01056
F4 0.00169 -0.00089 0.00017
F5 0.00164 0.00151 -0.00098
F6 0.00134 0.00025 -0.00087
F7 -0.00018 -0.00270 0.00089
F8 0.00265 0.00497 -0.00079
F9 -0.00056 0.00030 -0.00239
F10 -0.00150 -0.00243 -0.00286
F11 -0.00155 -0.00341 0.00045
F12 0.00062 -0.00007 -0.00376
F13 -0.02094 -0.02608 0.01278
F14 -0.00251 0.00071 0.00079
F15 -0.00084 -0.00106 0.00093
F16 -0.00076 0.00021 0.00005
F17 -0.00095 0.00344 -0.00068
F18 -0.00072 0.00016 -0.00011
F19 0.00281 -0.00292 0.00437
F20 0.00094 -0.00108 -0.00258
F21 -0.06831 0.02069 -0.02412
F22 0.00254 -0.00019 -0.00129
F23 -0.00085 -0.00023 -0.00022
F24 0.00029 0.00034 0.00028
F25 -0.00038 0.00033 -0.00036
F26 -0.00124 -0.00392 0.00038
F27 -0.00464 0.00150 0.00597
F28 0.00426 0.00230 0.00295
F29 -0.01424 0.01065 0.01798
F30 0.00576 0.00134 0.00079
F31 -0.02777 -0.03929 0.01891
F32 0.00647 -0.00093 -0.00287
F33 -0.00369 -0.00514 -0.00288
F34 -0.00069 -0.00035 -0.00035
F35 -0.00026 -0.00025 0.00009
F36 0.00119 -0.00055 0.00376
F37 0.00131 -0.00002 0.00049
F38 -0.00154 -0.00085 0.00098
F39 0.00345 -0.00210 -0.00016
F40 -0.00033 -0.00121 -0.00407
V1 -0.00106 -0.00288 -0.00185
V2 0.00032 -0.00229 -0.00027
Co1 0.29773 -0.01072 -0.01342
Co2 -0.00167 0.00087 -0.00414
Co3 -0.00137 0.00662 0.00605
Co4 -0.05146 0.01511 0.00210
Co5 -0.00092 0.00115 0.00191
Co6 0.00538 0.00305 -0.00093
Co7 0.00006 -0.00056 -0.00159
Co8 0.00047 0.00327 0.00014
Co9 -0.05827 0.01600 0.00534
Co10 0.00266 -0.00299 0.00473

Co1 moved by 0.00000 0.01500 0.00000
F1 0.00455 -0.01362 -0.00337
F2 -0.03518 0.03483 -0.01530
F3 -0.00353 0.04074 0.05752
F4 0.00310 -0.00328 0.00096
F5 0.00273 0.00523 0.00273
F6 0.00130 -0.00029 -0.00125
F7 -0.00042 -0.00223 0.00037
F8 0.00262 0.00544 -0.00138
F9 0.00031 -0.00623 -0.00075
F10 -0.00522 -0.00908 -0.00477
F11 -0.00426 -0.01476 0.00032
F12 0.00132 0.00010 -0.00863
F13 0.02490 0.06608 -0.02832
F14 -0.00428 0.00671 0.00245
F15 -0.00257 -0.00315 0.00196
F16 -0.00175 -0.00126 -0.00345
F17 -0.00091 0.00287 -0.00080
F18 -0.00198 0.00207 -0.00312
F19 -0.00342 -0.00561 0.01470
F20 0.00479 -0.00801 -0.00369
F21 -0.04370 0.04039 -0.01590
F22 0.00562 -0.01159 -0.00200
F23 0.00113 -0.00691 -0.00070
F24 0.00017 0.00145 -0.00180
F25 -0.00299 -0.00396 -0.00148
F26 -0.00156 -0.00423 0.00015
F27 -0.00391 0.00111 0.00475
F28 0.00404 0.00232 0.00284
F29 -0.00655 0.03380 0.02732
F30 -0.00700 -0.01424 0.01316
F31 0.03081 0.07605 -0.03645
F32 -0.00172 -0.00249 -0.00842
F33 -0.00220 -0.01310 0.00035
F34 0.00199 -0.00480 -0.00194
F35 0.00077 0.00145 -0.00206
F36 0.00053 -0.00052 0.00303
F37 0.00077 0.00039 0.00156
F38 -0.00115 -0.00052 0.00034
F39 0.00085 -0.00078 -0.01831
F40 -0.00037 -0.00361 -0.00376
V1 -0.00009 -0.00292 0.00103
V2 0.00185 -0.00247 0.00362
Co1 0.01162 -0.33967 -0.02048
Co2 0.00139 -0.00013 -0.01382
Co3 -0.00517 0.02302 0.02464
Co4 0.01606 0.03842 0.00335
Co5 -0.00096 0.01131 0.00110
Co6 -0.00046 0.03650 -0.00139
Co7 0.00003 0.00669 0.01327
Co8 0.00198 0.02443 -0.00100
Co9 0.01640 0.04000 0.01070
Co10 -0.00032 -0.02195 0.01208

Co1 moved by 0.00000 -0.01500 0.00000
F1 -0.00519 0.01342 0.00429
F2 0.03396 -0.03432 0.01456
F3 0.00263 -0.04223 -0.05549
F4 -0.00038 0.00190 -0.00048
F5 -0.00378 -0.00417 -0.00319
F6 0.00115 0.00068 0.00013
F7 0.00007 -0.00335 0.00158
F8 0.00276 0.00458 0.00000
F9 -0.00048 0.00620 -0.00173
F10 0.00435 0.00695 -0.00067
F11 0.00422 0.01533 0.00044
F12 -0.00061 0.00035 0.00297
F13 -0.02093 -0.06204 0.02511
F14 0.00344 -0.00723 -0.00369
F15 0.00148 0.00174 -0.00044
F16 0.00035 0.00176 0.00406
F17 -0.00104 0.00399 -0.00045
F18 0.00083 -0.00243 0.00414
F19 0.00307 0.00392 -0.01489
F20 -0.00473 0.00808 -0.00167
F21 0.04524 -0.04119 0.01798
F22 -0.00581 0.01370 0.00000
F23 -0.00165 0.00655 -0.00166
F24 -0.00002 -0.00064 0.00276
F25 0.00163 0.00434 0.00110
F26 -0.00081 -0.00345 0.00076
F27 -0.00562 0.00204 0.00762
F28 0.00433 0.00222 0.00297
F29 0.00679 -0.03091 -0.02798
F30 0.00863 0.01944 -0.01226
F31 -0.03621 -0.08152 0.04160
F32 0.00332 0.00280 0.00764
F33 0.00358 0.01455 -0.00150
F34 -0.00285 0.00408 0.00174
F35 0.00010 -0.00196 0.00292
F36 0.00214 -0.00061 0.00483
F37 0.00173 -0.00037 -0.00042
F38 -0.00235 -0.00138 0.00210
F39 -0.00144 -0.00172 0.01609
F40 -0.00032 0.00189 -0.00444
V1 -0.00128 -0.00231 -0.00594
V2 -0.00179 -0.00240 -0.00588
Co1 -0.01118 0.33935 0.01808
Co2 -0.00116 0.00199 0.01093
Co3 0.00695 -0.02460 -0.02327
Co4 -0.01607 -0.03784 -0.00288
Co5 -0.00095 -0.00955 -0.00018
Co6 0.00147 -0.03613 0.00637
Co7 0.00065 -0.00644 -0.01467
Co8 -0.00148 -0.02234 0.00471
Co9 -0.01786 -0.04198 -0.01093
Co10 0.00112 0.02127 -0.01279

Co1 moved by 0.00154 0.00263 0.01469
F1 -0.00010 0.00031 0.00662
F2 0.02163 -0.00213 0.02686
F3 -0.00457 0.04996 0.13033
F4 -0.00025 0.00165 -0.00007
F5 0.00557 0.00817 -0.00321
F6 0.00326 0.00148 -0.00594
F7 0.00002 -0.00340 -0.00131
F8 0.00229 0.00451 -0.00313
F9 -0.00085 0.00062 0.00683
F10 -0.00657 -0.01055 -0.00458
F11 0.00227 -0.00633 0.01159
F12 0.00321 -0.00184 -0.01166
F13 0.00070 -0.00658 0.02346
F14 -0.00690 0.00903 -0.00531
F15 0.00075 0.00203 0.00006
F16 -0.00303 -0.00259 -0.00719
F17 -0.00142 0.00450 -0.00258
F18 -0.00463 0.00409 -0.01384
F19 -0.00077 0.00059 0.00745
F20 0.00479 -0.00693 -0.00283
F21 0.01931 -0.00615 0.02472
F22 -0.00066 0.00117 0.00305
F23 0.00092 -0.00006 0.00434
F24 0.00687 -0.00587 -0.00554
F25 -0.00186 -0.00257 0.00021
F26 -0.00149 -0.00369 -0.00180
F27 -0.00135 0.00024 0.00082
F28 0.00143 0.00130 -0.00139
F29 -0.01567 0.04899 0.09306
F30 0.00126 0.00337 0.00370
F31 0.00382 -0.00526 0.01933
F32 0.00474 -0.00620 0.01795
F33 0.00133 -0.00200 0.00450
F34 0.00107 -0.00438 -0.00086
F35 -0.00584 -0.00605 -0.00350
F36 -0.00225 0.00067 -0.00099
F37 0.00337 -0.00112 -0.00654
F38 0.00190 0.00035 -0.00362
F39 -0.00312 -0.00847 0.01366
F40 0.00014 -0.00211 -0.00663
V1 -0.00085 -0.00308 0.01809
V2 0.00300 -0.00285 0.02344
Co1 -0.01563 -0.07921 -0.34177
Co2 0.00263 -0.01256 0.00384
Co3 -0.02266 0.04573 0.02133
Co4 0.00467 -0.00643 -0.04076
Co5 -0.00184 0.00269 0.00062
Co6 0.00356 0.00463 -0.01483
Co7 0.00099 0.01422 0.00226
Co8 -0.00121 0.00855 -0.00135
Co9 0.00281 -0.00574 -0.03408
Co10 -0.00481 -0.01472 0.05712

Co1 moved by -0.00154 -0.00263 -0.01469
F1 -0.00051 -0.00049 -0.00558
F2 -0.02200 0.00293 -0.02679
F3 0.00293 -0.04489 -0.11932
F4 0.00298 -0.00305 0.00052
F5 -0.00673 -0.00726 0.00274
F6 -0.00079 -0.00108 0.00479
F7 -0.00038 -0.00215 0.00326
F8 0.00308 0.00548 0.00176
F9 0.00069 -0.00063 -0.00950
F10 0.00565 0.00829 -0.00083
F11 -0.00237 0.00687 -0.01062
F12 -0.00248 0.00221 0.00600
F13 -0.00123 0.00484 -0.02376
F14 0.00617 -0.00975 0.00411
F15 -0.00185 -0.00346 0.00142
F16 0.00164 0.00311 0.00781
F17 -0.00053 0.00238 0.00133
F18 0.00352 -0.00449 0.01491
F19 0.00048 -0.00228 -0.00790
F20 -0.00470 0.00694 -0.00248
F21 -0.01942 0.00504 -0.02318
F22 0.00049 0.00087 -0.00512
F23 -0.00139 -0.00036 -0.00660
F24 -0.00676 0.00672 0.00652
F25 0.00054 0.00303 -0.00064
F26 -0.00089 -0.00400 0.00271
F27 -0.00818 0.00291 0.01155
F28 0.00694 0.00325 0.00719
F29 0.01776 -0.05118 -0.10457
F30 0.00048 0.00189 -0.00293
F31 -0.00286 0.00689 -0.01777
F32 -0.00308 0.00640 -0.01842
F33 -0.00009 0.00318 -0.00583
F34 -0.00198 0.00375 0.00064
F35 0.00676 0.00559 0.00441
F36 0.00494 -0.00181 0.00885
F37 -0.00085 0.00112 0.00766
F38 -0.00538 -0.00223 0.00605
F39 0.00253 0.00593 -0.01587
F40 -0.00083 0.00039 -0.00153
V1 -0.00056 -0.00223 -0.02297
V2 -0.00299 -0.00194 -0.02576
Co1 0.01442 0.07574 0.34231
Co2 -0.00244 0.01463 -0.00653
Co3 0.02416 -0.04652 -0.02000
Co4 -0.00465 0.00653 0.04096
Co5 -0.00008 -0.00104 0.00051
Co6 -0.00249 -0.00405 0.01980
Co7 -0.00035 -0.01424 -0.00366
Co8 0.00164 -0.00636 0.00481
Co9 -0.00472 0.00429 0.03425
Co10 0.00573 0.01428 -0.05875

Co2 moved by 0.01500 0.00000 -0.00002
F1 -0.00066 0.00048 0.00091
F2 0.00303 -0.00091 -0.00087
F3 -0.00050 -0.00076 -0.00020
F4 0.04602 -0.00950 0.02568
F5 0.03822 0.05667 -0.02779
F6 -0.00053 0.00413 -0.00465
F7 0.00013 -0.00210 0.00083
F8 0.00231 0.00619 -0.00055
F9 -0.00407 -0.00122 -0.00034
F10 -0.00038 -0.00098 -0.00232
F11 0.00069 0.00050 0.00117
F12 0.00037 0.00021 -0.00236
F13 -0.00248 -0.00174 0.00157
F14 0.05416 -0.01599 0.03073
F15 0.03625 0.06079 -0.02582
F16 0.00035 -0.00007 0.00068
F17 0.00026 0.00392 -0.00109
F18 -0.00668 0.00079 0.00220
F19 0.01395 -0.00782 -0.00403
F20 0.00002 0.00014 -0.00235
F21 -0.00094 -0.00014 0.00051
F22 -0.00001 0.00118 -0.00101
F23 -0.00019 -0.00014 -0.00080
F24 -0.00430 0.00095 0.00042
F25 0.00227 0.00473 0.00018
F26 -0.00244 -0.00245 0.00213
F27 -0.00502 0.00188 0.00725
F28 0.00430 0.00224 0.00273
F29 -0.00254 0.00277 -0.00417
F30 0.00087 0.00264 0.00057
F31 0.00023 0.00038 0.00114
F32 0.00136 -0.00011 0.00051
F33 0.00049 0.00064 -0.00060
F34 -0.00459 0.00019 -0.00114
F35 0.00333 0.00427 0.00048
F36 0.00125 -0.00064 0.00582
F37 0.01391 -0.00708 -0.00656
F38 -0.00132 -0.00072 0.00101
F39 -0.00001 -0.00191 -0.00075
F40 -0.00043 -0.00083 -0.00356
V1 -0.00389 -0.00462 -0.00077
V2 0.00469 -0.00870 -0.01136
Co1 0.00157 0.00120 0.00229
Co2 -0.30282 -0.05065 0.02673
Co3 0.00057 -0.00101 -0.00079
Co4 -0.00309 0.00212 -0.00724
Co5 0.05934 -0.01801 -0.00429
Co6 0.00082 0.00012 0.00298
Co7 -0.00373 -0.00099 0.00264
Co8 0.00024 0.00088 0.00044
Co9 -0.00079 -0.00095 -0.00102
Co10 0.06039 -0.01999 -0.00520

Co2 moved by -0.01500 0.00000 0.00002
F1 0.00002 -0.00065 0.00005
F2 -0.00224 0.00107 0.00109
F3 0.00008 -0.00103 -0.00083
F4 -0.04976 0.01232 -0.02731
F5 -0.04107 -0.05985 0.02872
F6 0.00302 -0.00381 0.00354
F7 -0.00048 -0.00349 0.00111
F8 0.00310 0.00381 -0.00083
F9 0.00390 0.00110 -0.00235
F10 -0.00050 -0.00115 -0.00310
F11 -0.00081 0.00010 -0.00036
F12 0.00034 0.00022 -0.00333
F13 0.00228 0.00035 -0.00218
F14 -0.04851 0.01115 -0.02935
F15 -0.03601 -0.05815 0.02620
F16 -0.00175 0.00056 -0.00007
F17 -0.00221 0.00291 -0.00013
F18 0.00557 -0.00107 -0.00106
F19 -0.01404 0.00589 0.00364
F20 0.00004 -0.00007 -0.00299
F21 -0.00004 -0.00013 0.00082
F22 -0.00020 0.00093 -0.00101
F23 -0.00029 -0.00028 -0.00151
F24 0.00449 -0.00020 0.00054
F25 -0.00359 -0.00435 -0.00059
F26 0.00014 -0.00514 -0.00118
F27 -0.00447 0.00126 0.00510
F28 0.00407 0.00230 0.00308
F29 0.00256 -0.00075 0.00424
F30 0.00093 0.00284 0.00001
F31 -0.00001 0.00031 0.00115
F32 0.00027 0.00037 -0.00126
F33 0.00076 0.00056 -0.00065
F34 0.00362 -0.00081 0.00099
F35 -0.00249 -0.00474 0.00040
F36 0.00145 -0.00049 0.00204
F37 -0.01153 0.00726 0.00847
F38 -0.00218 -0.00119 0.00145
F39 -0.00068 -0.00073 -0.00114
F40 -0.00024 -0.00089 -0.00465
V1 0.00253 -0.00056 -0.00418
V2 -0.00503 0.00383 0.00909
Co1 -0.00206 -0.00138 -0.00203
Co2 0.30354 0.05263 -0.03093
Co3 0.00122 -0.00038 0.00202
Co4 0.00301 -0.00124 0.00757
Co5 -0.06157 0.02035 0.00522
Co6 0.00025 0.00047 0.00209
Co7 0.00442 0.00114 -0.00409
Co8 0.00014 0.00113 0.00320
Co9 -0.00073 -0.00115 0.00071
Co10 -0.05929 0.01884 0.00455

Co2 moved by 0.00000 0.01500 0.00000
F1 -0.00034 -0.00041 -0.00212
F2 -0.00264 0.00666 0.00439
F3 -0.00029 0.00022 0.00158
F4 -0.03679 0.02692 -0.01123
F5 0.05301 0.09595 -0.03843
F6 -0.00436 -0.00721 0.00994
F7 0.00160 -0.00967 0.00111
F8 0.00292 0.00369 -0.00323
F9 -0.00052 -0.00146 -0.01635
F10 -0.00020 -0.00041 -0.00405
F11 -0.00046 0.00249 -0.00242
F12 0.00028 0.00003 -0.00387
F13 0.00377 0.00550 0.00340
F14 -0.03805 0.02657 -0.01297
F15 0.06025 0.11092 -0.03995
F16 -0.00088 -0.00561 -0.00075
F17 0.00062 -0.00130 0.00382
F18 -0.00425 0.00097 -0.01132
F19 -0.00411 0.02829 0.01165
F20 -0.00038 0.00052 -0.00388
F21 0.00210 -0.00282 0.00236
F22 0.00176 -0.00291 -0.00344
F23 -0.00121 -0.00102 -0.00421
F24 0.00767 -0.01711 -0.00118
F25 -0.00831 -0.01774 -0.00031
F26 0.00390 0.00805 0.00150
F27 -0.00067 0.00103 0.00160
F28 0.00511 0.00198 0.00504
F29 -0.00253 -0.00230 0.01328
F30 0.00102 0.00197 0.00002
F31 -0.00126 -0.00195 0.00222
F32 0.00005 0.00241 -0.00222
F33 -0.00193 -0.00367 -0.00225
F34 0.00655 -0.01672 -0.00215
F35 -0.00801 -0.01963 0.00122
F36 -0.00070 0.00102 -0.00159
F37 0.00162 0.02579 0.03310
F38 -0.00408 -0.00246 0.00317
F39 -0.00039 -0.00717 0.00113
F40 -0.00024 -0.00037 -0.00534
V1 0.00191 0.01442 -0.01549
V2 -0.01546 -0.01160 0.03083
Co1 -0.00020 -0.00112 -0.01356
Co2 -0.05193 -0.36438 0.01709
Co3 0.00202 -0.00254 0.00407
Co4 -0.00270 -0.02291 0.01147
Co5 0.01800 0.04765 0.01319
Co6 0.00058 0.00598 0.01640
Co7 -0.00025 0.04681 -0.00575
Co8 0.00117 0.00018 0.00666
Co9 -0.00060 0.00914 -0.00044
Co10 0.01782 0.04931 0.00825

Co2 moved by 0.00000 -0.01500 0.00000
F1 -0.00026 0.00022 0.00308
F2 0.00336 -0.00646 -0.00421
F3 -0.00014 -0.00202 -0.00262
F4 0.03744 -0.02792 0.01128
F5 -0.06089 -0.10217 0.04130
F6 0.00684 0.00762 -0.01110
F7 -0.00195 0.00411 0.00085
F8 0.00244 0.00625 0.00186
F9 0.00032 0.00144 0.01375
F10 -0.00068 -0.00172 -0.00136
F11 0.00032 -0.00189 0.00323
F12 0.00044 0.00040 -0.00182
F13 -0.00395 -0.00690 -0.00400
F14 0.03910 -0.02739 0.01221
F15 -0.05420 -0.10416 0.03819
F16 -0.00049 0.00610 0.00142
F17 -0.00254 0.00813 -0.00501
F18 0.00315 -0.00138 0.01241
F19 0.00363 -0.03027 -0.01103
F20 0.00044 -0.00045 -0.00146
F21 -0.00307 0.00255 -0.00104
F22 -0.00200 0.00503 0.00139
F23 0.00073 0.00062 0.00191
F24 -0.00745 0.01788 0.00213
F25 0.00709 0.01809 -0.00007
F26 -0.00626 -0.01567 -0.00055
F27 -0.00880 0.00210 0.01072
F28 0.00327 0.00256 0.00078
F29 0.00256 0.00430 -0.01322
F30 0.00078 0.00351 0.00054
F31 0.00147 0.00263 0.00006
F32 0.00160 -0.00216 0.00154
F33 0.00320 0.00490 0.00099
F34 -0.00752 0.01608 0.00195
F35 0.00878 0.01919 -0.00036
F36 0.00337 -0.00214 0.00942
F37 0.00131 -0.02558 -0.03339
F38 0.00058 0.00056 -0.00071
F39 -0.00029 0.00455 -0.00308
F40 -0.00043 -0.00134 -0.00288
V1 -0.00337 -0.01964 0.01049
V2 0.01533 0.00687 -0.03303
Co1 -0.00025 0.00099 0.01384
Co2 0.05183 0.36511 -0.01942
Co3 -0.00025 0.00115 -0.00285
Co4 0.00259 0.02371 -0.01108
Co5 -0.01986 -0.04602 -0.01230
Co6 0.00052 -0.00547 -0.01140
Co7 0.00094 -0.04667 0.00430
Co8 -0.00079 0.00180 -0.00299
Co9 -0.00093 -0.01126 0.00020
Co10 -0.01705 -0.04979 -0.00886

Co2 moved by 0.00154 0.00263 0.01469
F1 0.00408 -0.00701 -0.00707
F2 -0.00749 0.01066 -0.00584
F3 0.00130 -0.00328 -0.00642
F4 0.01740 -0.00016 0.02701
F5 -0.00663 -0.00683 0.01663
F6 -0.00028 0.00093 0.00343
F7 -0.00026 -0.00285 0.00168
F8 0.00411 -0.00420 -0.00428
F9 -0.00146 -0.00580 0.00650
F10 -0.00122 -0.00199 -0.00714
F11 -0.00514 -0.00236 -0.00690
F12 0.00052 0.00123 -0.00993
F13 0.00669 0.00702 -0.00349
F14 0.01925 0.00059 0.02904
F15 -0.00376 -0.00621 0.01616
F16 0.00062 0.00219 0.00663
F17 -0.00363 0.01225 -0.00216
F18 0.00555 -0.00822 0.01724
F19 -0.00353 0.03827 0.06082
F20 0.00036 -0.00135 -0.00670
F21 -0.00060 0.00172 0.00077
F22 0.00031 -0.00277 -0.00198
F23 -0.00140 -0.00147 -0.00580
F24 -0.00154 0.00243 0.00528
F25 0.00083 -0.00053 0.00425
F26 0.00460 -0.00189 -0.00381
F27 0.00622 -0.00270 -0.00247
F28 0.00312 0.00234 0.00129
F29 -0.00133 0.00348 0.00787
F30 0.00206 0.00440 -0.00329
F31 0.00213 0.00302 0.00085
F32 -0.00300 0.00208 -0.01213
F33 -0.00067 -0.00148 -0.00065
F34 -0.00201 0.00189 0.00356
F35 0.00147 -0.00131 0.00537
F36 -0.00027 -0.00002 -0.00518
F37 0.01274 0.03549 0.09561
F38 -0.00052 -0.00009 -0.00025
F39 -0.00107 -0.00093 0.00596
F40 0.00046 -0.00214 -0.01098
V1 0.00112 -0.01279 -0.00190
V2 -0.04765 0.02266 0.05107
Co1 0.00257 -0.01231 0.00499
Co2 -0.01261 -0.04961 -0.29042
Co3 0.00413 0.00237 0.02044
Co4 -0.00648 -0.01695 0.05911
Co5 0.00357 -0.00587 -0.02672
Co6 0.00169 0.01047 0.00753
Co7 0.00338 0.00140 -0.01568
Co8 0.00010 0.00343 0.01930
Co9 -0.00225 -0.00027 -0.00037
Co10 0.00439 -0.00694 -0.03682

Co2 moved by -0.00154 -0.00263 -0.01469
F1 -0.00465 0.00677 0.00802
F2 0.00818 -0.01031 0.00598
F3 -0.00173 0.00152 0.00541
F4 -0.01472 -0.00113 -0.02608
F5 0.00625 0.00895 -0.01767
F6 0.00280 -0.00048 -0.00469
F7 -0.00009 -0.00271 0.00024
F8 0.00124 0.01419 0.00292
F9 0.00127 0.00570 -0.00894
F10 0.00035 -0.00015 0.00172
F11 0.00497 0.00293 0.00768
F12 0.00019 -0.00079 0.00425
F13 -0.00680 -0.00832 0.00288
F14 -0.01973 -0.00148 -0.03061
F15 0.00205 0.00371 -0.01429
F16 -0.00203 -0.00169 -0.00608
F17 0.00172 -0.00553 0.00092
F18 -0.00671 0.00792 -0.01625
F19 0.00199 -0.03652 -0.05194
F20 -0.00030 0.00141 0.00136
F21 -0.00039 -0.00196 0.00057
F22 -0.00053 0.00484 -0.00005
F23 0.00092 0.00105 0.00350
F24 0.00172 -0.00169 -0.00432
F25 -0.00212 0.00098 -0.00461
F26 -0.00702 -0.00574 0.00478
F27 -0.01570 0.00583 0.01478
F28 0.00523 0.00218 0.00449
F29 0.00136 -0.00149 -0.00769
F30 -0.00027 0.00105 0.00389
F31 -0.00191 -0.00232 0.00145
F32 0.00463 -0.00180 0.01144
F33 0.00193 0.00268 -0.00058
F34 0.00107 -0.00251 -0.00373
F35 -0.00063 0.00078 -0.00454
F36 0.00289 -0.00108 0.01299
F37 -0.00818 -0.04078 -0.10629
F38 -0.00296 -0.00181 0.00269
F39 0.00038 -0.00172 -0.00777
F40 -0.00114 0.00042 0.00279
V1 -0.00257 0.00765 -0.00284
V2 0.04781 -0.02774 -0.05363
Co1 -0.00297 0.01203 -0.00483
Co2 0.01175 0.05372 0.29010
Co3 -0.00234 -0.00378 -0.01920
Co4 0.00624 0.01761 -0.05798
Co5 -0.00569 0.00730 0.02749
Co6 -0.00058 -0.00982 -0.00258
Co7 -0.00270 -0.00128 0.01419
Co8 0.00028 -0.00139 -0.01565
Co9 0.00072 -0.00180 -0.00002
Co10 -0.00348 0.00663 0.03628

Co3 moved by 0.01500 0.00000 -0.00002
F1 -0.00776 0.00520 0.00385
F2 0.01016 -0.00762 0.00147
F3 0.02954 -0.01958 -0.00110
F4 0.00098 -0.00040 0.00002
F5 -0.00091 -0.00005 -0.00047
F6 0.00125 0.00023 -0.00065
F7 -0.00010 -0.00310 0.00107
F8 0.00286 0.00526 -0.00100
F9 -0.00015 0.00042 -0.00046
F10 0.09526 0.03049 0.01432
F11 0.01549 0.00382 0.00348
F12 0.01461 0.02582 -0.05210
F13 -0.00839 -0.00549 -0.00120
F14 0.00001 -0.00085 -0.00096
F15 -0.00013 -0.00038 0.00038
F16 -0.00064 0.00031 0.00040
F17 -0.00091 0.00326 -0.00063
F18 -0.00081 -0.00005 -0.00013
F19 0.00010 0.00134 -0.00619
F20 0.02312 -0.03118 -0.00730
F21 -0.00530 0.00150 -0.00055
F22 -0.00020 0.00182 -0.00049
F23 0.00110 -0.00205 0.00271
F24 0.00009 0.00034 0.00049
F25 -0.00055 0.00056 -0.00015
F26 -0.00128 -0.00401 0.00019
F27 -0.00566 0.00155 0.00563
F28 0.00400 0.00208 0.00278
F29 0.00072 -0.00020 0.00131
F30 -0.00028 0.00318 0.00070
F31 0.00218 0.00273 0.00262
F32 0.05742 0.02214 0.00337
F33 0.00070 0.00130 -0.00031
F34 -0.00056 -0.00012 -0.00002
F35 0.00041 -0.00033 0.00047
F36 0.00081 -0.00035 0.00216
F37 0.00169 -0.00034 -0.00054
F38 -0.00165 -0.00111 0.00132
F39 -0.00052 -0.00145 0.00020
F40 -0.00488 -0.00390 -0.00585
V1 -0.00079 -0.00165 -0.00266
V2 0.00131 -0.00273 0.00366
Co1 0.00221 -0.00618 -0.02295
Co2 -0.00020 0.00209 0.00167
Co3 -0.27598 -0.02443 0.01395
Co4 0.00198 -0.01141 0.04701
Co5 -0.00093 0.00011 0.00037
Co6 0.00108 -0.00086 -0.00324
Co7 0.00031 -0.00035 -0.00132
Co8 0.04961 0.01699 -0.00373
Co9 -0.00092 -0.00310 -0.00170
Co10 0.00052 0.00072 0.00009

Co3 moved by -0.01500 0.00000 0.00002
F1 0.00719 -0.00555 -0.00281
F2 -0.00942 0.00785 -0.00120
F3 -0.02940 0.01604 -0.00073
F4 0.00175 -0.00099 0.00046
F5 -0.00014 0.00109 0.00000
F6 0.00120 0.00015 -0.00046
F7 -0.00026 -0.00248 0.00089
F8 0.00254 0.00479 -0.00038
F9 -0.00001 -0.00046 -0.00208
F10 -0.08682 -0.02715 -0.01821
F11 -0.01565 -0.00321 -0.00265
F12 -0.01291 -0.02456 0.04439
F13 0.00827 0.00415 0.00068
F14 -0.00085 0.00029 -0.00031
F15 -0.00098 -0.00105 0.00113
F16 -0.00074 0.00021 0.00025
F17 -0.00103 0.00359 -0.00062
F18 -0.00032 -0.00032 0.00117
F19 -0.00042 -0.00309 0.00604
F20 -0.02465 0.03433 0.00252
F21 0.00426 -0.00170 0.00186
F22 -0.00003 0.00030 -0.00152
F23 -0.00158 0.00159 -0.00496
F24 0.00005 0.00049 0.00047
F25 -0.00078 -0.00013 -0.00024
F26 -0.00109 -0.00368 0.00072
F27 -0.00385 0.00159 0.00667
F28 0.00436 0.00245 0.00302
F29 -0.00065 0.00218 -0.00139
F30 0.00208 0.00233 -0.00015
F31 -0.00198 -0.00204 -0.00032
F32 -0.06110 -0.02395 -0.00741
F33 0.00057 -0.00008 -0.00093
F34 -0.00033 -0.00058 -0.00020
F35 0.00045 -0.00019 0.00041
F36 0.00189 -0.00078 0.00568
F37 0.00082 0.00036 0.00167
F38 -0.00187 -0.00080 0.00115
F39 -0.00018 -0.00119 -0.00208
F40 0.00413 0.00219 -0.00232
V1 -0.00056 -0.00355 -0.00231
V2 -0.00133 -0.00215 -0.00585
Co1 -0.00268 0.00599 0.02325
Co2 0.00045 -0.00018 -0.00457
Co3 0.27334 0.01698 -0.00839
Co4 -0.00192 0.01228 -0.04695
Co5 -0.00100 0.00165 0.00062
Co6 -0.00016 0.00137 0.00811
Co7 0.00038 0.00049 -0.00018
Co8 -0.04873 -0.01440 0.00744
Co9 -0.00057 0.00095 0.00137
Co10 0.00028 -0.00136 -0.00079

Co3 moved by 0.00000 0.01500 0.00000
F1 -0.00237 0.00763 0.01075
F2 -0.00583 0.00515 -0.00589
F3 -0.01761 0.03517 0.00152
F4 0.00078 -0.00031 0.00040
F5 0.00002 0.00146 -0.00145
F6 0.00033 -0.00079 0.00129
F7 0.00018 -0.00434 0.00171
F8 0.00438 0.00967 -0.00110
F9 -0.00102 0.00057 0.00588
F10 0.05244 0.04388 0.00878
F11 0.00755 0.01280 0.01113
F12 0.02428 0.09205 -0.15198
F13 0.00450 0.00654 -0.00520
F14 -0.00083 0.00061 -0.00172
F15 -0.00002 -0.00029 0.00069
F16 -0.00038 0.00015 0.00144
F17 -0.00021 0.00048 -0.00014
F18 -0.00183 0.00140 -0.00330
F19 0.00061 0.00299 -0.00209
F20 -0.03366 0.09422 0.01911
F21 0.00921 -0.01157 0.00017
F22 0.00293 -0.00352 0.00134
F23 0.00025 -0.00421 0.00990
F24 0.00049 0.00005 0.00004
F25 -0.00134 -0.00080 0.00039
F26 -0.00115 -0.00350 -0.00061
F27 -0.00360 0.00254 0.00339
F28 0.00357 0.00094 0.00280
F29 -0.00035 0.00062 -0.00672
F30 -0.00324 -0.01133 0.01156
F31 -0.00711 -0.01103 -0.00249
F32 0.01562 0.03065 0.00162
F33 -0.00174 -0.00424 0.00171
F34 0.00016 -0.00135 0.00041
F35 0.00005 -0.00058 0.00001
F36 -0.00289 0.00217 -0.00214
F37 0.00237 -0.00041 -0.00236
F38 -0.00447 -0.00264 0.00440
F39 -0.00003 -0.00299 -0.00149
F40 0.00281 -0.00799 -0.00954
V1 0.00205 0.00641 -0.00888
V2 0.00129 -0.01261 0.01285
Co1 -0.00764 0.02376 0.04366
Co2 -0.00019 -0.00091 0.00209
Co3 -0.01866 -0.32983 0.07665
Co4 -0.00888 -0.03711 0.00844
Co5 -0.00052 0.00259 -0.00360
Co6 0.00526 0.00803 -0.02185
Co7 0.00023 0.00237 -0.00132
Co8 -0.01731 0.03715 -0.01185
Co9 0.00134 0.02224 -0.00400
Co10 0.00016 -0.00198 0.00561

Co3 moved by 0.00000 -0.01500 0.00000
F1 0.00178 -0.00777 -0.00974
F2 0.00676 -0.00509 0.00622
F3 0.01981 -0.04095 -0.00554
F4 0.00194 -0.00107 0.00007
F5 -0.00107 -0.00042 0.00097
F6 0.00213 0.00118 -0.00245
F7 -0.00053 -0.00125 0.00023
F8 0.00100 0.00035 -0.00028
F9 0.00085 -0.00058 -0.00841
F10 -0.05078 -0.04558 -0.01364
F11 -0.00765 -0.01190 -0.01066
F12 -0.02458 -0.09193 0.15218
F13 -0.00472 -0.00795 0.00463
F14 -0.00001 -0.00117 0.00044
F15 -0.00107 -0.00112 0.00081
F16 -0.00102 0.00035 -0.00084
F17 -0.00174 0.00639 -0.00113
F18 0.00069 -0.00177 0.00431
F19 -0.00094 -0.00470 0.00189
F20 0.02826 -0.08663 -0.02291
F21 -0.01031 0.01135 0.00115
F22 -0.00316 0.00565 -0.00333
F23 -0.00084 0.00379 -0.01206
F24 -0.00033 0.00077 0.00091
F25 0.00001 0.00122 -0.00079
F26 -0.00122 -0.00416 0.00152
F27 -0.00593 0.00062 0.00897
F28 0.00478 0.00359 0.00297
F29 0.00044 0.00129 0.00650
F30 0.00504 0.01675 -0.01089
F31 0.00723 0.01166 0.00483
F32 -0.01464 -0.03040 -0.00283
F33 0.00303 0.00548 -0.00291
F34 -0.00105 0.00064 -0.00063
F35 0.00079 0.00005 0.00085
F36 0.00554 -0.00327 0.00993
F37 0.00014 0.00043 0.00348
F38 0.00100 0.00076 -0.00199
F39 -0.00066 0.00035 -0.00040
F40 -0.00352 0.00632 0.00138
V1 -0.00346 -0.01164 0.00410
V2 -0.00122 0.00768 -0.01507
Co1 0.00730 -0.02385 -0.04360
Co2 0.00044 0.00278 -0.00493
Co3 0.02233 0.32473 -0.07964
Co4 0.00881 0.03783 -0.00753
Co5 -0.00141 -0.00086 0.00462
Co6 -0.00418 -0.00762 0.02656
Co7 0.00046 -0.00219 -0.00014
Co8 0.01767 -0.03513 0.01547
Co9 -0.00280 -0.02435 0.00354
Co10 0.00063 0.00135 -0.00622

Co3 moved by 0.00154 0.00263 0.01469
F1 -0.00378 0.00910 0.01044
F2 0.00130 -0.00463 -0.00506
F3 -0.01666 0.02911 0.02523
F4 0.00110 -0.00074 -0.00266
F5 -0.00061 0.00034 -0.00393
F6 0.00402 0.00251 -0.00810
F7 -0.00102 0.00056 -0.00110
F8 0.00195 0.00372 -0.00429
F9 0.00178 0.00262 -0.00972
F10 0.02684 0.01257 0.01951
F11 0.00272 0.01514 -0.00129
F12 -0.04157 -0.13428 0.26193
F13 -0.00118 -0.00272 -0.00577
F14 0.00006 -0.00123 -0.00444
F15 -0.00009 -0.00031 -0.00229
F16 -0.00272 -0.00139 -0.00734
F17 -0.00119 0.00435 -0.00258
F18 -0.00433 0.00270 -0.01174
F19 -0.00058 0.00049 -0.01523
F20 -0.00172 0.02143 0.01834
F21 0.00369 -0.00669 0.00058
F22 -0.00184 0.00474 -0.00120
F23 0.00477 0.00123 0.01273
F24 0.00044 -0.00007 -0.00232
F25 -0.00040 0.00097 -0.00249
F26 -0.00284 -0.00806 -0.00284
F27 0.00031 -0.00131 -0.00092
F28 0.00351 0.00247 0.00147
F29 0.00084 -0.00068 -0.01027
F30 -0.00252 -0.00540 0.01036
F31 -0.00461 -0.00637 -0.00001
F32 0.04224 0.02400 0.02965
F33 0.00273 0.00210 -0.00062
F34 -0.00050 -0.00021 -0.00235
F35 0.00038 0.00000 -0.00238
F36 -0.00527 -0.00018 -0.00503
F37 0.00589 -0.00390 -0.01174
F38 0.00147 0.00107 -0.00271
F39 0.00041 -0.00165 -0.00697
F40 0.00008 -0.00379 -0.00115
V1 -0.00266 -0.01024 0.01376
V2 0.00491 0.00630 0.03426
Co1 -0.00656 0.02685 0.02251
Co2 -0.00133 0.00414 0.01889
Co3 -0.01754 0.02385 -0.39997
Co4 0.02578 -0.00828 0.04346
Co5 -0.00186 -0.00185 0.01420
Co6 -0.01129 -0.02521 0.00410
Co7 -0.00028 0.00098 0.01193
Co8 -0.00308 0.02127 -0.02916
Co9 0.00113 0.00560 -0.00366
Co10 -0.00033 -0.00103 0.01796

Co3 moved by -0.00154 -0.00263 -0.01469
F1 0.00319 -0.00935 -0.00958
F2 -0.00059 0.00489 0.00530
F3 0.01766 -0.03355 -0.02738
F4 0.00164 -0.00067 0.00312
F5 -0.00045 0.00070 0.00345
F6 -0.00156 -0.00211 0.00694
F7 0.00065 -0.00607 0.00304
F8 0.00340 0.00625 0.00288
F9 -0.00194 -0.00267 0.00707
F10 -0.02706 -0.01444 -0.02536
F11 -0.00279 -0.01385 0.00038
F12 0.03838 0.12305 -0.25215
F13 0.00104 0.00138 0.00518
F14 -0.00089 0.00066 0.00316
F15 -0.00102 -0.00113 0.00379
F16 0.00133 0.00190 0.00795
F17 -0.00076 0.00252 0.00132
F18 0.00318 -0.00306 0.01272
F19 0.00027 -0.00220 0.01507
F20 0.00151 -0.02134 -0.02403
F21 -0.00461 0.00641 0.00076
F22 0.00162 -0.00268 -0.00084
F23 -0.00531 -0.00166 -0.01512
F24 -0.00031 0.00091 0.00326
F25 -0.00093 -0.00055 0.00208
F26 0.00044 0.00034 0.00374
F27 -0.00982 0.00442 0.01327
F28 0.00487 0.00209 0.00435
F29 -0.00081 0.00274 0.01027
F30 0.00433 0.01093 -0.00983
F31 0.00480 0.00704 0.00227
F32 -0.04381 -0.02498 -0.03180
F33 -0.00146 -0.00090 -0.00065
F34 -0.00040 -0.00050 0.00212
F35 0.00049 -0.00050 0.00324
F36 0.00786 -0.00099 0.01277
F37 -0.00336 0.00389 0.01282
F38 -0.00495 -0.00294 0.00514
F39 -0.00109 -0.00098 0.00497
F40 -0.00079 0.00216 -0.00693
V1 0.00124 0.00488 -0.01865
V2 -0.00472 -0.01101 -0.03633
Co1 0.00617 -0.02717 -0.02209
Co2 0.00156 -0.00222 -0.02170
Co3 0.02489 -0.01047 0.39104
Co4 -0.02653 0.00899 -0.04326
Co5 -0.00006 0.00360 -0.01311
Co6 0.01245 0.02597 0.00096
Co7 0.00096 -0.00085 -0.01332
Co8 0.00360 -0.01958 0.03285
Co9 -0.00267 -0.00771 0.00350
Co10 0.00112 0.00039 -0.01862

Co4 moved by 0.01500 0.00000 -0.00002
F1 0.01879 -0.01253 -0.00092
F2 0.03593 -0.04602 -0.02524
F3 -0.00581 -0.00001 0.00065
F4 0.00196 -0.00066 0.00052
F5 0.00193 0.00158 -0.00218
F6 0.00119 0.00017 -0.00045
F7 -0.00020 -0.00267 0.00098
F8 0.00263 0.00489 -0.00068
F9 -0.00444 0.00099 0.00011
F10 -0.00518 -0.00238 -0.00265
F11 0.04372 0.01354 0.01319
F12 0.00053 0.00075 -0.00417
F13 0.10583 0.03345 0.03572
F14 -0.00285 0.00070 0.00036
F15 -0.00085 -0.00096 0.00110
F16 -0.00065 0.00028 0.00042
F17 -0.00097 0.00347 -0.00058
F18 -0.00060 -0.00018 0.00055
F19 0.01319 0.00905 -0.02029
F20 0.00489 -0.00227 -0.00398
F21 0.00369 -0.00545 0.00222
F22 0.00135 -0.00217 -0.00093
F23 -0.00543 -0.00121 -0.00353
F24 -0.00002 0.00040 0.00035
F25 -0.00054 0.00006 -0.00017
F26 -0.00123 -0.00394 0.00053
F27 -0.00479 0.00154 0.00623
F28 0.00436 0.00238 0.00312
F29 -0.00458 -0.00029 -0.00075
F30 0.00188 0.00438 0.00032
F31 -0.00227 0.00019 0.00059
F32 0.01460 0.00524 -0.00084
F33 -0.00117 0.00058 -0.00072
F34 -0.00061 -0.00032 -0.00018
F35 0.00039 -0.00015 0.00044
F36 0.00137 -0.00066 0.00406
F37 0.00114 0.00012 0.00081
F38 -0.00173 -0.00089 0.00121
F39 0.00029 -0.00063 -0.00150
F40 -0.00045 -0.00045 -0.00288
V1 -0.00089 -0.00300 -0.00284
V2 0.00022 -0.00204 -0.00155
Co1 0.05088 0.01570 -0.00340
Co2 -0.00297 -0.00158 -0.00700
Co3 0.00269 -0.00964 0.02887
Co4 -0.29941 -0.00838 -0.00676
Co5 -0.00068 0.00077 0.00137
Co6 0.03676 0.01214 -0.00278
Co7 0.00020 0.00003 -0.00092
Co8 0.00066 -0.00404 -0.01156
Co9 -0.00567 0.00019 0.00379
Co10 0.00289 -0.00008 0.00194

Co4 moved by -0.01500 0.00000 0.00002
F1 -0.02004 0.01373 0.00271
F2 -0.03366 0.04295 0.02434
F3 0.00535 -0.00162 -0.00165
F4 0.00069 -0.00069 -0.00006
F5 -0.00307 -0.00065 0.00174
F6 0.00127 0.00023 -0.00069
F7 -0.00016 -0.00290 0.00096
F8 0.00275 0.00512 -0.00070
F9 0.00428 -0.00110 -0.00256
F10 0.00429 0.00025 -0.00281
F11 -0.03905 -0.01019 -0.01012
F12 0.00020 -0.00032 -0.00152
F13 -0.11684 -0.04063 -0.04003
F14 0.00208 -0.00131 -0.00160
F15 -0.00018 -0.00041 0.00037
F16 -0.00074 0.00023 0.00021
F17 -0.00098 0.00340 -0.00068
F18 -0.00053 -0.00020 0.00050
F19 -0.01413 -0.01155 0.02022
F20 -0.00479 0.00235 -0.00141
F21 -0.00476 0.00531 -0.00093
F22 -0.00155 0.00424 -0.00107
F23 0.00490 0.00079 0.00126
F24 0.00016 0.00043 0.00061
F25 -0.00078 0.00040 -0.00022
F26 -0.00114 -0.00374 0.00037
F27 -0.00473 0.00161 0.00612
F28 0.00401 0.00216 0.00268
F29 0.00467 0.00232 0.00073
F30 -0.00008 0.00109 0.00025
F31 0.00247 0.00050 0.00175
F32 -0.01261 -0.00403 -0.00139
F33 0.00240 0.00059 -0.00052
F34 -0.00029 -0.00037 -0.00003
F35 0.00046 -0.00037 0.00044
F36 0.00131 -0.00047 0.00379
F37 0.00140 -0.00013 0.00025
F38 -0.00176 -0.00101 0.00123
F39 -0.00099 -0.00200 -0.00034
F40 -0.00022 -0.00127 -0.00534
V1 -0.00050 -0.00226 -0.00204
V2 -0.00020 -0.00279 -0.00067
Co1 -0.05146 -0.01642 0.00348
Co2 0.00313 0.00374 0.00452
Co3 -0.00116 0.00807 -0.02723
Co4 0.30507 0.01385 0.01001
Co5 -0.00123 0.00091 -0.00045
Co6 -0.03559 -0.01108 0.00770
Co7 0.00048 0.00007 -0.00059
Co8 -0.00030 0.00608 0.01526
Co9 0.00419 -0.00234 -0.00413
Co10 -0.00207 -0.00053 -0.00273

Co4 moved by 0.00000 0.01500 0.00000
F1 -0.01387 0.04140 0.00996
F2 -0.03642 0.08463 0.03853
F3 -0.00397 0.00960 0.01366
F4 0.00175 0.00029 0.00250
F5 0.00399 0.00844 -0.00447
F6 0.00011 -0.00100 0.00198
F7 0.00003 -0.00378 0.00112
F8 0.00280 0.00599 -0.00080
F9 0.00050 -0.00170 0.00781
F10 0.00488 0.00724 -0.00694
F11 0.02177 0.03447 0.00106
F12 0.00126 0.00284 -0.00051
F13 0.05520 0.04103 0.01816
F14 -0.00400 0.00511 -0.00428
F15 -0.00147 -0.00011 0.00331
F16 -0.00082 -0.00063 0.00037
F17 -0.00080 0.00244 -0.00016
F18 -0.00147 0.00103 -0.00281
F19 0.00736 0.04276 -0.04283
F20 -0.00424 0.00724 -0.00682
F21 0.00092 -0.01372 -0.00099
F22 0.00337 -0.01218 -0.00108
F23 0.00157 -0.00539 -0.00748
F24 0.00201 -0.00198 -0.00107
F25 -0.00271 -0.00441 0.00137
F26 -0.00102 -0.00268 0.00052
F27 -0.00509 0.00205 0.00612
F28 0.00419 0.00196 0.00329
F29 0.00435 -0.00582 -0.01627
F30 -0.00129 -0.00620 0.00277
F31 -0.00704 -0.01366 0.00210
F32 0.01424 0.03471 -0.04859
F33 -0.00365 -0.00999 0.00037
F34 0.00150 -0.00397 0.00066
F35 -0.00129 -0.00278 -0.00053
F36 0.00073 0.00000 0.00336
F37 0.00029 0.00161 0.00250
F38 -0.00263 -0.00145 0.00216
F39 -0.00048 -0.00710 -0.00258
F40 -0.00027 -0.00200 -0.00737
V1 0.00069 0.00084 -0.00558
V2 0.00224 -0.00652 0.00036
Co1 -0.01439 0.03802 -0.01186
Co2 0.00176 -0.02224 -0.01492
Co3 -0.01107 -0.03824 -0.00035
Co4 -0.01205 -0.29255 0.03079
Co5 -0.00074 0.00684 -0.00892
Co6 -0.01029 0.02646 -0.00546
Co7 0.00068 0.01127 0.00022
Co8 0.00128 0.00903 0.03041
Co9 0.00227 0.03491 0.00140
Co10 -0.00072 -0.00210 0.01578

Co4 moved by 0.00000 -0.01500 0.00000
F1 0.01063 -0.03763 -0.00680
F2 0.04286 -0.09056 -0.04126
F3 0.00343 -0.01129 -0.01458
F4 0.00091 -0.00163 -0.00204
F5 -0.00511 -0.00754 0.00408
F6 0.00234 0.00140 -0.00311
F7 -0.00038 -0.00179 0.00083
F8 0.00258 0.00402 -0.00058
F9 -0.00066 0.00172 -0.01026
F10 -0.00566 -0.00927 0.00150
F11 -0.02065 -0.03349 0.00043
F12 -0.00053 -0.00242 -0.00512
F13 -0.05745 -0.04218 -0.01918
F14 0.00320 -0.00575 0.00305
F15 0.00046 -0.00124 -0.00185
F16 -0.00056 0.00115 0.00030
F17 -0.00115 0.00444 -0.00110
F18 0.00034 -0.00141 0.00387
F19 -0.00729 -0.04499 0.04009
F20 0.00423 -0.00707 0.00144
F21 -0.00204 0.01372 0.00223
F22 -0.00371 0.01422 -0.00094
F23 -0.00207 0.00502 0.00514
F24 -0.00185 0.00279 0.00204
F25 0.00140 0.00487 -0.00174
F26 -0.00135 -0.00500 0.00038
F27 -0.00444 0.00110 0.00625
F28 0.00417 0.00258 0.00250
F29 -0.00427 0.00774 0.01614
F30 0.00312 0.01173 -0.00228
F31 0.00721 0.01438 0.00019
F32 -0.01274 -0.03367 0.04906
F33 0.00495 0.01123 -0.00160
F34 -0.00242 0.00331 -0.00085
F35 0.00213 0.00224 0.00143
F36 0.00195 -0.00112 0.00450
F37 0.00225 -0.00162 -0.00144
F38 -0.00087 -0.00046 0.00029
F39 -0.00022 0.00451 0.00081
F40 -0.00040 0.00031 -0.00084
V1 -0.00208 -0.00608 0.00066
V2 -0.00222 0.00168 -0.00263
Co1 0.01417 -0.03825 0.01210
Co2 -0.00156 0.02440 0.01238
Co3 0.01260 0.03670 0.00135
Co4 0.00982 0.29438 -0.02847
Co5 -0.00120 -0.00523 0.00983
Co6 0.01129 -0.02599 0.01041
Co7 0.00001 -0.01118 -0.00185
Co8 -0.00096 -0.00711 -0.02649
Co9 -0.00374 -0.03718 -0.00175
Co10 0.00152 0.00155 -0.01656

Co4 moved by 0.00154 0.00263 0.01469
F1 -0.00190 0.01816 0.02551
F2 -0.01336 0.03755 0.03342
F3 -0.00947 0.01579 0.02155
F4 -0.00444 0.00499 -0.00298
F5 -0.00583 -0.00649 -0.00649
F6 0.00366 0.00280 -0.00672
F7 -0.00031 -0.00201 -0.00082
F8 0.00260 0.00409 -0.00310
F9 -0.00248 0.00628 0.01702
F10 -0.00246 -0.00687 -0.00684
F11 0.02081 0.00781 0.03074
F12 -0.00229 0.00302 -0.01183
F13 0.04808 0.02132 0.02803
F14 0.00467 -0.00680 -0.00463
F15 0.00588 0.00532 -0.00469
F16 -0.00225 -0.00083 -0.00493
F17 -0.00147 0.00504 -0.00280
F18 -0.00329 0.00114 -0.00854
F19 -0.01505 -0.05309 0.10442
F20 0.00230 -0.00824 -0.00821
F21 0.00028 -0.00143 0.00519
F22 0.00285 -0.00109 0.00531
F23 0.00228 -0.00374 0.00175
F24 0.00192 -0.00308 -0.00089
F25 0.00016 0.00347 -0.00022
F26 -0.00141 -0.00516 -0.00250
F27 -0.00013 -0.00017 -0.00009
F28 0.00184 0.00143 -0.00083
F29 0.00057 -0.00304 0.00352
F30 -0.00142 -0.00466 0.00700
F31 -0.00251 -0.00396 0.00611
F32 -0.01909 -0.05415 0.15055
F33 -0.00078 -0.00300 0.00462
F34 -0.00109 0.00143 0.00042
F35 -0.00145 -0.00316 -0.00038
F36 -0.00230 0.00064 -0.00196
F37 0.00662 -0.00376 -0.01301
F38 0.00110 0.00026 -0.00247
F39 -0.00119 -0.00399 0.00700
F40 0.00074 -0.00445 -0.00879
V1 -0.00116 -0.00576 0.01515
V2 -0.00219 0.00086 0.02665
Co1 0.00062 0.01143 -0.04365
Co2 -0.00702 0.00765 0.05266
Co3 0.04537 -0.00040 0.04065
Co4 -0.04270 -0.02321 -0.40529
Co5 -0.00040 -0.01096 0.00107
Co6 -0.00252 0.01349 -0.03989
Co7 -0.00040 0.00088 -0.00105
Co8 -0.00586 0.02606 0.01212
Co9 0.00271 0.00896 -0.01662
Co10 0.00311 0.01366 0.00975

Co4 moved by -0.00154 -0.00263 -0.01469
F1 0.00038 -0.01700 -0.02463
F2 0.01496 -0.03842 -0.03238
F3 0.00889 -0.01732 -0.02227
F4 0.00721 -0.00644 0.00348
F5 0.00482 0.00760 0.00615
F6 -0.00120 -0.00243 0.00559
F7 -0.00005 -0.00355 0.00277
F8 0.00277 0.00593 0.00173
F9 0.00234 -0.00638 -0.01977
F10 0.00160 0.00469 0.00145
F11 -0.01926 -0.00639 -0.02994
F12 0.00298 -0.00259 0.00619
F13 -0.04934 -0.02349 -0.02759
F14 -0.00556 0.00632 0.00338
F15 -0.00699 -0.00675 0.00618
F16 0.00085 0.00134 0.00555
F17 -0.00047 0.00182 0.00156
F18 0.00216 -0.00150 0.00957
F19 0.01670 0.05710 -0.11334
F20 -0.00223 0.00820 0.00283
F21 -0.00137 0.00124 -0.00389
F22 -0.00314 0.00319 -0.00738
F23 -0.00277 0.00336 -0.00390
F24 -0.00177 0.00392 0.00184
F25 -0.00150 -0.00307 -0.00019
F26 -0.00097 -0.00251 0.00343
F27 -0.00940 0.00331 0.01244
F28 0.00652 0.00311 0.00663
F29 -0.00045 0.00495 -0.00381
F30 0.00321 0.01013 -0.00639
F31 0.00267 0.00458 -0.00380
F32 0.02008 0.04859 -0.13904
F33 0.00204 0.00422 -0.00590
F34 0.00020 -0.00215 -0.00065
F35 0.00231 0.00266 0.00124
F36 0.00497 -0.00177 0.00982
F37 -0.00413 0.00379 0.01419
F38 -0.00460 -0.00216 0.00492
F39 0.00050 0.00135 -0.00895
F40 -0.00141 0.00273 0.00062
V1 -0.00022 0.00052 -0.02006
V2 0.00227 -0.00572 -0.02894
Co1 -0.00131 -0.01139 0.04373
Co2 0.00741 -0.00569 -0.05602
Co3 -0.04297 -0.00105 -0.03907
Co4 0.04029 0.02352 0.40070
Co5 -0.00156 0.01280 -0.00003
Co6 0.00383 -0.01308 0.04504
Co7 0.00109 -0.00071 -0.00036
Co8 0.00610 -0.02388 -0.00869
Co9 -0.00417 -0.01112 0.01631
Co10 -0.00236 -0.01445 -0.01033

Co5 moved by 0.01500 0.00000 -0.00002
F1 0.00044 -0.00030 0.00121
F2 0.00024 0.00004 0.00013
F3 -0.00021 -0.00090 -0.00027
F4 0.03809 -0.06308 -0.02589
F5 -0.00471 -0.00007 -0.00118
F6 0.01462 0.00781 -0.00931
F7 -0.00058 -0.00401 0.00110
F8 0.00297 0.00429 -0.00082
F9 0.01411 0.00663 -0.00480
F10 -0.00047 -0.00117 -0.00253
F11 -0.00045 -0.00029 0.00078
F12 0.00030 -0.00005 -0.00243
F13 0.00001 -0.00085 -0.00028
F14 0.00248 -0.00484 -0.00026
F15 0.04352 0.00797 0.02575
F16 -0.00728 -0.00070 0.00196
F17 -0.00243 0.00215 0.00100
F18 0.00042 0.00010 0.00084
F19 -0.00408 0.00022 0.00080
F20 0.00005 -0.00002 -0.00248
F21 -0.00034 -0.00019 0.00069
F22 -0.00258 0.00215 0.00083
F23 0.00029 0.00008 -0.00027
F24 0.00297 -0.00409 0.00050
F25 0.05320 0.01544 0.03133
F26 -0.00006 -0.00438 -0.00002
F27 -0.00441 0.00133 0.00598
F28 0.00395 0.00232 0.00464
F29 0.00034 0.00158 0.00023
F30 0.00064 0.00270 0.00057
F31 -0.00033 0.00036 0.00102
F32 0.00084 0.00003 -0.00009
F33 0.00329 0.00163 -0.00159
F34 0.03841 -0.05663 -0.02804
F35 -0.00390 -0.00062 0.00058
F36 0.00141 -0.00053 0.00377
F37 -0.00061 -0.00369 -0.00322
F38 -0.00207 -0.00126 0.00225
F39 -0.00273 -0.00293 -0.00530
F40 -0.00032 -0.00061 -0.00363
V1 0.00469 0.00365 -0.01235
V2 -0.00281 -0.00033 0.00053
Co1 -0.00028 -0.00009 -0.00077
Co2 0.06043 0.01956 -0.00645
Co3 0.00094 -0.00024 -0.00041
Co4 0.00020 0.00059 0.00085
Co5 -0.30360 0.05378 0.03019
Co6 -0.00236 -0.00155 -0.00509
Co7 0.06050 0.01979 -0.00575
Co8 -0.00010 0.00090 0.00066
Co9 0.00099 -0.00244 0.00201
Co10 -0.00368 0.00073 0.00304

Co5 moved by -0.01500 0.00000 0.00002
F1 -0.00101 0.00008 -0.00025
F2 0.00049 0.00017 0.00010
F3 -0.00022 -0.00089 -0.00076
F4 -0.03408 0.05763 0.02531
F5 0.00359 0.00103 0.00077
F6 -0.01232 -0.00752 0.00886
F7 0.00026 -0.00154 0.00084
F8 0.00241 0.00574 -0.00056
F9 -0.01404 -0.00649 0.00201
F10 -0.00041 -0.00097 -0.00288
F11 0.00026 0.00084 0.00004
F12 0.00041 0.00049 -0.00327
F13 -0.00014 -0.00053 -0.00029
F14 -0.00330 0.00433 -0.00103
F15 -0.05107 -0.01363 -0.02625
F16 0.00591 0.00110 -0.00120
F17 0.00056 0.00463 -0.00221
F18 -0.00155 -0.00046 0.00019
F19 0.00374 -0.00187 -0.00102
F20 0.00001 0.00008 -0.00286
F21 -0.00064 -0.00007 0.00064
F22 0.00230 -0.00003 -0.00289
F23 -0.00076 -0.00047 -0.00200
F24 -0.00286 0.00489 0.00046
F25 -0.04814 -0.01082 -0.02903
F26 -0.00232 -0.00327 0.00096
F27 -0.00513 0.00183 0.00639
F28 0.00444 0.00222 0.00117
F29 -0.00031 0.00044 -0.00018
F30 0.00116 0.00277 0.00001
F31 0.00055 0.00033 0.00127
F32 0.00078 0.00024 -0.00069
F33 -0.00199 -0.00038 0.00033
F34 -0.04109 0.06013 0.02924
F35 0.00482 0.00021 0.00031
F36 0.00127 -0.00060 0.00410
F37 0.00315 0.00376 0.00436
F38 -0.00138 -0.00063 0.00018
F39 0.00203 0.00030 0.00340
F40 -0.00035 -0.00111 -0.00457
V1 -0.00649 -0.00888 0.00743
V2 0.00287 -0.00459 -0.00285
Co1 -0.00019 -0.00008 0.00101
Co2 -0.06048 -0.01826 0.00352
Co3 0.00087 -0.00114 0.00163
Co4 -0.00035 0.00012 -0.00019
Co5 0.30226 -0.05209 -0.03067
Co6 0.00352 0.00197 0.00981
Co7 -0.05950 -0.01911 0.00436
Co8 0.00047 0.00112 0.00298
Co9 -0.00253 0.00035 -0.00229
Co10 0.00447 -0.00136 -0.00376

Co5 moved by 0.00000 0.01500 0.00000
F1 0.00002 0.00207 0.00291
F2 0.00307 -0.00436 0.00173
F3 -0.00019 -0.00213 -0.00031
F4 -0.05288 0.10452 0.03703
F5 -0.00768 -0.01600 0.00178
F6 0.00200 0.02496 -0.03305
F7 -0.00042 -0.00410 0.00350
F8 0.00100 -0.00202 -0.00069
F9 0.00347 0.02905 -0.01153
F10 -0.00035 -0.00083 -0.00252
F11 -0.00003 0.00002 0.00262
F12 0.00030 -0.00091 -0.00180
F13 -0.00203 -0.00475 0.00205
F14 0.00736 -0.01816 -0.00056
F15 0.03525 0.02661 0.01141
F16 0.00298 0.00155 0.01233
F17 -0.00595 0.01564 -0.00197
F18 -0.00029 -0.00594 0.00161
F19 0.00024 -0.00231 0.01472
F20 -0.00029 0.00058 -0.00247
F21 0.00086 -0.00237 -0.00028
F22 -0.00408 0.00737 -0.00486
F23 0.00035 0.00225 0.00038
F24 0.00840 -0.01911 -0.00041
F25 0.03844 0.02728 0.01275
F26 -0.00284 -0.00854 -0.00376
F27 -0.00258 0.00000 0.00419
F28 0.00574 0.00375 0.00788
F29 0.00008 -0.00489 -0.00215
F30 0.00122 0.00457 -0.00219
F31 -0.00230 -0.00222 -0.00035
F32 0.00165 -0.00094 0.00234
F33 0.00352 0.00708 -0.00506
F34 -0.06076 0.10276 0.04233
F35 -0.00710 -0.01770 0.00208
F36 0.00042 -0.00075 0.00185
F37 0.00692 -0.00753 -0.01021
F38 -0.00559 -0.00123 0.00520
F39 0.00221 -0.00454 -0.01416
F40 -0.00019 0.00027 -0.00384
V1 0.01452 -0.01264 -0.03229
V2 -0.00258 0.01459 0.01176
Co1 -0.00050 0.01035 0.00022
Co2 -0.01902 0.04785 -0.01461
Co3 0.00013 0.00104 -0.00239
Co4 -0.00014 0.00643 -0.01291
Co5 0.05194 -0.36417 -0.02088
Co6 0.00338 -0.02304 -0.00794
Co7 -0.01702 0.04953 -0.00868
Co8 -0.00081 -0.00286 0.00075
Co9 -0.00084 -0.00262 0.01349
Co10 0.00100 0.04652 0.00497

Co5 moved by 0.00000 -0.01500 0.00000
F1 -0.00060 -0.00228 -0.00194
F2 -0.00232 0.00455 -0.00150
F3 -0.00023 0.00034 -0.00073
F4 0.06285 -0.11429 -0.03971
F5 0.00654 0.01698 -0.00223
F6 0.00085 -0.02481 0.03065
F7 0.00004 -0.00140 -0.00154
F8 0.00438 0.01203 -0.00068
F9 -0.00376 -0.02887 0.00968
F10 -0.00053 -0.00131 -0.00289
F11 -0.00014 0.00055 -0.00180
F12 0.00041 0.00135 -0.00389
F13 0.00187 0.00336 -0.00264
F14 -0.00809 0.01766 -0.00069
F15 -0.03848 -0.02847 -0.01033
F16 -0.00434 -0.00101 -0.01165
F17 0.00402 -0.00884 0.00075
F18 -0.00081 0.00558 -0.00053
F19 -0.00061 0.00056 -0.01487
F20 0.00036 -0.00053 -0.00287
F21 -0.00185 0.00212 0.00160
F22 0.00383 -0.00524 0.00281
F23 -0.00081 -0.00265 -0.00259
F24 -0.00836 0.01987 0.00135
F25 -0.03790 -0.02660 -0.01262
F26 0.00049 0.00088 0.00472
F27 -0.00696 0.00315 0.00819
F28 0.00262 0.00079 -0.00210
F29 -0.00004 0.00689 0.00214
F30 0.00058 0.00091 0.00277
F31 0.00253 0.00291 0.00263
F32 -0.00003 0.00120 -0.00311
F33 -0.00227 -0.00586 0.00376
F34 0.05304 -0.09618 -0.03913
F35 0.00804 0.01726 -0.00122
F36 0.00228 -0.00038 0.00602
F37 -0.00438 0.00752 0.01131
F38 0.00216 -0.00066 -0.00279
F39 -0.00290 0.00193 0.01226
F40 -0.00048 -0.00199 -0.00436
V1 -0.01607 0.00727 0.02745
V2 0.00256 -0.01947 -0.01413
Co1 0.00002 -0.01050 0.00009
Co2 0.01935 -0.04584 0.01160
Co3 0.00167 -0.00241 0.00362
Co4 0.00002 -0.00564 0.01350
Co5 -0.05427 0.36737 0.02210
Co6 -0.00226 0.02354 0.01272
Co7 0.01768 -0.04953 0.00734
Co8 0.00116 0.00490 0.00288
Co9 -0.00066 0.00048 -0.01376
Co10 -0.00021 -0.04714 -0.00568

Co5 moved by 0.00154 0.00263 0.01469
F1 -0.00505 0.00311 -0.00571
F2 -0.00013 0.00081 0.00067
F3 0.00080 -0.00246 -0.00388
F4 -0.02083 0.04102 0.02908
F5 -0.00456 -0.00742 0.00412
F6 0.01089 -0.02527 0.08505
F7 0.00116 0.00601 -0.00158
F8 0.00220 0.00328 -0.00007
F9 -0.00151 -0.02737 0.05159
F10 0.00000 0.00030 -0.00581
F11 0.00433 0.00693 -0.00577
F12 0.00090 0.00263 -0.00846
F13 -0.00025 0.00176 -0.00039
F14 0.00373 -0.00574 0.00377
F15 0.02708 0.00757 0.03091
F16 0.00667 0.00923 0.02263
F17 0.00321 0.00516 -0.00497
F18 0.00075 -0.00386 0.00677
F19 -0.00139 0.00430 0.01289
F20 -0.00056 0.00095 -0.00567
F21 0.00200 -0.00357 -0.00011
F22 0.00535 -0.00451 -0.00546
F23 -0.00366 -0.00148 -0.01206
F24 0.00390 -0.00509 0.00523
F25 0.03340 0.00889 0.03431
F26 -0.00446 -0.01406 -0.00272
F27 -0.00254 0.00035 0.00344
F28 0.00371 0.00221 -0.00361
F29 -0.00069 -0.00137 0.00627
F30 0.00227 0.00509 -0.00617
F31 -0.00100 -0.00247 0.00049
F32 0.00013 0.00121 -0.00368
F33 -0.00599 -0.00744 -0.00789
F34 -0.02786 0.04391 0.03109
F35 -0.00363 -0.00802 0.00595
F36 -0.00023 -0.00060 0.00112
F37 0.00190 -0.00330 0.00061
F38 0.00746 0.00274 -0.00434
F39 -0.00068 -0.00477 0.00190
F40 0.00000 -0.00292 -0.01105
V1 -0.04327 -0.03005 0.03437
V2 0.00075 0.01227 0.00557
Co1 -0.00172 0.00238 0.00010
Co2 -0.00182 0.02371 -0.03315
Co3 0.00066 -0.00437 0.01437
Co4 0.00085 -0.00776 0.00009
Co5 0.00621 -0.07969 -0.29128
Co6 -0.00515 0.00943 0.05645
Co7 -0.00155 0.02389 -0.04090
Co8 0.00267 -0.00070 0.01951
Co9 0.00201 0.01089 0.00971
Co10 0.00355 0.01425 -0.01333

Co5 moved by -0.00154 -0.00263 -0.01469
F1 0.00445 -0.00329 0.00665
F2 0.00088 -0.00060 -0.00041
F3 -0.00123 0.00068 0.00287
F4 0.02428 -0.04299 -0.02798
F5 0.00346 0.00836 -0.00455
F6 -0.00678 0.02995 -0.09441
F7 -0.00151 -0.01156 0.00353
F8 0.00319 0.00676 -0.00133
F9 0.00055 0.02450 -0.04762
F10 -0.00087 -0.00242 0.00039
F11 -0.00448 -0.00632 0.00658
F12 -0.00019 -0.00220 0.00278
F13 0.00010 -0.00312 -0.00017
F14 -0.00452 0.00514 -0.00502
F15 -0.02927 -0.00948 -0.02903
F16 -0.00810 -0.00879 -0.02198
F17 -0.00517 0.00163 0.00377
F18 -0.00190 0.00351 -0.00580
F19 0.00104 -0.00598 -0.01290
F20 0.00063 -0.00089 0.00033
F21 -0.00297 0.00329 0.00145
F22 -0.00555 0.00658 0.00341
F23 0.00318 0.00108 0.00980
F24 -0.00380 0.00595 -0.00429
F25 -0.03298 -0.00771 -0.03474
F26 0.00215 0.00656 0.00368
F27 -0.00699 0.00281 0.00891
F28 0.00461 0.00229 0.00936
F29 0.00073 0.00338 -0.00615
F30 -0.00047 0.00037 0.00676
F31 0.00121 0.00314 0.00181
F32 0.00150 -0.00094 0.00292
F33 0.00721 0.00858 0.00652
F34 0.02604 -0.04386 -0.03201
F35 0.00456 0.00763 -0.00505
F36 0.00291 -0.00052 0.00672
F37 0.00068 0.00328 0.00039
F38 -0.01090 -0.00462 0.00675
F39 0.00000 0.00216 -0.00372
F40 -0.00067 0.00121 0.00286
V1 0.04185 0.02503 -0.03939
V2 -0.00080 -0.01731 -0.00771
Co1 0.00124 -0.00254 0.00007
Co2 0.00185 -0.02159 0.03018
Co3 0.00114 0.00297 -0.01314
Co4 -0.00097 0.00844 0.00042
Co5 -0.00930 0.07940 0.29346
Co6 0.00615 -0.00899 -0.05106
Co7 0.00235 -0.02395 0.03943
Co8 -0.00229 0.00270 -0.01586
Co9 -0.00348 -0.01289 -0.01006
Co10 -0.00276 -0.01484 0.01260

Co6 moved by 0.01500 0.00000 -0.00002
F1 0.04041 -0.01196 0.01161
F2 -0.00128 -0.00009 0.00003
F3 0.00076 -0.00256 -0.00041
F4 0.00098 -0.00038 0.00062
F5 -0.00068 0.00051 -0.00034
F6 0.00108 0.00005 -0.00028
F7 -0.00016 -0.00290 0.00102
F8 0.00275 0.00517 -0.00066
F9 0.01332 -0.01029 -0.02146
F10 0.00423 0.00116 -0.00396
F11 0.01891 0.01286 -0.00164
F12 0.00022 -0.00020 -0.00170
F13 0.00129 0.00241 -0.00018
F14 -0.00029 -0.00011 -0.00063
F15 0.00011 -0.00072 0.00103
F16 -0.00075 0.00018 0.00033
F17 -0.00095 0.00330 -0.00056
F18 -0.00054 -0.00016 0.00056
F19 -0.00452 -0.00188 0.00118
F20 -0.00487 0.00145 -0.00267
F21 -0.00289 0.00003 0.00014
F22 0.10596 -0.03337 0.03530
F23 0.01336 -0.00492 -0.00145
F24 0.00002 0.00033 0.00047
F25 -0.00317 -0.00085 0.00075
F26 -0.00112 -0.00367 0.00045
F27 -0.00484 0.00166 0.00625
F28 0.00411 0.00219 0.00289
F29 0.00065 0.00031 -0.00053
F30 -0.00481 0.00168 0.00193
F31 0.00391 0.00533 0.00265
F32 -0.00430 0.00099 -0.00260
F33 0.03634 0.04665 -0.02529
F34 0.00213 -0.00155 -0.00207
F35 0.00036 -0.00023 0.00031
F36 0.00138 -0.00050 0.00392
F37 0.00124 0.00006 0.00063
F38 -0.00192 -0.00105 0.00141
F39 -0.00490 0.00016 -0.00207
F40 -0.00025 -0.00133 -0.00547
V1 -0.00038 -0.00210 -0.00288
V2 -0.00008 -0.00300 -0.00127
Co1 -0.00508 -0.00103 0.00389
Co2 0.00042 0.00099 -0.00037
Co3 0.00151 0.00404 -0.01240
Co4 0.03615 -0.01067 -0.00481
Co5 -0.00394 0.00358 -0.00532
Co6 -0.29582 0.00762 -0.00446
Co7 0.00283 -0.00006 0.00177
Co8 0.00270 0.01009 0.03068
Co9 0.05016 -0.01689 -0.00388
Co10 0.00026 -0.00033 -0.00050

Co6 moved by -0.01500 0.00000 0.00002
F1 -0.03639 0.00916 -0.00850
F2 0.00199 0.00034 0.00021
F3 -0.00119 0.00076 -0.00062
F4 0.00182 -0.00107 -0.00018
F5 -0.00037 0.00052 -0.00013
F6 0.00141 0.00036 -0.00091
F7 -0.00020 -0.00266 0.00093
F8 0.00262 0.00485 -0.00072
F9 -0.01411 0.01101 0.01897
F10 -0.00508 -0.00331 -0.00150
F11 -0.01970 -0.01368 0.00330
F12 0.00049 0.00064 -0.00401
F13 -0.00140 -0.00375 -0.00036
F14 -0.00054 -0.00049 -0.00065
F15 -0.00128 -0.00075 0.00046
F16 -0.00064 0.00033 0.00030
F17 -0.00099 0.00357 -0.00070
F18 -0.00059 -0.00022 0.00048
F19 0.00418 0.00023 -0.00118
F20 0.00492 -0.00139 -0.00271
F21 0.00190 -0.00028 0.00124
F22 -0.11696 0.04129 -0.04109
F23 -0.01349 0.00356 -0.00234
F24 0.00012 0.00052 0.00049
F25 0.00190 0.00131 -0.00111
F26 -0.00126 -0.00402 0.00045
F27 -0.00468 0.00149 0.00611
F28 0.00425 0.00235 0.00290
F29 -0.00062 0.00171 0.00063
F30 0.00658 0.00363 -0.00132
F31 -0.00377 -0.00474 -0.00040
F32 0.00588 -0.00072 0.00186
F33 -0.03349 -0.04211 0.02295
F34 -0.00312 0.00096 0.00188
F35 0.00051 -0.00028 0.00056
F36 0.00130 -0.00063 0.00393
F37 0.00128 -0.00005 0.00049
F38 -0.00157 -0.00084 0.00103
F39 0.00427 -0.00280 0.00010
F40 -0.00041 -0.00038 -0.00274
V1 -0.00103 -0.00317 -0.00198
V2 0.00012 -0.00184 -0.00097
Co1 0.00465 0.00090 -0.00369
Co2 -0.00016 0.00096 -0.00262
Co3 0.00028 -0.00545 0.01368
Co4 -0.03620 0.01090 0.00533
Co5 0.00193 -0.00209 0.00673
Co6 0.30278 -0.01200 0.01216
Co7 -0.00211 0.00020 -0.00330
Co8 -0.00258 -0.00790 -0.02661
Co9 -0.05182 0.01534 0.00340
Co10 0.00053 -0.00024 -0.00027

Co6 moved by 0.00000 0.01500 0.00000
F1 -0.01930 0.03282 0.00124
F2 0.00466 -0.01054 -0.00085
F3 0.00205 -0.00991 -0.00308
F4 0.00231 -0.00006 -0.00244
F5 -0.00251 -0.00311 -0.00097
F6 0.00244 0.00177 -0.00294
F7 0.00010 -0.00311 0.00106
F8 0.00270 0.00459 -0.00056
F9 -0.00754 0.04404 0.03974
F10 0.00348 0.00574 0.00113
F11 0.01054 0.03821 -0.00776
F12 0.00029 -0.00107 0.00026
F13 -0.00375 -0.01395 -0.00013
F14 0.00164 -0.00490 -0.00218
F15 -0.00091 0.00038 -0.00154
F16 -0.00003 0.00121 0.00306
F17 -0.00101 0.00417 -0.00099
F18 -0.00028 -0.00110 0.00101
F19 -0.00080 -0.00256 -0.00906
F20 -0.00515 0.00821 0.00149
F21 0.00659 -0.01414 -0.00029
F22 -0.05770 0.04274 -0.02015
F23 -0.01350 0.03413 0.04880
F24 0.00183 -0.00223 0.00149
F25 0.00291 0.00562 0.00353
F26 -0.00104 -0.00374 0.00011
F27 -0.00482 0.00174 0.00635
F28 0.00386 0.00202 0.00210
F29 0.00014 -0.00483 0.00196
F30 0.00427 0.01275 -0.01324
F31 -0.00204 -0.01390 0.00251
F32 -0.00098 -0.00508 0.00611
F33 0.04334 0.09098 -0.04064
F34 -0.00499 0.00768 0.00426
F35 -0.00157 -0.00280 0.00196
F36 0.00120 -0.00026 0.00354
F37 0.00214 -0.00096 -0.00158
F38 -0.00148 -0.00103 0.00114
F39 -0.00458 -0.00790 0.01448
F40 -0.00117 0.00184 -0.00644
V1 -0.00237 -0.00308 -0.00145
V2 -0.00084 -0.00233 -0.00009
Co1 -0.00305 0.03632 -0.00168
Co2 -0.00005 0.00674 0.00786
Co3 -0.00027 0.00718 -0.02669
Co4 0.01151 0.02664 0.00792
Co5 -0.00273 -0.02255 0.01444
Co6 0.00909 -0.29288 -0.02849
Co7 0.00150 -0.00129 -0.01650
Co8 0.01217 -0.03657 0.00221
Co9 0.01359 0.03720 0.01182
Co10 0.00007 0.01115 -0.00185

Co6 moved by 0.00000 -0.01500 0.00000
F1 0.01991 -0.03342 0.00036
F2 -0.00388 0.01072 0.00110
F3 -0.00244 0.00805 0.00196
F4 0.00051 -0.00141 0.00287
F5 0.00143 0.00411 0.00053
F6 0.00005 -0.00136 0.00174
F7 -0.00046 -0.00244 0.00088
F8 0.00268 0.00542 -0.00082
F9 0.00777 -0.04356 -0.04483
F10 -0.00442 -0.00798 -0.00659
F11 -0.01338 -0.04165 0.01083
F12 0.00042 0.00148 -0.00596
F13 0.00349 0.01263 -0.00043
F14 -0.00245 0.00430 0.00094
F15 -0.00026 -0.00185 0.00304
F16 -0.00136 -0.00070 -0.00242
F17 -0.00093 0.00271 -0.00027
F18 -0.00084 0.00071 0.00007
F19 0.00047 0.00077 0.00906
F20 0.00531 -0.00825 -0.00685
F21 -0.00761 0.01385 0.00162
F22 0.05536 -0.04086 0.01764
F23 0.01292 -0.03530 -0.04990
F24 -0.00171 0.00309 -0.00051
F25 -0.00421 -0.00514 -0.00389
F26 -0.00134 -0.00396 0.00081
F27 -0.00472 0.00140 0.00603
F28 0.00451 0.00252 0.00370
F29 -0.00012 0.00680 -0.00178
F30 -0.00260 -0.00738 0.01393
F31 0.00214 0.01435 -0.00031
F32 0.00259 0.00530 -0.00692
F33 -0.03636 -0.08359 0.03653
F34 0.00403 -0.00825 -0.00439
F35 0.00246 0.00232 -0.00108
F36 0.00149 -0.00087 0.00433
F37 0.00037 0.00097 0.00272
F38 -0.00201 -0.00086 0.00130
F39 0.00394 0.00536 -0.01655
F40 0.00051 -0.00355 -0.00170
V1 0.00095 -0.00222 -0.00343
V2 0.00088 -0.00247 -0.00222
Co1 0.00263 -0.03632 0.00188
Co2 0.00028 -0.00472 -0.01085
Co3 0.00201 -0.00847 0.02815
Co4 -0.01173 -0.02581 -0.00736
Co5 0.00076 0.02404 -0.01311
Co6 -0.01004 0.29234 0.03510
Co7 -0.00081 0.00138 0.01499
Co8 -0.01205 0.03873 0.00120
Co9 -0.01490 -0.03925 -0.01214
Co10 0.00073 -0.01172 0.00097

Co6 moved by 0.00154 0.00263 0.01469
F1 0.01153 0.00510 0.03009
F2 0.00052 -0.00007 0.00505
F3 -0.00177 0.00337 0.00534
F4 0.00839 -0.00699 -0.00613
F5 -0.00183 -0.00253 -0.00005
F6 0.00649 0.00377 -0.01346
F7 -0.00017 -0.00186 -0.00098
F8 0.00307 0.00583 -0.00265
F9 -0.01780 0.06713 0.11753
F10 0.00309 0.00945 -0.00708
F11 0.00272 -0.00383 0.02248
F12 0.00122 0.00361 -0.00624
F13 0.00170 -0.00307 0.00606
F14 0.00109 -0.00513 -0.00135
F15 -0.00660 -0.00629 -0.00325
F16 -0.00270 -0.00050 -0.00678
F17 -0.00080 0.00379 -0.00331
F18 -0.00254 0.00109 -0.00563
F19 -0.00275 -0.00779 0.01523
F20 -0.00390 0.00886 -0.00500
F21 -0.00059 -0.00073 0.00529
F22 0.02950 -0.00685 0.02114
F23 -0.02437 0.06740 0.17128
F24 -0.00136 0.00272 0.00013
F25 0.00570 0.00869 -0.00270
F26 -0.00164 -0.00529 -0.00237
F27 -0.00141 0.00077 0.00127
F28 0.00093 0.00062 -0.00242
F29 -0.00074 0.00166 0.00850
F30 -0.00683 -0.01014 0.01718
F31 0.00059 -0.00308 0.00626
F32 0.00268 0.00181 0.00469
F33 0.00039 -0.00610 0.01846
F34 -0.00739 0.00950 -0.00468
F35 0.00174 0.00265 -0.00044
F36 -0.00236 0.00119 -0.00185
F37 0.00448 -0.00326 -0.00750
F38 0.00160 0.00001 -0.00293
F39 -0.00141 0.00023 0.00867
F40 -0.00308 -0.00271 -0.01407
V1 -0.00286 -0.00361 0.02042
V2 -0.00049 -0.00288 0.02217
Co1 0.00209 0.00241 -0.01678
Co2 0.00053 0.01552 0.00287
Co3 -0.00483 -0.02258 0.00072
Co4 0.00063 -0.00381 -0.03927
Co5 -0.00874 -0.01302 0.05837
Co6 -0.03847 -0.08070 -0.41685
Co7 0.00342 -0.01515 0.00294
Co8 0.04881 -0.01237 0.04197
Co9 0.00489 0.00096 -0.03977
Co10 -0.00038 0.00220 -0.00057

Co6 moved by -0.00154 -0.00263 -0.01469
F1 -0.01152 -0.00557 -0.02932
F2 0.00022 0.00027 -0.00487
F3 0.00134 -0.00518 -0.00635
F4 -0.00563 0.00556 0.00658
F5 0.00079 0.00359 -0.00043
F6 -0.00404 -0.00341 0.01236
F7 -0.00019 -0.00372 0.00293
F8 0.00231 0.00419 0.00127
F9 0.02038 -0.07430 -0.13359
F10 -0.00396 -0.01146 0.00165
F11 -0.00301 0.00439 -0.02210
F12 -0.00051 -0.00318 0.00059
F13 -0.00190 0.00170 -0.00670
F14 -0.00193 0.00461 0.00008
F15 0.00553 0.00490 0.00480
F16 0.00131 0.00099 0.00740
F17 -0.00115 0.00306 0.00207
F18 0.00141 -0.00146 0.00666
F19 0.00245 0.00615 -0.01555
F20 0.00399 -0.00873 -0.00030
F21 -0.00042 0.00051 -0.00392
F22 -0.02912 0.00923 -0.02219
F23 0.02318 -0.06129 -0.15678
F24 0.00149 -0.00188 0.00081
F25 -0.00709 -0.00835 0.00232
F26 -0.00073 -0.00238 0.00329
F27 -0.00812 0.00238 0.01109
F28 0.00743 0.00391 0.00821
F29 0.00078 0.00038 -0.00851
F30 0.00852 0.01548 -0.01638
F31 -0.00037 0.00375 -0.00393
F32 -0.00108 -0.00158 -0.00531
F33 0.00022 0.00665 -0.01904
F34 0.00651 -0.01028 0.00456
F35 -0.00086 -0.00315 0.00130
F36 0.00503 -0.00231 0.00970
F37 -0.00197 0.00328 0.00864
F38 -0.00510 -0.00191 0.00537
F39 0.00077 -0.00282 -0.01074
F40 0.00240 0.00101 0.00592
V1 0.00151 -0.00160 -0.02535
V2 0.00055 -0.00201 -0.02443
Co1 -0.00254 -0.00254 0.01704
Co2 -0.00034 -0.01372 -0.00578
Co3 0.00655 0.02111 0.00023
Co4 -0.00056 0.00474 0.04014
Co5 0.00695 0.01480 -0.05787
Co6 0.03646 0.08278 0.41751
Co7 -0.00275 0.01540 -0.00429
Co8 -0.04781 0.01418 -0.03793
Co9 -0.00658 -0.00327 0.03920
Co10 0.00118 -0.00288 -0.00010

Co7 moved by 0.01500 0.00000 -0.00002
F1 -0.00040 -0.00017 0.00060
F2 0.00049 0.00010 0.00006
F3 -0.00035 -0.00062 -0.00021
F4 -0.00258 -0.00006 -0.00094
F5 0.00254 0.00488 -0.00012
F6 -0.00401 -0.00169 0.00100
F7 0.00046 -0.00528 -0.00029
F8 0.00192 0.00243 0.00083
F9 -0.00302 0.00245 -0.00526
F10 -0.00046 -0.00111 -0.00255
F11 -0.00001 0.00033 0.00045
F12 0.00036 0.00017 -0.00257
F13 -0.00018 -0.00064 -0.00031
F14 -0.00461 0.00037 -0.00075
F15 0.00241 0.00403 0.00105
F16 0.01460 -0.00414 -0.00029
F17 -0.00130 0.00322 -0.00060
F18 -0.00468 0.00180 -0.00309
F19 0.00020 -0.00162 0.00019
F20 0.00008 -0.00001 -0.00253
F21 -0.00079 0.00016 0.00070
F22 0.00187 0.00066 -0.00241
F23 -0.00044 -0.00038 -0.00098
F24 0.04444 -0.01172 0.02325
F25 0.03110 0.05534 -0.02560
F26 -0.00151 -0.00417 0.00024
F27 -0.00530 0.00163 0.00640
F28 0.00555 0.00253 0.00338
F29 -0.00452 0.00041 0.00119
F30 0.00090 0.00240 0.00100
F31 0.00113 0.00065 0.00184
F32 0.00091 0.00012 -0.00015
F33 -0.00192 -0.00048 0.00103
F34 0.04652 -0.01237 0.02391
F35 0.04238 0.06636 -0.02431
F36 0.00132 -0.00076 0.00421
F37 0.00150 -0.00070 0.00062
F38 -0.00178 -0.00094 0.00084
F39 0.01304 -0.00820 -0.00653
F40 -0.00039 -0.00081 -0.00376
V1 -0.00405 0.00055 0.00067
V2 0.00360 0.00084 -0.00178
Co1 0.00005 -0.00040 0.00087
Co2 -0.00396 0.00035 0.00221
Co3 0.00087 -0.00081 0.00000
Co4 -0.00021 0.00070 -0.00053
Co5 0.05919 -0.01677 -0.00463
Co6 0.00301 0.00143 0.00519
Co7 -0.29150 -0.06348 0.01840
Co8 0.00031 0.00130 0.00096
Co9 -0.00306 -0.00020 -0.00559
Co10 0.06025 -0.01770 -0.00534

Co7 moved by -0.01500 0.00000 0.00002
F1 -0.00020 -0.00002 0.00034
F2 0.00027 0.00010 0.00019
F3 -0.00009 -0.00117 -0.00082
F4 0.00537 -0.00141 0.00137
F5 -0.00358 -0.00388 -0.00036
F6 0.00640 0.00213 -0.00202
F7 -0.00086 -0.00022 0.00228
F8 0.00345 0.00757 -0.00221
F9 0.00281 -0.00244 0.00270
F10 -0.00042 -0.00103 -0.00287
F11 -0.00014 0.00026 0.00035
F12 0.00035 0.00027 -0.00313
F13 0.00003 -0.00074 -0.00027
F14 0.00375 -0.00086 -0.00052
F15 -0.00352 -0.00539 0.00048
F16 -0.01625 0.00509 0.00175
F17 -0.00067 0.00364 -0.00066
F18 0.00357 -0.00219 0.00410
F19 -0.00055 -0.00011 -0.00029
F20 -0.00001 0.00007 -0.00281
F21 -0.00023 -0.00039 0.00064
F22 -0.00206 0.00141 0.00036
F23 -0.00005 -0.00003 -0.00133
F24 -0.05052 0.01689 -0.02434
F25 -0.03362 -0.05864 0.02650
F26 -0.00086 -0.00351 0.00067
F27 -0.00424 0.00152 0.00597
F28 0.00277 0.00199 0.00241
F29 0.00460 0.00149 -0.00124
F30 0.00091 0.00307 -0.00041
F31 -0.00085 0.00007 0.00047
F32 0.00071 0.00015 -0.00063
F33 0.00312 0.00168 -0.00234
F34 -0.04117 0.00764 -0.02232
F35 -0.03970 -0.06242 0.02388
F36 0.00137 -0.00037 0.00365
F37 0.00101 0.00071 0.00050
F38 -0.00173 -0.00096 0.00159
F39 -0.01369 0.00518 0.00407
F40 -0.00028 -0.00092 -0.00446
V1 0.00303 -0.00583 -0.00552
V2 -0.00356 -0.00567 -0.00049
Co1 -0.00054 0.00025 -0.00055
Co2 0.00419 0.00153 -0.00509
Co3 0.00093 -0.00058 0.00124
Co4 0.00008 0.00003 0.00107
Co5 -0.06080 0.01793 0.00566
Co6 -0.00192 -0.00091 -0.00017
Co7 0.29160 0.06240 -0.01979
Co8 0.00007 0.00072 0.00270
Co9 0.00156 -0.00178 0.00511
Co10 -0.05986 0.01767 0.00455

Co7 moved by 0.00000 0.01500 0.00000
F1 0.00109 -0.00170 0.00173
F2 0.00318 -0.00483 -0.00144
F3 -0.00001 -0.00300 -0.00356
F4 0.00939 -0.01845 -0.00123
F5 -0.00847 -0.01765 0.00049
F6 0.00221 0.00155 -0.01230
F7 -0.00438 0.00674 0.00058
F8 0.00166 0.00097 0.00316
F9 -0.00248 -0.00422 0.01183
F10 -0.00075 -0.00181 -0.00226
F11 -0.00141 -0.00242 0.00161
F12 0.00049 0.00074 -0.00335
F13 -0.00224 -0.00488 -0.00104
F14 0.00660 -0.01652 -0.00215
F15 -0.00940 -0.01997 0.00139
F16 -0.01263 0.02679 0.03167
F17 -0.00075 0.00226 -0.00343
F18 0.00221 -0.00786 0.01266
F19 -0.00016 -0.00694 0.00329
F20 0.00041 -0.00059 -0.00229
F21 -0.00183 0.00127 -0.00191
F22 -0.00198 0.00653 0.00459
F23 0.00058 0.00034 0.00142
F24 -0.03999 0.02825 -0.01098
F25 0.04994 0.10100 -0.03666
F26 -0.00281 -0.01076 0.00016
F27 -0.00572 0.00127 0.00830
F28 0.00047 0.00143 -0.00171
F29 -0.00009 -0.00187 -0.01528
F30 0.00046 0.00463 -0.00123
F31 -0.00169 0.00121 -0.00236
F32 0.00069 -0.00110 -0.00092
F33 0.00578 0.00757 0.00521
F34 -0.03465 0.02536 -0.00984
F35 0.06750 0.11611 -0.03919
F36 0.00376 -0.00238 0.00621
F37 0.00225 -0.00599 0.00027
F38 0.00053 -0.00003 -0.00358
F39 -0.00483 0.03001 0.01965
F40 -0.00023 -0.00168 -0.00439
V1 0.01074 -0.00949 0.02867
V2 -0.00309 0.01483 -0.01523
Co1 0.00049 0.00645 0.01344
Co2 -0.00095 0.04770 -0.00835
Co3 0.00048 0.00158 0.00120
Co4 -0.00009 0.01159 -0.00088
Co5 0.01844 0.05043 0.01402
Co6 0.00040 -0.00104 -0.01284
Co7 -0.06308 -0.37925 0.00359
Co8 -0.00118 0.00180 0.00075
Co9 -0.00324 -0.02249 0.01126
Co10 0.01834 0.04846 0.01127

Co7 moved by 0.00000 -0.01500 0.00000
F1 -0.00168 0.00149 -0.00080
F2 -0.00244 0.00504 0.00166
F3 -0.00043 0.00122 0.00253
F4 -0.00658 0.01699 0.00171
F5 0.00750 0.01860 -0.00095
F6 0.00023 -0.00121 0.01126
F7 0.00398 -0.01225 0.00136
F8 0.00370 0.00903 -0.00449
F9 0.00230 0.00417 -0.01440
F10 -0.00014 -0.00033 -0.00316
F11 0.00125 0.00300 -0.00082
F12 0.00022 -0.00030 -0.00235
F13 0.00211 0.00352 0.00045
F14 -0.00750 0.01599 0.00086
F15 0.00820 0.01862 0.00012
F16 0.01129 -0.02591 -0.03261
F17 -0.00118 0.00451 0.00220
F18 -0.00333 0.00750 -0.01161
F19 -0.00018 0.00524 -0.00346
F20 -0.00034 0.00063 -0.00305
F21 0.00079 -0.00148 0.00325
F22 0.00176 -0.00449 -0.00667
F23 -0.00107 -0.00076 -0.00374
F24 0.03801 -0.02704 0.01149
F25 -0.05801 -0.10850 0.03969
F26 0.00043 0.00307 0.00077
F27 -0.00383 0.00188 0.00409
F28 0.00783 0.00309 0.00746
F29 0.00011 0.00389 0.01526
F30 0.00131 0.00076 0.00191
F31 0.00192 -0.00051 0.00465
F32 0.00093 0.00137 0.00012
F33 -0.00452 -0.00638 -0.00649
F34 0.03573 -0.02642 0.01003
F35 -0.05919 -0.10844 0.03663
F36 -0.00107 0.00124 0.00167
F37 0.00023 0.00598 0.00091
F38 -0.00403 -0.00188 0.00596
F39 0.00381 -0.03315 -0.02060
F40 -0.00045 -0.00005 -0.00382
V1 -0.01183 0.00446 -0.03336
V2 0.00319 -0.01964 0.01282
Co1 -0.00094 -0.00667 -0.01313
Co2 0.00119 -0.04578 0.00545
Co3 0.00133 -0.00298 0.00006
Co4 -0.00005 -0.01086 0.00153
Co5 -0.02051 -0.04862 -0.01299
Co6 0.00070 0.00162 0.01786
Co7 0.06334 0.37905 -0.00437
Co8 0.00158 0.00027 0.00290
Co9 0.00175 0.02051 -0.01175
Co10 -0.01743 -0.04910 -0.01207

Co7 moved by 0.00154 0.00263 0.01469
F1 -0.00144 0.00178 -0.00203
F2 0.00115 -0.00485 -0.00052
F3 0.00163 -0.00591 -0.00650
F4 0.00064 0.00018 0.00421
F5 0.00020 -0.00057 0.00414
F6 -0.00875 -0.00958 0.01477
F7 -0.00569 -0.00087 -0.00347
F8 0.00506 0.01191 -0.00121
F9 -0.00163 0.00203 0.00797
F10 -0.00008 -0.00020 -0.00517
F11 0.00069 0.00247 -0.00231
F12 0.00096 0.00264 -0.00884
F13 -0.00144 -0.00342 0.00022
F14 -0.00129 0.00100 0.00336
F15 0.00018 -0.00261 0.00564
F16 -0.02201 0.03417 0.08740
F17 -0.00227 -0.00700 -0.00358
F18 -0.00007 -0.00007 0.00467
F19 -0.00087 -0.00026 0.00708
F20 -0.00058 0.00084 -0.00503
F21 0.00609 -0.00639 -0.00305
F22 -0.00638 0.01101 -0.00462
F23 -0.00186 0.00138 -0.00680
F24 0.01324 0.00053 0.02659
F25 -0.00309 -0.00210 0.01706
F26 -0.00141 -0.00490 0.00088
F27 -0.00363 0.00176 0.00448
F28 -0.00607 -0.00254 -0.00602
F29 -0.00186 -0.00401 0.01105
F30 0.00119 0.00721 -0.00953
F31 -0.00987 -0.00644 -0.00657
F32 -0.00004 -0.00032 -0.00374
F33 0.01012 0.01051 -0.00062
F34 0.01158 0.00196 0.02684
F35 -0.00067 -0.00414 0.01195
F36 0.00019 0.00013 0.00205
F37 -0.00021 0.00147 0.00563
F38 -0.00020 -0.00121 -0.00802
F39 -0.00387 0.04799 0.08724
F40 0.00023 -0.00279 -0.01043
V1 0.04607 0.02572 0.05418
V2 -0.00150 -0.00949 0.00023
Co1 0.00074 0.01482 0.00294
Co2 0.00279 0.00417 -0.01668
Co3 0.00028 -0.00086 0.01345
Co4 -0.00026 0.00343 -0.00058
Co5 0.00373 0.00011 -0.03573
Co6 0.00326 -0.01535 0.00614
Co7 -0.02162 -0.06872 -0.30473
Co8 -0.00012 -0.00285 0.01664
Co9 -0.00624 -0.01636 0.05806
Co10 0.00500 -0.00539 -0.02909

Co7 moved by -0.00154 -0.00263 -0.01469
F1 0.00083 -0.00197 0.00297
F2 -0.00038 0.00497 0.00077
F3 -0.00206 0.00408 0.00546
F4 0.00214 -0.00167 -0.00378
F5 -0.00122 0.00163 -0.00457
F6 0.01130 0.01006 -0.01603
F7 0.00538 -0.00461 0.00550
F8 0.00028 -0.00199 -0.00018
F9 0.00144 -0.00206 -0.01037
F10 -0.00082 -0.00195 -0.00025
F11 -0.00084 -0.00188 0.00312
F12 -0.00025 -0.00223 0.00316
F13 0.00127 0.00200 -0.00077
F14 0.00043 -0.00149 -0.00460
F15 -0.00133 0.00117 -0.00417
F16 0.02090 -0.03894 -0.09846
F17 0.00034 0.01388 0.00237
F18 -0.00109 -0.00025 -0.00375
F19 0.00053 -0.00149 -0.00709
F20 0.00066 -0.00081 -0.00030
F21 -0.00711 0.00612 0.00439
F22 0.00612 -0.00877 0.00255
F23 0.00136 -0.00177 0.00448
F24 -0.01307 0.00060 -0.02529
F25 0.00228 0.00332 -0.01823
F26 -0.00097 -0.00277 0.00001
F27 -0.00590 0.00139 0.00787
F28 0.01440 0.00707 0.01178
F29 0.00187 0.00595 -0.01086
F30 0.00048 -0.00198 0.01040
F31 0.00985 0.00696 0.00875
F32 0.00167 0.00057 0.00297
F33 -0.00863 -0.00909 -0.00057
F34 -0.01242 -0.00272 -0.02740
F35 0.00067 0.00246 -0.01032
F36 0.00247 -0.00125 0.00579
F37 0.00274 -0.00147 -0.00456
F38 -0.00323 -0.00065 0.01044
F39 0.00199 -0.04612 -0.07818
F40 -0.00091 0.00108 0.00225
V1 -0.04766 -0.03131 -0.05956
V2 0.00160 0.00469 -0.00234
Co1 -0.00110 -0.01477 -0.00273
Co2 -0.00256 -0.00228 0.01379
Co3 0.00152 -0.00048 -0.01220
Co4 0.00011 -0.00261 0.00104
Co5 -0.00546 0.00198 0.03708
Co6 -0.00217 0.01570 -0.00124
Co7 0.02353 0.06998 0.30374
Co8 0.00056 0.00495 -0.01301
Co9 0.00475 0.01431 -0.05793
Co10 -0.00433 0.00445 0.02809

Co8 moved by 0.01500 0.00000 -0.00002
F1 0.01557 -0.00396 0.00336
F2 0.00042 -0.00055 0.00048
F3 -0.00148 -0.00108 0.00009
F4 0.00186 -0.00113 -0.00009
F5 -0.00066 0.00026 -0.00012
F6 0.00150 0.00043 -0.00117
F7 -0.00026 -0.00244 0.00088
F8 0.00269 0.00482 -0.00070
F9 0.00024 -0.00227 -0.00742
F10 0.02160 0.02827 -0.00713
F11 -0.00764 -0.00508 0.00404
F12 -0.00412 0.00352 -0.00483
F13 -0.00014 -0.00146 0.00031
F14 -0.00029 -0.00065 -0.00057
F15 -0.00100 -0.00111 0.00060
F16 -0.00071 0.00037 0.00023
F17 -0.00103 0.00350 -0.00076
F18 -0.00056 -0.00028 0.00048
F19 -0.00022 -0.00133 0.00096
F20 0.09659 -0.03130 0.01547
F21 0.00165 -0.00251 0.00216
F22 -0.00842 0.00587 -0.00178
F23 0.05602 -0.02245 0.00247
F24 0.00000 0.00059 0.00058
F25 -0.00020 0.00083 -0.00043
F26 -0.00128 -0.00442 0.00053
F27 -0.00314 0.00111 0.00530
F28 0.00432 0.00238 0.00281
F29 -0.00016 0.00117 0.00131
F30 0.03108 0.02254 0.00008
F31 -0.00435 -0.00106 0.00004
F32 0.00235 0.00213 0.00376
F33 0.01010 0.00806 0.00060
F34 -0.00088 0.00027 -0.00026
F35 0.00049 -0.00011 0.00048
F36 0.00122 -0.00097 0.00475
F37 0.00134 -0.00015 0.00039
F38 -0.00166 -0.00078 0.00103
F39 0.00029 -0.00026 0.00090
F40 0.01379 -0.02841 -0.05630
V1 -0.00091 -0.00336 -0.00157
V2 -0.00169 -0.00016 -0.00228
Co1 -0.00048 0.00167 -0.00163
Co2 0.00017 0.00192 -0.00174
Co3 0.05033 -0.01849 -0.00477
Co4 0.00031 0.00150 -0.00614
Co5 -0.00124 -0.00011 0.00321
Co6 0.00332 0.01232 0.04905
Co7 0.00046 -0.00130 -0.00085
Co8 -0.27694 0.02843 0.01866
Co9 0.00136 0.00521 -0.02345
Co10 0.00038 0.00003 -0.00102

Co8 moved by -0.01500 0.00000 0.00002
F1 -0.01616 0.00373 -0.00238
F2 0.00033 0.00075 -0.00023
F3 0.00105 -0.00074 -0.00114
F4 0.00087 -0.00026 0.00058
F5 -0.00040 0.00078 -0.00035
F6 0.00095 -0.00005 0.00006
F7 -0.00011 -0.00312 0.00107
F8 0.00269 0.00520 -0.00068
F9 -0.00039 0.00227 0.00483
F10 -0.02412 -0.03342 0.00236
F11 0.00752 0.00581 -0.00313
F12 0.00475 -0.00309 -0.00083
F13 -0.00002 0.00007 -0.00088
F14 -0.00054 0.00008 -0.00070
F15 -0.00011 -0.00032 0.00092
F16 -0.00067 0.00015 0.00042
F17 -0.00092 0.00337 -0.00049
F18 -0.00057 -0.00010 0.00057
F19 -0.00011 -0.00041 -0.00106
F20 -0.08726 0.02590 -0.01918
F21 -0.00265 0.00225 -0.00081
F22 0.00822 -0.00379 -0.00019
F23 -0.06184 0.02413 -0.00794
F24 0.00013 0.00026 0.00038
F25 -0.00114 -0.00041 0.00004
F26 -0.00111 -0.00329 0.00039
F27 -0.00639 0.00203 0.00707
F28 0.00408 0.00218 0.00303
F29 0.00019 0.00085 -0.00124
F30 -0.02875 -0.01524 -0.00024
F31 0.00452 0.00169 0.00223
F32 -0.00071 -0.00181 -0.00447
F33 -0.00885 -0.00688 -0.00180
F34 -0.00001 -0.00098 0.00004
F35 0.00038 -0.00040 0.00039
F36 0.00140 -0.00016 0.00307
F37 0.00117 0.00017 0.00075
F38 -0.00183 -0.00111 0.00142
F39 -0.00094 -0.00234 -0.00292
F40 -0.01344 0.02599 0.04626
V1 -0.00051 -0.00192 -0.00340
V2 0.00182 -0.00463 0.00001
Co1 0.00005 -0.00179 0.00184
Co2 0.00007 -0.00002 -0.00116
Co3 -0.04801 0.01648 0.00606
Co4 -0.00065 -0.00069 0.00659
Co5 -0.00068 0.00185 -0.00222
Co6 -0.00200 -0.01190 -0.04462
Co7 0.00022 0.00145 -0.00060
Co8 0.27293 -0.02062 -0.01119
Co9 -0.00289 -0.00729 0.02320
Co10 0.00041 -0.00065 0.00026

Co8 moved by 0.00000 0.01500 0.00000
F1 -0.00818 0.01326 -0.00857
F2 0.00264 -0.00469 -0.00221
F3 0.00399 -0.01491 -0.01191
F4 0.00026 0.00082 0.00019
F5 -0.00116 -0.00041 -0.00042
F6 0.00165 0.00049 -0.00149
F7 0.00079 -0.00603 0.00091
F8 0.00276 0.00533 0.00029
F9 -0.00085 0.00400 0.00023
F10 0.02684 0.08144 -0.02349
F11 0.00222 0.00799 -0.00958
F12 -0.00241 -0.00711 0.00266
F13 -0.00318 -0.00534 -0.00264
F14 0.00017 -0.00115 -0.00090
F15 0.00062 0.00084 0.00040
F16 -0.00100 -0.00021 -0.00009
F17 -0.00098 0.00320 -0.00119
F18 0.00036 -0.00089 0.00325
F19 0.00072 -0.00016 -0.00714
F20 -0.05041 0.04406 -0.01437
F21 0.00703 -0.01175 0.00436
F22 -0.00474 0.00834 0.00378
F23 -0.01619 0.03012 -0.00359
F24 0.00112 -0.00106 0.00089
F25 -0.00025 0.00109 0.00053
F26 0.00036 0.00063 0.00071
F27 -0.00887 0.00438 0.01173
F28 0.00139 0.00029 -0.00087
F29 -0.00032 -0.00078 0.00106
F30 0.02189 0.04372 -0.00504
F31 -0.00939 -0.01104 0.00167
F32 0.00044 -0.00388 -0.01127
F33 0.00670 0.00561 0.00530
F34 -0.00087 0.00048 0.00067
F35 -0.00070 -0.00187 0.00111
F36 0.00265 0.00094 0.00581
F37 0.00043 0.00098 0.00249
F38 -0.00207 -0.00203 0.00123
F39 0.00002 -0.00203 0.00565
F40 -0.02680 0.09442 0.15223
V1 0.00172 0.00518 0.00338
V2 0.00120 -0.01281 -0.01277
Co1 -0.00252 0.02331 0.00370
Co2 0.00000 0.00014 0.00117
Co3 0.01661 0.03543 0.01334
Co4 -0.00511 0.00853 0.02473
Co5 -0.00107 -0.00301 -0.00049
Co6 0.00958 -0.03737 -0.00508
Co7 0.00063 0.00085 -0.00482
Co8 0.02535 -0.32459 -0.07948
Co9 0.00648 0.02328 -0.04384
Co10 0.00046 0.00396 -0.00222

Co8 moved by 0.00000 -0.01500 0.00000
F1 0.00764 -0.01379 0.00910
F2 -0.00187 0.00487 0.00249
F3 -0.00442 0.01317 0.01097
F4 0.00248 -0.00222 0.00028
F5 0.00011 0.00145 -0.00006
F6 0.00081 -0.00009 0.00032
F7 -0.00115 0.00046 0.00103
F8 0.00261 0.00467 -0.00167
F9 0.00069 -0.00405 -0.00288
F10 -0.03304 -0.09071 0.01980
F11 -0.00238 -0.00746 0.01044
F12 0.00308 0.00749 -0.00831
F13 0.00303 0.00394 0.00210
F14 -0.00100 0.00058 -0.00037
F15 -0.00173 -0.00227 0.00111
F16 -0.00040 0.00070 0.00068
F17 -0.00097 0.00368 -0.00007
F18 -0.00149 0.00051 -0.00222
F19 -0.00105 -0.00159 0.00706
F20 0.05292 -0.04435 0.00955
F21 -0.00810 0.01155 -0.00297
F22 0.00444 -0.00620 -0.00580
F23 0.01510 -0.03051 0.00089
F24 -0.00099 0.00191 0.00006
F25 -0.00109 -0.00068 -0.00094
F26 -0.00274 -0.00832 0.00021
F27 -0.00064 -0.00126 0.00057
F28 0.00694 0.00423 0.00661
F29 0.00036 0.00279 -0.00101
F30 -0.01740 -0.03414 0.00262
F31 0.00950 0.01170 0.00061
F32 0.00108 0.00416 0.01064
F33 -0.00527 -0.00427 -0.00646
F34 -0.00001 -0.00119 -0.00091
F35 0.00158 0.00137 -0.00025
F36 0.00003 -0.00209 0.00204
F37 0.00208 -0.00097 -0.00136
F38 -0.00141 0.00014 0.00119
F39 -0.00065 -0.00051 -0.00780
F40 0.02493 -0.09567 -0.15424
V1 -0.00308 -0.01044 -0.00815
V2 -0.00117 0.00803 0.01054
Co1 0.00210 -0.02346 -0.00362
Co2 0.00024 0.00176 -0.00406
Co3 -0.01481 -0.03683 -0.01212
Co4 0.00495 -0.00761 -0.02444
Co5 -0.00085 0.00475 0.00157
Co6 -0.00839 0.03792 0.01039
Co7 0.00005 -0.00068 0.00348
Co8 -0.02315 0.32960 0.07852
Co9 -0.00788 -0.02544 0.04334
Co10 0.00033 -0.00459 0.00150

Co8 moved by 0.00154 0.00263 0.01469
F1 -0.00035 -0.00878 -0.00032
F2 0.00339 -0.00311 -0.00075
F3 -0.00228 0.00251 0.00594
F4 0.00202 -0.00180 -0.00297
F5 -0.00065 0.00017 -0.00298
F6 0.00426 0.00213 -0.00907
F7 0.00028 -0.00425 -0.00071
F8 0.00436 0.00919 -0.00312
F9 -0.00077 -0.00013 -0.01566
F10 0.00774 0.00738 0.01157
F11 -0.00291 -0.00627 0.00670
F12 -0.00022 0.00070 0.00183
F13 -0.00295 -0.00617 -0.00134
F14 0.00002 -0.00129 -0.00341
F15 -0.00095 -0.00126 -0.00238
F16 -0.00310 -0.00219 -0.00833
F17 -0.00046 0.00125 -0.00288
F18 -0.00391 0.00318 -0.01042
F19 0.00215 -0.00350 -0.01163
F20 0.01042 0.00140 0.01607
F21 -0.00287 0.00273 0.00080
F22 -0.00277 0.00569 -0.00469
F23 0.03566 -0.01341 0.02781
F24 -0.00033 0.00093 -0.00195
F25 -0.00013 0.00133 -0.00340
F26 -0.00042 -0.00226 -0.00344
F27 0.00017 0.00264 -0.00129
F28 -0.00036 -0.00091 -0.00309
F29 0.00068 0.00086 -0.00616
F30 -0.00925 -0.01425 0.02451
F31 0.00097 0.00300 0.00130
F32 0.00582 -0.00273 0.01016
F33 0.00369 0.00720 -0.00366
F34 -0.00071 0.00005 -0.00315
F35 0.00111 0.00089 -0.00218
F36 -0.00250 0.00344 -0.00350
F37 0.00548 -0.00292 -0.01042
F38 -0.00079 -0.00147 -0.00044
F39 0.00060 0.00038 -0.00848
F40 -0.05471 0.17029 0.31298
V1 0.00223 0.00625 0.01672
V2 -0.00466 -0.01545 0.03279
Co1 0.00104 0.00139 -0.00210
Co2 -0.00123 0.00563 0.01581
Co3 0.00327 -0.00931 -0.02567
Co4 -0.01395 0.02961 0.01074
Co5 -0.00213 -0.00095 0.01864
Co6 0.03016 -0.00447 0.04272
Co7 -0.00044 -0.00098 0.01367
Co8 -0.00520 -0.14004 -0.43153
Co9 -0.00450 -0.01998 0.00649
Co10 -0.00005 -0.00237 0.01385

Co8 moved by -0.00154 -0.00263 -0.01469
F1 -0.00005 0.00731 -0.00160
F2 -0.00266 0.00336 0.00096
F3 0.00187 -0.00437 -0.00704
F4 0.00070 0.00040 0.00343
F5 -0.00040 0.00087 0.00249
F6 -0.00180 -0.00174 0.00789
F7 -0.00063 -0.00135 0.00265
F8 0.00104 0.00088 0.00173
F9 0.00062 0.00006 0.01304
F10 -0.00840 -0.00884 -0.01698
F11 0.00275 0.00688 -0.00600
F12 0.00090 -0.00036 -0.00740
F13 0.00281 0.00485 0.00074
F14 -0.00085 0.00072 0.00212
F15 -0.00015 -0.00016 0.00388
F16 0.00169 0.00267 0.00891
F17 -0.00148 0.00556 0.00162
F18 0.00277 -0.00353 0.01140
F19 -0.00249 0.00178 0.01142
F20 -0.01079 -0.00120 -0.02170
F21 0.00186 -0.00296 0.00050
F22 0.00256 -0.00365 0.00263
F23 -0.03814 0.01394 -0.03073
F24 0.00047 -0.00010 0.00290
F25 -0.00121 -0.00092 0.00299
F26 -0.00192 -0.00533 0.00430
F27 -0.00967 0.00058 0.01358
F28 0.00866 0.00538 0.00881
F29 -0.00064 0.00116 0.00612
F30 0.01123 0.02035 -0.02383
F31 -0.00069 -0.00227 0.00099
F32 -0.00427 0.00302 -0.01105
F33 -0.00246 -0.00605 0.00239
F34 -0.00018 -0.00076 0.00291
F35 -0.00024 -0.00140 0.00303
F36 0.00519 -0.00450 0.01131
F37 -0.00295 0.00292 0.01149
F38 -0.00272 -0.00045 0.00289
F39 -0.00129 -0.00304 0.00649
F40 0.04786 -0.15619 -0.29649
V1 -0.00355 -0.01133 -0.02152
V2 0.00459 0.01033 -0.03483
Co1 -0.00152 -0.00159 0.00250
Co2 0.00147 -0.00373 -0.01859
Co3 -0.00137 0.00834 0.02704
Co4 0.01396 -0.02917 -0.01016
Co5 0.00020 0.00270 -0.01754
Co6 -0.02972 0.00528 -0.03802
Co7 0.00112 0.00114 -0.01505
Co8 0.01405 0.12490 0.41429
Co9 0.00299 0.01788 -0.00644
Co10 0.00084 0.00174 -0.01446

Co9 moved by 0.01500 0.00000 -0.00002
F1 0.00118 -0.00376 0.00031
F2 0.00518 -0.00610 0.00258
F3 -0.00530 -0.00196 -0.00050
F4 0.00165 -0.00103 0.00009
F5 -0.00023 0.00059 0.00002
F6 0.00120 0.00019 -0.00055
F7 -0.00017 -0.00275 0.00102
F8 0.00264 0.00489 -0.00060
F9 -0.00298 -0.00210 -0.00554
F10 -0.00131 -0.00213 -0.00278
F11 -0.00204 -0.00025 0.00008
F12 0.00034 -0.00012 -0.00286
F13 -0.00271 -0.00191 0.00001
F14 -0.00076 -0.00010 -0.00044
F15 -0.00087 -0.00087 0.00085
F16 -0.00057 0.00059 0.00075
F17 -0.00096 0.00352 -0.00058
F18 -0.00047 -0.00026 0.00083
F19 0.00030 -0.00054 0.00122
F20 0.00108 -0.00134 -0.00252
F21 0.02466 -0.03554 -0.01630
F22 0.02160 -0.02625 -0.01473
F23 -0.00605 -0.00105 0.00131
F24 0.00075 0.00040 0.00077
F25 0.00134 0.00110 -0.00154
F26 -0.00122 -0.00390 0.00056
F27 -0.00490 0.00157 0.00638
F28 0.00442 0.00239 0.00312
F29 -0.00372 -0.00009 -0.00134
F30 0.00853 0.00640 -0.01126
F31 0.07418 0.02535 0.02801
F32 0.00138 0.00007 -0.00145
F33 0.06180 0.01467 0.02767
F34 -0.00256 0.00059 0.00067
F35 0.00023 -0.00035 0.00052
F36 0.00148 -0.00067 0.00418
F37 0.00110 0.00009 0.00098
F38 -0.00165 -0.00091 0.00114
F39 0.01360 0.00846 -0.01885
F40 -0.00062 -0.00118 -0.00319
V1 -0.00123 -0.00300 -0.00283
V2 0.00014 -0.00208 -0.00212
Co1 0.05806 0.01756 -0.00529
Co2 0.00008 0.00108 -0.00304
Co3 0.00075 0.00143 0.00228
Co4 -0.00503 0.00345 0.00378
Co5 0.00082 0.00080 0.00306
Co6 0.05131 0.01403 0.00051
Co7 -0.00200 -0.00225 -0.00536
Co8 0.00252 0.00843 -0.00353
Co9 -0.29572 -0.01411 0.01393
Co10 0.00069 -0.00107 0.00060

Co9 moved by -0.01500 0.00000 0.00002
F1 -0.00182 0.00357 0.00051
F2 -0.00426 0.00608 -0.00222
F3 0.00476 0.00015 -0.00039
F4 0.00109 -0.00038 0.00041
F5 -0.00081 0.00050 -0.00048
F6 0.00124 0.00019 -0.00057
F7 -0.00019 -0.00282 0.00092
F8 0.00274 0.00514 -0.00078
F9 0.00286 0.00213 0.00302
F10 0.00038 -0.00007 -0.00266
F11 0.00191 0.00085 0.00071
F12 0.00037 0.00054 -0.00286
F13 0.00254 0.00050 -0.00057
F14 -0.00009 -0.00044 -0.00080
F15 -0.00025 -0.00057 0.00068
F16 -0.00085 -0.00013 -0.00022
F17 -0.00099 0.00334 -0.00067
F18 -0.00066 -0.00011 0.00022
F19 -0.00065 -0.00119 -0.00122
F20 -0.00096 0.00130 -0.00283
F21 -0.02765 0.03852 0.01867
F22 -0.02092 0.02592 0.01215
F23 0.00545 0.00080 -0.00373
F24 -0.00071 0.00051 0.00016
F25 -0.00279 -0.00083 0.00117
F26 -0.00116 -0.00378 0.00035
F27 -0.00464 0.00158 0.00599
F28 0.00394 0.00214 0.00267
F29 0.00374 0.00196 0.00147
F30 -0.00700 -0.00123 0.01116
F31 -0.06745 -0.02030 -0.02373
F32 0.00023 0.00016 0.00061
F33 -0.06699 -0.01713 -0.03159
F34 0.00177 -0.00138 -0.00085
F35 0.00074 -0.00007 0.00028
F36 0.00120 -0.00046 0.00368
F37 0.00140 -0.00006 0.00017
F38 -0.00183 -0.00099 0.00128
F39 -0.01431 -0.01077 0.01641
F40 -0.00009 -0.00056 -0.00498
V1 -0.00013 -0.00224 -0.00199
V2 -0.00009 -0.00278 -0.00014
Co1 -0.05776 -0.01668 0.00528
Co2 0.00015 0.00076 0.00005
Co3 0.00109 -0.00273 -0.00091
Co4 0.00484 -0.00257 -0.00324
Co5 -0.00271 0.00100 -0.00218
Co6 -0.05066 -0.01439 0.00450
Co7 0.00263 0.00274 0.00458
Co8 -0.00178 -0.00603 0.00718
Co9 0.29498 0.00997 -0.01319
Co10 0.00011 0.00032 -0.00147

Co9 moved by 0.00000 0.01500 0.00000
F1 0.00390 -0.01496 0.00068
F2 0.00287 -0.01355 -0.00094
F3 0.00776 -0.01781 -0.01357
F4 0.00333 -0.00297 -0.00093
F5 -0.00303 -0.00401 0.00168
F6 0.00205 0.00092 -0.00223
F7 -0.00032 -0.00182 0.00128
F8 0.00243 0.00389 0.00001
F9 0.00315 -0.00476 -0.01616
F10 -0.00515 -0.00908 -0.00147
F11 -0.00505 -0.01330 0.00422
F12 0.00040 -0.00244 -0.00314
F13 -0.00583 -0.01336 0.00067
F14 0.00193 -0.00448 0.00066
F15 -0.00221 -0.00311 0.00009
F16 0.00044 0.00247 0.00307
F17 -0.00101 0.00440 -0.00054
F18 0.00085 -0.00209 0.00519
F19 -0.00060 -0.00705 -0.00047
F20 0.00498 -0.00820 -0.00053
F21 -0.03546 0.08059 0.04133
F22 -0.02047 0.06193 0.02429
F23 0.00232 -0.00294 0.00677
F24 -0.00012 0.00185 0.00300
F25 0.00324 0.00733 -0.00322
F26 -0.00137 -0.00483 0.00105
F27 -0.00543 0.00138 0.00753
F28 0.00501 0.00301 0.00362
F29 -0.00109 0.00155 0.01773
F30 0.00351 0.04468 -0.05646
F31 0.04533 0.04100 0.01843
F32 -0.00053 -0.00655 -0.00080
F33 0.03408 0.03507 0.01389
F34 -0.00367 0.00438 -0.00311
F35 0.00017 0.00046 0.00265
F36 0.00275 -0.00152 0.00588
F37 0.00087 -0.00037 0.00202
F38 -0.00133 -0.00059 0.00106
F39 0.00641 0.03085 -0.02988
F40 -0.00142 -0.00124 0.00186
V1 -0.00316 -0.00653 -0.00393
V2 -0.00125 0.00170 -0.00855
Co1 -0.01779 0.04086 -0.01047
Co2 0.00023 0.01114 -0.00255
Co3 -0.00106 0.02257 0.00348
Co4 0.00116 0.03651 0.00395
Co5 -0.00235 -0.00066 0.01307
Co6 -0.01550 0.03858 -0.00055
Co7 0.00112 -0.02139 -0.01261
Co8 0.00641 0.02547 -0.02247
Co9 -0.01215 -0.33987 0.02036
Co10 0.00067 0.00687 -0.01494

Co9 moved by 0.00000 -0.01500 0.00000
F1 -0.00438 0.01478 0.00023
F2 -0.00198 0.01350 0.00127
F3 -0.00835 0.01630 0.01290
F4 -0.00058 0.00156 0.00141
F5 0.00201 0.00506 -0.00213
F6 0.00040 -0.00053 0.00110
F7 -0.00003 -0.00375 0.00067
F8 0.00294 0.00613 -0.00139
F9 -0.00332 0.00469 0.01352
F10 0.00427 0.00693 -0.00397
F11 0.00486 0.01388 -0.00344
F12 0.00030 0.00288 -0.00255
F13 0.00573 0.01198 -0.00121
F14 -0.00279 0.00395 -0.00192
F15 0.00109 0.00168 0.00143
F16 -0.00185 -0.00198 -0.00245
F17 -0.00093 0.00246 -0.00071
F18 -0.00199 0.00173 -0.00416
F19 0.00025 0.00531 0.00044
F20 -0.00490 0.00825 -0.00484
F21 0.02888 -0.07472 -0.03710
F22 0.02432 -0.06521 -0.02897
F23 -0.00283 0.00248 -0.00908
F24 0.00026 -0.00101 -0.00205
F25 -0.00458 -0.00696 0.00285
F26 -0.00100 -0.00285 -0.00014
F27 -0.00410 0.00177 0.00484
F28 0.00336 0.00153 0.00218
F29 0.00122 0.00033 -0.01801
F30 -0.00217 -0.03949 0.06019
F31 -0.04265 -0.03981 -0.01539
F32 0.00212 0.00676 -0.00005
F33 -0.03477 -0.03416 -0.01610
F34 0.00277 -0.00512 0.00291
F35 0.00072 -0.00094 -0.00177
F36 -0.00007 0.00039 0.00198
F37 0.00163 0.00039 -0.00087
F38 -0.00217 -0.00131 0.00138
F39 -0.00689 -0.03435 0.02722
F40 0.00073 -0.00050 -0.01004
V1 0.00178 0.00129 -0.00096
V2 0.00131 -0.00656 0.00628
Co1 0.01741 -0.04114 0.01078
Co2 0.00003 -0.00927 -0.00043
Co3 0.00298 -0.02403 -0.00219
Co4 -0.00139 -0.03558 -0.00336
Co5 0.00041 0.00244 -0.01206
Co6 0.01671 -0.03787 0.00543
Co7 -0.00043 0.02160 0.01117
Co8 -0.00605 -0.02326 0.02626
Co9 0.01159 0.33789 -0.02339
Co10 0.00010 -0.00760 0.01429

Co9 moved by 0.00154 0.00263 0.01469
F1 0.00356 0.00146 0.01184
F2 0.00181 -0.00200 0.00489
F3 0.00305 -0.00765 -0.00188
F4 0.00328 -0.00417 -0.00080
F5 0.00012 0.00303 -0.00027
F6 0.00365 0.00142 -0.00827
F7 -0.00019 -0.00321 -0.00125
F8 0.00311 0.00639 -0.00256
F9 0.00039 -0.00312 0.00121
F10 0.00249 0.00292 -0.00271
F11 -0.00167 -0.00491 0.00787
F12 0.00073 0.00076 -0.00543
F13 -0.00266 -0.00526 0.00412
F14 -0.00086 0.00111 0.00022
F15 -0.00268 -0.00381 0.00017
F16 -0.00434 -0.00373 -0.01322
F17 -0.00112 0.00303 -0.00295
F18 -0.00253 0.00211 -0.00515
F19 -0.00108 -0.00365 0.00794
F20 -0.00430 0.00664 -0.00352
F21 -0.00870 0.03369 0.03243
F22 -0.00679 0.02852 0.03206
F23 0.00453 0.00512 0.01981
F24 -0.00627 0.00672 -0.00251
F25 -0.00582 -0.00678 -0.00620
F26 -0.00129 -0.00388 -0.00139
F27 -0.00233 0.00107 0.00255
F28 -0.00004 0.00026 -0.00329
F29 -0.00324 0.00842 0.02121
F30 -0.00164 -0.03451 0.11173
F31 0.03600 0.02086 0.03112
F32 0.00151 -0.00236 0.00504
F33 0.03351 0.01493 0.03141
F34 0.00454 -0.00643 -0.00420
F35 0.00726 0.00644 -0.00459
F36 -0.00143 0.00088 -0.00018
F37 0.00307 -0.00121 -0.00421
F38 0.00129 -0.00028 -0.00349
F39 -0.01375 -0.03878 0.08533
F40 0.00237 0.00114 -0.01094
V1 0.00234 0.00065 0.02286
V2 0.00026 -0.00541 0.01620
Co1 -0.00291 0.01932 -0.03770
Co2 -0.00070 0.00245 -0.00179
Co3 -0.00094 -0.00013 -0.00153
Co4 0.00348 0.00858 -0.01586
Co5 0.00106 0.01385 0.01030
Co6 -0.00067 0.02030 -0.03949
Co7 -0.00488 0.00734 0.05291
Co8 -0.02136 -0.03679 0.01350
Co9 -0.02045 -0.03933 -0.33865
Co10 0.00119 -0.01203 -0.00270

Co9 moved by -0.00154 -0.00263 -0.01469
F1 -0.00413 -0.00165 -0.01082
F2 -0.00097 0.00213 -0.00464
F3 -0.00360 0.00608 0.00113
F4 -0.00054 0.00279 0.00126
F5 -0.00117 -0.00202 -0.00020
F6 -0.00118 -0.00102 0.00713
F7 -0.00016 -0.00237 0.00320
F8 0.00226 0.00362 0.00119
F9 -0.00051 0.00309 -0.00404
F10 -0.00337 -0.00504 -0.00269
F11 0.00151 0.00549 -0.00703
F12 -0.00003 -0.00034 -0.00022
F13 0.00255 0.00393 -0.00470
F14 0.00002 -0.00169 -0.00150
F15 0.00158 0.00240 0.00133
F16 0.00296 0.00423 0.01386
F17 -0.00082 0.00384 0.00170
F18 0.00140 -0.00249 0.00619
F19 0.00074 0.00191 -0.00810
F20 0.00436 -0.00653 -0.00182
F21 0.00697 -0.03311 -0.03183
F22 0.00725 -0.02752 -0.03395
F23 -0.00502 -0.00545 -0.02193
F24 0.00645 -0.00593 0.00349
F25 0.00454 0.00727 0.00590
F26 -0.00108 -0.00379 0.00230
F27 -0.00721 0.00208 0.00983
F28 0.00839 0.00427 0.00907
F29 0.00335 -0.00656 -0.02148
F30 0.00247 0.03459 -0.10338
F31 -0.03403 -0.01905 -0.02879
F32 0.00011 0.00261 -0.00581
F33 -0.03438 -0.01475 -0.03276
F34 -0.00550 0.00579 0.00401
F35 -0.00641 -0.00697 0.00547
F36 0.00411 -0.00201 0.00804
F37 -0.00057 0.00123 0.00534
F38 -0.00478 -0.00162 0.00593
F39 0.01474 0.04021 -0.09607
F40 -0.00305 -0.00281 0.00279
V1 -0.00373 -0.00590 -0.02775
V2 -0.00021 0.00056 -0.01850
Co1 0.00246 -0.01978 0.03808
Co2 0.00096 -0.00054 -0.00104
Co3 0.00282 -0.00135 0.00266
Co4 -0.00367 -0.00778 0.01644
Co5 -0.00304 -0.01226 -0.00919
Co6 0.00172 -0.01949 0.04437
Co7 0.00568 -0.00712 -0.05495
Co8 0.02166 0.03853 -0.00987
Co9 0.01850 0.03880 0.34030
Co10 -0.00043 0.01150 0.00205

Co10 moved by 0.01500 0.00000 -0.00002
F1 -0.00023 -0.00015 0.00049
F2 -0.00214 0.00117 0.00175
F3 -0.00021 -0.00060 0.00012
F4 0.00431 -0.00544 0.00060
F5 0.04641 0.01268 0.02392
F6 0.00143 0.00088 -0.00043
F7 -0.00101 -0.00030 0.00240
F8 0.00315 0.00742 -0.00202
F9 0.00029 0.00073 -0.00107
F10 -0.00041 -0.00103 -0.00261
F11 -0.00019 0.00037 0.00049
F12 0.00029 0.00015 -0.00255
F13 0.00186 -0.00031 -0.00169
F14 0.03081 -0.05465 -0.02589
F15 -0.00455 -0.00145 -0.00023
F16 -0.00459 -0.00176 -0.00350
F17 -0.00128 0.00375 -0.00083
F18 0.01454 0.00376 0.00046
F19 -0.00308 -0.00329 -0.00400
F20 0.00001 0.00007 -0.00256
F21 0.00051 -0.00042 0.00134
F22 -0.00022 0.00100 -0.00105
F23 -0.00015 -0.00019 -0.00095
F24 0.04183 -0.06489 -0.02472
F25 -0.00478 -0.00029 -0.00016
F26 -0.00158 -0.00348 0.00046
F27 -0.00485 0.00159 0.00577
F28 0.00412 0.00246 0.00314
F29 0.01335 0.00773 -0.00536
F30 0.00079 0.00249 0.00055
F31 -0.00013 0.00010 0.00116
F32 0.00060 0.00029 -0.00026
F33 0.00073 0.00060 -0.00070
F34 0.00265 -0.00472 -0.00004
F35 0.04616 0.01242 0.02307
F36 0.00255 -0.00080 0.00426
F37 -0.00424 0.00182 0.00240
F38 -0.00228 -0.00103 0.00138
F39 -0.00501 -0.00082 0.00041
F40 -0.00035 -0.00079 -0.00388
V1 0.00299 -0.00569 -0.00289
V2 -0.00233 -0.00586 0.00269
Co1 -0.00251 -0.00087 -0.00504
Co2 0.06012 0.01866 -0.00678
Co3 0.00102 -0.00093 -0.00011
Co4 0.00241 -0.00075 0.00303
Co5 -0.00504 0.00148 0.00407
Co6 0.00041 -0.00005 0.00175
Co7 0.06020 0.01764 -0.00548
Co8 0.00017 0.00107 0.00135
Co9 -0.00049 -0.00076 0.00064
Co10 -0.29209 0.06098 0.01710

Co10 moved by -0.01500 0.00000 0.00002
F1 -0.00037 -0.00005 0.00046
F2 0.00282 -0.00095 -0.00157
F3 -0.00021 -0.00119 -0.00115
F4 -0.00159 0.00398 -0.00010
F5 -0.04126 -0.00762 -0.02253
F6 0.00103 -0.00049 -0.00071
F7 0.00065 -0.00526 -0.00045
F8 0.00219 0.00252 0.00069
F9 -0.00046 -0.00077 -0.00148
F10 -0.00047 -0.00110 -0.00281
F11 0.00003 0.00021 0.00031
F12 0.00042 0.00029 -0.00315
F13 -0.00197 -0.00104 0.00108
F14 -0.03281 0.05777 0.02589
F15 0.00350 0.00010 0.00169
F16 0.00321 0.00227 0.00412
F17 -0.00066 0.00311 -0.00042
F18 -0.01593 -0.00458 0.00143
F19 0.00270 0.00151 0.00389
F20 0.00005 -0.00001 -0.00279
F21 -0.00142 0.00013 0.00001
F22 -0.00001 0.00111 -0.00098
F23 -0.00033 -0.00022 -0.00135
F24 -0.03984 0.06126 0.02436
F25 0.00341 0.00062 -0.00024
F26 -0.00082 -0.00419 0.00044
F27 -0.00471 0.00157 0.00658
F28 0.00425 0.00208 0.00267
F29 -0.01326 -0.00534 0.00483
F30 0.00101 0.00297 0.00003
F31 0.00031 0.00056 0.00113
F32 0.00102 -0.00003 -0.00053
F33 0.00054 0.00061 -0.00053
F34 -0.00353 0.00406 -0.00019
F35 -0.05163 -0.01734 -0.02422
F36 0.00009 -0.00031 0.00359
F37 0.00668 -0.00187 -0.00116
F38 -0.00122 -0.00087 0.00107
F39 0.00436 -0.00169 -0.00241
F40 -0.00032 -0.00093 -0.00434
V1 -0.00438 0.00042 -0.00201
V2 0.00274 0.00105 -0.00492
Co1 0.00206 0.00059 0.00511
Co2 -0.05956 -0.01618 0.00394
Co3 0.00078 -0.00045 0.00135
Co4 -0.00255 0.00153 -0.00242
Co5 0.00311 0.00028 -0.00304
Co6 0.00068 0.00062 0.00320
Co7 -0.05992 -0.01809 0.00395
Co8 0.00021 0.00095 0.00230
Co9 -0.00106 -0.00135 -0.00085
Co10 0.29240 -0.06024 -0.01777

Co10 moved by 0.00000 0.01500 0.00000
F1 0.00102 -0.00275 -0.00035
F2 -0.00505 0.00735 -0.00580
F3 0.00015 0.00137 0.00095
F4 0.01012 -0.02006 -0.00020
F5 0.03588 0.02701 0.01014
F6 0.00012 -0.00585 0.00005
F7 0.00079 -0.00653 -0.00263
F8 0.00677 0.01457 -0.00056
F9 -0.00013 -0.00613 -0.00438
F10 -0.00049 -0.00145 -0.00203
F11 -0.00144 -0.00130 -0.00054
F12 0.00026 0.00094 -0.00247
F13 0.00188 0.00496 -0.00580
F14 -0.05640 0.10722 0.03917
F15 -0.00856 -0.01839 0.00250
F16 -0.00324 -0.00746 -0.01174
F17 0.00057 -0.00353 -0.00022
F18 0.01076 0.02484 -0.03071
F19 0.00217 -0.00502 -0.01294
F20 0.00043 -0.00062 -0.00210
F21 0.00155 0.00054 0.00410
F22 0.00218 -0.00331 -0.00020
F23 0.00005 -0.00164 -0.00024
F24 -0.05896 0.10663 0.03709
F25 -0.00767 -0.01594 0.00138
F26 -0.00130 -0.00466 0.00332
F27 -0.00691 0.00267 0.01097
F28 0.00213 0.00061 0.00088
F29 0.00412 0.03231 -0.01851
F30 0.00046 -0.00010 0.00372
F31 0.00128 0.00160 0.00352
F32 0.00011 0.00094 -0.00263
F33 -0.00218 -0.00442 0.00100
F34 0.00756 -0.01846 -0.00084
F35 0.03909 0.02715 0.01116
F36 0.00509 -0.00149 0.00841
F37 0.00006 0.00168 0.01285
F38 -0.00094 -0.00130 -0.00067
F39 -0.00032 -0.00421 0.01438
F40 -0.00056 -0.00165 -0.00284
V1 0.00234 0.01414 0.01066
V2 -0.01120 -0.00997 -0.03163
Co1 0.00227 -0.02175 -0.01115
Co2 -0.01936 0.05047 -0.01519
Co3 0.00195 -0.00238 0.00009
Co4 0.00017 -0.00146 0.01496
Co5 0.00009 0.04769 0.00685
Co6 0.00050 0.01172 0.00308
Co7 -0.01730 0.04887 -0.01269
Co8 0.00053 0.00528 -0.00106
Co9 -0.00145 0.00620 -0.01336
Co10 0.06101 -0.37495 -0.00773

Co10 moved by 0.00000 -0.01500 0.00000
F1 -0.00163 0.00255 0.00128
F2 0.00581 -0.00713 0.00600
F3 -0.00060 -0.00309 -0.00189
F4 -0.00749 0.01859 0.00067
F5 -0.03492 -0.02559 -0.01017
F6 0.00232 0.00626 -0.00114
F7 -0.00117 0.00098 0.00462
F8 -0.00142 -0.00461 -0.00082
F9 -0.00004 0.00606 0.00175
F10 -0.00038 -0.00067 -0.00340
F11 0.00129 0.00189 0.00132
F12 0.00045 -0.00050 -0.00323
F13 -0.00202 -0.00629 0.00517
F14 0.04885 -0.09981 -0.03704
F15 0.00754 0.01703 -0.00099
F16 0.00186 0.00795 0.01237
F17 -0.00252 0.01039 -0.00102
F18 -0.01188 -0.02565 0.03041
F19 -0.00253 0.00331 0.01283
F20 -0.00037 0.00069 -0.00325
F21 -0.00252 -0.00081 -0.00277
F22 -0.00240 0.00541 -0.00184
F23 -0.00054 0.00123 -0.00208
F24 0.06649 -0.11388 -0.03955
F25 0.00628 0.01632 -0.00178
F26 -0.00105 -0.00294 -0.00238
F27 -0.00263 0.00049 0.00133
F28 0.00624 0.00393 0.00495
F29 -0.00439 -0.02982 0.01936
F30 0.00133 0.00557 -0.00313
F31 -0.00112 -0.00096 -0.00122
F32 0.00151 -0.00067 0.00183
F33 0.00343 0.00562 -0.00227
F34 -0.00837 0.01784 0.00064
F35 -0.04036 -0.02803 -0.01071
F36 -0.00247 0.00039 -0.00060
F37 0.00244 -0.00163 -0.01164
F38 -0.00258 -0.00060 0.00314
F39 -0.00038 0.00158 -0.01635
F40 -0.00011 -0.00006 -0.00538
V1 -0.00368 -0.01942 -0.01568
V2 0.01150 0.00491 0.02955
Co1 -0.00272 0.02148 0.01122
Co2 0.01949 -0.04865 0.01236
Co3 -0.00013 0.00095 0.00116
Co4 -0.00030 0.00219 -0.01435
Co5 -0.00202 -0.04597 -0.00585
Co6 0.00059 -0.01115 0.00197
Co7 0.01808 -0.04870 0.01114
Co8 -0.00014 -0.00327 0.00474
Co9 -0.00004 -0.00826 0.01312
Co10 -0.06060 0.37455 0.00754

Co10 moved by 0.00154 0.00263 0.01469
F1 0.00086 -0.00317 -0.00303
F2 0.00848 -0.00777 -0.00187
F3 0.00025 -0.00498 -0.00968
F4 0.00531 -0.00576 0.00485
F5 0.02473 0.00765 0.03020
F6 -0.00076 -0.00342 0.00484
F7 0.00245 -0.01041 -0.00068
F8 -0.00134 0.00665 -0.00493
F9 -0.00079 -0.00274 0.00449
F10 -0.00124 -0.00191 -0.00630
F11 -0.00174 -0.00215 -0.00281
F12 0.00078 0.00108 -0.00958
F13 -0.00572 -0.00877 -0.00588
F14 -0.02252 0.03994 0.03006
F15 -0.00431 -0.00805 0.00540
F16 -0.00103 -0.00245 0.00032
F17 -0.00077 0.00230 0.00013
F18 -0.01746 -0.02391 0.07737
F19 -0.00088 -0.00437 0.00439
F20 0.00025 -0.00087 -0.00583
F21 -0.01032 0.00726 -0.00577
F22 -0.00080 0.00242 -0.00023
F23 -0.00117 0.00001 -0.00451
F24 -0.02264 0.04266 0.02606
F25 -0.00397 -0.00670 0.00442
F26 -0.00260 0.00602 -0.00188
F27 -0.00362 0.00197 -0.00204
F28 0.00240 0.00101 0.00054
F29 -0.00154 -0.03631 0.07897
F30 0.00270 0.00737 -0.00456
F31 0.00692 0.00694 -0.00152
F32 -0.00125 -0.00142 -0.00748
F33 0.00061 0.00404 -0.00068
F34 0.00310 -0.00566 0.00397
F35 0.02725 0.00915 0.02983
F36 -0.00811 0.00398 -0.00337
F37 -0.00879 0.01021 0.01979
F38 -0.00052 -0.00108 -0.00079
F39 -0.00231 0.00272 0.01546
F40 0.00038 -0.00168 -0.01008
V1 -0.00076 0.00916 0.00259
V2 0.04354 -0.03310 0.04539
Co1 -0.00461 0.00814 0.05402
Co2 -0.00186 0.01969 -0.04188
Co3 0.00157 0.00475 0.01764
Co4 0.00254 0.01586 0.01007
Co5 0.00211 0.01437 -0.01226
Co6 0.00041 0.00086 0.00248
Co7 -0.00152 0.02204 -0.03350
Co8 -0.00037 -0.00006 0.01582
Co9 0.00019 -0.01414 -0.00234
Co10 -0.00157 -0.06738 -0.30560

Co10 moved by -0.00154 -0.00263 -0.01469
F1 -0.00145 0.00296 0.00399
F2 -0.00758 0.00782 0.00212
F3 -0.00076 0.00335 0.00887
F4 -0.00263 0.00439 -0.00440
F5 -0.02464 -0.00611 -0.03095
F6 0.00324 0.00383 -0.00604
F7 -0.00285 0.00495 0.00264
F8 0.00675 0.00326 0.00364
F9 0.00061 0.00271 -0.00696
F10 0.00038 -0.00021 0.00089
F11 0.00158 0.00272 0.00361
F12 -0.00007 -0.00064 0.00391
F13 0.00552 0.00729 0.00522
F14 0.02087 -0.03966 -0.03226
F15 0.00326 0.00672 -0.00394
F16 -0.00041 0.00291 0.00020
F17 -0.00118 0.00457 -0.00141
F18 0.01624 0.02788 -0.08473
F19 0.00051 0.00263 -0.00433
F20 -0.00019 0.00094 0.00049
F21 0.00918 -0.00738 0.00706
F22 0.00056 -0.00029 -0.00177
F23 0.00069 -0.00041 0.00222
F24 0.02326 -0.04236 -0.02399
F25 0.00259 0.00702 -0.00480
F26 0.00023 -0.01371 0.00280
F27 -0.00586 0.00114 0.01438
F28 0.00595 0.00353 0.00524
F29 0.00078 0.03446 -0.07075
F30 -0.00091 -0.00189 0.00515
F31 -0.00674 -0.00624 0.00382
F32 0.00286 0.00167 0.00668
F33 0.00067 -0.00277 -0.00055
F34 -0.00396 0.00492 -0.00417
F35 -0.02752 -0.01040 -0.02873
F36 0.01075 -0.00510 0.01118
F37 0.01136 -0.01028 -0.01877
F38 -0.00297 -0.00081 0.00322
F39 0.00161 -0.00528 -0.01726
F40 -0.00105 -0.00004 0.00188
V1 -0.00056 -0.01452 -0.00736
V2 -0.04361 0.02860 -0.04796
Co1 0.00415 -0.00846 -0.05346
Co2 0.00228 -0.01806 0.03917
Co3 0.00028 -0.00619 -0.01644
Co4 -0.00264 -0.01492 -0.00956
Co5 -0.00404 -0.01262 0.01328
Co6 0.00067 -0.00033 0.00239
Co7 0.00208 -0.02162 0.03192
Co8 0.00074 0.00207 -0.01217
Co9 -0.00165 0.01188 0.00198
Co10 0.00360 0.06609 0.30479
```

### The modes' shifts

Each relaxed mode's eigenvector was applied to the two cells' dynamical matrices, which gives its frequency in each to first order and keeps the modes paired. The bulk modulus from the two cells is 0.5330/0.02400 = 22.2 GPa. For the highest mode the slope is (809.09 − 809.09)/0.5330 = 0.01 cm⁻¹ per GPa, and its Grüneisen parameter, the modulus times the slope over the frequency, is 22.2 × 0.01/809.4 = 0.00. An error bar is half the difference between the slopes from squeezing and from stretching, so it holds both the noise and the curvature.

| cm⁻¹ | Symmetry | Squeezed | Stretched | Slope (cm⁻¹ per GPa) | Grüneisen parameter | Kinetic energy and motion |
| --- | --- | --- | --- | --- | --- | --- |
| 38.68 | A | 39.27 | 38.31 | 1.80 ± 0.42 | 1.03 | F 60%, Co 22%, V 17% |
| 44.99 | A | 45.84 | 44.25 | 2.98 ± 0.21 | 1.47 | F 53%, Co 36% |
| 49.55 | A | 51.16 | 48.52 | 4.95 ± 1.07 | 2.22 | F 67%, V 18%, Co 15% |
| 51.33 | A | 53.29 | 49.70 | 6.74 ± 0.61 | 2.92 | F 70%, V 21% |
| 59.95 | A | 60.55 | 59.60 | 1.80 ± 0.45 | 0.67 | F 64%, Co 28% |
| 63.84 | A | 64.60 | 63.54 | 2.00 ± 0.88 | 0.70 | F 72%, Co 18% |
| 67.99 | A | 69.07 | 67.20 | 3.52 ± 0.52 | 1.15 | F 62%, Co 25% |
| 73.17 | A | 75.25 | 72.12 | 5.86 ± 1.91 | 1.78 | F 92% |
| 78.01 | A | 78.87 | 77.74 | 2.12 ± 1.12 | 0.60 | F 79%, Co 19% |
| 85.49 | A | 86.10 | 85.21 | 1.67 ± 0.63 | 0.43 | F 74%, Co 22% |
| 86.07 | A | 88.24 | 84.50 | 7.03 ± 1.08 | 1.81 | F 63%, Co 34% |
| 92.59 | A | 93.62 | 92.11 | 2.84 ± 1.01 | 0.68 | F 82% |
| 94.49 | A | 96.39 | 92.81 | 6.73 ± 0.39 | 1.58 | F 52%, Co 45% |
| 96.82 | A | 99.57 | 94.67 | 9.18 ± 1.08 | 2.11 | F 70%, Co 26% |
| 100.48 | A | 102.95 | 98.62 | 8.13 ± 1.12 | 1.80 | F 89% |
| 103.23 | A | 105.82 | 101.01 | 9.03 ± 0.64 | 1.94 | F 79%, Co 15% |
| 106.71 | A | 108.93 | 105.08 | 7.23 ± 1.08 | 1.51 | F 83% |
| 109.10 | A | 110.36 | 108.15 | 4.14 ± 0.54 | 0.84 | F 72%, Co 24% |
| 113.75 | A | 115.14 | 112.76 | 4.47 ± 0.73 | 0.87 | F 73%, Co 23% |
| 117.94 | A | 119.99 | 116.33 | 6.85 ± 0.81 | 1.29 | F 76%, Co 20% |
| 122.17 | A | 123.49 | 121.16 | 4.36 ± 0.57 | 0.79 | F 72%, Co 27% |
| 124.72 | A | 126.28 | 123.41 | 5.38 ± 0.42 | 0.96 | F 77%, Co 21% |
| 125.27 | A | 126.80 | 123.95 | 5.35 ± 0.38 | 0.95 | F 81%, Co 17% |
| 128.03 | A | 129.40 | 126.82 | 4.84 ± 0.28 | 0.84 | F 74%, Co 25% |
| 131.49 | A | 133.08 | 130.15 | 5.49 ± 0.45 | 0.93 | F 69%, Co 30% |
| 135.73 | A | 136.86 | 134.75 | 3.95 ± 0.24 | 0.65 | F 79%, Co 20% |
| 137.99 | A | 139.91 | 136.38 | 6.62 ± 0.56 | 1.07 | F 87% |
| 139.22 | A | 141.20 | 137.43 | 7.06 ± 0.31 | 1.13 | F 89% |
| 142.05 | A | 143.03 | 141.26 | 3.32 ± 0.33 | 0.52 | F 73%, Co 25% |
| 144.13 | A | 146.41 | 142.10 | 8.09 ± 0.44 | 1.25 | F 81%, Co 15% |
| 149.52 | A | 149.38 | 149.37 | 0.01 ± 0.56 | 0.00 | F 73%, Co 26% |
| 151.35 | A | 151.90 | 150.95 | 1.77 ± 0.29 | 0.26 | F 67%, Co 33% |
| 152.92 | A | 154.72 | 151.38 | 6.27 ± 0.47 | 0.91 | F 83%, Co 17% |
| 154.33 | A | 155.09 | 153.73 | 2.54 ± 0.28 | 0.37 | F 68%, Co 31% |
| 161.13 | A | 161.94 | 160.48 | 2.73 ± 0.29 | 0.38 | F 74%, Co 24% |
| 163.41 | A | 164.76 | 162.28 | 4.65 ± 0.38 | 0.63 | F 86% |
| 163.77 | A | 164.75 | 162.96 | 3.36 ± 0.29 | 0.46 | F 84% |
| 170.10 | A | 170.46 | 169.84 | 1.16 ± 0.19 | 0.15 | F 88% |
| 171.28 | A | 171.18 | 171.33 | -0.27 ± 0.10 | -0.04 | F 67%, Co 32% |
| 173.99 | A | 175.34 | 172.85 | 4.68 ± 0.36 | 0.60 | F 82%, Co 18% |
| 174.91 | A | 175.78 | 174.19 | 2.98 ± 0.30 | 0.38 | F 76%, Co 22% |
| 176.41 | A | 176.82 | 176.11 | 1.35 ± 0.19 | 0.17 | F 75%, Co 24% |
| 178.37 | A | 179.29 | 177.77 | 2.86 ± 0.60 | 0.36 | F 80%, Co 19% |
| 181.38 | A | 183.54 | 179.69 | 7.23 ± 0.84 | 0.89 | F 91% |
| 184.70 | A | 186.24 | 183.38 | 5.36 ± 0.39 | 0.64 | F 81%, Co 19% |
| 186.15 | A | 187.18 | 185.28 | 3.57 ± 0.29 | 0.43 | F 85%, Co 15% |
| 189.15 | A | 189.67 | 188.71 | 1.80 ± 0.16 | 0.21 | F 70%, Co 29% |
| 190.67 | A | 191.77 | 189.67 | 3.95 ± 0.19 | 0.46 | F 75%, Co 24% |
| 193.71 | A | 194.36 | 193.20 | 2.18 ± 0.26 | 0.25 | F 74%, Co 24% |
| 198.76 | A | 199.32 | 198.40 | 1.73 ± 0.39 | 0.19 | F 79%, Co 20% |
| 202.39 | A | 202.67 | 202.18 | 0.91 ± 0.13 | 0.10 | F 76%, Co 23% |
| 204.07 | A | 204.80 | 203.39 | 2.63 ± 0.06 | 0.29 | F 83%, Co 17% |
| 204.31 | A | 204.60 | 204.23 | 0.71 ± 0.41 | 0.08 | F 82%, Co 16% |
| 205.48 | A | 205.95 | 204.99 | 1.80 ± 0.04 | 0.19 | F 76%, Co 22% |
| 211.30 | A | 211.75 | 210.97 | 1.46 ± 0.22 | 0.15 | F 67%, Co 27% |
| 212.33 | A | 213.08 | 211.77 | 2.45 ± 0.33 | 0.26 | F 76%, Co 20% |
| 216.62 | A | 217.37 | 216.01 | 2.56 ± 0.24 | 0.26 | F 70%, Co 22% |
| 218.47 | A | 219.51 | 217.73 | 3.34 ± 0.55 | 0.34 | F 73%, Co 21% |
| 220.06 | A | 220.29 | 219.96 | 0.62 ± 0.22 | 0.06 | F 76%, Co 22% |
| 225.88 | A | 226.77 | 225.12 | 3.10 ± 0.24 | 0.31 | F 86% |
| 228.31 | A | 229.17 | 227.55 | 3.04 ± 0.19 | 0.30 | F 90% |
| 230.07 | A | 230.89 | 229.32 | 2.95 ± 0.11 | 0.28 | F 78%, Co 21% |
| 235.12 | A | 236.36 | 234.02 | 4.39 ± 0.24 | 0.42 | F 79%, Co 19% |
| 236.30 | A | 237.14 | 235.53 | 3.01 ± 0.13 | 0.28 | F 87% |
| 240.41 | A | 241.27 | 239.60 | 3.14 ± 0.10 | 0.29 | F 71%, Co 28% |
| 241.32 | A | 241.79 | 240.80 | 1.86 ± 0.12 | 0.17 | F 62%, Co 38% |
| 245.26 | A | 245.64 | 244.86 | 1.45 ± 0.06 | 0.13 | F 82% |
| 247.53 | A | 248.77 | 246.38 | 4.49 ± 0.13 | 0.40 | F 79%, Co 20% |
| 250.50 | A | 253.10 | 248.14 | 9.31 ± 0.42 | 0.83 | F 92% |
| 252.96 | A | 254.61 | 251.46 | 5.90 ± 0.25 | 0.52 | F 92% |
| 257.05 | A | 257.72 | 256.61 | 2.07 ± 0.43 | 0.18 | F 76%, Co 16% |
| 259.89 | A | 260.93 | 258.91 | 3.79 ± 0.11 | 0.32 | F 70%, Co 21% |
| 260.98 | A | 262.45 | 259.68 | 5.20 ± 0.28 | 0.44 | F 80% |
| 264.12 | A | 265.67 | 262.97 | 5.07 ± 0.73 | 0.43 | F 83% |
| 268.74 | A | 269.70 | 267.87 | 3.43 ± 0.14 | 0.28 | F 78%, Co 15% |
| 273.80 | A | 275.51 | 272.16 | 6.30 ± 0.09 | 0.51 | F 86% |
| 274.58 | A | 275.16 | 274.07 | 2.04 ± 0.11 | 0.17 | F 79%, Co 20% |
| 276.61 | A | 278.14 | 275.13 | 5.65 ± 0.07 | 0.45 | F 84%, Co 16% |
| 280.87 | A | 282.48 | 279.28 | 6.00 ± 0.02 | 0.47 | F 90% |
| 290.95 | A | 291.98 | 289.98 | 3.74 ± 0.09 | 0.29 | F 84% |
| 294.43 | A | 295.58 | 293.40 | 4.10 ± 0.21 | 0.31 | F 73%, Co 20% |
| 295.59 | A | 296.61 | 294.68 | 3.61 ± 0.19 | 0.27 | F 76% |
| 299.01 | A | 300.77 | 297.39 | 6.35 ± 0.22 | 0.47 | F 89% |
| 303.78 | A | 304.73 | 303.07 | 3.11 ± 0.44 | 0.23 | F 82% |
| 305.04 | A | 306.47 | 303.71 | 5.17 ± 0.15 | 0.38 | F 89% |
| 305.71 | A | 306.46 | 305.04 | 2.66 ± 0.13 | 0.19 | F 83% |
| 307.64 | A | 308.58 | 306.79 | 3.36 ± 0.16 | 0.24 | F 87% |
| 310.54 | A | 312.03 | 309.03 | 5.62 ± 0.08 | 0.40 | F 89% |
| 311.76 | A | 312.85 | 310.74 | 3.96 ± 0.12 | 0.28 | F 74% |
| 316.79 | A | 317.96 | 315.63 | 4.37 ± 0.03 | 0.31 | F 82%, Co 16% |
| 318.66 | A | 319.96 | 317.46 | 4.68 ± 0.18 | 0.33 | F 75%, Co 17% |
| 320.16 | A | 321.88 | 318.49 | 6.36 ± 0.05 | 0.44 | F 73%, Co 22% |
| 321.88 | A | 324.28 | 319.70 | 8.60 ± 0.36 | 0.59 | F 79%, Co 20% |
| 326.18 | A | 327.86 | 324.47 | 6.35 ± 0.08 | 0.43 | F 76%, Co 23% |
| 328.20 | A | 330.25 | 326.19 | 7.63 ± 0.03 | 0.52 | F 80%, Co 20% |
| 330.06 | A | 332.03 | 328.15 | 7.28 ± 0.09 | 0.49 | F 81%, Co 18% |
| 333.38 | A | 335.00 | 331.86 | 5.89 ± 0.15 | 0.39 | F 88% |
| 335.57 | A | 337.11 | 334.08 | 5.68 ± 0.07 | 0.38 | F 82%, Co 17% |
| 340.71 | A | 342.29 | 339.03 | 6.12 ± 0.22 | 0.40 | F 67%, Co 33%; stretches Co–F |
| 343.86 | A | 346.11 | 341.64 | 8.37 ± 0.01 | 0.54 | F 72%, Co 27% |
| 349.05 | A | 351.37 | 346.77 | 8.61 ± 0.03 | 0.55 | F 70%, Co 29% |
| 350.61 | A | 352.34 | 348.88 | 6.48 ± 0.04 | 0.41 | F 68%, Co 31% |
| 360.53 | A | 363.87 | 357.59 | 11.79 ± 0.67 | 0.73 | F 59%, Co 41%; stretches Co–F |
| 364.89 | A | 367.62 | 362.27 | 10.04 ± 0.14 | 0.61 | F 77%, Co 20% |
| 372.64 | A | 374.83 | 370.51 | 8.11 ± 0.05 | 0.48 | F 65%, Co 33%; stretches Co–F |
| 376.21 | A | 378.18 | 374.25 | 7.38 ± 0.05 | 0.44 | F 63%, Co 35% |
| 377.64 | A | 379.98 | 375.35 | 8.67 ± 0.05 | 0.51 | F 60%, Co 38% |
| 390.87 | A | 393.04 | 388.59 | 8.35 ± 0.24 | 0.47 | Co 51%, F 47%; stretches Co–F |
| 393.74 | A | 396.15 | 391.33 | 9.04 ± 0.06 | 0.51 | Co 58%, F 41%; stretches Co–F |
| 396.79 | A | 398.31 | 395.23 | 5.78 ± 0.14 | 0.32 | F 57%, Co 42%; stretches Co–F |
| 399.73 | A | 401.60 | 397.83 | 7.08 ± 0.11 | 0.39 | F 66%, Co 34%; stretches Co–F |
| 402.86 | A | 405.56 | 400.12 | 10.22 ± 0.15 | 0.56 | Co 56%, F 44%; stretches Co–F |
| 416.40 | A | 418.03 | 414.55 | 6.52 ± 0.44 | 0.35 | F 90%; stretches Co–F |
| 419.67 | A | 421.90 | 417.29 | 8.64 ± 0.34 | 0.46 | F 52%, Co 47%; stretches Co–F |
| 429.20 | A | 430.45 | 427.60 | 5.35 ± 0.69 | 0.28 | F 93%; stretches Co–F |
| 439.40 | A | 443.52 | 435.09 | 15.81 ± 0.43 | 0.80 | F 88%; stretches Co–F |
| 443.83 | A | 449.08 | 438.58 | 19.70 ± 0.13 | 0.99 | F 90%; stretches Co–F |
| 454.11 | A | 455.78 | 452.25 | 6.62 ± 0.43 | 0.32 | F 98%; stretches Co–F |
| 467.53 | A | 468.52 | 466.37 | 4.04 ± 0.32 | 0.19 | F 86%; stretches Co–F |
| 471.97 | A | 475.28 | 468.29 | 13.10 ± 0.76 | 0.62 | F 87%; stretches Co–F |
| 486.20 | A | 488.14 | 484.05 | 7.68 ± 0.45 | 0.35 | F 88%; stretches Co–F |
| 488.01 | A | 490.79 | 484.31 | 12.17 ± 1.80 | 0.55 | F 85%; stretches Co–F |
| 493.65 | A | 494.96 | 492.03 | 5.49 ± 0.60 | 0.25 | F 86%; stretches Co–F |
| 495.94 | A | 496.60 | 495.20 | 2.63 ± 0.18 | 0.12 | F 86%; stretches Co–F |
| 507.62 | A | 509.87 | 505.24 | 8.68 ± 0.30 | 0.38 | F 83%, Co 17%; stretches Co–F |
| 511.87 | A | 513.55 | 509.97 | 6.72 ± 0.46 | 0.29 | F 83%, Co 17%; stretches Co–F |
| 513.04 | A | 515.00 | 510.86 | 7.77 ± 0.45 | 0.34 | F 84%, Co 16%; stretches Co–F |
| 516.81 | A | 518.80 | 514.63 | 7.81 ± 0.41 | 0.34 | F 84%, Co 16%; stretches Co–F |
| 519.14 | A | 520.82 | 517.30 | 6.60 ± 0.35 | 0.28 | F 82%, Co 18%; stretches Co–F |
| 529.45 | A | 530.80 | 527.93 | 5.39 ± 0.35 | 0.23 | F 82%, Co 18%; stretches Co–F |
| 531.27 | A | 532.49 | 529.93 | 4.81 ± 0.27 | 0.20 | F 81%, Co 19%; stretches Co–F |
| 533.62 | A | 534.87 | 532.29 | 4.84 ± 0.18 | 0.20 | F 76%, Co 24%; stretches Co–F |
| 544.54 | A | 546.12 | 542.84 | 6.15 ± 0.25 | 0.25 | F 77%, Co 23%; stretches Co–F |
| 549.84 | A | 551.45 | 548.11 | 6.26 ± 0.27 | 0.25 | F 79%, Co 21%; stretches Co–F |
| 567.60 | A | 568.95 | 566.11 | 5.32 ± 0.30 | 0.21 | F 88%; stretches Co–F |
| 581.52 | A | 582.87 | 580.09 | 5.21 ± 0.20 | 0.20 | F 94%; stretches Co–F |
| 601.98 | A | 603.15 | 600.73 | 4.55 ± 0.20 | 0.17 | F 83%, Co 17%; stretches Co–F |
| 605.30 | A | 606.50 | 603.97 | 4.75 ± 0.26 | 0.17 | F 76%, Co 24%; stretches Co–F |
| 619.15 | A | 620.96 | 617.19 | 7.07 ± 0.35 | 0.25 | F 93%; stretches Co–F |
| 624.22 | A | 625.46 | 622.89 | 4.82 ± 0.19 | 0.17 | F 87%; stretches Co–F |
| 629.99 | A | 630.84 | 629.01 | 3.44 ± 0.26 | 0.12 | F 98%; stretches Co–F |
| 642.20 | A | 643.17 | 641.11 | 3.87 ± 0.24 | 0.13 | F 83%, Co 17%; stretches Co–F |
| 647.58 | A | 648.67 | 646.35 | 4.34 ± 0.29 | 0.15 | F 85%, Co 15%; stretches Co–F |
| 686.95 | A | 686.97 | 686.53 | 0.83 ± 0.78 | 0.03 | F 94%; stretches V–F |
| 691.19 | A | 691.50 | 690.38 | 2.10 ± 0.97 | 0.07 | F 94%; stretches V–F |
| 710.80 | A | 711.29 | 709.95 | 2.51 ± 0.72 | 0.08 | F 77%, Co 22%; stretches Co–F |
| 725.89 | A | 726.69 | 724.71 | 3.72 ± 0.74 | 0.11 | F 76%, Co 24%; stretches Co–F |
| 752.62 | A | 751.87 | 752.83 | -1.80 ± 1.03 | -0.05 | F 59%, V 40%; stretches V–F |
| 769.51 | A | 769.85 | 768.73 | 2.09 ± 0.82 | 0.06 | F 68%, V 32%; stretches V–F |
| 780.04 | A | 780.30 | 779.33 | 1.82 ± 0.84 | 0.05 | F 75%, V 24%; stretches V–F |
| 780.39 | A | 780.70 | 779.64 | 2.00 ± 0.85 | 0.06 | F 69%, V 31%; stretches V–F |
| 798.28 | A | 798.80 | 797.26 | 2.90 ± 0.96 | 0.08 | F 73%, V 26%; stretches V–F |
| 809.37 | A | 809.09 | 809.09 | 0.01 ± 1.07 | 0.00 | F 57%, V 42%; stretches V–F |

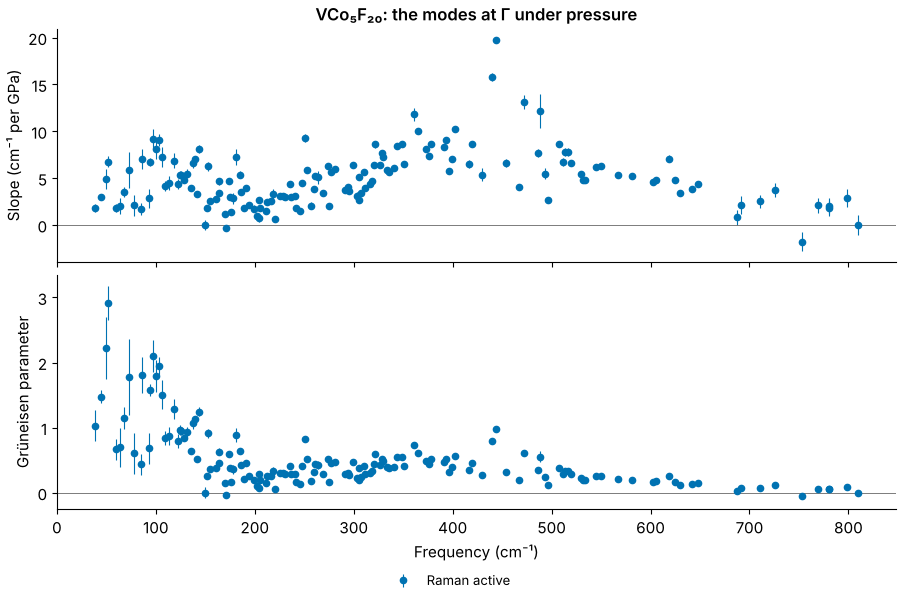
The slope with pressure (top) and the Grüneisen parameter (bottom) of each mode at Γ of polymorph S1 of VCo5F20. An error bar is half the difference between the slopes from squeezing and from stretching.

The error bars are numerical, and rounded up. They leave out the functional's own error, which is usually the larger, and all effects of temperature.


```
Our DFT code, r²SCAN+rVV10+U with spin, the forces in the squeezed cell: 52 atoms (P1 at rest), 5×3×2 k-points, 500 eV, 8 s (median of 313 runs) on one NVIDIA H100 GPU
Our DFT code, r²SCAN+rVV10+U with spin, the forces in the stretched cell: 52 atoms (P1 at rest), 5×3×2 k-points, 500 eV, 8 s (median of 313 runs) on one NVIDIA H100 GPU
```

## The linear electro-optic effect: polymorph S1 of VCo5F20

The modes are from r²SCAN+rVV10 with a Hubbard U of 4.76 eV on Co, and the response to a field from HSE06, in our DFT code. The log of the vibrations tells of the spins and the U.

A field changes the inverse of ε∞ by r times the field, which is the linear electro-optic effect. In a field too fast for the crystal to change its shape, r has two parts. The electrons' is −4d/n⁴ along a principal axis, from the second-harmonic tensor d that was calculated with the piezoelectricity. In pm/V, with the light's pairs xx, yy, zz, yz, xz and xy as rows and the field along x, y and z as columns, it is:

```
 0.034   0.021  -0.082
-0.049  -0.011  -0.094
 0.109   0.015  -0.406
 0.024  -0.097   0.014
-0.085   0.025   0.101
 0.020  -0.051   0.024
```

The ions' part comes from modes that both carry a dipole p and have a Raman tensor R. A field E moves the mode by p·E/ω², which changes ε∞ by 4πR/V times that. The dipoles and tensors are those calculated for the infrared and Raman spectra. Each mode gives the following to r₂₃, the largest entry of the whole, and to its own largest entry, in pm/V:

| cm⁻¹ | Symmetry | Size of p (e/√amu) | Size of R (Å²/√amu) | To r₂₃ | Its largest |
| --- | --- | --- | --- | --- | --- |
| 38.7 | A | 0.0183 | 0.228 | -0.0287 | 0.0987 |
| 45.0 | A | 0.0139 | 0.182 | 0.0060 | 0.0456 |
| 49.5 | A | 0.0359 | 0.155 | -0.0048 | 0.0637 |
| 51.3 | A | 0.0186 | 0.183 | 0.0035 | 0.0469 |
| 60.0 | A | 0.0232 | 0.187 | 0.0000 | 0.0699 |
| 63.8 | A | 0.0257 | 0.155 | 0.0007 | 0.0378 |
| 68.0 | A | 0.0300 | 0.126 | 0.0006 | 0.0229 |
| 73.2 | A | 0.0582 | 0.298 | -0.0225 | 0.1732 |
| 78.0 | A | 0.0916 | 0.315 | 0.0030 | 0.2153 |
| 85.5 | A | 0.0301 | 0.278 | 0.0016 | 0.0629 |
| 86.1 | A | 0.0941 | 0.272 | -0.0890 | 0.1150 |
| 92.6 | A | 0.0318 | 0.382 | -0.0114 | 0.0460 |
| 94.5 | A | 0.0633 | 0.370 | -0.0389 | 0.1455 |
| 96.8 | A | 0.0753 | 0.516 | -0.0309 | 0.1873 |
| 100.5 | A | 0.0470 | 0.257 | -0.0511 | 0.0511 |
| 103.2 | A | 0.0834 | 0.683 | -0.0751 | 0.2712 |
| 106.7 | A | 0.0647 | 0.604 | -0.0081 | 0.1667 |
| 109.1 | A | 0.0567 | 0.194 | 0.0029 | 0.0255 |
| 113.8 | A | 0.0727 | 0.330 | -0.0067 | 0.0719 |
| 117.9 | A | 0.0692 | 0.225 | 0.0102 | 0.0325 |
| 122.2 | A | 0.0967 | 0.249 | -0.0293 | 0.0706 |
| 124.7 | A | 0.0907 | 0.255 | 0.0200 | 0.0468 |
| 125.3 | A | 0.0813 | 0.216 | -0.0250 | 0.0471 |
| 128.0 | A | 0.0674 | 0.113 | 0.0007 | 0.0178 |
| 131.5 | A | 0.0398 | 0.268 | -0.0009 | 0.0263 |
| 135.7 | A | 0.0542 | 0.308 | -0.0008 | 0.0536 |
| 138.0 | A | 0.0599 | 0.218 | -0.0011 | 0.0355 |
| 139.2 | A | 0.0267 | 0.196 | 0.0027 | 0.0076 |
| 142.1 | A | 0.1213 | 0.304 | 0.0037 | 0.0772 |
| 144.1 | A | 0.1129 | 0.229 | 0.0002 | 0.0426 |
| 149.5 | A | 0.0339 | 0.187 | 0.0064 | 0.0147 |
| 151.3 | A | 0.1043 | 0.105 | 0.0000 | 0.0288 |
| 152.9 | A | 0.0708 | 0.342 | 0.0126 | 0.0322 |
| 154.3 | A | 0.1212 | 0.178 | -0.0008 | 0.0374 |
| 161.1 | A | 0.0705 | 0.184 | 0.0115 | 0.0289 |
| 163.4 | A | 0.0986 | 0.249 | -0.0123 | 0.0266 |
| 163.8 | A | 0.2022 | 0.430 | -0.1282 | 0.1282 |
| 170.1 | A | 0.2653 | 0.403 | -0.1696 | 0.1696 |
| 171.3 | A | 0.1153 | 0.262 | -0.0210 | 0.0481 |
| 174.0 | A | 0.1426 | 0.082 | -0.0013 | 0.0139 |
| 174.9 | A | 0.1605 | 0.305 | -0.0732 | 0.0732 |
| 176.4 | A | 0.3152 | 0.208 | -0.0087 | 0.0880 |
| 178.4 | A | 0.2750 | 0.114 | -0.0013 | 0.0366 |
| 181.4 | A | 0.2302 | 0.271 | -0.0008 | 0.0846 |
| 184.7 | A | 0.0495 | 0.236 | 0.0009 | 0.0160 |
| 186.1 | A | 0.1599 | 0.558 | -0.0782 | 0.1249 |
| 189.1 | A | 0.2277 | 0.215 | 0.0103 | 0.0560 |
| 190.7 | A | 0.1363 | 0.249 | -0.0008 | 0.0478 |
| 193.7 | A | 0.1145 | 0.511 | 0.0038 | 0.0966 |
| 198.8 | A | 0.0930 | 0.265 | 0.0035 | 0.0266 |
| 202.4 | A | 0.0948 | 0.444 | 0.0552 | 0.0552 |
| 204.1 | A | 0.1387 | 0.495 | 0.0380 | 0.1017 |
| 204.3 | A | 0.3085 | 0.316 | 0.0284 | 0.0600 |
| 205.5 | A | 0.1552 | 0.368 | -0.0147 | 0.0883 |
| 211.3 | A | 0.5630 | 0.432 | 0.0130 | 0.3746 |
| 212.3 | A | 0.5759 | 0.332 | -0.0236 | 0.2156 |
| 216.6 | A | 0.1431 | 0.159 | 0.0024 | 0.0168 |
| 218.5 | A | 0.4278 | 0.553 | -0.2105 | 0.2744 |
| 220.1 | A | 0.4332 | 0.298 | -0.0140 | 0.1202 |
| 225.9 | A | 0.0964 | 0.123 | -0.0031 | 0.0098 |
| 228.3 | A | 0.2804 | 0.532 | 0.0269 | 0.1460 |
| 230.1 | A | 0.2510 | 0.301 | -0.0032 | 0.0708 |
| 235.1 | A | 0.1488 | 0.201 | -0.0137 | 0.0201 |
| 236.3 | A | 0.3819 | 0.536 | 0.0613 | 0.1638 |
| 240.4 | A | 0.3533 | 0.134 | 0.0005 | 0.0381 |
| 241.3 | A | 0.4688 | 0.219 | -0.0009 | 0.1065 |
| 245.3 | A | 0.2402 | 0.574 | -0.0657 | 0.1310 |
| 247.5 | A | 0.1216 | 0.491 | 0.0001 | 0.0401 |
| 250.5 | A | 0.1345 | 0.962 | -0.0527 | 0.0983 |
| 253.0 | A | 0.0761 | 0.914 | -0.0434 | 0.0492 |
| 257.1 | A | 0.5322 | 0.565 | -0.0062 | 0.2514 |
| 259.9 | A | 0.3298 | 0.338 | -0.0026 | 0.0662 |
| 261.0 | A | 0.3386 | 0.303 | 0.0051 | 0.0828 |
| 264.1 | A | 0.2567 | 0.540 | 0.0003 | 0.0932 |
| 268.7 | A | 0.4513 | 0.412 | -0.0005 | 0.1826 |
| 273.8 | A | 0.1806 | 0.170 | -0.0001 | 0.0229 |
| 274.6 | A | 0.1796 | 0.165 | 0.0007 | 0.0215 |
| 276.6 | A | 0.3346 | 0.569 | 0.0171 | 0.1057 |
| 280.9 | A | 0.2201 | 0.168 | -0.0005 | 0.0218 |
| 291.0 | A | 0.2973 | 0.500 | 0.0293 | 0.1120 |
| 294.4 | A | 0.3300 | 0.239 | 0.0234 | 0.0339 |
| 295.6 | A | 0.2135 | 0.248 | 0.0147 | 0.0301 |
| 299.0 | A | 0.0315 | 0.856 | -0.0002 | 0.0142 |
| 303.8 | A | 0.1501 | 1.174 | -0.0055 | 0.0846 |
| 305.0 | A | 0.0551 | 0.435 | 0.0062 | 0.0071 |
| 305.7 | A | 0.1334 | 0.269 | 0.0126 | 0.0126 |
| 307.6 | A | 0.2100 | 0.665 | -0.0217 | 0.0703 |
| 310.5 | A | 0.0669 | 0.300 | 0.0030 | 0.0056 |
| 311.8 | A | 0.3069 | 0.446 | -0.0066 | 0.0628 |
| 316.8 | A | 0.1618 | 0.402 | -0.0159 | 0.0184 |
| 318.7 | A | 0.2339 | 0.553 | -0.0086 | 0.0453 |
| 320.2 | A | 0.0641 | 0.489 | 0.0032 | 0.0142 |
| 321.9 | A | 0.1657 | 0.644 | 0.0007 | 0.0503 |
| 326.2 | A | 0.2653 | 0.360 | 0.0003 | 0.0342 |
| 328.2 | A | 0.1928 | 0.602 | 0.0056 | 0.0559 |
| 330.1 | A | 0.1545 | 0.463 | 0.0001 | 0.0339 |
| 333.4 | A | 0.1244 | 0.386 | 0.0001 | 0.0169 |
| 335.6 | A | 0.1245 | 0.577 | -0.0036 | 0.0332 |
| 340.7 | A | 0.2255 | 0.306 | -0.0069 | 0.0270 |
| 343.9 | A | 0.3094 | 0.311 | 0.0000 | 0.0405 |
| 349.1 | A | 0.0881 | 0.232 | -0.0005 | 0.0067 |
| 350.6 | A | 0.1932 | 0.479 | 0.0067 | 0.0423 |
| 360.5 | A | 0.3657 | 0.453 | 0.0000 | 0.0615 |
| 364.9 | A | 0.0945 | 0.259 | -0.0002 | 0.0070 |
| 372.6 | A | 0.5514 | 0.690 | -0.0900 | 0.1740 |
| 376.2 | A | 0.0676 | 0.366 | -0.0039 | 0.0062 |
| 377.6 | A | 0.1347 | 0.192 | 0.0001 | 0.0068 |
| 390.9 | A | 0.8195 | 0.297 | 0.0596 | 0.0887 |
| 393.7 | A | 0.3207 | 0.163 | -0.0001 | 0.0163 |
| 396.8 | A | 0.2256 | 0.390 | 0.0242 | 0.0242 |
| 399.7 | A | 0.1566 | 0.446 | 0.0042 | 0.0162 |
| 402.9 | A | 0.0715 | 0.165 | 0.0003 | 0.0027 |
| 416.4 | A | 0.1276 | 0.532 | 0.0001 | 0.0175 |
| 419.7 | A | 0.1883 | 0.482 | -0.0212 | 0.0212 |
| 429.2 | A | 0.2834 | 1.027 | -0.0663 | 0.0663 |
| 439.4 | A | 0.2334 | 0.574 | -0.0007 | 0.0285 |
| 443.8 | A | 0.1227 | 0.406 | 0.0000 | 0.0092 |
| 454.1 | A | 0.1458 | 2.317 | 0.0435 | 0.0956 |
| 467.5 | A | 0.5798 | 0.510 | 0.0001 | 0.0660 |
| 472.0 | A | 0.4558 | 0.785 | -0.0007 | 0.0729 |
| 486.2 | A | 0.3796 | 0.319 | 0.0000 | 0.0246 |
| 488.0 | A | 0.2438 | 0.575 | 0.0029 | 0.0369 |
| 493.6 | A | 0.7978 | 0.233 | 0.0003 | 0.0311 |
| 495.9 | A | 0.7751 | 0.704 | -0.0057 | 0.1155 |
| 507.6 | A | 0.5301 | 0.650 | 0.0006 | 0.0684 |
| 511.9 | A | 0.4937 | 0.278 | 0.0006 | 0.0195 |
| 513.0 | A | 0.5597 | 0.405 | 0.0008 | 0.0408 |
| 516.8 | A | 0.9848 | 0.399 | -0.0117 | 0.0847 |
| 519.1 | A | 0.1460 | 0.278 | -0.0021 | 0.0047 |
| 529.5 | A | 1.2506 | 0.635 | -0.0986 | 0.1666 |
| 531.3 | A | 0.8869 | 0.651 | -0.1107 | 0.1107 |
| 533.6 | A | 0.2005 | 0.434 | -0.0047 | 0.0104 |
| 544.5 | A | 1.3726 | 0.183 | 0.0005 | 0.0336 |
| 549.8 | A | 1.2309 | 0.628 | 0.0343 | 0.1294 |
| 567.6 | A | 0.8837 | 1.598 | -0.1471 | 0.2027 |
| 581.5 | A | 0.4304 | 0.363 | -0.0004 | 0.0219 |
| 602.0 | A | 0.2061 | 0.275 | 0.0025 | 0.0061 |
| 605.3 | A | 0.7931 | 2.010 | 0.2185 | 0.2185 |
| 619.2 | A | 0.1513 | 0.895 | 0.0000 | 0.0164 |
| 624.2 | A | 0.2948 | 1.101 | 0.0406 | 0.0435 |
| 630.0 | A | 0.0067 | 1.552 | 0.0000 | 0.0011 |
| 642.2 | A | 0.1296 | 0.431 | 0.0006 | 0.0079 |
| 647.6 | A | 0.0787 | 0.183 | 0.0002 | 0.0013 |
| 687.0 | A | 0.1296 | 1.378 | 0.0173 | 0.0173 |
| 691.2 | A | 0.3176 | 2.662 | 0.1030 | 0.1030 |
| 710.8 | A | 0.2384 | 1.475 | 0.0002 | 0.0361 |
| 725.9 | A | 0.3891 | 3.245 | 0.0428 | 0.1729 |
| 752.6 | A | 1.1273 | 0.524 | -0.0001 | 0.0444 |
| 769.5 | A | 0.8295 | 1.688 | -0.0002 | 0.1253 |
| 780.0 | A | 0.3078 | 1.604 | -0.0025 | 0.0336 |
| 780.4 | A | 0.4132 | 0.988 | -0.0003 | 0.0272 |
| 798.3 | A | 0.6841 | 3.967 | -0.0739 | 0.2827 |
| 809.4 | A | 0.0586 | 0.865 | -0.0007 | 0.0032 |

Together with the electrons' part, the tensor at zero strain is:

```
-0.470   0.109  -0.917
-0.068  -0.011  -1.123
 0.683   0.114  -0.182
 0.175   0.182   0.008
 0.282   0.139   0.270
 0.110  -0.342   0.032
```

So r₂₃ is -0.094 from the electrons plus -1.030 from the ions, or -1.123 pm/V. The estimate for d gives an error of 0.001, an error of 0.128 Å² in each atom's Raman slopes 0.053, the tests of the frequencies 0.003 and the error of ε∞ 0.005, which is 0.053 in quadrature. A slow field also strains the crystal, which adds a part that isn't included. The light's frequency is taken as zero.

The error bars are numerical, and rounded up. They leave out the functional's own error, which is usually the larger, and all effects of temperature.

## Photoelasticity: polymorph S1 of VCo5F20

The modes are from r²SCAN+rVV10 with a Hubbard U of 4.76 eV on Co, and the response to a field from HSE06, in our DFT code. The log of the vibrations tells of the spins and the U.

A strain changes the refractive indices. The photoelastic tensor p is the slope of the inverse of ε∞ against the strain.

The relaxed cell was strained in each of the six ways, in both senses, with the atoms held at their fractional places. The stress in GPa, positive in tension, and the forces in eV/Å are from r²SCAN+rVV10 with a Hubbard U of 4.76 eV on Co on a mesh of 5×3×2 k-points. ε∞ is from HSE06 on a mesh of 3×2×1. Shears are engineering strains, and tensors are listed as xx, yy, zz, yz, xz and xy. Our DFT code returned:

```
strain xx +1%
stress 1.8954 1.0012 0.6614 -0.0001 0.0613 0.0003
ε∞ 2.603414 2.610221 2.548501 -0.002705 -0.051287 0.004726
F1 -0.05468 0.02177 0.00087
F2 0.05763 0.01874 0.05010
F3 -0.02269 0.01075 -0.01292
F4 0.03910 0.03383 0.04947
F5 -0.03221 0.03523 -0.05525
F6 0.09279 -0.00347 -0.03295
F7 0.07946 -0.09213 -0.00272
F8 0.07725 0.08967 -0.00546
F9 -0.00528 0.00969 0.00223
F10 -0.10062 -0.00953 -0.02736
F11 -0.05825 -0.02261 -0.00275
F12 0.01135 0.01567 -0.03152
F13 0.11738 0.01963 0.05754
F14 -0.04297 -0.03090 -0.05888
F15 0.03685 -0.03429 0.05008
F16 -0.09361 -0.00220 -0.03587
F17 -0.07143 0.08323 -0.00766
F18 -0.09630 0.00109 -0.03468
F19 -0.00571 -0.01017 0.00394
F20 -0.10049 0.00684 -0.02979
F21 -0.06530 -0.00739 -0.05164
F22 0.11733 -0.01974 0.05735
F23 0.10099 -0.04116 -0.00558
F24 0.03530 0.03437 0.05304
F25 -0.04216 0.03162 -0.05903
F26 -0.07767 -0.08676 -0.00818
F27 -0.25615 0.06180 0.16973
F28 0.22276 0.06413 0.16407
F29 -0.01355 0.01810 0.01739
F30 -0.02293 -0.01163 -0.01034
F31 -0.06508 0.00805 -0.05246
F32 0.10259 0.03986 -0.00437
F33 0.06024 -0.01696 0.05026
F34 -0.03208 -0.03580 -0.05599
F35 0.03589 -0.03417 0.05168
F36 0.24091 -0.06947 0.15849
F37 0.09397 0.00255 -0.03564
F38 -0.28616 -0.06557 0.17313
F39 -0.01341 -0.01659 0.01336
F40 0.01140 -0.01804 -0.03165
V1 0.04672 0.01251 -0.21407
V2 0.00983 0.00440 -0.20899
Co1 0.00158 -0.01644 0.00002
Co2 -0.00046 -0.00970 0.01163
Co3 0.03788 0.10730 -0.05099
Co4 -0.05683 -0.08902 0.00979
Co5 -0.00062 0.01046 0.01634
Co6 -0.06095 0.09060 0.01214
Co7 0.00474 0.00106 0.00240
Co8 0.03973 -0.10403 -0.04868
Co9 0.00018 0.01552 0.00109
Co10 0.00374 -0.00069 -0.00069

strain xx -1%
stress -2.0140 -1.0749 -0.7042 -0.0008 -0.0771 -0.0011
ε∞ 2.590097 2.624551 2.560142 -0.002586 -0.048082 0.004448
F1 0.06069 -0.02467 0.00330
F2 -0.06328 -0.01771 -0.05168
F3 0.02092 -0.00991 0.01389
F4 -0.04530 -0.03328 -0.05331
F5 0.03894 -0.03322 0.05973
F6 -0.09678 0.00238 0.03708
F7 -0.08237 0.09529 0.00210
F8 -0.07839 -0.09320 0.00620
F9 0.00523 -0.00980 -0.00536
F10 0.11215 0.01458 0.03107
F11 0.06455 0.02568 0.00645
F12 -0.01204 -0.01660 0.03388
F13 -0.13126 -0.02623 -0.06290
F14 0.05067 0.02855 0.06292
F15 -0.04493 0.03254 -0.05352
F16 0.09793 0.00377 0.04064
F17 0.07358 -0.08547 0.00875
F18 0.10124 -0.00292 0.04036
F19 0.00564 0.00863 -0.00389
F20 0.11216 -0.01386 0.03176
F21 0.06943 0.00728 0.05402
F22 -0.13114 0.02585 -0.06365
F23 -0.10904 0.04424 -0.00058
F24 -0.04200 -0.03297 -0.05618
F25 0.04914 -0.02963 0.06327
F26 0.07923 0.08965 0.00847
F27 0.26653 -0.06626 -0.18012
F28 -0.23137 -0.06827 -0.17290
F29 0.01497 -0.01942 -0.01997
F30 0.02360 0.01494 0.00916
F31 0.07162 -0.00458 0.05606
F32 -0.10833 -0.04227 -0.00089
F33 -0.06610 0.01648 -0.05262
F34 0.03877 0.03376 0.05992
F35 -0.04288 0.03257 -0.05525
F36 -0.25288 0.07584 -0.17030
F37 -0.09906 -0.00170 0.04112
F38 0.30121 0.07170 -0.18656
F39 0.01405 0.01791 -0.01547
F40 -0.01219 0.01959 0.03408
V1 -0.05117 -0.01601 0.22849
V2 -0.00955 -0.00571 0.22071
Co1 0.00067 0.01838 -0.00121
Co2 0.00098 0.01090 -0.01476
Co3 -0.04108 -0.11569 0.05184
Co4 0.06258 0.09724 -0.00730
Co5 -0.00039 -0.00901 -0.01659
Co6 0.06762 -0.09669 -0.00581
Co7 -0.00489 -0.00071 -0.00242
Co8 -0.04485 0.10870 0.04865
Co9 0.00060 -0.02168 -0.00186
Co10 -0.00347 0.00102 0.00118

strain yy +1%
stress 1.0025 2.0609 0.7068 -0.0001 -0.0593 -0.0009
ε∞ 2.594071 2.627877 2.548697 -0.002652 -0.048495 0.004499
F1 -0.00642 -0.01578 -0.00654
F2 -0.01478 0.07968 0.05857
F3 -0.03098 0.03584 -0.02845
F4 -0.02811 0.10822 0.05850
F5 0.02685 0.09930 -0.05855
F6 0.02704 0.00157 0.00287
F7 0.12348 -0.41934 -0.05987
F8 0.11794 0.42232 -0.06057
F9 -0.00497 0.06454 0.03027
F10 -0.00884 0.08524 -0.02950
F11 -0.00679 0.01668 -0.00973
F12 0.01500 0.07430 -0.10747
F13 0.01066 -0.06267 0.04431
F14 0.02237 -0.09672 -0.06177
F15 -0.02806 -0.10534 0.06056
F16 -0.02973 -0.01628 0.00734
F17 -0.09930 0.40739 -0.08938
F18 -0.02994 0.02027 0.00399
F19 -0.00431 -0.06502 0.03169
F20 -0.00871 -0.09070 -0.03118
F21 -0.00505 -0.06726 -0.05925
F22 0.01044 0.06133 0.04367
F23 0.02618 -0.06341 -0.03938
F24 -0.02839 0.10432 0.06152
F25 0.02167 0.09589 -0.06241
F26 -0.11043 -0.40497 -0.08562
F27 -0.04686 0.04480 0.04227
F28 0.04768 0.04707 0.05229
F29 0.00349 0.05384 -0.00550
F30 -0.03125 -0.03456 -0.03213
F31 -0.00247 0.07220 -0.05817
F32 0.02734 0.06267 -0.03777
F33 -0.01512 -0.07885 0.05698
F34 0.02673 -0.10026 -0.05857
F35 -0.02739 -0.10616 0.06030
F36 0.05382 -0.05304 0.04612
F37 0.02647 -0.00198 0.00404
F38 -0.04892 -0.03342 0.03890
F39 0.00336 -0.05400 -0.00653
F40 0.01724 -0.07881 -0.10504
V1 -0.03127 0.00375 0.13400
V2 -0.01545 -0.01531 0.13747
Co1 -0.00742 0.00936 0.04524
Co2 0.00810 0.00899 -0.01080
Co3 0.01608 0.03200 0.04479
Co4 0.00940 -0.04995 -0.02383
Co5 0.00988 -0.01085 -0.00231
Co6 0.00844 0.05326 -0.02039
Co7 0.00141 0.01561 -0.00540
Co8 0.01867 -0.02724 0.04594
Co9 -0.00813 -0.01437 0.04818
Co10 -0.00060 -0.01414 -0.00366

strain yy -1%
stress -1.0744 -2.1886 -0.7558 0.0007 0.0670 0.0000
ε∞ 2.599330 2.607426 2.559966 -0.002611 -0.050870 0.004707
F1 0.00349 0.01863 0.00881
F2 0.01765 -0.08431 -0.06392
F3 0.03373 -0.04351 0.02725
F4 0.03623 -0.11961 -0.06311
F5 -0.03353 -0.10801 0.06337
F6 -0.02675 -0.00127 -0.00340
F7 -0.13971 0.45565 0.06583
F8 -0.13200 -0.45975 0.06804
F9 0.00565 -0.06619 -0.03646
F10 0.00231 -0.09688 0.03326
F11 0.00373 -0.01977 0.01163
F12 -0.01609 -0.07554 0.11182
F13 -0.00780 0.06762 -0.04938
F14 -0.02890 0.10668 0.06525
F15 0.03417 0.11522 -0.06491
F16 0.03045 0.01809 -0.00309
F17 0.11220 -0.44183 0.10091
F18 0.03089 -0.02215 0.00074
F19 0.00506 0.06515 -0.03558
F20 0.00238 0.10064 0.03314
F21 0.00333 0.07277 0.06705
F22 -0.00805 -0.06573 -0.04983
F23 -0.02705 0.06591 0.04059
F24 0.03581 -0.11528 -0.06430
F25 -0.02940 -0.10666 0.06618
F26 0.12359 0.43906 0.09559
F27 0.04755 -0.04596 -0.04279
F28 -0.04897 -0.04755 -0.05349
F29 -0.00266 -0.05161 0.00549
F30 0.03601 0.04543 0.03170
F31 0.00161 -0.07684 0.06672
F32 -0.02581 -0.06478 0.04060
F33 0.01914 0.08535 -0.06296
F34 -0.03342 0.10894 0.06302
F35 0.03525 0.11779 -0.06369
F36 -0.05718 0.05588 -0.04966
F37 -0.02759 0.00141 -0.00306
F38 0.05194 0.03467 -0.04114
F39 -0.00299 0.05183 0.00396
F40 -0.01848 0.08082 0.10939
V1 0.03249 -0.00762 -0.15096
V2 0.01670 0.01748 -0.15622
Co1 0.00589 -0.01127 -0.04784
Co2 -0.00853 -0.00810 0.01089
Co3 -0.01069 -0.03888 -0.04635
Co4 -0.01000 0.05200 0.02482
Co5 -0.01203 0.01290 0.00512
Co6 -0.00841 -0.05386 0.02543
Co7 -0.00163 -0.01592 0.00349
Co8 -0.01514 0.03097 -0.04859
Co9 0.00514 0.01311 -0.05071
Co10 0.00040 0.01490 0.00138

strain zz +1%
stress 0.6598 0.7056 2.3098 0.0055 -0.0925 -0.0004
ε∞ 2.591400 2.612855 2.567160 -0.002574 -0.049650 0.004514
F1 -0.01603 -0.02755 -0.00874
F2 0.01311 0.02541 0.04673
F3 -0.01271 -0.02763 -0.15720
F4 0.00047 0.01924 0.02869
F5 0.00362 0.02215 -0.02909
F6 0.02849 -0.04313 0.08776
F7 0.01844 -0.04785 0.01114
F8 0.01836 0.04768 0.01223
F9 -0.01170 0.12812 0.04530
F10 -0.00256 0.01444 -0.03160
F11 -0.01783 0.02921 -0.01602
F12 0.05417 0.15949 -0.31545
F13 0.00401 -0.02168 0.03715
F14 -0.00104 -0.02900 -0.03200
F15 -0.00050 -0.02039 0.02825
F16 -0.06037 0.03669 0.06238
F17 -0.02160 0.06173 -0.01168
F18 -0.05913 -0.03632 0.07162
F19 -0.00984 -0.13235 0.03878
F20 -0.00262 -0.01506 -0.03455
F21 -0.01633 -0.01197 -0.04830
F22 0.00405 0.02232 0.03761
F23 0.05829 -0.08931 -0.18580
F24 -0.00388 0.01841 0.02188
F25 0.00029 0.03002 -0.03184
F26 -0.02114 -0.05585 -0.01624
F27 -0.16007 0.05448 0.19636
F28 0.16329 0.06550 0.22919
F29 -0.00525 0.11139 0.01567
F30 -0.01160 0.03309 -0.16167
F31 -0.01307 0.01333 -0.04621
F32 0.06032 0.09056 -0.18379
F33 0.01184 -0.02434 0.04535
F34 0.00273 -0.02220 -0.02906
F35 -0.00459 -0.01835 0.01931
F36 0.15496 -0.06199 0.20065
F37 0.03368 0.04519 0.07573
F38 -0.15295 -0.04501 0.18767
F39 -0.00603 -0.11462 0.02322
F40 0.05742 -0.16197 -0.30576
V1 -0.00237 -0.02823 -0.12583
V2 0.00716 0.01416 -0.12568
Co1 0.00592 0.02695 -0.03675
Co2 0.00599 -0.02468 -0.01753
Co3 -0.08684 -0.20803 0.21328
Co4 0.05250 0.03880 0.03409
Co5 0.00685 0.02626 -0.02061
Co6 0.05369 -0.03697 0.03428
Co7 -0.01395 -0.01986 -0.00126
Co8 -0.09775 0.20212 0.20544
Co9 0.00638 -0.03003 -0.03896
Co10 -0.01428 0.01764 0.00192

strain zz -1%
stress -0.7050 -0.7555 -2.4908 -0.0064 0.1040 -0.0005
ε∞ 2.601677 2.622068 2.542581 -0.002736 -0.049799 0.004671
F1 0.01734 0.02446 0.00398
F2 -0.01596 -0.02277 -0.04705
F3 0.01125 0.03400 0.17048
F4 0.00128 -0.02175 -0.02929
F5 -0.00505 -0.02374 0.02899
F6 -0.02881 0.04942 -0.09854
F7 -0.02028 0.04941 -0.01331
F8 -0.01838 -0.04980 -0.01327
F9 0.01337 -0.14295 -0.05560
F10 0.00153 -0.01638 0.03359
F11 0.01885 -0.02695 0.01148
F12 -0.05967 -0.17492 0.34056
F13 -0.00532 0.02252 -0.03873
F14 0.00039 0.03155 0.03025
F15 0.00040 0.02191 -0.02827
F16 0.06621 -0.04096 -0.06569
F17 0.02279 -0.06267 0.01214
F18 0.06468 0.04100 -0.07635
F19 0.01134 0.14590 -0.04633
F20 0.00187 0.01485 0.03535
F21 0.01764 0.01196 0.05037
F22 -0.00556 -0.02294 -0.04016
F23 -0.06054 0.09867 0.20907
F24 0.00573 -0.02097 -0.01884
F25 -0.00229 -0.03361 0.03047
F26 0.02157 0.05711 0.01670
F27 0.16772 -0.05698 -0.20193
F28 -0.17291 -0.06892 -0.23794
F29 0.00742 -0.12509 -0.01683
F30 0.01254 -0.03586 0.17461
F31 0.01631 -0.01120 0.04938
F32 -0.06003 -0.09938 0.20865
F33 -0.01401 0.02332 -0.04667
F34 -0.00424 0.02366 0.02860
F35 0.00682 0.02149 -0.01682
F36 -0.16479 0.06674 -0.20956
F37 -0.03621 -0.05194 -0.08338
F38 0.16162 0.04791 -0.19528
F39 0.00754 0.12813 -0.02652
F40 -0.06313 0.17799 0.32916
V1 0.00211 0.02585 0.12311
V2 -0.00753 -0.01473 0.12120
Co1 -0.00701 -0.02962 0.04181
Co2 -0.00598 0.02882 0.01861
Co3 0.09426 0.22159 -0.23164
Co4 -0.05612 -0.04018 -0.03784
Co5 -0.00870 -0.02788 0.02557
Co6 -0.05692 0.04014 -0.03406
Co7 0.01590 0.02048 -0.00134
Co8 0.10403 -0.21794 -0.22288
Co9 -0.00931 0.02884 0.04429
Co10 0.01625 -0.01758 -0.00431

strain yz +2%
stress -0.0076 -0.0330 -0.0401 1.1252 0.0305 -0.1854
ε∞ 2.597385 2.618137 2.554553 0.008809 -0.049810 0.002592
F1 0.00254 -0.00989 -0.02985
F2 -0.01365 0.05148 0.05786
F3 -0.05644 0.00708 -0.03554
F4 -0.04598 0.08604 0.01723
F5 -0.05849 -0.09380 0.03715
F6 -0.01167 -0.02781 -0.04614
F7 0.01700 -0.05805 -0.10895
F8 -0.02543 -0.07630 0.10779
F9 -0.01794 0.04135 0.14657
F10 -0.01120 -0.05957 0.02913
F11 -0.00601 -0.01215 0.03194
F12 -0.06144 -0.18756 0.32802
F13 0.04688 0.05684 -0.03301
F14 0.06175 -0.08519 -0.02681
F15 0.05975 0.10483 -0.02268
F16 -0.02445 -0.02230 0.03459
F17 0.03881 -0.12479 0.13704
F18 0.03562 -0.03664 -0.04401
F19 0.01920 0.04321 -0.15915
F20 0.00940 -0.05954 -0.02739
F21 0.00515 -0.06522 -0.04398
F22 -0.04704 0.05665 0.03537
F23 -0.01111 -0.06096 -0.12974
F24 -0.04715 0.08887 0.00343
F25 -0.07241 -0.09426 0.04067
F26 -0.04380 -0.11504 -0.12609
F27 -0.08195 0.09127 0.10280
F28 0.10442 0.12288 0.13247
F29 -0.00224 -0.00322 0.08566
F30 0.05174 -0.00669 0.07534
F31 -0.03613 -0.08363 0.03893
F32 0.00848 -0.06429 0.13567
F33 0.03669 0.06856 -0.04932
F34 0.04772 -0.08216 -0.02962
F35 0.05629 0.09534 -0.01584
F36 -0.11728 0.10882 -0.12331
F37 0.01460 -0.02084 0.04798
F38 0.09508 0.09472 -0.09265
F39 -0.00076 0.00301 -0.11235
F40 0.05952 -0.17308 -0.29913
V1 -0.19552 0.15200 -0.05982
V2 0.20142 0.18538 0.03531
Co1 -0.00305 0.08188 0.11045
Co2 0.01487 -0.03919 -0.09353
Co3 0.11490 0.08954 -0.38711
Co4 -0.06008 -0.01264 0.00848
Co5 -0.02222 -0.02366 0.08922
Co6 0.05773 -0.01811 0.00139
Co7 0.00172 -0.03508 -0.07837
Co8 -0.10796 0.08226 0.34861
Co9 0.01856 0.07811 -0.13420
Co10 0.00159 -0.03847 0.08954

strain yz -2%
stress -0.0079 -0.0316 -0.0655 -1.1306 0.0179 0.1856
ε∞ 2.597097 2.617728 2.554512 -0.014123 -0.049103 0.006589
F1 -0.00458 0.00838 0.02447
F2 0.03211 -0.06661 -0.05241
F3 0.05200 0.00195 0.06595
F4 0.05735 -0.09971 -0.02037
F5 0.04936 0.08300 -0.02994
F6 0.01069 0.02238 0.04637
F7 -0.01835 0.06342 0.10727
F8 0.02601 0.07025 -0.10802
F9 0.01997 -0.04611 -0.15741
F10 0.01092 0.05753 -0.02833
F11 0.00388 0.01350 -0.03742
F12 0.05451 0.17480 -0.29800
F13 -0.04601 -0.05743 0.03600
F14 -0.07011 0.09371 0.03828
F15 -0.05034 -0.09256 0.01931
F16 0.03149 0.02399 -0.04787
F17 -0.03714 0.11531 -0.13636
F18 -0.02507 0.02819 0.03677
F19 -0.01764 -0.03996 0.15295
F20 -0.00939 0.05921 0.02653
F21 -0.02968 0.08262 0.04024
F22 0.04761 -0.05758 -0.03272
F23 0.00563 0.06798 0.13521
F24 0.05532 -0.09613 -0.01476
F25 0.06744 0.08929 -0.03374
F26 0.04501 0.12471 0.12663
F27 0.08600 -0.09402 -0.10592
F28 -0.11194 -0.12430 -0.13776
F29 -0.00017 -0.00100 -0.10530
F30 -0.05479 -0.00111 -0.04683
F31 0.01314 0.07133 -0.04288
F32 -0.01210 0.05745 -0.12944
F33 -0.01849 -0.05369 0.05607
F34 -0.05691 0.09275 0.03599
F35 -0.05210 -0.09124 0.00957
F36 0.10808 -0.10519 0.11770
F37 -0.01607 0.02542 -0.04909
F38 -0.08947 -0.09311 0.08820
F39 0.00018 0.00902 0.09863
F40 -0.06751 0.18794 0.32980
V1 0.20145 -0.14721 0.06262
V2 -0.19789 -0.19095 -0.03817
Co1 0.01572 -0.08065 -0.13082
Co2 -0.01813 0.03898 0.09012
Co3 -0.10784 -0.07764 0.36629
Co4 0.05625 0.01796 -0.00079
Co5 0.01611 0.02628 -0.09249
Co6 -0.06121 0.01566 0.00993
Co7 -0.00160 0.04061 0.09004
Co8 0.11426 -0.09826 -0.36996
Co9 -0.00644 -0.08351 0.11276
Co10 0.00046 0.03436 -0.07688

strain xz +2%
stress 0.1136 -0.1518 -0.2313 0.0053 1.1013 -0.0055
ε∞ 2.589809 2.615610 2.552323 -0.002742 -0.037186 0.004558
F1 -0.00875 0.01670 -0.01965
F2 0.08198 -0.05496 0.01435
F3 0.00609 -0.03048 -0.00735
F4 0.06517 -0.03831 0.00670
F5 -0.05625 -0.03836 -0.00335
F6 -0.05580 0.02059 0.04288
F7 0.00517 0.03216 0.04044
F8 -0.00065 -0.03878 0.03994
F9 -0.00169 -0.03397 -0.03772
F10 -0.04370 -0.01871 0.00055
F11 -0.01275 -0.02074 -0.02004
F12 -0.03769 -0.06230 0.11084
F13 0.09500 0.05414 0.00129
F14 -0.09027 0.06420 -0.01670
F15 0.06442 0.04020 0.00480
F16 -0.05581 -0.00078 -0.10463
F17 0.00040 0.04874 -0.04833
F18 -0.05616 0.00111 -0.10243
F19 -0.00124 0.03223 -0.03343
F20 -0.05156 0.00688 -0.00162
F21 -0.06894 0.04040 -0.01160
F22 0.09678 -0.05533 0.00108
F23 0.03044 -0.02235 0.06188
F24 0.07838 -0.05258 0.01192
F25 -0.09312 -0.06751 -0.01425
F26 -0.00057 -0.05155 -0.04880
F27 0.37541 -0.10484 -0.32451
F28 0.33412 0.10368 0.30393
F29 0.00653 -0.01774 0.02059
F30 0.00756 0.03169 -0.01115
F31 -0.07034 -0.04008 -0.01311
F32 0.03517 0.02242 0.06560
F33 0.08538 0.05724 0.01310
F34 -0.05607 0.03814 -0.00665
F35 0.07881 0.05391 0.01012
F36 0.32269 -0.11435 0.29049
F37 -0.06627 -0.01678 0.05791
F38 0.39229 0.10681 -0.31284
F39 0.00604 0.01789 0.01294
F40 -0.03311 0.05876 0.10579
V1 -0.53286 -0.26745 0.00869
V2 -0.50923 0.27776 0.02743
Co1 -0.02609 -0.01481 -0.01312
Co2 0.01170 0.01934 0.06378
Co3 -0.08561 0.10470 -0.15393
Co4 -0.02110 -0.04278 0.12288
Co5 0.01896 -0.02164 0.07163
Co6 -0.02171 0.04831 0.12887
Co7 -0.01420 -0.02571 -0.08101
Co8 -0.08417 -0.08542 -0.16306
Co9 -0.02688 0.01075 -0.00331
Co10 -0.01589 0.02954 -0.08779

strain xz -2%
stress -0.1621 0.1021 0.1591 -0.0060 -1.1034 0.0058
ε∞ 2.604524 2.618932 2.556849 -0.002526 -0.062054 0.004693
F1 0.01063 -0.01755 0.01651
F2 -0.07550 0.04575 -0.01293
F3 -0.00373 0.03319 0.01281
F4 -0.06234 0.03336 -0.00888
F5 0.05434 0.03569 0.00659
F6 0.04277 -0.02450 -0.02903
F7 -0.01103 -0.02790 -0.04184
F8 -0.00329 0.03400 -0.03929
F9 0.00206 0.03091 0.03718
F10 0.04145 0.01805 0.00046
F11 0.01438 0.02172 0.01587
F12 0.03778 0.06043 -0.10667
F13 -0.09366 -0.05268 0.00291
F14 0.09006 -0.06069 0.02080
F15 -0.06297 -0.03624 -0.00678
F16 0.06795 0.00516 0.11865
F17 0.00413 -0.05260 0.04892
F18 0.06945 -0.00624 0.11872
F19 0.00155 -0.03037 0.03581
F20 0.05029 -0.00876 0.00263
F21 0.05653 -0.03007 0.01092
F22 -0.09635 0.05358 0.00170
F23 -0.04137 0.02997 -0.06750
F24 -0.07696 0.04946 -0.01592
F25 0.09275 0.06463 0.01858
F26 0.00453 0.05562 0.04820
F27 -0.34101 0.09319 0.29770
F28 -0.36642 -0.11613 -0.33453
F29 -0.00739 0.01357 -0.03239
F30 -0.00432 -0.03192 0.01559
F31 0.05933 0.03259 0.01117
F32 -0.04399 -0.03025 -0.06982
F33 -0.07838 -0.04777 -0.01144
F34 0.05417 -0.03519 0.00938
F35 -0.07815 -0.05173 -0.01447
F36 -0.35826 0.12870 -0.31899
F37 0.05175 0.02077 -0.04241
F38 -0.35450 -0.09495 0.28534
F39 -0.00716 -0.01243 -0.02472
F40 0.03366 -0.05489 -0.10047
V1 0.53038 0.26761 0.01804
V2 0.50998 -0.28045 -0.00410
Co1 0.03130 0.01945 0.01439
Co2 -0.01204 -0.01789 -0.06738
Co3 0.09955 -0.09816 0.16121
Co4 0.01729 0.04715 -0.12782
Co5 -0.02149 0.02181 -0.07302
Co6 0.01931 -0.05019 -0.12930
Co7 0.01253 0.02899 0.08412
Co8 0.09432 0.07499 0.16961
Co9 0.03180 -0.01881 0.00517
Co10 0.01424 -0.03200 0.09073

strain xy +2%
stress -0.0627 -0.0674 -0.0234 -0.1864 -0.0049 1.9385
ε∞ 2.597768 2.618293 2.554793 -0.003622 -0.049975 0.023452
F1 0.04841 0.01023 0.01631
F2 0.00215 -0.07757 -0.08746
F3 0.05436 -0.05919 -0.01454
F4 0.02746 -0.11310 -0.08333
F5 0.02530 0.08275 -0.07775
F6 0.00291 0.07622 -0.00289
F7 -0.20068 0.27504 0.05077
F8 0.18900 0.24547 -0.05306
F9 0.01811 -0.00711 -0.00303
F10 -0.04480 0.03914 -0.02325
F11 -0.04991 0.00736 -0.01203
F12 0.02362 0.03672 -0.04969
F13 0.06352 -0.02256 0.07157
F14 -0.01585 0.09454 0.08939
F15 -0.02513 -0.09662 0.07662
F16 -0.01257 -0.06488 0.00460
F17 0.17065 -0.23351 0.07147
F18 0.01495 -0.06821 0.00342
F19 -0.01786 -0.00479 -0.00145
F20 0.05264 0.05012 0.03654
F21 0.03113 0.05187 0.08050
F22 -0.06934 -0.02838 -0.08300
F23 -0.07100 0.05187 -0.00768
F24 0.01862 -0.09978 -0.08426
F25 0.01527 0.08032 -0.08231
F26 -0.17710 -0.22863 -0.07074
F27 0.13335 -0.10390 -0.09720
F28 0.13592 0.10718 0.10458
F29 0.02372 -0.00357 0.00247
F30 -0.05288 -0.05573 0.01023
F31 -0.02505 0.04738 -0.07095
F32 0.06571 0.05052 0.01004
F33 -0.00312 -0.06804 0.07798
F34 -0.02882 0.09556 0.08724
F35 -0.01369 -0.08438 0.07640
F36 -0.15693 0.12579 -0.12363
F37 -0.00770 0.07438 0.00838
F38 -0.13940 -0.11155 0.09721
F39 -0.02046 -0.00098 -0.00627
F40 -0.03342 0.03368 0.05705
V1 0.03466 -0.05441 -0.28777
V2 0.01773 -0.04074 0.28958
Co1 -0.03514 -0.03320 -0.02439
Co2 -0.00865 0.02845 0.03245
Co3 0.16504 -0.04121 0.03599
Co4 -0.13688 0.03061 0.00776
Co5 0.00851 0.03336 -0.03591
Co6 0.14146 0.02024 0.00047
Co7 0.02352 -0.00294 -0.01715
Co8 -0.16798 -0.00439 -0.04447
Co9 0.03252 -0.03778 0.02505
Co10 -0.02588 -0.00164 0.02018

strain xy -2%
stress -0.0653 -0.0656 -0.0235 0.1857 0.0061 -1.9393
ε∞ 2.597139 2.618217 2.554808 -0.001584 -0.049258 -0.014267
F1 -0.04671 -0.00718 -0.00938
F2 -0.00420 0.06906 0.07797
F3 -0.05136 0.05191 0.00952
F4 -0.02384 0.09749 0.07352
F5 -0.02866 -0.09529 0.08828
F6 -0.00430 -0.07595 0.00459
F7 0.19204 -0.25134 -0.04792
F8 -0.19493 -0.26886 0.05740
F9 -0.01842 0.00520 -0.00403
F10 0.05104 -0.04763 0.03033
F11 0.05203 -0.01033 0.01879
F12 -0.02377 -0.03824 0.05241
F13 -0.06945 0.02889 -0.08279
F14 0.01445 -0.08154 -0.08109
F15 0.02659 0.11051 -0.08620
F16 0.01589 0.06566 0.00140
F17 -0.16548 0.21587 -0.06586
F18 -0.01135 0.06761 0.00254
F19 0.01728 0.00510 -0.00272
F20 -0.04625 -0.04295 -0.03169
F21 -0.02672 -0.04414 -0.06991
F22 0.06317 0.02214 0.07125
F23 0.06761 -0.04912 0.00708
F24 -0.01593 0.08586 0.07655
F25 -0.01788 -0.09431 0.09106
F26 0.18321 0.24922 0.07569
F27 -0.12875 0.10553 0.09291
F28 -0.14188 -0.10566 -0.11027
F29 -0.02247 0.00263 -0.00199
F30 0.05873 0.06722 -0.01654
F31 0.03127 -0.05291 0.08311
F32 -0.06616 -0.05244 -0.00961
F33 0.00135 0.07769 -0.08865
F34 0.02538 -0.08331 -0.07704
F35 0.01629 0.09951 -0.08457
F36 0.14766 -0.12521 0.11555
F37 0.00501 -0.07515 -0.00533
F38 0.14646 0.11084 -0.10293
F39 0.02086 0.00176 0.00554
F40 0.03361 -0.03162 -0.05429
V1 -0.03199 0.04605 0.28344
V2 -0.01542 0.04203 -0.29550
Co1 0.03302 0.03595 0.02341
Co2 0.00954 -0.02799 -0.03336
Co3 -0.17150 0.02407 -0.03583
Co4 0.13690 -0.02325 -0.00250
Co5 -0.00927 -0.03052 0.03741
Co6 -0.14022 -0.02607 0.00860
Co7 -0.02268 0.00007 0.01571
Co8 0.15966 0.01735 0.04281
Co9 -0.03608 0.03123 -0.02550
Co10 0.02664 0.00454 -0.02128
```

For the strain xx, ε∞ xx has the slope (2.603414 − 2.590097)/0.02 = 0.6659. The slope of the inverse is −ε∞⁻¹ (slope) ε∞⁻¹. Here and for the indices, ε∞ is the unstrained one of the permittivity's run, from a mesh of 3×2×1, whose xx, yy, zz, yz, xz and xy are 2.5989, 2.6205, 2.5558, -0.0028, -0.0506, 0.0046. With the light's pairs xx, yy, zz, yz, xz and xy as rows and the strains as columns, and averaged over the symmetry, p with the atoms held is:

```
-0.098   0.038   0.076  -0.001   0.051  -0.002
 0.104  -0.149   0.067  -0.002   0.012   0.000
 0.090   0.086  -0.188   0.000   0.014   0.000
 0.001   0.000  -0.001  -0.085   0.001   0.005
 0.024  -0.015  -0.003   0.003  -0.092   0.003
-0.002   0.002   0.001   0.013   0.000  -0.138
```

The strain's forces shift the atoms by the inverse of the force constants times those forces, and the Raman tensors turn the shifts into a further change of ε∞, 4π/V times their product. That adds:

```
 0.154   0.168   0.159   0.004  -0.045  -0.001
 0.166   0.285   0.179  -0.002  -0.014   0.001
 0.158   0.180   0.523   0.009  -0.013   0.002
-0.004  -0.004   0.001   0.063   0.005  -0.025
-0.023  -0.012  -0.015   0.004   0.063  -0.002
-0.001  -0.004  -0.004  -0.004   0.006   0.049
```

So the whole tensor is:

```
 0.056   0.206   0.235   0.003   0.006  -0.003
 0.270   0.137   0.246  -0.004  -0.002   0.002
 0.249   0.265   0.335   0.009   0.001   0.002
-0.003  -0.003  -0.001  -0.022   0.006  -0.020
 0.001  -0.027  -0.018   0.006  -0.029   0.000
-0.003  -0.002  -0.003   0.009   0.007  -0.089
```

The strain zz was repeated from a mesh of 4×3×2, which returned these values of ε∞ for its two senses:

```
2.592731 2.613632 2.572113 -0.001651 -0.049229 0.004486
2.603032 2.622873 2.547872 -0.001760 -0.049336 0.004639
```

Its largest entry is p₃₃ = 0.335. The tests of the frequencies move the ions' part by up to 0.0014, and the Raman tensors' error by up to 0.0074. That repeat moves its column by up to 0.0026. In quadrature, and rounded up, that is ±0.008. The cutoff and the size of the strains weren't tested.

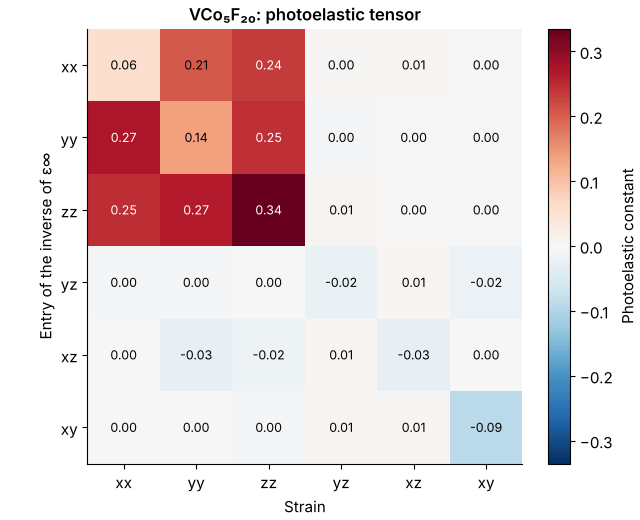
The photoelastic constants of polymorph S1 of VCo5F20, with the atoms free: the change of each entry of the inverse of ε∞ for each strain.

The same stresses and forces give the elastic constants in GPa, with the atoms free:

```
73.9  30.0   6.7   0.3  -1.2   0.2
30.0  52.9   5.1   0.0   0.2   0.6
 6.7   5.1  34.5  -1.2   1.1   0.7
 0.3   0.0  -1.2  11.6   1.2   0.0
-1.2   0.2   1.1   1.2   7.4  -0.2
 0.2   0.6   0.7   0.0  -0.2  50.0
```

Their inverse gives the strains for a pressure of 1 GPa as -0.5750, -1.3137, -2.6167, -0.2956, 0.3805, 0.0570%. Through p, ε∞ then changes by 0.06217, 0.06711 and 0.08976 along x, y and z, and over 2n that is 0.01928, 0.02073 and 0.02807 in the index for each GPa.

Sound bends light in proportion to n⁶p²/ρv³. The density ρ is 3549 kg/m³, and the speed v of a compression along each axis, taken as √(C/ρ) with that axis's own constant, is 4563, 3860 and 3117 m/s. With the light's polarisation as rows and the sound's direction as columns, the figures in 10⁻¹⁵ s³/kg are:

```
 0.16   3.66   9.03
 3.89   1.64  10.12
 3.06   5.76  17.45
```

That leaves out the coupling to shear waves along an axis of low symmetry.

The error bars are numerical, and rounded up. They leave out the functional's own error, which is usually the larger, and all effects of temperature.


These are this log's own runs. The modes and the unstrained crystal's tensors are from those of the earlier logs, whose wall times name their builds.

```
Our DFT code, r²SCAN+rVV10+U with spin, the stress and forces of a strained cell: 52 atoms (P1 at rest), 5×3×2 k-points, 500 eV, 87 s (median of 12 runs) on one NVIDIA H100 GPU
Our DFT code, HSE06 with spin, ε∞ of a strained cell: 52 atoms (P1 at rest), 3×2×1 k-points, 561 eV, 30 s (median of 12 runs) on one NVIDIA H100 GPU
Our DFT code, HSE06 with spin, ε∞ of a strained cell, from a finer mesh: 52 atoms (P1 at rest), 4×3×2 k-points, 561 eV, 87 s (median of 2 runs) on one NVIDIA H100 GPU
```

## Inelastic neutron scattering of polymorph S1

The phonons here are calculated in the learned interatomic potential that was used for the structure search.

A neutron that creates a phonon loses that phonon's energy, so the scattering at each momentum transfer Q maps the spectrum. For one mode of angular frequency ω and eigenvector e, the strength is |Σ b·exp(−Q·U·Q/2)·(Q·e)/√m|²·(n + 1)·ħ/(2ω). Σ runs over the primitive cell's N atoms, b is the natural element's coherent scattering length in pymatgen's table, U the atom's mean square displacement, m its mass and n the mode's occupation. The dynamical matrix is taken at Q with the atoms' positions in its phases, so e already holds the phase factor through which the atoms interfere. S(Q, E) is the sum of the strengths in an energy bin, averaged over the directions of Q, and divided by N and by the bin's width. Modes under 0.1 THz are left out.

### Polymorph S1

The phonons are the learned potential's, from a supercell of 416 atoms. In each of 40 shells of Q, 0.25 1/Å thick, 100 vectors were drawn at random. The table gives S(Q, E) in thousandths of fm² per meV and atom, averaged over ranges of Q in 1/Å. Empty rows are skipped. Below the optical modes the scattering comes from few of the vectors, and is the least sure. Warming fills the low modes, but its thermal factor also weakens every one-phonon line, so the warm spectrum can lie under the cold one at high energies.

| Energy (meV) | 20 K, Q 0 to 2 | 20 K, Q 2 to 4 | 20 K, Q 4 to 6 | 20 K, Q 6 to 8 | 20 K, Q 8 to 10 | 300 K, Q 2 to 10 |
| --- | --- | --- | --- | --- | --- | --- |
| 0.0 to 2.6 | 0.8 | 10.9 | 43.0 | 60.9 | 61.3 | 241.9 |
| 2.6 to 5.2 | 1.2 | 21.3 | 49.9 | 92.8 | 114.2 | 190.3 |
| 5.2 to 7.8 | 2.6 | 41.2 | 99.4 | 166.7 | 214.5 | 208.7 |
| 7.8 to 10.4 | 1.6 | 33.2 | 79.5 | 127.7 | 171.8 | 137.4 |
| 10.4 to 13.0 | 1.9 | 32.1 | 75.9 | 127.4 | 175.5 | 120.4 |
| 13.0 to 15.6 | 1.8 | 28.8 | 71.0 | 120.1 | 163.2 | 103.5 |
| 15.6 to 18.2 | 1.6 | 24.3 | 59.4 | 99.5 | 131.4 | 85.0 |
| 18.2 to 20.8 | 1.9 | 28.7 | 71.0 | 123.3 | 165.6 | 98.5 |
| 20.8 to 23.4 | 1.7 | 24.1 | 58.0 | 105.2 | 140.9 | 77.7 |
| 23.4 to 26.1 | 2.3 | 21.9 | 54.7 | 95.2 | 131.3 | 63.2 |
| 26.1 to 28.7 | 2.2 | 17.5 | 42.0 | 76.2 | 104.2 | 47.2 |
| 28.7 to 31.3 | 1.9 | 14.4 | 35.6 | 62.1 | 87.4 | 39.6 |
| 31.3 to 33.9 | 2.1 | 13.4 | 33.8 | 59.2 | 85.1 | 36.9 |
| 33.9 to 36.5 | 1.8 | 10.2 | 27.2 | 47.3 | 69.7 | 28.8 |
| 36.5 to 39.1 | 2.8 | 13.5 | 34.4 | 61.6 | 89.6 | 31.5 |
| 39.1 to 41.7 | 2.9 | 12.3 | 31.9 | 57.4 | 82.4 | 29.1 |
| 41.7 to 44.3 | 1.6 | 7.4 | 19.9 | 35.5 | 49.8 | 19.1 |
| 44.3 to 46.9 | 1.0 | 5.4 | 13.4 | 24.6 | 35.6 | 13.7 |
| 46.9 to 49.5 | 0.6 | 3.5 | 9.0 | 16.1 | 23.8 | 9.2 |
| 49.5 to 52.1 | 0.5 | 3.1 | 8.1 | 13.8 | 20.9 | 8.2 |
| 52.1 to 54.7 | 0.6 | 3.7 | 9.5 | 16.5 | 25.4 | 9.7 |
| 54.7 to 57.3 | 0.6 | 3.8 | 10.0 | 17.4 | 25.9 | 9.6 |
| 57.3 to 59.9 | 0.4 | 2.1 | 5.6 | 9.0 | 14.6 | 5.4 |
| 59.9 to 62.5 | 1.0 | 5.3 | 13.5 | 22.9 | 35.7 | 12.8 |
| 62.5 to 65.1 | 0.7 | 3.7 | 9.8 | 15.7 | 25.0 | 8.9 |
| 65.1 to 67.7 | 0.2 | 0.9 | 2.4 | 4.4 | 7.7 | 2.5 |
| 67.7 to 70.3 | 0.3 | 1.2 | 3.1 | 5.3 | 8.0 | 2.9 |
| 70.3 to 73.0 | 0.6 | 2.0 | 5.6 | 9.8 | 15.9 | 5.5 |
| 73.0 to 75.6 | 0.4 | 1.3 | 3.3 | 6.2 | 9.7 | 3.3 |
| 75.6 to 78.2 | 0.8 | 2.1 | 5.8 | 10.5 | 16.6 | 5.8 |
| 78.2 to 80.8 | 0.4 | 1.0 | 2.8 | 5.2 | 8.5 | 2.9 |
| 80.8 to 83.4 | 0.2 | 0.3 | 0.9 | 1.9 | 3.0 | 1.0 |
| 83.4 to 86.0 | 0.1 | 0.6 | 1.5 | 2.5 | 3.3 | 0.7 |
| 86.0 to 88.6 | 0.3 | 0.9 | 2.7 | 4.9 | 6.9 | 1.4 |
| 88.6 to 91.2 | 0.2 | 1.4 | 3.1 | 5.8 | 8.1 | 1.9 |
| 91.2 to 93.8 | 0.0 | 0.0 | 0.0 | 0.0 | 0.0 | 0.0 |
| 93.8 to 96.4 | 0.1 | 0.6 | 1.5 | 2.5 | 3.6 | 0.8 |
| 96.4 to 99.0 | 0.3 | 1.7 | 4.2 | 7.2 | 10.0 | 1.9 |
| 99.0 to 101.6 | 0.1 | 0.6 | 1.5 | 2.4 | 3.3 | 0.7 |
| 101.6 to 104.2 | 0.0 | 0.3 | 0.7 | 1.3 | 1.8 | 0.3 |

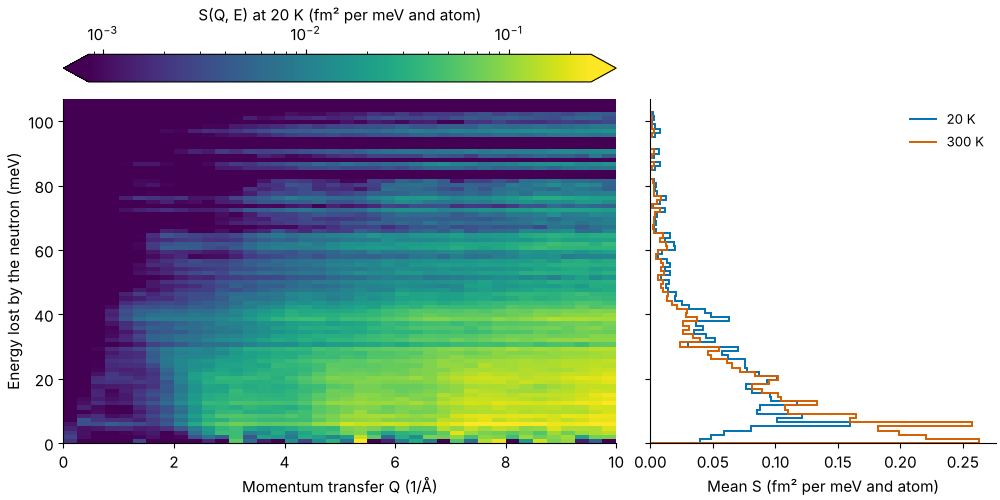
The coherent one-phonon scattering by a powder of S1 at 20 K (left, on a logarithmic scale), and its mean over Q from 2 to 10 1/Å at two temperatures (right). The speckle comes from sampling 100 vectors in each shell of Q.

These are the peaks of the mean spectrum at 20 K. A peak is a bin, 1.30 meV wide, that stands over three combined standard errors above the dip between it and any higher one. The search starts after the first bin that lies wholly above 0.1 THz, and at most the ten highest are listed.

| Energy (meV) | THz | S (fm² per meV and atom) | Standard error of S over ten batches of directions |
| --- | --- | --- | --- |
| 5.9 | 1.42 | 0.1596 | ±0.0028 |
| 8.5 | 2.05 | 0.1210 | ±0.0017 |
| 12.4 | 2.99 | 0.1175 | ±0.0015 |
| 20.2 | 4.88 | 0.1014 | ±0.0014 |
| 29.3 | 7.09 | 0.0697 | ±0.0005 |
| 31.9 | 7.72 | 0.0514 | ±0.0008 |
| 35.8 | 8.66 | 0.0423 | ±0.0007 |
| 38.4 | 9.29 | 0.0627 | ±0.0008 |
| 52.8 | 12.76 | 0.0157 | ±0.0003 |
| 60.6 | 14.65 | 0.0196 | ±0.0003 |

### Limits

As a test, six supercells were drawn from the harmonic phonons' own distribution of displacements, with zero-point motion. This is the rms force that the harmonic constants miss in them, as a share of the whole, at the first of 100, 300 and 600 K where it passes 40%. A large share need not shift an element's mean frequency much.

| T (K) | All atoms of S1 | F | V | Co |
| --- | --- | --- | --- | --- |
| 600 | 48% | 48% | 41% | 50% |

The bars cover the sampling alone. Incoherent scattering, absorption, scattering by several phonons and the modes' widths are left out, as is which Q and E an instrument can reach. With the force constants interpolated between the supercell's own wave vectors, S1 has imaginary modes down to 0.13i THz, which are left out of any sum that meets them. At q = (0, 0, 1/2) in the conventional cell's reciprocal axes, interpolation gives 0.11i THz, and a supercell that holds that wave vector gives 0.30 THz. So that mode is an artefact of the interpolation. In S1 48% of the rms force at 600 K isn't harmonic, so its values at that temperature and above are rough. No separate long-range electric term is added to the phonons, so the splitting of longitudinal from transverse optical modes is missing at Γ and rough near it. The potential has no spins, and magnetic scattering is left out.

Relaxed in the learned potential, S1 has the same structure as S3, with no atom over 0.01 Å from its counterpart. So these values are that one structure's, and can't tell those polymorphs apart.

## Powder patterns and thermal motion of polymorph S1

DFT here is VASP in r²SCAN+rVV10.

The phonons here are calculated in the learned interatomic potential that was used for the structure search.

A powder pattern is how a laboratory would recognise the phase. The lines' places follow from the cell by Bragg's law, λ = 2d sin θ, and their strengths from the structure factor F = Σ f·exp(−2π² g·U·g)·exp(2πi g·r), summed over the atoms. Here g is the reciprocal vector of length 1/d, r an atom's place, U its tensor of mean square displacements, and f its scattering strength. For X-rays f starts at the atomic number and falls with sin θ/λ, and for neutrons it's a fixed length, which doesn't grow with the atomic number. Both come from standard tables for neutral, natural atoms. The wavelength is set to λ = 1.5406 Å (copper Kα₁) throughout.

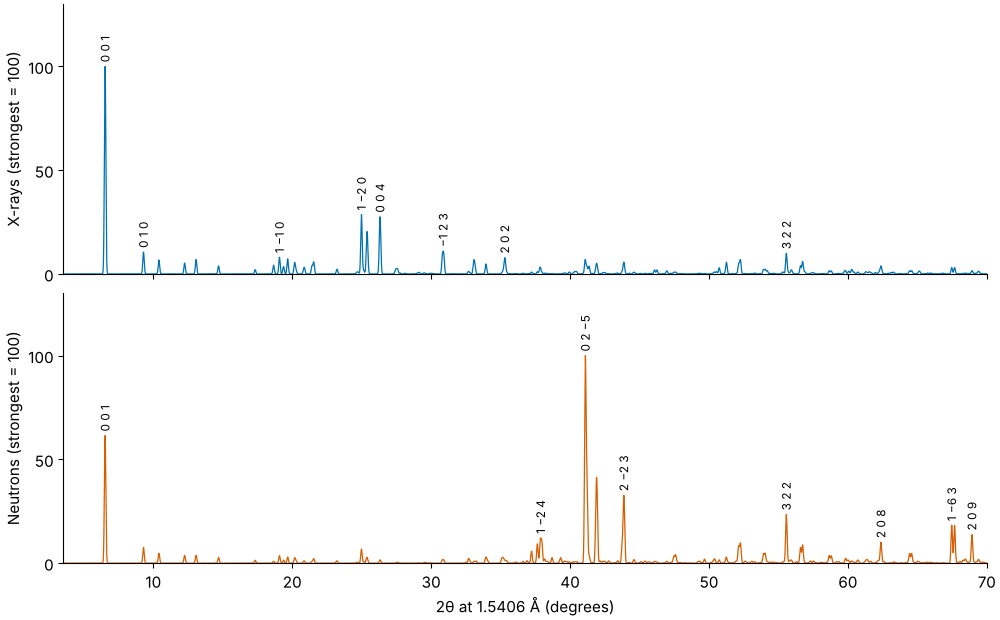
The calculated powder pattern of S1, for X-rays (top) and neutrons (bottom). Lines are given a full width of 0.12°, and some strong peaks are labelled, in the conventional cell of S1, by the reflection that adds the most at their top.

### Polymorph S1

DFT's static cell, in P1, has a = 5.303, b = 9.557 and c = 13.583 Å, with α = 79.9°, β = 84.5° and γ = 90.0°. The thermal strain comes from the learned potential's phonons in twelve strained cells. To first order it is the elastic compliance times Σ E·γ/V, where E is a mode's energy with its zero-point part, γ its Grüneisen tensor and V the volume. At 300 K that gives 0.03%, 1.02% and 1.53% along a, b and c. The cell then has a = 5.305, b = 9.654 and c = 13.791 Å, with α = 80.1°, β = 84.8° and γ = 90.0°, which is 2.7% larger in volume. The fractional coordinates are left as DFT's.

#### Thermal motion

An atom of mass m has U = Σ E·e·e*/(m·ω²), averaged over the mesh's wave vectors and summed over the branches, where E is a mode's energy with its zero-point part and e the atom's part of its eigenvector. These come from the learned potential's harmonic phonons, on a mesh of 12×6×4. A finite mesh misses a little of the longest waves' motion. At 300 K the distinct sites have the following, in Å², with B = 8π²U for the mean.

| Element and Wyckoff letter | x | y | z | Least U | Middle | Greatest | Mean U | B |
| --- | --- | --- | --- | --- | --- | --- | --- | --- |
| F a | 0.2815 | 0.7729 | 0.4030 | 0.0075 | 0.0123 | 0.0164 | 0.0121 | 0.95 |
| F a | 0.6748 | 0.4620 | 0.3137 | 0.0073 | 0.0129 | 0.0180 | 0.0127 | 1.01 |
| F a | 0.9024 | 0.4229 | 0.4868 | 0.0105 | 0.0151 | 0.0202 | 0.0152 | 1.20 |
| F a | 0.3260 | 0.7880 | 0.0519 | 0.0077 | 0.0132 | 0.0194 | 0.0134 | 1.06 |
| F a | 0.4295 | 0.5226 | 0.1312 | 0.0078 | 0.0139 | 0.0190 | 0.0136 | 1.07 |
| F a | 0.2101 | 0.0460 | 0.9552 | 0.0138 | 0.0185 | 0.0270 | 0.0198 | 1.56 |
| F a | 0.3605 | 0.2807 | 0.8609 | 0.0171 | 0.0368 | 0.0452 | 0.0330 | 2.61 |
| F a | 0.8537 | 0.4481 | 0.8635 | 0.0159 | 0.0299 | 0.0495 | 0.0317 | 2.51 |
| F a | 0.0600 | 0.8239 | 0.2252 | 0.0111 | 0.0131 | 0.0147 | 0.0130 | 1.03 |
| F a | 0.0332 | 0.6441 | 0.5769 | 0.0118 | 0.0147 | 0.0204 | 0.0156 | 1.23 |
| F a | 0.7815 | 0.6898 | 0.4029 | 0.0079 | 0.0122 | 0.0171 | 0.0124 | 0.98 |
| F a | 0.6375 | 0.4542 | 0.6660 | 0.0170 | 0.0339 | 0.0405 | 0.0305 | 2.41 |
| F a | 0.1708 | 0.5420 | 0.3195 | 0.0080 | 0.0135 | 0.0190 | 0.0135 | 1.07 |
| F a | 0.9295 | 0.5808 | 0.1340 | 0.0074 | 0.0142 | 0.0177 | 0.0131 | 1.03 |
| F a | 0.8257 | 0.8485 | 0.0518 | 0.0081 | 0.0132 | 0.0193 | 0.0135 | 1.07 |
| F a | 0.6728 | 0.1397 | 0.9611 | 0.0134 | 0.0181 | 0.0262 | 0.0192 | 1.52 |
| F a | 0.5828 | 0.9421 | 0.8731 | 0.0182 | 0.0351 | 0.0443 | 0.0325 | 2.57 |
| F a | 0.1687 | 0.5415 | 0.9613 | 0.0129 | 0.0174 | 0.0266 | 0.0190 | 1.50 |
| F a | 0.5595 | 0.7277 | 0.2263 | 0.0115 | 0.0120 | 0.0148 | 0.0128 | 1.01 |
| F a | 0.5339 | 0.7321 | 0.5765 | 0.0115 | 0.0146 | 0.0216 | 0.0159 | 1.26 |
| F a | 0.2734 | 0.2677 | 0.4024 | 0.0077 | 0.0132 | 0.0202 | 0.0137 | 1.08 |
| F a | 0.6703 | 0.9628 | 0.3176 | 0.0074 | 0.0137 | 0.0198 | 0.0136 | 1.08 |
| F a | 0.9306 | 0.9052 | 0.4810 | 0.0100 | 0.0127 | 0.0168 | 0.0132 | 1.04 |
| F a | 0.3194 | 0.2891 | 0.0597 | 0.0077 | 0.0138 | 0.0218 | 0.0144 | 1.14 |
| F a | 0.4296 | 0.0164 | 0.1327 | 0.0078 | 0.0139 | 0.0182 | 0.0133 | 1.05 |
| F a | 0.0756 | 0.7810 | 0.8748 | 0.0174 | 0.0283 | 0.0390 | 0.0282 | 2.23 |
| F a | 0.2268 | 0.5970 | 0.7682 | 0.0148 | 0.0357 | 0.0609 | 0.0371 | 2.93 |
| F a | 0.2903 | 0.0892 | 0.7601 | 0.0151 | 0.0529 | 0.0684 | 0.0455 | 3.59 |
| F a | 0.0537 | 0.3278 | 0.2316 | 0.0118 | 0.0127 | 0.0154 | 0.0133 | 1.05 |
| F a | 0.4051 | 0.9981 | 0.4855 | 0.0108 | 0.0150 | 0.0194 | 0.0151 | 1.19 |
| F a | 0.7734 | 0.1950 | 0.4021 | 0.0081 | 0.0132 | 0.0197 | 0.0137 | 1.08 |
| F a | 0.4310 | 0.5183 | 0.4826 | 0.0105 | 0.0124 | 0.0160 | 0.0130 | 1.02 |
| F a | 0.1747 | 0.0452 | 0.3129 | 0.0079 | 0.0130 | 0.0179 | 0.0129 | 1.02 |
| F a | 0.9311 | 0.0760 | 0.1293 | 0.0073 | 0.0140 | 0.0211 | 0.0141 | 1.12 |
| F a | 0.8190 | 0.3449 | 0.0608 | 0.0083 | 0.0136 | 0.0207 | 0.0142 | 1.12 |
| F a | 0.7694 | 0.6907 | 0.7655 | 0.0155 | 0.0352 | 0.0434 | 0.0314 | 2.48 |
| F a | 0.7040 | 0.6357 | 0.9581 | 0.0118 | 0.0177 | 0.0253 | 0.0183 | 1.44 |
| F a | 0.7443 | 0.1784 | 0.7690 | 0.0174 | 0.0511 | 0.0589 | 0.0425 | 3.35 |
| F a | 0.5532 | 0.2210 | 0.2309 | 0.0117 | 0.0130 | 0.0152 | 0.0133 | 1.05 |
| F a | 0.1363 | 0.8803 | 0.6621 | 0.0147 | 0.0296 | 0.0427 | 0.0290 | 2.29 |
| V a | 0.4845 | 0.1168 | 0.8475 | 0.0119 | 0.0192 | 0.0281 | 0.0197 | 1.56 |
| V a | 0.9725 | 0.6198 | 0.8499 | 0.0103 | 0.0190 | 0.0222 | 0.0172 | 1.35 |
| Co a | 0.9743 | 0.3660 | 0.3631 | 0.0063 | 0.0070 | 0.0119 | 0.0084 | 0.66 |
| Co a | 0.6319 | 0.6839 | 0.0886 | 0.0069 | 0.0075 | 0.0117 | 0.0087 | 0.69 |
| Co a | 0.7166 | 0.5655 | 0.5536 | 0.0096 | 0.0102 | 0.0167 | 0.0122 | 0.96 |
| Co a | 0.4777 | 0.6143 | 0.3504 | 0.0064 | 0.0072 | 0.0107 | 0.0081 | 0.64 |
| Co a | 0.1329 | 0.9360 | 0.0863 | 0.0068 | 0.0077 | 0.0135 | 0.0093 | 0.74 |
| Co a | 0.9767 | 0.8746 | 0.3492 | 0.0067 | 0.0072 | 0.0114 | 0.0084 | 0.67 |
| Co a | 0.6233 | 0.1818 | 0.0953 | 0.0071 | 0.0074 | 0.0127 | 0.0091 | 0.71 |
| Co a | 0.2188 | 0.8222 | 0.5509 | 0.0100 | 0.0106 | 0.0142 | 0.0116 | 0.92 |
| Co a | 0.4745 | 0.1168 | 0.3620 | 0.0066 | 0.0068 | 0.0120 | 0.0085 | 0.67 |
| Co a | 0.1232 | 0.4340 | 0.0961 | 0.0066 | 0.0078 | 0.0120 | 0.0088 | 0.70 |

| T (K) | Mean U of F | Mean U of V | Mean U of Co |
| --- | --- | --- | --- |
| 0 | 0.0045 | 0.0024 | 0.0017 |
| 100 | 0.0079 | 0.0066 | 0.0036 |
| 200 | 0.0134 | 0.0125 | 0.0064 |
| 300 | 0.0193 | 0.0184 | 0.0093 |
| 400 | 0.0254 | 0.0245 | 0.0123 |
| 600 | 0.0376 | 0.0365 | 0.0183 |
| 900 | 0.0561 | 0.0547 | 0.0274 |

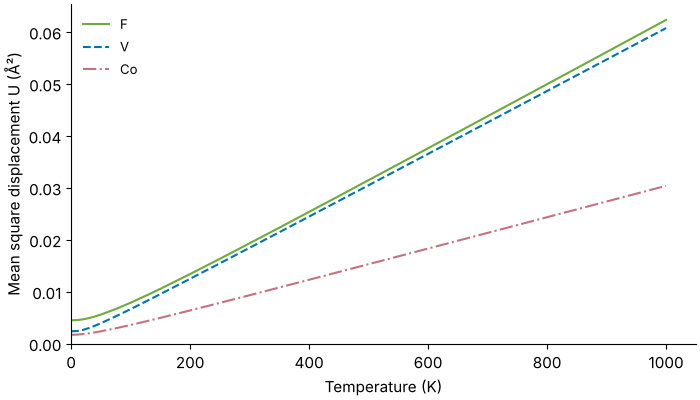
The harmonic mean square displacement along one direction in S1, averaged over directions and over each element's atoms. What remains at 0 K is zero-point motion.

#### The strongest X-ray line, worked through

For 0 0 1, d = 13.5296 Å, so 2θ = 6.53° and sin θ/λ = 0.0370 per Å. Each element's sum is over its atoms in the calculated cell of 52, and holds their phases and thermal factors.

| Element | f (electrons) | Sum, real part | Imaginary part |
| --- | --- | --- | --- |
| F | 8.90 | 2.286 | 4.063 |
| V | 22.55 | 1.161 | −1.625 |
| Co | 26.62 | −1.009 | 4.665 |

Adding f times each sum gives |F| = 125.3 electrons. The line's strength is |F|² times the number of equivalent reflections, 2, times the Lorentz and polarisation factor (1 + cos²2θ)/(sin²θ·cos θ) = 614.0. Neutrons have the same form without the factor 1 + cos²2θ.

#### Lines

From 2θ = 3.1° to 70°, 155 distinct reflections reach 1% of the strongest for X-rays or for neutrons. These are the 150 strongest. Reflections that overlap are listed apart.

| h k l | d (Å) | 2θ (°) | Equivalents | X-ray F (electrons) | X-ray strength (strongest = 100) | Neutron F (fm) | Neutron strength (strongest = 100) |
| --- | --- | --- | --- | --- | --- | --- | --- |
| 0 0 1 | 13.5296 | 6.53 | 2 | 125.3 | 100.0 | 36.6 | 100.0 |
| 0 1 0 | 9.5101 | 9.29 | 2 | 58.0 | 10.5 | 18.2 | 12.3 |
| 0 1 1 | 8.4981 | 10.40 | 2 | 51.9 | 6.7 | 16.1 | 7.7 |
| 0 1 −1 | 7.2183 | 12.25 | 2 | 54.1 | 5.2 | 17.0 | 6.1 |
| 0 0 2 | 6.7648 | 13.08 | 2 | 66.6 | 7.0 | 18.1 | 6.2 |
| 0 1 2 | 6.0233 | 14.69 | 2 | 55.9 | 3.9 | 17.5 | 4.6 |
| 0 1 −2 | 5.1128 | 17.33 | 2 | 48.2 | 2.1 | 14.6 | 2.3 |
| 0 2 0 | 4.7550 | 18.65 | 2 | 54.0 | 2.2 | 9.2 | 0.8 |
| 0 2 1 | 4.7488 | 18.67 | 2 | 53.2 | 2.1 | 8.6 | 0.7 |
| 1 −1 0 | 4.6483 | 19.08 | 2 | 105.4 | 8.1 | 25.6 | 5.8 |
| 1 1 1 | 4.5774 | 19.38 | 2 | 68.5 | 3.3 | 16.0 | 2.2 |
| 0 0 3 | 4.5099 | 19.67 | 2 | 103.5 | 7.3 | 24.0 | 4.8 |
| −1 1 1 | 4.4008 | 20.16 | 2 | 81.4 | 4.3 | 19.5 | 3.0 |
| 1 −1 1 | 4.3914 | 20.21 | 2 | 47.4 | 1.4 | 13.2 | 1.4 |
| 0 1 3 | 4.3767 | 20.27 | 2 | 47.0 | 1.4 | 13.3 | 1.4 |
| 0 2 −1 | 4.2626 | 20.82 | 2 | 58.3 | 2.1 | 12.5 | 1.2 |
| 0 2 2 | 4.2491 | 20.89 | 2 | 56.8 | 1.9 | 11.7 | 1.0 |
| 1 1 −1 | 4.1453 | 21.42 | 2 | 81.0 | 3.8 | 13.7 | 1.3 |
| 1 1 2 | 4.1211 | 21.55 | 2 | 100.4 | 5.7 | 22.4 | 3.5 |
| 0 1 −3 | 3.8280 | 23.22 | 2 | 56.6 | 1.5 | 15.7 | 1.5 |
| 1 2 1 | 3.5616 | 24.98 | 2 | 185.4 | 14.2 | 32.1 | 5.5 |
| 1 −2 0 | 3.5613 | 24.98 | 2 | 186.3 | 14.4 | 32.3 | 5.5 |
| 1 1 −2 | 3.5395 | 25.14 | 2 | 65.3 | 1.7 | 12.7 | 0.8 |
| 1 1 3 | 3.5145 | 25.32 | 2 | 59.6 | 1.4 | 16.9 | 1.5 |
| 1 2 0 | 3.5076 | 25.37 | 2 | 164.7 | 10.9 | 20.3 | 2.1 |
| −1 2 1 | 3.5023 | 25.41 | 2 | 162.1 | 10.5 | 20.1 | 2.1 |
| 1 −2 1 | 3.3885 | 26.28 | 2 | 110.0 | 4.5 | 9.2 | 0.4 |
| 1 2 2 | 3.3842 | 26.31 | 2 | 107.7 | 4.3 | 9.0 | 0.4 |
| 0 0 4 | 3.3824 | 26.33 | 2 | 230.6 | 19.7 | 18.8 | 1.7 |
| 0 1 4 | 3.3754 | 26.38 | 2 | 53.6 | 1.1 | 10.2 | 0.5 |
| 1 2 −1 | 3.2505 | 27.42 | 2 | 59.2 | 1.2 | 4.2 | 0.1 |
| −1 2 2 | 3.2422 | 27.49 | 2 | 56.5 | 1.1 | 4.2 | 0.1 |
| 1 −1 3 | 3.2312 | 27.58 | 2 | 80.8 | 2.2 | 13.6 | 0.8 |
| 1 2 −2 | 2.8995 | 30.81 | 2 | 177.5 | 8.4 | 25.4 | 2.3 |
| −1 2 3 | 2.8909 | 30.91 | 2 | 180.5 | 8.6 | 24.9 | 2.2 |
| −1 3 1 | 2.7366 | 32.70 | 2 | 35.6 | 0.3 | 28.4 | 2.6 |
| 1 −2 3 | 2.7080 | 33.05 | 2 | 121.2 | 3.3 | 6.9 | 0.1 |
| 0 0 5 | 2.7059 | 33.08 | 2 | 96.6 | 2.1 | 19.9 | 1.2 |
| 1 2 4 | 2.7012 | 33.14 | 2 | 122.4 | 3.4 | 6.7 | 0.1 |
| 1 3 2 | 2.6933 | 33.24 | 2 | 27.3 | 0.2 | 22.4 | 1.5 |
| 2 0 0 | 2.6413 | 33.91 | 2 | 74.2 | 1.2 | 24.7 | 1.8 |
| 2 0 1 | 2.6382 | 33.95 | 2 | 134.3 | 3.9 | 32.5 | 3.1 |
| −1 3 2 | 2.6310 | 34.05 | 2 | 15.5 | 0.1 | 26.3 | 2.0 |
| 2 −1 0 | 2.5551 | 35.09 | 2 | 21.5 | 0.1 | 21.9 | 1.3 |
| 1 3 −1 | 2.5548 | 35.10 | 2 | 43.3 | 0.4 | 23.8 | 1.6 |
| 2 0 −1 | 2.5489 | 35.18 | 2 | 12.3 | 0.0 | 27.8 | 2.1 |
| 1 2 −3 | 2.5469 | 35.21 | 2 | 89.3 | 1.6 | 12.8 | 0.5 |
| 1 3 3 | 2.5433 | 35.26 | 2 | 29.9 | 0.2 | 19.5 | 1.1 |
| 2 0 2 | 2.5405 | 35.30 | 2 | 171.0 | 5.8 | 1.3 | 0.0 |
| −1 2 4 | 2.5390 | 35.32 | 2 | 87.8 | 1.5 | 12.6 | 0.4 |
| 2 1 0 | 2.5350 | 35.38 | 2 | 39.8 | 0.3 | 20.5 | 1.2 |
| 2 1 −1 | 2.4335 | 36.91 | 2 | 24.7 | 0.1 | 27.1 | 1.9 |
| 0 4 1 | 2.4135 | 37.23 | 2 | 70.5 | 0.9 | 61.3 | 9.4 |
| 2 0 −2 | 2.3875 | 37.65 | 2 | 78.1 | 1.0 | 78.4 | 15.1 |
| 0 4 0 | 2.3775 | 37.81 | 2 | 90.0 | 1.4 | 21.4 | 1.1 |
| 0 4 2 | 2.3744 | 37.86 | 2 | 90.2 | 1.4 | 21.6 | 1.1 |
| 1 −2 4 | 2.3743 | 37.86 | 2 | 70.2 | 0.8 | 77.4 | 14.5 |
| 1 2 5 | 2.3681 | 37.96 | 2 | 66.4 | 0.7 | 81.0 | 15.8 |
| 1 3 −2 | 2.3558 | 38.17 | 2 | 27.8 | 0.1 | 34.8 | 2.9 |
| 2 1 3 | 2.3480 | 38.30 | 2 | 44.4 | 0.3 | 22.1 | 1.2 |
| 2 2 1 | 2.3250 | 38.70 | 2 | 22.3 | 0.1 | 31.0 | 2.2 |
| 2 −2 0 | 2.3241 | 38.71 | 2 | 22.6 | 0.1 | 30.1 | 2.1 |
| 2 −2 1 | 2.2893 | 39.33 | 2 | 4.8 | 0.0 | 28.3 | 1.8 |
| 2 2 2 | 2.2887 | 39.34 | 2 | 6.0 | 0.0 | 29.2 | 1.9 |
| 2 −1 3 | 2.2646 | 39.77 | 2 | 13.7 | 0.0 | 21.8 | 1.1 |
| 1 2 −4 | 2.2343 | 40.33 | 2 | 89.6 | 1.2 | 20.3 | 0.9 |
| −1 2 5 | 2.2277 | 40.46 | 2 | 90.0 | 1.2 | 23.7 | 1.2 |
| 1 4 1 | 2.1959 | 41.07 | 2 | 28.5 | 0.1 | 22.6 | 1.1 |
| 2 −2 2 | 2.1957 | 41.08 | 2 | 105.0 | 1.6 | 123.1 | 31.8 |
| 0 2 −5 | 2.1951 | 41.09 | 2 | 156.0 | 3.4 | 167.7 | 58.9 |
| −1 4 1 | 2.1945 | 41.10 | 2 | 27.3 | 0.1 | 22.7 | 1.1 |
| 2 2 3 | 2.1939 | 41.11 | 2 | 106.2 | 1.6 | 123.6 | 32.0 |
| 2 0 −3 | 2.1933 | 41.12 | 2 | 42.6 | 0.3 | 145.3 | 44.2 |
| 0 2 6 | 2.1883 | 41.22 | 2 | 154.6 | 3.3 | 165.4 | 57.0 |
| −2 1 3 | 2.1838 | 41.31 | 2 | 13.9 | 0.0 | 30.2 | 1.9 |
| 2 0 4 | 2.1809 | 41.37 | 2 | 146.3 | 3.0 | 11.6 | 0.3 |
| 1 −4 0 | 2.1806 | 41.37 | 2 | 36.4 | 0.2 | 31.5 | 2.1 |
| 1 4 2 | 2.1795 | 41.39 | 2 | 35.9 | 0.2 | 32.1 | 2.1 |
| 1 4 0 | 2.1558 | 41.87 | 2 | 157.4 | 3.4 | 146.4 | 43.4 |
| −1 4 2 | 2.1521 | 41.95 | 2 | 157.9 | 3.4 | 147.1 | 43.7 |
| 1 3 −3 | 2.1414 | 42.17 | 2 | 29.9 | 0.1 | 28.6 | 1.6 |
| 0 4 −2 | 2.1313 | 42.37 | 2 | 70.2 | 0.6 | 24.7 | 1.2 |
| 0 4 4 | 2.1245 | 42.52 | 2 | 70.8 | 0.7 | 22.9 | 1.0 |
| 2 −1 4 | 2.0816 | 43.44 | 2 | 35.9 | 0.2 | 28.9 | 1.6 |
| 1 4 −1 | 2.0677 | 43.74 | 2 | 90.0 | 1.0 | 80.0 | 12.0 |
| 2 −2 3 | 2.0630 | 43.85 | 2 | 152.2 | 2.8 | 114.5 | 24.5 |
| −1 4 3 | 2.0625 | 43.86 | 2 | 86.5 | 0.9 | 78.8 | 11.6 |
| 2 2 4 | 2.0605 | 43.90 | 2 | 148.6 | 2.7 | 112.0 | 23.4 |
| −1 3 5 | 2.0294 | 44.61 | 2 | 60.3 | 0.4 | 31.9 | 1.8 |
| 2 0 −4 | 1.9951 | 45.42 | 2 | 53.8 | 0.3 | 26.7 | 1.3 |
| 0 4 −3 | 1.9682 | 46.08 | 2 | 133.0 | 1.9 | 22.7 | 0.9 |
| 0 4 5 | 1.9611 | 46.26 | 2 | 133.2 | 1.9 | 22.5 | 0.9 |
| 0 0 7 | 1.9328 | 46.97 | 2 | 114.9 | 1.4 | 27.3 | 1.2 |
| 0 2 −6 | 1.9140 | 47.46 | 2 | 79.1 | 0.6 | 54.0 | 4.8 |
| 0 2 7 | 1.9087 | 47.60 | 2 | 84.1 | 0.7 | 55.2 | 4.9 |
| 1 −2 6 | 1.8499 | 49.21 | 2 | 53.6 | 0.3 | 28.9 | 1.3 |
| 1 2 7 | 1.8455 | 49.34 | 2 | 56.7 | 0.3 | 31.1 | 1.5 |
| −1 3 6 | 1.8336 | 49.68 | 2 | 24.9 | 0.1 | 32.6 | 1.6 |
| 2 1 6 | 1.8092 | 50.40 | 2 | 46.9 | 0.2 | 27.1 | 1.1 |
| 2 0 −5 | 1.8092 | 50.40 | 2 | 68.7 | 0.4 | 34.6 | 1.8 |
| 0 4 −4 | 1.8046 | 50.54 | 2 | 110.1 | 1.1 | 7.7 | 0.1 |
| 2 0 6 | 1.7982 | 50.73 | 2 | 136.8 | 1.6 | 35.1 | 1.8 |
| 0 4 6 | 1.7977 | 50.74 | 2 | 110.5 | 1.1 | 5.9 | 0.1 |
| 2 4 1 | 1.7824 | 51.21 | 2 | 84.2 | 0.6 | 30.5 | 1.3 |
| −2 4 1 | 1.7810 | 51.25 | 2 | 80.5 | 0.6 | 28.4 | 1.2 |
| 2 4 2 | 1.7808 | 51.26 | 2 | 160.2 | 2.2 | 27.6 | 1.1 |
| 2 −4 0 | 1.7807 | 51.26 | 2 | 159.8 | 2.2 | 28.0 | 1.1 |
| 2 −2 5 | 1.7600 | 51.91 | 2 | 42.1 | 0.1 | 28.5 | 1.1 |
| 2 2 6 | 1.7572 | 52.00 | 2 | 43.0 | 0.2 | 27.4 | 1.0 |
| 1 2 −6 | 1.7531 | 52.13 | 2 | 216.7 | 3.9 | 90.1 | 11.3 |
| 2 −4 1 | 1.7503 | 52.22 | 2 | 135.0 | 1.5 | 34.2 | 1.6 |
| 1 3 −5 | 1.7497 | 52.24 | 2 | 56.5 | 0.3 | 28.8 | 1.1 |
| 2 4 3 | 1.7492 | 52.26 | 2 | 131.9 | 1.4 | 33.3 | 1.5 |
| −1 2 7 | 1.7486 | 52.27 | 2 | 221.4 | 4.0 | 91.7 | 11.7 |
| 3 1 2 | 1.7238 | 53.08 | 2 | 26.4 | 0.1 | 31.8 | 1.4 |
| 2 4 −1 | 1.6991 | 53.92 | 2 | 159.9 | 2.0 | 72.0 | 6.8 |
| −2 4 3 | 1.6955 | 54.04 | 2 | 164.7 | 2.1 | 75.1 | 7.4 |
| 0 0 8 | 1.6912 | 54.19 | 2 | 136.1 | 1.4 | 29.7 | 1.2 |
| 1 −2 7 | 1.6529 | 55.55 | 2 | 104.9 | 0.8 | 29.5 | 1.1 |
| 3 2 2 | 1.6526 | 55.57 | 2 | 249.7 | 4.4 | 119.6 | 18.0 |
| 3 −2 1 | 1.6525 | 55.57 | 2 | 248.8 | 4.4 | 118.3 | 17.6 |
| 0 4 −5 | 1.6508 | 55.63 | 2 | 77.3 | 0.4 | 31.7 | 1.3 |
| 1 2 8 | 1.6492 | 55.69 | 2 | 103.6 | 0.8 | 28.7 | 1.0 |
| 0 4 7 | 1.6445 | 55.86 | 2 | 77.2 | 0.4 | 29.3 | 1.1 |
| 2 0 −6 | 1.6423 | 55.94 | 2 | 133.7 | 1.3 | 24.9 | 0.8 |
| 2 0 7 | 1.6327 | 56.30 | 2 | 31.6 | 0.1 | 30.4 | 1.1 |
| 2 4 −2 | 1.6252 | 56.58 | 2 | 235.5 | 3.8 | 97.1 | 11.5 |
| 3 −2 2 | 1.6217 | 56.72 | 2 | 111.8 | 0.9 | 32.5 | 1.3 |
| 3 2 3 | 1.6212 | 56.74 | 2 | 113.1 | 0.9 | 32.3 | 1.3 |
| −2 4 4 | 1.6211 | 56.74 | 2 | 233.7 | 3.7 | 95.3 | 11.1 |
| 1 −4 5 | 1.6064 | 57.31 | 2 | 27.0 | 0.0 | 30.6 | 1.1 |
| 1 4 7 | 1.6011 | 57.52 | 2 | 27.6 | 0.1 | 31.2 | 1.2 |
| 1 2 −7 | 1.5727 | 58.65 | 2 | 151.1 | 1.4 | 69.0 | 5.5 |
| −1 2 8 | 1.5690 | 58.81 | 2 | 150.3 | 1.4 | 70.2 | 5.7 |
| −2 5 2 | 1.5448 | 59.82 | 2 | 38.4 | 0.1 | 37.9 | 1.6 |
| 0 6 −1 | 1.5439 | 59.86 | 2 | 55.6 | 0.2 | 37.3 | 1.6 |
| 0 6 4 | 1.5406 | 60.00 | 2 | 55.8 | 0.2 | 37.8 | 1.6 |
| 1 −6 0 | 1.5246 | 60.70 | 2 | 91.4 | 0.5 | 33.9 | 1.3 |
| 1 6 3 | 1.5234 | 60.75 | 2 | 93.9 | 0.5 | 35.3 | 1.4 |
| 0 0 9 | 1.5033 | 61.65 | 2 | 76.7 | 0.3 | 32.6 | 1.1 |
| 2 0 8 | 1.4875 | 62.38 | 2 | 221.1 | 2.7 | 116.4 | 14.3 |
| 1 −6 2 | 1.4448 | 64.44 | 2 | 155.8 | 1.2 | 80.3 | 6.5 |
| 1 6 5 | 1.4417 | 64.59 | 2 | 158.3 | 1.3 | 83.0 | 6.9 |
| −2 3 7 | 1.4335 | 65.01 | 2 | 63.8 | 0.2 | 33.5 | 1.1 |
| 1 −6 3 | 1.3870 | 67.47 | 2 | 247.4 | 2.8 | 174.4 | 28.7 |
| 1 6 6 | 1.3833 | 67.68 | 2 | 246.5 | 2.8 | 173.8 | 28.3 |
| 2 2 −7 | 1.3724 | 68.29 | 2 | 49.8 | 0.1 | 45.2 | 1.9 |
| −2 2 8 | 1.3698 | 68.44 | 2 | 53.1 | 0.1 | 48.4 | 2.2 |
| 2 0 9 | 1.3612 | 68.93 | 2 | 183.8 | 1.5 | 155.0 | 22.0 |
| 0 0 10 | 1.3530 | 69.41 | 2 | 94.2 | 0.4 | 43.2 | 1.7 |

### Limits

As a test, six supercells were drawn from the harmonic phonons' own distribution of displacements, with zero-point motion. This is the rms force that the harmonic constants miss in them, as a share of the whole, at the first of 100, 300 and 600 K where it passes 40%. A large share need not shift an element's mean frequency much.

| T (K) | All atoms of S1 | F | V | Co |
| --- | --- | --- | --- | --- |
| 600 | 48% | 48% | 41% | 50% |

Texture, absorption, anomalous scattering and diffuse scattering are left out. The neutron pattern is the nuclei's alone, with no magnetic lines. With the force constants interpolated between the supercell's own wave vectors, S1 has imaginary modes down to 0.13i THz, which are left out of any sum that meets them. At q = (0, 0, 1/2) in the conventional cell's reciprocal axes, interpolation gives 0.11i THz, and a supercell that holds that wave vector gives 0.30 THz. So that mode is an artefact of the interpolation. In S1 48% of the rms force at 600 K isn't harmonic, so its values at that temperature and above are rough. No separate long-range electric term is added to the phonons, so the splitting of longitudinal from transverse optical modes is missing at Γ and rough near it. Fluorescence from Co would raise the background at this wavelength (copper Kα₁).

Relaxed in the learned potential, S1 has the same structure as S3, with no atom over 0.01 Å from its counterpart. So the thermal motion and expansion here are that one structure's, and can't tell those polymorphs apart.

## Local structure and the atoms' vibrations of polymorph S1

The phonons here are calculated in the learned interatomic potential that was used for the structure search.

Total scattering and X-ray absorption fine structure see distances between atoms, blurred by vibration. Neighbours tend to move together, so the blur is less than their separate motions would give. For two atoms joined by the unit vector d, the mean square relative displacement is σ² = d·U₁·d + d·U₂·d − 2⟨(d·u₁)(d·u₂)⟩, where U is an atom's own mean square displacement and the last term is summed over all the phonons with their phases.

### Polymorph S1

The phonons are the learned potential's, from a supercell of 416 atoms and a mesh of 12×6×4 wave vectors. Distances are those of its static structure, with no thermal expansion.

#### Near contacts

Each row is a set of contacts that symmetry makes equal, in the first shell of its two elements. Two elements are listed if their shortest distance is within 1.25 times the larger of their nearest-neighbour distances. A shell ends at the widest gap in their distances that begins within 1.35 times the shortest. σ² is in Å². The last column is the share of the two atoms' separate motion at 300 K that their moving together removes.

| Pair | Length (Å) | In the primitive cell | σ² at 20 K | σ² at 100 K | σ² at 200 K | σ² at 300 K | σ² at 450 K | σ² at 600 K | Correlation |
| --- | --- | --- | --- | --- | --- | --- | --- | --- | --- |
| V–F | 1.691 | 1 | 0.0016 | 0.0016 | 0.0016 | 0.0016 | 0.0018 | 0.0021 | 96% |
| V–F | 1.693 | 1 | 0.0016 | 0.0016 | 0.0016 | 0.0016 | 0.0019 | 0.0021 | 95% |
| V–F | 1.694 | 1 | 0.0016 | 0.0016 | 0.0016 | 0.0017 | 0.0019 | 0.0022 | 95% |
| V–F | 1.695 | 1 | 0.0016 | 0.0016 | 0.0016 | 0.0017 | 0.0019 | 0.0022 | 95% |
| V–F | 1.721 | 1 | 0.0016 | 0.0016 | 0.0017 | 0.0018 | 0.0020 | 0.0024 | 96% |
| V–F | 1.722 | 1 | 0.0016 | 0.0016 | 0.0017 | 0.0018 | 0.0020 | 0.0024 | 96% |
| V–F | 1.723 | 1 | 0.0016 | 0.0016 | 0.0017 | 0.0018 | 0.0020 | 0.0024 | 96% |
| V–F | 1.727 | 1 | 0.0017 | 0.0017 | 0.0017 | 0.0018 | 0.0020 | 0.0024 | 96% |
| V–F | 1.961 | 1 | 0.0031 | 0.0033 | 0.0040 | 0.0050 | 0.0067 | 0.0086 | 84% |
| V–F | 1.967 | 1 | 0.0032 | 0.0034 | 0.0042 | 0.0053 | 0.0072 | 0.0093 | 83% |
| V–F | 1.975 | 1 | 0.0032 | 0.0034 | 0.0042 | 0.0054 | 0.0073 | 0.0094 | 81% |
| V–F | 1.984 | 1 | 0.0033 | 0.0035 | 0.0044 | 0.0056 | 0.0076 | 0.0098 | 85% |
| Co–F | 1.709 | 1 | 0.0016 | 0.0016 | 0.0016 | 0.0017 | 0.0020 | 0.0023 | 95% |
| Co–F | 1.709 | 1 | 0.0016 | 0.0016 | 0.0016 | 0.0017 | 0.0020 | 0.0023 | 94% |
| Co–F | 1.838 | 1 | 0.0026 | 0.0026 | 0.0030 | 0.0036 | 0.0047 | 0.0059 | 84% |
| Co–F | 1.842 | 1 | 0.0025 | 0.0026 | 0.0029 | 0.0035 | 0.0046 | 0.0057 | 79% |
| Co–F | 1.843 | 1 | 0.0026 | 0.0027 | 0.0032 | 0.0039 | 0.0051 | 0.0064 | 83% |
| Co–F | 1.846 | 1 | 0.0025 | 0.0026 | 0.0029 | 0.0035 | 0.0046 | 0.0058 | 78% |
| Co–F | 1.846 | 1 | 0.0026 | 0.0027 | 0.0031 | 0.0037 | 0.0049 | 0.0062 | 76% |
| Co–F | 1.849 | 1 | 0.0026 | 0.0027 | 0.0030 | 0.0036 | 0.0048 | 0.0060 | 78% |
| Co–F | 1.852 | 1 | 0.0026 | 0.0026 | 0.0030 | 0.0036 | 0.0047 | 0.0059 | 77% |
| Co–F | 1.856 | 1 | 0.0026 | 0.0027 | 0.0031 | 0.0037 | 0.0049 | 0.0062 | 78% |
| Co–F | 1.856 | 1 | 0.0025 | 0.0026 | 0.0030 | 0.0036 | 0.0047 | 0.0059 | 85% |
| Co–F | 1.857 | 1 | 0.0026 | 0.0027 | 0.0031 | 0.0037 | 0.0048 | 0.0061 | 78% |
| Co–F | 1.859 | 1 | 0.0026 | 0.0027 | 0.0031 | 0.0037 | 0.0049 | 0.0062 | 84% |
| Co–F | 1.861 | 1 | 0.0027 | 0.0028 | 0.0032 | 0.0039 | 0.0052 | 0.0066 | 75% |
| Co–F | 1.869 | 1 | 0.0029 | 0.0031 | 0.0038 | 0.0047 | 0.0064 | 0.0081 | 80% |
| Co–F | 1.871 | 1 | 0.0026 | 0.0026 | 0.0029 | 0.0035 | 0.0046 | 0.0057 | 77% |
| Co–F | 1.871 | 1 | 0.0025 | 0.0026 | 0.0028 | 0.0034 | 0.0044 | 0.0055 | 77% |
| Co–F | 1.875 | 1 | 0.0030 | 0.0032 | 0.0039 | 0.0050 | 0.0067 | 0.0086 | 78% |
| Co–F | 1.886 | 1 | 0.0030 | 0.0032 | 0.0040 | 0.0051 | 0.0069 | 0.0088 | 79% |
| Co–F | 1.890 | 1 | 0.0027 | 0.0027 | 0.0031 | 0.0038 | 0.0050 | 0.0063 | 74% |
| Co–F | 1.891 | 1 | 0.0031 | 0.0034 | 0.0043 | 0.0055 | 0.0075 | 0.0096 | 77% |
| Co–F | 1.892 | 1 | 0.0027 | 0.0027 | 0.0031 | 0.0037 | 0.0049 | 0.0062 | 77% |
| Co–F | 1.896 | 1 | 0.0027 | 0.0028 | 0.0033 | 0.0040 | 0.0053 | 0.0068 | 82% |
| Co–F | 1.899 | 1 | 0.0027 | 0.0029 | 0.0033 | 0.0041 | 0.0054 | 0.0069 | 85% |
| Co–F | 1.899 | 1 | 0.0025 | 0.0026 | 0.0028 | 0.0034 | 0.0044 | 0.0055 | 85% |
| Co–F | 1.899 | 1 | 0.0029 | 0.0030 | 0.0035 | 0.0043 | 0.0058 | 0.0073 | 74% |
| Co–F | 1.901 | 1 | 0.0025 | 0.0026 | 0.0029 | 0.0034 | 0.0044 | 0.0055 | 85% |
| Co–F | 1.903 | 1 | 0.0029 | 0.0030 | 0.0035 | 0.0043 | 0.0057 | 0.0072 | 73% |
| Co–F | 1.909 | 1 | 0.0029 | 0.0030 | 0.0035 | 0.0044 | 0.0058 | 0.0074 | 71% |
| Co–F | 1.910 | 1 | 0.0028 | 0.0030 | 0.0035 | 0.0044 | 0.0058 | 0.0074 | 82% |
| Co–F | 1.911 | 1 | 0.0028 | 0.0029 | 0.0035 | 0.0043 | 0.0057 | 0.0072 | 83% |
| Co–F | 1.913 | 1 | 0.0029 | 0.0031 | 0.0036 | 0.0045 | 0.0060 | 0.0077 | 71% |
| Co–F | 1.918 | 1 | 0.0029 | 0.0030 | 0.0036 | 0.0045 | 0.0060 | 0.0076 | 71% |
| Co–F | 1.918 | 1 | 0.0029 | 0.0030 | 0.0035 | 0.0044 | 0.0059 | 0.0075 | 72% |
| Co–F | 1.921 | 1 | 0.0026 | 0.0027 | 0.0031 | 0.0037 | 0.0049 | 0.0061 | 84% |
| Co–F | 1.924 | 1 | 0.0029 | 0.0030 | 0.0035 | 0.0043 | 0.0058 | 0.0074 | 73% |
| Co–F | 1.924 | 1 | 0.0033 | 0.0035 | 0.0044 | 0.0057 | 0.0078 | 0.0100 | 76% |
| Co–F | 1.926 | 1 | 0.0029 | 0.0030 | 0.0035 | 0.0043 | 0.0057 | 0.0073 | 74% |
| Co–F | 1.927 | 1 | 0.0027 | 0.0028 | 0.0032 | 0.0038 | 0.0050 | 0.0064 | 84% |
| Co–F | 1.927 | 1 | 0.0032 | 0.0034 | 0.0043 | 0.0054 | 0.0074 | 0.0096 | 77% |
| Co–F | 1.929 | 1 | 0.0030 | 0.0031 | 0.0037 | 0.0046 | 0.0061 | 0.0078 | 71% |
| Co–F | 1.929 | 1 | 0.0029 | 0.0030 | 0.0036 | 0.0044 | 0.0060 | 0.0076 | 73% |
| Co–F | 1.930 | 1 | 0.0030 | 0.0032 | 0.0039 | 0.0049 | 0.0066 | 0.0085 | 71% |
| Co–F | 1.932 | 1 | 0.0030 | 0.0031 | 0.0038 | 0.0047 | 0.0064 | 0.0082 | 70% |
| Co–F | 1.934 | 1 | 0.0030 | 0.0031 | 0.0037 | 0.0046 | 0.0061 | 0.0078 | 71% |
| Co–F | 1.935 | 1 | 0.0030 | 0.0031 | 0.0037 | 0.0046 | 0.0061 | 0.0078 | 71% |
| Co–F | 1.937 | 1 | 0.0030 | 0.0031 | 0.0037 | 0.0047 | 0.0063 | 0.0081 | 71% |
| Co–F | 1.939 | 1 | 0.0029 | 0.0030 | 0.0035 | 0.0043 | 0.0057 | 0.0073 | 80% |
| Co–F | 1.941 | 1 | 0.0030 | 0.0031 | 0.0037 | 0.0046 | 0.0062 | 0.0080 | 70% |
| Co–F | 1.942 | 1 | 0.0029 | 0.0030 | 0.0035 | 0.0043 | 0.0057 | 0.0073 | 80% |
| Co–F | 1.957 | 1 | 0.0032 | 0.0034 | 0.0042 | 0.0054 | 0.0074 | 0.0095 | 74% |
| Co–F | 1.959 | 1 | 0.0032 | 0.0034 | 0.0043 | 0.0054 | 0.0074 | 0.0095 | 75% |
| Co–F | 1.970 | 1 | 0.0034 | 0.0037 | 0.0046 | 0.0060 | 0.0082 | 0.0106 | 74% |
| Co–F | 1.979 | 1 | 0.0033 | 0.0035 | 0.0044 | 0.0056 | 0.0078 | 0.0100 | 67% |
| Co–F | 1.981 | 1 | 0.0033 | 0.0035 | 0.0044 | 0.0056 | 0.0077 | 0.0100 | 64% |
| Co–F | 1.981 | 1 | 0.0034 | 0.0037 | 0.0047 | 0.0060 | 0.0083 | 0.0108 | 77% |
| Co–F | 1.984 | 1 | 0.0033 | 0.0036 | 0.0046 | 0.0060 | 0.0082 | 0.0106 | 62% |
| Co–F | 1.997 | 1 | 0.0033 | 0.0037 | 0.0046 | 0.0060 | 0.0083 | 0.0107 | 61% |
| Co–F | 2.248 | 1 | 0.0066 | 0.0097 | 0.0161 | 0.0231 | 0.0339 | 0.0448 | 19% |
| Co–F | 2.291 | 1 | 0.0072 | 0.0113 | 0.0193 | 0.0279 | 0.0412 | 0.0545 | 13% |

Where a shell is narrow, a measurement sees its thermal σ² and the static variance of its lengths added together. By kind, and split at any gap of over 0.2 Å, these are:

| Pair | Contacts in the primitive cell | Mean length (Å) | Static variance (Å²) | Thermal σ² at 20 K (Å²) | At 300 K | Range of lengths (Å) | Range of σ² at 300 K |
| --- | --- | --- | --- | --- | --- | --- | --- |
| V–F from 1.69 Å | 8 | 1.708 | 0.0002 | 0.0016 | 0.0017 | 1.691 to 1.727 | 0.0016 to 0.0018 |
| V–F from 1.96 Å | 4 | 1.972 | 0.0001 | 0.0032 | 0.0053 | 1.961 to 1.984 | 0.0050 to 0.0056 |
| Co–F from 1.71 Å | 58 | 1.901 | 0.0030 | 0.0028 | 0.0043 | 1.709 to 1.997 | 0.0017 to 0.0060 |
| Co–F from 2.25 Å | 2 | 2.269 | 0.0005 | 0.0069 | 0.0255 | 2.248 to 2.291 | 0.0231 to 0.0279 |

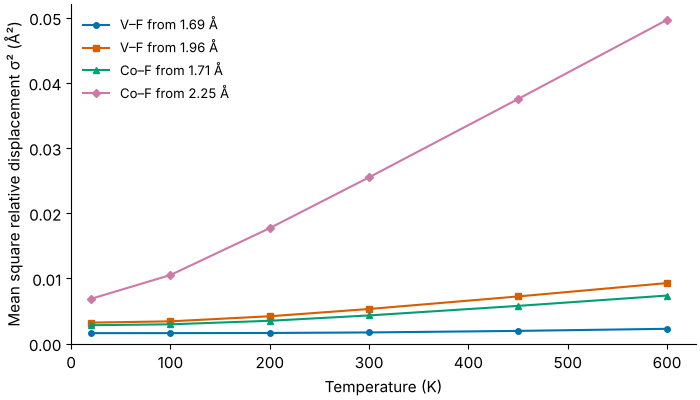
The mean σ² of each kind of near contact in S1. A stiff bond has a small value that rises slowly.

#### Pair distribution

Every pair within 13.5 Å adds a Gaussian of variance σ² at its distance. With ρᵢⱼ(r) the pairs of two elements per Å and per atom, each counted from both of its atoms, ρ the atoms per Å³ and w an element's weight, G(r) = Σ wᵢ·wⱼ·ρᵢⱼ(r)/(⟨w⟩²·r) − 4πr·ρ. Here ρ = 1/13.176. For X-rays w is taken as the atomic number, and for neutrons it is the natural element's scattering length in pymatgen's table. That length is negative for V, whose pairs with the other elements give negative peaks. At 300 K, in 1/Å²:

| r (Å) | X-rays | neutrons |
| --- | --- | --- |
| 1.20 | −1.14 | −1.14 |
| 1.30 | −1.24 | −1.24 |
| 1.40 | −1.34 | −1.34 |
| 1.50 | −1.43 | −1.43 |
| 1.60 | −1.41 | −1.52 |
| 1.70 | 1.15 | −1.43 |
| 1.80 | 2.14 | −0.22 |
| 1.90 | 6.89 | 1.70 |
| 2.00 | 2.32 | −0.36 |
| 2.10 | −1.38 | −1.79 |
| 2.20 | −1.95 | −2.01 |
| 2.30 | −1.97 | −1.85 |
| 2.40 | −1.68 | −0.73 |
| 2.50 | −0.87 | 1.88 |
| 2.60 | 0.16 | 5.09 |
| 2.70 | 0.58 | 6.50 |
| 2.80 | −0.20 | 4.43 |
| 2.90 | −1.27 | 1.53 |
| 3.00 | −1.80 | −0.09 |
| 3.10 | −1.77 | −0.97 |
| 3.20 | −1.84 | −1.64 |
| 3.30 | −1.67 | −1.90 |
| 3.40 | −0.29 | −1.60 |
| 3.50 | 3.40 | −1.30 |
| 3.60 | 5.81 | −0.72 |
| 3.70 | 2.99 | −0.19 |
| 3.80 | 0.78 | 0.14 |
| 3.90 | −0.51 | −0.29 |
| 4.00 | −1.69 | −1.27 |
| 4.10 | −1.93 | −1.70 |
| 4.20 | −1.29 | −1.65 |
| 4.30 | −0.21 | −1.22 |
| 4.40 | 0.95 | −0.45 |
| 4.50 | 1.70 | 0.44 |
| 4.60 | 1.63 | 1.19 |
| 4.70 | 1.24 | 1.82 |
| 4.80 | 0.93 | 2.25 |
| 4.90 | −0.02 | 2.15 |
| 5.00 | −1.00 | 1.67 |
| 5.10 | −0.98 | 1.44 |
| 5.20 | 0.40 | 1.79 |
| 5.30 | 2.05 | 2.09 |
| 5.40 | 1.79 | 1.22 |
| 5.50 | 0.20 | −0.47 |
| 5.60 | −0.60 | −1.54 |
| 5.70 | −0.51 | −1.83 |
| 5.80 | −0.19 | −1.86 |
| 5.90 | −0.08 | −1.79 |
| 6.00 | −0.50 | −1.61 |
| 6.10 | −1.25 | −1.37 |
| 6.20 | −1.74 | −1.10 |
| 6.30 | −1.58 | −0.80 |
| 6.40 | −1.04 | −0.47 |
| 6.50 | −0.64 | −0.29 |
| 6.60 | −0.40 | −0.20 |
| 6.70 | −0.03 | 0.12 |
| 6.80 | 0.25 | 0.53 |
| 6.90 | 0.58 | 0.91 |
| 7.00 | 1.38 | 1.52 |
| 7.10 | 2.23 | 2.32 |
| 7.20 | 1.58 | 2.67 |
| 7.30 | 0.01 | 2.38 |
| 7.40 | −0.91 | 1.58 |
| 7.50 | −0.94 | 0.36 |
| 7.60 | 0.00 | −0.76 |
| 7.70 | 0.54 | −1.48 |
| 7.80 | −0.15 | −1.78 |
| 7.90 | −0.75 | −1.69 |
| 8.00 | −0.88 | −1.68 |

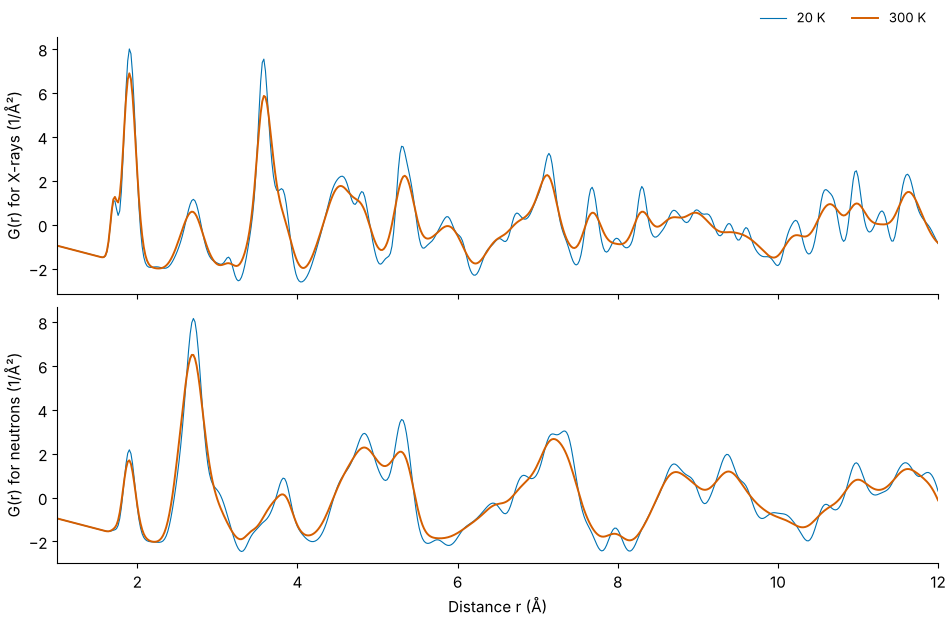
The reduced pair distribution function of S1 at 20 and 300 K, weighted for X-rays and for neutrons. The peaks' widths come from harmonic vibration alone, with no instrument's blur.

#### Kinetic energies and isotopes

An atom's kinetic energy K is half of its share of every mode's energy, and its mean force constant is its mass times its mean square angular frequency. K exceeds the classical 3kT/2 by an amount that, when hot, goes as the force constant over the mass, so among one element's sites the stiffest draws the heavy isotopes most. Modes too soft to count elsewhere are given their classical energy here. For a nominal isotope one unit heavier than the element's mean mass m, whether or not it has one, ln β = (K/kT − 3/2)/(m + 1), to first order in the mass. For the first site below at 300 K that is (46.502/25.852 − 1.5)/(19.00 + 1) = 14.94×10⁻³. Between two phases at equilibrium the difference of their 1000 ln β is the vibrational part of the fractionation, per thousand. In the heaviest elements the nucleus's size matters more.

| Element | Atoms | Nearest neighbour (Å) | K at 20 K (meV) | K at 300 K | K at 600 K | Force constant (N/m) | 1000 ln β at 300 K | At 600 K |
| --- | --- | --- | --- | --- | --- | --- | --- | --- |
| F | 1 | 1.981 | 28.717 | 46.502 | 81.595 | 124 | 14.94 | 3.91 |
| F | 1 | 1.890 | 29.472 | 47.281 | 82.049 | 138 | 16.45 | 4.35 |
| F | 1 | 1.875 | 27.033 | 46.122 | 81.422 | 119 | 14.21 | 3.74 |
| F | 1 | 1.846 | 28.943 | 47.151 | 81.999 | 137 | 16.19 | 4.30 |
| F | 1 | 1.856 | 28.761 | 47.007 | 81.915 | 134 | 15.92 | 4.22 |
| F | 1 | 1.899 | 28.815 | 47.074 | 81.936 | 135 | 16.05 | 4.24 |
| F | 1 | 1.722 | 30.304 | 49.715 | 83.623 | 190 | 21.16 | 5.87 |
| F | 1 | 1.721 | 30.506 | 49.797 | 83.668 | 192 | 21.31 | 5.91 |
| F | 1 | 1.838 | 28.648 | 46.865 | 81.831 | 131 | 15.64 | 4.13 |
| F | 1 | 1.901 | 28.752 | 47.091 | 81.952 | 135 | 16.08 | 4.25 |
| F | 1 | 1.979 | 28.625 | 46.503 | 81.598 | 124 | 14.94 | 3.91 |
| F | 1 | 1.709 | 26.010 | 48.214 | 82.830 | 166 | 18.25 | 5.10 |
| F | 1 | 1.871 | 29.025 | 47.149 | 81.986 | 136 | 16.19 | 4.28 |
| F | 1 | 1.861 | 29.448 | 47.320 | 82.081 | 139 | 16.52 | 4.38 |
| F | 1 | 1.849 | 28.839 | 47.089 | 81.964 | 136 | 16.08 | 4.26 |
| F | 1 | 1.911 | 29.290 | 47.265 | 82.035 | 138 | 16.42 | 4.33 |
| F | 1 | 1.727 | 30.219 | 49.620 | 83.558 | 188 | 20.97 | 5.80 |
| F | 1 | 1.910 | 29.103 | 47.147 | 81.969 | 136 | 16.19 | 4.27 |
| F | 1 | 1.843 | 28.549 | 46.806 | 81.797 | 130 | 15.53 | 4.10 |
| F | 1 | 1.899 | 28.870 | 47.191 | 82.009 | 137 | 16.27 | 4.31 |
| F | 1 | 1.903 | 27.701 | 46.422 | 81.582 | 124 | 14.79 | 3.89 |
| F | 1 | 1.871 | 29.208 | 47.259 | 82.048 | 138 | 16.40 | 4.34 |
| F | 1 | 1.856 | 31.669 | 48.289 | 82.581 | 154 | 18.40 | 4.86 |
| F | 1 | 1.846 | 28.795 | 47.173 | 82.018 | 137 | 16.24 | 4.32 |
| F | 1 | 1.857 | 29.660 | 47.430 | 82.141 | 141 | 16.73 | 4.43 |
| F | 1 | 1.723 | 30.479 | 49.735 | 83.628 | 191 | 21.19 | 5.87 |
| F | 1 | 1.694 | 30.572 | 50.251 | 83.992 | 203 | 22.19 | 6.22 |
| F | 1 | 1.693 | 30.318 | 50.291 | 84.026 | 204 | 22.27 | 6.26 |
| F | 1 | 1.891 | 27.647 | 46.340 | 81.542 | 122 | 14.63 | 3.85 |
| F | 1 | 1.869 | 27.201 | 46.214 | 81.473 | 120 | 14.38 | 3.79 |
| F | 1 | 1.899 | 27.617 | 46.384 | 81.562 | 123 | 14.71 | 3.87 |
| F | 1 | 1.859 | 31.538 | 48.220 | 82.542 | 153 | 18.26 | 4.82 |
| F | 1 | 1.892 | 29.508 | 47.302 | 82.061 | 138 | 16.49 | 4.36 |
| F | 1 | 1.852 | 28.875 | 47.068 | 81.948 | 135 | 16.03 | 4.25 |
| F | 1 | 1.842 | 29.006 | 47.290 | 82.084 | 140 | 16.46 | 4.38 |
| F | 1 | 1.695 | 30.845 | 50.282 | 84.002 | 203 | 22.25 | 6.23 |
| F | 1 | 1.896 | 29.042 | 47.229 | 82.024 | 137 | 16.35 | 4.32 |
| F | 1 | 1.691 | 30.460 | 50.322 | 84.045 | 205 | 22.33 | 6.28 |
| F | 1 | 1.886 | 27.879 | 46.458 | 81.606 | 124 | 14.85 | 3.92 |
| F | 1 | 1.709 | 26.459 | 48.327 | 82.889 | 168 | 18.47 | 5.16 |
| V | 1 | 1.691 | 36.868 | 54.311 | 86.358 | 748 | 11.57 | 3.28 |
| V | 1 | 1.694 | 36.777 | 54.220 | 86.303 | 743 | 11.50 | 3.26 |
| Co | 1 | 1.875 | 25.460 | 45.408 | 81.020 | 329 | 4.28 | 1.12 |
| Co | 1 | 1.849 | 25.312 | 45.418 | 81.035 | 331 | 4.29 | 1.12 |
| Co | 1 | 1.709 | 24.915 | 46.148 | 81.519 | 381 | 4.76 | 1.28 |
| Co | 1 | 1.843 | 25.953 | 45.809 | 81.255 | 352 | 4.54 | 1.19 |
| Co | 1 | 1.846 | 25.240 | 45.394 | 81.024 | 330 | 4.27 | 1.12 |
| Co | 1 | 1.838 | 25.944 | 45.822 | 81.264 | 353 | 4.55 | 1.20 |
| Co | 1 | 1.842 | 25.501 | 45.501 | 81.080 | 335 | 4.34 | 1.14 |
| Co | 1 | 1.709 | 24.950 | 46.116 | 81.500 | 379 | 4.74 | 1.27 |
| Co | 1 | 1.869 | 25.504 | 45.436 | 81.036 | 330 | 4.30 | 1.12 |
| Co | 1 | 1.846 | 25.499 | 45.487 | 81.072 | 334 | 4.33 | 1.13 |

### Limits

As a test, six supercells were drawn from the harmonic phonons' own distribution of displacements, with zero-point motion. This is the rms force that the harmonic constants miss in them, as a share of the whole, at the first of 100, 300 and 600 K where it passes 40%. A large share need not shift an element's mean frequency much.

| T (K) | All atoms of S1 | F | V | Co |
| --- | --- | --- | --- | --- |
| 600 | 48% | 48% | 41% | 50% |

The motion is harmonic, so the peaks are symmetric. These values have no error bar of their own. With the force constants interpolated between the supercell's own wave vectors, S1 has imaginary modes down to 0.13i THz, which are left out of any sum that meets them. At q = (0, 0, 1/2) in the conventional cell's reciprocal axes, interpolation gives 0.11i THz, and a supercell that holds that wave vector gives 0.30 THz. So that mode is an artefact of the interpolation. The potential has no spins, so magnetic order, its heat capacity and its coupling to the lattice are left out. In S1 48% of the rms force at 600 K isn't harmonic, so its values at that temperature and above are rough. No separate long-range electric term is added to the phonons, so the splitting of longitudinal from transverse optical modes is missing at Γ and rough near it.

Relaxed in the learned potential, S1 has the same structure as S3, with no atom over 0.01 Å from its counterpart. So these values are that one structure's, and can't tell those polymorphs apart.

## Optical properties of VCo5F20 in polymorph S1

It is one ordered structure, in space group P1.

#### Set-up

The cell has 52 atoms, and these vectors in Å, which fix the axes x, y and z and all fractional coordinates: a₁ = (5.3034, -0.0001, 0.0069); a₂ = (0.0020, 9.5566, -0.0017); a₃ = (1.2952, 2.3750, 13.3110). The ground state is that of r²SCAN+rVV10 in VASP, at 600 eV on a 6×4×3 mesh, with 476 valence electrons. A Hubbard U − J of 3.3 eV on the d shell of Co is added, as calculated in VASP for this composition, chosen within the range tried to match HSE06's moment, and the structure is kept as it was relaxed, without a U and with the relaxation's own spins. That relaxation ended with no gap. The spins are in the lowest collinear order that was found for a cell of 52 atoms, with opposed sublattices.

```
       N       E                     dE             d eps       ncg     rms          rms(c)
DAV:   1     0.163827392403E+05    0.16383E+05   -0.21204E+05 64530   0.391E+03
DAV:   2     0.531617923167E+04   -0.11067E+05   -0.10043E+05 60855   0.165E+03
DAV:   3     0.949876131045E+03   -0.43663E+04   -0.41282E+04 81690   0.108E+03
DAV:   4    -0.201711732128E+03   -0.11516E+04   -0.10352E+04 84825   0.642E+02
DAV:   5    -0.526919307512E+03   -0.32521E+03   -0.29156E+03 85725   0.479E+02
DAV:   6    -0.636295659913E+03   -0.10938E+03   -0.10427E+03 86355   0.292E+02    0.727E+01
DAV:   7    -0.407475244266E+03    0.22882E+03   -0.63305E+02 83985   0.320E+02    0.503E+01
DAV:   8    -0.399715636339E+03    0.77596E+01   -0.17213E+02 86355   0.240E+02    0.540E+01
DAV:   9    -0.387370150465E+03    0.12345E+02   -0.68925E+01 84810   0.135E+02    0.465E+01
DAV:  10    -0.386115985257E+03    0.12542E+01   -0.51952E+01 80700   0.958E+01    0.356E+01
DAV:  11    -0.388602478079E+03   -0.24865E+01   -0.14844E+01 80370   0.874E+01    0.369E+01
DAV:  12    -0.387166109965E+03    0.14364E+01   -0.59055E+00 83055   0.589E+01    0.215E+01
DAV:  13    -0.389164208644E+03   -0.19981E+01   -0.25103E+00 81570   0.385E+01    0.159E+01
DAV:  14    -0.390853557967E+03   -0.16893E+01   -0.16100E+00 84255   0.274E+01    0.116E+01
DAV:  15    -0.391389092901E+03   -0.53553E+00   -0.27618E+00 83685   0.415E+01    0.537E+00
DAV:  16    -0.391916281788E+03   -0.52719E+00   -0.10442E+00 84150   0.304E+01    0.317E+00
DAV:  17    -0.391940692923E+03   -0.24411E-01   -0.28450E-01 85380   0.806E+00    0.242E+00
DAV:  18    -0.391906348277E+03    0.34345E-01   -0.71051E-02 84540   0.740E+00    0.175E+00
DAV:  19    -0.391906838393E+03   -0.49012E-03   -0.51934E-02 85050   0.692E+00    0.102E+00
DAV:  20    -0.391902877848E+03    0.39605E-02   -0.31799E-02 84840   0.522E+00    0.506E-01
DAV:  21    -0.391903641751E+03   -0.76390E-03   -0.17431E-02 86640   0.277E+00    0.296E-01
DAV:  22    -0.391904714790E+03   -0.10730E-02   -0.57800E-03 85170   0.161E+00    0.214E-01
DAV:  23    -0.391905826462E+03   -0.11117E-02   -0.35760E-03 86625   0.103E+00    0.166E-01
DAV:  24    -0.391906630863E+03   -0.80440E-03   -0.15711E-03 85350   0.768E-01    0.131E-01
DAV:  25    -0.391907275453E+03   -0.64459E-03   -0.68707E-04 83610   0.592E-01    0.113E-01
DAV:  26    -0.391908039591E+03   -0.76414E-03   -0.42634E-04 69645   0.677E-01    0.103E-01
DAV:  27    -0.391908792722E+03   -0.75313E-03   -0.56463E-04 67995   0.706E-01    0.984E-02
DAV:  28    -0.391909836888E+03   -0.10442E-02   -0.13269E-03 80235   0.115E+00    0.965E-02
DAV:  29    -0.391910770948E+03   -0.93406E-03   -0.13964E-03 79620   0.105E+00    0.888E-02
DAV:  30    -0.391912003846E+03   -0.12329E-02   -0.22925E-03 83010   0.179E+00    0.880E-02
DAV:  31    -0.391913025669E+03   -0.10218E-02   -0.26269E-03 79695   0.131E+00    0.782E-02
DAV:  32    -0.391913854628E+03   -0.82896E-03   -0.16838E-03 81300   0.115E+00    0.680E-02
DAV:  33    -0.391914668862E+03   -0.81423E-03   -0.22852E-03 81000   0.165E+00    0.694E-02
DAV:  34    -0.391915357559E+03   -0.68870E-03   -0.20269E-03 80910   0.113E+00    0.640E-02
DAV:  35    -0.391915770527E+03   -0.41297E-03   -0.82142E-04 70860   0.571E-01    0.562E-02
DAV:  36    -0.391916179325E+03   -0.40880E-03   -0.14668E-03 79140   0.128E+00    0.602E-02
DAV:  37    -0.391916597411E+03   -0.41809E-03   -0.12876E-03 79560   0.893E-01    0.546E-02
DAV:  38    -0.391916939661E+03   -0.34225E-03   -0.86612E-04 75405   0.879E-01    0.517E-02
DAV:  39    -0.391917287724E+03   -0.34806E-03   -0.14640E-03 81105   0.123E+00    0.539E-02
DAV:  40    -0.391917614918E+03   -0.32719E-03   -0.75205E-04 72645   0.274E-01    0.438E-02
DAV:  41    -0.391917796929E+03   -0.18201E-03   -0.19685E-04 56940   0.423E-01    0.411E-02
DAV:  42    -0.391917855414E+03   -0.58485E-04   -0.35383E-04 57390   0.697E-01    0.516E-02
DAV:  43    -0.391917968302E+03   -0.11289E-03   -0.17951E-04 56775   0.187E-01    0.471E-02
DAV:  44    -0.391918144089E+03   -0.17579E-03   -0.28891E-04 61245   0.573E-01    0.454E-02
DAV:  45    -0.391918394737E+03   -0.25065E-03   -0.10806E-03 77190   0.922E-01    0.538E-02
DAV:  46    -0.391918518534E+03   -0.12380E-03   -0.23955E-04 48705   0.154E-01    0.454E-02
DAV:  47    -0.391918255014E+03    0.26352E-03   -0.18320E-04 54900   0.523E-01    0.463E-02
DAV:  48    -0.391918458777E+03   -0.20376E-03   -0.75462E-05 47475   0.403E-01    0.432E-02
DAV:  49    -0.391918624668E+03   -0.16589E-03   -0.50413E-04 68490   0.816E-01    0.419E-02
DAV:  50    -0.391918777350E+03   -0.15268E-03   -0.54094E-04 63660   0.675E-01    0.364E-02
DAV:  51    -0.391918773195E+03    0.41553E-05   -0.20821E-04 52530   0.437E-01    0.285E-02
DAV:  52    -0.391918829292E+03   -0.56097E-04   -0.27319E-05 40200   0.200E-01    0.256E-02
DAV:  53    -0.391918854291E+03   -0.24999E-04   -0.50193E-05 38670   0.147E-01    0.258E-02
DAV:  54    -0.391918947032E+03   -0.92741E-04   -0.27826E-04 58155   0.657E-01    0.373E-02
DAV:  55    -0.391919070075E+03   -0.12304E-03   -0.39415E-04 61380   0.189E-01    0.410E-02
DAV:  56    -0.391919116040E+03   -0.45965E-04   -0.52450E-05 45135   0.166E-01    0.384E-02
DAV:  57    -0.391919073536E+03    0.42504E-04   -0.46111E-05 44340   0.264E-01    0.409E-02
DAV:  58    -0.391919149153E+03   -0.75617E-04   -0.77819E-05 49680   0.367E-01    0.386E-02
DAV:  59    -0.391919191368E+03   -0.42216E-04   -0.52741E-05 45240   0.157E-01    0.396E-02
DAV:  60    -0.391919228423E+03   -0.37054E-04   -0.49217E-05 37140   0.143E-01    0.392E-02
DAV:  61    -0.391919292997E+03   -0.64574E-04   -0.72609E-05 49710   0.202E-01    0.324E-02
DAV:  62    -0.391919386661E+03   -0.93665E-04   -0.19750E-04 56040   0.361E-01    0.225E-02
DAV:  63    -0.391919476275E+03   -0.89614E-04   -0.25606E-04 61830   0.332E-01    0.194E-02
DAV:  64    -0.391919541112E+03   -0.64837E-04   -0.35136E-04 62925   0.517E-01    0.182E-02
DAV:  65    -0.391919605221E+03   -0.64109E-04   -0.48494E-04 67395   0.529E-01    0.177E-02
DAV:  66    -0.391919715002E+03   -0.10978E-03   -0.34095E-04 61140   0.360E-01    0.151E-02
DAV:  67    -0.391919764797E+03   -0.49795E-04   -0.90231E-05 53835   0.272E-01    0.133E-02
DAV:  68    -0.391919796466E+03   -0.31669E-04   -0.12147E-04 47295   0.115E-01    0.114E-02
DAV:  69    -0.391919809680E+03   -0.13214E-04   -0.10416E-04 54315   0.342E-01
   1 F= -.39191981E+03 E0= -.39191981E+03  d E =-.989875E-12  mag=     0.0000
```

Its density was then held while many empty bands were found on other meshes. ε₂ is the sum of the squared dipoles of all the vertical transitions at each energy, broadened by Gaussians of 0.1 eV, since tetrahedra need too much memory in so large a cell. This treats electrons and holes as independent, so it has no excitons, no local fields and no transitions that need a phonon. These are the optical run's main settings.

```
ENCUT = 600
NBANDS = 433
ISMEAR = 0
SIGMA = 0.1
ISPIN = 2
LDAU = True
LDAUL = -1 -1 2
LDAUU = 0.0 0.0 3.3
METAGGA = R2SCAN
LUSE_VDW = True
BPARAM = 11.95
CPARAM = 0.0093
ICHARG = 11
LOPTICS = True
OMEGAMAX = 120
NEDOS = 12001
CSHIFT = 1e-06
```

#### Convergence

Both meshes are moved off Γ by half a step, along each axis that has more than one point. A point that lies right on a light band's edge gives that edge too much weight. Here the edge isn't at Γ, so the mesh whose least direct gap is nearer the true one may overshoot, and the other fall short.

On the 2×1×1 mesh VASP's real part begins with the static tensor:

```
  frequency dependent      REAL DIELECTRIC FUNCTION (independent particle, no local field effects) density-density
     E(ev)        X           Y           Z
    0.000000    2.693800    2.925296    2.859563
```

On the 3×2×2 mesh VASP's real part begins with the static tensor:

```
  frequency dependent      REAL DIELECTRIC FUNCTION (independent particle, no local field effects) density-density
     E(ev)        X           Y           Z
    0.000000    2.738566    2.937043    2.880501
```

| Mesh | Distinct points | Bands | Complete to (eV) | Least direct gap (eV) | ε₁(0) along x | Along y | Along z | Mean |
| --- | --- | --- | --- | --- | --- | --- | --- | --- |
| 2×1×1 | 1 | 450 | 29.88 | 2.219 | 2.694 | 2.925 | 2.859 | 2.826 |
| 3×2×2 | 6 | 480 | 32.13 | 2.206 | 2.738 | 2.937 | 2.880 | 2.852 |

A run is complete up to its top band's lowest level, measured from the valence top. VASP rounds the number of bands up to suit its processors, so two meshes can have unlike numbers. The finer mesh is the one used from here on. As a check, the static limit was also summed directly from the dipoles at the mesh's points, as ε = 1 + (8π e²/V) Σ w r²/ΔE, where r² is the squared dipole as a mean over x, y and z, with e² = 14.400 eV Å, V = 674.57 Å³ and w each point's weight with its spins. That gives 2.852, against 2.852 from VASP. Up to 27 eV, where both runs are complete, this sum is 2.754 on the coarser mesh and 2.759 on the finer. The table shows how this sum and the oscillator strengths build up with the transitions' energy.

| Up to (eV) | ε₁(0) so far | Electrons' worth of strength |
| --- | --- | --- |
| 3 | 1.008 | 0.03 |
| 4 | 1.176 | 1.13 |
| 5 | 1.634 | 5.69 |
| 6 | 1.842 | 8.76 |
| 7 | 2.000 | 11.97 |
| 8 | 2.114 | 15.11 |
| 9 | 2.193 | 17.94 |
| 10 | 2.240 | 19.99 |
| 12 | 2.297 | 23.39 |
| 14 | 2.356 | 28.29 |
| 16 | 2.428 | 36.26 |
| 18 | 2.493 | 45.41 |
| 20 | 2.566 | 58.35 |
| 22 | 2.639 | 74.10 |
| 24 | 2.695 | 88.55 |
| 26 | 2.741 | 102.60 |
| 28 | 2.775 | 114.49 |
| 30 | 2.798 | 124.05 |
| all | 2.852 | 168.75 |

A complete set of bands would give about the cell's 476 electrons, so 307 are missing, all in transitions above 32.13 eV. One electron's strength at the energy ΔE adds (4π e² ħ²/mV)/ΔE² = 2.04 eV²/ΔE² to the static permittivity. So the permittivity here is too low, by at most 307 × 2.04/32.13² = 0.61, and by less as far as those transitions lie higher.

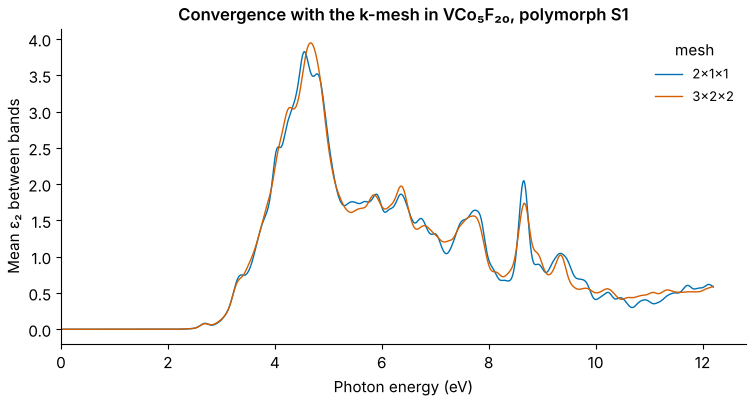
The mean ε₂ of transitions between bands on each k-mesh, as calculated, with no shift and no further smoothing.

#### The gap

The band edges were sought on the finer mesh and in a further run at the held density, at Γ and at the point of that mesh's least direct gap. These are VASP's levels in eV round the gap, where the edges and the least direct gap lie.

```
 spin component 1
 k-point     1 :       0.5000    0.2500    0.2500
  band No.  band energies     occupation
    237      -1.8178      1.00000
    238      -1.5983      1.00000
    239       0.6076      0.00000
    240       0.6403      0.00000
 spin component 1
 k-point     2 :       0.0000    0.0000    0.0000
  band No.  band energies     occupation
    237      -1.8300      1.00000
    238      -1.6656      1.00000
    239       0.5693      0.00000
    240       0.6148      0.00000
```

So r²SCAN+rVV10+U has the valence top at (0.5, 0.25, 0.25), spin 1 and the conduction bottom at Γ, spin 1, and its gap is 0.5693 − (-1.5983) = 2.168 eV. The least direct gap is 2.206 eV, at (0.5, 0.25, 0.25), spin 1.

A semilocal functional tends to make gaps too narrow, so the levels were calculated again in the hybrid HSE06, with no U. A gap needs fewer k-points than a spectrum does. It was run at 500 eV on a 3×2×1 mesh, with the points of those edges added at no weight where the mesh lacks them. r²SCAN+U was run first with the same settings and no rVV10, to give the starting orbitals and a gap to compare with.

```
 spin component 1
 k-point     1 :       0.0000    0.0000    0.0000
  band No.  band energies     occupation
    237      -1.8144      1.00000
    238      -1.6645      1.00000
    239       0.5660      0.00000
    240       0.6131      0.00000
 k-point     2 :       0.3333    0.0000    0.0000
  band No.  band energies     occupation
    237      -1.8089      1.00000
    238      -1.6067      1.00000
    239       0.5989      0.00000
    240       0.6298      0.00000
 k-point     3 :       0.0000    0.5000    0.0000
  band No.  band energies     occupation
    237      -1.8213      1.00000
    238      -1.6620      1.00000
    239       0.5719      0.00000
    240       0.6421      0.00000
 k-point     4 :       0.3333    0.5000    0.0000
  band No.  band energies     occupation
    237      -1.8076      1.00000
    238      -1.6092      1.00000
    239       0.6006      0.00000
    240       0.6409      0.00000
 k-point     5 :       0.5000    0.2500    0.2500
  band No.  band energies     occupation
    237      -1.7930      1.00000
    238      -1.5956      1.00000
    239       0.6053      0.00000
    240       0.6373      0.00000
 k-point     6 :       0.1667    0.2500    0.2500
  band No.  band energies     occupation
    237      -1.8306      1.00000
    238      -1.6393      1.00000
    239       0.5816      0.00000
    240       0.6238      0.00000
 spin component 2
 k-point     1 :       0.0000    0.0000    0.0000
  band No.  band energies     occupation
    237      -1.8252      1.00000
    238      -1.6637      1.00000
    239       0.5633      0.00000
    240       0.6065      0.00000
 k-point     2 :       0.3333    0.0000    0.0000
  band No.  band energies     occupation
    237      -1.8129      1.00000
    238      -1.6105      1.00000
    239       0.5972      0.00000
    240       0.6210      0.00000
 k-point     3 :       0.0000    0.5000    0.0000
  band No.  band energies     occupation
    237      -1.8343      1.00000
    238      -1.6605      1.00000
    239       0.5685      0.00000
    240       0.6330      0.00000
 k-point     4 :       0.3333    0.5000    0.0000
  band No.  band energies     occupation
    237      -1.8090      1.00000
    238      -1.6125      1.00000
    239       0.5994      0.00000
    240       0.6298      0.00000
 k-point     5 :       0.5000    0.2500    0.2500
  band No.  band energies     occupation
    237      -1.7978      1.00000
    238      -1.5999      1.00000
    239       0.6039      0.00000
    240       0.6268      0.00000
 k-point     6 :       0.1667    0.2500    0.2500
  band No.  band energies     occupation
    237      -1.8276      1.00000
    238      -1.6406      1.00000
    239       0.5801      0.00000
    240       0.6228      0.00000
```

Its gap is 0.5633 − (-1.5956) = 2.159 eV, and its least direct gap among these few points 2.201 eV. The hybrid then took these settings and cycles.

```
ENCUT = 500
NBANDS = 264
ISPIN = 2
GGA = PE
LHFCALC = True
HFSCREEN = 0.20787
PRECFOCK = Fast
```

```
       N       E                     dE             d eps       ncg     rms          rms(c)
DAV:   1    -0.368462475090E+03   -0.36846E+03   -0.42202E+00 11112   0.467E+01    0.308E+00
DAV:   2    -0.368423235129E+03    0.39240E-01   -0.17231E+00 12080   0.177E+01    0.164E+00
DAV:   3    -0.368447075160E+03   -0.23840E-01   -0.45268E-01 12592   0.797E+00    0.149E+00
DAV:   4    -0.368456734712E+03   -0.96596E-02   -0.96020E-02 11488   0.314E+00    0.122E+00
DAV:   5    -0.368454052996E+03    0.26817E-02   -0.34893E-02 10296   0.187E+00    0.850E-01
DAV:   6    -0.368456195638E+03   -0.21426E-02   -0.18434E-02  9104   0.110E+00    0.606E-01
DAV:   7    -0.368456388227E+03   -0.19259E-03   -0.37989E-03  5464   0.860E-01
   1 F= -.36845639E+03 E0= -.36845639E+03  d E =-.392318E-29  mag=     0.0000
```

These are its levels at every point that was run.

```
 spin component 1
 k-point     1 :       0.0000    0.0000    0.0000
  band No.  band energies     occupation
    237      -2.6946      1.00000
    238      -2.4500      1.00000
    239       0.7352      0.00000
    240       0.7870      0.00000
 k-point     2 :       0.3333    0.0000    0.0000
  band No.  band energies     occupation
    237      -2.7030      1.00000
    238      -2.4229      1.00000
    239       0.7775      0.00000
    240       0.7956      0.00000
 k-point     3 :       0.0000    0.5000    0.0000
  band No.  band energies     occupation
    237      -2.7176      1.00000
    238      -2.4479      1.00000
    239       0.7484      0.00000
    240       0.8094      0.00000
 k-point     4 :       0.3333    0.5000    0.0000
  band No.  band energies     occupation
    237      -2.7053      1.00000
    238      -2.4237      1.00000
    239       0.7789      0.00000
    240       0.8073      0.00000
 k-point     5 :       0.5000    0.2500    0.2500
  band No.  band energies     occupation
    237      -2.6966      1.00000
    238      -2.4180      1.00000
    239       0.7847      0.00000
    240       0.8028      0.00000
 k-point     6 :       0.1667    0.2500    0.2500
  band No.  band energies     occupation
    237      -2.7122      1.00000
    238      -2.4382      1.00000
    239       0.7552      0.00000
    240       0.7939      0.00000
 spin component 2
 k-point     1 :       0.0000    0.0000    0.0000
  band No.  band energies     occupation
    237      -2.6960      1.00000
    238      -2.4532      1.00000
    239       0.7340      0.00000
    240       0.7814      0.00000
 k-point     2 :       0.3333    0.0000    0.0000
  band No.  band energies     occupation
    237      -2.7078      1.00000
    238      -2.4284      1.00000
    239       0.7782      0.00000
    240       0.7884      0.00000
 k-point     3 :       0.0000    0.5000    0.0000
  band No.  band energies     occupation
    237      -2.7168      1.00000
    238      -2.4504      1.00000
    239       0.7470      0.00000
    240       0.8028      0.00000
 k-point     4 :       0.3333    0.5000    0.0000
  band No.  band energies     occupation
    237      -2.7084      1.00000
    238      -2.4288      1.00000
    239       0.7796      0.00000
    240       0.7995      0.00000
 k-point     5 :       0.5000    0.2500    0.2500
  band No.  band energies     occupation
    237      -2.7038      1.00000
    238      -2.4241      1.00000
    239       0.7858      0.00000
    240       0.7948      0.00000
 k-point     6 :       0.1667    0.2500    0.2500
  band No.  band energies     occupation
    237      -2.7129      1.00000
    238      -2.4409      1.00000
    239       0.7581      0.00000
    240       0.7929      0.00000
```

The valence top lies at (0.5, 0.25, 0.25) in spin 1 and the conduction bottom at Γ in spin 2, so the gap is 0.7340 − (-2.4180) = 3.152 eV. Among these points the least direct gap is 3.185 eV, at Γ. At the same settings the hybrid thus changes the gap by +0.993 eV. Those settings, with no rVV10, a lower cutoff and fewer points, take the gap from r²SCAN+rVV10+U's 2.168 to 2.159 eV, which no error bar here covers. Against the gap of the spectrum's own bands, HSE06's lies 3.1520 − 2.1676 = 0.9844 eV higher. Moving all their empty levels up by that puts their least direct gap at 2.206 + 0.984 = 3.19 eV.

These are the gaps within each spin, from the levels of those two runs.

| Spin | r²SCAN+U (eV) | HSE06 (eV) | Change |
| --- | --- | --- | --- |
| 1 | 2.162 | 3.153 | +0.991 |
| 2 | 2.163 | 3.158 | +0.995 |

For an error bar both were run again on a 2×1×1 mesh. First r²SCAN+U, then HSE06:

```
 spin component 1
 k-point     2 :       0.5000    0.0000    0.0000
  band No.  band energies     occupation
    237      -1.7940      1.00000
    238      -1.6038      1.00000
    239       0.6091      0.00000
    240       0.6427      0.00000
 spin component 2
 k-point     1 :       0.0000    0.0000    0.0000
  band No.  band energies     occupation
    237      -1.8385      1.00000
    238      -1.6739      1.00000
    239       0.5714      0.00000
    240       0.6110      0.00000
```

```
 spin component 1
 k-point     2 :       0.5000    0.0000    0.0000
  band No.  band energies     occupation
    237      -2.6868      1.00000
    238      -2.4181      1.00000
    239       0.7851      0.00000
    240       0.8005      0.00000
 spin component 2
 k-point     1 :       0.0000    0.0000    0.0000
  band No.  band energies     occupation
    237      -2.7037      1.00000
    238      -2.4528      1.00000
    239       0.7371      0.00000
    240       0.7807      0.00000
```

Here the gaps are 0.5714 − (-1.6038) = 2.175 eV and 0.7371 − (-2.4181) = 3.155 eV, so the hybrid's change is +0.980 eV. HSE06's gaps on the two meshes differ by |3.1520 − 3.1552| = 0.0032 eV.

The run with spin–orbit coupling gave no result, because the electrons didn't settle.

#### Which transitions are allowed

A transition's oscillator strength along an axis is f = ΔE |r|² / (ħ²/2m), with r the dipole between its two states, read from VASP's file WAVEDER. It is added up over degenerate levels, for one spin. ħ²/2m is 3.810 eV Å². Here and below, physical constants are CODATA's. V1 is the highest filled band and C1 the lowest empty one. Here a transition counts as allowed if f reaches 0.05 along some axis, as forbidden if it stays under 0.001, and as weak in between. These are the lowest at the points of the further run, among those from at most the 11 highest filled bands to at most the 7 lowest empty ones, with r²SCAN+rVV10+U's own energies.

At (0.5, 0.25, 0.25):

| ΔE (eV) | Spin | From | To | r² along x, y, z (Å²) | f along x | f along y | f along z | Kind |
| --- | --- | --- | --- | --- | --- | --- | --- | --- |
| 2.206 | 1 | V1 (Co d 51% and F p 48%) | C1 (Co d 88% and F p 11%) | 0.0000, 0.0000, 0.0001 | 0.0000 | 0.0000 | 0.0001 | forbidden |
| 2.216 | 2 | V1 (Co d 52% and F p 48%) | C1 (Co d 88% and F p 11%) | 0.0000, 0.0000, 0.0002 | 0.0000 | 0.0000 | 0.0001 | forbidden |
| 2.239 | 1 | V1 (Co d 51% and F p 48%) | C2 (Co d 90%) | 0.0000, 0.0000, 0.0001 | 0.0000 | 0.0000 | 0.0001 | forbidden |
| 2.240 | 2 | V1 (Co d 52% and F p 48%) | C2 (Co d 90%) | 0.0000, 0.0001, 0.0001 | 0.0000 | 0.0000 | 0.0001 | forbidden |
| 2.298 | 1 | V1 (Co d 51% and F p 48%) | C3 (Co d 89%) | 0.0000, 0.0001, 0.0000 | 0.0000 | 0.0000 | 0.0000 | forbidden |
| 2.300 | 2 | V1 (Co d 52% and F p 48%) | C3 (Co d 89% and F p 10%) | 0.0000, 0.0000, 0.0000 | 0.0000 | 0.0000 | 0.0000 | forbidden |
| 2.341 | 1 | V1 (Co d 51% and F p 48%) | C4 (Co d 86% and F p 11%) | 0.0001, 0.0001, 0.0009 | 0.0000 | 0.0001 | 0.0006 | forbidden |
| 2.342 | 2 | V1 (Co d 52% and F p 48%) | C4 (Co d 86% and F p 11%) | 0.0001, 0.0000, 0.0007 | 0.0000 | 0.0000 | 0.0004 | forbidden |
| 2.425 | 1 | V2 (F p 55% and Co d 45%) | C1 (Co d 88% and F p 11%) | 0.0000, 0.0000, 0.0012 | 0.0000 | 0.0000 | 0.0008 | forbidden |
| 2.437 | 2 | V2 (F p 55% and Co d 44%) | C1 (Co d 88% and F p 11%) | 0.0000, 0.0000, 0.0008 | 0.0000 | 0.0000 | 0.0005 | forbidden |
| 2.458 | 1 | V2 (F p 55% and Co d 45%) | C2 (Co d 90%) | 0.0000, 0.0001, 0.0011 | 0.0000 | 0.0001 | 0.0007 | forbidden |
| 2.461 | 2 | V2 (F p 55% and Co d 44%) | C2 (Co d 90%) | 0.0000, 0.0001, 0.0009 | 0.0000 | 0.0000 | 0.0006 | forbidden |

At Γ:

| ΔE (eV) | Spin | From | To | r² along x, y, z (Å²) | f along x | f along y | f along z | Kind |
| --- | --- | --- | --- | --- | --- | --- | --- | --- |
| 2.235 | 1 | V1 (Co d 56% and F p 44%) | C1 (Co d 90%) | 0.0000, 0.0000, 0.0000 | 0.0000 | 0.0000 | 0.0000 | forbidden |
| 2.239 | 2 | V1 (Co d 56% and F p 44%) | C1 (Co d 90%) | 0.0000, 0.0000, 0.0001 | 0.0000 | 0.0000 | 0.0001 | forbidden |
| 2.280 | 1 | V1 (Co d 56% and F p 44%) | C2 (Co d 90%) | 0.0000, 0.0000, 0.0001 | 0.0000 | 0.0000 | 0.0001 | forbidden |
| 2.282 | 2 | V1 (Co d 56% and F p 44%) | C2 (Co d 90%) | 0.0001, 0.0000, 0.0002 | 0.0000 | 0.0000 | 0.0001 | forbidden |
| 2.349 | 2 | V1 (Co d 56% and F p 44%) | C3 (Co d 90%) | 0.0000, 0.0002, 0.0001 | 0.0000 | 0.0001 | 0.0001 | forbidden |
| 2.350 | 1 | V1 (Co d 56% and F p 44%) | C3 (Co d 90%) | 0.0000, 0.0001, 0.0001 | 0.0000 | 0.0001 | 0.0001 | forbidden |
| 2.399 | 1 | V2 (F p 60% and Co d 39%) | C1 (Co d 90%) | 0.0000, 0.0000, 0.0001 | 0.0000 | 0.0000 | 0.0001 | forbidden |
| 2.411 | 2 | V1 (Co d 56% and F p 44%) | C4 (Co d 86% and F p 11%) | 0.0000, 0.0000, 0.0003 | 0.0000 | 0.0000 | 0.0002 | forbidden |
| 2.412 | 1 | V1 (Co d 56% and F p 44%) | C4 (Co d 86% and F p 11%) | 0.0000, 0.0000, 0.0004 | 0.0000 | 0.0000 | 0.0002 | forbidden |
| 2.415 | 2 | V2 (F p 56% and Co d 43%) | C1 (Co d 90%) | 0.0002, 0.0000, 0.0000 | 0.0001 | 0.0000 | 0.0000 | forbidden |
| 2.445 | 1 | V2 (F p 60% and Co d 39%) | C2 (Co d 90%) | 0.0002, 0.0000, 0.0001 | 0.0001 | 0.0000 | 0.0001 | forbidden |
| 2.458 | 2 | V2 (F p 56% and Co d 43%) | C2 (Co d 90%) | 0.0003, 0.0000, 0.0001 | 0.0002 | 0.0000 | 0.0000 | forbidden |

The lowest transition, at (0.5, 0.25, 0.25), goes from Co d 51% and F p 48% to Co d 88% and F p 11%. It is forbidden. None of the transitions listed is allowed.

#### The spectrum

These are rows of VASP's imaginary part, every 0.1 eV and then every 0.5, on the 3×2×2 mesh, from just under the gap, before any shift.

```
  frequency dependent IMAGINARY DIELECTRIC FUNCTION (independent particle, no local field effects) density-density
     E(ev)      X         Y         Z
    2.000000    0.000001    0.000001    0.000008
    2.100000    0.000035    0.000036    0.000310
    2.200000    0.000286    0.000342    0.002473
    2.300000    0.000777    0.001148    0.008347
    2.400000    0.002127    0.002404    0.017581
    2.500000    0.005606    0.006535    0.035412
    2.600000    0.012754    0.013842    0.117638
    2.700000    0.025724    0.023514    0.183293
    2.800000    0.026807    0.043837    0.115923
    2.900000    0.043198    0.104701    0.097187
    3.000000    0.091436    0.133898    0.186767
    3.100000    0.167168    0.165372    0.345988
    3.200000    0.332291    0.332279    0.619281
    3.300000    0.439061    0.573524    0.951022
    3.400000    0.446270    0.754092    1.001933
    3.500000    0.590802    1.016575    1.018407
    3.600000    0.881777    1.231656    1.039828
    3.700000    1.202305    1.435918    1.224870
    3.800000    1.349845    1.707070    1.638213
    3.900000    1.342221    1.859961    2.305951
    4.000000    1.526454    2.175721    2.919209
    4.100000    1.996265    2.650672    3.138554
    4.200000    2.471626    3.183438    3.120781
    4.300000    2.563545    3.510316    3.062837
    4.400000    2.356046    3.885645    2.955867
    4.500000    2.508728    4.856534    2.930975
    4.600000    3.014116    5.726089    2.798057
    4.700000    3.734749    5.336374    2.687223
    4.800000    4.003197    3.953836    3.090048
    4.900000    3.337282    3.039203    3.097650
    5.000000    2.603882    2.464426    2.518537
    5.100000    2.214509    1.990731    2.075764
    5.200000    1.886907    1.846206    1.825195
    5.300000    1.532132    1.797598    1.761870
    5.400000    1.406991    1.761445    1.674691
    5.500000    1.543005    1.830634    1.520376
    5.600000    1.668294    1.741910    1.572682
    5.700000    1.622392    1.734047    1.720286
    5.800000    1.660875    1.884535    1.887518
    5.900000    1.690810    1.789140    2.017045
    6.000000    1.432596    1.603578    2.046728
    6.100000    1.322013    1.538855    2.126272
    6.200000    1.471271    1.399169    2.345394
    6.300000    1.566086    1.377673    2.758212
    6.400000    1.524059    1.435440    2.872201
    6.500000    1.476335    1.345189    2.140804
    6.600000    1.420378    1.157800    1.658449
    6.700000    1.463226    1.002077    1.706619
    6.800000    1.634665    0.901726    1.753930
    6.900000    1.668821    0.943971    1.519347
    7.000000    1.503000    1.035177    1.384248
    7.100000    1.314838    1.124453    1.248847
    7.200000    1.197349    1.294221    1.122543
    7.300000    1.247420    1.209254    1.227752
    7.400000    1.374319    1.195259    1.446980
    7.500000    1.299689    1.593380    1.484346
    7.600000    1.203845    2.105324    1.290114
    7.700000    1.142470    2.505348    1.044030
    7.800000    0.980793    2.615371    0.906577
    7.900000    0.823277    1.958305    0.869843
    8.000000    0.770251    1.166224    0.722063
    8.100000    0.803437    0.882716    0.697191
    8.200000    0.807577    0.773794    0.697928
    8.300000    0.834796    0.722401    0.629544
    8.400000    1.005198    0.818173    0.587373
    8.500000    1.481394    1.063383    0.544391
    8.600000    2.490458    1.679053    0.490521
    8.700000    2.444313    2.118708    0.522435
    8.800000    1.468092    1.554463    0.643006
    8.900000    0.990775    1.288588    0.892336
    9.000000    0.757263    0.941874    0.993338
    9.100000    0.612738    0.569406    1.089364
    9.200000    0.561884    0.474199    1.372602
    9.300000    0.653550    0.593200    1.689596
    9.400000    0.721714    0.626976    1.504384
    9.500000    0.686181    0.448853    0.950626
    9.600000    0.681711    0.432299    0.633050
    9.700000    0.670565    0.466851    0.508528
    9.800000    0.840965    0.457377    0.400662
    9.900000    0.903220    0.380817    0.346363
   10.000000    0.726105    0.416871    0.358063
   10.100000    0.644474    0.541467    0.372679
   10.200000    0.630651    0.628440    0.411993
   10.300000    0.588364    0.559617    0.437761
   10.400000    0.515969    0.427374    0.401821
   10.500000    0.443511    0.361144    0.443064
   10.600000    0.393022    0.420540    0.488207
   10.700000    0.395066    0.452747    0.453433
   10.800000    0.424944    0.440703    0.501259
   10.900000    0.434773    0.435572    0.537577
   11.000000    0.455502    0.466578    0.543618
   11.100000    0.471927    0.502099    0.546163
   11.200000    0.474451    0.536690    0.466069
   11.300000    0.552332    0.570651    0.485741
   11.400000    0.545798    0.555291    0.503469
   11.500000    0.507536    0.519080    0.518761
   11.600000    0.489484    0.504046    0.528343
   11.700000    0.479975    0.526588    0.538454
   11.800000    0.453544    0.528970    0.563606
   11.900000    0.459144    0.514452    0.568090
   12.000000    0.497434    0.540532    0.562417
   12.100000    0.552124    0.575380    0.567162
   12.200000    0.609592    0.576986    0.586042
   12.500000    0.540078    0.549022    0.578871
   13.000000    0.595441    0.532328    0.604196
   13.500000    0.600138    0.592580    0.657275
   14.000000    0.694864    0.762615    0.730838
   14.500000    0.751819    0.772765    0.785880
   15.000000    0.879897    0.850503    0.879996
   15.500000    0.919871    0.892242    0.868289
   16.000000    0.924403    0.923992    0.851195
   16.500000    0.927885    0.858017    0.788443
   17.000000    0.860285    0.829914    0.830913
   17.500000    0.884140    0.846224    0.867765
   18.000000    0.930314    0.933445    0.978676
   18.500000    0.961557    1.016335    1.014240
   19.000000    1.152906    1.080307    1.036621
   19.500000    1.184247    1.207664    1.147854
   20.000000    1.169483    1.228282    1.184174
   20.500000    1.266287    1.162378    1.203115
   21.000000    1.311479    1.177978    1.175255
   21.500000    1.274685    1.196172    1.173931
   22.000000    1.159058    1.102087    1.182330
   22.500000    1.080694    1.020356    1.121801
   23.000000    0.975455    0.972871    1.002317
   23.500000    0.912459    0.968589    0.984156
   24.000000    0.822946    0.926345    0.911731
```

Every transition under 30 eV was moved up by the 0.984 eV that brings the gap to HSE06's, with its dipole kept, and ε₁ was found again. That takes the mean static permittivity from 2.85 to 2.62, with principal values from 2.51 to 2.69.

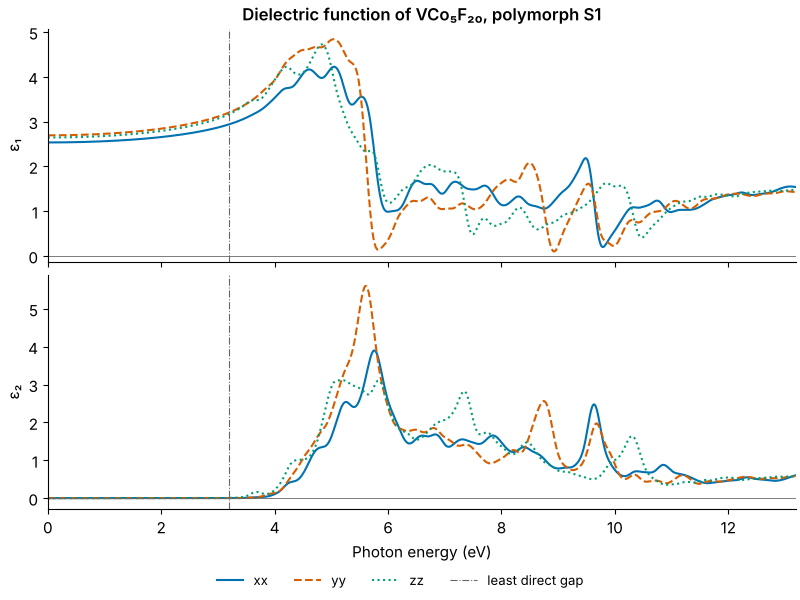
The real (top) and imaginary (bottom) diagonal parts of the dielectric tensor from independent transitions in r²SCAN+rVV10+U, moved up by 0.98 eV to HSE06's gap, smoothed by 0.05 eV.

The table gives the tensor that results, in the axes above, each value as a mean over 0.02 eV. The complex index is n + ik = √ε, the absorption coefficient is α = 4πk/λ, and the reflectance face on is |(√ε − 1)/(√ε + 1)|². In the table n, k and α are those of the mean of the tensor's diagonal, and R is the mean over its three principal polarisations.

| Energy (eV) | ε₁ xx | ε₁ yy | ε₁ zz | ε₁ xy | ε₁ xz | ε₁ yz | ε₂ xx | ε₂ yy | ε₂ zz | ε₂ xy | ε₂ xz | ε₂ yz | n | k | α (1/µm) | R (%) |
| --- | --- | --- | --- | --- | --- | --- | --- | --- | --- | --- | --- | --- | --- | --- | --- | --- |
| 0.0 | 2.53 | 2.69 | 2.64 | 0.00 | -0.05 | 0.00 | 0.00 | 0.00 | 0.00 | 0.00 | 0.00 | 0.00 | 1.620 | 0.000 | 0.00 | 5.6 |
| 0.5 | 2.54 | 2.70 | 2.65 | 0.00 | -0.05 | 0.00 | 0.00 | 0.00 | 0.00 | 0.00 | 0.00 | 0.00 | 1.622 | 0.000 | 0.00 | 5.6 |
| 1.0 | 2.56 | 2.73 | 2.68 | 0.00 | -0.06 | 0.00 | 0.00 | 0.00 | 0.00 | 0.00 | 0.00 | 0.00 | 1.629 | 0.000 | 0.00 | 5.7 |
| 1.5 | 2.60 | 2.77 | 2.72 | 0.00 | -0.06 | 0.00 | 0.00 | 0.00 | 0.00 | 0.00 | 0.00 | 0.00 | 1.642 | 0.000 | 0.00 | 5.9 |
| 2.0 | 2.65 | 2.84 | 2.79 | 0.00 | -0.06 | 0.00 | 0.00 | 0.00 | 0.00 | 0.00 | 0.00 | 0.00 | 1.662 | 0.000 | 0.00 | 6.2 |
| 2.2 | 2.68 | 2.88 | 2.83 | 0.00 | -0.07 | 0.00 | 0.00 | 0.00 | 0.00 | 0.00 | 0.00 | 0.00 | 1.672 | 0.000 | 0.00 | 6.3 |
| 2.3 | 2.70 | 2.90 | 2.85 | 0.00 | -0.07 | 0.00 | 0.00 | 0.00 | 0.00 | 0.00 | 0.00 | 0.00 | 1.678 | 0.000 | 0.00 | 6.4 |
| 2.4 | 2.72 | 2.92 | 2.87 | 0.00 | -0.07 | 0.00 | 0.00 | 0.00 | 0.00 | 0.00 | 0.00 | 0.00 | 1.684 | 0.000 | 0.00 | 6.5 |
| 2.5 | 2.74 | 2.95 | 2.90 | 0.00 | -0.07 | 0.00 | 0.00 | 0.00 | 0.00 | 0.00 | 0.00 | 0.00 | 1.691 | 0.000 | 0.00 | 6.6 |
| 2.6 | 2.76 | 2.97 | 2.92 | 0.00 | -0.07 | 0.00 | 0.00 | 0.00 | 0.00 | 0.00 | 0.00 | 0.00 | 1.699 | 0.000 | 0.00 | 6.7 |
| 2.7 | 2.78 | 3.00 | 2.95 | 0.00 | -0.08 | 0.00 | 0.00 | 0.00 | 0.00 | 0.00 | 0.00 | 0.00 | 1.707 | 0.000 | 0.00 | 6.8 |
| 2.8 | 2.81 | 3.04 | 2.99 | 0.00 | -0.08 | 0.00 | 0.00 | 0.00 | 0.00 | 0.00 | 0.00 | 0.00 | 1.716 | 0.000 | 0.00 | 6.9 |
| 2.9 | 2.84 | 3.07 | 3.02 | 0.00 | -0.08 | 0.00 | 0.00 | 0.00 | 0.00 | 0.00 | 0.00 | 0.00 | 1.725 | 0.000 | 0.00 | 7.1 |
| 3.0 | 2.87 | 3.11 | 3.06 | 0.00 | -0.09 | 0.00 | 0.00 | 0.00 | 0.00 | 0.00 | 0.00 | 0.00 | 1.736 | 0.000 | 0.00 | 7.2 |
| 3.1 | 2.90 | 3.15 | 3.11 | 0.00 | -0.09 | 0.00 | 0.00 | 0.00 | 0.00 | 0.00 | 0.00 | 0.00 | 1.748 | 0.000 | 0.00 | 7.4 |
| 3.2 | 2.94 | 3.20 | 3.17 | 0.00 | -0.10 | 0.00 | 0.00 | 0.00 | 0.00 | 0.00 | 0.00 | 0.00 | 1.761 | 0.000 | 0.01 | 7.6 |
| 3.3 | 2.98 | 3.26 | 3.23 | 0.00 | -0.10 | 0.00 | 0.00 | 0.00 | 0.01 | 0.00 | 0.00 | 0.00 | 1.777 | 0.001 | 0.04 | 7.8 |
| 3.4 | 3.03 | 3.32 | 3.30 | 0.00 | -0.11 | 0.00 | 0.00 | 0.00 | 0.02 | 0.00 | 0.00 | 0.00 | 1.794 | 0.002 | 0.08 | 8.1 |
| 3.5 | 3.09 | 3.39 | 3.40 | 0.00 | -0.11 | 0.00 | 0.01 | 0.01 | 0.04 | 0.00 | -0.01 | 0.00 | 1.815 | 0.005 | 0.18 | 8.4 |
| 3.6 | 3.15 | 3.47 | 3.49 | 0.00 | -0.11 | 0.00 | 0.01 | 0.02 | 0.13 | 0.00 | 0.00 | 0.00 | 1.836 | 0.015 | 0.55 | 8.7 |
| 3.7 | 3.21 | 3.57 | 3.47 | 0.00 | -0.14 | 0.00 | 0.03 | 0.03 | 0.18 | 0.00 | 0.00 | 0.00 | 1.848 | 0.021 | 0.77 | 8.9 |
| 3.8 | 3.29 | 3.69 | 3.54 | 0.00 | -0.15 | 0.00 | 0.03 | 0.05 | 0.11 | 0.00 | -0.01 | 0.00 | 1.873 | 0.017 | 0.64 | 9.2 |
| 3.9 | 3.41 | 3.80 | 3.73 | 0.00 | -0.17 | -0.01 | 0.05 | 0.11 | 0.11 | 0.00 | -0.01 | 0.00 | 1.909 | 0.024 | 0.93 | 9.8 |
| 4.0 | 3.53 | 3.91 | 3.93 | 0.00 | -0.20 | -0.01 | 0.10 | 0.13 | 0.21 | 0.00 | -0.03 | 0.00 | 1.947 | 0.038 | 1.53 | 10.3 |
| 4.1 | 3.67 | 4.12 | 4.12 | 0.01 | -0.24 | -0.02 | 0.18 | 0.18 | 0.38 | 0.00 | -0.07 | -0.01 | 1.993 | 0.062 | 2.59 | 11.0 |
| 4.2 | 3.76 | 4.34 | 4.26 | 0.01 | -0.24 | -0.01 | 0.36 | 0.37 | 0.67 | 0.01 | -0.16 | -0.03 | 2.033 | 0.115 | 4.91 | 11.7 |
| 4.3 | 3.75 | 4.43 | 4.14 | 0.00 | -0.14 | 0.02 | 0.44 | 0.60 | 0.97 | 0.00 | -0.22 | -0.03 | 2.034 | 0.165 | 7.18 | 11.9 |
| 4.4 | 3.89 | 4.54 | 4.04 | 0.01 | -0.08 | 0.02 | 0.46 | 0.78 | 1.01 | 0.00 | -0.17 | -0.01 | 2.046 | 0.184 | 8.19 | 12.1 |
| 4.5 | 4.08 | 4.61 | 4.07 | 0.01 | -0.07 | 0.01 | 0.63 | 1.06 | 1.01 | 0.01 | -0.12 | 0.00 | 2.074 | 0.217 | 9.91 | 12.6 |
| 4.6 | 4.19 | 4.60 | 4.26 | 0.00 | -0.11 | 0.00 | 0.94 | 1.26 | 1.06 | 0.01 | -0.11 | 0.00 | 2.102 | 0.258 | 12.03 | 13.2 |
| 4.7 | 4.11 | 4.68 | 4.51 | 0.02 | -0.10 | 0.01 | 1.24 | 1.48 | 1.27 | -0.01 | -0.13 | -0.02 | 2.128 | 0.312 | 14.88 | 13.8 |
| 4.8 | 3.96 | 4.65 | 4.75 | 0.04 | -0.10 | 0.02 | 1.35 | 1.74 | 1.74 | 0.02 | -0.11 | 0.00 | 2.143 | 0.375 | 18.25 | 14.4 |
| 4.9 | 4.01 | 4.70 | 4.68 | 0.02 | -0.17 | 0.00 | 1.35 | 1.88 | 2.40 | 0.05 | -0.08 | 0.01 | 2.156 | 0.435 | 21.61 | 15.0 |
| 5.0 | 4.22 | 4.85 | 4.24 | -0.01 | -0.23 | -0.02 | 1.59 | 2.25 | 3.00 | 0.04 | -0.18 | 0.00 | 2.171 | 0.525 | 26.59 | 16.0 |
| 5.1 | 4.22 | 4.83 | 3.60 | -0.02 | -0.22 | 0.00 | 2.08 | 2.73 | 3.12 | 0.04 | -0.26 | -0.03 | 2.144 | 0.616 | 31.83 | 16.6 |
| 5.2 | 3.88 | 4.63 | 3.26 | -0.02 | -0.16 | 0.01 | 2.53 | 3.25 | 3.13 | 0.03 | -0.44 | -0.03 | 2.102 | 0.706 | 37.19 | 16.9 |
| 5.3 | 3.40 | 4.34 | 2.88 | -0.03 | 0.08 | 0.03 | 2.54 | 3.55 | 3.05 | 0.04 | -0.41 | -0.03 | 2.026 | 0.752 | 40.38 | 16.7 |
| 5.4 | 3.37 | 4.31 | 2.68 | -0.07 | 0.11 | 0.03 | 2.35 | 4.01 | 2.96 | 0.03 | -0.32 | 0.00 | 2.012 | 0.772 | 42.24 | 16.7 |
| 5.5 | 3.57 | 3.89 | 2.47 | -0.09 | 0.22 | 0.02 | 2.56 | 5.01 | 2.91 | -0.04 | -0.30 | 0.00 | 2.016 | 0.867 | 48.34 | 18.0 |
| 5.6 | 3.54 | 2.42 | 2.29 | 0.01 | 0.29 | 0.02 | 3.12 | 5.78 | 2.76 | -0.09 | -0.10 | 0.00 | 1.938 | 1.003 | 56.95 | 19.5 |
| 5.7 | 2.97 | 0.64 | 2.40 | 0.03 | 0.15 | 0.03 | 3.85 | 5.15 | 2.73 | 0.00 | 0.04 | -0.02 | 1.788 | 1.093 | 63.16 | 20.9 |
| 5.8 | 1.80 | 0.07 | 2.15 | -0.01 | 0.02 | 0.07 | 3.93 | 3.75 | 3.14 | 0.01 | 0.04 | 0.00 | 1.611 | 1.120 | 65.85 | 21.2 |
| 5.9 | 1.05 | 0.20 | 1.41 | -0.01 | -0.04 | 0.05 | 3.19 | 2.93 | 3.02 | -0.01 | -0.01 | 0.05 | 1.425 | 1.070 | 64.00 | 19.4 |
| 6.0 | 0.98 | 0.34 | 1.15 | 0.00 | -0.11 | 0.00 | 2.53 | 2.39 | 2.43 | 0.00 | -0.02 | 0.06 | 1.305 | 0.939 | 57.09 | 16.1 |
| 6.1 | 1.01 | 0.63 | 1.23 | -0.01 | -0.18 | -0.02 | 2.17 | 1.95 | 2.03 | 0.00 | -0.15 | 0.02 | 1.268 | 0.809 | 49.99 | 12.7 |
| 6.2 | 1.02 | 0.94 | 1.40 | -0.01 | -0.08 | 0.00 | 1.83 | 1.84 | 1.81 | -0.01 | -0.27 | 0.01 | 1.277 | 0.714 | 44.87 | 10.4 |
| 6.3 | 1.23 | 1.08 | 1.53 | 0.00 | 0.01 | 0.01 | 1.49 | 1.78 | 1.75 | -0.01 | -0.28 | 0.02 | 1.302 | 0.643 | 41.03 | 8.9 |
| 6.4 | 1.55 | 1.23 | 1.55 | 0.01 | 0.09 | 0.00 | 1.42 | 1.77 | 1.64 | 0.01 | -0.26 | 0.02 | 1.343 | 0.600 | 38.90 | 8.3 |
| 6.5 | 1.70 | 1.22 | 1.75 | -0.02 | 0.14 | 0.00 | 1.58 | 1.83 | 1.52 | 0.00 | -0.21 | 0.02 | 1.382 | 0.594 | 39.10 | 8.6 |
| 6.6 | 1.63 | 1.22 | 1.94 | -0.01 | 0.13 | -0.01 | 1.67 | 1.73 | 1.60 | -0.01 | -0.13 | 0.02 | 1.397 | 0.596 | 39.88 | 8.7 |
| 6.7 | 1.60 | 1.34 | 2.03 | 0.00 | 0.09 | 0.01 | 1.61 | 1.76 | 1.75 | -0.01 | -0.10 | 0.01 | 1.420 | 0.600 | 40.76 | 8.8 |
| 6.8 | 1.61 | 1.21 | 2.03 | 0.00 | 0.05 | 0.00 | 1.69 | 1.89 | 1.92 | -0.01 | -0.11 | 0.03 | 1.424 | 0.643 | 44.33 | 9.7 |
| 6.9 | 1.40 | 1.04 | 1.93 | 0.00 | 0.02 | -0.02 | 1.66 | 1.75 | 2.02 | 0.00 | -0.16 | 0.02 | 1.374 | 0.659 | 46.09 | 9.7 |
| 7.0 | 1.39 | 1.05 | 1.88 | -0.01 | 0.09 | -0.02 | 1.39 | 1.59 | 2.06 | -0.01 | -0.21 | 0.01 | 1.351 | 0.621 | 44.06 | 8.8 |
| 7.1 | 1.62 | 1.05 | 1.89 | 0.00 | 0.16 | -0.02 | 1.34 | 1.53 | 2.16 | -0.01 | -0.18 | 0.00 | 1.376 | 0.609 | 43.84 | 8.7 |
| 7.2 | 1.67 | 1.08 | 1.87 | 0.01 | 0.15 | 0.00 | 1.49 | 1.38 | 2.39 | 0.00 | -0.09 | -0.03 | 1.392 | 0.629 | 45.92 | 9.1 |
| 7.3 | 1.58 | 1.20 | 1.57 | 0.00 | 0.08 | 0.04 | 1.57 | 1.39 | 2.82 | 0.01 | -0.12 | -0.01 | 1.389 | 0.694 | 51.35 | 10.1 |
| 7.4 | 1.49 | 1.13 | 0.72 | -0.02 | 0.13 | 0.03 | 1.52 | 1.43 | 2.79 | -0.01 | -0.16 | 0.04 | 1.289 | 0.741 | 55.60 | 11.1 |
| 7.5 | 1.48 | 1.03 | 0.40 | -0.01 | 0.15 | -0.01 | 1.47 | 1.32 | 2.02 | -0.02 | -0.13 | 0.04 | 1.193 | 0.672 | 51.10 | 10.1 |
| 7.6 | 1.50 | 1.05 | 0.73 | 0.00 | 0.16 | -0.02 | 1.41 | 1.14 | 1.64 | -0.02 | -0.14 | 0.02 | 1.197 | 0.583 | 44.92 | 7.8 |
| 7.7 | 1.59 | 1.15 | 0.88 | 0.02 | 0.20 | -0.02 | 1.49 | 0.98 | 1.73 | -0.01 | -0.14 | 0.01 | 1.237 | 0.566 | 44.15 | 7.5 |
| 7.8 | 1.50 | 1.36 | 0.71 | 0.01 | 0.25 | -0.02 | 1.65 | 0.90 | 1.73 | 0.00 | -0.09 | 0.00 | 1.234 | 0.578 | 45.66 | 8.0 |
| 7.9 | 1.26 | 1.53 | 0.66 | 0.01 | 0.24 | -0.01 | 1.65 | 0.96 | 1.49 | 0.00 | 0.01 | 0.00 | 1.212 | 0.564 | 45.12 | 7.9 |
| 8.0 | 1.12 | 1.63 | 0.73 | 0.00 | 0.12 | -0.01 | 1.47 | 1.05 | 1.37 | 0.00 | 0.03 | 0.00 | 1.203 | 0.538 | 43.63 | 7.2 |
| 8.1 | 1.14 | 1.73 | 0.75 | 0.00 | 0.10 | -0.01 | 1.29 | 1.15 | 1.22 | 0.00 | -0.05 | -0.01 | 1.208 | 0.504 | 41.39 | 6.5 |
| 8.2 | 1.26 | 1.68 | 0.96 | 0.01 | 0.16 | 0.00 | 1.20 | 1.31 | 1.13 | 0.00 | -0.09 | 0.00 | 1.238 | 0.488 | 40.58 | 6.0 |
| 8.3 | 1.35 | 1.64 | 1.10 | 0.01 | 0.22 | 0.00 | 1.27 | 1.18 | 1.26 | 0.01 | -0.04 | 0.00 | 1.267 | 0.489 | 41.12 | 6.1 |
| 8.4 | 1.24 | 1.96 | 1.02 | -0.02 | 0.23 | 0.01 | 1.38 | 1.24 | 1.47 | 0.00 | 0.00 | 0.00 | 1.298 | 0.525 | 44.73 | 7.2 |
| 8.5 | 1.13 | 2.12 | 0.75 | -0.01 | 0.22 | 0.00 | 1.27 | 1.67 | 1.46 | -0.03 | 0.07 | 0.01 | 1.287 | 0.570 | 49.11 | 8.3 |
| 8.6 | 1.12 | 1.93 | 0.58 | 0.03 | 0.17 | 0.00 | 1.20 | 2.17 | 1.26 | -0.03 | 0.09 | 0.01 | 1.259 | 0.612 | 53.34 | 8.8 |
| 8.7 | 1.06 | 1.45 | 0.60 | 0.03 | 0.15 | -0.01 | 1.12 | 2.54 | 1.01 | 0.02 | 0.10 | 0.01 | 1.207 | 0.647 | 57.02 | 9.0 |
| 8.8 | 1.05 | 0.60 | 0.72 | 0.01 | 0.10 | -0.01 | 0.95 | 2.57 | 0.90 | 0.01 | 0.12 | 0.00 | 1.110 | 0.664 | 59.23 | 9.1 |
| 8.9 | 1.18 | 0.02 | 0.73 | 0.01 | 0.04 | 0.01 | 0.82 | 1.83 | 0.85 | 0.02 | 0.08 | 0.00 | 0.994 | 0.586 | 52.85 | 9.0 |
| 9.0 | 1.33 | 0.21 | 0.81 | 0.00 | 0.07 | 0.00 | 0.77 | 1.09 | 0.71 | 0.01 | 0.02 | 0.01 | 0.986 | 0.435 | 39.63 | 6.4 |
| 9.1 | 1.46 | 0.58 | 0.93 | 0.00 | 0.11 | -0.01 | 0.81 | 0.86 | 0.70 | 0.01 | 0.04 | 0.01 | 1.063 | 0.372 | 34.35 | 4.1 |
| 9.2 | 1.56 | 0.82 | 0.95 | -0.01 | 0.11 | -0.01 | 0.80 | 0.75 | 0.69 | 0.02 | 0.08 | 0.01 | 1.105 | 0.338 | 31.48 | 3.2 |
| 9.3 | 1.78 | 1.11 | 1.00 | -0.01 | 0.06 | -0.01 | 0.86 | 0.73 | 0.62 | 0.00 | 0.09 | 0.01 | 1.180 | 0.313 | 29.47 | 3.0 |
| 9.4 | 2.01 | 1.36 | 1.07 | -0.01 | 0.06 | -0.01 | 1.04 | 0.84 | 0.58 | 0.00 | 0.04 | 0.00 | 1.259 | 0.326 | 31.06 | 3.5 |
| 9.5 | 2.30 | 1.63 | 1.14 | -0.02 | 0.10 | -0.02 | 1.63 | 1.13 | 0.53 | 0.01 | 0.07 | 0.01 | 1.361 | 0.403 | 38.78 | 5.2 |
| 9.6 | 1.63 | 1.58 | 1.28 | -0.05 | 0.08 | -0.03 | 2.58 | 1.78 | 0.49 | -0.02 | 0.12 | 0.00 | 1.360 | 0.595 | 57.88 | 8.2 |
| 9.7 | 0.38 | 0.71 | 1.45 | 0.00 | 0.01 | -0.02 | 2.30 | 2.07 | 0.53 | -0.07 | 0.15 | -0.03 | 1.160 | 0.704 | 69.24 | 11.2 |
| 9.8 | 0.14 | 0.32 | 1.63 | 0.04 | -0.08 | 0.00 | 1.35 | 1.48 | 0.68 | -0.04 | 0.10 | -0.03 | 1.014 | 0.577 | 57.28 | 10.6 |
| 9.9 | 0.40 | 0.29 | 1.61 | 0.05 | -0.09 | 0.02 | 0.96 | 1.26 | 0.92 | 0.02 | -0.01 | -0.02 | 1.016 | 0.515 | 51.68 | 8.7 |
| 10.0 | 0.56 | 0.18 | 1.54 | 0.00 | 0.00 | 0.03 | 0.73 | 0.88 | 1.00 | 0.03 | -0.07 | -0.01 | 0.978 | 0.445 | 45.05 | 7.5 |
| 10.1 | 0.77 | 0.42 | 1.58 | 0.00 | 0.05 | 0.02 | 0.60 | 0.54 | 1.12 | 0.01 | -0.04 | 0.01 | 1.028 | 0.366 | 37.46 | 4.7 |
| 10.2 | 0.98 | 0.71 | 1.52 | 0.00 | 0.08 | 0.01 | 0.57 | 0.48 | 1.44 | 0.00 | -0.01 | 0.02 | 1.099 | 0.377 | 38.97 | 3.8 |
| 10.3 | 1.10 | 0.83 | 1.05 | 0.00 | 0.07 | -0.01 | 0.68 | 0.62 | 1.71 | 0.00 | 0.03 | 0.02 | 1.098 | 0.457 | 47.74 | 4.9 |
| 10.4 | 1.06 | 0.72 | 0.46 | 0.00 | 0.07 | -0.01 | 0.72 | 0.60 | 1.42 | 0.01 | 0.03 | 0.00 | 0.982 | 0.465 | 49.06 | 5.8 |
| 10.5 | 1.10 | 0.80 | 0.39 | -0.01 | 0.05 | 0.00 | 0.68 | 0.43 | 0.88 | 0.00 | 0.09 | 0.00 | 0.942 | 0.353 | 37.52 | 4.2 |
| 10.6 | 1.13 | 0.95 | 0.58 | 0.00 | -0.02 | 0.00 | 0.68 | 0.44 | 0.60 | 0.00 | 0.06 | 0.01 | 0.984 | 0.290 | 31.12 | 2.6 |
| 10.7 | 1.23 | 0.99 | 0.71 | 0.00 | -0.02 | -0.01 | 0.69 | 0.47 | 0.50 | 0.00 | 0.00 | 0.00 | 1.025 | 0.269 | 29.22 | 2.1 |
| 10.8 | 1.23 | 0.99 | 0.83 | 0.00 | 0.04 | 0.00 | 0.87 | 0.44 | 0.39 | 0.00 | -0.01 | 0.01 | 1.044 | 0.271 | 29.64 | 1.9 |
| 10.9 | 1.02 | 1.09 | 0.98 | 0.00 | 0.02 | -0.01 | 0.88 | 0.38 | 0.35 | 0.00 | 0.05 | 0.00 | 1.046 | 0.256 | 28.27 | 1.8 |
| 11.0 | 0.97 | 1.22 | 1.08 | 0.00 | -0.02 | 0.00 | 0.71 | 0.44 | 0.36 | 0.01 | 0.02 | -0.01 | 1.069 | 0.235 | 26.17 | 1.6 |
| 11.1 | 1.03 | 1.24 | 1.16 | -0.01 | -0.01 | -0.01 | 0.65 | 0.56 | 0.37 | 0.00 | -0.03 | 0.00 | 1.095 | 0.240 | 27.00 | 1.6 |
| 11.2 | 1.03 | 1.14 | 1.22 | -0.01 | 0.04 | 0.00 | 0.63 | 0.63 | 0.42 | -0.01 | -0.04 | -0.01 | 1.092 | 0.255 | 28.96 | 1.8 |
| 11.3 | 1.03 | 1.04 | 1.21 | 0.01 | 0.05 | 0.00 | 0.57 | 0.54 | 0.43 | -0.01 | -0.02 | 0.01 | 1.073 | 0.240 | 27.51 | 1.5 |
| 11.4 | 1.04 | 1.07 | 1.27 | 0.01 | 0.06 | -0.01 | 0.50 | 0.41 | 0.40 | 0.00 | -0.02 | 0.00 | 1.081 | 0.202 | 23.35 | 1.2 |
| 11.5 | 1.09 | 1.21 | 1.34 | 0.00 | 0.09 | 0.01 | 0.43 | 0.36 | 0.45 | 0.01 | 0.00 | 0.00 | 1.117 | 0.186 | 21.72 | 1.1 |
| 11.6 | 1.17 | 1.28 | 1.31 | 0.00 | 0.09 | -0.01 | 0.39 | 0.43 | 0.49 | -0.01 | 0.05 | 0.02 | 1.136 | 0.193 | 22.65 | 1.2 |
| 11.7 | 1.26 | 1.27 | 1.34 | 0.01 | 0.05 | -0.02 | 0.40 | 0.45 | 0.46 | -0.01 | 0.07 | -0.01 | 1.152 | 0.190 | 22.54 | 1.3 |
| 11.8 | 1.30 | 1.29 | 1.38 | 0.01 | 0.00 | 0.00 | 0.43 | 0.44 | 0.51 | 0.01 | 0.04 | -0.01 | 1.167 | 0.197 | 23.51 | 1.4 |
| 11.9 | 1.33 | 1.34 | 1.36 | -0.01 | 0.02 | 0.00 | 0.44 | 0.44 | 0.54 | 0.01 | 0.01 | 0.00 | 1.176 | 0.200 | 24.14 | 1.5 |
| 12.0 | 1.36 | 1.38 | 1.36 | -0.01 | 0.05 | 0.00 | 0.46 | 0.47 | 0.55 | -0.01 | 0.03 | 0.00 | 1.187 | 0.209 | 25.36 | 1.6 |
| 12.1 | 1.37 | 1.39 | 1.31 | 0.01 | 0.01 | 0.00 | 0.47 | 0.50 | 0.53 | -0.01 | 0.06 | 0.00 | 1.183 | 0.212 | 25.99 | 1.6 |
| 12.2 | 1.42 | 1.39 | 1.35 | 0.01 | 0.00 | -0.01 | 0.49 | 0.55 | 0.47 | 0.00 | 0.01 | -0.01 | 1.197 | 0.208 | 25.76 | 1.7 |
| 12.3 | 1.40 | 1.36 | 1.40 | 0.00 | 0.04 | 0.01 | 0.56 | 0.57 | 0.49 | 0.01 | 0.02 | -0.01 | 1.200 | 0.225 | 28.00 | 1.9 |
| 12.4 | 1.35 | 1.33 | 1.42 | 0.00 | 0.02 | 0.00 | 0.53 | 0.55 | 0.50 | 0.00 | 0.03 | 0.01 | 1.190 | 0.222 | 27.96 | 1.8 |
| 12.5 | 1.37 | 1.34 | 1.44 | 0.00 | 0.03 | 0.00 | 0.50 | 0.51 | 0.52 | 0.00 | 0.02 | 0.00 | 1.195 | 0.214 | 27.14 | 1.7 |
| 12.6 | 1.39 | 1.39 | 1.44 | 0.00 | 0.03 | 0.00 | 0.49 | 0.51 | 0.53 | 0.00 | 0.05 | 0.00 | 1.203 | 0.211 | 27.01 | 1.8 |
| 12.7 | 1.40 | 1.39 | 1.46 | 0.00 | 0.00 | 0.00 | 0.48 | 0.53 | 0.54 | 0.00 | 0.05 | 0.00 | 1.210 | 0.213 | 27.46 | 1.8 |
| 12.8 | 1.44 | 1.40 | 1.46 | 0.00 | -0.01 | 0.00 | 0.45 | 0.53 | 0.56 | 0.00 | 0.02 | 0.00 | 1.215 | 0.212 | 27.51 | 1.9 |
| 12.9 | 1.50 | 1.42 | 1.45 | 0.00 | 0.00 | 0.00 | 0.47 | 0.51 | 0.57 | 0.00 | 0.02 | 0.00 | 1.224 | 0.211 | 27.56 | 1.9 |
| 13.0 | 1.54 | 1.45 | 1.46 | 0.00 | 0.00 | -0.01 | 0.50 | 0.55 | 0.56 | 0.00 | 0.02 | 0.01 | 1.237 | 0.218 | 28.70 | 2.1 |
| 13.1 | 1.56 | 1.43 | 1.47 | 0.00 | -0.01 | -0.02 | 0.56 | 0.58 | 0.57 | 0.00 | 0.02 | 0.00 | 1.240 | 0.229 | 30.45 | 2.2 |
| 13.5 | 1.53 | 1.44 | 1.46 | 0.00 | 0.05 | 0.00 | 0.55 | 0.55 | 0.58 | -0.01 | -0.01 | 0.00 | 1.235 | 0.226 | 30.97 | 2.1 |
| 14.0 | 1.50 | 1.55 | 1.49 | 0.00 | 0.04 | 0.00 | 0.59 | 0.54 | 0.60 | 0.01 | 0.04 | 0.01 | 1.252 | 0.230 | 32.69 | 2.3 |
| 14.5 | 1.55 | 1.60 | 1.55 | 0.00 | 0.02 | 0.00 | 0.60 | 0.60 | 0.66 | 0.01 | 0.02 | 0.00 | 1.274 | 0.242 | 35.61 | 2.6 |
| 15.0 | 1.60 | 1.62 | 1.55 | 0.00 | -0.02 | 0.00 | 0.70 | 0.77 | 0.73 | -0.01 | 0.02 | -0.01 | 1.292 | 0.282 | 42.94 | 3.1 |
| 15.5 | 1.67 | 1.55 | 1.57 | -0.01 | 0.01 | 0.01 | 0.76 | 0.78 | 0.78 | 0.01 | 0.03 | 0.00 | 1.298 | 0.298 | 46.87 | 3.3 |
| 16.0 | 1.58 | 1.55 | 1.45 | -0.01 | 0.03 | -0.01 | 0.88 | 0.85 | 0.87 | 0.01 | -0.02 | 0.01 | 1.282 | 0.339 | 54.97 | 3.7 |
| 16.5 | 1.47 | 1.45 | 1.41 | 0.01 | 0.05 | 0.00 | 0.92 | 0.90 | 0.87 | 0.01 | 0.04 | 0.00 | 1.253 | 0.356 | 59.61 | 3.7 |
| 17.0 | 1.42 | 1.34 | 1.36 | 0.00 | 0.01 | 0.00 | 0.92 | 0.92 | 0.85 | -0.01 | 0.03 | 0.00 | 1.228 | 0.365 | 62.91 | 3.6 |
| 17.5 | 1.34 | 1.36 | 1.39 | 0.00 | 0.02 | 0.00 | 0.92 | 0.86 | 0.79 | 0.00 | 0.01 | 0.01 | 1.219 | 0.351 | 62.29 | 3.4 |
| 18.0 | 1.35 | 1.36 | 1.42 | 0.00 | 0.00 | 0.00 | 0.86 | 0.83 | 0.83 | -0.01 | 0.07 | -0.01 | 1.222 | 0.343 | 62.58 | 3.3 |
| 18.5 | 1.40 | 1.41 | 1.46 | 0.01 | 0.00 | 0.00 | 0.89 | 0.85 | 0.87 | 0.00 | 0.03 | -0.01 | 1.242 | 0.350 | 65.58 | 3.5 |
| 19.0 | 1.45 | 1.48 | 1.42 | 0.00 | 0.00 | -0.02 | 0.94 | 0.94 | 0.98 | -0.01 | 0.07 | 0.00 | 1.263 | 0.377 | 72.61 | 4.0 |
| 19.5 | 1.43 | 1.44 | 1.39 | -0.02 | -0.03 | 0.01 | 0.97 | 1.02 | 1.02 | -0.02 | 0.02 | 0.00 | 1.256 | 0.400 | 78.97 | 4.3 |
| 20.0 | 1.38 | 1.36 | 1.37 | 0.00 | 0.00 | -0.01 | 1.15 | 1.08 | 1.04 | 0.00 | 0.03 | -0.02 | 1.250 | 0.437 | 88.56 | 4.8 |
| 20.5 | 1.30 | 1.27 | 1.34 | 0.01 | -0.03 | 0.02 | 1.19 | 1.21 | 1.15 | 0.00 | 0.04 | 0.00 | 1.237 | 0.478 | 99.34 | 5.5 |
| 21.0 | 1.22 | 1.13 | 1.19 | 0.01 | -0.04 | 0.02 | 1.17 | 1.23 | 1.19 | 0.02 | 0.01 | 0.00 | 1.195 | 0.500 | 106.49 | 5.7 |
| 21.5 | 1.12 | 1.02 | 1.08 | 0.02 | -0.06 | 0.00 | 1.27 | 1.16 | 1.20 | 0.02 | 0.01 | 0.01 | 1.160 | 0.522 | 113.79 | 6.1 |
| 22.0 | 0.99 | 0.98 | 0.98 | 0.00 | -0.04 | -0.02 | 1.31 | 1.18 | 1.17 | -0.01 | -0.03 | 0.00 | 1.129 | 0.541 | 120.62 | 6.4 |
| 22.5 | 0.82 | 0.83 | 0.91 | 0.00 | -0.01 | -0.02 | 1.27 | 1.19 | 1.17 | 0.00 | -0.05 | -0.02 | 1.080 | 0.561 | 127.96 | 6.9 |
| 23.0 | 0.74 | 0.77 | 0.84 | 0.00 | 0.01 | 0.01 | 1.16 | 1.10 | 1.19 | 0.00 | -0.02 | 0.01 | 1.043 | 0.552 | 128.67 | 6.9 |
| 23.5 | 0.64 | 0.75 | 0.72 | 0.01 | -0.01 | 0.00 | 1.08 | 1.02 | 1.12 | 0.01 | -0.02 | 0.00 | 0.996 | 0.539 | 128.39 | 6.8 |
| 24.0 | 0.62 | 0.71 | 0.70 | -0.01 | 0.02 | 0.00 | 0.98 | 0.97 | 1.01 | 0.00 | -0.02 | 0.00 | 0.969 | 0.508 | 123.48 | 6.3 |
| 24.5 | 0.61 | 0.69 | 0.65 | 0.00 | 0.01 | 0.00 | 0.91 | 0.97 | 0.98 | -0.01 | 0.01 | -0.01 | 0.950 | 0.503 | 124.86 | 6.3 |
| 25.0 | 0.65 | 0.64 | 0.65 | 0.02 | 0.00 | 0.01 | 0.82 | 0.92 | 0.91 | 0.00 | 0.01 | 0.01 | 0.933 | 0.474 | 120.15 | 5.8 |

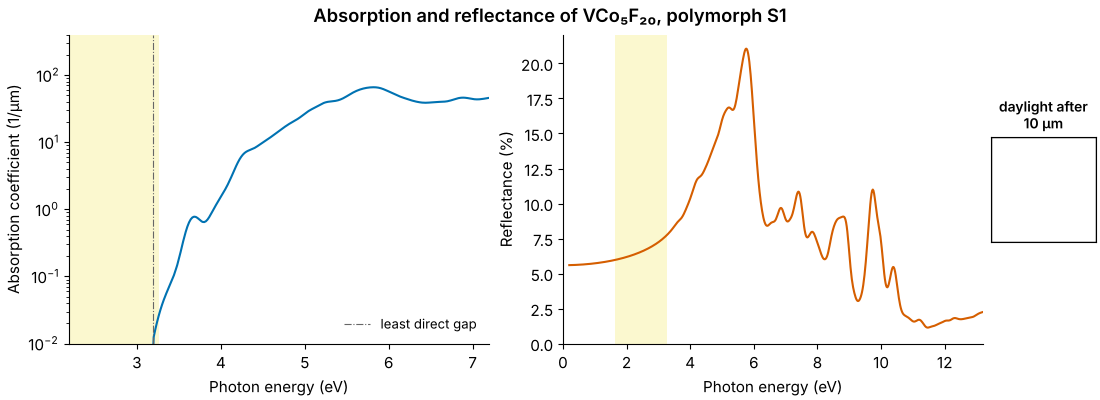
The absorption coefficient of the mean permittivity (left), and the reflectance face on as a mean over polarisations, smoothed by 0.05 eV (middle), moved up by 0.98 eV to HSE06's gap. Yellow marks the visible range. The square is the colour of daylight after 10 µm of the crystal, with no loss to reflection.

Daylight that has passed 10 µm of the crystal has the CIELAB coordinates L* 100, a* 0, b* 0, which is colourless. With no shift it has L* 92, a* -5, b* 114, which is yellow. Daylight and the eye are the CIE's standards, D65 and the observer of 1931. Excitons, which are left out, absorb below the gap, and so could colour it.

These are the most prominent peaks of the mean ε₂ between bands below 13 eV, after smoothing by 0.1 eV. The shares are those of the transitions within 0.25 eV of each, by the shells on which they start and end.

| Energy (eV) | ε₂ | Largest shares |
| --- | --- | --- |
| 5.66 | 3.78 | F p → Co d 38%, F p → V d 34% and F p → F p 16% |
| 8.64 | 1.52 | F p → V d 33%, F p → Co d 30% and F p → F p 17% |
| 9.66 | 1.47 | F p → V d 45%, F p → F p 18% and F p → Co d 13% |

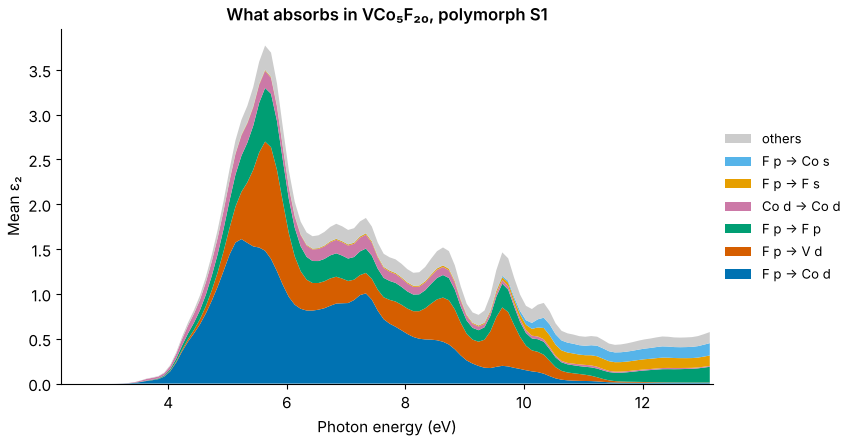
The mean ε₂, moved up by 0.98 eV to HSE06's gap, smoothed by 0.1 eV and split by the shells on which its transitions start and end. The shares are those at the coarser mesh's points, by the states' weights in the atoms' spheres.

#### Energy loss and films

A fast electron loses energy in proportion to −Im(1/ε), which peaks at a plasmon, where ε₁ passes through zero. A peak at which ε₁ stays far from zero comes from transitions between bands, and the main plasmon can lie above the range shown. Local fields, which are left out, move such peaks, and transitions above 30 eV count here only by their static part. The curve is highest near the end of its range, and isn't reliable there, since local fields can damp such a rise strongly and the calculated bands are running out.

A free-standing film of thickness d passes the share |(1 − r²) e^(iδ) / (1 − r² e^(2iδ))|² of the light, with r = (√ε − 1)/(√ε + 1) and δ = 2π √ε d/λ. The table gives it in %, for the mean permittivity.

| Wavelength (nm) | 50 nm | 200 nm | 1000 nm |
| --- | --- | --- | --- |
| 193 | 14.8 | 0.0 | 0.0 |
| 248 | 21.5 | 0.4 | 0.0 |
| 355 | 71.1 | 95.4 | 72.8 |
| 405 | 75.4 | 83.2 | 76.7 |
| 486 | 80.6 | 78.5 | 99.8 |
| 589 | 85.3 | 95.6 | 82.1 |
| 656 | 87.6 | 100.0 | 99.3 |
| 1064 | 94.7 | 81.4 | 98.8 |
| 1550 | 97.4 | 80.7 | 97.7 |
| 2500 | 99.0 | 88.2 | 85.9 |

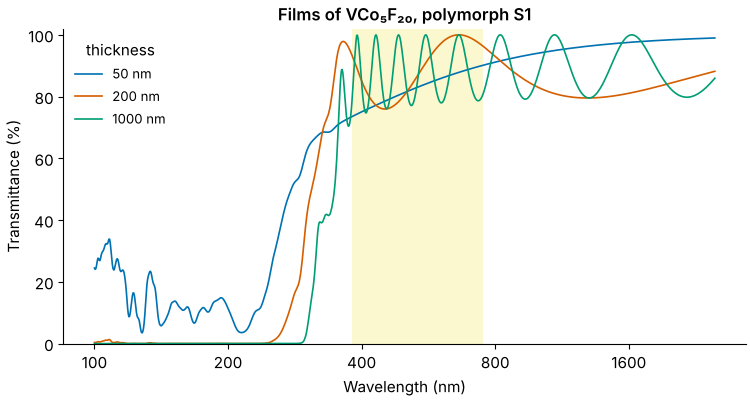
The transmittance of free-standing films of fine grains, with their interference fringes, moved up by 0.98 eV to HSE06's gap. Yellow marks the visible range.

#### Refractive index

Under the gap the principal indices are the roots of the tensor's eigenvalues, and the birefringence is the greatest less the least. The lattice's part, which lowers the index in the infrared, is left out.

| Wavelength (nm) | Least | Middle | Greatest | Mean | Birefringence |
| --- | --- | --- | --- | --- | --- |
| 405 | 1.689 | 1.768 | 1.771 | 1.743 | 0.082 |
| 486 | 1.649 | 1.714 | 1.721 | 1.695 | 0.072 |
| 589 | 1.626 | 1.684 | 1.691 | 1.667 | 0.066 |
| 656 | 1.617 | 1.673 | 1.680 | 1.657 | 0.064 |
| 1064 | 1.596 | 1.647 | 1.655 | 1.633 | 0.059 |
| 1550 | 1.590 | 1.639 | 1.647 | 1.626 | 0.057 |
| 2500 | 1.587 | 1.635 | 1.643 | 1.622 | 0.056 |
| 5000 | 1.585 | 1.633 | 1.642 | 1.620 | 0.056 |

The Abbe number is (n₅₈₉ − 1)/(n₄₈₆ − n₆₅₆) = 0.6669/0.03808 = 18. Infrared phonons and excitons, which are missing, would both lower it.

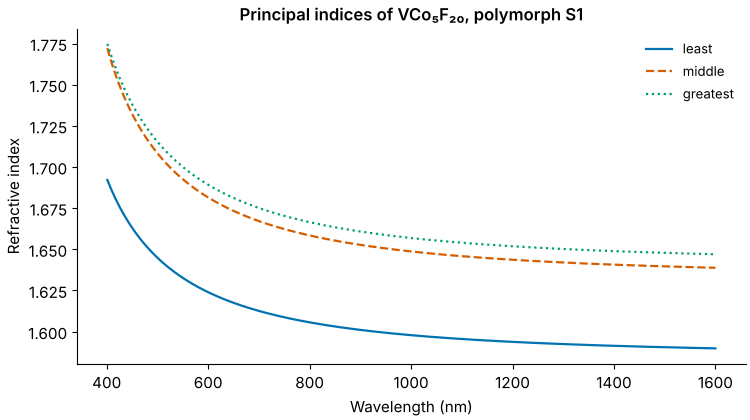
The three principal refractive indices where the crystal doesn't absorb by direct transitions, moved up by 0.98 eV to HSE06's gap. The lattice's part is left out.

Up to 2.39 eV the mean permittivity fits Sellmeier's form n² = 1.7140 + 0.9096 λ²/(λ² − 0.05074), with λ in µm, and misses by 4.2e-05 as a root mean square. From it come the group index, n − λ dn/dλ, and the dispersion of the group velocity, λ³/(2πc²) d²n/dλ². The lattice's part, which turns the dispersion negative in the infrared, is left out.

| Wavelength (nm) | Index | Group index | Dispersion (fs²/mm) |
| --- | --- | --- | --- |
| 589 | 1.667 | 1.777 | 413 |
| 656 | 1.657 | 1.740 | 337 |
| 1064 | 1.633 | 1.660 | 164 |
| 1550 | 1.626 | 1.638 | 104 |
| 2500 | 1.622 | 1.627 | 62 |

#### As a solar absorber

A film of thickness d with a mirror behind it absorbs the share 1 − exp(−2αd) of each energy in the standard spectrum AM1.5G (ASTM G173, 1000 W/m²), which gives its short-circuit current J. Its dark current is taken as the emission of a perfect absorber with its gap of 3.1520 eV, without spin–orbit coupling, at 300 K: J₀ = 2πq (kT)³ (x² + 2x + 2) exp(−x)/(h³c²) = 4.63e-47 mA/cm², with q the electron's charge and x the gap over kT. So a weak edge lowers the current, and isn't allowed to raise the open-circuit voltage, V = kT ln(J/J₀ + 1)/q. The efficiency is the greatest power on the diode's curve, J × V × the fill factor, over the sunlight's. All the sunlight above the gap would give 1.2 mA/cm² and 3.1%, which is Shockley and Queisser's limit. Defects, reflection and transport are left out.

| Thickness (nm) | J (mA/cm²) | Share of the light above the gap (%) | V (V) | Fill factor | Efficiency (%) |
| --- | --- | --- | --- | --- | --- |
| 50 | 0.03 | 3 | 2.668 | 0.946 | 0.1 |
| 100 | 0.06 | 5 | 2.685 | 0.946 | 0.1 |
| 200 | 0.11 | 9 | 2.701 | 0.946 | 0.3 |
| 500 | 0.23 | 19 | 2.720 | 0.947 | 0.6 |
| 1000 | 0.36 | 31 | 2.732 | 0.947 | 0.9 |
| 2000 | 0.51 | 43 | 2.741 | 0.947 | 1.3 |
| 5000 | 0.69 | 58 | 2.748 | 0.947 | 1.8 |

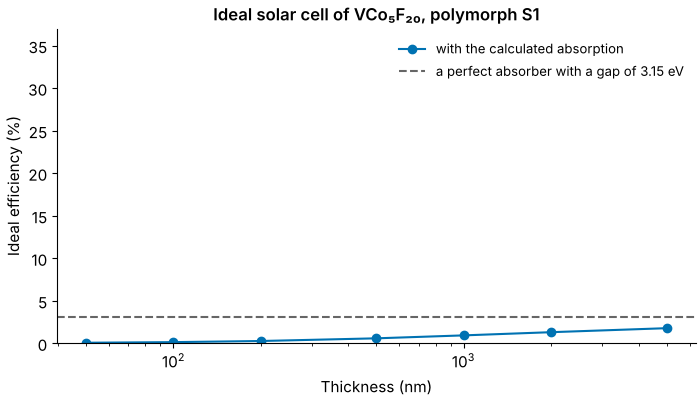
An ideal solar cell's efficiency against the film's thickness, with two passes of the light and a perfect absorber's dark current.

#### Error bars

Each value was found again from the coarser mesh's spectrum, and with the gap raised by its own error bar. Its error bar is the root of the sum of the two changes' squares. That covers the sampling of the Brillouin zone alone. The last column has each value with r²SCAN+rVV10+U's own gap, and so shows how much it hangs on the functional. Neither covers excitons, local fields or the lattice's motion.

|  | Finer mesh | Coarser mesh | Gap raised by its error bar | ± | With no shift |
| --- | --- | --- | --- | --- | --- |
| Mean electronic permittivity after the shift | 2.623 | 2.620 | 2.623 | 0.004 | 2.852 |
| Least principal permittivity | 2.512 | 2.496 | 2.511 | 0.016 | 2.711 |
| Greatest principal permittivity | 2.693 | 2.700 | 2.692 | 0.007 | 2.937 |
| Mean index at 589 nm | 1.6669 | 1.6653 | 1.6666 | 0.0016 | 1.7787 |
| Birefringence at 589 nm without local fields | 0.0657 | 0.0743 | 0.0656 | 0.0087 | 0.0863 |
| Abbe number | 17.5 | 17.6 | 17.5 | 0.1 | – |
| Energy at which absorption first reaches 1 per µm (eV) | 3.913 | 3.933 | 3.916 | 0.020 | 2.988 |
| Absorption 0.5 eV above the least direct gap (1/µm) | 0.78 | 0.82 | 0.78 | 0.04 | 0.56 |
| Absorption 1 eV above the least direct gap (1/µm) | 4.64 | 4.68 | 4.64 | 0.05 | 3.51 |
| Ideal solar efficiency of a 500 nm film (%) | 0.59 | 0.58 | 0.59 | 0.01 | 5.77 |
| Ideal solar efficiency of a 2 µm film (%) | 1.32 | 1.29 | 1.31 | 0.03 | 10.01 |
| Solar limit of a perfect absorber with the same gap (%) | 3.12 | 3.12 | 3.10 | 0.01 | 19.26 |
| Reflectance at 589 nm (%) | 6.26 | 6.23 | 6.25 | 0.02 | 7.86 |

The error bar of HSE06's gaps is the 0.0032 eV between its two meshes, and covers the mesh alone.

#### Limits

The run with spin–orbit coupling gave no result, because the electrons didn't settle.

The band edges were sought only at the meshes' points, so the gaps are upper limits, which the error bars don't cover.

The shift rests on HSE06. Another hybrid can give another gap, which the error bars don't cover.

Local fields differ between the axes, so they can change the birefringence by far more than its error bar here. A self-consistent response to a field includes them, and this spectrum doesn't.

Gaussians at a few k-points give the absorption just above the edge as separate bumps, and what they spill under the least direct gap is cut from ε₂ but kept in ε₁. So the onset and any thin film's efficiency are rough.

Transitions within an open shell (d–d or f–f), which are weak but can set a crystal's colour, aren't described by independent electrons. Nor are the multiplets and the pull of a hole left in such a shell, so an edge that starts on one is rough.

HSE06's gap may not have fully settled, since a run with more cycles gives a slightly different one. The error bars don't cover that.



Further known sources of error: the limited number of empty bands; the electrons' incomplete convergence.

## Carrier masses of VCo5F20 (S1)

The bands are VASP's, in r²SCAN, with a Hubbard U where the polymorph has one.

The values are those of state S1, which stands for the polymorph.

### The bands

The cell, in Å, is the one relaxed in r²SCAN+rVV10, with 52 atoms. Tensors below are in its Cartesian frame, directions in square brackets are the nearest short multiples of its vectors, within 8°, and k-points are fractions of its reciprocal vectors.

```
    5.3034    -0.0001     0.0069
    0.0020     9.5566    -0.0017
    1.2952     2.3750    13.3110
```

The density was found in r²SCAN+U without spin–orbit coupling, in VASP, with plane waves to 500 eV on a 5×3×2 mesh. rVV10, which serves the forces, is left out. U − J is 3.3 eV on Co d, as fixed by matching HSE06's moment in this compound. In the run that relaxed it, with no Hubbard term, the cell was a metal. The moments were started opposed, as in the lowest of the calculated orders, with a net 0 μB, and the cell ended with 0.0. That state is kept at every temperature.

VASP printed these iterations, with the energy, its change and the residuals:

```
       N       E                     dE             d eps       ncg     rms          rms(c)
DAV:   1     0.156839180488E+05    0.15684E+05   -0.18881E+05 26430   0.317E+03
DAV:   2     0.501685814447E+04   -0.10667E+05   -0.97210E+04 24585   0.139E+03
DAV:   3     0.957607776008E+03   -0.40593E+04   -0.38259E+04 32965   0.937E+02
DAV:   4    -0.141684994637E+03   -0.10993E+04   -0.97195E+03 36065   0.620E+02
DAV:   5    -0.506097658409E+03   -0.36441E+03   -0.32087E+03 36195   0.448E+02
DAV:   6    -0.635297914966E+03   -0.12920E+03   -0.12333E+03 36400   0.266E+02    0.711E+01
DAV:   7    -0.423287380222E+03    0.21201E+03   -0.76502E+02 35060   0.299E+02    0.544E+01
DAV:   8    -0.418780269519E+03    0.45071E+01   -0.21508E+02 36290   0.227E+02    0.543E+01
DAV:   9    -0.404385712491E+03    0.14395E+02   -0.70085E+01 36070   0.122E+02    0.429E+01
DAV:  10    -0.402579035847E+03    0.18067E+01   -0.36471E+01 35140   0.980E+01    0.380E+01
DAV:  11    -0.404573256049E+03   -0.19942E+01   -0.42834E+01 34660   0.937E+01    0.366E+01
DAV:  12    -0.403228285805E+03    0.13450E+01   -0.10983E+01 35440   0.512E+01    0.230E+01
DAV:  13    -0.404339405917E+03   -0.11111E+01   -0.28220E+00 33550   0.436E+01    0.165E+01
DAV:  14    -0.406389268968E+03   -0.20499E+01   -0.17485E+00 35610   0.240E+01    0.125E+01
DAV:  15    -0.407344260665E+03   -0.95499E+00   -0.27785E+00 33890   0.427E+01    0.587E+00
DAV:  16    -0.407853226185E+03   -0.50897E+00   -0.13041E+00 36030   0.247E+01    0.396E+00
DAV:  17    -0.407903970344E+03   -0.50744E-01   -0.41554E-01 35220   0.107E+01    0.265E+00
DAV:  18    -0.407862967012E+03    0.41003E-01   -0.14760E-01 34380   0.917E+00    0.179E+00
DAV:  19    -0.407877918184E+03   -0.14951E-01   -0.74922E-02 35460   0.632E+00    0.105E+00
DAV:  20    -0.407876799968E+03    0.11182E-02   -0.38449E-02 35970   0.542E+00    0.544E-01
DAV:  21    -0.407878506306E+03   -0.17063E-02   -0.22310E-02 36440   0.250E+00    0.361E-01
DAV:  22    -0.407879726159E+03   -0.12199E-02   -0.89615E-03 36010   0.180E+00    0.269E-01
DAV:  23    -0.407880929556E+03   -0.12034E-02   -0.65918E-03 35610   0.102E+00    0.216E-01
DAV:  24    -0.407881561709E+03   -0.63215E-03   -0.10790E-03 22690   0.942E-01    0.176E-01
DAV:  25    -0.407882304464E+03   -0.74276E-03   -0.24361E-03 31170   0.692E-01    0.153E-01
DAV:  26    -0.407882782719E+03   -0.47826E-03   -0.61189E-04 19500   0.509E-01    0.133E-01
DAV:  27    -0.407883647000E+03   -0.86428E-03   -0.60078E-04 18190   0.935E-01    0.117E-01
DAV:  28    -0.407884124667E+03   -0.47767E-03   -0.43605E-04 15850   0.485E-01    0.106E-01
DAV:  29    -0.407884968800E+03   -0.84413E-03   -0.93074E-04 20180   0.113E+00    0.100E-01
DAV:  30    -0.407885829008E+03   -0.86021E-03   -0.15509E-03 23440   0.111E+00    0.907E-02
DAV:  31    -0.407886819970E+03   -0.99096E-03   -0.27604E-03 24700   0.110E+00    0.848E-02
DAV:  32    -0.407887857651E+03   -0.10377E-02   -0.50160E-03 25630   0.796E-01    0.829E-02
DAV:  33    -0.407888020117E+03   -0.16247E-03   -0.63811E-04 18180   0.343E-01    0.744E-02
DAV:  34    -0.407887059926E+03    0.96019E-03   -0.24636E-04 15960   0.780E-01    0.805E-02
DAV:  35    -0.407887827189E+03   -0.76726E-03   -0.10925E-04 14000   0.583E-01    0.753E-02
DAV:  36    -0.407888103949E+03   -0.27676E-03   -0.96026E-05 12750   0.352E-01    0.717E-02
DAV:  37    -0.407888969475E+03   -0.86553E-03   -0.28248E-03 23900   0.218E+00    0.912E-02
DAV:  38    -0.407889944644E+03   -0.97517E-03   -0.15835E-03 20220   0.467E-01    0.559E-02
DAV:  39    -0.407890265762E+03   -0.32112E-03   -0.13383E-03 23920   0.213E-01    0.508E-02
DAV:  40    -0.407890292871E+03   -0.27109E-04   -0.11275E-04 12090   0.128E-01    0.497E-02
DAV:  41    -0.407890261428E+03    0.31442E-04   -0.40103E-05 10940   0.106E-01    0.497E-02
DAV:  42    -0.407889893464E+03    0.36796E-03   -0.93760E-05 13490   0.514E-01    0.586E-02
DAV:  43    -0.407889994661E+03   -0.10120E-03   -0.92170E-05 13740   0.247E-01    0.760E-02
DAV:  44    -0.407890535555E+03   -0.54089E-03   -0.23764E-04 15870   0.726E-01    0.965E-02
DAV:  45    -0.407890878791E+03   -0.34324E-03   -0.36005E-04 17450   0.499E-01    0.987E-02
DAV:  46    -0.407891022851E+03   -0.14406E-03   -0.10930E-04 12460   0.252E-01    0.947E-02
DAV:  47    -0.407891167745E+03   -0.14489E-03   -0.11236E-04 12010   0.199E-01    0.831E-02
DAV:  48    -0.407891258006E+03   -0.90261E-04   -0.39746E-04 14170   0.120E-01    0.832E-02
DAV:  49    -0.407891291229E+03   -0.33223E-04   -0.15494E-04 13860   0.129E-01    0.810E-02
DAV:  50    -0.407891285023E+03    0.62055E-05   -0.46894E-05 10560   0.736E-02
   1 F= -.40789129E+03 E0= -.40789129E+03  d E =-.259058E-56  mag=    -0.0001
```

Transport needs the bands' slopes within a few kT of each edge, which a uniform mesh smooths over where a valley is narrow. So the levels were found on an 8×6×4 mesh. No band bends sharply enough near an edge to need a finer spacing there. The mesh has 100 distinct k-points. 50 valence and 34 conduction levels come within 1.2 eV of the edges, and BoltzTraP2 fitted each by a Fourier series that reaches 104 Å in real space.

These are the levels in eV that VASP returned at those k-points, beginning with the nearest to either edge. V1 is the highest valence level and C1 the lowest conduction level.

| k | V3 | V2 | V1 | C1 | C2 | C3 |
| --- | --- | --- | --- | --- | --- | --- |
| (0.5, 0, 0.5) | −1.7977 | −1.6044 | −1.5991 | 0.6032 | 0.6069 | 0.6307 |
| (0, 0, 0) | −1.8198 | −1.6714 | −1.6700 | 0.5673 | 0.5689 | 0.6113 |
| (0, 0, 0.5) | −1.8190 | −1.6714 | −1.6700 | 0.5673 | 0.5689 | 0.6113 |
| (0, 0, 0.25) | −1.8192 | −1.6713 | −1.6699 | 0.5674 | 0.5690 | 0.6114 |
| (0.5, 0, 0.25) | −1.7973 | −1.6042 | −1.5993 | 0.6032 | 0.6070 | 0.6307 |
| (0.5, 0, 0) | −1.7970 | −1.6041 | −1.5997 | 0.6031 | 0.6070 | 0.6307 |
| (0, 0.167, −0.25) | −1.8208 | −1.6706 | −1.6693 | 0.5682 | 0.5704 | 0.6160 |
| (0, 0.167, 0) | −1.8212 | −1.6707 | −1.6693 | 0.5683 | 0.5704 | 0.6160 |
| (0, 0.167, 0.25) | −1.8205 | −1.6706 | −1.6689 | 0.5683 | 0.5704 | 0.6160 |
| (0, 0.167, 0.5) | −1.8201 | −1.6706 | −1.6689 | 0.5683 | 0.5704 | 0.6160 |
| (0.5, 0.167, 0.5) | −1.7996 | −1.6059 | −1.6007 | 0.6044 | 0.6082 | 0.6315 |
| (0.5, 0.167, 0.25) | −1.7990 | −1.6057 | −1.6009 | 0.6044 | 0.6083 | 0.6315 |
| (0.5, 0.167, −0.25) | −1.7998 | −1.6057 | −1.6010 | 0.6045 | 0.6083 | 0.6316 |
| (0.5, 0.167, 0) | −1.7992 | −1.6055 | −1.6012 | 0.6045 | 0.6083 | 0.6316 |
| (0, 0.333, 0.25) | −1.8236 | −1.6692 | −1.6672 | 0.5699 | 0.5730 | 0.6280 |
| (0, 0.333, 0.5) | −1.8233 | −1.6693 | −1.6672 | 0.5699 | 0.5730 | 0.6280 |
| (0, 0.333, −0.25) | −1.8240 | −1.6692 | −1.6675 | 0.5699 | 0.5731 | 0.6280 |
| (0, 0.333, 0) | −1.8243 | −1.6691 | −1.6676 | 0.5700 | 0.5730 | 0.6280 |
| (0, 0.5, 0.25) | −1.8257 | −1.6686 | −1.6666 | 0.5706 | 0.5742 | 0.6386 |
| (0, 0.5, 0.5) | −1.8255 | −1.6687 | −1.6664 | 0.5706 | 0.5741 | 0.6386 |
| (0, 0.5, 0) | −1.8262 | −1.6685 | −1.6669 | 0.5707 | 0.5741 | 0.6387 |
| (0.5, 0.333, 0) | −1.8055 | −1.6083 | −1.6041 | 0.6072 | 0.6111 | 0.6335 |
| (0.5, 0.333, 0.25) | −1.8046 | −1.6086 | −1.6041 | 0.6071 | 0.6110 | 0.6336 |
| (0.5, 0.333, 0.5) | −1.8047 | −1.6088 | −1.6041 | 0.6071 | 0.6110 | 0.6335 |
| (0.5, 0.333, −0.25) | −1.8056 | −1.6085 | −1.6041 | 0.6072 | 0.6111 | 0.6336 |
| (0.5, 0.5, 0) | −1.8096 | −1.6097 | −1.6054 | 0.6086 | 0.6125 | 0.6347 |
| (0.5, 0.5, 0.25) | −1.8088 | −1.6099 | −1.6056 | 0.6085 | 0.6124 | 0.6346 |
| (0.5, 0.5, 0.5) | −1.8081 | −1.6102 | −1.6058 | 0.6084 | 0.6124 | 0.6346 |
| (0.375, 0, 0.5) | −1.8088 | −1.6123 | −1.6072 | 0.6009 | 0.6048 | 0.6284 |
| (0.375, 0, 0.25) | −1.8084 | −1.6122 | −1.6074 | 0.6008 | 0.6048 | 0.6285 |
| (0.375, 0, −0.25) | −1.8085 | −1.6120 | −1.6075 | 0.6009 | 0.6049 | 0.6285 |
| (0.375, 0, 0) | −1.8081 | −1.6120 | −1.6077 | 0.6008 | 0.6049 | 0.6285 |
| (0.375, 0.167, 0.5) | −1.7995 | −1.6130 | −1.6080 | 0.6022 | 0.6053 | 0.6319 |
| (0.375, 0.167, 0.25) | −1.7999 | −1.6129 | −1.6083 | 0.6021 | 0.6052 | 0.6319 |
| (0.125, 0, 0.25) | −1.8418 | −1.6579 | −1.6551 | 0.5765 | 0.5787 | 0.6140 |
| (0.375, 0.167, −0.25) | −1.7992 | −1.6127 | −1.6084 | 0.6022 | 0.6053 | 0.6319 |
| (0.125, 0, 0) | −1.8423 | −1.6578 | −1.6552 | 0.5766 | 0.5787 | 0.6140 |
| (0.125, 0, 0.5) | −1.8414 | −1.6578 | −1.6551 | 0.5766 | 0.5787 | 0.6140 |
| (0.125, 0, −0.25) | −1.8418 | −1.6577 | −1.6552 | 0.5766 | 0.5787 | 0.6141 |
| (0.125, 0.167, 0) | −1.8333 | −1.6568 | −1.6548 | 0.5766 | 0.5800 | 0.6174 |
| (0.125, 0.167, 0.25) | −1.8328 | −1.6570 | −1.6545 | 0.5766 | 0.5800 | 0.6174 |
| (0.125, 0.167, 0.5) | −1.8321 | −1.6569 | −1.6547 | 0.5766 | 0.5800 | 0.6174 |
| (0.125, 0.167, −0.25) | −1.8326 | −1.6567 | −1.6551 | 0.5766 | 0.5800 | 0.6174 |
| (0.375, −0.167, 0.25) | −1.7954 | −1.6133 | −1.6085 | 0.6015 | 0.6063 | 0.6281 |
| (0.375, −0.167, 0.5) | −1.7952 | −1.6132 | −1.6085 | 0.6015 | 0.6063 | 0.6281 |
| (0.375, −0.167, −0.25) | −1.7947 | −1.6132 | −1.6086 | 0.6015 | 0.6063 | 0.6282 |
| (0.375, 0.167, 0) | −1.7995 | −1.6126 | −1.6087 | 0.6021 | 0.6053 | 0.6320 |
| (0.375, −0.167, 0) | −1.7949 | −1.6131 | −1.6087 | 0.6015 | 0.6063 | 0.6281 |
| (0.125, −0.167, 0) | −1.8397 | −1.6575 | −1.6542 | 0.5772 | 0.5789 | 0.6163 |
| (0.125, −0.167, 0.25) | −1.8400 | −1.6576 | −1.6542 | 0.5772 | 0.5789 | 0.6164 |
| (0.125, −0.167, 0.5) | −1.8400 | −1.6575 | −1.6541 | 0.5772 | 0.5789 | 0.6164 |
| (0.125, −0.167, −0.25) | −1.8396 | −1.6574 | −1.6541 | 0.5772 | 0.5789 | 0.6163 |
| (0.125, 0.333, 0) | −1.8244 | −1.6555 | −1.6537 | 0.5773 | 0.5812 | 0.6295 |
| (0.125, 0.333, 0.25) | −1.8240 | −1.6556 | −1.6532 | 0.5773 | 0.5812 | 0.6295 |
| (0.125, 0.333, 0.5) | −1.8232 | −1.6557 | −1.6533 | 0.5773 | 0.5812 | 0.6295 |
| (0.125, 0.333, −0.25) | −1.8235 | −1.6555 | −1.6538 | 0.5773 | 0.5812 | 0.6295 |
| (0.125, −0.333, 0.25) | −1.8296 | −1.6563 | −1.6528 | 0.5777 | 0.5804 | 0.6266 |
| (0.125, 0.5, 0.25) | −1.8227 | −1.6552 | −1.6523 | 0.5778 | 0.5814 | 0.6378 |
| (0.125, −0.333, 0) | −1.8286 | −1.6563 | −1.6530 | 0.5778 | 0.5803 | 0.6266 |
| (0.125, −0.333, 0.5) | −1.8291 | −1.6563 | −1.6526 | 0.5778 | 0.5804 | 0.6266 |
| (0.125, −0.333, −0.25) | −1.8281 | −1.6563 | −1.6527 | 0.5778 | 0.5804 | 0.6265 |
| (0.125, 0.5, 0) | −1.8221 | −1.6552 | −1.6527 | 0.5779 | 0.5813 | 0.6377 |
| (0.125, 0.5, 0.5) | −1.8217 | −1.6553 | −1.6522 | 0.5779 | 0.5814 | 0.6377 |
| (0.125, 0.5, −0.25) | −1.8212 | −1.6553 | −1.6526 | 0.5779 | 0.5813 | 0.6378 |
| (0.375, 0.333, 0.5) | −1.8028 | −1.6148 | −1.6103 | 0.6040 | 0.6070 | 0.6353 |
| (0.375, 0.333, 0.25) | −1.8029 | −1.6147 | −1.6105 | 0.6040 | 0.6069 | 0.6353 |
| (0.375, 0.333, −0.25) | −1.8021 | −1.6144 | −1.6105 | 0.6041 | 0.6071 | 0.6354 |
| (0.375, −0.333, 0) | −1.7957 | −1.6149 | −1.6105 | 0.6033 | 0.6081 | 0.6313 |
| (0.375, 0.333, 0) | −1.8024 | −1.6143 | −1.6106 | 0.6040 | 0.6070 | 0.6354 |
| (0.375, −0.333, −0.25) | −1.7948 | −1.6150 | −1.6106 | 0.6033 | 0.6081 | 0.6313 |
| (0.375, −0.333, 0.25) | −1.7962 | −1.6150 | −1.6107 | 0.6033 | 0.6080 | 0.6312 |
| (0.375, −0.333, 0.5) | −1.7953 | −1.6151 | −1.6107 | 0.6033 | 0.6080 | 0.6312 |
| (0.375, 0.5, 0) | −1.8101 | −1.6155 | −1.6116 | 0.6046 | 0.6084 | 0.6352 |
| (0.375, 0.5, 0.5) | −1.8089 | −1.6159 | −1.6116 | 0.6046 | 0.6083 | 0.6351 |
| (0.375, 0.5, −0.25) | −1.8088 | −1.6157 | −1.6116 | 0.6046 | 0.6084 | 0.6351 |
| (0.375, 0.5, 0.25) | −1.8103 | −1.6157 | −1.6117 | 0.6045 | 0.6083 | 0.6351 |
| (0.25, −0.167, 0.5) | −1.8127 | −1.6332 | −1.6284 | 0.5921 | 0.5963 | 0.6212 |
| (0.25, −0.167, −0.25) | −1.8118 | −1.6332 | −1.6284 | 0.5921 | 0.5963 | 0.6213 |
| (0.25, 0, 0) | −1.8336 | −1.6328 | −1.6289 | 0.5922 | 0.5959 | 0.6210 |
| (0.25, 0, 0.25) | −1.8338 | −1.6329 | −1.6286 | 0.5922 | 0.5958 | 0.6209 |
| (0.25, 0, −0.25) | −1.8336 | −1.6327 | −1.6289 | 0.5922 | 0.5959 | 0.6210 |
| (0.25, −0.167, 0) | −1.8122 | −1.6331 | −1.6283 | 0.5922 | 0.5962 | 0.6212 |
| (0.25, −0.167, 0.25) | −1.8130 | −1.6332 | −1.6283 | 0.5922 | 0.5962 | 0.6212 |
| (0.25, 0, 0.5) | −1.8337 | −1.6327 | −1.6286 | 0.5923 | 0.5960 | 0.6210 |
| (0.25, −0.333, 0.5) | −1.8052 | −1.6330 | −1.6282 | 0.5924 | 0.5965 | 0.6282 |
| (0.25, −0.333, −0.25) | −1.8042 | −1.6330 | −1.6281 | 0.5924 | 0.5965 | 0.6282 |
| (0.25, −0.333, 0) | −1.8050 | −1.6328 | −1.6281 | 0.5925 | 0.5964 | 0.6282 |
| (0.25, −0.333, 0.25) | −1.8060 | −1.6328 | −1.6281 | 0.5925 | 0.5965 | 0.6282 |
| (0.25, 0.167, 0.25) | −1.8210 | −1.6321 | −1.6288 | 0.5926 | 0.5958 | 0.6245 |
| (0.25, 0.167, 0) | −1.8211 | −1.6319 | −1.6293 | 0.5927 | 0.5958 | 0.6244 |
| (0.25, 0.167, 0.5) | −1.8204 | −1.6321 | −1.6288 | 0.5927 | 0.5959 | 0.6246 |
| (0.25, 0.167, −0.25) | −1.8206 | −1.6319 | −1.6292 | 0.5927 | 0.5958 | 0.6245 |
| (0.25, 0.5, −0.25) | −1.8122 | −1.6321 | −1.6285 | 0.5928 | 0.5964 | 0.6362 |
| (0.25, 0.5, 0) | −1.8136 | −1.6318 | −1.6285 | 0.5929 | 0.5964 | 0.6363 |
| (0.25, 0.5, 0.25) | −1.8142 | −1.6320 | −1.6284 | 0.5929 | 0.5964 | 0.6363 |
| (0.25, 0.5, 0.5) | −1.8129 | −1.6322 | −1.6284 | 0.5929 | 0.5964 | 0.6362 |
| (0.25, 0.333, 0) | −1.8145 | −1.6314 | −1.6292 | 0.5930 | 0.5961 | 0.6321 |
| (0.25, 0.333, 0.25) | −1.8148 | −1.6317 | −1.6288 | 0.5930 | 0.5961 | 0.6321 |
| (0.25, 0.333, 0.5) | −1.8145 | −1.6317 | −1.6287 | 0.5930 | 0.5961 | 0.6321 |
| (0.25, 0.333, −0.25) | −1.8141 | −1.6314 | −1.6292 | 0.5930 | 0.5961 | 0.6321 |

BoltzTraP2 returned −1.5991 eV for the valence band's top and 0.5673 eV for the conduction band's bottom. Their difference is a gap of 2.166 eV, against 0.000 eV in the run that relaxed the cell, which had rVV10 and other settings, and no Hubbard term. The gap is left as it is, with no hybrid's correction.

A series can swing between its points, so 40 further k-points beside the edges were calculated and kept out of the fit:

| k | V1 calculated | V1 fitted | C1 calculated | C1 fitted |
| --- | --- | --- | --- | --- |
| (−0.004, 0.007, 0.018) | −1.6700 | −1.6700 | 0.5674 | 0.5673 |
| (0.02, −0.019, 0.013) | −1.6695 | −1.6696 | 0.5677 | 0.5676 |
| (0.012, 0.047, −0.048) | −1.6698 | −1.6698 | 0.5676 | 0.5675 |
| (0.051, −0.038, −0.088) | −1.6670 | −1.6670 | 0.5692 | 0.5692 |
| (−0.004, 0.007, 0.268) | −1.6698 | −1.6699 | 0.5674 | 0.5674 |
| (0.02, −0.019, 0.263) | −1.6695 | −1.6695 | 0.5677 | 0.5677 |
| (0.012, 0.047, 0.202) | −1.6697 | −1.6696 | 0.5676 | 0.5676 |
| (0.051, −0.038, 0.162) | −1.6670 | −1.6670 | 0.5692 | 0.5692 |
| (−0.004, 0.007, −0.482) | −1.6700 | −1.6700 | 0.5674 | 0.5673 |
| (0.02, −0.019, −0.487) | −1.6695 | −1.6695 | 0.5676 | 0.5676 |
| (0.012, 0.047, 0.452) | −1.6697 | −1.6697 | 0.5676 | 0.5675 |
| (0.051, −0.038, 0.412) | −1.6669 | −1.6670 | 0.5692 | 0.5692 |
| (−0.004, 0.174, 0.018) | −1.6692 | −1.6692 | 0.5684 | 0.5684 |
| (0.02, 0.148, 0.013) | −1.6690 | −1.6690 | 0.5683 | 0.5683 |
| (0.012, 0.214, −0.048) | −1.6687 | −1.6687 | 0.5688 | 0.5688 |
| (0.051, 0.129, −0.088) | −1.6668 | −1.6669 | 0.5694 | 0.5694 |
| (−0.004, 0.174, 0.268) | −1.6688 | −1.6688 | 0.5684 | 0.5684 |
| (0.02, 0.148, 0.263) | −1.6687 | −1.6687 | 0.5683 | 0.5683 |
| (0.012, 0.214, 0.202) | −1.6684 | −1.6683 | 0.5688 | 0.5688 |
| (0.051, 0.129, 0.162) | −1.6665 | −1.6666 | 0.5694 | 0.5694 |
| (0.496, 0.007, 0.018) | −1.5997 | −1.5997 | 0.6031 | 0.6031 |
| (−0.48, −0.019, 0.013) | −1.5999 | −1.5999 | 0.6031 | 0.6031 |
| (−0.488, 0.047, −0.048) | −1.5999 | −1.5999 | 0.6032 | 0.6032 |
| (−0.449, −0.038, −0.088) | −1.6010 | −1.6010 | 0.6029 | 0.6028 |
| (0.496, 0.007, 0.268) | −1.5993 | −1.5993 | 0.6032 | 0.6032 |
| (−0.48, −0.019, 0.263) | −1.5996 | −1.5995 | 0.6032 | 0.6032 |
| (−0.488, 0.047, 0.202) | −1.5997 | −1.5996 | 0.6033 | 0.6032 |
| (−0.449, −0.038, 0.162) | −1.6010 | −1.6010 | 0.6029 | 0.6029 |
| (0.496, 0.007, −0.482) | −1.5991 | −1.5991 | 0.6032 | 0.6032 |
| (−0.48, −0.019, −0.487) | −1.5993 | −1.5993 | 0.6031 | 0.6032 |
| (−0.488, 0.047, 0.452) | −1.5993 | −1.5993 | 0.6032 | 0.6033 |
| (−0.449, −0.038, 0.412) | −1.6006 | −1.6006 | 0.6029 | 0.6030 |
| (0.496, 0.174, 0.018) | −1.6014 | −1.6013 | 0.6046 | 0.6046 |
| (−0.48, 0.148, 0.013) | −1.6011 | −1.6011 | 0.6041 | 0.6041 |
| (−0.488, 0.214, −0.048) | −1.6020 | −1.6021 | 0.6051 | 0.6052 |
| (−0.449, 0.129, −0.088) | −1.6020 | −1.6020 | 0.6035 | 0.6035 |
| (0.496, 0.174, 0.268) | −1.6010 | −1.6010 | 0.6045 | 0.6045 |
| (−0.48, 0.148, 0.263) | −1.6009 | −1.6008 | 0.6041 | 0.6040 |
| (−0.488, 0.214, 0.202) | −1.6020 | −1.6020 | 0.6051 | 0.6051 |
| (−0.449, 0.129, 0.162) | −1.6020 | −1.6019 | 0.6034 | 0.6034 |

Over all the bands, weighted by how near each level is to its edge, the root mean square miss is 0.3 meV. The series doesn't overshoot the calculated edges.

### Valleys and band edges

A valley is a minimum of a band's distance from the gap. Minima with a barrier of under 15 meV between them count as one valley, which is placed at a point of symmetry if it holds one, and its depth is that of its lowest point. These lie within 0.3 eV of their edge. Copies are those that symmetry makes, less any that are joined in that way, and more copies or bands hold more carriers at the same energy. Each band here holds one electron to a cell, since the two spins are counted apart.

| Carriers | k | Depth (eV) | Copies | Bands |
| --- | --- | --- | --- | --- |
| holes | (0.5, 0, 0.5) | 0.000 | 1 | 1 |
| holes | (0.5, 0, 0) | 0.005 | 1 | 1 |
| holes | (0.5, 0, 0) | 0.194 | 1 | 2 |
| holes | (0, 0.5, 0.5) | 0.287 | 1 | 1 |
| electrons | (0, 0, 0.5) | 0.000 | 1 | 1 |
| electrons | (0, 0, 0) | 0.002 | 1 | 1 |
| electrons | (0, 0, 0.5) | 0.044 | 1 | 1 |
| electrons | (0, 0, 0) | 0.044 | 1 | 1 |
| electrons | (0, 0.5, 0.5) | 0.087 | 1 | 2 |
| electrons | (0, 0.5, 0) | 0.159 | 1 | 1 |
| electrons | (0, 0.5, 0.5) | 0.162 | 1 | 1 |

The highest valence band is 0.07 eV wide among the calculated points, and the lowest conduction band 0.04 eV.

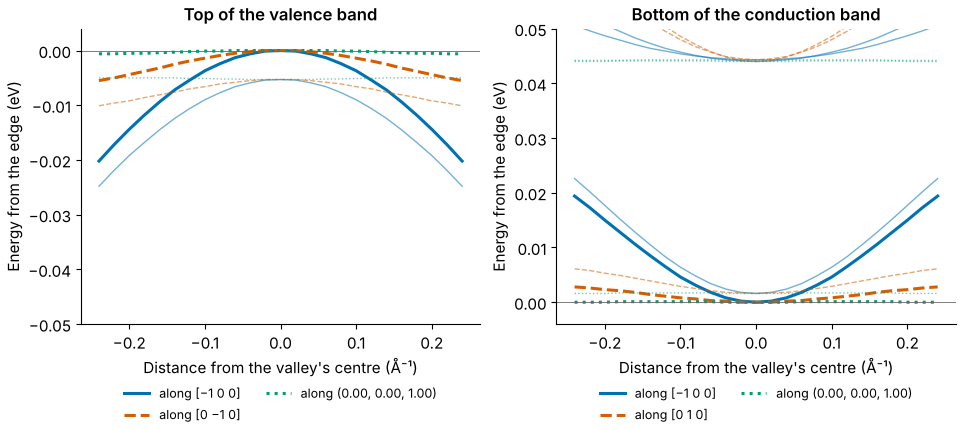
The interpolated bands of VCo5F20 (S1) near each edge, in r²SCAN+U, along the three principal axes of that side's conductivity. Thick lines are the band at the edge, and thin ones any of the next three that come into view. The two panels have their own scales.

The band at the holes' edge, in eV from that edge, through k = (0.5, 0, 0.5):

| Distance (Å⁻¹) | Along [−1 0 0] | Along [0 −1 0] | Along (0.00, 0.00, 1.00) |
| --- | --- | --- | --- |
| −0.24 | −0.0202 | −0.0055 | −0.0006 |
| −0.22 | −0.0172 | −0.0050 | −0.0006 |
| −0.20 | −0.0144 | −0.0044 | −0.0005 |
| −0.18 | −0.0118 | −0.0038 | −0.0005 |
| −0.16 | −0.0094 | −0.0032 | −0.0004 |
| −0.14 | −0.0072 | −0.0025 | −0.0003 |
| −0.12 | −0.0054 | −0.0019 | −0.0002 |
| −0.10 | −0.0037 | −0.0014 | −0.0001 |
| −0.08 | −0.0024 | −0.0009 | −0.0001 |
| −0.06 | −0.0013 | −0.0005 | 0.0000 |
| −0.04 | −0.0006 | −0.0002 | 0.0000 |
| −0.02 | −0.0001 | 0.0000 | 0.0000 |
| 0.00 | 0.0000 | 0.0000 | 0.0000 |
| 0.02 | −0.0001 | 0.0000 | 0.0000 |
| 0.04 | −0.0006 | −0.0002 | 0.0000 |
| 0.06 | −0.0013 | −0.0005 | 0.0000 |
| 0.08 | −0.0024 | −0.0009 | −0.0001 |
| 0.10 | −0.0037 | −0.0014 | −0.0001 |
| 0.12 | −0.0054 | −0.0019 | −0.0002 |
| 0.14 | −0.0072 | −0.0025 | −0.0003 |
| 0.16 | −0.0094 | −0.0032 | −0.0004 |
| 0.18 | −0.0118 | −0.0038 | −0.0005 |
| 0.20 | −0.0144 | −0.0044 | −0.0005 |
| 0.22 | −0.0172 | −0.0050 | −0.0006 |
| 0.24 | −0.0202 | −0.0055 | −0.0006 |

Its rise is its mean move away from the gap at ±0.04 Å⁻¹, and a parabola has m/mₑ = 3.81 eV Å² × k² over that rise. These masses are the fitted series' at this one point, and the next section's average over all the warm carriers.

| Along | Rise (meV) | Mass (mₑ) |
| --- | --- | --- |
| [−1 0 0] | 0.60 | 10 |
| [0 −1 0] | 0.20 | flat |
| (0.00, 0.00, 1.00) | 0.00 | flat |

The band at the electrons' edge, in eV from that edge, through k = (0, 0, 0.5):

| Distance (Å⁻¹) | Along [−1 0 0] | Along [0 1 0] | Along (0.00, 0.00, 1.00) |
| --- | --- | --- | --- |
| −0.24 | 0.0194 | 0.0028 | 0.0000 |
| −0.22 | 0.0173 | 0.0026 | 0.0000 |
| −0.20 | 0.0150 | 0.0023 | 0.0000 |
| −0.18 | 0.0128 | 0.0021 | 0.0001 |
| −0.16 | 0.0106 | 0.0018 | 0.0001 |
| −0.14 | 0.0085 | 0.0014 | 0.0001 |
| −0.12 | 0.0065 | 0.0011 | 0.0001 |
| −0.10 | 0.0046 | 0.0008 | 0.0001 |
| −0.08 | 0.0031 | 0.0006 | 0.0001 |
| −0.06 | 0.0018 | 0.0003 | 0.0001 |
| −0.04 | 0.0008 | 0.0002 | 0.0000 |
| −0.02 | 0.0002 | 0.0000 | 0.0000 |
| 0.00 | 0.0000 | 0.0000 | 0.0000 |
| 0.02 | 0.0002 | 0.0000 | 0.0000 |
| 0.04 | 0.0008 | 0.0002 | 0.0000 |
| 0.06 | 0.0018 | 0.0003 | 0.0001 |
| 0.08 | 0.0031 | 0.0006 | 0.0001 |
| 0.10 | 0.0046 | 0.0008 | 0.0001 |
| 0.12 | 0.0065 | 0.0011 | 0.0001 |
| 0.14 | 0.0085 | 0.0014 | 0.0001 |
| 0.16 | 0.0106 | 0.0018 | 0.0001 |
| 0.18 | 0.0128 | 0.0021 | 0.0001 |
| 0.20 | 0.0150 | 0.0023 | 0.0000 |
| 0.22 | 0.0173 | 0.0026 | 0.0000 |
| 0.24 | 0.0194 | 0.0028 | 0.0000 |

Its rises and masses are found in the same way.

| Along | Rise (meV) | Mass (mₑ) |
| --- | --- | --- |
| [−1 0 0] | 0.80 | 7.6 |
| [0 1 0] | 0.20 | flat |
| (0.00, 0.00, 1.00) | 0.00 | flat |

### Effective masses

The mass that counts for conduction averages over every valley and band that the carriers occupy. With one time τ between collisions, σ = ne²τ/m, so the calculated σ/τ and n give the tensor 1/m without any knowledge of τ.

For holes at 300 K, BoltzTraP2 returned these densities and conductivities, with σ/τ in 10¹⁶ S/(m s):

| Fermi level into the band (eV) | Holes per cm³ | xx | xy | xz | yy | yz | zz |
| --- | --- | --- | --- | --- | --- | --- | --- |
| −0.290 | 1.46×10¹⁶ | 0.0022 | 0.0000 | 0.0000 | 0.0000 | 0.0000 | 0.0000 |
| −0.270 | 3.17×10¹⁶ | 0.0048 | 0.0000 | 0.0000 | 0.0001 | 0.0000 | 0.0000 |
| −0.250 | 6.87×10¹⁶ | 0.0104 | 0.0000 | 0.0000 | 0.0002 | 0.0000 | 0.0000 |
| −0.230 | 1.49×10¹⁷ | 0.0225 | 0.0000 | 0.0000 | 0.0004 | 0.0000 | 0.0000 |
| −0.210 | 3.23×10¹⁷ | 0.0487 | 0.0001 | 0.0001 | 0.0010 | 0.0000 | 0.0000 |
| −0.190 | 6.99×10¹⁷ | 0.1056 | 0.0001 | 0.0001 | 0.0021 | 0.0000 | 0.0000 |
| −0.170 | 1.52×10¹⁸ | 0.2288 | 0.0003 | 0.0003 | 0.0045 | 0.0000 | 0.0001 |
| −0.150 | 3.28×10¹⁸ | 0.4954 | 0.0006 | 0.0006 | 0.0097 | 0.0000 | 0.0002 |
| −0.130 | 7.10×10¹⁸ | 1.0710 | 0.0012 | 0.0014 | 0.0208 | 0.0000 | 0.0004 |
| −0.110 | 1.53×10¹⁹ | 2.3083 | 0.0027 | 0.0029 | 0.0447 | 0.0001 | 0.0008 |
| −0.090 | 3.29×10¹⁹ | 4.9422 | 0.0056 | 0.0063 | 0.0947 | 0.0001 | 0.0016 |
| −0.070 | 7.00×10¹⁹ | 10.4355 | 0.0116 | 0.0133 | 0.1958 | 0.0002 | 0.0034 |

Between those rows, the 1.0×10¹⁷ holes per cm³ of a net doping of 10¹⁷ have this σ/τ, in the same unit:

```
    0.015103     0.000017     0.000019
    0.000017     0.000294     0.000000
    0.000019     0.000000     0.000005
```

Dividing by ne²/mₑ = 0.2818, also in that unit, gives 1/m in 1/mₑ:

```
    0.05360     0.00006     0.00007
    0.00006     0.00104     0.00000
    0.00007     0.00000     0.00002
```

Its principal masses are 19 along [1 0 0], over 30 along [0 1 0] and over 30 along (0.00, 0.00, 1.00). The conductivity mass of grains side by side is their harmonic mean, 54.9 mₑ, which says only that the band is flat and its carriers are localised. The Fermi level lies 0.240 eV from the edge, inside the gap, where one parabolic band of free electrons would hold 2.31×10¹⁵ per cm³. The density-of-states mass is therefore (1.00×10¹⁷/2.31×10¹⁵)^(2/3) = 12.3 mₑ.

With four different tenths of the k-points left out of the fit, though never the two at the edges, the conductivity mass is 54.88, 54.92, 54.88 and 54.88. Its largest change, 0.027 mₑ, is taken as the error from the sampling.

For electrons at 300 K, BoltzTraP2 returned these densities and conductivities, with σ/τ in 10¹⁶ S/(m s):

| Fermi level into the band (eV) | Electrons per cm³ | xx | xy | xz | yy | yz | zz |
| --- | --- | --- | --- | --- | --- | --- | --- |
| −0.306 | 1.17×10¹⁶ | 0.0008 | 0.0000 | 0.0000 | 0.0002 | 0.0000 | 0.0000 |
| −0.286 | 2.54×10¹⁶ | 0.0017 | 0.0000 | 0.0000 | 0.0003 | 0.0000 | 0.0000 |
| −0.266 | 5.50×10¹⁶ | 0.0038 | 0.0000 | 0.0000 | 0.0008 | 0.0000 | 0.0000 |
| −0.246 | 1.19×10¹⁷ | 0.0082 | 0.0000 | 0.0000 | 0.0016 | 0.0000 | 0.0000 |
| −0.226 | 2.58×10¹⁷ | 0.0178 | −0.0001 | 0.0000 | 0.0035 | 0.0000 | 0.0000 |
| −0.206 | 5.60×10¹⁷ | 0.0385 | −0.0002 | 0.0000 | 0.0077 | 0.0000 | 0.0000 |
| −0.186 | 1.21×10¹⁸ | 0.0835 | −0.0003 | 0.0001 | 0.0166 | 0.0000 | 0.0000 |
| −0.166 | 2.63×10¹⁸ | 0.1809 | −0.0007 | 0.0002 | 0.0360 | 0.0000 | 0.0000 |
| −0.146 | 5.69×10¹⁸ | 0.3913 | −0.0015 | 0.0005 | 0.0781 | 0.0000 | 0.0000 |
| −0.126 | 1.23×10¹⁹ | 0.8447 | −0.0033 | 0.0011 | 0.1691 | 0.0000 | 0.0000 |
| −0.106 | 2.66×10¹⁹ | 1.8146 | −0.0072 | 0.0023 | 0.3656 | −0.0001 | 0.0001 |
| −0.086 | 5.71×10¹⁹ | 3.8578 | −0.0158 | 0.0050 | 0.7883 | −0.0002 | 0.0002 |

Between those rows, the 1.0×10¹⁷ electrons per cm³ of a net doping of 10¹⁷ have this σ/τ, in the same unit:

```
    0.006889    -0.000027     0.000009
   -0.000027     0.001371     0.000000
    0.000009     0.000000     0.000000
```

Dividing by ne²/mₑ = 0.2818, also in that unit, gives 1/m in 1/mₑ:

```
    0.02445    -0.00010     0.00003
   -0.00010     0.00487     0.00000
    0.00003     0.00000     0.00000
```

Its principal masses are over 30 along [1 0 0], over 30 along [0 1 0] and over 30 along (0.00, 0.00, 1.00). The conductivity mass of grains side by side is their harmonic mean, 102 mₑ, which says only that the band is flat and its carriers are localised. The Fermi level lies 0.251 eV from the edge, inside the gap, where one parabolic band of free electrons would hold 1.53×10¹⁵ per cm³. The density-of-states mass is therefore (1.00×10¹⁷/1.53×10¹⁵)^(2/3) = 16.2 mₑ.

With four different tenths of the k-points left out of the fit, though never the two at the edges, the conductivity mass is 102.3, 102.5, 102.3 and 102.3. Its largest change, 0.16 mₑ, is taken as the error from the sampling. BoltzTraP2's four fits and sums, for both carriers, took 60 s on 4 CPUs (Intel Xeon).

Hotter carriers reach further from the edge, where a band is no longer a parabola and other valleys begin:

| Carriers | T (K) | Lightest | Middle | Heaviest | Conductivity mass | Density-of-states mass |
| --- | --- | --- | --- | --- | --- | --- |
| holes | 300 | 18.7 | over 30 | over 30 | over 30 | 12.3 |
| holes | 600 | over 30 | over 30 | over 30 | over 30 | 8.34 |
| holes | 900 | over 30 | over 30 | over 30 | over 30 | 6.58 |
| electrons | 300 | over 30 | over 30 | over 30 | over 30 | 16.2 |
| electrons | 600 | over 30 | over 30 | over 30 | over 30 | 12.8 |
| electrons | 900 | over 30 | over 30 | over 30 | over 30 | 10.7 |

### The undoped crystal

A band holds carriers as N = 2(m kT/2πħ²)^(3/2) levels at its edge would, with m the density-of-states mass above. Heat then excites nᵢ = √(N_c N_v) exp(−E_g/2kT) of each kind. The gap is 2.166 eV, as these bands have it, and is kept at its value for atoms at rest.

| T (K) | N_c (per cm³) | N_v (per cm³) | E_g/2kT | nᵢ (per cm³) | Fermi level above the valence top (eV) |
| --- | --- | --- | --- | --- | --- |
| 300 | 1.64×10²¹ | 1.09×10²¹ | 41.90 | 849 | 1.078 |
| 600 | 3.27×10²¹ | 1.71×10²¹ | 20.95 | 1.88×10¹² | 1.066 |
| 900 | 4.59×10²¹ | 2.20×10²¹ | 13.97 | 2.73×10¹⁵ | 1.055 |

### Limits

A mass's error bar is its largest change when a tenth of the k-points is left out of the fit. That covers the sampling alone, and not the functional or the model. Any open shell's filling is the one in which the run settled, and wasn't compared with others. No Boltzmann mobility is given. Moments that heat has disordered would scatter the carriers and change their bands, which this calculation leaves out. Whether the crystal can be doped is a question for its defects.

## Thermoelectric transport in VCo5F20 (S1)

The bands are VASP's, in r²SCAN, with a Hubbard U where the polymorph has one.

The values are those of state S1, which stands for the polymorph. The bands, and any rates of scattering, are those of the calculation of the carriers.

### From the bands alone

The Seebeck coefficient S is the mean entropy that a carrier takes with it, over its charge. It depends on how the time between collisions changes with energy, and not on its size, so with few carriers, all of one kind, the bands nearly settle it. Rigid bands are filled to each doping. Two simple models show how much it hangs on the scattering: one time for all carriers, and a rate in proportion to the density of states, as sound waves give. σ/τ is the conductivity for each second of that one time. A mean S is tr(σS)/tr σ, in which each direction counts by its conductivity, so off-diagonal terms can put it outside the three entries shown. The second model's rate can turn the sign of S, which is that model's doing and no prediction. Where heat excites about as many carriers as the doping gives, electrons and holes cancel in S, which then hangs on the gap and on the ratio of their times.

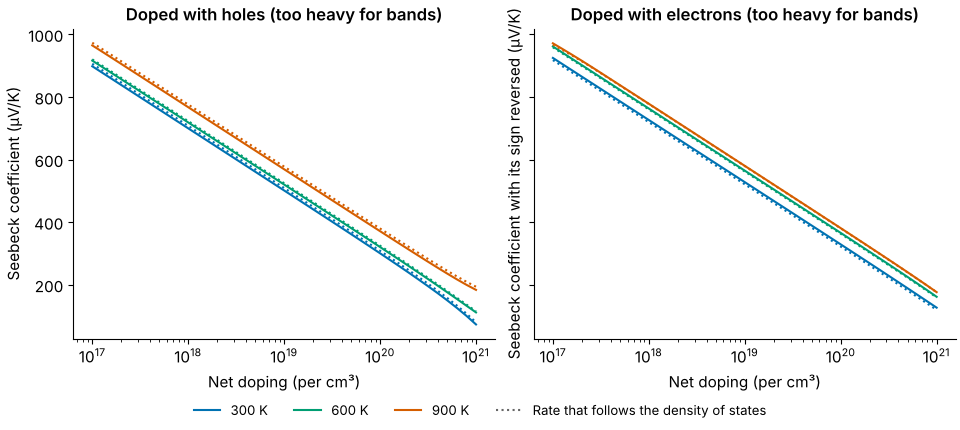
The Seebeck coefficient of VCo5F20 (S1) from its bands alone, for grains side by side. Solid lines give every carrier the same time between collisions, and dotted ones a rate of scattering in proportion to the density of states. Where the carriers are too heavy for bands, the values are only formal.

With holes, which are too heavy for band transport, so that these are formal values, BoltzTraP2's sums give the following, with S in μV/K:

| T (K) | Net doping per cm³ | Fermi level into the band (eV) | S xx | S yy | S zz | Mean S | Mean S in the second model | σ/τ (S/(m s)) |
| --- | --- | --- | --- | --- | --- | --- | --- | --- |
| 300 | 10¹⁷ | −0.240 | +899 | +852 | +860 | +898 | +906 | 5.13×10¹³ |
| 300 | 3×10¹⁷ | −0.212 | +804 | +760 | +765 | +804 | +812 | 1.54×10¹⁴ |
| 300 | 10¹⁸ | −0.181 | +701 | +656 | +662 | +700 | +708 | 5.13×10¹⁴ |
| 300 | 3×10¹⁸ | −0.152 | +606 | +561 | +567 | +605 | +613 | 1.54×10¹⁵ |
| 300 | 10¹⁹ | −0.121 | +502 | +458 | +463 | +501 | +509 | 5.12×10¹⁵ |
| 300 | 3×10¹⁹ | −0.092 | +407 | +363 | +368 | +406 | +414 | 1.53×10¹⁶ |
| 300 | 10²⁰ | −0.060 | +301 | +259 | +263 | +300 | +308 | 5.03×10¹⁶ |
| 300 | 3×10²⁰ | −0.029 | +201 | +164 | +165 | +200 | +208 | 1.45×10¹⁷ |
| 300 | 10²¹ | +0.014 | +73 | +83 | +49 | +73 | +80 | 3.93×10¹⁷ |
| 600 | 10¹⁷ | −0.504 | +910 | +1095 | +951 | +916 | +920 | 3.17×10¹³ |
| 600 | 3×10¹⁷ | −0.447 | +816 | +1001 | +858 | +822 | +827 | 9.51×10¹³ |
| 600 | 10¹⁸ | −0.385 | +713 | +898 | +755 | +719 | +723 | 3.17×10¹⁴ |
| 600 | 3×10¹⁸ | −0.328 | +618 | +804 | +660 | +624 | +628 | 9.51×10¹⁴ |
| 600 | 10¹⁹ | −0.266 | +514 | +700 | +557 | +520 | +525 | 3.16×10¹⁵ |
| 600 | 3×10¹⁹ | −0.208 | +419 | +607 | +463 | +425 | +430 | 9.45×10¹⁵ |
| 600 | 10²⁰ | −0.145 | +314 | +506 | +362 | +320 | +325 | 3.10×10¹⁶ |
| 600 | 3×10²⁰ | −0.084 | +216 | +421 | +273 | +223 | +227 | 8.85×10¹⁶ |
| 600 | 10²¹ | −0.005 | +100 | +340 | +199 | +112 | +115 | 2.41×10¹⁷ |
| 900 | 10¹⁷ | −0.775 | +952 | +1117 | +1057 | +965 | +973 | 2.48×10¹³ |
| 900 | 3×10¹⁷ | −0.690 | +859 | +1024 | +971 | +871 | +879 | 7.45×10¹³ |
| 900 | 10¹⁸ | −0.597 | +755 | +921 | +889 | +767 | +776 | 2.48×10¹⁴ |
| 900 | 3×10¹⁸ | −0.512 | +660 | +826 | +809 | +673 | +681 | 7.45×10¹⁴ |
| 900 | 10¹⁹ | −0.418 | +556 | +722 | +713 | +569 | +577 | 2.48×10¹⁵ |
| 900 | 3×10¹⁹ | −0.332 | +462 | +628 | +621 | +474 | +483 | 7.42×10¹⁵ |
| 900 | 10²⁰ | −0.237 | +358 | +524 | +521 | +371 | +380 | 2.44×10¹⁶ |
| 900 | 3×10²⁰ | −0.147 | +264 | +428 | +434 | +278 | +287 | 7.08×10¹⁶ |
| 900 | 10²¹ | −0.036 | +167 | +316 | +356 | +184 | +194 | 2.10×10¹⁷ |

With four different tenths of the k-points left out of the fit, the mean S at 300 K and 10¹⁹ holes per cm³ is +501.2, +501.2, +501.2 and +501.2.

With electrons, which are too heavy for band transport, so that these are formal values, BoltzTraP2's sums give the following, with S in μV/K:

| T (K) | Net doping per cm³ | Fermi level into the band (eV) | S xx | S yy | S zz | Mean S | Mean S in the second model | σ/τ (S/(m s)) |
| --- | --- | --- | --- | --- | --- | --- | --- | --- |
| 300 | 10¹⁷ | −0.251 | −903 | −1034 | −941 | −925 | −918 | 2.75×10¹³ |
| 300 | 3×10¹⁷ | −0.223 | −808 | −939 | −847 | −830 | −823 | 8.26×10¹³ |
| 300 | 10¹⁸ | −0.191 | −705 | −835 | −743 | −726 | −719 | 2.75×10¹⁴ |
| 300 | 3×10¹⁸ | −0.163 | −610 | −741 | −648 | −632 | −625 | 8.25×10¹⁴ |
| 300 | 10¹⁹ | −0.132 | −506 | −637 | −544 | −528 | −521 | 2.75×10¹⁵ |
| 300 | 3×10¹⁹ | −0.103 | −411 | −542 | −450 | −433 | −426 | 8.19×10¹⁵ |
| 300 | 10²⁰ | −0.072 | −306 | −437 | −346 | −329 | −322 | 2.68×10¹⁶ |
| 300 | 3×10²⁰ | −0.042 | −209 | −339 | −253 | −233 | −226 | 7.61×10¹⁶ |
| 300 | 10²¹ | −0.005 | −96 | −223 | −151 | −127 | −120 | 2.10×10¹⁷ |
| 600 | 10¹⁷ | −0.537 | −942 | −1007 | −992 | −961 | −959 | 1.29×10¹³ |
| 600 | 3×10¹⁷ | −0.481 | −847 | −912 | −897 | −867 | −864 | 3.88×10¹³ |
| 600 | 10¹⁸ | −0.418 | −744 | −809 | −793 | −763 | −760 | 1.29×10¹⁴ |
| 600 | 3×10¹⁸ | −0.362 | −649 | −714 | −699 | −668 | −666 | 3.87×10¹⁴ |
| 600 | 10¹⁹ | −0.299 | −545 | −610 | −595 | −565 | −562 | 1.29×10¹⁵ |
| 600 | 3×10¹⁹ | −0.242 | −450 | −515 | −501 | −470 | −467 | 3.86×10¹⁵ |
| 600 | 10²⁰ | −0.179 | −346 | −411 | −397 | −366 | −363 | 1.27×10¹⁶ |
| 600 | 3×10²⁰ | −0.121 | −250 | −314 | −302 | −270 | −267 | 3.68×10¹⁶ |
| 600 | 10²¹ | −0.053 | −140 | −202 | −197 | −161 | −159 | 1.08×10¹⁷ |
| 900 | 10¹⁷ | −0.832 | −955 | −1002 | −994 | −972 | −967 | 8.10×10¹² |
| 900 | 3×10¹⁷ | −0.747 | −867 | −908 | −924 | −882 | −880 | 2.42×10¹³ |
| 900 | 10¹⁸ | −0.654 | −764 | −804 | −822 | −778 | −778 | 8.08×10¹³ |
| 900 | 3×10¹⁸ | −0.569 | −669 | −710 | −728 | −684 | −683 | 2.42×10¹⁴ |
| 900 | 10¹⁹ | −0.475 | −566 | −606 | −625 | −580 | −579 | 8.07×10¹⁴ |
| 900 | 3×10¹⁹ | −0.390 | −471 | −511 | −530 | −485 | −484 | 2.41×10¹⁵ |
| 900 | 10²⁰ | −0.296 | −367 | −407 | −426 | −381 | −380 | 7.97×10¹⁵ |
| 900 | 3×10²⁰ | −0.209 | −270 | −310 | −331 | −285 | −284 | 2.32×10¹⁶ |
| 900 | 10²¹ | −0.109 | −162 | −200 | −227 | −176 | −176 | 6.98×10¹⁶ |

With four different tenths of the k-points left out of the fit, the mean S at 300 K and 10¹⁹ electrons per cm³ is −527.9, −528.0, −528.0 and −528.0.

### Limits

The error bar on a Seebeck coefficient from the bands alone is its largest change when a tenth of the k-points is left out of the fit. That covers the sampling alone, and not the functional or the model. U − J is 3.3 eV on Co d, as fixed by matching HSE06's moment in this compound. In the run that relaxed it, with no Hubbard term, the cell was a metal. The moments were started opposed, as in the lowest of the calculated orders, with a net 0 μB, and the cell ended with 0.0. That state is kept at every temperature. Any open shell's filling is the one in which the run settled, and wasn't compared with others. No power factor is given. Moments that heat has disordered would scatter the carriers and change their bands, which this calculation leaves out. The holes are so heavy that they may hop, and the Seebeck coefficient of a band then doesn't apply. The electrons are so heavy that they may hop, and the Seebeck coefficient of a band then doesn't apply. The bands are taken as rigid, and as they are at 0 K. Whether the crystal can be doped so far, or survives these temperatures, isn't decided here.

## The gap against temperature of VCo5F20 in polymorph S1

Structure: S1 (P1), 52 atoms
Spins: collinear, with opposed sublattices (F↓, Co↑, Co↑, Co↓, Co↓, Co↓, Co↑, Co↑, Co↑, Co↓, Co↓), held fully ordered at every temperature; U − J: Co 3.3 eV, from the calculation of the Hubbard U in polymorph S9

Atoms move even at 0 K, and that moves the band edges. The shift is found here by freezing the motion. In a supercell every phonon is given its root mean square amplitude at a temperature, with a random sign, and DFT gives the levels of that one arrangement. Each pattern of signs is calculated forward and reversed, which cancels every term that is odd in the displacements, and several patterns show how much is left of the cross terms between modes. The same signs serve at every temperature. Freezing the atoms is sound between levels that lie far more than a phonon's energy apart, and is rough for closer ones.

The levels are from VASP with r²SCAN+rVV10+U at a cutoff of 500 eV. The density is summed at the one wave vector (¼, ¼, ¼) of the supercell, which can split degenerate levels a little, and the wave vectors of the band edges are added with no weight. The weighted point alone sets the Fermi level, so the occupations that VASP prints at the others mean nothing, and the edges are found by counting bands. Only differences from the same supercell at rest are used. A single edge's shift is measured from the cell's mean electrostatic potential, and only the gap's is free of that reference.

### The magnetic state

The crystal's own cell was first run in r²SCAN+rVV10+U with its moment free, at 600 eV and on a 5×3×2 mesh. VASP's last line, and its levels at the edges, were:

```
   1 F= -.39192482E+03 E0= -.39192482E+03  d E =-.248812E-86  mag=     0.0001
 spin component 1
 k-point    11 :       0.4000    0.0000    0.5000
  band No.  band energies     occupation
    237      -1.8180      1.00000
    238      -1.6002      1.00000
    239       0.6051      0.00000
    240       0.6362      0.00000
 spin component 1
 k-point     1 :       0.0000    0.0000    0.0000
  band No.  band energies     occupation
    237      -1.8292      1.00000
    238      -1.6657      1.00000
    239       0.5689      0.00000
    240       0.6156      0.00000
```

The moments within the atoms' spheres, in μB, are −0.31 on F, +3.09 on Co, +3.09 on Co, −3.03 on Co, −3.08 on Co, −3.09 on Co, +3.08 on Co, +3.09 on Co, +3.03 on Co, −3.09 on Co and −3.09 on Co, and the gap is 2.169 eV. Every supercell is held at this cell's net moment, 0 μB for each cell in it, and takes these edges' wave vectors. The supercells' energies can't be compared with this one, as their cutoff and wave vectors differ.

### The supercells and their phonons

A displaced supercell samples only the phonons whose waves fit it, so it should be wide in every direction. Among the multiples of the cell of its size, the roundest was taken. There is no smaller one to check it against.

| Supercell | Atoms | Rows, in the cell's vectors | Lengths (Å) | Volume (Å³) |
| --- | --- | --- | --- | --- |
| Main | 52 | 1 0 0; 0 1 0; 0 0 1 | 5.30, 9.56, 13.58 | 675 |

The phonons come from PET-MAD, a potential learned from r²SCAN, which is the one meant here unless another is named, by displacements of 0.02 Å at DFT's lattice. Relaxed in it, the atoms moved by up to 0.49 Å, to another structure, so its curvatures were taken at DFT's own positions, where its forces reach 3.03 eV/Å. The main supercell has 153 modes besides the translations, all real. Their frequencies in THz are:

```
1.39 1.59 1.67 1.81 2.13 2.28 2.32 2.45 2.70 2.88 2.99 3.28 3.31 3.47 3.56 3.63
3.73 3.78 3.94 4.15 4.28 4.41 4.45 4.47 4.58 4.64 4.75 4.78 4.82 4.95 5.04 5.14
5.39 5.42 5.52 5.55 5.69 5.71 5.80 5.89 6.01 6.02 6.18 6.23 6.25 6.28 6.37 6.46
6.56 6.62 6.69 6.73 6.81 6.90 6.96 7.09 7.19 7.30 7.33 7.39 7.52 7.60 7.75 7.79
7.82 7.92 8.15 8.34 8.35 8.40 8.56 8.58 8.70 8.71 8.85 8.86 8.89 9.02 9.13 9.20
9.25 9.27 9.34 9.41 9.50 9.52 9.60 9.69 9.72 9.76 9.83 9.88 10.01 10.12 10.19 10.22
10.28 10.32 10.35 10.48 10.63 10.64 10.79 10.86 11.04 11.10 11.16 11.18 11.27 11.42 11.55 11.58
11.66 11.70 11.87 11.96 12.38 12.51 12.56 12.78 12.90 12.93 13.01 13.15 13.32 13.64 13.73 13.79
13.95 14.08 14.14 14.24 14.34 14.36 14.43 14.64 14.87 15.68 15.85 15.94 16.18 16.32 16.56 20.23
20.35 20.47 20.65 22.19 22.45 22.57 22.73 23.03 23.95
```

A mode of angular frequency ω has the mean square amplitude σ² = (ħ/2ω) coth(ħω/2kT), in coordinates weighted by the square root of the mass. Summed over the modes, that gives each element's root mean square displacement along one axis, in pm:

| T (K) | F | V | Co |
| --- | --- | --- | --- |
| 0 | 6.2 | 4.2 | 3.5 |
| 75 | 6.9 | 5.3 | 3.9 |
| 150 | 8.2 | 6.9 | 4.7 |
| 300 | 10.8 | 9.4 | 6.2 |
| 600 | 15.0 | 13.2 | 8.6 |

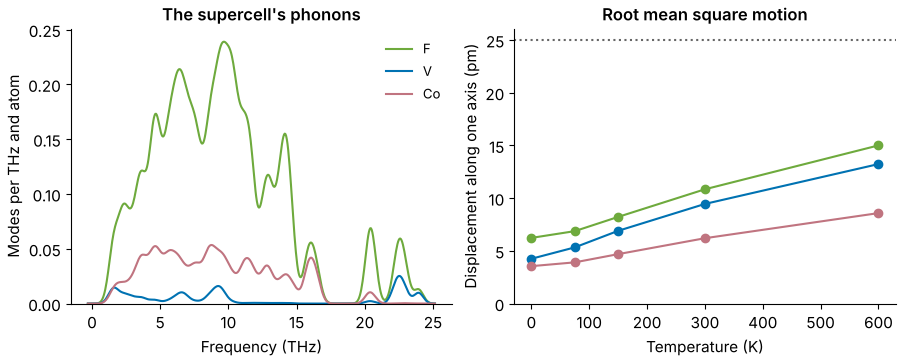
The phonons from which the supercell of 52 atoms is displaced, divided among the elements by their shares of each mode's kinetic energy (left), and each element's harmonic motion (right). Temperatures at which any element passes the dotted line aren't used.

Harmonic motion is taken as a guide only up to 25 pm, and the supercells are displaced as at 0, 300 and 600 K.

### The main supercell, of 52 atoms

At rest its 476 electrons fill 238 and 238 bands in the two spins. VASP's settings, its cycles and its levels round the gap were:

```
ENCUT = 500
EDIFF = 1.56e-05
NBANDS = 285
ISMEAR = 0
SIGMA = 0.02
ISPIN = 2
NUPDOWN = 0
LDAU = True
LDAUL = -1 -1 2
LDAUU = 0.0 0.0 3.3
METAGGA = R2SCAN
LUSE_VDW = True
BPARAM = 11.95
CPARAM = 0.0093
ISYM = -1
```

```
       N       E                     dE             d eps       ncg     rms          rms(c)
DAV:   1     0.155686128123E+05    0.15569E+05   -0.18963E+05  4930   0.315E+03
DAV:   2     0.490087943112E+04   -0.10668E+05   -0.97325E+04  4650   0.137E+03
DAV:   3     0.901426609829E+03   -0.39995E+04   -0.37752E+04  6220   0.934E+02
DAV:   4    -0.149858901396E+03   -0.10513E+04   -0.93049E+03  6740   0.613E+02
DAV:   5    -0.495454894189E+03   -0.34560E+03   -0.30277E+03  6800   0.441E+02
DAV:   6    -0.614718667921E+03   -0.11926E+03   -0.11404E+03  6820   0.263E+02    0.666E+01
DAV:   7    -0.402732372087E+03    0.21199E+03   -0.60663E+02  6610   0.266E+02    0.583E+01
DAV:   8    -0.397775781386E+03    0.49566E+01   -0.23804E+02  6820   0.168E+02    0.430E+01
DAV:   9    -0.387358370656E+03    0.10417E+02   -0.79474E+01  6780   0.180E+02    0.352E+01
DAV:  10    -0.387746119186E+03   -0.38775E+00   -0.37118E+01  6590   0.883E+01    0.300E+01
DAV:  11    -0.386904234304E+03    0.84188E+00   -0.87963E+00  6190   0.649E+01    0.183E+01
DAV:  12    -0.388692269028E+03   -0.17880E+01   -0.37345E+00  6720   0.209E+01    0.155E+01
DAV:  13    -0.390853890150E+03   -0.21616E+01   -0.43942E+00  6130   0.458E+01    0.637E+00
DAV:  14    -0.391066241719E+03   -0.21235E+00   -0.27618E+00  6820   0.258E+01    0.384E+00
DAV:  15    -0.391478677415E+03   -0.41244E+00   -0.64222E-01  6190   0.197E+01    0.211E+00
DAV:  16    -0.391544002527E+03   -0.65325E-01   -0.27711E-01  6800   0.951E+00    0.117E+00
DAV:  17    -0.391559027818E+03   -0.15025E-01   -0.12259E-01  6690   0.580E+00    0.909E-01
DAV:  18    -0.391566255622E+03   -0.72278E-02   -0.51949E-02  6060   0.630E+00    0.540E-01
DAV:  19    -0.391572299844E+03   -0.60442E-02   -0.23162E-02  6760   0.191E+00    0.430E-01
DAV:  20    -0.391579593778E+03   -0.72939E-02   -0.74472E-03  6770   0.193E+00    0.376E-01
DAV:  21    -0.391585481419E+03   -0.58876E-02   -0.57895E-03  6840   0.160E+00    0.348E-01
DAV:  22    -0.391590909974E+03   -0.54286E-02   -0.30673E-03  6670   0.146E+00    0.321E-01
DAV:  23    -0.391600489857E+03   -0.95799E-02   -0.72180E-03  6720   0.289E+00    0.309E-01
DAV:  24    -0.391605968033E+03   -0.54782E-02   -0.65332E-03  6830   0.160E+00    0.276E-01
DAV:  25    -0.391614240268E+03   -0.82722E-02   -0.75323E-03  6600   0.334E+00    0.276E-01
DAV:  26    -0.391620528505E+03   -0.62882E-02   -0.12930E-02  6840   0.261E+00    0.235E-01
DAV:  27    -0.391624097416E+03   -0.35689E-02   -0.52997E-03  6800   0.131E+00    0.196E-01
DAV:  28    -0.391628002811E+03   -0.39054E-02   -0.10738E-02  6600   0.392E+00    0.224E-01
DAV:  29    -0.391632071296E+03   -0.40685E-02   -0.83469E-03  6840   0.133E+00    0.161E-01
DAV:  30    -0.391633627390E+03   -0.15561E-02   -0.25225E-03  6440   0.996E-01    0.140E-01
DAV:  31    -0.391635403006E+03   -0.17756E-02   -0.33494E-03  6430   0.185E+00    0.143E-01
DAV:  32    -0.391636836462E+03   -0.14335E-02   -0.34300E-03  6710   0.148E+00    0.134E-01
DAV:  33    -0.391637929691E+03   -0.10932E-02   -0.16104E-03  6260   0.634E-01    0.101E-01
DAV:  34    -0.391637298348E+03    0.63134E-03   -0.70098E-03  6520   0.330E+00    0.191E-01
DAV:  35    -0.391639933338E+03   -0.26350E-02   -0.30470E-03  6700   0.830E-01    0.775E-02
DAV:  36    -0.391640421149E+03   -0.48781E-03   -0.16903E-03  5970   0.142E+00    0.853E-02
DAV:  37    -0.391641009953E+03   -0.58880E-03   -0.16653E-03  6230   0.800E-01    0.701E-02
DAV:  38    -0.391641252725E+03   -0.24277E-03   -0.45869E-04  5520   0.371E-01    0.595E-02
DAV:  39    -0.391641578069E+03   -0.32534E-03   -0.42660E-04  4820   0.817E-01    0.649E-02
DAV:  40    -0.391641904850E+03   -0.32678E-03   -0.59240E-04  4990   0.681E-01    0.646E-02
DAV:  41    -0.391642206148E+03   -0.30130E-03   -0.49480E-04  5130   0.659E-01    0.604E-02
DAV:  42    -0.391642594977E+03   -0.38883E-03   -0.17102E-03  6040   0.106E+00    0.688E-02
DAV:  43    -0.391642913924E+03   -0.31895E-03   -0.76880E-04  5680   0.276E-01    0.525E-02
DAV:  44    -0.391643061424E+03   -0.14750E-03   -0.81718E-05  3250   0.266E-01    0.448E-02
DAV:  45    -0.391643033206E+03    0.28218E-04   -0.47526E-04  5440   0.879E-01    0.678E-02
DAV:  46    -0.391643222496E+03   -0.18929E-03   -0.17979E-04  3780   0.334E-01    0.625E-02
DAV:  47    -0.391643393609E+03   -0.17111E-03   -0.24986E-04  4290   0.659E-01    0.588E-02
DAV:  48    -0.391643560534E+03   -0.16692E-03   -0.24886E-04  4220   0.316E-01    0.554E-02
DAV:  49    -0.391643688916E+03   -0.12838E-03   -0.11450E-04  3920   0.357E-01    0.556E-02
DAV:  50    -0.391643831523E+03   -0.14261E-03   -0.57420E-04  4780   0.278E-01    0.502E-02
DAV:  51    -0.391643911388E+03   -0.79865E-04   -0.21615E-04  3750   0.205E-01    0.501E-02
DAV:  52    -0.391644002046E+03   -0.90658E-04   -0.44424E-05  3360   0.242E-01    0.486E-02
DAV:  53    -0.391644145130E+03   -0.14308E-03   -0.12139E-04  3690   0.293E-01    0.456E-02
DAV:  54    -0.391644210870E+03   -0.65740E-04   -0.28492E-04  4350   0.579E-01    0.488E-02
DAV:  55    -0.391644327409E+03   -0.11654E-03   -0.30582E-04  4370   0.483E-01    0.416E-02
DAV:  56    -0.391644405196E+03   -0.77787E-04   -0.37147E-04  4280   0.427E-01    0.324E-02
DAV:  57    -0.391644557118E+03   -0.15192E-03   -0.65916E-04  4650   0.158E-01    0.256E-02
DAV:  58    -0.391644574017E+03   -0.16899E-04   -0.55521E-05  3150   0.811E-02    0.234E-02
DAV:  59    -0.391644534466E+03    0.39551E-04   -0.12669E-05  2500   0.142E-01    0.243E-02
DAV:  60    -0.391644603703E+03   -0.69237E-04   -0.27963E-04  4370   0.659E-01    0.329E-02
DAV:  61    -0.391644728264E+03   -0.12456E-03   -0.11041E-04  3560   0.108E-01    0.219E-02
DAV:  62    -0.391644780001E+03   -0.51738E-04   -0.17428E-05  2440   0.133E-01    0.205E-02
DAV:  63    -0.391644778369E+03    0.16319E-05   -0.45154E-05  3270   0.259E-01
   1 F= -.39164478E+03 E0= -.39164478E+03  d E =-.904294E-35  mag=     0.0000
```

```
 spin component 1
 k-point     2 :       0.4000    0.0000   -0.5000
  band No.  band energies     occupation
    233      -2.1630      1.00000
    234      -2.0713      1.00000
    235      -2.0205      1.00000
    236      -1.9791      1.00000
    237      -1.8119      1.00000
    238      -1.5982      1.00000
    239       0.6042      0.00000
    240       0.6417      0.00000
    241       0.6989      0.00000
    242       0.7421      0.00000
    243       1.0414      0.00000
    244       1.0880      0.00000
 spin component 1
 k-point     3 :       0.0000    0.0000    0.0000
  band No.  band energies     occupation
    233      -2.2551      1.00000
    234      -2.1338      1.00000
    235      -2.1252      1.00000
    236      -1.9095      1.00000
    237      -1.8225      1.00000
    238      -1.6641      1.00000
    239       0.5691      0.00000
    240       0.6174      0.00000
    241       0.6830      0.00000
    242       0.7476      0.00000
    243       1.0516      0.00000
    244       1.0770      0.00000
```

In the supercell's zone the valence edge lies at (0.4, 0, −0.5) in spin 1 (the other spin's is within 10 meV), and the conduction edge at Γ in spin 1 (the other spin's is within 10 meV). The gap at rest is 0.5691 − (−1.5982) = 2.1673 eV, the energy is −391.6448 eV, and the root mean square force 0.109 eV/Å.

Vibrations mix levels that are closer than a phonon's energy, which here reaches 99 meV. So each edge is followed as the mean of a group of levels, cut off at the widest spacing that starts within 99 meV of the edge and ends beyond 35 meV. That is one level for the valence edge, at −1.5982 eV, and the mean of 2 levels within 0.048 eV for the conduction edge, at 0.5933 eV. Their separation at rest is 2.1915 eV, and its change is taken as the gap's shift.

Of this supercell's 19 runs that are shown, 8 met the energy's test with the density's residual, rms(c), still above 0.01, and were started once more from the orbitals reached. A second start is kept if it converges to an energy no more than 1 meV above the first's, as 7 did. Its results are then the ones shown, with both starts' cycles counted.

#### Main supercell at 0 K

Pattern 1, forward: 54 cycles, last rms(c) 0.0024, energy −390.1707 eV, root mean square force 0.721 eV/Å.

```
 spin component 1
 k-point     2 :       0.4000    0.0000   -0.5000
  band No.  band energies     occupation
    233      -2.1178      1.00000
    234      -2.0564      1.00000
    235      -1.9925      1.00000
    236      -1.9103      1.00000
    237      -1.7899      1.00000
    238      -1.5288      1.00000
    239       0.4932      0.00000
    240       0.5334      0.00000
    241       0.7818      0.00000
    242       0.9394      0.00000
    243       0.9660      0.00000
    244       1.0312      0.00000
 spin component 1
 k-point     3 :       0.0000    0.0000    0.0000
  band No.  band energies     occupation
    233      -2.1373      1.00000
    234      -2.0900      1.00000
    235      -1.9914      1.00000
    236      -1.9603      1.00000
    237      -1.7772      1.00000
    238      -1.5909      1.00000
    239       0.4764      0.00000
    240       0.5197      0.00000
    241       0.7906      0.00000
    242       0.9105      0.00000
    243       1.0140      0.00000
    244       1.0205      0.00000
```

Pattern 1, reversed: 105 cycles, last rms(c) 0.0074, energy −390.1234 eV, root mean square force 0.652 eV/Å.

```
 spin component 1
 k-point     2 :       0.4000    0.0000   -0.5000
  band No.  band energies     occupation
    233      -2.0683      1.00000
    234      -2.0102      1.00000
    235      -1.9701      1.00000
    236      -1.8999      1.00000
    237      -1.6859      1.00000
    238      -1.5960      1.00000
    239       0.4097      0.00000
    240       0.4874      0.00000
    241       0.9780      0.00000
    242       0.9910      0.00000
    243       1.0164      0.00000
    244       1.0402      0.00000
 spin component 1
 k-point     3 :       0.0000    0.0000    0.0000
  band No.  band energies     occupation
    233      -2.1116      1.00000
    234      -2.0887      1.00000
    235      -1.9220      1.00000
    236      -1.7915      1.00000
    237      -1.7275      1.00000
    238      -1.6398      1.00000
    239       0.3882      0.00000
    240       0.4762      0.00000
    241       0.9395      0.00000
    242       1.0007      0.00000
    243       1.0357      0.00000
    244       1.0930      0.00000
```

Pattern 2, forward: 93 cycles, last rms(c) 0.0060, energy −389.8426 eV, root mean square force 0.702 eV/Å.

```
 spin component 1
 k-point     2 :       0.4000    0.0000   -0.5000
  band No.  band energies     occupation
    233      -1.9802      1.00000
    234      -1.9439      1.00000
    235      -1.8034      1.00000
    236      -1.7772      1.00000
    237      -1.5641      1.00000
    238      -1.4217      1.00000
    239       0.4722      0.00000
    240       0.4918      0.00000
    241       0.5583      0.00000
    242       0.6128      0.00000
    243       0.8056      0.00000
    244       0.8581      0.00000
 spin component 1
 k-point     3 :       0.0000    0.0000    0.0000
  band No.  band energies     occupation
    233      -1.9964      1.00000
    234      -1.9901      1.00000
    235      -1.7955      1.00000
    236      -1.7649      1.00000
    237      -1.5486      1.00000
    238      -1.4682      1.00000
    239       0.4288      0.00000
    240       0.4606      0.00000
    241       0.5452      0.00000
    242       0.6461      0.00000
    243       0.7997      0.00000
    244       0.8606      0.00000
```

Pattern 2, reversed: 48 cycles, last rms(c) 0.0041, energy −390.0097 eV, root mean square force 0.792 eV/Å.

```
 spin component 1
 k-point     2 :       0.4000    0.0000   -0.5000
  band No.  band energies     occupation
    233      -1.9839      1.00000
    234      -1.9460      1.00000
    235      -1.8492      1.00000
    236      -1.8232      1.00000
    237      -1.4910      1.00000
    238      -1.2597      1.00000
    239       0.5994      0.00000
    240       0.7817      0.00000
    241       0.8180      0.00000
    242       0.8829      0.00000
    243       0.8977      0.00000
    244       0.9113      0.00000
 spin component 1
 k-point     3 :       0.0000    0.0000    0.0000
  band No.  band energies     occupation
    233      -2.0269      1.00000
    234      -1.9320      1.00000
    235      -1.8824      1.00000
    236      -1.7714      1.00000
    237      -1.5777      1.00000
    238      -1.2766      1.00000
    239       0.5741      0.00000
    240       0.7880      0.00000
    241       0.8098      0.00000
    242       0.8641      0.00000
    243       0.8844      0.00000
    244       0.9019      0.00000
```

Pattern 3, forward: 58 cycles, last rms(c) 0.0076, energy −390.0093 eV, root mean square force 0.699 eV/Å.

```
 spin component 1
 k-point     2 :       0.4000    0.0000   -0.5000
  band No.  band energies     occupation
    233      -2.0662      1.00000
    234      -1.9853      1.00000
    235      -1.9379      1.00000
    236      -1.8843      1.00000
    237      -1.5394      1.00000
    238      -1.4422      1.00000
    239       0.5804      0.00000
    240       0.5925      0.00000
    241       0.5993      0.00000
    242       0.7327      0.00000
    243       0.7590      0.00000
    244       0.7954      0.00000
 spin component 1
 k-point     3 :       0.0000    0.0000    0.0000
  band No.  band energies     occupation
    233      -2.0793      1.00000
    234      -2.0682      1.00000
    235      -2.0001      1.00000
    236      -1.7524      1.00000
    237      -1.6127      1.00000
    238      -1.4872      1.00000
    239       0.5572      0.00000
    240       0.5874      0.00000
    241       0.6065      0.00000
    242       0.7215      0.00000
    243       0.7573      0.00000
    244       0.7604      0.00000
```

Pattern 3, reversed: 54 cycles, last rms(c) 0.0016, energy −390.0387 eV, root mean square force 0.741 eV/Å.

```
 spin component 1
 k-point     2 :       0.4000    0.0000   -0.5000
  band No.  band energies     occupation
    233      -2.0743      1.00000
    234      -2.0349      1.00000
    235      -1.9703      1.00000
    236      -1.9408      1.00000
    237      -1.7581      1.00000
    238      -1.3842      1.00000
    239       0.5843      0.00000
    240       0.6755      0.00000
    241       0.6929      0.00000
    242       0.7444      0.00000
    243       0.9368      0.00000
    244       0.9676      0.00000
 spin component 1
 k-point     3 :       0.0000    0.0000    0.0000
  band No.  band energies     occupation
    233      -2.1023      1.00000
    234      -2.0706      1.00000
    235      -2.0177      1.00000
    236      -1.9441      1.00000
    237      -1.7706      1.00000
    238      -1.4727      1.00000
    239       0.5745      0.00000
    240       0.6292      0.00000
    241       0.6887      0.00000
    242       0.7718      0.00000
    243       0.9416      0.00000
    244       0.9635      0.00000
```

| Pattern | Separation, forward (eV) | Reversed (eV) | Their mean (eV) | Less that at rest (meV) | Valence edge's shift (meV) | Conduction edge's shift (meV) |
| --- | --- | --- | --- | --- | --- | --- |
| 1 | 2.0269 | 2.0282 | 2.0275 | −163.9 | +35.8 | −128.1 |
| 2 | 1.8664 | 1.9407 | 1.9036 | −287.9 | +257.5 | −30.4 |
| 3 | 2.0145 | 1.9861 | 2.0003 | −191.2 | +185.0 | −6.2 |

The mean shift of the gap is −214.3 meV, with a standard error of 37.6 meV over the 3 patterns.

#### Main supercell at 300 K

Pattern 1, forward: 51 cycles, last rms(c) 0.0023, energy −389.3680 eV, root mean square force 0.785 eV/Å.

```
 spin component 1
 k-point     2 :       0.4000    0.0000   -0.5000
  band No.  band energies     occupation
    233      -2.1290      1.00000
    234      -2.0144      1.00000
    235      -1.9389      1.00000
    236      -1.8548      1.00000
    237      -1.7077      1.00000
    238      -1.5139      1.00000
    239       0.4809      0.00000
    240       0.5405      0.00000
    241       0.8786      0.00000
    242       0.9381      0.00000
    243       0.9486      0.00000
    244       0.9585      0.00000
 spin component 1
 k-point     3 :       0.0000    0.0000    0.0000
  band No.  band energies     occupation
    233      -2.0987      1.00000
    234      -2.0173      1.00000
    235      -2.0171      1.00000
    236      -1.9011      1.00000
    237      -1.7271      1.00000
    238      -1.5515      1.00000
    239       0.4744      0.00000
    240       0.5215      0.00000
    241       0.8938      0.00000
    242       0.9308      0.00000
    243       0.9402      0.00000
    244       0.9741      0.00000
```

Pattern 1, reversed: 58 cycles, last rms(c) 0.0025, energy −389.2819 eV, root mean square force 0.730 eV/Å.

```
 spin component 1
 k-point     2 :       0.4000    0.0000   -0.5000
  band No.  band energies     occupation
    233      -2.0105      1.00000
    234      -1.9578      1.00000
    235      -1.9113      1.00000
    236      -1.8701      1.00000
    237      -1.6286      1.00000
    238      -1.5878      1.00000
    239       0.3280      0.00000
    240       0.4292      0.00000
    241       0.9236      0.00000
    242       0.9795      0.00000
    243       1.0585      0.00000
    244       1.1190      0.00000
 spin component 1
 k-point     3 :       0.0000    0.0000    0.0000
  band No.  band energies     occupation
    233      -2.0687      1.00000
    234      -2.0297      1.00000
    235      -1.9218      1.00000
    236      -1.7784      1.00000
    237      -1.7377      1.00000
    238      -1.6509      1.00000
    239       0.3083      0.00000
    240       0.4211      0.00000
    241       0.9551      0.00000
    242       0.9950      0.00000
    243       1.0540      0.00000
    244       1.1197      0.00000
```

Pattern 2, forward: 139 cycles, last rms(c) 0.0148, energy −388.8442 eV, root mean square force 0.809 eV/Å.

```
 spin component 1
 k-point     2 :       0.4000    0.0000   -0.5000
  band No.  band energies     occupation
    233      -1.9531      1.00000
    234      -1.8856      1.00000
    235      -1.7241      1.00000
    236      -1.6236      1.00000
    237      -1.4621      1.00000
    238      -1.3315      1.00000
    239       0.3837      0.00000
    240       0.4490      0.00000
    241       0.5216      0.00000
    242       0.5399      0.00000
    243       0.7939      0.00000
    244       0.8379      0.00000
 spin component 1
 k-point     3 :       0.0000    0.0000    0.0000
  band No.  band energies     occupation
    233      -1.9644      1.00000
    234      -1.9326      1.00000
    235      -1.7081      1.00000
    236      -1.6114      1.00000
    237      -1.4738      1.00000
    238      -1.3998      1.00000
    239       0.3384      0.00000
    240       0.4132      0.00000
    241       0.5168      0.00000
    242       0.5800      0.00000
    243       0.7862      0.00000
    244       0.8446      0.00000
```

Pattern 2, reversed: 94 cycles, last rms(c) 0.0059, energy −389.1545 eV, root mean square force 0.864 eV/Å.

```
 spin component 1
 k-point     2 :       0.4000    0.0000   -0.5000
  band No.  band energies     occupation
    233      -1.9342      1.00000
    234      -1.8642      1.00000
    235      -1.7850      1.00000
    236      -1.7515      1.00000
    237      -1.4269      1.00000
    238      -1.2398      1.00000
    239       0.5217      0.00000
    240       0.7235      0.00000
    241       0.8059      0.00000
    242       0.8507      0.00000
    243       0.8821      0.00000
    244       0.9596      0.00000
 spin component 1
 k-point     3 :       0.0000    0.0000    0.0000
  band No.  band energies     occupation
    233      -1.9685      1.00000
    234      -1.8593      1.00000
    235      -1.8095      1.00000
    236      -1.6921      1.00000
    237      -1.4974      1.00000
    238      -1.2373      1.00000
    239       0.4981      0.00000
    240       0.7248      0.00000
    241       0.8141      0.00000
    242       0.8293      0.00000
    243       0.8734      0.00000
    244       0.9591      0.00000
```

Pattern 3, forward: 12 cycles, last rms(c) 0.0009, energy −389.0035 eV, root mean square force 0.780 eV/Å.

```
 spin component 1
 k-point     2 :       0.4000    0.0000   -0.5000
  band No.  band energies     occupation
    233      -2.0052      1.00000
    234      -1.9069      1.00000
    235      -1.8895      1.00000
    236      -1.8424      1.00000
    237      -1.4610      1.00000
    238      -1.3373      1.00000
    239       0.4739      0.00000
    240       0.4818      0.00000
    241       0.5089      0.00000
    242       0.6360      0.00000
    243       0.8171      0.00000
    244       0.8413      0.00000
 spin component 1
 k-point     3 :       0.0000    0.0000    0.0000
  band No.  band energies     occupation
    233      -2.0451      1.00000
    234      -1.9690      1.00000
    235      -1.9269      1.00000
    236      -1.7053      1.00000
    237      -1.5441      1.00000
    238      -1.3626      1.00000
    239       0.4666      0.00000
    240       0.4830      0.00000
    241       0.5029      0.00000
    242       0.6228      0.00000
    243       0.7966      0.00000
    244       0.8207      0.00000
```

Pattern 3, reversed: 98 cycles, last rms(c) 0.0088, energy −388.9128 eV, root mean square force 0.902 eV/Å.

```
 spin component 1
 k-point     2 :       0.4000    0.0000   -0.5000
  band No.  band energies     occupation
    233      -2.0163      1.00000
    234      -1.9882      1.00000
    235      -1.9083      1.00000
    236      -1.8667      1.00000
    237      -1.6941      1.00000
    238      -1.3708      1.00000
    239       0.6128      0.00000
    240       0.6545      0.00000
    241       0.7105      0.00000
    242       0.7478      0.00000
    243       0.8739      0.00000
    244       0.9178      0.00000
 spin component 1
 k-point     3 :       0.0000    0.0000    0.0000
  band No.  band energies     occupation
    233      -2.0180      1.00000
    234      -1.9908      1.00000
    235      -1.9571      1.00000
    236      -1.8836      1.00000
    237      -1.7208      1.00000
    238      -1.4743      1.00000
    239       0.6181      0.00000
    240       0.6263      0.00000
    241       0.7005      0.00000
    242       0.7615      0.00000
    243       0.8817      0.00000
    244       0.9129      0.00000
```

| Pattern | Separation, forward (eV) | Reversed (eV) | Their mean (eV) | Less that at rest (meV) | Valence edge's shift (meV) | Conduction edge's shift (meV) |
| --- | --- | --- | --- | --- | --- | --- |
| 1 | 2.0118 | 1.9525 | 1.9822 | −209.3 | +47.4 | −161.9 |
| 2 | 1.7073 | 1.8513 | 1.7793 | −412.2 | +312.6 | −99.6 |
| 3 | 1.8121 | 1.9930 | 1.9025 | −288.9 | +244.2 | −44.8 |

The mean shift of the gap is −303.5 meV, with a standard error of 59.0 meV over the 3 patterns.

#### Main supercell at 600 K

Pattern 1, forward: 66 cycles, last rms(c) 0.0054, energy −387.6887 eV, root mean square force 0.985 eV/Å.

```
 spin component 1
 k-point     2 :       0.4000    0.0000   -0.5000
  band No.  band energies     occupation
    233      -1.9780      1.00000
    234      -1.9095      1.00000
    235      -1.8371      1.00000
    236      -1.7637      1.00000
    237      -1.6234      1.00000
    238      -1.4901      1.00000
    239       0.4438      0.00000
    240       0.5030      0.00000
    241       0.8175      0.00000
    242       0.8357      0.00000
    243       0.8783      0.00000
    244       0.8977      0.00000
 spin component 1
 k-point     3 :       0.0000    0.0000    0.0000
  band No.  band energies     occupation
    233      -1.9841      1.00000
    234      -1.9173      1.00000
    235      -1.8730      1.00000
    236      -1.8179      1.00000
    237      -1.6567      1.00000
    238      -1.5211      1.00000
    239       0.4479      0.00000
    240       0.4806      0.00000
    241       0.8264      0.00000
    242       0.8382      0.00000
    243       0.8985      0.00000
    244       0.9097      0.00000
```

Pattern 1, reversed: 106 cycles, last rms(c) 0.0170, energy −387.5126 eV, root mean square force 0.932 eV/Å.

```
 spin component 1
 k-point     2 :       0.4000    0.0000   -0.5000
  band No.  band energies     occupation
    233      -1.9276      1.00000
    234      -1.8358      1.00000
    235      -1.8175      1.00000
    236      -1.7720      1.00000
    237      -1.6348      1.00000
    238      -1.5004      1.00000
    239       0.2403      0.00000
    240       0.3708      0.00000
    241       0.8317      0.00000
    242       1.0396      0.00000
    243       1.0769      0.00000
    244       1.1425      0.00000
 spin component 1
 k-point     3 :       0.0000    0.0000    0.0000
  band No.  band energies     occupation
    233      -1.9579      1.00000
    234      -1.9207      1.00000
    235      -1.7445      1.00000
    236      -1.6965      1.00000
    237      -1.6593      1.00000
    238      -1.5223      1.00000
    239       0.2235      0.00000
    240       0.3641      0.00000
    241       0.9023      0.00000
    242       1.0241      0.00000
    243       1.0736      0.00000
    244       1.1367      0.00000
```

Pattern 2, forward: 95 cycles, last rms(c) 0.0088, energy −386.8520 eV, root mean square force 1.018 eV/Å.

```
 spin component 1
 k-point     2 :       0.4000    0.0000   -0.5000
  band No.  band energies     occupation
    233      -1.8279      1.00000
    234      -1.7675      1.00000
    235      -1.5166      1.00000
    236      -1.3614      1.00000
    237      -1.2586      1.00000
    238      -1.1259      1.00000
    239       0.3681      0.00000
    240       0.4033      0.00000
    241       0.4931      0.00000
    242       0.5437      0.00000
    243       0.5974      0.00000
    244       0.6643      0.00000
 spin component 1
 k-point     3 :       0.0000    0.0000    0.0000
  band No.  band energies     occupation
    233      -1.8481      1.00000
    234      -1.7679      1.00000
    235      -1.4932      1.00000
    236      -1.3624      1.00000
    237      -1.2790      1.00000
    238      -1.2226      1.00000
    239       0.3314      0.00000
    240       0.3592      0.00000
    241       0.4867      0.00000
    242       0.5858      0.00000
    243       0.5941      0.00000
    244       0.6710      0.00000
```

Pattern 2, reversed: 134 cycles, last rms(c) 0.0230, energy −387.2910 eV, root mean square force 1.111 eV/Å.

```
 spin component 1
 k-point     2 :       0.4000    0.0000   -0.5000
  band No.  band energies     occupation
    233      -1.8096      1.00000
    234      -1.7144      1.00000
    235      -1.6102      1.00000
    236      -1.5800      1.00000
    237      -1.2956      1.00000
    238      -1.1184      1.00000
    239       0.3822      0.00000
    240       0.6470      0.00000
    241       0.6708      0.00000
    242       0.8099      0.00000
    243       0.8417      0.00000
    244       0.9475      0.00000
 spin component 1
 k-point     3 :       0.0000    0.0000    0.0000
  band No.  band energies     occupation
    233      -1.8331      1.00000
    234      -1.7199      1.00000
    235      -1.6121      1.00000
    236      -1.5048      1.00000
    237      -1.3580      1.00000
    238      -1.0893      1.00000
    239       0.3620      0.00000
    240       0.6465      0.00000
    241       0.6794      0.00000
    242       0.7946      0.00000
    243       0.8411      0.00000
    244       0.9246      0.00000
```

Pattern 3, forward: 76 cycles, last rms(c) 0.0066, energy −386.9927 eV, root mean square force 0.981 eV/Å.

```
 spin component 1
 k-point     2 :       0.4000    0.0000   -0.5000
  band No.  band energies     occupation
    233      -1.8922      1.00000
    234      -1.8276      1.00000
    235      -1.7793      1.00000
    236      -1.7240      1.00000
    237      -1.3368      1.00000
    238      -1.1587      1.00000
    239       0.2988      0.00000
    240       0.3952      0.00000
    241       0.4229      0.00000
    242       0.5003      0.00000
    243       0.8271      0.00000
    244       0.8614      0.00000
 spin component 1
 k-point     3 :       0.0000    0.0000    0.0000
  band No.  band energies     occupation
    233      -1.9660      1.00000
    234      -1.8434      1.00000
    235      -1.7860      1.00000
    236      -1.6499      1.00000
    237      -1.4286      1.00000
    238      -1.1748      1.00000
    239       0.3018      0.00000
    240       0.3879      0.00000
    241       0.4180      0.00000
    242       0.4859      0.00000
    243       0.8219      0.00000
    244       0.8526      0.00000
```

Pattern 3, reversed: 99 cycles, last rms(c) 0.0216, energy −386.4647 eV, root mean square force 1.225 eV/Å.

```
 spin component 1
 k-point     2 :       0.4000    0.0000   -0.5000
  band No.  band energies     occupation
    233      -1.8165      1.00000
    234      -1.7890      1.00000
    235      -1.6862      1.00000
    236      -1.6118      1.00000
    237      -1.5487      1.00000
    238      -1.2735      1.00000
    239       0.5673      0.00000
    240       0.5917      0.00000
    241       0.6364      0.00000
    242       0.7133      0.00000
    243       0.7720      0.00000
    244       0.8062      0.00000
 spin component 1
 k-point     3 :       0.0000    0.0000    0.0000
  band No.  band energies     occupation
    233      -1.8444      1.00000
    234      -1.7913      1.00000
    235      -1.6960      1.00000
    236      -1.5842      1.00000
    237      -1.5427      1.00000
    238      -1.3859      1.00000
    239       0.5781      0.00000
    240       0.6127      0.00000
    241       0.6584      0.00000
    242       0.6619      0.00000
    243       0.7712      0.00000
    244       0.8361      0.00000
```

| Pattern | Separation, forward (eV) | Reversed (eV) | Their mean (eV) | Less that at rest (meV) | Valence edge's shift (meV) | Conduction edge's shift (meV) |
| --- | --- | --- | --- | --- | --- | --- |
| 1 | 1.9544 | 1.7942 | 1.8743 | −317.2 | +103.0 | −214.2 |
| 2 | 1.4712 | 1.6227 | 1.5469 | −644.5 | +476.1 | −168.5 |
| 3 | 1.5036 | 1.8689 | 1.6862 | −505.2 | +382.1 | −123.1 |

The mean shift of the gap is −489.0 meV, with a standard error of 94.8 meV over the 3 patterns.

### Wider groups of levels

Displacements also make the edge's levels repel those a little further out. That narrows the gap in the real crystal too, but a supercell holds only a few of those levels, and one that happens to lie close can push far too hard. In a flat band the outermost level is also just that of the site which the displacements favour most. The mean of a wider group, cut off at the widest spacing between 0.15 and 0.35 eV from the edge, has none of these effects among its own levels, real or not, though it keeps those with deeper ones, and may take in other bands that move differently. Its difference from the edge's own shift is counted as an error. In the main supercell the wide groups have 1 and 4 of the valence and conduction levels, whose means lie 2.2525 eV apart at rest.

| Supercell | T (K) | Pattern | Separation, forward (eV) | Reversed (eV) | Their mean less that at rest (meV) |
| --- | --- | --- | --- | --- | --- |
| Main | 0 | 1 | 2.2031 | 2.2972 | −2.3 |
| Main | 0 | 2 | 1.9419 | 2.0187 | −272.2 |
| Main | 0 | 3 | 2.0603 | 2.0503 | −197.2 |
| Main | 300 | 1 | 2.2190 | 2.2577 | −14.1 |
| Main | 300 | 2 | 1.7936 | 1.9564 | −377.5 |
| Main | 300 | 3 | 1.8561 | 2.0474 | −300.7 |
| Main | 600 | 1 | 2.1384 | 2.1289 | −118.8 |
| Main | 600 | 2 | 1.5667 | 1.7390 | −599.6 |
| Main | 600 | 3 | 1.5571 | 1.9013 | −523.3 |

### The amplitudes against DFT's forces

The displaced supercells also test the amplitudes. DFT's forces F do the work W = −F·u against the displacements u, which for harmonic motion is twice the energy E above rest. So 2E − W/2 is the quadratic part of DFT's energy, which should equal the potential's harmonic energy, and W/2 − E is the quartic part.

| T (K) | Pattern | Potential's harmonic energy (eV) | E, mean of the pair (eV) | W, mean of the pair (eV) | Quadratic part (eV) | Quartic part (eV) |
| --- | --- | --- | --- | --- | --- | --- |
| 0 | 1 | 1.487 | 1.498 | 2.940 | 1.525 | −0.028 |
| 0 | 2 | 1.487 | 1.719 | 3.336 | 1.769 | −0.051 |
| 0 | 3 | 1.487 | 1.621 | 3.298 | 1.592 | 0.028 |
| 300 | 1 | 2.413 | 2.320 | 4.669 | 2.305 | 0.015 |
| 300 | 2 | 2.413 | 2.645 | 5.250 | 2.666 | −0.020 |
| 300 | 3 | 2.413 | 2.687 | 5.622 | 2.562 | 0.124 |
| 600 | 1 | 4.187 | 4.044 | 8.314 | 3.931 | 0.113 |
| 600 | 2 | 4.187 | 4.573 | 9.094 | 4.599 | −0.026 |
| 600 | 3 | 4.187 | 4.916 | 10.336 | 4.664 | 0.252 |

The mean work over twice the potential's mean harmonic energy is r = 1.073 at 0 K, r = 1.073 at 300 K and r = 1.104 at 600 K. A ratio above 1, from either part, means that DFT's own amplitudes would be smaller. Their squares, and with them the shift, go as 1/√r at 0 K and nearer to 1/r when warm.

### Another conduction level

VASP's outermost conduction level in each run of the main supercell:

| Run | Where the edge is followed (eV) | At Γ in spin 2 (eV) |
| --- | --- | --- |
| At rest | 0.5691 | 0.5747 |
| 0 K, pattern 1, forward | 0.4764 | 0.4958 |
| 0 K, pattern 1, reversed | 0.3882 | 0.2923 |
| 0 K, pattern 2, forward | 0.4288 | 0.3444 |
| 0 K, pattern 2, reversed | 0.5741 | 0.5453 |
| 0 K, pattern 3, forward | 0.5572 | −0.0199 |
| 0 K, pattern 3, reversed | 0.5745 | 0.5696 |
| 300 K, pattern 1, forward | 0.4744 | 0.4307 |
| 300 K, pattern 1, reversed | 0.3083 | 0.2528 |
| 300 K, pattern 2, forward | 0.3384 | 0.2739 |
| 300 K, pattern 2, reversed | 0.4981 | 0.5121 |
| 300 K, pattern 3, forward | 0.4666 | −0.0956 |
| 300 K, pattern 3, reversed | 0.6181 | 0.5627 |
| 600 K, pattern 1, forward | 0.4479 | 0.2953 |
| 600 K, pattern 1, reversed | 0.2235 | 0.1923 |
| 600 K, pattern 2, forward | 0.3314 | 0.1790 |
| 600 K, pattern 2, reversed | 0.3620 | 0.3709 |
| 600 K, pattern 3, forward | 0.3018 | −0.3501 |
| 600 K, pattern 3, reversed | 0.5781 | 0.3255 |
| Mean at 0 K | 0.4999 | 0.3713 |
| Mean at 300 K | 0.4506 | 0.3228 |
| Mean at 600 K | 0.3741 | 0.1688 |

### Polar waves longer than the supercell

The edges' masses haven't been calculated, so the part of the polar phonons whose waves are longer than the supercell isn't given. It would narrow the gap further.

### Thermal expansion

The supercells keep the static lattice. In the calculation of compression and biaxial strain, VASP's relaxations under pressure changed this polymorph's gap by dE/d ln V = 0.86 eV. The calculation of thermal expansion and heat capacity works to first order in the phonons' Grüneisen tensors, in the structure search's learned potential, which isn't PET-MAD. It gave the volume's expansion coefficient, in 10⁻⁶/K, as 53.1 at 100 K, 69.2 at 200 K, 75.3 at 300 K, 78.0 at 400 K and 80.2 at 600 K. That is joined by straight lines from zero at 0 K and integrated. This leaves out the expansion by zero-point motion, and takes the cell to swell in the shape in which it shrinks under pressure.

| T (K) | ΔV/V | Shift of the gap (meV) |
| --- | --- | --- |
| 300 | 0.01599 | 0.86 eV × 0.01599 = +13.7 |
| 600 | 0.03948 | 0.86 eV × 0.03948 = +33.9 |

### Error bars and the sum

The sampling error is the standard error over the patterns. The error from the choice of levels is the difference from the wide groups' mean shifts, of −157.2 meV at 0 K, −230.8 meV at 300 K and −413.9 meV at 600 K. The error from the amplitudes is the shift times |1/√r − 1| at 0 K, and times |1/r − 1| above.

| T (K) | Sampling (meV) | Choice of levels (meV) | Supercell's size, by the wider groups (meV) | Amplitudes (meV) | In quadrature (meV) | DFT's restoring work over the harmonic one |
| --- | --- | --- | --- | --- | --- | --- |
| 0 | 37.6 | 57.1 | not tested | 7.5 | 68.8 | 1.07 |
| 300 | 59.0 | 72.7 | not tested | 20.8 | 95.9 | 1.07 |
| 600 | 94.8 | 75.1 | not tested | 46.2 | 129.5 | 1.10 |

The parts add up as follows, and their bars in quadrature.

| T (K) | In the supercell (meV) | By expansion (meV) | In all (meV) | In all, as a share of the gap at rest (%) |
| --- | --- | --- | --- | --- |
| 0 | −214 ± 69 | 0 | −214 ± 69 | −9.9 ± 3.2 |
| 300 | −303 ± 96 | +14 | −289 ± 96 | −13.3 ± 4.4 |
| 600 | −489 ± 129 | +34 | −455 ± 129 | −21.0 ± 6.0 |

Between 300 and 600 K the slope is (−455 − (−289))/300 = −0.553 meV/K. The patterns' own slopes in the supercell are −0.360, −0.775 and −0.721 meV/K, with a standard error of 0.130. The errors from the levels, the size and the amplitudes change between those temperatures by 0.008, 0.000 and 0.085 meV/K, and all four in quadrature give ±0.156 meV/K.

If one phonon of energy E did it all, the supercell's shift would be A coth(E/2kT). A least-squares fit to the three temperatures gives A = −218.2 meV and E = 49.2 meV, and misses by at most 8.8 meV. Fitted one at a time, the patterns give 60.0, 50.7 and 41.2 meV, a standard error of 5.4. Fitted in the same way, the wider groups of levels give 41.1. The supercell's mean phonon has 38.9 meV.

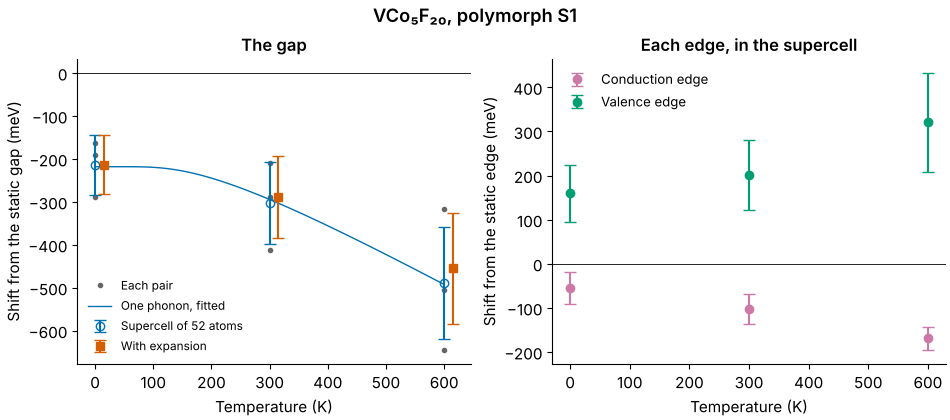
The gap's shift from its value with the atoms at rest, with its error bars (left), and each edge's shift in the main supercell, with its standard error (right). Points of one temperature are set a little apart.

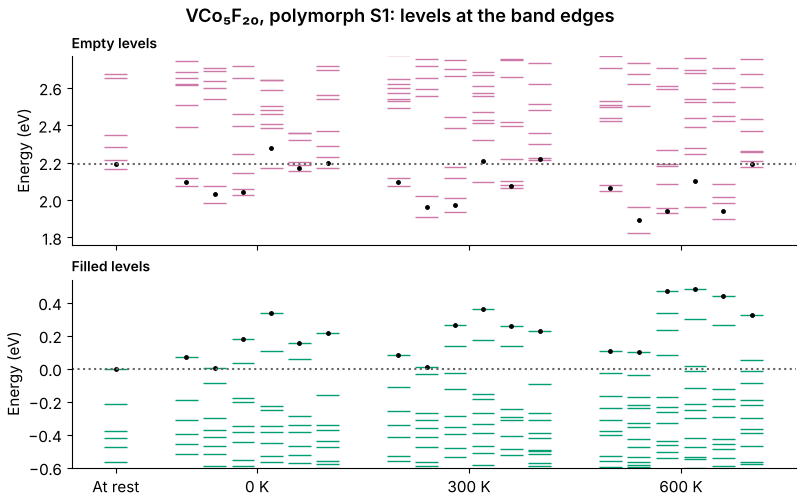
The levels at each band edge's wave vector in the main supercell, at rest and in each displaced arrangement that is used, measured from the highest filled level at rest. Black dots are the means that stand for the edges, and the dotted lines are those at rest.

### Limits

In 4 of the main supercell's 19 runs the energy had converged but the density's residual, rms(c), was still above 0.01, at up to 0.023. Such a run's levels may not have settled, which no bar covers.

Each supercell started afresh, with no control of the orbitals' filling. In 1 of the 3 pairs at 0 K the mean energy above rest exceeds half the restoring work, by up to 0.05 eV, so some runs may have another filling than the one at rest, which no bar covers.

No bar covers the functional's error in the coupling, or the error of the expansion's part. Self-trapping, spin disorder and spin–orbit coupling are left out. Each edge is followed at one wave vector and in one spin, and another may pass it.

Another conduction level, at the supercell's Γ in spin 2, lies 6 meV further from the gap than the followed one at rest, but on average passes it by 129 meV at 0 K, 128 meV at 300 K and 205 meV at 600 K (up to 9.5% of the gap). So the supercell's least gap narrows by more than the tables show, which no bar covers, though part of that may be the push of close levels in a cell of this size.

The potential has no minimum at this structure, as relaxing moved its atoms by up to 0.49 Å. Its curvatures were taken at DFT's positions, where its forces reach 3.03 eV/Å, and no dynamics was run in it. It has no spins.

The polar waves longer than the supercell are left out, and would narrow the gap further.

The expansion by zero-point motion is left out.

### Wall time and hardware

Phonons by finite displacements in PET-MAD, supercells of 52 atoms: 65 s of wall time on 16 virtual x86-64 CPUs (AMD EPYC), loading included
The supercells ran on VASP 6.6.1 with local patches, in revision r9 of those patches

## Absorption with the atoms in motion, of VCo5F20 in polymorph S1

Structure: S1 (P1), 52 atoms
Spins: collinear, with opposed sublattices (F↓, Co↑, Co↑, Co↓, Co↓, Co↓, Co↑, Co↑, Co↑, Co↓, Co↓), held fully ordered at every temperature; U − J: Co 3.3 eV, from the calculation of the Hubbard U in polymorph S9

Displacing a supercell's atoms lets light drive transitions that the static crystal forbids, by momentum or by symmetry, and it shifts and smears the allowed ones. So the independent-particle spectrum of the main supercell of 52 atoms, from the calculation of the gap against temperature, is compared at rest and as displaced for 300 K. Each is VASP's, in r²SCAN+rVV10+U at the held density, on a 5×3×2 mesh of 15 distinct wave vectors, with Gaussians of 0.1 eV. It is used up to 6.17 eV, within which the empty bands cover every transition. The density comes from one wave vector and the mesh need not have the crystal's symmetry, so directions that should be alike can differ a little.

### At rest

The least gap on the mesh is 2.1684 eV. VASP printed these diagonal components:

```
  frequency dependent IMAGINARY DIELECTRIC FUNCTION (independent particle, no local field effects) density-density
     E(ev)      X         Y         Z
    1.000000    0.000000    0.000000    0.000000
    1.100000    0.000000    0.000000    0.000000
    1.200000    0.000000    0.000000    0.000000
    1.300000    0.000000    0.000000    0.000000
    1.400000    0.000000    0.000000    0.000000
    1.500000    0.000000    0.000000    0.000000
    1.600000    0.000000    0.000000    0.000000
    1.700000    0.000000    0.000000    0.000000
    1.800000    0.000000    0.000000    0.000000
    1.900000    0.000000    0.000000    0.000000
    2.000000    0.000001    0.000001    0.000008
    2.100000    0.000032    0.000036    0.000311
    2.200000    0.000252    0.000334    0.002542
    2.300000    0.000769    0.001147    0.008569
    2.400000    0.002404    0.002494    0.018108
    2.500000    0.005568    0.006756    0.035042
    2.600000    0.011815    0.013637    0.113698
    2.700000    0.027064    0.022365    0.183933
    2.800000    0.029175    0.046853    0.113272
    2.900000    0.041224    0.104898    0.099847
    3.000000    0.086225    0.135125    0.190191
    3.100000    0.175030    0.177560    0.343579
    3.200000    0.315703    0.328604    0.620318
    3.300000    0.418683    0.569579    0.944862
    3.400000    0.476489    0.753885    0.994169
    3.500000    0.620437    0.973316    1.023171
    3.600000    0.887115    1.240481    1.054714
    3.700000    1.213699    1.468805    1.219187
    3.800000    1.360493    1.671764    1.618869
    3.900000    1.403974    1.837823    2.235729
    4.000000    1.548733    2.215947    2.895948
    4.100000    1.994767    2.647822    3.144170
    4.200000    2.457539    3.145026    3.125404
    4.300000    2.478523    3.487343    3.040771
    4.400000    2.269210    3.875447    2.949674
    4.500000    2.504227    4.857032    2.949090
    4.600000    3.088703    5.771693    2.821811
    4.700000    3.716971    5.336791    2.730910
    4.800000    3.870660    4.010683    3.087871
    4.900000    3.419174    3.063083    3.082581
    5.000000    2.694032    2.424319    2.509164
    5.100000    2.167086    1.989254    2.064487
    5.200000    1.864420    1.816090    1.819787
    5.300000    1.541710    1.819901    1.777910
    5.400000    1.398365    1.837536    1.690841
    5.500000    1.526386    1.800044    1.540008
    5.600000    1.641131    1.679073    1.556808
    5.700000    1.601547    1.670760    1.721261
    5.800000    1.626903    1.825560    1.899334
    5.900000    1.650275    1.829784    2.044733
    6.000000    1.487919    1.665287    2.037003
    6.100000    1.368807    1.564820    2.130303
```

### At 300 K, pattern 1, forward

The least gap on the mesh is 1.7764 eV. VASP printed these diagonal components:

```
  frequency dependent IMAGINARY DIELECTRIC FUNCTION (independent particle, no local field effects) density-density
     E(ev)      X         Y         Z
    1.000000    0.000000    0.000000    0.000000
    1.100000    0.000000    0.000000    0.000000
    1.200000    0.000000    0.000000    0.000000
    1.300000    0.000000    0.000000    0.000000
    1.400000    0.000000    0.000000    0.000000
    1.500000    0.000000    0.000000    0.000002
    1.600000    0.000027    0.000035    0.000271
    1.700000    0.000651    0.000575    0.004320
    1.800000    0.003565    0.001624    0.012850
    1.900000    0.004984    0.001412    0.037546
    2.000000    0.009573    0.005882    0.089585
    2.100000    0.020863    0.021089    0.068456
    2.200000    0.013692    0.016497    0.028531
    2.300000    0.013192    0.017039    0.062451
    2.400000    0.033719    0.037836    0.154157
    2.500000    0.074505    0.098960    0.170114
    2.600000    0.145711    0.204244    0.205880
    2.700000    0.169085    0.227689    0.213141
    2.800000    0.221787    0.266839    0.254544
    2.900000    0.332673    0.410808    0.320795
    3.000000    0.461920    0.577068    0.419492
    3.100000    0.494045    0.578134    0.651494
    3.200000    0.599150    0.631381    0.896826
    3.300000    0.703657    0.824873    1.054676
    3.400000    0.828506    1.045333    1.195365
    3.500000    1.006793    1.220824    1.554146
    3.600000    1.189071    1.431658    1.796270
    3.700000    1.404265    1.730466    2.256618
    3.800000    1.562490    1.987212    2.786542
    3.900000    1.787045    2.435952    2.550654
    4.000000    1.992166    3.152881    2.527884
    4.100000    2.269816    3.261856    2.622417
    4.200000    2.552394    3.267763    2.745433
    4.300000    2.813117    3.505861    3.014967
    4.400000    2.827138    3.819947    3.103464
    4.500000    2.975708    3.984198    2.937193
    4.600000    3.328911    3.842739    2.766637
    4.700000    3.127725    3.125328    2.563344
    4.800000    2.598459    2.607242    2.334013
    4.900000    2.200824    2.519545    2.192070
    5.000000    2.137404    2.346828    2.151232
    5.100000    2.085521    2.188019    2.162191
    5.200000    1.964468    2.051831    2.199043
    5.300000    1.951152    1.933601    2.105702
    5.400000    1.946573    1.775793    2.024418
    5.500000    1.808934    1.645000    2.106696
    5.600000    1.661416    1.560962    2.142510
    5.700000    1.739890    1.572512    2.143686
    5.800000    1.903494    1.633146    2.027726
    5.900000    1.885976    1.662909    1.868037
    6.000000    1.792251    1.438837    1.679289
    6.100000    1.670228    1.282788    1.702795
```

### At 300 K, pattern 1, reversed

The least gap on the mesh is 1.8323 eV. VASP printed these diagonal components:

```
  frequency dependent IMAGINARY DIELECTRIC FUNCTION (independent particle, no local field effects) density-density
     E(ev)      X         Y         Z
    1.000000    0.000000    0.000000    0.000000
    1.100000    0.000000    0.000000    0.000000
    1.200000    0.000000    0.000000    0.000000
    1.300000    0.000000    0.000000    0.000000
    1.400000    0.000000    0.000000    0.000000
    1.500000    0.000000    0.000000    0.000000
    1.600000    0.000000    0.000000    0.000000
    1.700000    0.000021    0.000028    0.000047
    1.800000    0.000635    0.001016    0.001257
    1.900000    0.003493    0.006939    0.006881
    2.000000    0.005010    0.010646    0.012594
    2.100000    0.005368    0.011220    0.020888
    2.200000    0.007487    0.013855    0.028745
    2.300000    0.010520    0.019400    0.035096
    2.400000    0.014223    0.036051    0.053563
    2.500000    0.024296    0.065869    0.098487
    2.600000    0.050695    0.103192    0.165059
    2.700000    0.078431    0.121105    0.287801
    2.800000    0.157708    0.173901    0.551059
    2.900000    0.244626    0.269039    0.504894
    3.000000    0.312505    0.431508    0.363937
    3.100000    0.384256    0.583880    0.398022
    3.200000    0.514246    0.787019    0.514190
    3.300000    0.647728    0.976963    0.659916
    3.400000    0.806832    1.138152    0.964446
    3.500000    0.972318    1.685467    1.474398
    3.600000    1.089312    2.412137    1.548302
    3.700000    1.307290    2.468544    1.779167
    3.800000    1.559494    2.352321    2.219294
    3.900000    1.632025    2.198984    2.235921
    4.000000    1.629803    2.321422    2.060656
    4.100000    1.756124    2.599932    2.167448
    4.200000    1.941772    2.657614    2.348380
    4.300000    2.012823    2.699911    2.350576
    4.400000    2.101498    2.946919    2.476718
    4.500000    2.322573    3.377489    2.721878
    4.600000    2.640452    4.071975    2.842576
    4.700000    2.822334    4.265374    2.771423
    4.800000    2.811534    3.903323    2.396770
    4.900000    2.651638    3.374230    2.229245
    5.000000    2.405313    2.993522    2.221813
    5.100000    2.396886    2.728104    2.112512
    5.200000    2.371973    2.312482    2.029562
    5.300000    2.114531    1.968964    1.914416
    5.400000    1.989194    1.821829    1.906703
    5.500000    1.948347    1.764654    1.929674
    5.600000    1.871176    1.800415    2.027125
    5.700000    1.853904    1.816807    2.196952
    5.800000    1.821916    1.843919    2.191499
    5.900000    1.794961    1.870712    2.185932
    6.000000    1.737179    1.792485    2.239052
    6.100000    1.598227    1.659203    2.222985
```

### At 300 K, pattern 2, forward

The least gap on the mesh is 1.3283 eV. VASP printed these diagonal components:

```
  frequency dependent IMAGINARY DIELECTRIC FUNCTION (independent particle, no local field effects) density-density
     E(ev)      X         Y         Z
    1.000000    0.000000    0.000000    0.000000
    1.100000    0.000000    0.000000    0.000004
    1.200000    0.000010    0.000010    0.000373
    1.300000    0.000304    0.000191    0.007265
    1.400000    0.002418    0.001038    0.040936
    1.500000    0.006814    0.001960    0.092535
    1.600000    0.017824    0.003305    0.185126
    1.700000    0.024891    0.005020    0.161216
    1.800000    0.010393    0.005737    0.069502
    1.900000    0.007332    0.007841    0.067130
    2.000000    0.010914    0.015525    0.083095
    2.100000    0.028357    0.077940    0.118687
    2.200000    0.046949    0.154186    0.162042
    2.300000    0.044403    0.141398    0.140275
    2.400000    0.056408    0.142839    0.269155
    2.500000    0.108509    0.196497    0.492124
    2.600000    0.133091    0.305587    0.537695
    2.700000    0.165185    0.459583    0.660053
    2.800000    0.250057    0.518918    0.853901
    2.900000    0.322423    0.526307    0.786195
    3.000000    0.347608    0.549907    0.623040
    3.100000    0.383522    0.604677    0.574413
    3.200000    0.523563    0.748756    0.634710
    3.300000    0.683533    1.153452    0.975185
    3.400000    0.818534    1.710931    1.430866
    3.500000    1.098731    2.522619    1.790275
    3.600000    1.532090    3.096951    2.235509
    3.700000    1.704266    2.595595    2.047130
    3.800000    1.621970    2.100338    1.869832
    3.900000    1.542111    2.110833    2.310155
    4.000000    1.683121    2.226829    2.182694
    4.100000    2.006517    2.495556    2.109327
    4.200000    2.480168    2.640403    2.323106
    4.300000    2.893503    2.970041    2.587845
    4.400000    2.961964    3.582354    2.725903
    4.500000    2.845970    4.313514    2.735627
    4.600000    2.831251    4.767404    2.852270
    4.700000    2.942465    4.092051    2.716187
    4.800000    2.720994    3.341615    2.460877
    4.900000    2.296260    2.704857    2.277929
    5.000000    2.187038    2.256927    2.188975
    5.100000    2.051729    2.068418    2.123040
    5.200000    1.932841    2.106719    2.168165
    5.300000    1.884158    1.957358    2.249464
    5.400000    1.867211    1.728501    2.315168
    5.500000    1.700081    1.541942    2.263980
    5.600000    1.616002    1.519628    2.228775
    5.700000    1.622268    1.558455    2.226892
    5.800000    1.550606    1.637604    2.214248
    5.900000    1.461278    1.737810    2.268070
    6.000000    1.484493    1.732329    2.349337
    6.100000    1.477142    1.634791    2.161013
```

### At 300 K, pattern 2, reversed

The least gap on the mesh is 1.7311 eV. VASP printed these diagonal components:

```
  frequency dependent IMAGINARY DIELECTRIC FUNCTION (independent particle, no local field effects) density-density
     E(ev)      X         Y         Z
    1.000000    0.000000    0.000000    0.000000
    1.100000    0.000000    0.000000    0.000000
    1.200000    0.000000    0.000000    0.000000
    1.300000    0.000000    0.000000    0.000000
    1.400000    0.000000    0.000000    0.000000
    1.500000    0.000015    0.000000    0.000012
    1.600000    0.000657    0.000012    0.000665
    1.700000    0.004121    0.000082    0.005266
    1.800000    0.004442    0.000238    0.010352
    1.900000    0.008383    0.001712    0.045983
    2.000000    0.017607    0.005700    0.069115
    2.100000    0.021290    0.017355    0.032021
    2.200000    0.017793    0.033344    0.042152
    2.300000    0.028200    0.029624    0.080099
    2.400000    0.038617    0.043248    0.069957
    2.500000    0.058208    0.063072    0.117022
    2.600000    0.103414    0.082209    0.214856
    2.700000    0.160891    0.128508    0.233362
    2.800000    0.233349    0.200540    0.361988
    2.900000    0.261525    0.236518    0.559315
    3.000000    0.346299    0.312050    0.606655
    3.100000    0.512531    0.451501    0.685066
    3.200000    0.650640    0.716298    0.781244
    3.300000    0.740693    0.861117    1.013131
    3.400000    0.779690    0.776857    1.341704
    3.500000    0.849821    0.827118    1.323997
    3.600000    0.943987    0.980787    1.200217
    3.700000    1.110070    1.249648    1.482152
    3.800000    1.356201    1.786937    1.882262
    3.900000    1.539897    2.211744    1.764992
    4.000000    1.773163    2.465863    1.739863
    4.100000    2.143903    2.616506    2.155396
    4.200000    2.470551    2.842986    2.632706
    4.300000    2.805338    3.425858    2.749258
    4.400000    2.911582    3.824823    2.528820
    4.500000    2.890338    4.008110    2.149675
    4.600000    2.902082    4.016495    2.106077
    4.700000    2.661548    3.587134    2.232867
    4.800000    2.443073    3.066101    2.373226
    4.900000    2.547534    2.849737    2.536913
    5.000000    2.648063    2.904237    2.625801
    5.100000    2.400921    2.865350    2.616294
    5.200000    2.072242    2.513750    2.570218
    5.300000    1.797734    2.312330    2.211805
    5.400000    1.711911    2.214208    1.918061
    5.500000    1.795805    2.058015    1.907295
    5.600000    1.853300    1.950587    2.021445
    5.700000    1.885215    1.834421    2.096899
    5.800000    1.859146    1.648307    2.224248
    5.900000    1.740002    1.629623    2.307439
    6.000000    1.624446    1.575985    2.240520
    6.100000    1.584026    1.539107    2.026817
```

### The onset and the weight

VASP's data file has the same curves more finely. Averaged over the three directions, over steps of 0.02 eV, and over each pair of arrangements, they are:

```
E (eV), at rest, pattern 1, pattern 2
1.20 0.0000 0.0000 0.0001
1.22 0.0000 0.0000 0.0001
1.24 0.0000 0.0000 0.0002
1.26 0.0000 0.0000 0.0005
1.28 0.0000 0.0000 0.0008
1.30 0.0000 0.0000 0.0013
1.32 0.0000 0.0000 0.0020
1.34 0.0000 0.0000 0.0030
1.36 0.0000 0.0000 0.0043
1.38 0.0000 0.0000 0.0058
1.40 0.0000 0.0000 0.0074
1.42 0.0000 0.0000 0.0091
1.44 0.0000 0.0000 0.0108
1.46 0.0000 0.0000 0.0126
1.48 0.0000 0.0000 0.0146
1.50 0.0000 0.0000 0.0169
1.52 0.0000 0.0000 0.0198
1.54 0.0000 0.0000 0.0233
1.56 0.0000 0.0000 0.0272
1.58 0.0000 0.0000 0.0311
1.60 0.0000 0.0001 0.0345
1.62 0.0000 0.0001 0.0370
1.64 0.0000 0.0002 0.0382
1.66 0.0000 0.0004 0.0379
1.68 0.0000 0.0006 0.0362
1.70 0.0000 0.0009 0.0334
1.72 0.0000 0.0013 0.0299
1.74 0.0000 0.0018 0.0261
1.76 0.0000 0.0023 0.0224
1.78 0.0000 0.0029 0.0192
1.80 0.0000 0.0035 0.0168
1.82 0.0000 0.0042 0.0155
1.84 0.0000 0.0052 0.0155
1.86 0.0000 0.0064 0.0170
1.88 0.0000 0.0081 0.0196
1.90 0.0000 0.0102 0.0231
1.92 0.0000 0.0127 0.0267
1.94 0.0000 0.0154 0.0299
1.96 0.0000 0.0180 0.0321
1.98 0.0000 0.0203 0.0333
2.00 0.0000 0.0222 0.0336
2.02 0.0000 0.0236 0.0340
2.04 0.0000 0.0245 0.0353
2.06 0.0000 0.0250 0.0381
2.08 0.0001 0.0250 0.0429
2.10 0.0001 0.0246 0.0493
2.12 0.0002 0.0237 0.0567
2.14 0.0003 0.0224 0.0640
2.16 0.0005 0.0209 0.0700
2.18 0.0008 0.0194 0.0740
2.20 0.0010 0.0182 0.0760
2.22 0.0014 0.0176 0.0763
2.24 0.0018 0.0180 0.0759
2.26 0.0023 0.0196 0.0756
2.28 0.0029 0.0224 0.0760
2.30 0.0035 0.0263 0.0774
2.32 0.0042 0.0313 0.0797
2.34 0.0050 0.0370 0.0831
2.36 0.0058 0.0430 0.0878
2.38 0.0067 0.0490 0.0945
2.40 0.0077 0.0549 0.1035
2.42 0.0088 0.0607 0.1151
2.44 0.0100 0.0666 0.1288
2.46 0.0115 0.0730 0.1436
2.48 0.0133 0.0802 0.1585
2.50 0.0159 0.0888 0.1725
2.52 0.0193 0.0989 0.1851
2.54 0.0239 0.1102 0.1965
2.56 0.0301 0.1224 0.2073
2.58 0.0376 0.1346 0.2181
2.60 0.0464 0.1457 0.2295
2.62 0.0556 0.1551 0.2418
2.64 0.0644 0.1625 0.2549
2.66 0.0715 0.1688 0.2690
2.68 0.0760 0.1751 0.2843
2.70 0.0776 0.1831 0.3014
2.72 0.0764 0.1943 0.3204
2.74 0.0733 0.2094 0.3411
2.76 0.0692 0.2281 0.3627
2.78 0.0655 0.2493 0.3838
2.80 0.0633 0.2709 0.4029
2.82 0.0630 0.2911 0.4190
2.84 0.0649 0.3087 0.4313
2.86 0.0689 0.3233 0.4399
2.88 0.0748 0.3356 0.4454
2.90 0.0821 0.3472 0.4486
2.92 0.0906 0.3595 0.4505
2.94 0.1004 0.3738 0.4521
2.96 0.1114 0.3903 0.4544
2.98 0.1237 0.4086 0.4582
3.00 0.1373 0.4277 0.4644
3.02 0.1522 0.4464 0.4733
3.04 0.1688 0.4640 0.4850
3.06 0.1873 0.4806 0.4993
3.08 0.2082 0.4971 0.5162
3.10 0.2323 0.5152 0.5354
3.12 0.2604 0.5362 0.5571
3.14 0.2932 0.5613 0.5816
3.16 0.3312 0.5905 0.6092
3.18 0.3743 0.6230 0.6406
3.20 0.4217 0.6571 0.6761
3.22 0.4715 0.6911 0.7158
3.24 0.5212 0.7237 0.7592
3.26 0.5680 0.7542 0.8058
3.28 0.6095 0.7830 0.8546
3.30 0.6439 0.8114 0.9045
3.32 0.6711 0.8406 0.9547
3.34 0.6922 0.8724 1.0040
3.36 0.7092 0.9083 1.0519
3.38 0.7249 0.9494 1.0981
3.40 0.7417 0.9969 1.1431
3.42 0.7613 1.0512 1.1883
3.44 0.7844 1.1123 1.2355
3.46 0.8111 1.1790 1.2864
3.48 0.8407 1.2489 1.3422
3.50 0.8724 1.3188 1.4022
3.52 0.9059 1.3850 1.4644
3.54 0.9410 1.4445 1.5254
3.56 0.9783 1.4957 1.5811
3.58 1.0182 1.5393 1.6282
3.60 1.0610 1.5777 1.6642
3.62 1.1064 1.6152 1.6880
3.64 1.1538 1.6563 1.7005
3.66 1.2025 1.7044 1.7038
3.68 1.2515 1.7609 1.7016
3.70 1.3006 1.8246 1.6984
3.72 1.3496 1.8912 1.6982
3.74 1.3989 1.9546 1.7045
3.76 1.4486 2.0089 1.7189
3.78 1.4991 2.0500 1.7412
3.80 1.5504 2.0772 1.7698
3.82 1.6027 2.0931 1.8020
3.84 1.6558 2.1028 1.8347
3.86 1.7101 2.1116 1.8652
3.88 1.7664 2.1235 1.8916
3.90 1.8262 2.1404 1.9130
3.92 1.8917 2.1624 1.9305
3.94 1.9645 2.1885 1.9461
3.96 2.0449 2.2174 1.9631
3.98 2.1313 2.2483 1.9844
4.00 2.2201 2.2809 2.0124
4.02 2.3070 2.3146 2.0482
4.04 2.3884 2.3489 2.0915
4.06 2.4628 2.3828 2.1414
4.08 2.5311 2.4154 2.1963
4.10 2.5955 2.4461 2.2547
4.12 2.6589 2.4750 2.3153
4.14 2.7229 2.5025 2.3771
4.16 2.7877 2.5297 2.4393
4.18 2.8509 2.5572 2.5018
4.20 2.9087 2.5856 2.5651
4.22 2.9562 2.6148 2.6300
4.24 2.9897 2.6444 2.6974
4.26 3.0071 2.6740 2.7670
4.28 3.0098 2.7035 2.8373
4.30 3.0020 2.7329 2.9049
4.32 2.9902 2.7621 2.9655
4.34 2.9818 2.7914 3.0152
4.36 2.9832 2.8207 3.0517
4.38 2.9992 2.8499 3.0753
4.40 3.0326 2.8793 3.0889
4.42 3.0841 2.9093 3.0971
4.44 3.1530 2.9406 3.1051
4.46 3.2370 2.9744 3.1168
4.48 3.3331 3.0119 3.1343
4.50 3.4370 3.0534 3.1574
4.52 3.5439 3.0984 3.1838
4.54 3.6484 3.1445 3.2098
4.56 3.7448 3.1881 3.2313
4.58 3.8276 3.2242 3.2442
4.60 3.8928 3.2478 3.2450
4.62 3.9377 3.2551 3.2312
4.64 3.9619 3.2439 3.2018
4.66 3.9665 3.2145 3.1577
4.68 3.9541 3.1694 3.1018
4.70 3.9275 3.1121 3.0385
4.72 3.8894 3.0468 2.9724
4.74 3.8418 2.9774 2.9074
4.76 3.7865 2.9075 2.8457
4.78 3.7245 2.8395 2.7881
4.80 3.6560 2.7755 2.7345
4.82 3.5806 2.7165 2.6847
4.84 3.4973 2.6627 2.6388
4.86 3.4046 2.6138 2.5980
4.88 3.3014 2.5691 2.5634
4.90 3.1877 2.5281 2.5360
4.92 3.0645 2.4906 2.5157
4.94 2.9345 2.4565 2.5013
4.96 2.8014 2.4261 2.4904
4.98 2.6695 2.3994 2.4803
5.00 2.5431 2.3762 2.4683
5.02 2.4257 2.3555 2.4525
5.04 2.3196 2.3364 2.4323
5.06 2.2260 2.3178 2.4082
5.08 2.1446 2.2988 2.3816
5.10 2.0742 2.2788 2.3543
5.12 2.0132 2.2575 2.3277
5.14 1.9599 2.2347 2.3024
5.16 1.9128 2.2101 2.2780
5.18 1.8710 2.1835 2.2534
5.20 1.8337 2.1548 2.2272
5.22 1.8010 2.1241 2.1983
5.24 1.7727 2.0921 2.1668
5.26 1.7491 2.0595 2.1336
5.28 1.7296 2.0278 2.1004
5.30 1.7133 1.9983 2.0690
5.32 1.6988 1.9723 2.0409
5.34 1.6848 1.9506 2.0166
5.36 1.6703 1.9335 1.9956
5.38 1.6558 1.9206 1.9769
5.40 1.6424 1.9109 1.9592
5.42 1.6315 1.9030 1.9417
5.44 1.6243 1.8955 1.9241
5.46 1.6210 1.8873 1.9069
5.48 1.6207 1.8778 1.8912
5.50 1.6222 1.8672 1.8781
5.52 1.6240 1.8567 1.8683
5.54 1.6254 1.8477 1.8625
5.56 1.6259 1.8420 1.8605
5.58 1.6258 1.8408 1.8617
5.60 1.6258 1.8442 1.8650
5.62 1.6269 1.8513 1.8689
5.64 1.6304 1.8608 1.8721
5.66 1.6374 1.8706 1.8737
5.68 1.6488 1.8797 1.8731
5.70 1.6648 1.8872 1.8706
5.72 1.6851 1.8930 1.8670
5.74 1.7085 1.8974 1.8631
5.76 1.7338 1.9006 1.8597
5.78 1.7594 1.9026 1.8572
5.80 1.7838 1.9035 1.8557
5.82 1.8056 1.9030 1.8553
5.84 1.8237 1.9006 1.8555
5.86 1.8365 1.8959 1.8561
5.88 1.8428 1.8885 1.8569
5.90 1.8411 1.8779 1.8573
5.92 1.8305 1.8639 1.8569
5.94 1.8117 1.8466 1.8551
5.96 1.7864 1.8264 1.8511
5.98 1.7579 1.8038 1.8443
6.00 1.7304 1.7799 1.8343
6.02 1.7078 1.7558 1.8207
6.04 1.6926 1.7333 1.8037
6.06 1.6853 1.7140 1.7835
6.08 1.6847 1.6992 1.7610
6.10 1.6880 1.6897 1.7371
6.12 1.6929 1.6852 1.7132
6.14 1.6977 1.6844 1.6902
```

Each is summed from zero, a row standing for 0.01 eV on either side, and the table gives the photon energy by which the area reaches each value. Areas are used since the mesh leaves spikes in the curve itself.

| Area under ε₂ from zero (eV) | Reached at rest by (eV) | At 300 K, pattern 1 (eV) | At 300 K, pattern 2 (eV) | Shift (meV) |
| --- | --- | --- | --- | --- |
| 0.01 | 2.682 | 2.330 | 1.784 | −625 ± 273 |
| 0.03 | 2.950 | 2.587 | 2.260 | −527 ± 164 |
| 0.1 | 3.231 | 2.895 | 2.694 | −436 ± 101 |
| 0.3 | 3.512 | 3.276 | 3.144 | −302 ± 66 |
| 1 | 3.993 | 3.783 | 3.719 | −242 ± 32 |
| 3 | 4.646 | 4.565 | 4.544 | −91 ± 11 |

The area in each window, in eV, shows how the motion changes the absorption there.

| Window (eV) | At rest | At 300 K |
| --- | --- | --- |
| 1.0 to 1.5 | 0.0000 | 0.0008 ± 0.0008 |
| 1.5 to 2.0 | 0.0000 | 0.0080 ± 0.0055 |
| 2.0 to 2.5 | 0.0019 | 0.0290 ± 0.0114 |
| 2.5 to 3.0 | 0.0341 | 0.1452 ± 0.0251 |
| 3.0 to 3.5 | 0.2537 | 0.4002 ± 0.0168 |
| 3.5 to 4.0 | 0.7261 | 0.9100 ± 0.0335 |
| 4.0 to 4.5 | 1.4360 | 1.3354 ± 0.0047 |
| 4.5 to 5.0 | 1.7747 | 1.4394 ± 0.0011 |
| 5.0 to 5.5 | 0.9296 | 1.0621 ± 0.0161 |
| 5.5 to 6.0 | 0.8604 | 0.9323 ± 0.0018 |

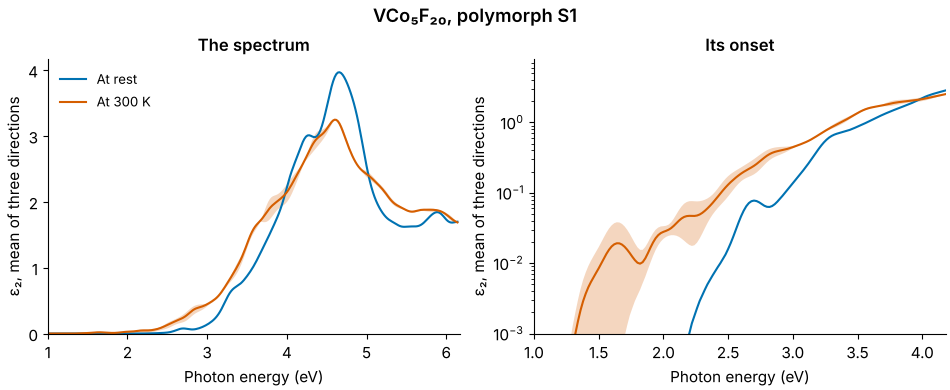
The imaginary part of the permittivity in a supercell of 52 atoms, at rest and displaced as at 300 K, on a linear and a logarithmic scale. The shading spans the two pairs of arrangements. Both curves have the same Gaussian smearing of 0.1 eV.

### Limits

The mesh's least gap at rest is 2.17 eV, against 2.17 eV at the wave vectors that the calculation of the gap against temperature follows, and 2.17 eV in the crystal's own cell, whose run has its own cutoff and wave vectors. A mesh this coarse can leave false peaks in either curve, and no finer one was tried.

The smallest areas can follow the smearing's tail and each arrangement's outermost levels, whose least gaps on the mesh are 1.78, 1.83, 1.33 and 1.73 eV. Those depend on the supercell's size, so these shifts aren't the gap's.

Electrons and holes don't interact, the gap is that of r²SCAN+rVV10+U, and spin–orbit coupling, thermal expansion and polar waves longer than the supercell are left out.

The bars are half the difference between two pairs of arrangements, and at least one in the last digit. They cover sampling alone, and two pairs can agree by chance.

The displacements are those of PET-MAD's harmonic phonons, and DFT's restoring work on them is 1.07 times the harmonic one.

These arrangements are among those used for the gap against temperature, so agreement with its shifts is no independent check.

### Wall time and hardware

The supercells ran on VASP 6.6.1 with local patches, in revisions r9 and r10 of those patches

## Molecular dynamics of VCo5F20, polymorph S1

Classical molecular dynamics in a learned interatomic potential, by velocity Verlet with stochastic rescaling of the velocities and of the cell, which sample the constant-temperature, constant-pressure ensemble. It asks whether the structure survives heat, where it melts, and how its atoms move. The nuclei are classical, which overstates the heat capacity and the expansion of light or stiffly bound atoms near room temperature, and understates their motion. The potential has no explicit electrons or spins. The runs last tens of picoseconds in small boxes, so surviving them shows that nothing happens quickly, and says nothing of slow decomposition.

### The box

Relaxed again in the learned potential, the cell has 52 atoms, with a = 5.286, b = 9.600 and c = 13.776 Å, α = 100.0°, β = 95.6° and γ = 90.0°. Its volume is 13.176 Å³ per atom, 1.6% more than in r²SCAN+rVV10. This is the smallest cell with its shortest edges, and all directions below refer to it.

| Atom | Element | x | y | z |
| --- | --- | --- | --- | --- |
| 1 | F | 0.7149 | 0.2304 | 0.3972 |
| 2 | F | 0.3135 | 0.5332 | 0.3140 |
| 3 | F | 0.0856 | 0.5730 | 0.4834 |
| 4 | F | 0.6735 | 0.2106 | 0.0548 |
| 5 | F | 0.5803 | 0.4756 | 0.1275 |
| 6 | F | 0.7982 | 0.9565 | 0.9582 |
| 7 | F | 0.6573 | 0.7221 | 0.8647 |
| 8 | F | 0.1672 | 0.5497 | 0.8677 |
| 9 | F | 0.9423 | 0.1708 | 0.2237 |
| 10 | F | 0.9622 | 0.3508 | 0.5708 |
| 11 | F | 0.2148 | 0.3038 | 0.3964 |
| 12 | F | 0.3476 | 0.5425 | 0.6645 |
| 13 | F | 0.8174 | 0.4625 | 0.3192 |
| 14 | F | 0.0806 | 0.4194 | 0.1315 |
| 15 | F | 0.1734 | 0.1533 | 0.0546 |
| 16 | F | 0.3391 | 0.8546 | 0.9637 |
| 17 | F | 0.4163 | 0.0534 | 0.8778 |
| 18 | F | 0.8430 | 0.4658 | 0.9635 |
| 19 | F | 0.4433 | 0.2771 | 0.2242 |
| 20 | F | 0.4608 | 0.2703 | 0.5698 |
| 21 | F | 0.7306 | 0.7371 | 0.3997 |
| 22 | F | 0.3179 | 0.0328 | 0.3183 |
| 23 | F | 0.0507 | 0.0956 | 0.4777 |
| 24 | F | 0.6809 | 0.7117 | 0.0635 |
| 25 | F | 0.5802 | 0.9824 | 0.1312 |
| 26 | F | 0.9193 | 0.2260 | 0.8781 |
| 27 | F | 0.7859 | 0.4109 | 0.7727 |
| 28 | F | 0.7178 | 0.9154 | 0.7669 |
| 29 | F | 0.9431 | 0.6668 | 0.2303 |
| 30 | F | 0.5844 | 0.0039 | 0.4825 |
| 31 | F | 0.2304 | 0.7980 | 0.3995 |
| 32 | F | 0.5503 | 0.4796 | 0.4787 |
| 33 | F | 0.8141 | 0.9594 | 0.3137 |
| 34 | F | 0.0789 | 0.9243 | 0.1269 |
| 35 | F | 0.1815 | 0.6569 | 0.0642 |
| 36 | F | 0.2335 | 0.3069 | 0.7701 |
| 37 | F | 0.3030 | 0.3604 | 0.9598 |
| 38 | F | 0.2694 | 0.8184 | 0.7743 |
| 39 | F | 0.4437 | 0.7841 | 0.2303 |
| 40 | F | 0.8461 | 0.1243 | 0.6619 |
| 41 | V | 0.5260 | 0.8829 | 0.8522 |
| 42 | V | 0.0359 | 0.3824 | 0.8532 |
| 43 | Co | 0.0224 | 0.6326 | 0.3609 |
| 44 | Co | 0.3729 | 0.3159 | 0.0884 |
| 45 | Co | 0.2734 | 0.4370 | 0.5520 |
| 46 | Co | 0.5161 | 0.3838 | 0.3486 |
| 47 | Co | 0.8722 | 0.0641 | 0.0871 |
| 48 | Co | 0.0169 | 0.1263 | 0.3477 |
| 49 | Co | 0.3824 | 0.8183 | 0.0963 |
| 50 | Co | 0.7715 | 0.1753 | 0.5499 |
| 51 | Co | 0.5226 | 0.8834 | 0.3604 |
| 52 | Co | 0.8823 | 0.5665 | 0.0965 |

It was repeated 3×2×1 times, which gives 312 atoms and a box 13.5 Å wide at its narrowest. The time step was 2 fs, set by the lightest atom.

### Heating until it flows

Three independent runs began at 100 K and were heated at 20 K/ps at zero pressure, with the cell free to change size and shape. The first run's table has every element. Each row is a mean over 2 ps. An element's order is the projection of its 20 strongest Bragg amplitudes on those of the crystal at rest, Re Σ F(hkl) F₀(hkl)* / Σ |F₀(hkl)|². Vibration lowers it gently, and melting takes it to 0. Its move is the mean squared shift, in Å², of its atoms' mean positions since two rows before. The order counts as lost from where its mean over the atoms stays under 0.25, which sliding layers or turning groups can bring about too. The box flows from where every element's move stays over 1.5 Å².

| T (K) | Enthalpy (meV/atom) | V (Å³/atom) | F order | V order | Co order | Mean order | F move | V move | Co move |
| --- | --- | --- | --- | --- | --- | --- | --- | --- | --- |
| 120 | 0.0 | 13.281 | 0.96 | 0.99 | 0.99 | 0.97 | 0.00 | 0.00 | 0.00 |
| 160 | 9.9 | 13.356 | 0.95 | 0.99 | 0.99 | 0.96 | 0.00 | 0.00 | 0.00 |
| 200 | 20.1 | 13.359 | 0.94 | 0.99 | 0.99 | 0.95 | 0.00 | 0.00 | 0.00 |
| 240 | 31.1 | 13.452 | 0.92 | 0.99 | 0.98 | 0.93 | 0.00 | 0.00 | 0.00 |
| 280 | 40.3 | 13.497 | 0.90 | 0.99 | 0.98 | 0.92 | 0.00 | 0.00 | 0.00 |
| 320 | 52.6 | 13.579 | 0.88 | 0.98 | 0.98 | 0.90 | 0.00 | 0.00 | 0.00 |
| 360 | 62.8 | 13.486 | 0.88 | 0.98 | 0.98 | 0.90 | 0.00 | 0.00 | 0.00 |
| 400 | 71.9 | 13.645 | 0.86 | 0.98 | 0.97 | 0.88 | 0.00 | 0.00 | 0.00 |
| 440 | 83.4 | 13.775 | 0.84 | 0.97 | 0.97 | 0.87 | 0.01 | 0.01 | 0.00 |
| 480 | 93.2 | 13.855 | 0.83 | 0.97 | 0.96 | 0.86 | 0.00 | 0.01 | 0.00 |
| 520 | 105.0 | 13.927 | 0.82 | 0.97 | 0.96 | 0.85 | 0.00 | 0.01 | 0.00 |
| 560 | 113.7 | 13.848 | 0.81 | 0.96 | 0.96 | 0.85 | 0.00 | 0.01 | 0.00 |
| 600 | 125.4 | 14.123 | 0.76 | 0.94 | 0.94 | 0.80 | 0.01 | 0.02 | 0.01 |
| 640 | 137.5 | 14.059 | 0.74 | 0.93 | 0.93 | 0.78 | 0.02 | 0.03 | 0.02 |
| 680 | 148.8 | 14.298 | 0.69 | 0.91 | 0.91 | 0.74 | 0.02 | 0.03 | 0.01 |
| 720 | 155.7 | 14.136 | 0.69 | 0.92 | 0.91 | 0.74 | 0.01 | 0.01 | 0.00 |
| 760 | 167.4 | 14.189 | 0.68 | 0.90 | 0.91 | 0.73 | 0.13 | 0.07 | 0.00 |
| 800 | 187.3 | 14.416 | 0.68 | 0.92 | 0.91 | 0.74 | 0.25 | 0.06 | 0.01 |
| 840 | 197.1 | 14.528 | 0.67 | 0.92 | 0.92 | 0.73 | 0.05 | 0.07 | 0.01 |
| 880 | 210.1 | 14.617 | 0.67 | 0.93 | 0.92 | 0.73 | 0.05 | 0.05 | 0.01 |
| 920 | 222.8 | 14.584 | 0.65 | 0.90 | 0.91 | 0.71 | 0.05 | 0.07 | 0.01 |
| 960 | 232.4 | 14.543 | 0.64 | 0.92 | 0.90 | 0.70 | 0.11 | 0.02 | 0.01 |
| 1000 | 244.3 | 14.663 | 0.62 | 0.82 | 0.90 | 0.68 | 0.21 | 0.40 | 0.01 |
| 1040 | 244.3 | 14.302 | 0.64 | 0.82 | 0.91 | 0.70 | 0.50 | 0.54 | 0.01 |
| 1080 | 265.5 | 14.803 | 0.58 | 0.80 | 0.88 | 0.64 | 0.33 | 0.31 | 0.03 |
| 1120 | 303.7 | 15.327 | 0.36 | 0.61 | 0.77 | 0.45 | 0.80 | 0.86 | 0.29 |
| 1160 | 317.8 | 15.865 | 0.27 | 0.52 | 0.74 | 0.37 | 1.07 | 1.18 | 0.33 |
| 1200 | 338.6 | 16.624 | 0.21 | 0.29 | 0.69 | 0.31 | 2.07 | 2.47 | 0.51 |
| 1240 | 369.1 | 16.970 | 0.11 | 0.20 | 0.59 | 0.21 | 2.95 | 3.62 | 0.63 |
| 1280 | 403.1 | 17.877 | 0.08 | 0.09 | 0.48 | 0.16 | 5.48 | 9.86 | 1.28 |
| 1320 | 449.6 | 18.992 | 0.01 | 0.05 | 0.14 | 0.03 | 8.26 | 10.49 | 3.38 |
| 1360 | 447.1 | 19.790 | 0.00 | -0.06 | 0.00 | 0.00 | 13.63 | 11.71 | 9.47 |
| 1400 | 466.3 | 19.790 | 0.01 | 0.04 | 0.02 | 0.01 | 14.03 | 11.50 | 10.22 |
| 1440 | 490.4 | 19.994 | 0.00 | -0.03 | 0.04 | 0.00 | 26.46 | 42.80 | 14.11 |
| 1480 | 506.1 | 20.827 | 0.00 | 0.04 | 0.02 | 0.00 | 31.11 | 58.36 | 16.15 |

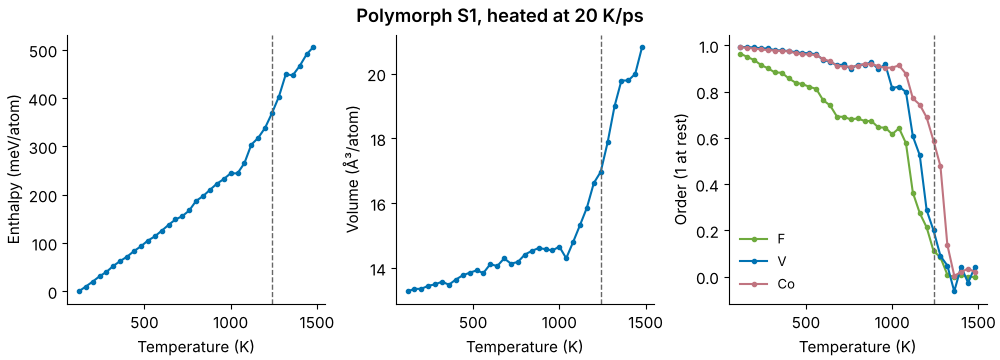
The enthalpy (from the first point), volume and each element's order as polymorph S1 is heated at 20 K/ps in the learned potential. The dashed line, at 1240 K, is where the order's mean over the atoms falls under 0.25 for good.

Heated at 20 K/ps, the crystal lost its order at about 1240 K, and all its atoms flowed from about 1320 K. A perfect crystal with no surface superheats at this rate, so it would melt below where it flowed.

Another run, with the order's mean over the atoms, and the least move among the elements:

| T (K) | Enthalpy (meV/atom) | V (Å³/atom) | Mean order | Move |
| --- | --- | --- | --- | --- |
| 120 | 0.0 | 13.262 | 0.96 | 0.00 |
| 160 | 10.5 | 13.332 | 0.95 | 0.00 |
| 200 | 21.4 | 13.323 | 0.94 | 0.00 |
| 240 | 31.4 | 13.420 | 0.92 | 0.00 |
| 280 | 40.3 | 13.543 | 0.91 | 0.00 |
| 320 | 52.0 | 13.451 | 0.91 | 0.00 |
| 360 | 62.7 | 13.435 | 0.90 | 0.00 |
| 400 | 75.3 | 13.419 | 0.89 | 0.00 |
| 440 | 87.0 | 13.530 | 0.87 | 0.01 |
| 480 | 95.1 | 13.583 | 0.87 | 0.00 |
| 520 | 105.8 | 13.556 | 0.87 | 0.01 |
| 560 | 122.0 | 13.770 | 0.84 | 0.00 |
| 600 | 128.6 | 13.709 | 0.85 | 0.00 |
| 640 | 141.3 | 13.765 | 0.83 | 0.00 |
| 680 | 145.9 | 14.098 | 0.80 | 0.01 |
| 720 | 157.3 | 14.106 | 0.79 | 0.02 |
| 760 | 171.3 | 14.055 | 0.78 | 0.00 |
| 800 | 177.9 | 14.025 | 0.78 | 0.01 |
| 840 | 190.5 | 14.094 | 0.74 | 0.02 |
| 880 | 205.6 | 14.221 | 0.71 | 0.02 |
| 920 | 218.0 | 14.214 | 0.71 | 0.01 |
| 960 | 225.8 | 14.561 | 0.68 | 0.01 |
| 1000 | 235.0 | 14.422 | 0.69 | 0.00 |
| 1040 | 246.4 | 14.564 | 0.69 | 0.00 |
| 1080 | 271.0 | 14.768 | 0.66 | 0.03 |
| 1120 | 291.3 | 15.278 | 0.56 | 0.09 |
| 1160 | 318.1 | 15.629 | 0.41 | 0.26 |
| 1200 | 347.9 | 16.522 | 0.27 | 0.71 |
| 1240 | 371.6 | 16.912 | 0.22 | 1.85 |
| 1280 | 407.7 | 17.566 | 0.11 | 1.49 |
| 1320 | 425.3 | 19.021 | 0.04 | 4.86 |
| 1360 | 449.8 | 20.002 | -0.01 | 10.69 |
| 1400 | 466.9 | 20.659 | -0.01 | 13.48 |
| 1440 | 484.1 | 21.098 | 0.00 | 21.38 |
| 1480 | 498.9 | 21.012 | 0.00 | 20.10 |

Another run, with the order's mean over the atoms, and the least move among the elements:

| T (K) | Enthalpy (meV/atom) | V (Å³/atom) | Mean order | Move |
| --- | --- | --- | --- | --- |
| 120 | 0.0 | 13.246 | 0.97 | 0.00 |
| 160 | 11.1 | 13.332 | 0.96 | 0.00 |
| 200 | 20.8 | 13.371 | 0.94 | 0.00 |
| 240 | 31.6 | 13.457 | 0.93 | 0.00 |
| 280 | 39.4 | 13.438 | 0.92 | 0.00 |
| 320 | 52.9 | 13.509 | 0.91 | 0.00 |
| 360 | 61.2 | 13.565 | 0.90 | 0.00 |
| 400 | 72.1 | 13.597 | 0.89 | 0.00 |
| 440 | 84.8 | 13.632 | 0.89 | 0.00 |
| 480 | 95.6 | 13.648 | 0.88 | 0.00 |
| 520 | 109.1 | 13.732 | 0.85 | 0.00 |
| 560 | 115.3 | 13.684 | 0.86 | 0.00 |
| 600 | 129.2 | 14.098 | 0.82 | 0.01 |
| 640 | 143.6 | 14.331 | 0.78 | 0.01 |
| 680 | 150.4 | 14.192 | 0.79 | 0.00 |
| 720 | 161.4 | 13.929 | 0.81 | 0.02 |
| 760 | 167.0 | 13.946 | 0.80 | 0.01 |
| 800 | 177.5 | 13.951 | 0.79 | 0.02 |
| 840 | 195.9 | 14.312 | 0.75 | 0.01 |
| 880 | 214.0 | 14.807 | 0.70 | 0.02 |
| 920 | 220.5 | 14.576 | 0.72 | 0.00 |
| 960 | 230.9 | 14.660 | 0.69 | 0.01 |
| 1000 | 252.2 | 14.735 | 0.62 | 0.13 |
| 1040 | 263.6 | 14.871 | 0.59 | 0.19 |
| 1080 | 280.8 | 15.230 | 0.56 | 0.06 |
| 1120 | 301.5 | 15.616 | 0.48 | 0.07 |
| 1160 | 310.9 | 15.546 | 0.48 | 0.06 |
| 1200 | 319.4 | 16.052 | 0.39 | 0.28 |
| 1240 | 343.6 | 16.321 | 0.26 | 0.44 |
| 1280 | 382.9 | 16.922 | 0.16 | 0.74 |
| 1320 | 422.7 | 17.514 | 0.09 | 2.21 |
| 1360 | 452.6 | 18.812 | 0.02 | 4.70 |
| 1400 | 467.5 | 19.703 | 0.01 | 10.28 |
| 1440 | 490.4 | 19.908 | -0.01 | 13.38 |
| 1480 | 503.4 | 20.649 | 0.01 | 14.57 |
| 1520 | 511.8 | 22.334 | 0.00 | 16.38 |

Read in the same way, the runs give:

| Run | Order lost (K) | Flows (K) |
| --- | --- | --- |
| 1 | 1240 | 1320 |
| 2 | 1240 | 1320 |
| 3 | 1280 | 1320 |

Over 3 independent heating runs the order was lost at 1253 ± 20 K. That error is the runs' scatter, and leaves out the potential's own. It is the standard error of the mean, or half the step between rows if that is larger.

### The crystal beside its own melt

A second copy of the box was melted, and cooled to 920 K. That melt and the crystal were each followed there for 8 ps at zero pressure. The enthalpy is from the crystal at rest. Errors are from five blocks, and are doubled, since blocks so short are correlated.

|  | Enthalpy (meV/atom) | V (Å³/atom) |
| --- | --- | --- |
| Crystal | 266.8 ± 3.1 | 15.333 ± 0.192 |
| Melt | 343.9 ± 4.2 | 18.984 ± 0.254 |

So the difference in enthalpy at that temperature is 343.9 − 266.8 = 77 ± 5 meV per atom, and the volume changes by 18.984/15.333 − 1 = 24%. A melt that is thick at that temperature may not have had time to settle, which those errors leave out. This is not given as a heat of melting, since a separate melt at 970 K swelled by 21% in 60 ps.

That separate melt had volumes of 21.15, 21.64, 21.48, 21.64, 22.03, 21.24, 23.15, 24.63, 25.76 and 27.21 Å³ per atom in successive tenths of its run. Its swelling is the rise from the mean of the first three to that of the last three.

A surface takes away the barrier to melting, so such a melt was stacked on a slab of the crystal 39.1 Å thick, cut across the b axis where that leaves the least dipole. That gave 936 atoms, 65.7 Å long, with two interfaces of 233 Å². Copies settled for 4 ps at each temperature and then ran for 40 ps at zero pressure. Melting takes up heat and freezing gives it out, so the enthalpy shows which side grows. The table has it in meV per atom, from the mean of each run's first three values.

| Time (ps) | 740 K | 830 K | 920 K | 1020 K | 1110 K | 1200 K |
| --- | --- | --- | --- | --- | --- | --- |
| 1 | 4.9 | -0.7 | -0.5 | 0.7 | -6.2 | -11.2 |
| 3 | -2.5 | 5.5 | -0.7 | -0.4 | -3.1 | -1.9 |
| 5 | -2.4 | -4.8 | 1.2 | -0.3 | 9.3 | 13.2 |
| 7 | -4.8 | -3.8 | 2.5 | 3.7 | 15.6 | 24.4 |
| 9 | -3.2 | -6.6 | -0.3 | 9.1 | 17.3 | 25.9 |
| 11 | -4.6 | -0.2 | -1.5 | 10.7 | 11.1 | 38.9 |
| 13 | -6.9 | 0.9 | -2.6 | 13.2 | 12.0 | 42.9 |
| 15 | -9.0 | -3.1 | -1.8 | 19.1 | 30.5 | 37.4 |
| 17 | -5.8 | -3.1 | -1.0 | 15.9 | 37.2 | 37.4 |
| 19 | -7.9 | -4.7 | 5.5 | 19.8 | 27.1 | 38.5 |
| 21 | -10.4 | -3.5 | 9.1 | 20.6 | 29.8 | 49.6 |
| 23 | -2.4 | -1.2 | 7.6 | 27.7 | 26.1 | 53.0 |
| 25 | -7.1 | -4.0 | 2.5 | 22.2 | 39.3 | 40.8 |
| 27 | -10.9 | -1.4 | 6.6 | 25.8 | 42.2 | 43.4 |
| 29 | -9.2 | -3.9 | 9.7 | 28.8 | 39.9 | 45.1 |
| 31 | -6.8 | -0.6 | 11.9 | 32.8 | 39.7 | 44.8 |
| 33 | -9.5 | -2.8 | 14.8 | 32.1 | 47.0 | 46.3 |
| 35 | -9.8 | -4.4 | 19.5 | 31.3 | 41.4 | 44.0 |
| 37 | -6.2 | -7.1 | 15.0 | 23.5 | 48.3 | 39.3 |
| 39 | -9.4 | -3.9 | 11.2 | 26.6 | 57.1 | 45.7 |

The mean of the last three values, over the melt's excess enthalpy of 77 meV per atom, is the run's rise. It misses what melted sooner, so it can be small in a hot run whose slab has gone. Its error is from the scatter between successive values, taken 1.6 times since they are correlated. The table also gives the share of each element's atoms in the slab that ended within 1.5 Å of where they began, and the share of the melt's atoms within 0.7 Å of the crystal's lattice, carried on beyond its faces, at the start and at the end. A run melts if its rise is over 6% and over twice its error. If instead no element kept 30% of its places, its slab counts as gone, by melting while it settled, provided that a colder run melted. Otherwise it has only left its places, as sliding would do too. It grows if half the melt ends on the lattice, or if the enthalpy fell by 6% and the share on the lattice rose by 10 points, since a cold melt also gives out heat by relaxing.

| T (K) | Rise (%) | F kept (%) | V kept (%) | Co kept (%) | Melt on the lattice (%) | Verdict |
| --- | --- | --- | --- | --- | --- | --- |
| 740 | -11 ± 4 | 86 | 88 | 95 | 9 to 9 | steady |
| 830 | -7 ± 5 | 78 | 71 | 89 | 4 to 6 | steady |
| 920 | 20 ± 4 | 42 | 8 | 62 | 4 to 8 | melts |
| 1020 | 35 ± 5 | 19 | 0 | 45 | 6 to 7 | melts |
| 1110 | 63 ± 8 | 0 | 0 | 2 | 5 to 4 | melts |
| 1200 | 56 ± 8 | 0 | 0 | 0 | 6 to 3 | melts |

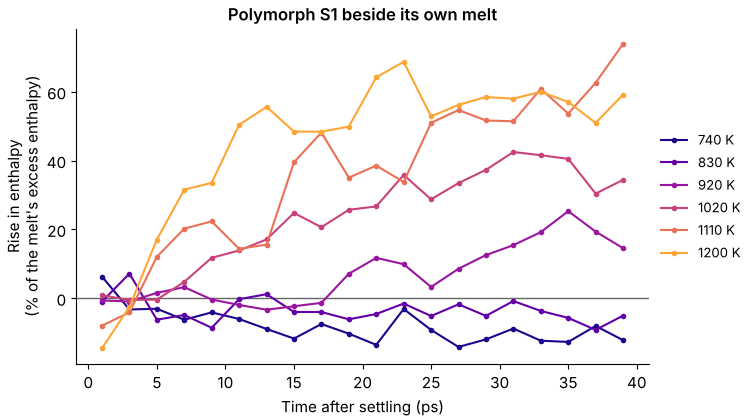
The enthalpy of a box of polymorph S1 and its melt against time, at 6 temperatures, from each run's start and as a share of the melt's excess enthalpy. A rising line is melting, and a falling one is growth or a relaxing melt. A level line is a slab that neither melts nor grows, or one that has already gone.

Beside its own melt it melted from 920 K, and at 830 K did not clearly melt in 40 ps. It was never seen to grow, so the melting point may be well below 920 K, and below runs in which the slab stood. A complex crystal grows far more slowly than it melts, and a slab this thin can melt a little below the bulk. This is melting to a liquid of the same composition, and a real sample may first split into other compounds, which takes longer than any of these runs.

### Runs at fixed temperatures

Independent runs began from the crystal at rest. Each settled for 10 ps and was measured for 20 ps at zero pressure, and then ran for 20 ps in its mean cell with a weak thermostat, so that the vibrations are undisturbed. The temperatures were chosen from the runs above. The enthalpy is measured from the crystal at rest, and errors are from five blocks.

| T set (K) | T found (K) | Enthalpy (meV/atom) | V (Å³/atom) | a (Å) | b (Å) | c (Å) | α (°) | β (°) | γ (°) |
| --- | --- | --- | --- | --- | --- | --- | --- | --- | --- |
| 300 | 300 | 78.4 ± 0.8 | 13.538 ± 0.028 | 5.298 ± 0.004 | 9.701 ± 0.009 | 13.974 ± 0.030 | 100.03 ± 0.18 | 95.36 ± 0.13 | 90.01 ± 0.04 |
| 450 | 462 | 121.7 ± 1.0 | 13.789 ± 0.045 | 5.310 ± 0.002 | 9.785 ± 0.008 | 14.064 ± 0.048 | 99.74 ± 0.13 | 95.24 ± 0.21 | 89.92 ± 0.05 |
| 575 | 579 | 153.5 ± 1.7 | 13.933 ± 0.041 | 5.314 ± 0.008 | 9.781 ± 0.017 | 14.213 ± 0.042 | 101.18 ± 0.34 | 89.19 ± 0.15 | 89.94 ± 0.08 |
| 700 | 708 | 189.1 ± 1.9 | 14.265 ± 0.040 | 5.308 ± 0.012 | 9.871 ± 0.036 | 14.388 ± 0.028 | 99.69 ± 0.46 | 93.15 ± 0.22 | 89.94 ± 0.07 |
| 850 | 840 | 227.8 ± 1.9 | 14.236 ± 0.035 | 5.325 ± 0.005 | 9.944 ± 0.024 | 14.253 ± 0.020 | 100.17 ± 0.27 | 94.23 ± 0.85 | 89.88 ± 0.03 |

A run that is still changing shows a drift. These are successive tenths of each measured stretch, as the enthalpy in meV per atom and V in Å³ per atom.

| Tenth | 300 K | 450 K | 575 K | 700 K | 850 K |
| --- | --- | --- | --- | --- | --- |
| 1 | 75.8, 13.609 | 123.4, 13.916 | 149.9, 14.100 | 185.6, 14.269 | 227.0, 14.211 |
| 2 | 78.3, 13.561 | 125.4, 13.883 | 149.3, 13.849 | 188.5, 14.516 | 222.4, 14.320 |
| 3 | 81.6, 13.554 | 121.7, 13.755 | 146.3, 13.996 | 182.8, 14.226 | 225.8, 14.248 |
| 4 | 79.3, 13.500 | 121.5, 13.660 | 154.3, 14.071 | 183.9, 14.247 | 229.9, 14.167 |
| 5 | 76.2, 13.412 | 118.6, 13.608 | 156.1, 13.989 | 191.1, 14.165 | 226.4, 14.458 |
| 6 | 78.8, 13.508 | 121.5, 13.714 | 151.8, 13.885 | 193.7, 14.288 | 223.3, 14.246 |
| 7 | 78.3, 13.517 | 119.1, 13.856 | 153.8, 13.852 | 191.2, 14.186 | 236.4, 14.183 |
| 8 | 75.7, 13.487 | 118.7, 13.866 | 155.0, 13.715 | 186.2, 14.134 | 233.6, 14.243 |
| 9 | 79.3, 13.590 | 123.2, 13.738 | 156.8, 13.938 | 198.2, 14.236 | 226.3, 14.264 |
| 10 | 80.7, 13.641 | 124.1, 13.895 | 161.8, 13.930 | 190.4, 14.386 | 227.0, 14.021 |

Straight lines were put through the runs at 300, 450, 575, 700 and 850 K. They take the two coldest runs, and further ones for as long as the framework stands, no element diffuses and the relaxed frame stays within 3 meV per atom of the coldest's (below). A line's slope is Σ (T − T̄) y / Σ (T − T̄)², where T is the temperature found and Σ (T − T̄)² = 176285 K². With y = ln V, the volume's expansion is 17.908/176285 = 102 ± 16 × 10⁻⁶/K. The same for a, b and c gives 8 ± 3, 44 ± 6 and 47 ± 16 × 10⁻⁶/K. With y the enthalpy in meV, the heat capacity is 48663/176285 = 0.2761 meV/K per atom, or 3.20 ± 0.04 k. The errors are from the blocks' errors, or from the points' scatter about the line where that is larger. These are means over that range with classical nuclei, and a classical harmonic crystal has exactly 3 k.

### Whether it survives

The last frame of each run was relaxed at 0 K, cell and all. A crystal that only vibrated returns to its starting energy, one that gathered defects ends above it, and an end below it is a lower structure or distortion that this box can hold. The framework counts as standing if the order's mean over the atoms is over 0.2 and some element's is over 0.3.

| T (K) | F order | V order | Co order | Mean order | Relaxed energy (meV/atom) | Relaxed V (Å³/atom) | Atoms off their sites |
| --- | --- | --- | --- | --- | --- | --- | --- |
| 300 | 0.90 | 0.98 | 0.98 | 0.92 | 0.0 | 13.185 | 0 |
| 450 | 0.83 | 0.97 | 0.97 | 0.86 | 0.0 | 13.191 | 0 |
| 575 | 0.65 | 0.87 | 0.87 | 0.70 | 0.5 | 13.339 | 0 |
| 700 | 0.72 | 0.93 | 0.93 | 0.77 | 0.0 | 13.185 | 0 |
| 850 | 0.71 | 0.90 | 0.93 | 0.76 | 0.0 | 13.188 | 0 |

The framework stood for 50 ps at 300, 450, 575, 700 and 850 K. Relaxed at 0 K, the last frame from 300, 450, 575, 700 and 850 K returned to the starting structure. F changed place at 850 K without travelling far, whether by hops, by groups that turn or by a part that slid.

### Thermal motion

The atoms' paths were followed over the last 40 ps of each run.

The mean squared displacement of F, in Å²:

| Time (ps) | 300 K | 450 K | 575 K | 700 K | 850 K |
| --- | --- | --- | --- | --- | --- |
| 0.05 | 0.051 | 0.081 | 0.103 | 0.124 | 0.147 |
| 0.10 | 0.089 | 0.143 | 0.181 | 0.223 | 0.270 |
| 0.15 | 0.108 | 0.175 | 0.221 | 0.277 | 0.340 |
| 0.25 | 0.124 | 0.202 | 0.258 | 0.329 | 0.416 |
| 0.45 | 0.113 | 0.185 | 0.251 | 0.316 | 0.447 |
| 0.75 | 0.089 | 0.144 | 0.199 | 0.256 | 0.395 |
| 1.35 | 0.094 | 0.164 | 0.218 | 0.275 | 0.442 |
| 2.30 | 0.099 | 0.157 | 0.203 | 0.260 | 0.448 |
| 4.00 | 0.105 | 0.165 | 0.214 | 0.274 | 0.503 |
| 6.00 | 0.097 | 0.165 | 0.220 | 0.278 | 0.537 |
| 8.00 | 0.095 | 0.168 | 0.218 | 0.270 | 0.591 |
| 10.00 | 0.104 | 0.161 | 0.207 | 0.293 | 0.641 |
| 12.00 | 0.101 | 0.155 | 0.226 | 0.289 | 0.668 |
| 14.00 | 0.096 | 0.161 | 0.221 | 0.272 | 0.688 |
| 16.00 | 0.103 | 0.156 | 0.203 | 0.286 | 0.691 |

The mean squared displacement of V, in Å²:

| Time (ps) | 300 K | 450 K | 575 K | 700 K | 850 K |
| --- | --- | --- | --- | --- | --- |
| 0.05 | 0.018 | 0.028 | 0.035 | 0.042 | 0.050 |
| 0.10 | 0.044 | 0.071 | 0.086 | 0.103 | 0.128 |
| 0.15 | 0.078 | 0.126 | 0.153 | 0.184 | 0.233 |
| 0.25 | 0.132 | 0.215 | 0.263 | 0.319 | 0.420 |
| 0.45 | 0.139 | 0.228 | 0.308 | 0.374 | 0.566 |
| 0.75 | 0.057 | 0.099 | 0.147 | 0.200 | 0.424 |
| 1.35 | 0.077 | 0.156 | 0.209 | 0.267 | 0.531 |
| 2.30 | 0.092 | 0.142 | 0.183 | 0.239 | 0.530 |
| 4.00 | 0.103 | 0.162 | 0.207 | 0.263 | 0.631 |
| 6.00 | 0.092 | 0.168 | 0.227 | 0.265 | 0.662 |
| 8.00 | 0.090 | 0.166 | 0.208 | 0.244 | 0.726 |
| 10.00 | 0.105 | 0.142 | 0.190 | 0.278 | 0.736 |
| 12.00 | 0.094 | 0.147 | 0.229 | 0.288 | 0.763 |
| 14.00 | 0.083 | 0.147 | 0.234 | 0.242 | 0.693 |
| 16.00 | 0.101 | 0.134 | 0.195 | 0.273 | 0.633 |

The mean squared displacement of Co, in Å²:

| Time (ps) | 300 K | 450 K | 575 K | 700 K | 850 K |
| --- | --- | --- | --- | --- | --- |
| 0.05 | 0.018 | 0.029 | 0.038 | 0.045 | 0.054 |
| 0.10 | 0.035 | 0.055 | 0.073 | 0.087 | 0.106 |
| 0.15 | 0.043 | 0.069 | 0.091 | 0.111 | 0.135 |
| 0.25 | 0.048 | 0.079 | 0.103 | 0.130 | 0.157 |
| 0.45 | 0.043 | 0.068 | 0.096 | 0.121 | 0.153 |
| 0.75 | 0.040 | 0.060 | 0.088 | 0.110 | 0.138 |
| 1.35 | 0.039 | 0.063 | 0.083 | 0.102 | 0.134 |
| 2.30 | 0.039 | 0.061 | 0.081 | 0.102 | 0.133 |
| 4.00 | 0.041 | 0.063 | 0.086 | 0.109 | 0.140 |
| 6.00 | 0.037 | 0.064 | 0.087 | 0.110 | 0.143 |
| 8.00 | 0.038 | 0.065 | 0.091 | 0.105 | 0.142 |
| 10.00 | 0.041 | 0.063 | 0.082 | 0.116 | 0.151 |
| 12.00 | 0.042 | 0.057 | 0.091 | 0.117 | 0.151 |
| 14.00 | 0.037 | 0.064 | 0.083 | 0.103 | 0.154 |
| 16.00 | 0.041 | 0.062 | 0.080 | 0.111 | 0.137 |

U is the variance of an atom's position along one direction, for the atoms that kept to one site, with their mean position over each picosecond within 1 Å of it, and B = 8π²U is the thermal factor that diffraction would measure. Their errors are from the scatter among copies of one site, and from how far the run was off its temperature, and are doubled, since the copies don't move independently. The counts and the furthest move compare an atom's mean position in the last picosecond with that in the first, so they leave out vibration and fast turning. D is a sixth of the slope of the mean squared displacement, between a tenth and four tenths of the run. It is resolved if it's over three times its error, from resampling the atoms, and ten atoms went beyond 2 Å, or if it's over twice its error and five went beyond 6 Å. The element then diffuses if two went beyond 6 Å, and otherwise D is an upper limit. Short of that, it changes place if any atom went beyond 2 Å, and strays if over a quarter of its atoms didn't keep to one site. Otherwise it vibrates, off its site if half its atoms ended over 0.5 Å from any.

| T (K) | Element | Atoms | Kept one site | Median from a site (Å) | U (Å²) | B (Å²) | Over 2 Å | Over 6 Å | Furthest (Å) | D (cm²/s) | Verdict |
| --- | --- | --- | --- | --- | --- | --- | --- | --- | --- | --- | --- |
| 300 | F | 240 | 240 | 0.05 | 0.0167 ± 0.0002 | 1.32 ± 0.02 | 0 | 0 | 0.2 | not resolved | vibrates |
| 300 | V | 12 | 12 | 0.06 | 0.0160 ± 0.0011 | 1.27 ± 0.09 | 0 | 0 | 0.1 | not resolved | vibrates |
| 300 | Co | 60 | 60 | 0.03 | 0.0066 ± 0.0001 | 0.52 ± 0.01 | 0 | 0 | 0.1 | not resolved | vibrates |
| 450 | F | 240 | 240 | 0.09 | 0.0275 ± 0.0015 | 2.17 ± 0.12 | 0 | 0 | 0.4 | not resolved | vibrates |
| 450 | V | 12 | 12 | 0.10 | 0.0269 ± 0.0019 | 2.12 ± 0.15 | 0 | 0 | 0.3 | not resolved | vibrates |
| 450 | Co | 60 | 60 | 0.05 | 0.0106 ± 0.0006 | 0.83 ± 0.04 | 0 | 0 | 0.2 | not resolved | vibrates |
| 575 | F | 240 | 233 | 0.34 | 0.0344 ± 0.0006 | 2.72 ± 0.05 | 0 | 0 | 0.3 | not resolved | vibrates |
| 575 | V | 12 | 12 | 0.51 | 0.0355 ± 0.0021 | 2.80 ± 0.17 | 0 | 0 | 0.2 | not resolved | vibrates off its site |
| 575 | Co | 60 | 60 | 0.28 | 0.0146 ± 0.0003 | 1.15 ± 0.03 | 0 | 0 | 0.1 | not resolved | vibrates |
| 700 | F | 240 | 239 | 0.18 | 0.0459 ± 0.0011 | 3.63 ± 0.09 | 0 | 0 | 0.3 | not resolved | vibrates |
| 700 | V | 12 | 12 | 0.27 | 0.0449 ± 0.0030 | 3.54 ± 0.24 | 0 | 0 | 0.3 | not resolved | vibrates |
| 700 | Co | 60 | 60 | 0.12 | 0.0183 ± 0.0004 | 1.44 ± 0.04 | 0 | 0 | 0.1 | not resolved | vibrates |
| 850 | F | 240 | 215 | 0.15 | 0.0524 ± 0.0014 | 4.14 ± 0.11 | 11 | 0 | 4.8 | at most 2.81e-7 ± 6.45e-8 | changes place |
| 850 | V | 12 | 6 | 0.22 | 0.0554 ± 0.0029 | 4.37 ± 0.23 | 0 | 0 | 1.7 | not resolved | strays |
| 850 | Co | 60 | 60 | 0.10 | 0.0242 ± 0.0008 | 1.91 ± 0.06 | 0 | 0 | 0.3 | not resolved | vibrates |

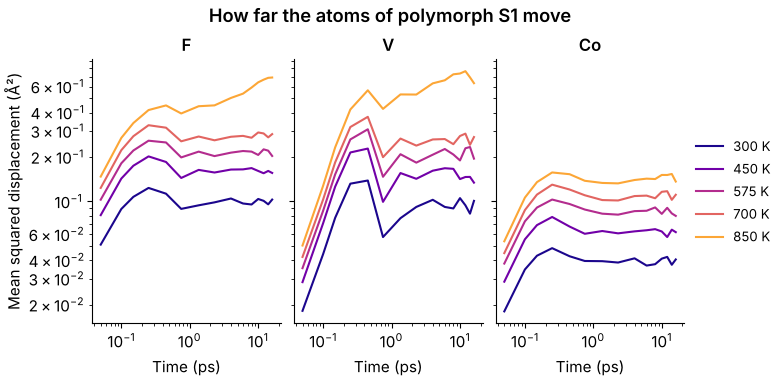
Each element's mean squared displacement against time in polymorph S1, with no defects put in. A level line is bounded motion, such as vibration or a group's turning, and one that keeps rising is hopping, diffusion or the sliding of layers or chains.

### Radial distributions

g(r) is the density of one element's atoms at a distance r from another's, over their mean density. It was gathered in the mean cell in steps of 0.05 Å, and is printed in steps of 0.1 Å from the first that isn't empty.

At 300 K:

| r (Å) | F–F | F–V | F–Co | V–V | V–Co | Co–Co |
| --- | --- | --- | --- | --- | --- | --- |
| 1.65 | 0 | 7.67 | 0.37 | 0 | 0 | 0 |
| 1.75 | 0 | 11.33 | 1.53 | 0 | 0 | 0 |
| 1.85 | 0 | 1.12 | 8.99 | 0 | 0 | 0 |
| 1.95 | 0 | 3.63 | 9.18 | 0 | 0 | 0 |
| 2.05 | 0 | 2.09 | 2.14 | 0 | 0 | 0 |
| 2.15 | 0 | 0.38 | 0.28 | 0 | 0 | 0 |
| 2.25 | 0.02 | 0.06 | 0.14 | 0 | 0 | 0 |
| 2.35 | 0.31 | 0 | 0.12 | 0 | 0 | 0 |
| 2.45 | 1.26 | 0 | 0.08 | 0 | 0 | 0 |
| 2.55 | 2.81 | 0 | 0.05 | 0 | 0 | 0 |
| 2.65 | 4.05 | 0 | 0.02 | 0 | 0 | 0 |
| 2.75 | 3.98 | 0 | 0.01 | 0 | 0 | 0 |
| 2.85 | 2.54 | 0 | 0 | 0 | 0 | 0 |
| 2.95 | 1.48 | 0 | 0 | 0 | 0 | 0.02 |
| 3.05 | 1.05 | 0 | 0 | 0 | 0 | 0.25 |
| 3.15 | 0.79 | 0.01 | 0.05 | 0 | 0 | 0.97 |
| 3.25 | 0.55 | 0.05 | 0.25 | 0 | 0 | 0.79 |
| 3.35 | 0.41 | 0.17 | 0.86 | 0 | 0 | 0.24 |
| 3.45 | 0.30 | 0.31 | 1.69 | 0 | 0.02 | 1.86 |
| 3.55 | 0.30 | 0.67 | 2.11 | 0 | 0.46 | 8.34 |
| 3.65 | 0.54 | 1.01 | 1.99 | 0 | 3.30 | 8.18 |
| 3.75 | 0.82 | 1.33 | 1.77 | 0 | 3.43 | 2.39 |
| 3.85 | 0.94 | 1.39 | 1.51 | 0 | 0.86 | 0.67 |
| 3.95 | 0.75 | 1.26 | 0.97 | 0 | 0.07 | 0.39 |
| 4.05 | 0.62 | 1.05 | 0.61 | 0 | 0 | 0.17 |
| 4.15 | 0.54 | 1.00 | 0.78 | 0 | 0 | 0.08 |
| 4.25 | 0.51 | 0.92 | 1.22 | 0 | 0.02 | 0.02 |
| 4.35 | 0.58 | 1.16 | 1.78 | 0 | 0.17 | 0.02 |
| 4.45 | 0.71 | 1.54 | 2.19 | 0 | 0.46 | 0.08 |
| 4.55 | 0.91 | 1.77 | 2.13 | 0 | 0.74 | 0.36 |
| 4.65 | 1.16 | 1.79 | 1.61 | 0 | 0.73 | 0.85 |
| 4.75 | 1.45 | 1.47 | 0.82 | 0.16 | 0.58 | 1.89 |
| 4.85 | 1.67 | 1.15 | 0.34 | 0.32 | 0.80 | 2.75 |
| 4.95 | 1.74 | 0.93 | 0.15 | 1.14 | 1.18 | 1.95 |
| 5.05 | 1.70 | 0.61 | 0.12 | 2.82 | 1.64 | 1.10 |
| 5.15 | 1.64 | 0.40 | 0.21 | 4.25 | 1.62 | 1.27 |
| 5.25 | 1.55 | 0.31 | 0.59 | 6.60 | 1.03 | 2.34 |
| 5.35 | 1.38 | 0.31 | 1.21 | 8.90 | 0.77 | 2.29 |
| 5.45 | 1.05 | 0.55 | 1.43 | 9.46 | 0.81 | 1.25 |
| 5.55 | 0.76 | 0.81 | 1.07 | 9.62 | 0.90 | 0.79 |
| 5.65 | 0.62 | 0.97 | 1.01 | 6.79 | 0.78 | 0.79 |
| 5.75 | 0.57 | 1.04 | 1.21 | 3.65 | 0.74 | 0.69 |
| 5.85 | 0.56 | 1.14 | 1.36 | 2.19 | 0.51 | 0.75 |
| 5.95 | 0.59 | 1.19 | 1.28 | 0.56 | 0.37 | 0.85 |

At 450 K:

| r (Å) | F–F | F–V | F–Co | V–V | V–Co | Co–Co |
| --- | --- | --- | --- | --- | --- | --- |
| 1.65 | 0 | 7.69 | 0.37 | 0 | 0 | 0 |
| 1.75 | 0 | 11.44 | 2.17 | 0 | 0 | 0 |
| 1.85 | 0 | 1.74 | 8.42 | 0 | 0 | 0 |
| 1.95 | 0 | 2.86 | 8.33 | 0 | 0 | 0 |
| 2.05 | 0 | 1.88 | 2.83 | 0 | 0 | 0 |
| 2.15 | 0.01 | 0.66 | 0.61 | 0 | 0 | 0 |
| 2.25 | 0.08 | 0.27 | 0.18 | 0 | 0 | 0 |
| 2.35 | 0.48 | 0.05 | 0.11 | 0 | 0 | 0 |
| 2.45 | 1.48 | 0.02 | 0.08 | 0 | 0 | 0 |
| 2.55 | 2.83 | 0 | 0.05 | 0 | 0 | 0 |
| 2.65 | 3.75 | 0 | 0.03 | 0 | 0 | 0 |
| 2.75 | 3.47 | 0 | 0.02 | 0 | 0 | 0 |
| 2.85 | 2.50 | 0 | 0.01 | 0 | 0 | 0 |
| 2.95 | 1.58 | 0.01 | 0.01 | 0 | 0 | 0.04 |
| 3.05 | 1.04 | 0.01 | 0.03 | 0 | 0 | 0.32 |
| 3.15 | 0.79 | 0.02 | 0.09 | 0 | 0 | 0.87 |
| 3.25 | 0.65 | 0.04 | 0.32 | 0 | 0 | 0.66 |
| 3.35 | 0.54 | 0.14 | 0.77 | 0 | 0 | 0.51 |
| 3.45 | 0.43 | 0.30 | 1.38 | 0 | 0.06 | 2.06 |
| 3.55 | 0.40 | 0.57 | 1.82 | 0 | 0.58 | 6.67 |
| 3.65 | 0.59 | 0.94 | 1.97 | 0 | 2.58 | 7.78 |
| 3.75 | 0.79 | 1.22 | 1.84 | 0 | 3.17 | 3.87 |
| 3.85 | 0.85 | 1.31 | 1.54 | 0 | 1.37 | 1.03 |
| 3.95 | 0.75 | 1.21 | 1.13 | 0 | 0.35 | 0.39 |
| 4.05 | 0.60 | 1.10 | 0.87 | 0 | 0.08 | 0.22 |
| 4.15 | 0.57 | 1.12 | 0.91 | 0 | 0.01 | 0.12 |
| 4.25 | 0.57 | 1.13 | 1.20 | 0 | 0.04 | 0.05 |
| 4.35 | 0.64 | 1.30 | 1.67 | 0 | 0.13 | 0.04 |
| 4.45 | 0.75 | 1.52 | 2.00 | 0 | 0.22 | 0.13 |
| 4.55 | 0.91 | 1.58 | 1.96 | 0.09 | 0.57 | 0.38 |
| 4.65 | 1.11 | 1.53 | 1.54 | 0.04 | 0.70 | 0.78 |
| 4.75 | 1.33 | 1.38 | 1.02 | 0.34 | 0.83 | 1.49 |
| 4.85 | 1.51 | 1.15 | 0.56 | 0.85 | 0.90 | 2.09 |
| 4.95 | 1.66 | 0.96 | 0.29 | 2.09 | 1.05 | 2.13 |
| 5.05 | 1.68 | 0.70 | 0.19 | 3.25 | 1.57 | 1.67 |
| 5.15 | 1.64 | 0.52 | 0.28 | 3.76 | 1.50 | 1.65 |
| 5.25 | 1.57 | 0.42 | 0.56 | 5.35 | 1.13 | 2.08 |
| 5.35 | 1.35 | 0.43 | 1.03 | 7.80 | 0.90 | 2.05 |
| 5.45 | 1.10 | 0.58 | 1.32 | 7.62 | 0.79 | 1.49 |
| 5.55 | 0.85 | 0.77 | 1.21 | 8.49 | 0.72 | 0.91 |
| 5.65 | 0.69 | 0.90 | 1.10 | 6.05 | 0.66 | 0.73 |
| 5.75 | 0.62 | 0.93 | 1.12 | 4.84 | 0.76 | 0.76 |
| 5.85 | 0.61 | 1.02 | 1.17 | 3.20 | 0.59 | 0.73 |
| 5.95 | 0.67 | 1.10 | 1.15 | 2.17 | 0.59 | 0.81 |

At 575 K:

| r (Å) | F–F | F–V | F–Co | V–V | V–Co | Co–Co |
| --- | --- | --- | --- | --- | --- | --- |
| 1.55 | 0 | 0.01 | 0 | 0 | 0 | 0 |
| 1.65 | 0 | 8.04 | 0.42 | 0 | 0 | 0 |
| 1.75 | 0 | 11.15 | 2.43 | 0 | 0 | 0 |
| 1.85 | 0 | 2.14 | 8.09 | 0 | 0 | 0 |
| 1.95 | 0 | 2.63 | 7.91 | 0 | 0 | 0 |
| 2.05 | 0 | 1.93 | 3.16 | 0 | 0 | 0 |
| 2.15 | 0.01 | 0.68 | 0.80 | 0 | 0 | 0 |
| 2.25 | 0.12 | 0.19 | 0.22 | 0 | 0 | 0 |
| 2.35 | 0.61 | 0.06 | 0.11 | 0 | 0 | 0 |
| 2.45 | 1.62 | 0.06 | 0.07 | 0 | 0 | 0 |
| 2.55 | 2.84 | 0.01 | 0.05 | 0 | 0 | 0 |
| 2.65 | 3.45 | 0.01 | 0.04 | 0 | 0 | 0 |
| 2.75 | 3.27 | 0.01 | 0.03 | 0 | 0 | 0 |
| 2.85 | 2.52 | 0 | 0.02 | 0 | 0 | 0 |
| 2.95 | 1.66 | 0 | 0.01 | 0 | 0 | 0.10 |
| 3.05 | 1.12 | 0 | 0.05 | 0 | 0 | 0.26 |
| 3.15 | 0.77 | 0.01 | 0.14 | 0 | 0 | 0.65 |
| 3.25 | 0.61 | 0.05 | 0.40 | 0 | 0 | 0.77 |
| 3.35 | 0.54 | 0.12 | 0.80 | 0 | 0.02 | 0.69 |
| 3.45 | 0.45 | 0.31 | 1.34 | 0 | 0.08 | 2.58 |
| 3.55 | 0.47 | 0.55 | 1.71 | 0 | 0.80 | 6.00 |
| 3.65 | 0.61 | 0.89 | 1.85 | 0 | 2.27 | 7.22 |
| 3.75 | 0.80 | 1.10 | 1.76 | 0 | 2.86 | 4.16 |
| 3.85 | 0.82 | 1.16 | 1.53 | 0 | 1.69 | 1.31 |
| 3.95 | 0.75 | 1.12 | 1.21 | 0 | 0.45 | 0.48 |
| 4.05 | 0.63 | 1.09 | 0.98 | 0 | 0.06 | 0.26 |
| 4.15 | 0.60 | 1.19 | 0.99 | 0 | 0.03 | 0.17 |
| 4.25 | 0.59 | 1.25 | 1.27 | 0 | 0.02 | 0.09 |
| 4.35 | 0.65 | 1.42 | 1.62 | 0 | 0.06 | 0.10 |
| 4.45 | 0.77 | 1.69 | 1.83 | 0.10 | 0.17 | 0.16 |
| 4.55 | 0.94 | 1.75 | 1.81 | 0 | 0.30 | 0.37 |
| 4.65 | 1.11 | 1.53 | 1.50 | 0.09 | 0.46 | 0.80 |
| 4.75 | 1.32 | 1.35 | 1.05 | 0.76 | 0.68 | 1.49 |
| 4.85 | 1.52 | 1.06 | 0.64 | 1.22 | 1.00 | 2.05 |
| 4.95 | 1.61 | 0.84 | 0.40 | 2.07 | 1.20 | 2.01 |
| 5.05 | 1.64 | 0.64 | 0.27 | 3.12 | 1.51 | 1.79 |
| 5.15 | 1.61 | 0.50 | 0.37 | 4.37 | 1.71 | 1.69 |
| 5.25 | 1.50 | 0.46 | 0.63 | 6.06 | 1.41 | 2.03 |
| 5.35 | 1.32 | 0.45 | 1.04 | 6.44 | 1.26 | 1.90 |
| 5.45 | 1.11 | 0.57 | 1.24 | 7.25 | 0.92 | 1.51 |
| 5.55 | 0.89 | 0.72 | 1.24 | 7.36 | 0.66 | 1.09 |
| 5.65 | 0.74 | 0.87 | 1.11 | 6.30 | 0.52 | 0.82 |
| 5.75 | 0.65 | 0.94 | 1.09 | 5.17 | 0.51 | 0.77 |
| 5.85 | 0.62 | 1.06 | 1.12 | 3.12 | 0.49 | 0.74 |
| 5.95 | 0.65 | 1.08 | 1.10 | 2.45 | 0.52 | 0.79 |

At 700 K:

| r (Å) | F–F | F–V | F–Co | V–V | V–Co | Co–Co |
| --- | --- | --- | --- | --- | --- | --- |
| 1.55 | 0 | 0.09 | 0 | 0 | 0 | 0 |
| 1.65 | 0 | 8.10 | 0.48 | 0 | 0 | 0 |
| 1.75 | 0 | 11.15 | 2.94 | 0 | 0 | 0 |
| 1.85 | 0 | 2.42 | 7.73 | 0 | 0 | 0 |
| 1.95 | 0 | 2.66 | 7.63 | 0 | 0 | 0 |
| 2.05 | 0 | 1.61 | 3.31 | 0 | 0 | 0 |
| 2.15 | 0.02 | 0.86 | 1.03 | 0 | 0 | 0 |
| 2.25 | 0.17 | 0.32 | 0.31 | 0 | 0 | 0 |
| 2.35 | 0.71 | 0.12 | 0.13 | 0 | 0 | 0 |
| 2.45 | 1.68 | 0.07 | 0.08 | 0 | 0 | 0 |
| 2.55 | 2.78 | 0.02 | 0.06 | 0 | 0 | 0 |
| 2.65 | 3.32 | 0 | 0.05 | 0 | 0 | 0 |
| 2.75 | 3.20 | 0 | 0.03 | 0 | 0 | 0 |
| 2.85 | 2.40 | 0 | 0.03 | 0 | 0 | 0 |
| 2.95 | 1.67 | 0 | 0.02 | 0 | 0 | 0.04 |
| 3.05 | 1.11 | 0 | 0.05 | 0 | 0 | 0.29 |
| 3.15 | 0.84 | 0.01 | 0.15 | 0 | 0 | 0.60 |
| 3.25 | 0.65 | 0.04 | 0.36 | 0 | 0 | 0.73 |
| 3.35 | 0.58 | 0.14 | 0.75 | 0 | 0 | 0.77 |
| 3.45 | 0.56 | 0.29 | 1.16 | 0 | 0.15 | 2.37 |
| 3.55 | 0.54 | 0.53 | 1.62 | 0 | 0.71 | 5.51 |
| 3.65 | 0.66 | 0.80 | 1.79 | 0 | 1.88 | 7.20 |
| 3.75 | 0.79 | 1.02 | 1.80 | 0 | 2.65 | 4.60 |
| 3.85 | 0.81 | 1.16 | 1.61 | 0 | 1.95 | 1.72 |
| 3.95 | 0.75 | 1.15 | 1.32 | 0 | 0.79 | 0.63 |
| 4.05 | 0.64 | 1.15 | 1.09 | 0 | 0.13 | 0.29 |
| 4.15 | 0.62 | 1.18 | 1.07 | 0.06 | 0.05 | 0.20 |
| 4.25 | 0.64 | 1.28 | 1.29 | 0 | 0.02 | 0.15 |
| 4.35 | 0.69 | 1.41 | 1.57 | 0 | 0.02 | 0.10 |
| 4.45 | 0.77 | 1.52 | 1.78 | 0 | 0.08 | 0.21 |
| 4.55 | 0.90 | 1.53 | 1.78 | 0.43 | 0.19 | 0.36 |
| 4.65 | 1.06 | 1.52 | 1.51 | 0.41 | 0.43 | 0.66 |
| 4.75 | 1.24 | 1.28 | 1.12 | 1.00 | 0.71 | 1.22 |
| 4.85 | 1.41 | 1.07 | 0.76 | 1.30 | 0.99 | 1.75 |
| 4.95 | 1.55 | 0.91 | 0.48 | 2.37 | 1.24 | 2.07 |
| 5.05 | 1.59 | 0.74 | 0.34 | 3.09 | 1.31 | 2.08 |
| 5.15 | 1.62 | 0.61 | 0.38 | 4.26 | 1.57 | 1.99 |
| 5.25 | 1.53 | 0.55 | 0.60 | 5.36 | 1.33 | 2.07 |
| 5.35 | 1.36 | 0.56 | 0.96 | 6.59 | 1.16 | 2.00 |
| 5.45 | 1.15 | 0.64 | 1.22 | 6.42 | 0.81 | 1.48 |
| 5.55 | 0.92 | 0.70 | 1.21 | 6.52 | 0.59 | 1.04 |
| 5.65 | 0.76 | 0.90 | 1.14 | 5.85 | 0.60 | 0.80 |
| 5.75 | 0.67 | 0.89 | 1.06 | 5.09 | 0.49 | 0.73 |
| 5.85 | 0.67 | 0.90 | 1.03 | 3.54 | 0.56 | 0.74 |
| 5.95 | 0.69 | 1.01 | 1.04 | 2.37 | 0.59 | 0.76 |

At 850 K:

| r (Å) | F–F | F–V | F–Co | V–V | V–Co | Co–Co |
| --- | --- | --- | --- | --- | --- | --- |
| 1.55 | 0 | 0.21 | 0.01 | 0 | 0 | 0 |
| 1.65 | 0 | 7.82 | 0.58 | 0 | 0 | 0 |
| 1.75 | 0 | 11.06 | 3.27 | 0 | 0 | 0 |
| 1.85 | 0 | 3.20 | 7.27 | 0 | 0 | 0 |
| 1.95 | 0 | 2.02 | 6.88 | 0 | 0 | 0 |
| 2.05 | 0 | 1.49 | 3.43 | 0 | 0 | 0 |
| 2.15 | 0.04 | 0.70 | 1.24 | 0 | 0 | 0 |
| 2.25 | 0.26 | 0.32 | 0.44 | 0 | 0 | 0 |
| 2.35 | 0.79 | 0.14 | 0.18 | 0 | 0 | 0 |
| 2.45 | 1.78 | 0.07 | 0.10 | 0 | 0 | 0 |
| 2.55 | 2.64 | 0.03 | 0.07 | 0 | 0 | 0 |
| 2.65 | 3.02 | 0.03 | 0.06 | 0 | 0 | 0 |
| 2.75 | 2.89 | 0.03 | 0.04 | 0 | 0 | 0 |
| 2.85 | 2.35 | 0.02 | 0.03 | 0 | 0 | 0.01 |
| 2.95 | 1.73 | 0.02 | 0.04 | 0 | 0 | 0.10 |
| 3.05 | 1.22 | 0.04 | 0.08 | 0 | 0 | 0.27 |
| 3.15 | 0.88 | 0.04 | 0.18 | 0 | 0 | 0.48 |
| 3.25 | 0.65 | 0.10 | 0.37 | 0 | 0 | 0.70 |
| 3.35 | 0.61 | 0.23 | 0.71 | 0 | 0.01 | 0.99 |
| 3.45 | 0.57 | 0.34 | 1.11 | 0 | 0.17 | 2.25 |
| 3.55 | 0.60 | 0.53 | 1.47 | 0 | 0.56 | 4.86 |
| 3.65 | 0.68 | 0.75 | 1.66 | 0 | 1.82 | 6.46 |
| 3.75 | 0.75 | 0.97 | 1.73 | 0 | 2.17 | 4.79 |
| 3.85 | 0.78 | 1.09 | 1.57 | 0 | 1.68 | 2.24 |
| 3.95 | 0.73 | 1.19 | 1.36 | 0 | 0.78 | 0.87 |
| 4.05 | 0.68 | 1.14 | 1.20 | 0 | 0.27 | 0.37 |
| 4.15 | 0.62 | 1.20 | 1.18 | 0.11 | 0.21 | 0.24 |
| 4.25 | 0.63 | 1.27 | 1.30 | 0.05 | 0.11 | 0.16 |
| 4.35 | 0.71 | 1.29 | 1.53 | 0.10 | 0.21 | 0.14 |
| 4.45 | 0.79 | 1.45 | 1.69 | 0.20 | 0.28 | 0.17 |
| 4.55 | 0.93 | 1.41 | 1.62 | 0.14 | 0.50 | 0.35 |
| 4.65 | 1.06 | 1.33 | 1.50 | 0.82 | 0.59 | 0.62 |
| 4.75 | 1.20 | 1.19 | 1.10 | 1.04 | 0.76 | 1.09 |
| 4.85 | 1.32 | 1.03 | 0.82 | 1.79 | 0.96 | 1.56 |
| 4.95 | 1.46 | 0.94 | 0.55 | 2.73 | 1.05 | 1.97 |
| 5.05 | 1.55 | 0.79 | 0.45 | 3.08 | 1.21 | 2.11 |
| 5.15 | 1.58 | 0.71 | 0.44 | 4.15 | 1.26 | 2.00 |
| 5.25 | 1.49 | 0.65 | 0.62 | 4.31 | 1.12 | 2.04 |
| 5.35 | 1.35 | 0.64 | 0.87 | 4.90 | 1.09 | 1.95 |
| 5.45 | 1.18 | 0.74 | 1.11 | 5.53 | 0.98 | 1.57 |
| 5.55 | 0.98 | 0.73 | 1.19 | 5.38 | 0.85 | 1.13 |
| 5.65 | 0.83 | 0.82 | 1.15 | 4.86 | 0.79 | 0.84 |
| 5.75 | 0.73 | 0.92 | 1.09 | 4.96 | 0.61 | 0.74 |
| 5.85 | 0.70 | 0.96 | 1.06 | 3.50 | 0.61 | 0.71 |
| 5.95 | 0.72 | 0.99 | 0.99 | 3.06 | 0.63 | 0.79 |

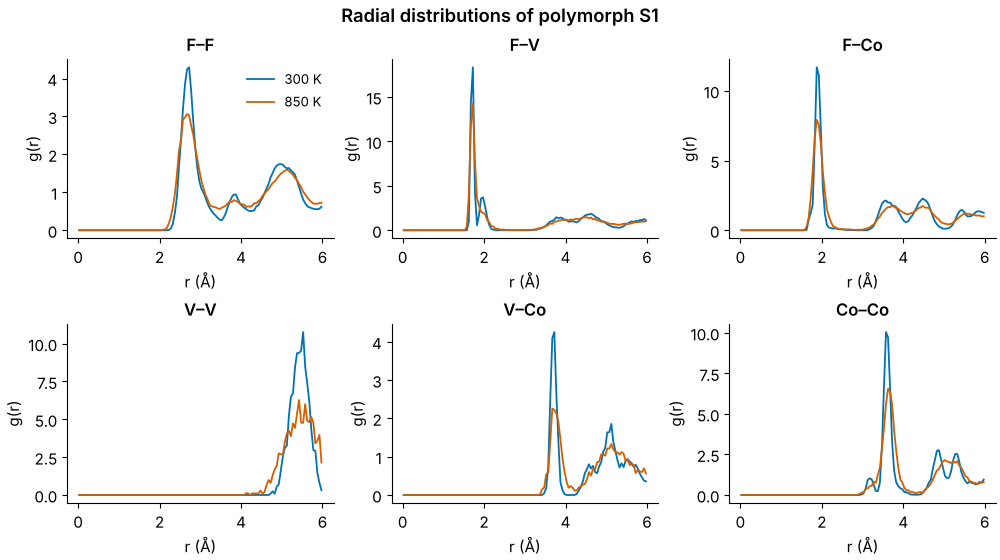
The radial distribution of each pair of elements in polymorph S1, at 300 and 850 K.

The number of neighbours is the integral of 4πr²ρ g(r) out to the minimum after the first peak, on the finer steps. A peak under 0.8 doesn't count, and a pair is left out unless g(r), smoothed, then falls to under 1 and under 0.6 of the peak within the range gathered.

| T (K) | Pair | Peak (Å) | Height | Minimum (Å) | Of the second round the first | Of the first round the second |
| --- | --- | --- | --- | --- | --- | --- |
| 300 | F–F | 2.73 | 4.3 | 3.50 | 10.81 | 10.81 |
| 450 | F–F | 2.68 | 3.8 | 3.55 | 10.86 | 10.86 |
| 575 | F–F | 2.68 | 3.5 | 3.50 | 10.54 | 10.54 |
| 700 | F–F | 2.73 | 3.4 | 3.50 | 10.37 | 10.37 |
| 850 | F–F | 2.68 | 3.1 | 3.50 | 10.29 | 10.29 |
| 300 | F–V | 1.73 | 18.3 | 2.60 | 0.30 | 6.00 |
| 450 | F–V | 1.73 | 16.6 | 2.80 | 0.30 | 6.00 |
| 575 | F–V | 1.73 | 15.7 | 2.90 | 0.30 | 6.00 |
| 700 | F–V | 1.73 | 14.5 | 3.00 | 0.30 | 6.00 |
| 850 | F–V | 1.73 | 14.3 | 2.85 | 0.30 | 5.92 |
| 300 | F–Co | 1.88 | 11.7 | 2.95 | 1.50 | 6.00 |
| 450 | F–Co | 1.88 | 10.0 | 2.90 | 1.50 | 6.00 |
| 575 | F–Co | 1.88 | 9.2 | 2.90 | 1.50 | 6.00 |
| 700 | F–Co | 1.93 | 8.6 | 2.95 | 1.50 | 6.00 |
| 850 | F–Co | 1.88 | 7.9 | 2.85 | 1.49 | 5.97 |
| 300 | V–Co | 3.73 | 4.3 | 4.15 | 2.00 | 0.40 |
| 450 | V–Co | 3.73 | 3.4 | 4.20 | 2.00 | 0.40 |
| 575 | V–Co | 3.73 | 3.0 | 4.20 | 2.00 | 0.40 |
| 700 | V–Co | 3.73 | 2.9 | 4.30 | 1.99 | 0.40 |
| 850 | V–Co | 3.68 | 2.3 | 4.25 | 1.87 | 0.37 |
| 300 | Co–Co | 3.58 | 10.1 | 4.35 | 5.60 | 5.60 |
| 450 | Co–Co | 3.62 | 8.3 | 4.30 | 5.60 | 5.60 |
| 575 | Co–Co | 3.62 | 7.8 | 4.35 | 5.60 | 5.60 |
| 700 | Co–Co | 3.62 | 7.3 | 4.35 | 5.60 | 5.60 |
| 850 | Co–Co | 3.62 | 6.6 | 4.35 | 5.59 | 5.59 |

### Vibrational spectra

Each element's spectrum is the power of the Fourier transform of its velocities, in overlapping windows of 4 ps, with the frequencies corrected for the time step. For comparison the 936 harmonic modes of the same box were found at 0 K by finite displacements, up to 24.8 THz, and none is imaginary beyond 0.3i THz. The difference between the two is from expansion and anharmonic motion.

The spectrum of F in 1/THz, smoothed by a Gaussian of σ = 0.30 THz, up to 28.2 THz and without the empty rows:

| THz | Harmonic | 300 K | 450 K | 575 K | 700 K | 850 K |
| --- | --- | --- | --- | --- | --- | --- |
| 0.25 | 0.002 | 0.001 | 0.001 | 0.002 | 0.002 | 0.004 |
| 0.75 | 0.006 | 0.008 | 0.009 | 0.012 | 0.013 | 0.017 |
| 1.25 | 0.028 | 0.033 | 0.033 | 0.034 | 0.038 | 0.037 |
| 1.75 | 0.043 | 0.044 | 0.048 | 0.044 | 0.053 | 0.048 |
| 2.25 | 0.047 | 0.047 | 0.052 | 0.050 | 0.053 | 0.051 |
| 2.75 | 0.057 | 0.060 | 0.065 | 0.062 | 0.063 | 0.062 |
| 3.25 | 0.067 | 0.067 | 0.066 | 0.068 | 0.067 | 0.068 |
| 3.75 | 0.065 | 0.072 | 0.070 | 0.073 | 0.074 | 0.072 |
| 4.25 | 0.074 | 0.083 | 0.079 | 0.082 | 0.080 | 0.079 |
| 4.75 | 0.088 | 0.086 | 0.084 | 0.086 | 0.080 | 0.080 |
| 5.25 | 0.087 | 0.080 | 0.085 | 0.088 | 0.081 | 0.083 |
| 5.75 | 0.085 | 0.084 | 0.088 | 0.087 | 0.085 | 0.085 |
| 6.25 | 0.089 | 0.086 | 0.086 | 0.086 | 0.088 | 0.085 |
| 6.75 | 0.084 | 0.083 | 0.083 | 0.083 | 0.084 | 0.083 |
| 7.25 | 0.074 | 0.075 | 0.075 | 0.075 | 0.076 | 0.077 |
| 7.75 | 0.067 | 0.072 | 0.072 | 0.073 | 0.072 | 0.074 |
| 8.25 | 0.066 | 0.069 | 0.071 | 0.072 | 0.069 | 0.071 |
| 8.75 | 0.070 | 0.074 | 0.073 | 0.073 | 0.070 | 0.073 |
| 9.25 | 0.096 | 0.092 | 0.087 | 0.084 | 0.082 | 0.080 |
| 9.75 | 0.091 | 0.088 | 0.087 | 0.084 | 0.085 | 0.078 |
| 10.25 | 0.064 | 0.062 | 0.063 | 0.064 | 0.064 | 0.061 |
| 10.75 | 0.045 | 0.045 | 0.045 | 0.046 | 0.047 | 0.046 |
| 11.25 | 0.037 | 0.037 | 0.038 | 0.038 | 0.038 | 0.038 |
| 11.75 | 0.029 | 0.032 | 0.035 | 0.034 | 0.034 | 0.034 |
| 12.25 | 0.027 | 0.033 | 0.033 | 0.033 | 0.033 | 0.032 |
| 12.75 | 0.030 | 0.033 | 0.032 | 0.033 | 0.033 | 0.031 |
| 13.25 | 0.034 | 0.033 | 0.032 | 0.033 | 0.033 | 0.031 |
| 13.75 | 0.029 | 0.035 | 0.034 | 0.032 | 0.032 | 0.031 |
| 14.25 | 0.030 | 0.038 | 0.033 | 0.031 | 0.029 | 0.029 |
| 14.75 | 0.046 | 0.034 | 0.028 | 0.027 | 0.025 | 0.026 |
| 15.25 | 0.043 | 0.025 | 0.022 | 0.023 | 0.023 | 0.023 |
| 15.75 | 0.028 | 0.018 | 0.019 | 0.020 | 0.020 | 0.021 |
| 16.25 | 0.012 | 0.017 | 0.018 | 0.019 | 0.020 | 0.020 |
| 16.75 | 0.012 | 0.019 | 0.019 | 0.019 | 0.019 | 0.019 |
| 17.25 | 0.022 | 0.021 | 0.020 | 0.020 | 0.019 | 0.019 |
| 17.75 | 0.021 | 0.022 | 0.021 | 0.020 | 0.020 | 0.019 |
| 18.25 | 0.032 | 0.022 | 0.019 | 0.020 | 0.019 | 0.019 |
| 18.75 | 0.022 | 0.019 | 0.017 | 0.017 | 0.017 | 0.017 |
| 19.25 | 0.016 | 0.014 | 0.013 | 0.013 | 0.014 | 0.014 |
| 19.75 | 0.009 | 0.008 | 0.009 | 0.011 | 0.013 | 0.014 |
| 20.25 | 0.005 | 0.013 | 0.014 | 0.015 | 0.016 | 0.018 |
| 20.75 | 0.020 | 0.021 | 0.018 | 0.019 | 0.017 | 0.020 |
| 21.25 | 0.011 | 0.013 | 0.016 | 0.018 | 0.015 | 0.017 |
| 21.75 | 0.016 | 0.012 | 0.012 | 0.011 | 0.011 | 0.013 |
| 22.25 | 0.006 | 0.005 | 0.007 | 0.007 | 0.011 | 0.014 |
| 22.75 | 0.004 | 0.011 | 0.015 | 0.014 | 0.018 | 0.018 |
| 23.25 | 0.022 | 0.020 | 0.021 | 0.016 | 0.016 | 0.016 |
| 23.75 | 0.020 | 0.013 | 0.014 | 0.011 | 0.012 | 0.011 |
| 24.25 | 0.013 | 0.010 | 0.010 | 0.008 | 0.007 | 0.007 |
| 24.75 | 0.007 | 0.004 | 0.003 | 0.003 | 0.003 | 0.003 |
| 25.25 | 0.001 | 0.001 | 0.001 | 0.001 | 0.002 | 0.002 |
| 25.75 | 0.000 | 0.001 | 0.001 | 0.001 | 0.001 | 0.002 |
| 26.25 | 0.000 | 0.000 | 0.001 | 0.001 | 0.001 | 0.001 |
| 26.75 | 0.000 | 0.000 | 0.001 | 0.001 | 0.001 | 0.001 |
| 27.25 | 0.000 | 0.000 | 0.000 | 0.001 | 0.001 | 0.001 |
| 27.75 | 0.000 | 0.000 | 0.000 | 0.000 | 0.000 | 0.001 |
| 28.25 | 0.000 | 0.000 | 0.000 | 0.000 | 0.000 | 0.001 |

The spectrum of V in 1/THz, smoothed by a Gaussian of σ = 0.30 THz, up to 28.2 THz and without the empty rows:

| THz | Harmonic | 300 K | 450 K | 575 K | 700 K | 850 K |
| --- | --- | --- | --- | --- | --- | --- |
| 0.25 | 0.007 | 0.003 | 0.004 | 0.008 | 0.008 | 0.017 |
| 0.75 | 0.029 | 0.046 | 0.049 | 0.068 | 0.067 | 0.081 |
| 1.25 | 0.161 | 0.187 | 0.173 | 0.181 | 0.171 | 0.158 |
| 1.75 | 0.166 | 0.156 | 0.157 | 0.133 | 0.141 | 0.122 |
| 2.25 | 0.061 | 0.062 | 0.076 | 0.069 | 0.070 | 0.069 |
| 2.75 | 0.049 | 0.058 | 0.071 | 0.068 | 0.058 | 0.059 |
| 3.25 | 0.050 | 0.051 | 0.053 | 0.052 | 0.046 | 0.044 |
| 3.75 | 0.029 | 0.037 | 0.038 | 0.039 | 0.037 | 0.034 |
| 4.25 | 0.026 | 0.037 | 0.036 | 0.035 | 0.031 | 0.029 |
| 4.75 | 0.029 | 0.035 | 0.032 | 0.032 | 0.027 | 0.026 |
| 5.25 | 0.026 | 0.032 | 0.032 | 0.034 | 0.028 | 0.027 |
| 5.75 | 0.039 | 0.036 | 0.036 | 0.038 | 0.034 | 0.028 |
| 6.25 | 0.055 | 0.038 | 0.035 | 0.038 | 0.035 | 0.030 |
| 6.75 | 0.039 | 0.033 | 0.032 | 0.033 | 0.033 | 0.030 |
| 7.25 | 0.025 | 0.028 | 0.028 | 0.031 | 0.030 | 0.031 |
| 7.75 | 0.034 | 0.035 | 0.032 | 0.034 | 0.032 | 0.035 |
| 8.25 | 0.053 | 0.051 | 0.045 | 0.043 | 0.040 | 0.044 |
| 8.75 | 0.076 | 0.077 | 0.069 | 0.072 | 0.064 | 0.066 |
| 9.25 | 0.149 | 0.131 | 0.111 | 0.120 | 0.110 | 0.103 |
| 9.75 | 0.099 | 0.103 | 0.091 | 0.103 | 0.112 | 0.093 |
| 10.25 | 0.031 | 0.039 | 0.042 | 0.048 | 0.052 | 0.051 |
| 10.75 | 0.024 | 0.023 | 0.024 | 0.027 | 0.027 | 0.027 |
| 11.25 | 0.020 | 0.017 | 0.017 | 0.019 | 0.018 | 0.017 |
| 11.75 | 0.009 | 0.011 | 0.012 | 0.014 | 0.013 | 0.012 |
| 12.25 | 0.003 | 0.008 | 0.008 | 0.010 | 0.009 | 0.009 |
| 12.75 | 0.002 | 0.006 | 0.006 | 0.007 | 0.007 | 0.006 |
| 13.25 | 0.003 | 0.004 | 0.004 | 0.005 | 0.005 | 0.005 |
| 13.75 | 0.002 | 0.003 | 0.003 | 0.004 | 0.004 | 0.004 |
| 14.25 | 0.001 | 0.002 | 0.002 | 0.003 | 0.003 | 0.003 |
| 14.75 | 0.001 | 0.002 | 0.002 | 0.002 | 0.002 | 0.003 |
| 15.25 | 0.002 | 0.001 | 0.002 | 0.002 | 0.002 | 0.002 |
| 15.75 | 0.001 | 0.001 | 0.001 | 0.002 | 0.002 | 0.002 |
| 16.25 | 0.000 | 0.001 | 0.001 | 0.001 | 0.002 | 0.002 |
| 16.75 | 0.000 | 0.001 | 0.001 | 0.001 | 0.001 | 0.002 |
| 17.25 | 0.000 | 0.001 | 0.001 | 0.001 | 0.001 | 0.002 |
| 17.75 | 0.000 | 0.001 | 0.001 | 0.001 | 0.001 | 0.002 |
| 18.25 | 0.000 | 0.001 | 0.001 | 0.001 | 0.002 | 0.002 |
| 18.75 | 0.000 | 0.001 | 0.001 | 0.002 | 0.002 | 0.003 |
| 19.25 | 0.000 | 0.001 | 0.002 | 0.002 | 0.003 | 0.004 |
| 19.75 | 0.000 | 0.002 | 0.003 | 0.004 | 0.006 | 0.007 |
| 20.25 | 0.004 | 0.011 | 0.011 | 0.013 | 0.012 | 0.014 |
| 20.75 | 0.022 | 0.022 | 0.016 | 0.016 | 0.013 | 0.015 |
| 21.25 | 0.008 | 0.009 | 0.008 | 0.009 | 0.010 | 0.014 |
| 21.75 | 0.003 | 0.004 | 0.006 | 0.010 | 0.017 | 0.027 |
| 22.25 | 0.002 | 0.012 | 0.024 | 0.032 | 0.056 | 0.076 |
| 22.75 | 0.033 | 0.083 | 0.109 | 0.108 | 0.136 | 0.139 |
| 23.25 | 0.186 | 0.171 | 0.170 | 0.143 | 0.141 | 0.142 |
| 23.75 | 0.174 | 0.129 | 0.147 | 0.123 | 0.131 | 0.126 |
| 24.25 | 0.153 | 0.128 | 0.117 | 0.092 | 0.085 | 0.077 |
| 24.75 | 0.097 | 0.051 | 0.034 | 0.030 | 0.025 | 0.030 |
| 25.25 | 0.011 | 0.008 | 0.007 | 0.010 | 0.009 | 0.013 |
| 25.75 | 0.000 | 0.003 | 0.003 | 0.005 | 0.005 | 0.007 |
| 26.25 | 0.000 | 0.002 | 0.002 | 0.003 | 0.003 | 0.004 |
| 26.75 | 0.000 | 0.001 | 0.001 | 0.002 | 0.002 | 0.003 |
| 27.25 | 0.000 | 0.001 | 0.001 | 0.001 | 0.001 | 0.002 |
| 27.75 | 0.000 | 0.000 | 0.001 | 0.001 | 0.001 | 0.001 |
| 28.25 | 0.000 | 0.000 | 0.001 | 0.001 | 0.001 | 0.001 |

The spectrum of Co in 1/THz, smoothed by a Gaussian of σ = 0.30 THz, up to 28.2 THz and without the empty rows:

| THz | Harmonic | 300 K | 450 K | 575 K | 700 K | 850 K |
| --- | --- | --- | --- | --- | --- | --- |
| 0.25 | 0.007 | 0.001 | 0.001 | 0.002 | 0.002 | 0.004 |
| 0.75 | 0.009 | 0.010 | 0.012 | 0.015 | 0.016 | 0.020 |
| 1.25 | 0.030 | 0.031 | 0.038 | 0.035 | 0.044 | 0.043 |
| 1.75 | 0.060 | 0.058 | 0.065 | 0.059 | 0.072 | 0.065 |
| 2.25 | 0.070 | 0.072 | 0.074 | 0.078 | 0.074 | 0.073 |
| 2.75 | 0.083 | 0.084 | 0.087 | 0.087 | 0.082 | 0.082 |
| 3.25 | 0.088 | 0.090 | 0.083 | 0.086 | 0.084 | 0.088 |
| 3.75 | 0.082 | 0.091 | 0.087 | 0.091 | 0.091 | 0.096 |
| 4.25 | 0.091 | 0.100 | 0.096 | 0.098 | 0.096 | 0.100 |
| 4.75 | 0.097 | 0.098 | 0.098 | 0.100 | 0.096 | 0.096 |
| 5.25 | 0.098 | 0.089 | 0.100 | 0.100 | 0.095 | 0.095 |
| 5.75 | 0.094 | 0.093 | 0.097 | 0.098 | 0.094 | 0.095 |
| 6.25 | 0.092 | 0.087 | 0.088 | 0.089 | 0.089 | 0.089 |
| 6.75 | 0.075 | 0.077 | 0.076 | 0.077 | 0.078 | 0.079 |
| 7.25 | 0.057 | 0.061 | 0.065 | 0.065 | 0.068 | 0.070 |
| 7.75 | 0.046 | 0.053 | 0.058 | 0.060 | 0.062 | 0.066 |
| 8.25 | 0.041 | 0.051 | 0.055 | 0.057 | 0.058 | 0.062 |
| 8.75 | 0.043 | 0.053 | 0.055 | 0.057 | 0.057 | 0.062 |
| 9.25 | 0.049 | 0.057 | 0.058 | 0.060 | 0.060 | 0.064 |
| 9.75 | 0.052 | 0.057 | 0.061 | 0.061 | 0.066 | 0.061 |
| 10.25 | 0.055 | 0.061 | 0.064 | 0.063 | 0.068 | 0.060 |
| 10.75 | 0.063 | 0.068 | 0.066 | 0.065 | 0.066 | 0.059 |
| 11.25 | 0.078 | 0.072 | 0.069 | 0.064 | 0.062 | 0.056 |
| 11.75 | 0.086 | 0.074 | 0.065 | 0.059 | 0.056 | 0.050 |
| 12.25 | 0.086 | 0.069 | 0.055 | 0.051 | 0.047 | 0.043 |
| 12.75 | 0.066 | 0.054 | 0.045 | 0.042 | 0.040 | 0.036 |
| 13.25 | 0.040 | 0.041 | 0.037 | 0.036 | 0.035 | 0.032 |
| 13.75 | 0.024 | 0.034 | 0.033 | 0.031 | 0.030 | 0.029 |
| 14.25 | 0.021 | 0.033 | 0.030 | 0.027 | 0.026 | 0.025 |
| 14.75 | 0.033 | 0.030 | 0.025 | 0.022 | 0.022 | 0.022 |
| 15.25 | 0.038 | 0.021 | 0.019 | 0.018 | 0.019 | 0.019 |
| 15.75 | 0.030 | 0.016 | 0.015 | 0.016 | 0.016 | 0.017 |
| 16.25 | 0.013 | 0.014 | 0.014 | 0.013 | 0.014 | 0.014 |
| 16.75 | 0.010 | 0.012 | 0.013 | 0.012 | 0.012 | 0.013 |
| 17.25 | 0.012 | 0.012 | 0.012 | 0.011 | 0.011 | 0.012 |
| 17.75 | 0.011 | 0.011 | 0.010 | 0.011 | 0.011 | 0.011 |
| 18.25 | 0.014 | 0.010 | 0.009 | 0.010 | 0.009 | 0.010 |
| 18.75 | 0.009 | 0.008 | 0.007 | 0.007 | 0.008 | 0.008 |
| 19.25 | 0.005 | 0.005 | 0.005 | 0.006 | 0.006 | 0.007 |
| 19.75 | 0.002 | 0.003 | 0.004 | 0.004 | 0.005 | 0.006 |
| 20.25 | 0.000 | 0.002 | 0.003 | 0.004 | 0.005 | 0.007 |
| 20.75 | 0.001 | 0.003 | 0.005 | 0.008 | 0.008 | 0.011 |
| 21.25 | 0.005 | 0.008 | 0.013 | 0.015 | 0.013 | 0.014 |
| 21.75 | 0.019 | 0.013 | 0.012 | 0.011 | 0.009 | 0.008 |
| 22.25 | 0.007 | 0.004 | 0.004 | 0.003 | 0.003 | 0.004 |
| 22.75 | 0.000 | 0.001 | 0.002 | 0.002 | 0.002 | 0.002 |
| 23.25 | 0.001 | 0.001 | 0.002 | 0.002 | 0.002 | 0.002 |
| 23.75 | 0.001 | 0.001 | 0.001 | 0.001 | 0.002 | 0.002 |
| 24.25 | 0.001 | 0.001 | 0.001 | 0.001 | 0.001 | 0.002 |
| 24.75 | 0.000 | 0.001 | 0.001 | 0.001 | 0.001 | 0.001 |
| 25.25 | 0.000 | 0.000 | 0.001 | 0.001 | 0.001 | 0.001 |
| 25.75 | 0.000 | 0.000 | 0.001 | 0.001 | 0.001 | 0.001 |
| 26.25 | 0.000 | 0.000 | 0.000 | 0.001 | 0.001 | 0.001 |
| 26.75 | 0.000 | 0.000 | 0.000 | 0.000 | 0.001 | 0.001 |
| 27.25 | 0.000 | 0.000 | 0.000 | 0.000 | 0.000 | 0.001 |

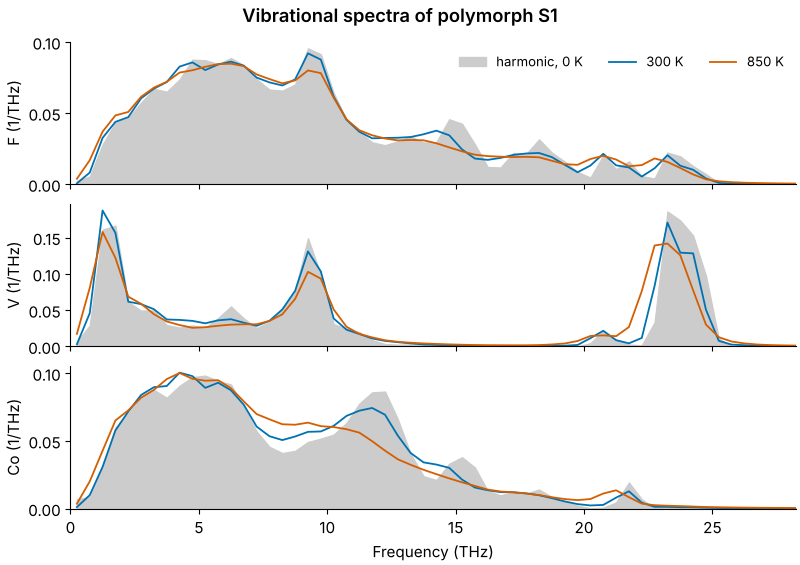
Each element's vibrational spectrum in polymorph S1, from its velocities at 300 and 850 K, over the harmonic spectrum of the same box at 0 K (grey). Each curve has an area of 1.

Each element's mean frequency is the first moment of its spectrum before smoothing, from 0.2 THz to a quarter above the highest harmonic mode. Broad tails count in it, so it can rise while the peaks fall. The table has it in THz, with the error from the scatter between parts of the run, and its change from the harmonic one.

| Element | Harmonic | 300 K | 450 K | 575 K | 700 K | 850 K |
| --- | --- | --- | --- | --- | --- | --- |
| F | 9.36 | 9.22 ± 0.07 (−1.5%) | 9.16 ± 0.02 (−2.2%) | 9.09 ± 0.07 (−2.9%) | 9.11 ± 0.06 (−2.7%) | 9.19 ± 0.06 (−1.8%) |
| V | 11.85 | 11.26 ± 0.34 (−5.0%) | 11.41 ± 0.41 (−3.7%) | 11.00 ± 0.37 (−7.2%) | 11.46 ± 0.54 (−3.3%) | 11.83 ± 0.39 (−0.1%) |
| Co | 8.18 | 8.10 ± 0.06 (−1.1%) | 7.98 ± 0.09 (−2.5%) | 7.92 ± 0.08 (−3.2%) | 7.88 ± 0.04 (−3.7%) | 7.89 ± 0.07 (−3.5%) |

